# Simulated properties of Al5Bi2Cl21, polymorph F1 (part 4 of 7)

The nominal charges in Al5Bi2Cl21 are Al +3, Bi +3 and Cl -1. A structure search gave the polymorphs and their orderings their names. Our DFT code, like VASP, is a plane-wave DFT code. These logs supplement a report on the compound, whose other calculations supply the inputs that aren't derived here.

F1-1, one ordering of polymorph F1, as relaxed in r²SCAN+rVV10 with no U, in fractional coordinates:
P1; a 10.136, b 10.767, c 13.074, α 87.6, β 89.6, γ 76.0
Al 0.271 0.934 0.327
Al 0.163 0.342 0.819
Al 0.749 0.064 0.683
Al 0.123 0.524 0.596
Al 0.384 0.376 0.007
Al 0.305 0.751 0.549
Al 0.713 0.244 0.456
Al 0.575 0.598 0.980
Al 0.976 0.118 0.862
Al 0.896 0.473 0.419
Bi 0.549 0.813 0.743
Bi 0.477 0.171 0.251
Bi 0.809 0.668 0.176
Bi 0.017 0.935 0.118
Cl 0.920 0.429 0.245
Cl 0.951 0.177 0.031
Cl 0.223 0.156 0.293
Cl 0.740 0.194 0.286
Cl 0.613 0.378 0.010
Cl 0.153 0.390 0.991
Cl 0.189 0.308 0.645
Cl 0.254 0.968 0.502
Cl 0.520 0.066 0.687
Cl 0.980 0.063 0.692
Cl 0.941 0.255 0.460
Cl 0.481 0.252 0.442
Cl 0.441 0.158 0.042
Cl 0.519 0.819 0.952
Cl 0.749 0.930 0.125
Cl 0.287 0.898 0.153
Cl 0.205 0.122 0.855
Cl 0.746 0.118 0.853
Cl 0.769 0.028 0.508
Cl 0.829 0.692 0.381
Cl 0.077 0.743 0.554
Cl 0.538 0.739 0.552
Cl 0.503 0.925 0.326
Cl 0.039 0.948 0.325
Cl 0.041 0.902 0.914
Cl 0.103 0.559 0.770
Cl 0.347 0.597 0.973
Cl 0.807 0.588 0.984
Cl 0.807 0.845 0.722
Cl 0.286 0.807 0.719
Cl 0.319 0.717 0.373
Cl 0.358 0.412 0.182
Cl 0.669 0.464 0.419
Cl 0.125 0.471 0.425
Cl 0.070 0.679 0.143
Cl 0.558 0.628 0.156
Cl 0.603 0.564 0.805
Cl 0.688 0.281 0.630
Cl 0.936 0.335 0.817
Cl 0.392 0.338 0.833
Cl 0.350 0.533 0.589
Cl 0.893 0.525 0.591
Al has 6 Cl at 2.30–2.35 Å; Bi has 6 Cl at 2.67–2.79 Å.
By those neighbours, the Al polyhedra share edges with one another and form isolated groups; the Bi polyhedra share edges with one another and form isolated groups. All the bonds between cations and anions together form sheets.

F1-3, an ordering of polymorph F1, as relaxed in r²SCAN+rVV10 with no U, in fractional coordinates:
P1; a 10.158, b 10.767, c 13.055, α 87.5, β 89.7, γ 76.0
Al 0.279 0.968 0.303
Al 0.144 0.323 0.824
Al 0.557 0.831 0.730
Al 0.469 0.191 0.274
Al 0.844 0.651 0.192
Al 0.737 0.056 0.677
Al 0.106 0.507 0.598
Al 0.694 0.238 0.454
Al 0.961 0.096 0.861
Al 0.880 0.465 0.414
Bi 0.047 0.886 0.104
Bi 0.383 0.381 0.027
Bi 0.308 0.757 0.543
Bi 0.588 0.651 0.984
Cl 0.895 0.433 0.238
Cl 0.938 0.129 0.037
Cl 0.240 0.187 0.270
Cl 0.698 0.188 0.283
Cl 0.643 0.394 0.002
Cl 0.124 0.366 0.997
Cl 0.163 0.290 0.649
Cl 0.244 0.006 0.477
Cl 0.510 0.046 0.678
Cl 0.966 0.054 0.686
Cl 0.921 0.246 0.448
Cl 0.465 0.239 0.445
Cl 0.498 0.142 0.101
Cl 0.539 0.893 0.899
Cl 0.794 0.873 0.155
Cl 0.302 0.927 0.129
Cl 0.187 0.104 0.860
Cl 0.730 0.108 0.849
Cl 0.759 0.021 0.503
Cl 0.827 0.682 0.367
Cl 0.051 0.726 0.562
Cl 0.570 0.767 0.561
Cl 0.506 0.972 0.315
Cl 0.047 0.979 0.291
Cl 0.022 0.878 0.895
Cl 0.085 0.540 0.775
Cl 0.317 0.641 0.986
Cl 0.855 0.618 0.015
Cl 0.782 0.838 0.721
Cl 0.328 0.831 0.736
Cl 0.330 0.747 0.336
Cl 0.404 0.409 0.233
Cl 0.651 0.459 0.419
Cl 0.112 0.456 0.427
Cl 0.073 0.641 0.190
Cl 0.614 0.663 0.190
Cl 0.622 0.615 0.782
Cl 0.674 0.272 0.628
Cl 0.917 0.316 0.825
Cl 0.375 0.315 0.831
Cl 0.335 0.503 0.596
Cl 0.876 0.511 0.586
Al has 6 Cl at 2.30–2.35 Å; Bi has 6 Cl at 2.68–2.78 Å.
By those neighbours, the Al polyhedra share edges with one another and form isolated groups; the Bi polyhedra share edges with one another and form isolated groups. All the bonds between cations and anions together form sheets.

F1-28, an ordering of polymorph F1, as relaxed in r²SCAN+rVV10 with no U, in fractional coordinates:
P1; a 10.196, b 10.866, c 12.943, α 86.5, β 89.3, γ 75.5
Al 0.241 0.943 0.295
Al 0.754 0.061 0.697
Al 0.700 0.244 0.465
Al 0.606 0.618 0.985
Al 0.972 0.078 0.894
Al 0.873 0.472 0.394
Al 0.828 0.662 0.168
Al 0.009 0.890 0.122
Al 0.424 0.397 0.030
Al 0.306 0.779 0.532
Bi 0.183 0.314 0.846
Bi 0.554 0.814 0.733
Bi 0.435 0.198 0.275
Bi 0.126 0.523 0.585
Cl 0.885 0.443 0.218
Cl 0.944 0.105 0.071
Cl 0.180 0.157 0.249
Cl 0.701 0.181 0.294
Cl 0.650 0.401 0.031
Cl 0.195 0.398 0.037
Cl 0.193 0.269 0.643
Cl 0.233 0.991 0.470
Cl 0.524 0.068 0.704
Cl 0.982 0.050 0.716
Cl 0.924 0.255 0.443
Cl 0.472 0.254 0.477
Cl 0.487 0.178 0.073
Cl 0.541 0.835 0.940
Cl 0.783 0.882 0.133
Cl 0.240 0.882 0.128
Cl 0.203 0.063 0.897
Cl 0.742 0.094 0.873
Cl 0.770 0.030 0.521
Cl 0.811 0.689 0.344
Cl 0.078 0.774 0.540
Cl 0.533 0.786 0.526
Cl 0.471 0.943 0.283
Cl 0.013 0.937 0.295
Cl 0.021 0.861 0.944
Cl 0.086 0.564 0.788
Cl 0.379 0.613 0.984
Cl 0.835 0.615 0.996
Cl 0.810 0.839 0.727
Cl 0.286 0.835 0.702
Cl 0.313 0.731 0.359
Cl 0.402 0.444 0.204
Cl 0.650 0.460 0.410
Cl 0.105 0.461 0.387
Cl 0.054 0.672 0.161
Cl 0.599 0.667 0.158
Cl 0.637 0.570 0.813
Cl 0.702 0.278 0.643
Cl 0.925 0.299 0.865
Cl 0.439 0.348 0.857
Cl 0.379 0.564 0.583
Cl 0.862 0.530 0.566
Al has 6 Cl at 2.30–2.36 Å; Bi has 6 Cl at 2.67–2.77 Å.
By those neighbours, the Al polyhedra share edges with one another and form chains; the Bi polyhedra share edges with one another and form isolated groups. All the bonds between cations and anions together form sheets.

A calculation below may use another cell or other axes, or relax the structure again.

## The vibrations under pressure: polymorph F1 of Al5Bi2Cl21

### Ordering F1-3 (P1)

It stands for 39% of the polymorph at 300 K. Its modes are its own, so what follows isn't averaged with other orderings.

The modes are from r²SCAN+rVV10, in our DFT code.

Pressure shortens bonds and usually raises their frequencies, and a mode that falls instead may point to a coming distortion. The elastic constants and the atoms' shifts under strain, from strained cells, gave the cell and the atoms for a small pressure of each sign. Each of those cells then had its force constants calculated as the relaxed one had, by displacements of 0.015 Å in r²SCAN+rVV10, in our DFT code.

### The squeezed cell

Its vectors, as rows in Å, are:

```
10.1285   0.0246   0.0200
 2.6290  10.4007  -0.0206
 0.0889   0.5366  13.0058
```

It returned this stress in GPa, positive in tension:

```
-0.1922   0.0011   0.0009
 0.0011  -0.1925  -0.0018
 0.0009  -0.0018  -0.1913
```

So its pressure is +0.1918 GPa from the relaxed cell's 0.0002, at a volume -1.20% from it. The largest force left on an atom is 2.3 meV/Å. Its displaced cells returned these forces in eV/Å, with the shifts in Å:

```
at rest
Al1 0.00028 0.00002 0.00107
Al2 -0.00024 0.00001 -0.00070
Al3 -0.00014 -0.00025 0.00005
Al4 -0.00008 0.00038 0.00033
Al5 -0.00127 -0.00025 0.00057
Al6 -0.00021 0.00001 -0.00001
Al7 0.00011 -0.00011 -0.00025
Al8 0.00003 0.00033 0.00055
Al9 0.00056 -0.00005 -0.00018
Al10 0.00027 -0.00040 0.00076
Cl1 -0.00042 0.00077 -0.00009
Cl2 0.00055 -0.00161 0.00019
Cl3 0.00062 -0.00092 -0.00028
Cl4 -0.00079 0.00025 -0.00006
Cl5 -0.00037 0.00031 0.00026
Cl6 0.00146 -0.00120 -0.00077
Cl7 -0.00020 0.00038 0.00033
Cl8 0.00040 -0.00058 -0.00053
Cl9 0.00066 -0.00115 0.00000
Cl10 -0.00035 0.00062 0.00076
Cl11 -0.00077 0.00065 0.00000
Cl12 0.00054 -0.00094 -0.00096
Cl13 -0.00021 0.00115 0.00004
Cl14 0.00076 -0.00142 -0.00086
Cl15 0.00074 -0.00110 -0.00029
Cl16 -0.00037 0.00014 0.00085
Cl17 -0.00111 0.00093 0.00045
Cl18 0.00073 -0.00051 0.00004
Cl19 -0.00001 0.00035 -0.00019
Cl20 0.00063 -0.00010 -0.00131
Cl21 0.00069 -0.00109 -0.00036
Cl22 -0.00091 0.00120 0.00122
Cl23 -0.00066 0.00081 0.00023
Cl24 0.00006 -0.00089 -0.00092
Cl25 -0.00072 0.00180 0.00090
Cl26 0.00019 -0.00086 0.00014
Cl27 0.00123 -0.00140 -0.00078
Cl28 -0.00098 0.00115 0.00032
Cl29 -0.00115 0.00071 0.00022
Cl30 0.00049 -0.00109 -0.00133
Cl31 -0.00131 0.00151 0.00022
Cl32 0.00063 -0.00158 -0.00014
Cl33 0.00010 -0.00084 -0.00023
Cl34 -0.00064 0.00072 0.00050
Cl35 -0.00084 0.00122 0.00017
Cl36 0.00179 -0.00097 -0.00102
Cl37 -0.00032 0.00085 0.00123
Cl38 0.00042 -0.00059 -0.00013
Cl39 0.00056 -0.00037 -0.00025
Cl40 -0.00082 0.00071 0.00094
Cl41 -0.00118 0.00153 0.00034
Cl42 0.00083 -0.00072 -0.00046
Bi1 -0.00048 0.00121 -0.00067
Bi2 -0.00057 0.00018 0.00050
Bi3 0.00099 -0.00015 0.00028
Bi4 0.00078 0.00125 -0.00069

Al1 moved by 0.01500 0.00004 0.00003
Al1 -0.14942 -0.00880 -0.00147
Al2 -0.00119 -0.00041 -0.00099
Al3 -0.00028 0.00025 0.00115
Al4 0.00503 0.03427 -0.00798
Al5 0.00280 0.00046 -0.00036
Al6 0.00059 -0.00026 0.00182
Al7 0.00005 0.00068 0.00031
Al8 0.00564 0.00125 0.00256
Al9 0.00041 -0.00261 0.00275
Al10 0.00037 -0.00190 0.00128
Cl1 -0.00087 0.00053 0.00013
Cl2 0.00042 -0.00137 -0.00248
Cl3 0.01486 -0.00337 0.00090
Cl4 -0.00643 -0.00281 -0.00060
Cl5 -0.00062 -0.00004 0.00045
Cl6 0.00216 -0.00104 -0.00032
Cl7 -0.00014 0.00042 0.00020
Cl8 0.00940 -0.00287 -0.00469
Cl9 0.00055 -0.00096 -0.00016
Cl10 -0.00097 0.00106 -0.00046
Cl11 -0.00188 0.00134 -0.00047
Cl12 -0.00184 -0.00450 -0.00351
Cl13 0.00062 -0.00303 0.00487
Cl14 0.00080 -0.00171 -0.00090
Cl15 -0.00204 -0.00269 -0.00107
Cl16 0.01461 -0.00046 -0.00340
Cl17 -0.00038 0.00149 0.00015
Cl18 -0.00009 -0.00033 -0.00068
Cl19 -0.00037 0.00042 -0.00123
Cl20 0.00052 0.00004 -0.00088
Cl21 0.00125 -0.00181 -0.00029
Cl22 0.00030 0.00097 0.00020
Cl23 0.05638 -0.01480 0.00866
Cl24 0.04731 -0.01092 -0.01605
Cl25 -0.00174 0.00351 -0.00651
Cl26 0.00030 -0.00108 0.00027
Cl27 0.00141 -0.00347 -0.00053
Cl28 -0.00175 0.00102 0.00024
Cl29 -0.00166 0.00071 0.00001
Cl30 0.00114 -0.00124 -0.00116
Cl31 0.00804 0.00345 0.00066
Cl32 0.00139 -0.00179 0.00022
Cl33 -0.00105 -0.00114 -0.00038
Cl34 -0.00051 0.00073 0.00015
Cl35 -0.00263 -0.00076 0.00060
Cl36 0.00099 -0.00099 0.00016
Cl37 -0.00036 0.00086 0.00129
Cl38 -0.00013 -0.00048 -0.00087
Cl39 0.00083 0.00018 -0.00063
Cl40 -0.00026 0.00085 0.00155
Cl41 -0.00114 0.00048 0.00043
Cl42 0.00073 -0.00059 -0.00057
Bi1 0.00275 0.01348 0.03341
Bi2 -0.00199 0.00521 -0.00211
Bi3 -0.00312 0.00265 -0.00146
Bi4 0.00118 0.00188 -0.00223

Al1 moved by -0.01500 -0.00004 -0.00003
Al1 0.14978 0.00829 0.00371
Al2 0.00072 0.00043 -0.00041
Al3 -0.00004 -0.00075 -0.00105
Al4 -0.00523 -0.03316 0.00856
Al5 -0.00535 -0.00097 0.00149
Al6 -0.00101 0.00027 -0.00182
Al7 0.00019 -0.00090 -0.00082
Al8 -0.00558 -0.00058 -0.00144
Al9 0.00072 0.00254 -0.00313
Al10 0.00019 0.00110 0.00025
Cl1 0.00002 0.00102 -0.00032
Cl2 0.00068 -0.00185 0.00287
Cl3 -0.01361 0.00099 -0.00135
Cl4 0.00484 0.00330 0.00047
Cl5 -0.00011 0.00065 0.00007
Cl6 0.00076 -0.00137 -0.00122
Cl7 -0.00028 0.00035 0.00047
Cl8 -0.00852 0.00156 0.00320
Cl9 0.00077 -0.00134 0.00015
Cl10 0.00026 0.00017 0.00199
Cl11 0.00034 -0.00007 0.00047
Cl12 0.00292 0.00257 0.00158
Cl13 -0.00103 0.00528 -0.00475
Cl14 0.00073 -0.00115 -0.00081
Cl15 0.00348 0.00050 0.00050
Cl16 -0.01548 0.00082 0.00557
Cl17 -0.00185 0.00036 0.00076
Cl18 0.00156 -0.00068 0.00077
Cl19 0.00036 0.00027 0.00083
Cl20 0.00074 -0.00024 -0.00174
Cl21 0.00011 -0.00036 -0.00044
Cl22 -0.00210 0.00143 0.00224
Cl23 -0.05172 0.01641 -0.00771
Cl24 -0.05297 0.00950 0.01391
Cl25 0.00030 0.00007 0.00837
Cl26 0.00008 -0.00063 0.00000
Cl27 0.00105 0.00065 -0.00102
Cl28 -0.00021 0.00128 0.00041
Cl29 -0.00063 0.00070 0.00042
Cl30 -0.00013 -0.00093 -0.00147
Cl31 -0.01063 0.00012 -0.00027
Cl32 -0.00011 -0.00138 -0.00051
Cl33 0.00126 -0.00054 -0.00008
Cl34 -0.00077 0.00071 0.00084
Cl35 0.00095 0.00321 -0.00026
Cl36 0.00260 -0.00094 -0.00219
Cl37 -0.00028 0.00085 0.00117
Cl38 0.00098 -0.00071 0.00060
Cl39 0.00029 -0.00092 0.00013
Cl40 -0.00137 0.00057 0.00033
Cl41 -0.00123 0.00254 0.00025
Cl42 0.00093 -0.00086 -0.00035
Bi1 -0.00368 -0.01116 -0.03504
Bi2 0.00083 -0.00483 0.00312
Bi3 0.00510 -0.00286 0.00188
Bi4 0.00035 0.00064 0.00083

Al1 moved by 0.00368 0.01454 -0.00003
Al1 -0.04458 -0.15079 0.00551
Al2 -0.00099 -0.00058 -0.00214
Al3 -0.00285 -0.00139 -0.00068
Al4 0.03434 0.00880 -0.00153
Al5 -0.00096 0.00145 -0.00054
Al6 -0.00035 -0.00128 0.00121
Al7 0.00135 0.00298 0.00082
Al8 0.00355 0.00144 0.00128
Al9 0.00104 -0.00129 0.00047
Al10 -0.00133 0.00161 0.00206
Cl1 -0.00039 -0.00135 0.00015
Cl2 0.00015 -0.00049 -0.00048
Cl3 -0.00870 0.05551 -0.00986
Cl4 -0.00249 0.00026 -0.00023
Cl5 -0.00148 -0.00104 0.00064
Cl6 0.00144 -0.00103 0.00089
Cl7 -0.00019 0.00017 0.00021
Cl8 0.00197 0.01900 0.00650
Cl9 0.00109 -0.00009 -0.00019
Cl10 -0.00062 0.00085 0.00028
Cl11 -0.00001 0.00015 0.00007
Cl12 -0.00458 -0.00200 -0.00339
Cl13 -0.00264 -0.00018 0.00517
Cl14 0.00140 -0.00170 -0.00018
Cl15 -0.00097 -0.00095 0.00032
Cl16 -0.00064 0.00921 0.00749
Cl17 -0.00097 0.00186 0.00024
Cl18 0.00058 -0.00025 -0.00005
Cl19 -0.00024 0.00109 -0.00119
Cl20 0.00075 -0.00085 -0.00122
Cl21 -0.00161 -0.00319 0.00008
Cl22 0.00014 0.00174 0.00220
Cl23 0.00846 0.01203 -0.00028
Cl24 0.00940 0.00650 -0.00286
Cl25 -0.00094 0.00258 -0.00067
Cl26 0.00012 -0.00165 0.00091
Cl27 0.00087 -0.00369 -0.00044
Cl28 -0.00097 0.00089 -0.00015
Cl29 -0.00087 0.00138 0.00019
Cl30 0.00376 0.00200 0.00566
Cl31 0.00066 0.05101 0.01193
Cl32 -0.00279 -0.00724 0.00271
Cl33 0.00009 -0.00248 -0.00025
Cl34 -0.00076 -0.00004 -0.00123
Cl35 -0.00271 0.00079 0.00018
Cl36 0.00290 -0.00113 -0.00125
Cl37 -0.00005 0.00036 0.00140
Cl38 0.00003 -0.00052 -0.00127
Cl39 0.00070 -0.00005 -0.00024
Cl40 -0.00044 0.00102 0.00219
Cl41 -0.00166 0.00134 0.00009
Cl42 0.00096 -0.00129 -0.00101
Bi1 0.00868 0.00164 0.00861
Bi2 0.00113 0.00607 -0.00590
Bi3 0.00106 -0.01085 -0.03206
Bi4 0.00116 0.00366 -0.00015

Al1 moved by -0.00368 -0.01454 0.00003
Al1 0.04451 0.15059 -0.00330
Al2 0.00052 0.00059 0.00074
Al3 0.00258 0.00089 0.00079
Al4 -0.03413 -0.00803 0.00219
Al5 -0.00157 -0.00191 0.00167
Al6 -0.00006 0.00129 -0.00122
Al7 -0.00114 -0.00320 -0.00130
Al8 -0.00347 -0.00081 -0.00018
Al9 0.00008 0.00118 -0.00083
Al10 0.00187 -0.00241 -0.00054
Cl1 -0.00046 0.00289 -0.00034
Cl2 0.00095 -0.00274 0.00084
Cl3 0.01015 -0.05181 0.00814
Cl4 0.00090 0.00026 0.00012
Cl5 0.00074 0.00165 -0.00012
Cl6 0.00148 -0.00138 -0.00242
Cl7 -0.00022 0.00060 0.00045
Cl8 -0.00117 -0.02036 -0.00784
Cl9 0.00022 -0.00222 0.00018
Cl10 -0.00009 0.00039 0.00124
Cl11 -0.00151 0.00115 -0.00006
Cl12 0.00562 0.00012 0.00147
Cl13 0.00218 0.00249 -0.00506
Cl14 0.00012 -0.00115 -0.00155
Cl15 0.00241 -0.00126 -0.00089
Cl16 -0.00015 -0.00882 -0.00553
Cl17 -0.00124 -0.00001 0.00066
Cl18 0.00088 -0.00076 0.00013
Cl19 0.00023 -0.00039 0.00081
Cl20 0.00051 0.00063 -0.00140
Cl21 0.00299 0.00102 -0.00080
Cl22 -0.00196 0.00066 0.00024
Cl23 -0.00993 -0.01042 0.00072
Cl24 -0.00898 -0.00823 0.00099
Cl25 -0.00050 0.00102 0.00244
Cl26 0.00026 -0.00006 -0.00064
Cl27 0.00159 0.00087 -0.00111
Cl28 -0.00099 0.00141 0.00080
Cl29 -0.00143 0.00003 0.00025
Cl30 -0.00280 -0.00420 -0.00837
Cl31 -0.00331 -0.05342 -0.01049
Cl32 0.00406 0.00407 -0.00298
Cl33 0.00011 0.00082 -0.00020
Cl34 -0.00050 0.00147 0.00222
Cl35 0.00104 0.00162 0.00017
Cl36 0.00067 -0.00081 -0.00078
Cl37 -0.00059 0.00135 0.00105
Cl38 0.00081 -0.00066 0.00100
Cl39 0.00043 -0.00069 -0.00026
Cl40 -0.00120 0.00041 -0.00030
Cl41 -0.00070 0.00172 0.00059
Cl42 0.00071 -0.00016 0.00009
Bi1 -0.00958 0.00088 -0.00993
Bi2 -0.00226 -0.00570 0.00688
Bi3 0.00093 0.01065 0.03280
Bi4 0.00039 -0.00113 -0.00124

Al1 moved by 0.00010 0.00062 0.01499
Al1 -0.00314 -0.00141 -0.13853
Al2 -0.00043 -0.00178 0.00438
Al3 0.00262 -0.00035 0.00729
Al4 -0.00554 0.00213 -0.00645
Al5 -0.00050 0.00288 -0.00182
Al6 0.00042 0.00022 0.00155
Al7 -0.00369 -0.00129 0.00003
Al8 -0.00008 -0.00030 -0.00091
Al9 0.00181 -0.00130 0.00618
Al10 0.00051 0.00118 -0.00235
Cl1 -0.00054 0.00016 0.00155
Cl2 -0.00032 -0.00006 -0.00227
Cl3 0.00358 -0.00845 0.00919
Cl4 -0.00122 0.00025 0.00154
Cl5 -0.00022 0.00024 0.00004
Cl6 0.00138 -0.00116 -0.00199
Cl7 0.00052 0.00060 -0.00160
Cl8 -0.00251 0.02575 0.04223
Cl9 -0.00072 -0.00106 -0.00078
Cl10 0.00002 0.00046 -0.00132
Cl11 -0.00044 0.00047 0.00042
Cl12 0.00038 -0.00041 0.00080
Cl13 0.00003 0.00185 0.00159
Cl14 0.00065 -0.00209 -0.00439
Cl15 -0.00666 -0.00281 0.00289
Cl16 -0.01929 0.00308 0.04290
Cl17 -0.00117 0.00209 -0.00073
Cl18 0.00036 -0.00083 -0.00208
Cl19 -0.00001 0.00024 0.00037
Cl20 0.00054 -0.00068 0.00063
Cl21 0.00246 0.00062 -0.00099
Cl22 -0.00372 0.00110 -0.00130
Cl23 0.00351 -0.00224 0.00916
Cl24 -0.00051 0.00040 0.01115
Cl25 -0.00071 0.00273 -0.00241
Cl26 0.00054 -0.00076 -0.00195
Cl27 0.00197 -0.00405 -0.00159
Cl28 -0.00080 0.00076 0.00007
Cl29 -0.00138 0.00079 -0.00078
Cl30 -0.00131 -0.00098 -0.00429
Cl31 -0.00065 -0.00056 0.01267
Cl32 0.00115 -0.00070 0.00020
Cl33 -0.00010 -0.00123 0.00020
Cl34 0.00021 0.00118 0.00209
Cl35 -0.00143 -0.00111 0.00153
Cl36 0.00210 -0.00179 -0.00124
Cl37 -0.00052 0.00130 -0.00151
Cl38 0.00045 -0.00055 -0.00038
Cl39 0.00070 0.00015 -0.00132
Cl40 -0.00119 0.00058 -0.00059
Cl41 0.00259 0.00920 -0.00190
Cl42 0.00121 -0.00055 -0.00002
Bi1 0.03263 0.00691 0.00218
Bi2 -0.00044 0.00047 0.00176
Bi3 -0.00090 -0.03369 0.01668
Bi4 -0.00225 0.00444 0.00422

Al1 moved by -0.00010 -0.00062 -0.01499
Al1 0.00416 0.00180 0.14071
Al2 -0.00004 0.00181 -0.00576
Al3 -0.00291 -0.00016 -0.00719
Al4 0.00527 -0.00146 0.00716
Al5 -0.00204 -0.00339 0.00298
Al6 -0.00084 -0.00020 -0.00157
Al7 0.00388 0.00108 -0.00055
Al8 0.00012 0.00094 0.00199
Al9 -0.00069 0.00121 -0.00654
Al10 0.00003 -0.00198 0.00385
Cl1 -0.00031 0.00140 -0.00173
Cl2 0.00143 -0.00317 0.00264
Cl3 -0.00235 0.00621 -0.00959
Cl4 -0.00035 0.00027 -0.00166
Cl5 -0.00051 0.00037 0.00048
Cl6 0.00154 -0.00125 0.00045
Cl7 -0.00093 0.00016 0.00226
Cl8 0.00270 -0.02564 -0.03813
Cl9 0.00202 -0.00124 0.00077
Cl10 -0.00072 0.00078 0.00283
Cl11 -0.00109 0.00082 -0.00041
Cl12 0.00070 -0.00146 -0.00269
Cl13 -0.00046 0.00045 -0.00155
Cl14 0.00087 -0.00075 0.00267
Cl15 0.00818 0.00062 -0.00349
Cl16 0.01899 -0.00408 -0.04654
Cl17 -0.00104 -0.00024 0.00163
Cl18 0.00111 -0.00019 0.00216
Cl19 -0.00001 0.00046 -0.00074
Cl20 0.00071 0.00047 -0.00325
Cl21 -0.00108 -0.00279 0.00026
Cl22 0.00188 0.00131 0.00374
Cl23 -0.00532 0.00389 -0.00879
Cl24 0.00115 -0.00223 -0.01300
Cl25 -0.00074 0.00086 0.00420
Cl26 -0.00015 -0.00095 0.00222
Cl27 0.00048 0.00126 0.00005
Cl28 -0.00116 0.00155 0.00057
Cl29 -0.00092 0.00062 0.00122
Cl30 0.00230 -0.00119 0.00166
Cl31 -0.00196 0.00401 -0.01227
Cl32 0.00013 -0.00245 -0.00051
Cl33 0.00030 -0.00045 -0.00065
Cl34 -0.00148 0.00026 -0.00108
Cl35 -0.00026 0.00355 -0.00120
Cl36 0.00148 -0.00014 -0.00081
Cl37 -0.00011 0.00041 0.00395
Cl38 0.00040 -0.00063 0.00012
Cl39 0.00043 -0.00089 0.00082
Cl40 -0.00045 0.00085 0.00246
Cl41 -0.00492 -0.00609 0.00257
Cl42 0.00045 -0.00089 -0.00088
Bi1 -0.03384 -0.00454 -0.00349
Bi2 -0.00070 -0.00012 -0.00072
Bi3 0.00284 0.03309 -0.01604
Bi4 0.00381 -0.00195 -0.00560

Al2 moved by 0.01500 0.00004 0.00003
Al1 -0.00068 -0.00052 0.00092
Al2 -0.14850 -0.00632 -0.00218
Al3 0.00019 -0.00219 0.00068
Al4 -0.00010 -0.00242 0.00302
Al5 -0.00094 0.00010 0.00000
Al6 0.00536 0.00092 0.00236
Al7 -0.00391 0.00098 0.00015
Al8 0.00086 0.00009 0.00237
Al9 0.00401 0.03351 -0.00758
Al10 0.00034 0.00022 0.00243
Cl1 -0.00051 0.00059 -0.00018
Cl2 0.00122 -0.00584 0.00433
Cl3 0.00131 -0.00031 -0.00054
Cl4 -0.00159 0.00040 -0.00074
Cl5 -0.00290 -0.00038 -0.00028
Cl6 0.01541 -0.00190 -0.00510
Cl7 0.00759 -0.00042 -0.00172
Cl8 0.00057 -0.00101 -0.00049
Cl9 -0.00067 -0.00030 -0.00057
Cl10 -0.00220 -0.00259 -0.00170
Cl11 -0.00083 0.00072 -0.00013
Cl12 -0.00014 -0.00049 -0.00212
Cl13 -0.00062 0.00191 -0.00171
Cl14 0.00070 -0.00167 -0.00047
Cl15 0.00068 -0.00125 -0.00010
Cl16 0.00034 0.00020 0.00111
Cl17 0.01351 -0.00168 0.00153
Cl18 -0.00539 -0.00374 -0.00093
Cl19 -0.00058 0.00049 -0.00089
Cl20 0.00061 -0.00011 -0.00173
Cl21 0.00117 -0.00130 -0.00062
Cl22 -0.00095 0.00145 0.00113
Cl23 -0.00041 0.00130 -0.00013
Cl24 0.00063 -0.00084 -0.00033
Cl25 0.00009 0.00152 0.00128
Cl26 0.00917 -0.00140 0.00009
Cl27 -0.00054 -0.00465 -0.00065
Cl28 -0.00186 0.00107 0.00089
Cl29 -0.00228 0.00038 0.00005
Cl30 0.00046 -0.00119 -0.00190
Cl31 -0.00121 0.00133 0.00010
Cl32 -0.00087 -0.00077 -0.00868
Cl33 -0.00045 -0.00086 -0.00048
Cl34 0.00004 0.00043 0.00040
Cl35 -0.00099 0.00003 0.00077
Cl36 0.00133 -0.00103 -0.00083
Cl37 -0.00054 0.00133 0.00173
Cl38 0.00017 -0.00051 -0.00112
Cl39 0.05412 -0.01522 0.00456
Cl40 0.04973 -0.00676 -0.01693
Cl41 -0.00018 0.00030 0.00050
Cl42 0.00184 -0.00144 -0.00139
Bi1 -0.00186 0.00578 -0.00294
Bi2 0.00446 0.01065 0.03590
Bi3 0.00075 0.00195 0.00078
Bi4 0.00499 0.00147 -0.00190

Al2 moved by -0.01500 -0.00004 -0.00003
Al1 0.00123 0.00056 0.00123
Al2 0.14828 0.00687 0.00032
Al3 -0.00049 0.00168 -0.00059
Al4 -0.00008 0.00316 -0.00233
Al5 -0.00159 -0.00061 0.00115
Al6 -0.00578 -0.00093 -0.00239
Al7 0.00412 -0.00128 -0.00051
Al8 -0.00080 0.00056 -0.00128
Al9 -0.00285 -0.03395 0.00729
Al10 0.00023 -0.00102 -0.00091
Cl1 -0.00034 0.00096 0.00000
Cl2 -0.00013 0.00266 -0.00399
Cl3 -0.00007 -0.00153 -0.00002
Cl4 0.00000 0.00010 0.00062
Cl5 0.00221 0.00100 0.00080
Cl6 -0.01235 -0.00063 0.00303
Cl7 -0.00805 0.00133 0.00290
Cl8 0.00023 -0.00015 -0.00058
Cl9 0.00198 -0.00198 0.00056
Cl10 0.00149 0.00387 0.00324
Cl11 -0.00071 0.00057 0.00015
Cl12 0.00122 -0.00139 0.00020
Cl13 0.00020 0.00039 0.00179
Cl14 0.00082 -0.00117 -0.00125
Cl15 0.00080 -0.00094 -0.00048
Cl16 -0.00108 0.00007 0.00058
Cl17 -0.01577 0.00409 -0.00074
Cl18 0.00686 0.00274 0.00102
Cl19 0.00057 0.00021 0.00051
Cl20 0.00064 -0.00009 -0.00089
Cl21 0.00021 -0.00085 -0.00013
Cl22 -0.00087 0.00096 0.00132
Cl23 -0.00090 0.00033 0.00059
Cl24 -0.00051 -0.00093 -0.00151
Cl25 -0.00155 0.00207 0.00052
Cl26 -0.00879 -0.00085 0.00029
Cl27 0.00300 0.00183 -0.00091
Cl28 -0.00010 0.00124 -0.00026
Cl29 -0.00001 0.00104 0.00039
Cl30 0.00053 -0.00099 -0.00076
Cl31 -0.00140 0.00168 0.00034
Cl32 0.00212 -0.00239 0.00833
Cl33 0.00064 -0.00082 0.00003
Cl34 -0.00132 0.00103 0.00057
Cl35 -0.00069 0.00241 -0.00043
Cl36 0.00226 -0.00091 -0.00122
Cl37 -0.00009 0.00037 0.00072
Cl38 0.00068 -0.00067 0.00088
Cl39 -0.05910 0.01445 -0.00506
Cl40 -0.04560 0.00792 0.01894
Cl41 -0.00214 0.00276 0.00017
Cl42 -0.00021 0.00000 0.00048
Bi1 0.00092 -0.00338 0.00159
Bi2 -0.00563 -0.01023 -0.03463
Bi3 0.00120 -0.00223 -0.00022
Bi4 -0.00343 0.00105 0.00054

Al2 moved by 0.00368 0.01454 -0.00003
Al1 -0.00035 -0.00059 -0.00069
Al2 -0.04223 -0.15202 0.00637
Al3 -0.00195 0.00153 0.00160
Al4 0.00027 -0.00083 0.00085
Al5 -0.00066 0.00103 0.00122
Al6 0.00366 0.00122 0.00069
Al7 0.00088 -0.01481 -0.03070
Al8 0.00015 -0.00092 0.00151
Al9 0.03462 0.00904 -0.00264
Al10 0.00091 -0.00164 -0.00132
Cl1 -0.00061 0.00075 -0.00034
Cl2 -0.00189 -0.00343 0.00504
Cl3 0.00079 -0.00018 -0.00039
Cl4 -0.00101 0.00048 -0.00009
Cl5 -0.00312 -0.00038 0.00072
Cl6 0.00015 0.00952 0.00559
Cl7 0.00116 0.02200 0.01095
Cl8 0.00049 -0.00149 -0.00012
Cl9 0.00142 -0.00155 0.00017
Cl10 -0.00545 -0.00047 -0.00182
Cl11 -0.00066 0.00164 0.00003
Cl12 0.00028 -0.00066 -0.00123
Cl13 -0.00060 0.00232 -0.00048
Cl14 0.00105 -0.00343 -0.00067
Cl15 -0.00004 -0.00218 0.00011
Cl16 -0.00034 0.00017 0.00234
Cl17 -0.01169 0.05172 -0.00757
Cl18 -0.00091 -0.00043 -0.00027
Cl19 -0.00048 0.00030 -0.00129
Cl20 0.00053 -0.00036 -0.00069
Cl21 -0.00185 -0.00519 0.00416
Cl22 -0.00168 0.00078 0.00041
Cl23 -0.00050 0.00109 0.00029
Cl24 0.00037 -0.00062 0.00022
Cl25 -0.00394 -0.00372 0.00349
Cl26 0.00102 0.05737 0.00453
Cl27 -0.00005 -0.00264 -0.00124
Cl28 -0.00105 0.00088 -0.00036
Cl29 -0.00144 -0.00088 0.00032
Cl30 0.00028 -0.00224 -0.00340
Cl31 -0.00127 0.00088 0.00053
Cl32 0.00032 -0.00102 -0.00214
Cl33 0.00053 -0.00013 -0.00005
Cl34 -0.00105 0.00211 -0.00049
Cl35 -0.00150 -0.00034 0.00075
Cl36 0.00204 -0.00117 -0.00110
Cl37 -0.00007 0.00028 0.00129
Cl38 0.00016 0.00022 -0.00105
Cl39 0.01046 0.01136 -0.00082
Cl40 0.00844 0.00902 -0.00187
Cl41 -0.00396 0.00125 0.00325
Cl42 0.00236 0.00093 0.00350
Bi1 0.00091 0.00695 -0.00630
Bi2 0.00981 -0.00022 0.01022
Bi3 0.00610 0.00492 0.00086
Bi4 0.00122 0.00379 -0.00187

Al2 moved by -0.00368 -0.01454 0.00003
Al1 0.00092 0.00064 0.00284
Al2 0.04249 0.15274 -0.00758
Al3 0.00167 -0.00204 -0.00150
Al4 -0.00044 0.00162 -0.00019
Al5 -0.00188 -0.00154 -0.00007
Al6 -0.00411 -0.00119 -0.00069
Al7 -0.00067 0.01445 0.02997
Al8 -0.00010 0.00158 -0.00040
Al9 -0.03386 -0.00916 0.00231
Al10 -0.00036 0.00082 0.00282
Cl1 -0.00024 0.00081 0.00016
Cl2 0.00303 0.00020 -0.00470
Cl3 0.00044 -0.00166 -0.00017
Cl4 -0.00057 0.00002 -0.00003
Cl5 0.00242 0.00102 -0.00021
Cl6 0.00281 -0.01206 -0.00738
Cl7 -0.00154 -0.02104 -0.00999
Cl8 0.00031 0.00032 -0.00094
Cl9 -0.00011 -0.00076 -0.00018
Cl10 0.00479 0.00170 0.00335
Cl11 -0.00087 -0.00034 -0.00002
Cl12 0.00081 -0.00122 -0.00067
Cl13 0.00017 -0.00002 0.00057
Cl14 0.00047 0.00060 -0.00105
Cl15 0.00152 -0.00001 -0.00069
Cl16 -0.00039 0.00010 -0.00066
Cl17 0.00939 -0.05536 0.00972
Cl18 0.00238 -0.00060 0.00034
Cl19 0.00047 0.00039 0.00091
Cl20 0.00073 0.00016 -0.00193
Cl21 0.00322 0.00301 -0.00487
Cl22 -0.00015 0.00162 0.00204
Cl23 -0.00082 0.00053 0.00018
Cl24 -0.00025 -0.00115 -0.00207
Cl25 0.00249 0.00731 -0.00171
Cl26 -0.00085 -0.05411 -0.00563
Cl27 0.00249 -0.00015 -0.00033
Cl28 -0.00091 0.00143 0.00100
Cl29 -0.00085 0.00229 0.00011
Cl30 0.00069 0.00007 0.00075
Cl31 -0.00134 0.00214 -0.00008
Cl32 0.00095 -0.00216 0.00189
Cl33 -0.00032 -0.00154 -0.00040
Cl34 -0.00023 -0.00065 0.00149
Cl35 -0.00019 0.00279 -0.00041
Cl36 0.00155 -0.00076 -0.00094
Cl37 -0.00057 0.00143 0.00116
Cl38 0.00069 -0.00141 0.00079
Cl39 -0.00921 -0.01206 0.00034
Cl40 -0.01034 -0.00765 0.00379
Cl41 0.00159 0.00182 -0.00255
Cl42 -0.00068 -0.00236 -0.00437
Bi1 -0.00187 -0.00456 0.00499
Bi2 -0.01102 0.00049 -0.00927
Bi3 -0.00411 -0.00520 -0.00033
Bi4 0.00033 -0.00132 0.00051

Al2 moved by 0.00010 0.00062 0.01499
Al1 -0.00004 -0.00141 0.00612
Al2 -0.00260 0.00028 -0.15463
Al3 0.00036 0.00094 -0.00362
Al4 0.00112 -0.00046 0.00637
Al5 -0.00243 0.00058 0.00489
Al6 -0.00010 -0.00073 -0.00150
Al7 -0.00055 -0.03097 0.01465
Al8 0.00128 0.00085 0.00194
Al9 -0.00475 -0.00003 -0.00623
Al10 0.00398 -0.00113 0.00885
Cl1 -0.00075 0.00066 -0.00323
Cl2 0.00069 -0.00043 0.00103
Cl3 0.00060 0.00025 -0.00156
Cl4 -0.00136 -0.00013 -0.00216
Cl5 -0.00936 -0.00237 0.00201
Cl6 -0.01953 0.00865 0.05017
Cl7 -0.00106 0.02370 0.04677
Cl8 0.00062 0.00036 -0.00317
Cl9 0.00093 -0.00126 0.00066
Cl10 -0.00067 0.00133 0.00279
Cl11 -0.00249 0.00056 -0.00064
Cl12 0.00069 -0.00107 -0.00265
Cl13 -0.00092 0.00299 -0.00278
Cl14 0.00072 -0.00238 0.00146
Cl15 0.00094 -0.00119 -0.00088
Cl16 -0.00029 0.00017 -0.00034
Cl17 0.00172 -0.00752 0.01047
Cl18 0.00053 -0.00028 0.00157
Cl19 -0.00003 0.00026 -0.00045
Cl20 0.00044 0.00044 -0.00388
Cl21 0.00129 0.00019 -0.00041
Cl22 -0.00037 0.00127 0.00199
Cl23 -0.00051 0.00132 -0.00084
Cl24 -0.00034 -0.00104 -0.00218
Cl25 -0.00021 0.00255 0.00151
Cl26 0.00041 -0.00523 0.01488
Cl27 0.00054 -0.00390 -0.00045
Cl28 -0.00022 0.00070 -0.00030
Cl29 -0.00143 0.00040 0.00074
Cl30 0.00103 -0.00063 0.00017
Cl31 -0.00125 0.00156 -0.00139
Cl32 0.00060 -0.00086 -0.00271
Cl33 -0.00038 -0.00077 -0.00108
Cl34 -0.00270 0.00241 -0.00515
Cl35 -0.00019 0.00033 -0.00069
Cl36 0.00181 -0.00105 -0.00168
Cl37 -0.00042 0.00035 0.00316
Cl38 0.00035 -0.00077 0.00052
Cl39 0.00133 -0.00196 0.00800
Cl40 -0.00244 0.00234 0.01461
Cl41 0.00322 0.00640 -0.00130
Cl42 -0.00278 0.00123 -0.00362
Bi1 -0.00037 0.00103 0.00071
Bi2 0.03583 0.00239 0.00546
Bi3 -0.00137 -0.00434 0.00166
Bi4 0.00090 0.00542 -0.00360

Al2 moved by -0.00010 -0.00062 -0.01499
Al1 0.00060 0.00144 -0.00399
Al2 0.00183 -0.00089 0.15339
Al3 -0.00064 -0.00145 0.00373
Al4 -0.00129 0.00123 -0.00571
Al5 -0.00011 -0.00107 -0.00375
Al6 -0.00031 0.00075 0.00152
Al7 0.00078 0.03111 -0.01524
Al8 -0.00123 -0.00020 -0.00082
Al9 0.00597 0.00004 0.00583
Al10 -0.00344 0.00033 -0.00734
Cl1 -0.00010 0.00088 0.00305
Cl2 0.00041 -0.00280 -0.00062
Cl3 0.00063 -0.00208 0.00100
Cl4 -0.00023 0.00063 0.00204
Cl5 0.00857 0.00297 -0.00147
Cl6 0.02214 -0.00965 -0.04611
Cl7 0.00094 -0.02424 -0.05170
Cl8 0.00018 -0.00152 0.00210
Cl9 0.00038 -0.00104 -0.00068
Cl10 -0.00003 -0.00010 -0.00129
Cl11 0.00097 0.00073 0.00065
Cl12 0.00039 -0.00081 0.00074
Cl13 0.00050 -0.00067 0.00286
Cl14 0.00080 -0.00048 -0.00317
Cl15 0.00054 -0.00101 0.00031
Cl16 -0.00044 0.00010 0.00204
Cl17 -0.00394 0.00975 -0.00974
Cl18 0.00093 -0.00076 -0.00149
Cl19 0.00002 0.00043 0.00006
Cl20 0.00082 -0.00066 0.00126
Cl21 0.00009 -0.00236 -0.00033
Cl22 -0.00145 0.00113 0.00045
Cl23 -0.00081 0.00031 0.00131
Cl24 0.00047 -0.00073 0.00035
Cl25 -0.00125 0.00102 0.00031
Cl26 -0.00002 0.00329 -0.01454
Cl27 0.00191 0.00109 -0.00110
Cl28 -0.00172 0.00159 0.00095
Cl29 -0.00087 0.00102 -0.00031
Cl30 -0.00005 -0.00154 -0.00284
Cl31 -0.00136 0.00146 0.00184
Cl32 0.00068 -0.00231 0.00244
Cl33 0.00058 -0.00090 0.00062
Cl34 0.00143 -0.00096 0.00615
Cl35 -0.00150 0.00210 0.00103
Cl36 0.00179 -0.00088 -0.00036
Cl37 -0.00022 0.00136 -0.00070
Cl38 0.00050 -0.00041 -0.00079
Cl39 0.00036 0.00120 -0.00848
Cl40 0.00027 -0.00087 -0.01268
Cl41 -0.00561 -0.00340 0.00198
Cl42 0.00446 -0.00270 0.00272
Bi1 -0.00058 0.00140 -0.00209
Bi2 -0.03672 -0.00202 -0.00447
Bi3 0.00334 0.00407 -0.00109
Bi4 0.00064 -0.00290 0.00219

Al3 moved by 0.01500 0.00004 0.00003
Al1 0.00017 -0.00274 0.00396
Al2 0.00011 -0.00193 -0.00012
Al3 -0.15821 -0.00801 0.00061
Al4 -0.00125 -0.00016 0.00003
Al5 -0.00109 0.00002 0.00140
Al6 0.00190 0.03423 -0.00884
Al7 0.00410 -0.00027 -0.00092
Al8 -0.00048 0.00423 -0.00083
Al9 0.00642 0.00062 0.00247
Al10 0.00038 0.00015 -0.00044
Cl1 -0.00046 0.00065 -0.00021
Cl2 -0.00002 -0.00131 -0.00046
Cl3 0.00093 -0.00042 -0.00072
Cl4 -0.00026 -0.00008 0.00082
Cl5 0.00006 0.00030 -0.00010
Cl6 0.00149 -0.00090 -0.00073
Cl7 -0.00065 0.00010 0.00064
Cl8 0.00046 0.00011 -0.00279
Cl9 0.01657 -0.00505 0.00151
Cl10 -0.00625 -0.00258 -0.00005
Cl11 -0.00116 0.00005 0.00035
Cl12 0.00135 -0.00114 -0.00044
Cl13 0.00006 0.00087 0.00003
Cl14 0.00961 -0.00141 -0.00175
Cl15 0.00065 -0.00109 -0.00033
Cl16 -0.00070 0.00060 -0.00035
Cl17 -0.00240 0.00185 -0.00014
Cl18 -0.00094 -0.00370 -0.00262
Cl19 0.00017 -0.00386 0.00320
Cl20 0.00063 -0.00034 -0.00157
Cl21 -0.00282 -0.00149 -0.00001
Cl22 0.01203 0.00071 -0.00131
Cl23 0.00019 0.00147 -0.00008
Cl24 -0.00093 -0.00096 -0.00205
Cl25 -0.00211 0.00212 -0.00048
Cl26 -0.00007 -0.00060 0.00053
Cl27 0.00197 -0.00249 -0.00013
Cl28 -0.00044 0.00094 -0.00037
Cl29 0.06402 -0.01401 0.00258
Cl30 0.04675 -0.00772 -0.02128
Cl31 -0.00058 0.00322 -0.00830
Cl32 0.00076 -0.00180 -0.00020
Cl33 0.00035 -0.00123 0.00000
Cl34 -0.00153 0.00067 0.00052
Cl35 -0.00120 0.00146 -0.00001
Cl36 0.00204 -0.00106 -0.00171
Cl37 0.00946 -0.00045 0.00082
Cl38 0.00128 -0.00088 -0.00009
Cl39 -0.00074 -0.00069 -0.00049
Cl40 -0.00068 0.00072 0.00064
Cl41 -0.00369 -0.00080 0.00084
Cl42 0.00032 -0.00084 0.00042
Bi1 0.00083 0.00072 0.00163
Bi2 -0.00140 0.00162 0.00093
Bi3 0.00835 0.01071 0.03540
Bi4 -0.00332 0.00186 0.00058

Al3 moved by -0.01500 -0.00004 -0.00003
Al1 0.00040 0.00280 -0.00184
Al2 -0.00057 0.00196 -0.00127
Al3 0.15760 0.00727 -0.00020
Al4 0.00108 0.00092 0.00063
Al5 -0.00147 -0.00052 -0.00027
Al6 -0.00237 -0.03388 0.00874
Al7 -0.00390 0.00004 0.00041
Al8 0.00053 -0.00354 0.00193
Al9 -0.00530 -0.00069 -0.00282
Al10 0.00015 -0.00095 0.00195
Cl1 -0.00039 0.00089 0.00003
Cl2 0.00113 -0.00192 0.00083
Cl3 0.00029 -0.00142 0.00016
Cl4 -0.00132 0.00057 -0.00094
Cl5 -0.00082 0.00026 0.00063
Cl6 0.00142 -0.00151 -0.00082
Cl7 0.00025 0.00067 0.00002
Cl8 0.00034 -0.00127 0.00173
Cl9 -0.01520 0.00219 -0.00135
Cl10 0.00555 0.00381 0.00157
Cl11 -0.00037 0.00124 -0.00034
Cl12 -0.00026 -0.00074 -0.00147
Cl13 -0.00049 0.00144 0.00006
Cl14 -0.00808 -0.00166 -0.00043
Cl15 0.00084 -0.00110 -0.00025
Cl16 -0.00004 -0.00033 0.00205
Cl17 0.00019 -0.00003 0.00105
Cl18 0.00241 0.00264 0.00268
Cl19 -0.00017 0.00451 -0.00355
Cl20 0.00063 0.00013 -0.00105
Cl21 0.00417 -0.00069 -0.00072
Cl22 -0.01394 0.00187 0.00427
Cl23 -0.00151 0.00015 0.00054
Cl24 0.00105 -0.00082 0.00021
Cl25 0.00066 0.00146 0.00226
Cl26 0.00045 -0.00110 -0.00026
Cl27 0.00046 -0.00030 -0.00143
Cl28 -0.00151 0.00137 0.00101
Cl29 -0.05993 0.01548 -0.00245
Cl30 -0.05171 0.00558 0.01892
Cl31 -0.00204 -0.00022 0.00881
Cl32 0.00050 -0.00136 -0.00009
Cl33 -0.00014 -0.00045 -0.00045
Cl34 0.00026 0.00078 0.00048
Cl35 -0.00048 0.00097 0.00034
Cl36 0.00157 -0.00087 -0.00029
Cl37 -0.01014 0.00268 0.00152
Cl38 -0.00042 -0.00031 -0.00018
Cl39 0.00187 -0.00006 -0.00001
Cl40 -0.00096 0.00071 0.00124
Cl41 0.00134 0.00388 -0.00017
Cl42 0.00135 -0.00060 -0.00132
Bi1 -0.00179 0.00170 -0.00296
Bi2 0.00030 -0.00128 0.00008
Bi3 -0.00637 -0.01108 -0.03513
Bi4 0.00489 0.00074 -0.00210

Al3 moved by 0.00368 0.01454 -0.00003
Al1 0.00073 -0.00193 0.00172
Al2 -0.00204 0.00180 0.00054
Al3 -0.04616 -0.14847 0.00678
Al4 -0.00098 -0.00066 -0.00191
Al5 -0.00387 -0.00084 0.00006
Al6 0.03314 0.00929 -0.00330
Al7 0.00027 0.00197 -0.00130
Al8 0.00204 0.00460 -0.00363
Al9 0.00474 0.00094 0.00075
Al10 0.00060 0.00199 0.00103
Cl1 -0.00025 0.00005 0.00039
Cl2 -0.00001 -0.00119 -0.00116
Cl3 0.00084 -0.00065 -0.00027
Cl4 -0.00089 0.00005 0.00099
Cl5 -0.00142 0.00201 0.00189
Cl6 0.00131 -0.00153 -0.00137
Cl7 -0.00019 -0.00152 0.00052
Cl8 0.00027 0.00137 -0.00096
Cl9 -0.00984 0.05337 -0.01608
Cl10 -0.00225 0.00067 0.00044
Cl11 -0.00159 -0.00074 0.00054
Cl12 0.00056 -0.00078 0.00114
Cl13 0.00005 0.00054 0.00017
Cl14 0.00341 0.02242 0.00846
Cl15 0.00119 -0.00004 -0.00056
Cl16 -0.00033 0.00042 0.00028
Cl17 -0.00038 0.00065 0.00053
Cl18 -0.00429 -0.00125 -0.00267
Cl19 -0.00282 -0.00104 0.00403
Cl20 0.00113 -0.00050 -0.00130
Cl21 -0.00279 -0.00161 0.00038
Cl22 -0.00322 0.01315 0.01299
Cl23 -0.00025 0.00187 0.00008
Cl24 -0.00017 -0.00070 -0.00115
Cl25 -0.00142 0.00272 -0.00010
Cl26 0.00036 -0.00169 0.00019
Cl27 -0.00065 -0.00287 -0.00003
Cl28 -0.00046 0.00141 0.00161
Cl29 0.00986 0.01139 -0.00153
Cl30 0.01216 0.00652 -0.00546
Cl31 -0.00143 0.00270 -0.00208
Cl32 0.00066 -0.00237 0.00010
Cl33 -0.00039 -0.00239 0.00046
Cl34 -0.00039 0.00026 0.00023
Cl35 -0.00038 0.00192 0.00012
Cl36 0.00459 -0.00114 0.00561
Cl37 -0.00134 0.04919 0.00889
Cl38 -0.00234 -0.00476 0.00259
Cl39 0.00026 -0.00215 -0.00015
Cl40 -0.00079 -0.00018 -0.00066
Cl41 -0.00273 0.00083 0.00045
Cl42 0.00130 -0.00130 -0.00073
Bi1 -0.00049 -0.00090 0.00087
Bi2 0.00141 0.00388 0.00149
Bi3 0.01428 0.00008 0.01025
Bi4 0.00138 -0.01485 -0.03015

Al3 moved by -0.00368 -0.01454 0.00003
Al1 -0.00018 0.00195 0.00043
Al2 0.00156 -0.00177 -0.00193
Al3 0.04525 0.14731 -0.00644
Al4 0.00081 0.00142 0.00257
Al5 0.00136 0.00034 0.00109
Al6 -0.03321 -0.00926 0.00325
Al7 -0.00005 -0.00215 0.00079
Al8 -0.00197 -0.00394 0.00471
Al9 -0.00360 -0.00106 -0.00112
Al10 -0.00006 -0.00279 0.00049
Cl1 -0.00060 0.00150 -0.00057
Cl2 0.00111 -0.00204 0.00152
Cl3 0.00040 -0.00118 -0.00029
Cl4 -0.00069 0.00045 -0.00111
Cl5 0.00068 -0.00142 -0.00136
Cl6 0.00161 -0.00087 -0.00017
Cl7 -0.00022 0.00228 0.00015
Cl8 0.00053 -0.00252 -0.00011
Cl9 0.01113 -0.05063 0.01436
Cl10 0.00154 0.00059 0.00108
Cl11 0.00005 0.00203 -0.00053
Cl12 0.00052 -0.00110 -0.00304
Cl13 -0.00048 0.00178 -0.00009
Cl14 -0.00193 -0.02538 -0.01003
Cl15 0.00029 -0.00216 -0.00002
Cl16 -0.00041 -0.00015 0.00141
Cl17 -0.00182 0.00120 0.00037
Cl18 0.00572 0.00025 0.00275
Cl19 0.00277 0.00174 -0.00439
Cl20 0.00012 0.00028 -0.00133
Cl21 0.00413 -0.00059 -0.00109
Cl22 0.00138 -0.01067 -0.01068
Cl23 -0.00106 -0.00025 0.00039
Cl24 0.00029 -0.00106 -0.00068
Cl25 -0.00002 0.00088 0.00191
Cl26 0.00002 -0.00003 0.00009
Cl27 0.00312 0.00007 -0.00152
Cl28 -0.00150 0.00089 -0.00097
Cl29 -0.01229 -0.01002 0.00195
Cl30 -0.01102 -0.00861 0.00275
Cl31 -0.00118 0.00033 0.00249
Cl32 0.00060 -0.00080 -0.00039
Cl33 0.00059 0.00071 -0.00091
Cl34 -0.00089 0.00118 0.00077
Cl35 -0.00131 0.00051 0.00022
Cl36 -0.00102 -0.00080 -0.00770
Cl37 0.00104 -0.05206 -0.00503
Cl38 0.00320 0.00358 -0.00284
Cl39 0.00086 0.00142 -0.00035
Cl40 -0.00083 0.00159 0.00253
Cl41 0.00038 0.00221 0.00023
Cl42 0.00035 -0.00015 -0.00017
Bi1 -0.00045 0.00332 -0.00222
Bi2 -0.00254 -0.00354 -0.00046
Bi3 -0.01225 -0.00031 -0.00965
Bi4 0.00018 0.01748 0.02893

Al3 moved by 0.00010 0.00062 0.01499
Al1 0.00138 -0.00107 0.00836
Al2 0.00032 0.00153 -0.00439
Al3 -0.00070 -0.00008 -0.14270
Al4 -0.00021 -0.00125 0.00580
Al5 0.00090 -0.00087 0.00764
Al6 -0.00956 -0.00168 -0.00577
Al7 0.00046 0.00315 -0.00245
Al8 0.00023 0.00023 0.00202
Al9 0.00043 -0.00122 -0.00184
Al10 -0.00097 0.00077 0.00374
Cl1 -0.00050 0.00096 -0.00237
Cl2 0.00054 -0.00129 0.00008
Cl3 0.00078 -0.00039 -0.00153
Cl4 -0.00118 -0.00007 -0.00183
Cl5 0.00241 0.00862 -0.00042
Cl6 0.00232 -0.00106 0.00024
Cl7 -0.00033 -0.00016 0.00206
Cl8 -0.00009 0.00129 -0.00341
Cl9 0.00532 -0.01331 0.01161
Cl10 -0.00012 0.00101 0.00248
Cl11 -0.00035 0.00067 -0.00048
Cl12 0.00043 -0.00102 -0.00194
Cl13 0.00013 0.00151 -0.00282
Cl14 0.00230 0.02722 0.03802
Cl15 -0.00003 -0.00098 -0.00118
Cl16 0.00022 -0.00032 -0.00206
Cl17 -0.00073 0.00095 0.00097
Cl18 0.00086 0.00060 0.00290
Cl19 0.00037 0.00152 -0.00029
Cl20 0.00039 -0.00052 -0.00435
Cl21 -0.00733 -0.00414 0.00144
Cl22 -0.01930 0.01157 0.04461
Cl23 -0.00070 0.00212 -0.00100
Cl24 -0.00042 -0.00120 -0.00289
Cl25 -0.00070 0.00177 0.00162
Cl26 0.00005 -0.00148 0.00229
Cl27 0.00435 -0.00020 -0.00134
Cl28 -0.00339 0.00138 -0.00239
Cl29 -0.00273 -0.00101 0.00799
Cl30 -0.00336 0.00030 0.01318
Cl31 -0.00186 0.00230 -0.00183
Cl32 0.00062 -0.00142 -0.00172
Cl33 0.00061 -0.00217 -0.00044
Cl34 -0.00082 0.00023 -0.00028
Cl35 -0.00096 0.00141 -0.00108
Cl36 -0.00032 -0.00150 -0.00583
Cl37 0.00065 -0.00517 0.01254
Cl38 0.00122 0.00041 0.00026
Cl39 0.00020 -0.00060 0.00025
Cl40 -0.00011 0.00085 0.00230
Cl41 -0.00235 -0.00002 0.00090
Cl42 0.00142 -0.00126 -0.00052
Bi1 -0.00038 0.00176 0.00168
Bi2 -0.00503 -0.00158 0.00143
Bi3 0.03611 0.00286 0.00013
Bi4 -0.00051 -0.02992 0.02261

Al3 moved by -0.00010 -0.00062 -0.01499
Al1 -0.00083 0.00111 -0.00622
Al2 -0.00080 -0.00150 0.00299
Al3 0.00074 -0.00009 0.14265
Al4 0.00004 0.00203 -0.00512
Al5 -0.00344 0.00037 -0.00650
Al6 0.00906 0.00160 0.00581
Al7 -0.00023 -0.00338 0.00197
Al8 -0.00019 0.00042 -0.00089
Al9 0.00070 0.00112 0.00146
Al10 0.00152 -0.00159 -0.00222
Cl1 -0.00035 0.00059 0.00218
Cl2 0.00056 -0.00194 0.00030
Cl3 0.00045 -0.00145 0.00097
Cl4 -0.00041 0.00057 0.00171
Cl5 -0.00314 -0.00796 0.00095
Cl6 0.00060 -0.00134 -0.00177
Cl7 -0.00008 0.00093 -0.00140
Cl8 0.00090 -0.00246 0.00235
Cl9 -0.00399 0.01092 -0.01143
Cl10 -0.00057 0.00024 -0.00095
Cl11 -0.00118 0.00063 0.00048
Cl12 0.00065 -0.00086 0.00002
Cl13 -0.00056 0.00079 0.00290
Cl14 -0.00081 -0.02825 -0.03492
Cl15 0.00151 -0.00121 0.00060
Cl16 -0.00096 0.00059 0.00375
Cl17 -0.00147 0.00090 -0.00007
Cl18 0.00060 -0.00161 -0.00278
Cl19 -0.00037 -0.00083 -0.00013
Cl20 0.00087 0.00032 0.00174
Cl21 0.00876 0.00199 -0.00218
Cl22 0.01750 -0.01102 -0.04714
Cl23 -0.00061 -0.00051 0.00146
Cl24 0.00054 -0.00057 0.00106
Cl25 -0.00074 0.00182 0.00019
Cl26 0.00033 -0.00023 -0.00202
Cl27 -0.00189 -0.00260 -0.00021
Cl28 0.00142 0.00093 0.00303
Cl29 -0.00015 0.00244 -0.00752
Cl30 0.00489 -0.00250 -0.01596
Cl31 -0.00076 0.00072 0.00225
Cl32 0.00065 -0.00174 0.00144
Cl33 -0.00041 0.00051 -0.00001
Cl34 -0.00045 0.00122 0.00127
Cl35 -0.00073 0.00102 0.00142
Cl36 0.00391 -0.00044 0.00380
Cl37 -0.00130 0.00701 -0.01014
Cl38 -0.00035 -0.00158 -0.00054
Cl39 0.00092 -0.00014 -0.00074
Cl40 -0.00153 0.00058 -0.00042
Cl41 0.00000 0.00309 -0.00024
Cl42 0.00023 -0.00017 -0.00039
Bi1 -0.00057 0.00066 -0.00305
Bi2 0.00388 0.00193 -0.00043
Bi3 -0.03439 -0.00320 0.00048
Bi4 0.00205 0.03214 -0.02382

Al4 moved by 0.01500 0.00004 0.00003
Al1 0.00542 0.03386 -0.00575
Al2 -0.00024 0.00038 0.00050
Al3 -0.00131 -0.00088 -0.00003
Al4 -0.15408 -0.00509 -0.00745
Al5 -0.00142 -0.00043 0.00055
Al6 -0.00034 0.00068 0.00405
Al7 0.00083 -0.00005 -0.00169
Al8 0.00181 0.00995 0.03476
Al9 0.00096 -0.00026 0.00022
Al10 0.00587 0.00227 0.00031
Cl1 -0.00079 0.00016 0.00046
Cl2 0.00031 -0.00100 0.00010
Cl3 0.04892 -0.01647 0.00345
Cl4 0.05854 -0.00492 -0.01412
Cl5 0.00061 -0.00033 0.00032
Cl6 0.00230 -0.00126 -0.00193
Cl7 -0.00035 0.00018 0.00030
Cl8 -0.00008 -0.00505 0.00364
Cl9 0.00142 -0.00072 -0.00049
Cl10 -0.00104 0.00053 -0.00012
Cl11 -0.00649 -0.00200 -0.00257
Cl12 0.01683 -0.00183 -0.00460
Cl13 0.00988 -0.00204 -0.00193
Cl14 0.00094 -0.00152 -0.00094
Cl15 -0.00086 -0.00043 -0.00021
Cl16 -0.00246 -0.00382 -0.00247
Cl17 -0.00147 0.00091 0.00036
Cl18 0.00055 -0.00051 -0.00036
Cl19 0.00024 0.00145 -0.00573
Cl20 0.00018 -0.00054 -0.00115
Cl21 0.00052 -0.00096 -0.00016
Cl22 -0.00019 0.00128 0.00154
Cl23 0.01454 -0.00074 0.00118
Cl24 -0.00607 -0.00446 -0.00201
Cl25 -0.00085 0.00221 0.00005
Cl26 0.00012 -0.00081 -0.00020
Cl27 0.00138 -0.00250 -0.00084
Cl28 -0.00088 0.00132 0.00056
Cl29 -0.00079 0.00139 -0.00048
Cl30 0.00102 -0.00102 -0.00078
Cl31 -0.00074 0.00136 0.00050
Cl32 0.01021 -0.00269 0.00005
Cl33 -0.00153 -0.00465 -0.00198
Cl34 -0.00192 0.00058 0.00160
Cl35 -0.00143 0.00090 0.00029
Cl36 0.00224 -0.00104 -0.00127
Cl37 -0.00017 0.00074 0.00122
Cl38 0.00131 -0.00086 -0.00023
Cl39 0.00021 -0.00052 -0.00038
Cl40 -0.00047 0.00048 0.00075
Cl41 -0.00145 -0.00014 0.00082
Cl42 -0.00050 -0.00109 -0.00067
Bi1 0.00544 0.00186 0.00170
Bi2 -0.00548 0.00122 0.00330
Bi3 0.00070 0.00449 -0.00187
Bi4 0.00012 0.00245 -0.00014

Al4 moved by -0.01500 -0.00004 -0.00003
Al1 -0.00483 -0.03417 0.00796
Al2 -0.00021 -0.00036 -0.00189
Al3 0.00102 0.00038 0.00014
Al4 0.15367 0.00621 0.00784
Al5 -0.00112 -0.00006 0.00058
Al6 -0.00010 -0.00065 -0.00403
Al7 -0.00061 -0.00017 0.00122
Al8 -0.00181 -0.00920 -0.03332
Al9 0.00016 0.00017 -0.00059
Al10 -0.00532 -0.00306 0.00122
Cl1 -0.00006 0.00137 -0.00064
Cl2 0.00079 -0.00223 0.00029
Cl3 -0.05351 0.01470 -0.00418
Cl4 -0.05406 0.00529 0.01417
Cl5 -0.00133 0.00095 0.00020
Cl6 0.00059 -0.00115 0.00040
Cl7 -0.00006 0.00059 0.00036
Cl8 0.00087 0.00394 -0.00475
Cl9 -0.00010 -0.00159 0.00048
Cl10 0.00034 0.00071 0.00163
Cl11 0.00496 0.00328 0.00257
Cl12 -0.01568 -0.00021 0.00212
Cl13 -0.01038 0.00452 0.00250
Cl14 0.00058 -0.00133 -0.00078
Cl15 0.00234 -0.00175 -0.00036
Cl16 0.00171 0.00414 0.00419
Cl17 -0.00075 0.00094 0.00054
Cl18 0.00092 -0.00050 0.00044
Cl19 -0.00025 -0.00075 0.00529
Cl20 0.00108 0.00032 -0.00147
Cl21 0.00085 -0.00121 -0.00057
Cl22 -0.00163 0.00112 0.00091
Cl23 -0.01588 0.00286 -0.00084
Cl24 0.00619 0.00270 0.00018
Cl25 -0.00059 0.00138 0.00176
Cl26 0.00026 -0.00090 0.00047
Cl27 0.00109 -0.00026 -0.00072
Cl28 -0.00108 0.00099 0.00010
Cl29 -0.00150 0.00003 0.00092
Cl30 -0.00004 -0.00116 -0.00188
Cl31 -0.00189 0.00166 -0.00005
Cl32 -0.00894 -0.00104 -0.00025
Cl33 0.00174 0.00295 0.00150
Cl34 0.00065 0.00085 -0.00063
Cl35 -0.00026 0.00153 0.00004
Cl36 0.00136 -0.00089 -0.00077
Cl37 -0.00047 0.00097 0.00123
Cl38 -0.00044 -0.00033 -0.00003
Cl39 0.00092 -0.00022 -0.00012
Cl40 -0.00118 0.00094 0.00109
Cl41 -0.00090 0.00321 -0.00015
Cl42 0.00216 -0.00036 -0.00025
Bi1 -0.00639 0.00053 -0.00307
Bi2 0.00440 -0.00095 -0.00216
Bi3 0.00128 -0.00481 0.00243
Bi4 0.00141 0.00005 -0.00124

Al4 moved by 0.00368 0.01454 -0.00003
Al1 0.03404 0.00851 0.00092
Al2 -0.00296 -0.00044 -0.00120
Al3 -0.00094 -0.00131 -0.00153
Al4 -0.04239 -0.14369 -0.00001
Al5 -0.00267 0.00239 0.00140
Al6 0.00053 -0.00138 0.00041
Al7 0.00051 0.00152 -0.00028
Al8 0.00871 -0.00110 0.00905
Al9 0.00041 -0.00117 0.00022
Al10 0.00220 0.00117 -0.00032
Cl1 -0.00045 0.00047 -0.00003
Cl2 0.00055 -0.00127 -0.00031
Cl3 0.00885 0.01013 -0.00128
Cl4 0.01132 0.00774 -0.00180
Cl5 -0.00245 -0.00101 0.00124
Cl6 0.00301 -0.00113 -0.00069
Cl7 0.00014 0.00019 0.00069
Cl8 -0.00285 -0.00267 0.00412
Cl9 0.00087 0.00000 -0.00029
Cl10 -0.00052 0.00091 0.00086
Cl11 -0.00207 0.00084 -0.00029
Cl12 0.00103 0.00897 0.01132
Cl13 -0.00123 0.02157 0.00893
Cl14 0.00091 -0.00200 -0.00068
Cl15 0.00061 -0.00230 0.00008
Cl16 -0.00484 -0.00155 -0.00285
Cl17 -0.00069 0.00180 0.00031
Cl18 0.00051 -0.00032 -0.00020
Cl19 -0.00096 0.00264 -0.00122
Cl20 0.00039 -0.00184 -0.00117
Cl21 -0.00012 -0.00208 -0.00003
Cl22 -0.00108 0.00144 0.00283
Cl23 -0.01039 0.04664 -0.01075
Cl24 -0.00156 -0.00100 -0.00146
Cl25 -0.00070 0.00215 0.00006
Cl26 0.00033 -0.00130 0.00051
Cl27 0.00114 -0.00137 -0.00044
Cl28 -0.00118 0.00075 -0.00010
Cl29 -0.00107 0.00105 0.00019
Cl30 0.00085 -0.00083 -0.00023
Cl31 -0.00463 -0.00358 0.00239
Cl32 0.00454 0.05413 0.00851
Cl33 -0.00225 -0.00154 -0.00026
Cl34 -0.00011 0.00040 0.00068
Cl35 0.00032 -0.00069 0.00057
Cl36 0.00107 -0.00179 -0.00211
Cl37 -0.00023 0.00016 0.00172
Cl38 -0.00027 0.00016 -0.00107
Cl39 0.00070 0.00011 -0.00022
Cl40 0.00179 0.00337 0.00817
Cl41 -0.00179 -0.00048 0.00091
Cl42 0.00064 -0.00118 -0.00079
Bi1 0.00280 0.00333 0.00043
Bi2 -0.00419 -0.01464 -0.02970
Bi3 0.00345 0.00579 -0.00449
Bi4 0.00237 0.00533 -0.00069

Al4 moved by -0.00368 -0.01454 0.00003
Al1 -0.03384 -0.00847 0.00123
Al2 0.00247 0.00046 -0.00020
Al3 0.00066 0.00082 0.00164
Al4 0.04317 0.14469 0.00060
Al5 0.00013 -0.00291 -0.00026
Al6 -0.00095 0.00141 -0.00042
Al7 -0.00029 -0.00174 -0.00021
Al8 -0.00872 0.00168 -0.00800
Al9 0.00071 0.00108 -0.00058
Al10 -0.00165 -0.00200 0.00184
Cl1 -0.00040 0.00109 -0.00016
Cl2 0.00055 -0.00197 0.00068
Cl3 -0.00745 -0.01195 0.00073
Cl4 -0.01310 -0.00735 0.00171
Cl5 0.00171 0.00162 -0.00072
Cl6 -0.00008 -0.00128 -0.00085
Cl7 -0.00054 0.00058 -0.00002
Cl8 0.00369 0.00151 -0.00522
Cl9 0.00044 -0.00231 0.00028
Cl10 -0.00018 0.00033 0.00066
Cl11 0.00055 0.00047 0.00031
Cl12 0.00006 -0.01103 -0.01336
Cl13 0.00082 -0.01907 -0.00871
Cl14 0.00061 -0.00085 -0.00103
Cl15 0.00086 0.00011 -0.00066
Cl16 0.00414 0.00182 0.00457
Cl17 -0.00152 0.00005 0.00059
Cl18 0.00096 -0.00069 0.00029
Cl19 0.00095 -0.00196 0.00085
Cl20 0.00086 0.00164 -0.00145
Cl21 0.00150 -0.00009 -0.00069
Cl22 -0.00074 0.00097 -0.00039
Cl23 0.00882 -0.05013 0.01255
Cl24 0.00168 -0.00079 -0.00039
Cl25 -0.00074 0.00143 0.00175
Cl26 0.00005 -0.00042 -0.00024
Cl27 0.00132 -0.00141 -0.00113
Cl28 -0.00078 0.00156 0.00075
Cl29 -0.00123 0.00035 0.00024
Cl30 0.00014 -0.00135 -0.00243
Cl31 0.00203 0.00659 -0.00196
Cl32 -0.00358 -0.05216 -0.00998
Cl33 0.00245 -0.00010 -0.00019
Cl34 -0.00116 0.00104 0.00032
Cl35 -0.00200 0.00311 -0.00023
Cl36 0.00250 -0.00013 0.00007
Cl37 -0.00041 0.00154 0.00073
Cl38 0.00113 -0.00135 0.00083
Cl39 0.00043 -0.00085 -0.00028
Cl40 -0.00342 -0.00192 -0.00626
Cl41 -0.00056 0.00355 -0.00024
Cl42 0.00103 -0.00027 -0.00012
Bi1 -0.00376 -0.00089 -0.00178
Bi2 0.00301 0.01485 0.03057
Bi3 -0.00149 -0.00610 0.00506
Bi4 -0.00082 -0.00282 -0.00071

Al4 moved by 0.00010 0.00062 0.01499
Al1 -0.00650 0.00046 -0.00568
Al2 0.00231 -0.00013 0.00530
Al3 -0.00048 -0.00252 0.00553
Al4 -0.00905 -0.00478 -0.15531
Al5 -0.00057 0.00153 -0.00319
Al6 0.00155 -0.00284 0.00794
Al7 -0.00164 0.00036 0.00241
Al8 0.03439 0.00109 0.00131
Al9 0.00093 0.00014 0.00246
Al10 0.00254 0.00005 -0.00079
Cl1 -0.00073 0.00016 0.00188
Cl2 0.00059 -0.00184 0.00006
Cl3 0.00369 -0.00268 0.00979
Cl4 -0.00432 0.00237 0.01516
Cl5 0.00175 0.00349 -0.00056
Cl6 -0.00113 -0.00171 -0.00305
Cl7 -0.00046 0.00025 -0.00207
Cl8 0.00082 0.00006 0.00035
Cl9 0.00077 0.00083 -0.00151
Cl10 -0.00108 0.00050 -0.00155
Cl11 -0.00127 0.00080 0.00099
Cl12 -0.01445 0.01279 0.06047
Cl13 -0.00660 0.02706 0.03764
Cl14 0.00094 -0.00095 -0.00414
Cl15 0.00037 -0.00159 0.00031
Cl16 -0.00083 0.00076 0.00371
Cl17 -0.00195 0.00078 -0.00021
Cl18 0.00063 -0.00070 -0.00239
Cl19 -0.00258 0.00303 -0.00261
Cl20 0.00029 -0.00105 0.00045
Cl21 0.00098 -0.00122 -0.00061
Cl22 -0.00096 0.00125 0.00031
Cl23 0.00320 -0.00724 0.01064
Cl24 -0.00002 -0.00050 0.00047
Cl25 -0.00083 0.00209 0.00052
Cl26 0.00014 -0.00052 -0.00209
Cl27 0.00340 0.00731 -0.00211
Cl28 -0.00006 0.00115 0.00115
Cl29 -0.00103 0.00152 -0.00099
Cl30 0.00019 -0.00117 -0.00275
Cl31 -0.00051 0.00262 0.00086
Cl32 0.00118 -0.00602 0.01224
Cl33 -0.00462 -0.00345 0.00056
Cl34 0.00025 0.00089 0.00062
Cl35 -0.00134 0.00097 0.00079
Cl36 0.00236 -0.00084 0.00048
Cl37 -0.00022 0.00114 -0.00035
Cl38 -0.00266 0.00035 -0.00568
Cl39 0.00028 -0.00044 -0.00116
Cl40 -0.00278 0.00029 -0.00228
Cl41 -0.00018 0.00010 -0.00009
Cl42 0.00035 -0.00096 -0.00123
Bi1 0.00052 0.00017 -0.00264
Bi2 0.00616 -0.03223 0.01957
Bi3 0.00130 0.00060 0.00105
Bi4 -0.00303 -0.00160 0.00003

Al4 moved by -0.00010 -0.00062 -0.01499
Al1 0.00715 -0.00032 0.00780
Al2 -0.00278 0.00016 -0.00670
Al3 0.00019 0.00200 -0.00544
Al4 0.00813 0.00515 0.15564
Al5 -0.00197 -0.00204 0.00434
Al6 -0.00196 0.00285 -0.00794
Al7 0.00185 -0.00057 -0.00291
Al8 -0.03400 -0.00043 -0.00027
Al9 0.00019 -0.00024 -0.00281
Al10 -0.00198 -0.00086 0.00229
Cl1 -0.00012 0.00139 -0.00205
Cl2 0.00051 -0.00138 0.00030
Cl3 -0.00195 0.00081 -0.01031
Cl4 0.00215 -0.00185 -0.01525
Cl5 -0.00249 -0.00290 0.00108
Cl6 0.00406 -0.00070 0.00151
Cl7 0.00005 0.00051 0.00274
Cl8 -0.00003 -0.00121 -0.00138
Cl9 0.00054 -0.00312 0.00149
Cl10 0.00037 0.00074 0.00307
Cl11 -0.00025 0.00050 -0.00097
Cl12 0.01563 -0.01301 -0.05663
Cl13 0.00659 -0.02629 -0.04273
Cl14 0.00059 -0.00189 0.00243
Cl15 0.00110 -0.00060 -0.00089
Cl16 0.00011 -0.00050 -0.00205
Cl17 -0.00026 0.00107 0.00112
Cl18 0.00083 -0.00031 0.00248
Cl19 0.00254 -0.00231 0.00223
Cl20 0.00097 0.00083 -0.00307
Cl21 0.00040 -0.00095 -0.00011
Cl22 -0.00086 0.00115 0.00215
Cl23 -0.00453 0.00913 -0.01034
Cl24 0.00013 -0.00129 -0.00233
Cl25 -0.00061 0.00150 0.00127
Cl26 0.00024 -0.00119 0.00236
Cl27 -0.00096 -0.01017 0.00056
Cl28 -0.00191 0.00116 -0.00052
Cl29 -0.00127 -0.00010 0.00143
Cl30 0.00080 -0.00101 0.00010
Cl31 -0.00212 0.00037 -0.00039
Cl32 0.00009 0.00251 -0.01246
Cl33 0.00477 0.00176 -0.00100
Cl34 -0.00151 0.00055 0.00039
Cl35 -0.00035 0.00147 -0.00046
Cl36 0.00123 -0.00109 -0.00253
Cl37 -0.00041 0.00057 0.00280
Cl38 0.00351 -0.00154 0.00541
Cl39 0.00085 -0.00030 0.00067
Cl40 0.00113 0.00114 0.00413
Cl41 -0.00217 0.00295 0.00076
Cl42 0.00131 -0.00048 0.00032
Bi1 -0.00148 0.00225 0.00133
Bi2 -0.00736 0.03289 -0.01870
Bi3 0.00068 -0.00088 -0.00053
Bi4 0.00459 0.00411 -0.00138

Al5 moved by 0.01500 0.00004 0.00003
Al1 0.00435 -0.00069 0.00185
Al2 0.00009 0.00056 -0.00188
Al3 0.00005 -0.00299 0.00234
Al4 -0.00022 -0.00102 0.00109
Al5 -0.16252 -0.00129 0.00126
Al6 -0.00099 -0.00029 -0.00025
Al7 0.00007 0.00063 0.00111
Al8 -0.00010 0.00212 0.00093
Al9 0.00026 0.00111 -0.00386
Al10 -0.00367 -0.00002 -0.00013
Cl1 0.00714 0.00190 0.00030
Cl2 0.00262 -0.00843 0.00439
Cl3 -0.00029 -0.00093 -0.00039
Cl4 -0.00064 0.00034 -0.00043
Cl5 -0.00286 -0.00275 -0.00007
Cl6 0.00033 -0.00126 0.00020
Cl7 -0.00024 0.00029 0.00009
Cl8 -0.00002 -0.00027 -0.00105
Cl9 0.00087 -0.00081 -0.00031
Cl10 0.00006 0.00047 0.00126
Cl11 -0.00030 0.00018 -0.00002
Cl12 0.00044 -0.00087 -0.00109
Cl13 -0.00034 0.00093 0.00015
Cl14 0.00081 0.00072 -0.00198
Cl15 0.01329 -0.00404 -0.00009
Cl16 -0.00436 0.00073 0.00011
Cl17 -0.00151 0.00077 0.00088
Cl18 0.00152 -0.00053 0.00068
Cl19 0.00009 0.00031 -0.00037
Cl20 0.00781 -0.00007 -0.00323
Cl21 0.00067 -0.00115 -0.00032
Cl22 -0.00130 0.00156 0.00028
Cl23 -0.00117 0.00169 -0.00039
Cl24 -0.00194 -0.00202 -0.00258
Cl25 -0.00032 0.00185 0.00353
Cl26 0.00016 -0.00109 0.00017
Cl27 -0.00352 -0.00108 0.00039
Cl28 0.01237 0.00052 -0.00296
Cl29 -0.00046 0.00132 -0.00008
Cl30 -0.00028 -0.00093 -0.00173
Cl31 -0.00246 0.00185 -0.00003
Cl32 0.00006 -0.00119 -0.00008
Cl33 0.00093 -0.00197 -0.00033
Cl34 0.00052 0.00010 -0.00028
Cl35 0.05996 -0.01693 0.00881
Cl36 0.05549 -0.00360 -0.02082
Cl37 0.00074 0.00090 -0.00717
Cl38 0.00051 -0.00103 0.00017
Cl39 0.00063 -0.00091 0.00042
Cl40 -0.00140 0.00072 0.00117
Cl41 -0.00161 0.00147 0.00020
Cl42 0.00147 -0.00095 -0.00065
Bi1 0.00539 0.03275 -0.01455
Bi2 0.00605 -0.00083 -0.00096
Bi3 0.00224 -0.00042 0.00103
Bi4 0.00553 0.00455 0.03526

Al5 moved by -0.01500 -0.00004 -0.00003
Al1 -0.00380 0.00074 0.00030
Al2 -0.00057 -0.00053 0.00048
Al3 -0.00034 0.00250 -0.00225
Al4 0.00007 0.00178 -0.00042
Al5 0.15985 0.00060 0.00037
Al6 0.00057 0.00030 0.00023
Al7 0.00013 -0.00084 -0.00161
Al8 0.00017 -0.00147 0.00017
Al9 0.00086 -0.00120 0.00349
Al10 0.00422 -0.00070 0.00152
Cl1 -0.00797 0.00019 -0.00059
Cl2 -0.00150 0.00516 -0.00401
Cl3 0.00153 -0.00091 -0.00017
Cl4 -0.00095 0.00016 0.00031
Cl5 0.00213 0.00337 0.00059
Cl6 0.00259 -0.00114 -0.00172
Cl7 -0.00016 0.00047 0.00058
Cl8 0.00082 -0.00089 -0.00002
Cl9 0.00044 -0.00149 0.00030
Cl10 -0.00076 0.00077 0.00027
Cl11 -0.00124 0.00110 0.00005
Cl12 0.00064 -0.00102 -0.00083
Cl13 -0.00009 0.00138 -0.00007
Cl14 0.00071 -0.00359 0.00027
Cl15 -0.01175 0.00135 -0.00041
Cl16 0.00364 -0.00046 0.00158
Cl17 -0.00070 0.00108 0.00002
Cl18 -0.00005 -0.00048 -0.00059
Cl19 -0.00010 0.00039 0.00000
Cl20 -0.00652 -0.00028 0.00008
Cl21 0.00072 -0.00102 -0.00040
Cl22 -0.00052 0.00084 0.00218
Cl23 -0.00015 -0.00009 0.00085
Cl24 0.00206 0.00023 0.00074
Cl25 -0.00112 0.00174 -0.00171
Cl26 0.00022 -0.00063 0.00010
Cl27 0.00596 -0.00173 -0.00195
Cl28 -0.01442 0.00190 0.00407
Cl29 -0.00184 0.00009 0.00052
Cl30 0.00126 -0.00125 -0.00093
Cl31 -0.00015 0.00115 0.00047
Cl32 0.00120 -0.00197 -0.00021
Cl33 -0.00076 0.00030 -0.00012
Cl34 -0.00176 0.00134 0.00128
Cl35 -0.05515 0.01893 -0.00855
Cl36 -0.05829 0.00203 0.01884
Cl37 -0.00139 0.00081 0.00967
Cl38 0.00034 -0.00016 -0.00043
Cl39 0.00049 0.00016 -0.00092
Cl40 -0.00023 0.00071 0.00071
Cl41 -0.00074 0.00160 0.00047
Cl42 0.00020 -0.00050 -0.00024
Bi1 -0.00636 -0.03009 0.01309
Bi2 -0.00720 0.00116 0.00195
Bi3 -0.00027 0.00013 -0.00045
Bi4 -0.00395 -0.00205 -0.03691

Al5 moved by 0.00368 0.01454 -0.00003
Al1 0.00196 0.00135 0.00425
Al2 0.00018 0.00135 -0.00025
Al3 0.00017 -0.00160 0.00002
Al4 -0.00031 0.00275 0.00215
Al5 -0.04148 -0.13607 0.01074
Al6 -0.00044 0.00052 -0.00125
Al7 0.00059 -0.00128 -0.00243
Al8 0.00412 0.00387 0.00030
Al9 0.00103 0.00223 -0.00351
Al10 0.00029 -0.01475 -0.03005
Cl1 0.00299 0.05392 0.00671
Cl2 -0.00010 -0.00400 0.00268
Cl3 0.00102 -0.00277 -0.00029
Cl4 -0.00218 -0.00048 -0.00148
Cl5 -0.00181 0.00011 0.00006
Cl6 0.00147 -0.00130 -0.00133
Cl7 -0.00028 0.00009 0.00100
Cl8 0.00021 -0.00042 -0.00181
Cl9 0.00063 -0.00127 0.00012
Cl10 -0.00023 0.00037 0.00166
Cl11 -0.00313 -0.00309 0.00410
Cl12 0.00025 -0.00139 -0.00137
Cl13 0.00011 -0.00096 0.00004
Cl14 0.00078 0.00036 -0.00066
Cl15 -0.01294 0.04466 -0.00264
Cl16 -0.00812 -0.00140 -0.00229
Cl17 -0.00167 -0.00004 0.00089
Cl18 0.00107 -0.00053 0.00102
Cl19 -0.00034 -0.00049 -0.00002
Cl20 0.00267 0.02130 0.00938
Cl21 0.00086 -0.00019 -0.00032
Cl22 -0.00099 0.00140 0.00099
Cl23 -0.00005 -0.00042 0.00007
Cl24 -0.00321 -0.00159 -0.00235
Cl25 -0.00049 0.00092 0.00375
Cl26 0.00012 -0.00085 -0.00006
Cl27 -0.00206 -0.00149 -0.00012
Cl28 -0.00167 0.01211 0.00455
Cl29 -0.00092 0.00102 0.00029
Cl30 0.00029 -0.00095 -0.00134
Cl31 -0.00163 0.00255 -0.00048
Cl32 0.00042 -0.00152 -0.00038
Cl33 -0.00267 -0.00084 0.00210
Cl34 0.00110 0.00247 0.00430
Cl35 0.00837 0.01088 0.00014
Cl36 0.01273 0.00675 -0.00498
Cl37 -0.00036 0.00143 -0.00076
Cl38 0.00008 -0.00150 0.00089
Cl39 0.00026 -0.00119 0.00025
Cl40 -0.00057 0.00058 0.00095
Cl41 -0.00062 0.00227 0.00058
Cl42 0.00051 0.00070 -0.00138
Bi1 0.03445 0.00946 -0.00962
Bi2 0.00020 0.00175 -0.00116
Bi3 0.00098 -0.00178 0.00126
Bi4 0.00834 -0.00303 0.00709

Al5 moved by -0.00368 -0.01454 0.00003
Al1 -0.00141 -0.00133 -0.00208
Al2 -0.00066 -0.00131 -0.00115
Al3 -0.00046 0.00107 0.00008
Al4 0.00014 -0.00196 -0.00148
Al5 0.03867 0.13558 -0.00987
Al6 0.00001 -0.00052 0.00125
Al7 -0.00038 0.00108 0.00195
Al8 -0.00408 -0.00323 0.00082
Al9 0.00010 -0.00231 0.00314
Al10 0.00027 0.01409 0.03181
Cl1 -0.00381 -0.05745 -0.00560
Cl2 0.00120 0.00079 -0.00232
Cl3 0.00021 0.00093 -0.00027
Cl4 0.00061 0.00097 0.00135
Cl5 0.00107 0.00048 0.00046
Cl6 0.00145 -0.00111 -0.00020
Cl7 -0.00013 0.00068 -0.00034
Cl8 0.00059 -0.00073 0.00073
Cl9 0.00068 -0.00103 -0.00014
Cl10 -0.00048 0.00087 -0.00014
Cl11 0.00161 0.00439 -0.00410
Cl12 0.00083 -0.00050 -0.00055
Cl13 -0.00053 0.00325 0.00005
Cl14 0.00075 -0.00319 -0.00106
Cl15 0.01442 -0.04195 0.00099
Cl16 0.00734 0.00166 0.00396
Cl17 -0.00055 0.00189 0.00002
Cl18 0.00040 -0.00048 -0.00093
Cl19 0.00033 0.00119 -0.00037
Cl20 -0.00144 -0.02171 -0.01230
Cl21 0.00052 -0.00199 -0.00041
Cl22 -0.00083 0.00100 0.00145
Cl23 -0.00125 0.00204 0.00038
Cl24 0.00331 -0.00017 0.00052
Cl25 -0.00095 0.00267 -0.00193
Cl26 0.00026 -0.00087 0.00033
Cl27 0.00449 -0.00133 -0.00143
Cl28 -0.00033 -0.00969 -0.00365
Cl29 -0.00137 0.00040 0.00014
Cl30 0.00069 -0.00122 -0.00132
Cl31 -0.00098 0.00048 0.00093
Cl32 0.00084 -0.00166 0.00010
Cl33 0.00290 -0.00084 -0.00258
Cl34 -0.00239 -0.00104 -0.00334
Cl35 -0.01043 -0.00846 0.00018
Cl36 -0.00880 -0.00861 0.00289
Cl37 -0.00028 0.00029 0.00318
Cl38 0.00077 0.00031 -0.00116
Cl39 0.00087 0.00044 -0.00074
Cl40 -0.00107 0.00085 0.00093
Cl41 -0.00174 0.00079 0.00008
Cl42 0.00115 -0.00216 0.00047
Bi1 -0.03511 -0.00703 0.00818
Bi2 -0.00134 -0.00135 0.00216
Bi3 0.00100 0.00148 -0.00071
Bi4 -0.00670 0.00555 -0.00838

Al5 moved by 0.00010 0.00062 0.01499
Al1 -0.00058 -0.00083 -0.00117
Al2 -0.00080 0.00088 0.00361
Al3 0.00069 -0.00103 0.00714
Al4 -0.00010 0.00134 -0.00340
Al5 -0.00152 0.00413 -0.14637
Al6 -0.00014 -0.00127 0.00399
Al7 0.00377 -0.00104 0.00766
Al8 -0.00116 -0.00305 0.00099
Al9 0.00095 -0.00060 0.00102
Al10 -0.00045 -0.03275 0.01519
Cl1 -0.00059 -0.00231 0.01469
Cl2 0.00058 -0.00192 0.00081
Cl3 0.00045 -0.00091 0.00025
Cl4 0.00011 0.00095 0.00149
Cl5 -0.00271 -0.00131 0.00051
Cl6 0.00193 -0.00159 -0.00172
Cl7 -0.00047 0.00086 -0.00213
Cl8 0.00056 -0.00074 -0.00012
Cl9 0.00082 -0.00087 -0.00108
Cl10 -0.00069 0.00042 -0.00082
Cl11 -0.00041 0.00180 0.00025
Cl12 0.00126 -0.00059 -0.00034
Cl13 -0.00002 0.00017 0.00215
Cl14 0.00052 0.00004 -0.00386
Cl15 0.00292 -0.00693 0.00981
Cl16 0.00075 0.00082 0.00268
Cl17 -0.00099 0.00095 -0.00012
Cl18 0.00062 -0.00053 -0.00108
Cl19 0.00022 0.00028 -0.00131
Cl20 0.00076 0.02481 0.05229
Cl21 -0.00119 -0.00121 -0.00133
Cl22 -0.00078 0.00070 -0.00139
Cl23 -0.00047 0.00081 0.00091
Cl24 0.00046 -0.00012 0.00096
Cl25 -0.00051 0.00361 0.00122
Cl26 -0.00010 -0.00098 -0.00302
Cl27 -0.00731 -0.00373 0.00036
Cl28 -0.01981 0.01138 0.03642
Cl29 -0.00096 0.00133 -0.00064
Cl30 0.00006 -0.00135 -0.00321
Cl31 -0.00140 0.00150 0.00137
Cl32 0.00080 -0.00208 0.00181
Cl33 0.00332 0.00392 -0.00148
Cl34 -0.00442 0.00281 -0.00243
Cl35 -0.00169 0.00000 0.00981
Cl36 0.00022 -0.00037 0.01283
Cl37 -0.00121 0.00208 -0.00093
Cl38 0.00058 -0.00004 -0.00188
Cl39 0.00076 -0.00101 -0.00053
Cl40 -0.00090 0.00062 0.00032
Cl41 -0.00168 0.00151 -0.00054
Cl42 -0.00127 0.00101 -0.00623
Bi1 -0.00814 -0.00249 -0.00566
Bi2 0.00022 0.00347 -0.00250
Bi3 0.00216 0.00116 0.00119
Bi4 0.03700 -0.00170 0.00357

Al5 moved by -0.00010 -0.00062 -0.01499
Al1 0.00113 0.00087 0.00328
Al2 0.00033 -0.00087 -0.00501
Al3 -0.00098 0.00052 -0.00703
Al4 -0.00006 -0.00057 0.00406
Al5 -0.00068 -0.00450 0.14674
Al6 -0.00027 0.00128 -0.00399
Al7 -0.00354 0.00082 -0.00814
Al8 0.00122 0.00368 0.00009
Al9 0.00017 0.00050 -0.00135
Al10 0.00098 0.03157 -0.01357
Cl1 -0.00025 0.00412 -0.01493
Cl2 0.00052 -0.00127 -0.00047
Cl3 0.00079 -0.00093 -0.00081
Cl4 -0.00169 -0.00045 -0.00160
Cl5 0.00199 0.00193 0.00001
Cl6 0.00097 -0.00080 0.00018
Cl7 0.00006 -0.00009 0.00279
Cl8 0.00024 -0.00043 -0.00093
Cl9 0.00049 -0.00144 0.00107
Cl10 -0.00001 0.00082 0.00234
Cl11 -0.00113 -0.00051 -0.00023
Cl12 -0.00017 -0.00129 -0.00157
Cl13 -0.00041 0.00215 -0.00207
Cl14 0.00100 -0.00290 0.00215
Cl15 -0.00140 0.00441 -0.01026
Cl16 -0.00146 -0.00054 -0.00097
Cl17 -0.00122 0.00090 0.00102
Cl18 0.00085 -0.00048 0.00116
Cl19 -0.00023 0.00041 0.00092
Cl20 0.00030 -0.02375 -0.04924
Cl21 0.00255 -0.00097 0.00060
Cl22 -0.00104 0.00169 0.00382
Cl23 -0.00085 0.00081 -0.00044
Cl24 -0.00033 -0.00165 -0.00279
Cl25 -0.00095 -0.00003 0.00055
Cl26 0.00048 -0.00072 0.00329
Cl27 0.00983 0.00094 -0.00192
Cl28 0.01796 -0.01012 -0.04081
Cl29 -0.00134 0.00008 0.00108
Cl30 0.00093 -0.00083 0.00055
Cl31 -0.00121 0.00151 -0.00090
Cl32 0.00046 -0.00109 -0.00210
Cl33 -0.00311 -0.00554 0.00103
Cl34 0.00312 -0.00133 0.00342
Cl35 -0.00061 0.00251 -0.00950
Cl36 0.00399 -0.00160 -0.01496
Cl37 0.00057 -0.00037 0.00335
Cl38 0.00027 -0.00114 0.00162
Cl39 0.00036 0.00028 0.00002
Cl40 -0.00074 0.00080 0.00156
Cl41 -0.00068 0.00155 0.00121
Cl42 0.00293 -0.00245 0.00531
Bi1 0.00711 0.00484 0.00442
Bi2 -0.00135 -0.00313 0.00355
Bi3 -0.00018 -0.00144 -0.00066
Bi4 -0.03575 0.00424 -0.00494

Al6 moved by 0.01500 0.00004 0.00003
Al1 0.00108 -0.00033 0.00171
Al2 0.00534 0.00263 -0.00073
Al3 0.00202 0.03326 -0.01064
Al4 -0.00019 0.00117 0.00207
Al5 -0.00205 -0.00028 0.00065
Al6 -0.15123 -0.00621 -0.00413
Al7 0.00024 -0.00015 -0.00022
Al8 -0.00466 0.00245 0.00109
Al9 0.00162 0.00768 0.03376
Al10 -0.00030 0.00157 0.00085
Cl1 -0.00030 0.00035 0.00016
Cl2 0.00132 -0.00167 0.00014
Cl3 0.00022 -0.00105 -0.00045
Cl4 -0.00004 -0.00017 0.00007
Cl5 -0.00073 -0.00163 0.00043
Cl6 0.00025 -0.00165 -0.00129
Cl7 -0.00054 -0.00039 0.00086
Cl8 -0.00007 -0.00020 -0.00089
Cl9 0.04998 -0.01619 0.00532
Cl10 0.05781 -0.00263 -0.01309
Cl11 0.00031 -0.00065 -0.00021
Cl12 0.00180 -0.00175 -0.00190
Cl13 -0.00020 0.00093 -0.00003
Cl14 0.00084 -0.00522 0.00411
Cl15 0.00121 -0.00079 -0.00044
Cl16 -0.00107 0.00015 0.00065
Cl17 -0.00637 -0.00120 -0.00240
Cl18 0.01656 -0.00225 -0.00383
Cl19 0.00872 -0.00130 -0.00222
Cl20 0.00078 -0.00018 -0.00146
Cl21 -0.00079 -0.00034 -0.00048
Cl22 -0.00337 -0.00285 -0.00137
Cl23 -0.00077 0.00084 0.00018
Cl24 -0.00068 -0.00152 -0.00252
Cl25 -0.00090 0.00450 -0.00505
Cl26 -0.00030 -0.00133 0.00027
Cl27 0.00067 -0.00122 -0.00067
Cl28 -0.00032 0.00116 0.00056
Cl29 0.01377 -0.00247 0.00085
Cl30 -0.00551 -0.00466 -0.00161
Cl31 -0.00140 0.00188 -0.00065
Cl32 0.00065 -0.00148 -0.00019
Cl33 0.00087 -0.00117 -0.00056
Cl34 -0.00078 0.00070 0.00060
Cl35 -0.00056 0.00172 0.00005
Cl36 0.00229 -0.00086 -0.00057
Cl37 0.00044 0.00082 0.00127
Cl38 0.00889 -0.00268 -0.00044
Cl39 -0.00102 -0.00410 -0.00221
Cl40 -0.00201 0.00074 0.00201
Cl41 -0.00205 0.00115 0.00043
Cl42 0.00127 -0.00074 -0.00059
Bi1 0.00032 0.00128 0.00400
Bi2 0.00015 0.00032 -0.00085
Bi3 0.00821 0.00007 0.00245
Bi4 0.00054 0.00592 -0.00285

Al6 moved by -0.01500 -0.00004 -0.00003
Al1 -0.00053 0.00037 0.00042
Al2 -0.00581 -0.00258 -0.00065
Al3 -0.00226 -0.03409 0.01084
Al4 0.00004 -0.00041 -0.00140
Al5 -0.00049 -0.00022 0.00049
Al6 0.15065 0.00667 0.00356
Al7 -0.00003 -0.00006 -0.00029
Al8 0.00472 -0.00188 0.00015
Al9 -0.00056 -0.00770 -0.03379
Al10 0.00082 -0.00237 0.00067
Cl1 -0.00054 0.00120 -0.00035
Cl2 -0.00021 -0.00156 0.00023
Cl3 0.00101 -0.00079 -0.00011
Cl4 -0.00156 0.00068 -0.00021
Cl5 -0.00001 0.00226 0.00008
Cl6 0.00266 -0.00076 -0.00026
Cl7 0.00013 0.00114 -0.00020
Cl8 0.00086 -0.00095 -0.00016
Cl9 -0.05454 0.01377 -0.00536
Cl10 -0.05248 0.00377 0.01479
Cl11 -0.00182 0.00194 0.00021
Cl12 -0.00075 -0.00013 -0.00002
Cl13 -0.00023 0.00138 0.00011
Cl14 0.00067 0.00242 -0.00588
Cl15 0.00028 -0.00141 -0.00014
Cl16 0.00033 0.00012 0.00104
Cl17 0.00415 0.00305 0.00330
Cl18 -0.01503 0.00108 0.00339
Cl19 -0.00879 0.00214 0.00238
Cl20 0.00048 -0.00003 -0.00116
Cl21 0.00217 -0.00182 -0.00024
Cl22 0.00155 0.00530 0.00384
Cl23 -0.00056 0.00078 0.00028
Cl24 0.00080 -0.00025 0.00068
Cl25 -0.00054 -0.00089 0.00678
Cl26 0.00068 -0.00039 0.00000
Cl27 0.00178 -0.00159 -0.00088
Cl28 -0.00164 0.00114 0.00009
Cl29 -0.01612 0.00446 -0.00055
Cl30 0.00650 0.00250 -0.00105
Cl31 -0.00121 0.00114 0.00111
Cl32 0.00061 -0.00169 -0.00010
Cl33 -0.00065 -0.00049 0.00009
Cl34 -0.00049 0.00075 0.00040
Cl35 -0.00112 0.00072 0.00028
Cl36 0.00130 -0.00107 -0.00147
Cl37 -0.00110 0.00089 0.00118
Cl38 -0.00801 0.00093 0.00029
Cl39 0.00215 0.00332 0.00168
Cl40 0.00037 0.00067 -0.00015
Cl41 -0.00030 0.00191 0.00024
Cl42 0.00041 -0.00071 -0.00032
Bi1 -0.00128 0.00115 -0.00533
Bi2 -0.00127 0.00002 0.00188
Bi3 -0.00625 -0.00039 -0.00191
Bi4 0.00102 -0.00345 0.00148

Al6 moved by 0.00368 0.01454 -0.00003
Al1 0.00022 -0.00128 0.00149
Al2 0.00202 0.00161 -0.00146
Al3 0.03322 0.00892 -0.00440
Al4 0.00053 -0.00099 -0.00197
Al5 -0.00174 0.00034 -0.00068
Al6 -0.04261 -0.15559 0.00661
Al7 -0.00033 0.00315 0.00077
Al8 0.00075 -0.01463 -0.03016
Al9 0.01007 -0.00280 0.00862
Al10 0.00417 0.00315 0.00026
Cl1 -0.00074 -0.00018 0.00096
Cl2 -0.00056 -0.00071 -0.00128
Cl3 0.00107 -0.00025 -0.00007
Cl4 -0.00128 0.00173 -0.00104
Cl5 -0.00099 -0.00180 0.00064
Cl6 0.00099 -0.00157 -0.00132
Cl7 -0.00029 0.00018 0.00028
Cl8 0.00033 -0.00014 -0.00098
Cl9 0.01015 0.00989 -0.00059
Cl10 0.01166 0.00877 -0.00070
Cl11 -0.00329 0.00072 0.00229
Cl12 0.00253 0.00090 0.00307
Cl13 -0.00025 0.00091 0.00007
Cl14 -0.00194 -0.00257 0.00459
Cl15 0.00080 -0.00080 -0.00021
Cl16 -0.00065 0.00036 0.00096
Cl17 -0.00247 0.00137 -0.00011
Cl18 -0.00016 0.01087 0.01069
Cl19 0.00095 0.02248 0.01132
Cl20 0.00037 -0.00100 -0.00107
Cl21 0.00056 -0.00295 -0.00006
Cl22 -0.00603 -0.00070 -0.00208
Cl23 -0.00058 0.00184 0.00030
Cl24 -0.00005 -0.00065 -0.00096
Cl25 -0.00139 0.00487 0.00012
Cl26 -0.00002 -0.00280 0.00026
Cl27 0.00041 -0.00218 -0.00050
Cl28 -0.00079 0.00118 0.00142
Cl29 -0.01210 0.05165 -0.00983
Cl30 -0.00132 -0.00120 -0.00175
Cl31 -0.00135 0.00173 -0.00068
Cl32 0.00063 -0.00179 0.00034
Cl33 -0.00216 -0.00467 0.00374
Cl34 -0.00088 0.00016 0.00022
Cl35 -0.00068 0.00134 0.00022
Cl36 0.00226 -0.00099 0.00042
Cl37 -0.00357 -0.00353 0.00464
Cl38 0.00016 0.06063 0.00317
Cl39 -0.00204 -0.00095 -0.00033
Cl40 -0.00012 0.00053 0.00111
Cl41 -0.00015 -0.00011 0.00061
Cl42 -0.00062 -0.00133 -0.00163
Bi1 0.00011 -0.00034 -0.00062
Bi2 0.00011 0.00171 0.00054
Bi3 0.00485 0.00153 0.00134
Bi4 0.00220 0.00602 -0.00654

Al6 moved by -0.00368 -0.01454 0.00003
Al1 0.00034 0.00133 0.00066
Al2 -0.00249 -0.00161 0.00007
Al3 -0.03386 -0.00944 0.00455
Al4 -0.00069 0.00175 0.00262
Al5 -0.00079 -0.00083 0.00182
Al6 0.04301 0.15612 -0.00684
Al7 0.00055 -0.00339 -0.00127
Al8 -0.00071 0.01514 0.03105
Al9 -0.00901 0.00265 -0.00905
Al10 -0.00362 -0.00394 0.00124
Cl1 -0.00011 0.00172 -0.00114
Cl2 0.00167 -0.00253 0.00167
Cl3 0.00016 -0.00158 -0.00049
Cl4 -0.00031 -0.00122 0.00092
Cl5 0.00025 0.00242 -0.00013
Cl6 0.00193 -0.00083 -0.00022
Cl7 -0.00011 0.00060 0.00038
Cl8 0.00047 -0.00103 -0.00009
Cl9 -0.00877 -0.01217 0.00060
Cl10 -0.01256 -0.00764 0.00226
Cl11 0.00174 0.00059 -0.00226
Cl12 -0.00143 -0.00277 -0.00494
Cl13 -0.00018 0.00140 0.00001
Cl14 0.00350 -0.00028 -0.00633
Cl15 0.00067 -0.00139 -0.00037
Cl16 -0.00008 -0.00009 0.00074
Cl17 0.00027 0.00049 0.00102
Cl18 0.00162 -0.01202 -0.01065
Cl19 -0.00095 -0.02158 -0.01141
Cl20 0.00089 0.00079 -0.00154
Cl21 0.00080 0.00078 -0.00066
Cl22 0.00427 0.00310 0.00455
Cl23 -0.00074 -0.00022 0.00016
Cl24 0.00018 -0.00112 -0.00087
Cl25 -0.00006 -0.00130 0.00168
Cl26 0.00040 0.00109 0.00001
Cl27 0.00205 -0.00062 -0.00105
Cl28 -0.00117 0.00113 -0.00078
Cl29 0.00979 -0.05560 0.01175
Cl30 0.00229 -0.00100 -0.00092
Cl31 -0.00126 0.00128 0.00113
Cl32 0.00063 -0.00138 -0.00063
Cl33 0.00236 0.00299 -0.00419
Cl34 -0.00040 0.00128 0.00078
Cl35 -0.00101 0.00109 0.00012
Cl36 0.00133 -0.00094 -0.00247
Cl37 0.00293 0.00524 -0.00220
Cl38 0.00034 -0.05675 -0.00484
Cl39 0.00316 0.00024 -0.00017
Cl40 -0.00151 0.00090 0.00077
Cl41 -0.00220 0.00316 0.00007
Cl42 0.00227 -0.00012 0.00073
Bi1 -0.00107 0.00278 -0.00073
Bi2 -0.00125 -0.00137 0.00047
Bi3 -0.00289 -0.00179 -0.00078
Bi4 -0.00066 -0.00352 0.00518

Al6 moved by 0.00010 0.00062 0.01499
Al1 0.00208 0.00076 0.00261
Al2 0.00222 0.00018 -0.00227
Al3 -0.00745 -0.00111 -0.00582
Al4 0.00395 -0.00025 0.00816
Al5 -0.00154 -0.00145 0.00456
Al6 -0.00538 0.00048 -0.16172
Al7 0.00041 0.00128 -0.00396
Al8 0.00093 -0.03157 0.01580
Al9 0.03472 -0.00097 0.00122
Al10 -0.00089 -0.00414 0.00149
Cl1 -0.00018 0.00150 -0.00212
Cl2 -0.00289 0.00038 -0.00569
Cl3 0.00013 -0.00081 -0.00115
Cl4 -0.00312 0.00198 -0.00578
Cl5 0.00049 -0.00060 -0.00009
Cl6 0.00121 -0.00141 -0.00133
Cl7 -0.00053 -0.00011 0.00236
Cl8 0.00018 -0.00072 -0.00007
Cl9 0.00297 -0.00272 0.00973
Cl10 -0.00323 0.00310 0.01630
Cl11 0.00238 0.00576 -0.00146
Cl12 -0.00330 0.00096 -0.00400
Cl13 -0.00065 0.00106 -0.00310
Cl14 0.00133 0.00004 -0.00002
Cl15 0.00116 -0.00055 -0.00112
Cl16 -0.00105 -0.00043 -0.00098
Cl17 -0.00144 0.00117 0.00146
Cl18 -0.01406 0.01399 0.05456
Cl19 -0.00246 0.02470 0.04933
Cl20 0.00075 -0.00016 -0.00240
Cl21 0.00061 -0.00144 0.00019
Cl22 -0.00051 0.00201 0.00345
Cl23 -0.00260 0.00069 -0.00055
Cl24 -0.00002 -0.00193 -0.00371
Cl25 -0.00377 0.00487 -0.00238
Cl26 -0.00022 -0.00177 0.00196
Cl27 0.00135 -0.00112 -0.00101
Cl28 -0.00132 0.00116 -0.00088
Cl29 0.00178 -0.00937 0.01147
Cl30 0.00054 -0.00095 0.00015
Cl31 -0.00147 0.00124 0.00040
Cl32 -0.00002 -0.00068 -0.00304
Cl33 0.00037 0.00043 -0.00010
Cl34 0.00011 0.00117 0.00099
Cl35 -0.00003 0.00260 -0.00094
Cl36 0.00128 -0.00100 -0.00266
Cl37 0.00018 0.00155 0.00129
Cl38 0.00036 -0.00508 0.01446
Cl39 -0.00435 -0.00279 0.00048
Cl40 0.00000 0.00042 0.00022
Cl41 -0.00159 0.00150 0.00076
Cl42 0.00168 -0.00010 0.00113
Bi1 0.00113 -0.00209 0.00895
Bi2 -0.00201 0.00082 0.00500
Bi3 0.00060 -0.00109 -0.00160
Bi4 0.00112 0.00063 0.00151

Al6 moved by -0.00010 -0.00062 -0.01499
Al1 -0.00153 -0.00073 -0.00045
Al2 -0.00268 -0.00016 0.00086
Al3 0.00725 0.00070 0.00585
Al4 -0.00414 0.00102 -0.00750
Al5 -0.00101 0.00094 -0.00342
Al6 0.00424 -0.00113 0.16236
Al7 -0.00019 -0.00151 0.00347
Al8 -0.00088 0.03260 -0.01479
Al9 -0.03327 0.00088 -0.00162
Al10 0.00143 0.00336 0.00005
Cl1 -0.00067 0.00005 0.00194
Cl2 0.00399 -0.00361 0.00606
Cl3 0.00110 -0.00103 0.00059
Cl4 0.00154 -0.00148 0.00566
Cl5 -0.00123 0.00120 0.00061
Cl6 0.00171 -0.00100 -0.00021
Cl7 0.00012 0.00089 -0.00169
Cl8 0.00062 -0.00044 -0.00101
Cl9 -0.00113 0.00041 -0.00971
Cl10 0.00196 -0.00184 -0.01476
Cl11 -0.00392 -0.00452 0.00147
Cl12 0.00441 -0.00287 0.00209
Cl13 0.00023 0.00124 0.00318
Cl14 0.00019 -0.00288 -0.00166
Cl15 0.00031 -0.00164 0.00055
Cl16 0.00032 0.00070 0.00267
Cl17 -0.00077 0.00069 -0.00054
Cl18 0.01557 -0.01332 -0.04912
Cl19 0.00283 -0.02541 -0.05550
Cl20 0.00051 -0.00004 -0.00022
Cl21 0.00076 -0.00073 -0.00091
Cl22 -0.00132 0.00037 -0.00103
Cl23 0.00130 0.00094 0.00102
Cl24 0.00013 0.00017 0.00187
Cl25 0.00229 -0.00126 0.00419
Cl26 0.00060 0.00005 -0.00168
Cl27 0.00111 -0.00169 -0.00054
Cl28 -0.00064 0.00115 0.00153
Cl29 -0.00410 0.01105 -0.01123
Cl30 0.00043 -0.00125 -0.00282
Cl31 -0.00114 0.00178 0.00004
Cl32 0.00128 -0.00249 0.00276
Cl33 -0.00016 -0.00210 -0.00037
Cl34 -0.00139 0.00027 0.00000
Cl35 -0.00166 -0.00016 0.00128
Cl36 0.00231 -0.00093 0.00062
Cl37 -0.00084 0.00014 0.00119
Cl38 0.00050 0.00364 -0.01464
Cl39 0.00542 0.00203 -0.00097
Cl40 -0.00162 0.00100 0.00167
Cl41 -0.00076 0.00157 -0.00009
Cl42 -0.00002 -0.00134 -0.00205
Bi1 -0.00208 0.00450 -0.01029
Bi2 0.00086 -0.00046 -0.00400
Bi3 0.00138 0.00081 0.00218
Bi4 0.00044 0.00187 -0.00291

Al7 moved by 0.01500 0.00004 0.00003
Al1 0.00022 0.00133 -0.00278
Al2 -0.00425 0.00176 -0.00151
Al3 0.00386 -0.00109 0.00041
Al4 0.00063 0.00062 -0.00144
Al5 -0.00130 0.00025 0.00420
Al6 -0.00007 -0.00048 0.00032
Al7 -0.14864 -0.00359 -0.00415
Al8 0.00577 0.00282 0.00011
Al9 0.00027 0.00191 -0.00012
Al10 0.00173 0.00844 0.03392
Cl1 0.00024 0.00054 -0.00027
Cl2 0.00062 -0.00188 0.00046
Cl3 0.00056 -0.00162 0.00062
Cl4 -0.00218 -0.00009 -0.00013
Cl5 -0.00057 0.00031 0.00022
Cl6 0.00193 -0.00149 -0.00050
Cl7 0.00733 -0.00031 0.00039
Cl8 0.00021 -0.00853 0.00438
Cl9 -0.00034 -0.00134 0.00001
Cl10 -0.00005 0.00069 0.00057
Cl11 -0.00250 -0.00299 -0.00182
Cl12 -0.00085 -0.00107 0.00018
Cl13 -0.00035 0.00113 0.00000
Cl14 0.00027 -0.00113 -0.00135
Cl15 0.00125 -0.00043 -0.00106
Cl16 0.00007 -0.00003 0.00156
Cl17 -0.00047 0.00049 0.00040
Cl18 0.00055 -0.00053 0.00007
Cl19 -0.00049 -0.00004 -0.00002
Cl20 0.00104 0.00112 -0.00648
Cl21 0.01391 -0.00401 0.00012
Cl22 -0.00382 0.00129 0.00097
Cl23 -0.00118 0.00069 0.00072
Cl24 0.00092 -0.00095 -0.00028
Cl25 -0.00064 0.00169 0.00091
Cl26 0.00920 -0.00184 -0.00140
Cl27 0.00114 -0.00150 -0.00083
Cl28 -0.00114 0.00118 0.00004
Cl29 -0.00148 0.00131 -0.00036
Cl30 -0.00212 -0.00202 -0.00347
Cl31 -0.00150 0.00079 0.00229
Cl32 0.00054 -0.00180 -0.00056
Cl33 -0.00601 -0.00316 -0.00267
Cl34 0.01509 -0.00020 -0.00258
Cl35 -0.00006 0.00151 -0.00038
Cl36 0.00109 -0.00096 -0.00154
Cl37 -0.00083 0.00137 0.00120
Cl38 0.00009 -0.00101 0.00029
Cl39 0.00153 -0.00169 -0.00031
Cl40 0.00041 0.00012 0.00010
Cl41 0.05263 -0.01823 0.00572
Cl42 0.05071 -0.00474 -0.01486
Bi1 -0.00187 0.00076 -0.00100
Bi2 -0.00056 0.00092 0.00193
Bi3 0.00803 0.03491 -0.00974
Bi4 0.00144 0.00084 -0.00046

Al7 moved by -0.01500 -0.00004 -0.00003
Al1 0.00034 -0.00128 0.00490
Al2 0.00378 -0.00166 -0.00001
Al3 -0.00414 0.00060 -0.00030
Al4 -0.00081 0.00015 0.00208
Al5 -0.00123 -0.00077 -0.00309
Al6 -0.00034 0.00048 -0.00032
Al7 0.14842 0.00321 0.00431
Al8 -0.00572 -0.00219 0.00099
Al9 0.00087 -0.00201 -0.00025
Al10 -0.00112 -0.00932 -0.03272
Cl1 -0.00110 0.00102 0.00008
Cl2 0.00048 -0.00135 -0.00009
Cl3 0.00068 -0.00022 -0.00117
Cl4 0.00059 0.00059 0.00002
Cl5 -0.00017 0.00030 0.00030
Cl6 0.00100 -0.00093 -0.00101
Cl7 -0.00775 0.00161 0.00016
Cl8 0.00059 0.00732 -0.00542
Cl9 0.00166 -0.00096 -0.00002
Cl10 -0.00066 0.00055 0.00095
Cl11 0.00097 0.00432 0.00186
Cl12 0.00193 -0.00080 -0.00207
Cl13 -0.00007 0.00118 0.00009
Cl14 0.00125 -0.00172 -0.00037
Cl15 0.00022 -0.00177 0.00049
Cl16 -0.00081 0.00030 0.00014
Cl17 -0.00176 0.00134 0.00053
Cl18 0.00092 -0.00048 0.00001
Cl19 0.00047 0.00075 -0.00036
Cl20 0.00021 -0.00133 0.00391
Cl21 -0.01243 0.00129 -0.00073
Cl22 0.00202 0.00111 0.00147
Cl23 -0.00014 0.00094 -0.00025
Cl24 -0.00079 -0.00082 -0.00155
Cl25 -0.00081 0.00190 0.00089
Cl26 -0.00878 0.00000 0.00120
Cl27 0.00132 -0.00131 -0.00072
Cl28 -0.00082 0.00113 0.00061
Cl29 -0.00082 0.00009 0.00080
Cl30 0.00310 -0.00016 0.00080
Cl31 -0.00110 0.00223 -0.00183
Cl32 0.00072 -0.00137 0.00028
Cl33 0.00622 0.00150 0.00222
Cl34 -0.01643 0.00180 0.00412
Cl35 -0.00163 0.00093 0.00072
Cl36 0.00249 -0.00097 -0.00051
Cl37 0.00020 0.00033 0.00123
Cl38 0.00076 -0.00016 -0.00055
Cl39 -0.00044 0.00095 -0.00018
Cl40 -0.00201 0.00131 0.00178
Cl41 -0.04888 0.02110 -0.00510
Cl42 -0.05483 0.00344 0.01368
Bi1 0.00092 0.00166 -0.00037
Bi2 -0.00060 -0.00057 -0.00094
Bi3 -0.00607 -0.03495 0.01022
Bi4 0.00012 0.00166 -0.00090

Al7 moved by 0.00368 0.01454 -0.00003
Al1 0.00102 0.00324 -0.00115
Al2 -0.00002 -0.01440 -0.03030
Al3 0.00068 0.00164 0.00323
Al4 0.00014 0.00206 0.00028
Al5 -0.00056 -0.00149 0.00060
Al6 -0.00023 0.00319 0.00129
Al7 -0.03934 -0.14379 0.00373
Al8 0.00219 0.00220 -0.00065
Al9 0.00446 0.00371 -0.00045
Al10 0.00959 -0.00252 0.00950
Cl1 -0.00121 0.00173 -0.00120
Cl2 0.00023 -0.00227 0.00108
Cl3 0.00044 -0.00180 0.00030
Cl4 -0.00105 -0.00016 -0.00027
Cl5 -0.00017 0.00106 0.00025
Cl6 0.00123 0.00013 -0.00181
Cl7 0.00185 0.05325 0.00569
Cl8 0.00002 -0.00395 0.00129
Cl9 0.00116 -0.00299 0.00019
Cl10 -0.00172 -0.00016 -0.00060
Cl11 -0.00328 -0.00004 0.00003
Cl12 0.00102 -0.00118 -0.00057
Cl13 -0.00024 0.00101 0.00019
Cl14 0.00062 -0.00147 -0.00209
Cl15 0.00077 -0.00100 -0.00033
Cl16 -0.00026 -0.00022 0.00183
Cl17 -0.00320 -0.00278 0.00452
Cl18 0.00042 -0.00111 -0.00038
Cl19 -0.00021 -0.00183 -0.00005
Cl20 -0.00030 0.00264 -0.00222
Cl21 -0.01503 0.04712 -0.00756
Cl22 -0.00992 0.00007 -0.00166
Cl23 -0.00105 -0.00015 0.00062
Cl24 0.00020 -0.00101 0.00003
Cl25 -0.00114 0.00074 0.00110
Cl26 0.00178 0.02006 0.00949
Cl27 0.00136 -0.00065 -0.00103
Cl28 -0.00114 0.00132 0.00010
Cl29 -0.00042 -0.00100 -0.00004
Cl30 -0.00177 -0.00206 -0.00329
Cl31 -0.00155 -0.00020 0.00341
Cl32 0.00081 -0.00176 0.00057
Cl33 -0.00142 -0.00050 -0.00060
Cl34 -0.00091 0.01209 0.01114
Cl35 -0.00070 0.00184 -0.00014
Cl36 0.00156 -0.00080 -0.00098
Cl37 -0.00046 0.00174 0.00024
Cl38 0.00028 -0.00091 -0.00022
Cl39 -0.00208 -0.00044 0.00204
Cl40 0.00170 0.00262 0.00480
Cl41 0.00808 0.01002 0.00036
Cl42 0.01121 0.00619 -0.00216
Bi1 -0.00105 0.00136 -0.00223
Bi2 -0.00058 -0.00126 -0.00183
Bi3 0.03747 0.01303 -0.00446
Bi4 0.00073 -0.00012 0.00037

Al7 moved by -0.00368 -0.01454 0.00003
Al1 -0.00046 -0.00318 0.00329
Al2 -0.00043 0.01457 0.02913
Al3 -0.00097 -0.00216 -0.00311
Al4 -0.00032 -0.00129 0.00038
Al5 -0.00198 0.00097 0.00054
Al6 -0.00019 -0.00315 -0.00131
Al7 0.03926 0.14307 -0.00435
Al8 -0.00214 -0.00152 0.00175
Al9 -0.00334 -0.00381 0.00010
Al10 -0.00899 0.00177 -0.00792
Cl1 0.00035 -0.00017 0.00100
Cl2 0.00088 -0.00096 -0.00071
Cl3 0.00079 -0.00004 -0.00086
Cl4 -0.00054 0.00066 0.00016
Cl5 -0.00057 -0.00045 0.00026
Cl6 0.00168 -0.00255 0.00028
Cl7 -0.00208 -0.05742 -0.00363
Cl8 0.00079 0.00282 -0.00236
Cl9 0.00015 0.00068 -0.00020
Cl10 0.00103 0.00140 0.00211
Cl11 0.00175 0.00130 -0.00002
Cl12 0.00006 -0.00071 -0.00133
Cl13 -0.00019 0.00129 -0.00011
Cl14 0.00091 -0.00137 0.00037
Cl15 0.00071 -0.00119 -0.00025
Cl16 -0.00047 0.00049 -0.00013
Cl17 0.00099 0.00464 -0.00362
Cl18 0.00105 0.00010 0.00046
Cl19 0.00019 0.00252 -0.00033
Cl20 0.00157 -0.00283 -0.00040
Cl21 0.01628 -0.04412 0.00566
Cl22 0.00805 0.00233 0.00409
Cl23 -0.00027 0.00177 -0.00015
Cl24 -0.00008 -0.00076 -0.00186
Cl25 -0.00030 0.00285 0.00070
Cl26 -0.00141 -0.02195 -0.00948
Cl27 0.00110 -0.00215 -0.00052
Cl28 -0.00082 0.00099 0.00054
Cl29 -0.00185 0.00241 0.00047
Cl30 0.00275 -0.00011 0.00063
Cl31 -0.00106 0.00321 -0.00295
Cl32 0.00045 -0.00141 -0.00087
Cl33 0.00161 -0.00119 0.00014
Cl34 -0.00037 -0.01051 -0.01008
Cl35 -0.00098 0.00060 0.00047
Cl36 0.00202 -0.00113 -0.00106
Cl37 -0.00018 -0.00002 0.00221
Cl38 0.00057 -0.00029 -0.00004
Cl39 0.00322 -0.00031 -0.00257
Cl40 -0.00337 -0.00121 -0.00297
Cl41 -0.01067 -0.00695 0.00029
Cl42 -0.00934 -0.00754 0.00122
Bi1 0.00009 0.00105 0.00089
Bi2 -0.00057 0.00162 0.00286
Bi3 -0.03522 -0.01329 0.00497
Bi4 0.00083 0.00261 -0.00174

Al7 moved by 0.00010 0.00062 0.01499
Al1 0.00087 0.00110 0.00126
Al2 0.00016 -0.03212 0.01433
Al3 -0.00079 -0.00108 -0.00200
Al4 -0.00154 0.00079 0.00300
Al5 0.00010 -0.00288 0.00855
Al6 -0.00017 0.00118 -0.00372
Al7 -0.00462 -0.00099 -0.15350
Al8 0.00253 0.00053 -0.00077
Al9 -0.00059 -0.00353 0.00063
Al10 0.03399 -0.00099 0.00229
Cl1 -0.00317 0.00190 -0.00546
Cl2 0.00043 -0.00020 -0.00210
Cl3 0.00136 -0.00235 -0.00038
Cl4 -0.00135 -0.00004 -0.00088
Cl5 -0.00144 -0.00015 0.00005
Cl6 -0.00072 0.00052 -0.00686
Cl7 -0.00069 -0.00384 0.01471
Cl8 0.00022 -0.00071 0.00027
Cl9 0.00052 -0.00119 0.00043
Cl10 0.00045 0.00141 0.00242
Cl11 -0.00577 -0.00170 0.00074
Cl12 0.00136 -0.00054 -0.00109
Cl13 -0.00038 0.00190 -0.00217
Cl14 0.00090 -0.00137 -0.00073
Cl15 0.00094 -0.00061 -0.00132
Cl16 -0.00044 -0.00044 -0.00040
Cl17 -0.00085 0.00203 0.00052
Cl18 0.00150 -0.00004 0.00066
Cl19 -0.00037 -0.00052 0.00147
Cl20 -0.00179 0.00278 -0.00387
Cl21 0.00394 -0.00738 0.01082
Cl22 0.00051 0.00189 0.00283
Cl23 -0.00033 0.00063 -0.00003
Cl24 -0.00025 -0.00137 -0.00215
Cl25 -0.00078 0.00139 -0.00072
Cl26 -0.00213 0.02286 0.04591
Cl27 0.00010 -0.00163 -0.00157
Cl28 -0.00131 0.00109 -0.00232
Cl29 -0.00118 0.00063 0.00078
Cl30 0.00049 -0.00054 0.00036
Cl31 -0.00131 0.00250 0.00056
Cl32 0.00042 -0.00169 -0.00398
Cl33 -0.00045 -0.00054 0.00071
Cl34 -0.01578 0.01313 0.05042
Cl35 -0.00027 0.00329 -0.00184
Cl36 0.00091 -0.00078 -0.00330
Cl37 -0.00012 0.00049 0.00142
Cl38 0.00018 -0.00110 0.00176
Cl39 0.00352 0.00474 -0.00172
Cl40 -0.00538 0.00241 -0.00317
Cl41 -0.00075 0.00079 0.01080
Cl42 -0.00093 0.00159 0.01507
Bi1 -0.00058 -0.00137 0.00538
Bi2 0.00507 -0.00017 0.01070
Bi3 -0.00563 -0.00194 -0.00433
Bi4 0.00137 0.00224 0.00155

Al7 moved by -0.00010 -0.00062 -0.01499
Al1 -0.00032 -0.00107 0.00092
Al2 -0.00064 0.03178 -0.01562
Al3 0.00049 0.00058 0.00207
Al4 0.00137 -0.00003 -0.00232
Al5 -0.00265 0.00239 -0.00742
Al6 -0.00025 -0.00116 0.00369
Al7 0.00552 0.00164 0.15296
Al8 -0.00249 0.00013 0.00189
Al9 0.00172 0.00342 -0.00101
Al10 -0.03378 0.00019 -0.00072
Cl1 0.00232 -0.00036 0.00528
Cl2 0.00067 -0.00302 0.00247
Cl3 -0.00013 0.00053 -0.00018
Cl4 -0.00023 0.00054 0.00076
Cl5 0.00070 0.00076 0.00047
Cl6 0.00364 -0.00293 0.00531
Cl7 0.00028 0.00482 -0.01412
Cl8 0.00058 -0.00041 -0.00137
Cl9 0.00079 -0.00111 -0.00043
Cl10 -0.00116 -0.00017 -0.00089
Cl11 0.00429 0.00300 -0.00074
Cl12 -0.00029 -0.00134 -0.00083
Cl13 -0.00004 0.00041 0.00225
Cl14 0.00062 -0.00148 -0.00098
Cl15 0.00054 -0.00158 0.00074
Cl16 -0.00029 0.00072 0.00209
Cl17 -0.00138 -0.00018 0.00041
Cl18 -0.00003 -0.00097 -0.00056
Cl19 0.00036 0.00123 -0.00186
Cl20 0.00308 -0.00301 0.00125
Cl21 -0.00252 0.00487 -0.01139
Cl22 -0.00230 0.00052 -0.00036
Cl23 -0.00098 0.00100 0.00049
Cl24 0.00037 -0.00040 0.00031
Cl25 -0.00067 0.00219 0.00252
Cl26 0.00221 -0.02334 -0.04039
Cl27 0.00234 -0.00118 0.00002
Cl28 -0.00064 0.00122 0.00296
Cl29 -0.00111 0.00077 -0.00034
Cl30 0.00049 -0.00163 -0.00301
Cl31 -0.00130 0.00052 -0.00014
Cl32 0.00084 -0.00147 0.00369
Cl33 0.00066 -0.00114 -0.00118
Cl34 0.01445 -0.01333 -0.05485
Cl35 -0.00142 -0.00087 0.00218
Cl36 0.00269 -0.00116 0.00126
Cl37 -0.00051 0.00121 0.00104
Cl38 0.00068 -0.00010 -0.00202
Cl39 -0.00238 -0.00543 0.00122
Cl40 0.00372 -0.00095 0.00504
Cl41 -0.00217 0.00233 -0.01015
Cl42 0.00313 -0.00306 -0.01601
Bi1 -0.00036 0.00380 -0.00672
Bi2 -0.00619 0.00051 -0.00967
Bi3 0.00750 0.00155 0.00495
Bi4 0.00018 0.00028 -0.00294

Al8 moved by 0.01500 0.00004 0.00003
Al1 0.00588 0.00222 0.00084
Al2 0.00060 -0.00007 0.00057
Al3 -0.00064 0.00194 0.00017
Al4 0.00175 0.00896 0.03403
Al5 -0.00141 0.00404 -0.00081
Al6 -0.00490 0.00189 0.00074
Al7 0.00585 0.00069 0.00220
Al8 -0.15273 -0.00661 -0.00259
Al9 0.00041 0.00069 0.00157
Al10 0.00336 0.03405 -0.00602
Cl1 -0.00040 -0.00373 0.00365
Cl2 0.00063 -0.00191 0.00012
Cl3 -0.00463 -0.00283 -0.00304
Cl4 0.01491 -0.00066 -0.00309
Cl5 0.00018 0.00063 0.00010
Cl6 0.00092 -0.00123 -0.00103
Cl7 -0.00052 0.00054 -0.00063
Cl8 -0.00031 -0.00036 -0.00003
Cl9 0.00194 -0.00257 -0.00018
Cl10 0.00082 -0.00016 -0.00018
Cl11 0.05723 -0.01488 0.00250
Cl12 0.05138 -0.00512 -0.01594
Cl13 0.00056 0.00121 0.00012
Cl14 0.00081 -0.00179 -0.00057
Cl15 0.00079 -0.00151 -0.00009
Cl16 -0.00142 -0.00026 0.00043
Cl17 -0.00146 0.00084 0.00020
Cl18 0.00141 -0.00090 0.00013
Cl19 0.00891 -0.00137 -0.00075
Cl20 0.00128 -0.00061 -0.00126
Cl21 -0.00037 -0.00164 -0.00052
Cl22 -0.00069 0.00094 0.00087
Cl23 -0.00287 -0.00312 -0.00162
Cl24 -0.00092 -0.00083 0.00007
Cl25 -0.00070 0.00188 0.00084
Cl26 -0.00037 -0.00075 -0.00040
Cl27 0.00150 -0.00073 -0.00098
Cl28 -0.00048 0.00071 0.00116
Cl29 -0.00037 0.00043 -0.00007
Cl30 0.00035 -0.00122 -0.00131
Cl31 -0.00183 0.00101 0.00038
Cl32 0.00017 0.00049 -0.00614
Cl33 0.01626 -0.00386 -0.00004
Cl34 -0.00675 -0.00272 -0.00064
Cl35 -0.00159 0.00059 0.00055
Cl36 0.00271 -0.00148 -0.00059
Cl37 -0.00021 0.00079 0.00112
Cl38 0.00910 -0.00201 -0.00253
Cl39 0.00060 -0.00037 -0.00035
Cl40 -0.00174 0.00025 -0.00081
Cl41 -0.00254 0.00271 -0.00014
Cl42 -0.00114 -0.00403 -0.00300
Bi1 -0.00026 0.00159 -0.00229
Bi2 0.00034 0.00045 0.00531
Bi3 0.00106 -0.00129 0.00081
Bi4 -0.00049 0.00110 -0.00084

Al8 moved by -0.01500 -0.00004 -0.00003
Al1 -0.00534 -0.00220 0.00130
Al2 -0.00107 0.00010 -0.00195
Al3 0.00037 -0.00245 -0.00008
Al4 -0.00187 -0.00827 -0.03369
Al5 -0.00114 -0.00451 0.00195
Al6 0.00448 -0.00179 -0.00088
Al7 -0.00563 -0.00088 -0.00268
Al8 0.15271 0.00690 0.00444
Al9 0.00070 -0.00078 -0.00194
Al10 -0.00286 -0.03452 0.00748
Cl1 -0.00044 0.00523 -0.00381
Cl2 0.00048 -0.00132 0.00026
Cl3 0.00586 0.00100 0.00249
Cl4 -0.01654 0.00132 0.00355
Cl5 -0.00092 -0.00002 0.00042
Cl6 0.00199 -0.00118 -0.00051
Cl7 0.00011 0.00023 0.00128
Cl8 0.00111 -0.00078 -0.00103
Cl9 -0.00066 0.00027 0.00017
Cl10 -0.00150 0.00139 0.00170
Cl11 -0.05275 0.01624 -0.00269
Cl12 -0.05624 0.00327 0.01386
Cl13 -0.00100 0.00110 -0.00004
Cl14 0.00071 -0.00105 -0.00115
Cl15 0.00070 -0.00068 -0.00049
Cl16 0.00069 0.00054 0.00127
Cl17 -0.00075 0.00101 0.00070
Cl18 0.00007 -0.00013 -0.00002
Cl19 -0.00895 0.00257 0.00027
Cl20 -0.00001 0.00040 -0.00136
Cl21 0.00174 -0.00054 -0.00020
Cl22 -0.00114 0.00146 0.00158
Cl23 0.00155 0.00478 0.00211
Cl24 0.00105 -0.00092 -0.00189
Cl25 -0.00074 0.00171 0.00097
Cl26 0.00075 -0.00096 0.00066
Cl27 0.00095 -0.00207 -0.00057
Cl28 -0.00148 0.00159 -0.00051
Cl29 -0.00194 0.00097 0.00053
Cl30 0.00063 -0.00096 -0.00135
Cl31 -0.00078 0.00201 0.00007
Cl32 0.00109 -0.00368 0.00592
Cl33 -0.01602 0.00167 -0.00032
Cl34 0.00548 0.00415 0.00163
Cl35 -0.00010 0.00184 -0.00021
Cl36 0.00088 -0.00045 -0.00146
Cl37 -0.00042 0.00091 0.00133
Cl38 -0.00822 0.00067 0.00170
Cl39 0.00053 -0.00036 -0.00015
Cl40 0.00010 0.00118 0.00269
Cl41 0.00019 0.00033 0.00080
Cl42 0.00280 0.00254 0.00207
Bi1 -0.00071 0.00084 0.00092
Bi2 -0.00148 -0.00011 -0.00433
Bi3 0.00093 0.00099 -0.00025
Bi4 0.00204 0.00141 -0.00054

Al8 moved by 0.00368 0.01454 -0.00003
Al1 0.00253 0.00147 0.00038
Al2 -0.00026 -0.00120 0.00017
Al3 0.00349 0.00361 -0.00016
Al4 0.00959 -0.00121 0.00949
Al5 0.00044 0.00391 -0.00319
Al6 0.00084 -0.01489 -0.03023
Al7 0.00395 0.00132 0.00047
Al8 -0.04396 -0.14438 0.00044
Al9 0.00118 -0.00138 -0.00248
Al10 0.03423 0.00802 -0.00228
Cl1 -0.00307 -0.00084 0.00410
Cl2 0.00056 -0.00198 0.00015
Cl3 -0.00082 -0.00052 -0.00082
Cl4 -0.00092 0.01206 0.01156
Cl5 -0.00029 0.00061 0.00022
Cl6 0.00123 -0.00106 -0.00076
Cl7 -0.00044 0.00135 -0.00058
Cl8 0.00020 -0.00093 -0.00018
Cl9 -0.00193 -0.00142 0.00225
Cl10 0.00150 0.00239 0.00492
Cl11 0.00901 0.01180 -0.00065
Cl12 0.01270 0.00690 -0.00285
Cl13 -0.00122 0.00184 -0.00141
Cl14 0.00036 -0.00230 0.00020
Cl15 0.00031 -0.00227 0.00035
Cl16 -0.00067 -0.00028 0.00039
Cl17 -0.00057 0.00161 0.00064
Cl18 0.00016 0.00093 -0.00103
Cl19 0.00008 0.05088 0.00604
Cl20 -0.00231 -0.00438 0.00138
Cl21 0.00043 -0.00324 -0.00007
Cl22 -0.00170 -0.00009 -0.00044
Cl23 -0.00336 0.00024 0.00011
Cl24 0.00070 -0.00121 -0.00085
Cl25 -0.00070 0.00158 0.00145
Cl26 -0.00022 -0.00090 -0.00092
Cl27 0.00157 -0.00102 -0.00087
Cl28 -0.00087 0.00078 0.00129
Cl29 -0.00328 -0.00268 0.00410
Cl30 0.00018 -0.00162 -0.00192
Cl31 -0.00144 -0.00044 0.00019
Cl32 -0.00031 0.00116 -0.00131
Cl33 -0.00973 0.04982 -0.00949
Cl34 -0.00241 0.00068 0.00023
Cl35 -0.00184 0.00002 0.00096
Cl36 0.00214 -0.00144 0.00126
Cl37 -0.00079 0.00005 0.00219
Cl38 0.00158 0.02092 0.01155
Cl39 0.00066 0.00065 -0.00018
Cl40 -0.00098 0.00089 0.00077
Cl41 -0.00003 0.00085 0.00043
Cl42 -0.00474 -0.00176 -0.00334
Bi1 -0.00004 0.00313 -0.00107
Bi2 0.00022 -0.00142 0.00111
Bi3 -0.00078 0.00362 0.00215
Bi4 -0.00015 0.00178 -0.00380

Al8 moved by -0.00368 -0.01454 0.00003
Al1 -0.00198 -0.00140 0.00177
Al2 -0.00021 0.00122 -0.00156
Al3 -0.00378 -0.00412 0.00028
Al4 -0.00970 0.00204 -0.00876
Al5 -0.00297 -0.00440 0.00430
Al6 -0.00125 0.01505 0.03043
Al7 -0.00371 -0.00156 -0.00098
Al8 0.04318 0.14436 0.00063
Al9 -0.00007 0.00129 0.00214
Al10 -0.03333 -0.00883 0.00377
Cl1 0.00220 0.00239 -0.00426
Cl2 0.00055 -0.00126 0.00022
Cl3 0.00203 -0.00133 0.00025
Cl4 -0.00066 -0.01142 -0.01161
Cl5 -0.00044 0.00001 0.00030
Cl6 0.00169 -0.00135 -0.00078
Cl7 0.00003 -0.00058 0.00125
Cl8 0.00060 -0.00024 -0.00088
Cl9 0.00326 -0.00089 -0.00228
Cl10 -0.00222 -0.00117 -0.00344
Cl11 -0.01065 -0.01053 0.00064
Cl12 -0.01146 -0.00868 0.00090
Cl13 0.00078 0.00047 0.00147
Cl14 0.00116 -0.00055 -0.00193
Cl15 0.00117 0.00007 -0.00092
Cl16 -0.00006 0.00055 0.00131
Cl17 -0.00165 0.00024 0.00026
Cl18 0.00131 -0.00195 0.00112
Cl19 0.00026 -0.05492 -0.00513
Cl20 0.00356 0.00417 -0.00399
Cl21 0.00094 0.00107 -0.00065
Cl22 -0.00011 0.00249 0.00288
Cl23 0.00205 0.00135 0.00036
Cl24 -0.00058 -0.00056 -0.00098
Cl25 -0.00074 0.00201 0.00035
Cl26 0.00060 -0.00080 0.00119
Cl27 0.00089 -0.00178 -0.00068
Cl28 -0.00109 0.00153 -0.00064
Cl29 0.00098 0.00410 -0.00367
Cl30 0.00081 -0.00055 -0.00074
Cl31 -0.00117 0.00345 0.00026
Cl32 0.00158 -0.00431 0.00102
Cl33 0.01004 -0.04628 0.00793
Cl34 0.00114 0.00078 0.00077
Cl35 0.00014 0.00241 -0.00062
Cl36 0.00144 -0.00050 -0.00328
Cl37 0.00015 0.00166 0.00026
Cl38 -0.00075 -0.02232 -0.01214
Cl39 0.00046 -0.00139 -0.00031
Cl40 -0.00066 0.00054 0.00111
Cl41 -0.00231 0.00221 0.00024
Cl42 0.00635 0.00032 0.00242
Bi1 -0.00091 -0.00070 -0.00028
Bi2 -0.00135 0.00175 -0.00010
Bi3 0.00274 -0.00390 -0.00160
Bi4 0.00169 0.00071 0.00241

Al8 moved by 0.00010 0.00062 0.01499
Al1 0.00235 0.00032 -0.00042
Al2 0.00158 0.00049 0.00067
Al3 -0.00136 -0.00405 0.00166
Al4 0.03417 0.00047 0.00118
Al5 -0.00082 -0.00046 0.00089
Al6 0.00036 -0.03246 0.01535
Al7 -0.00019 -0.00118 -0.00152
Al8 -0.00408 -0.00508 -0.16652
Al9 0.00455 -0.00106 0.00751
Al10 -0.00512 -0.00158 -0.00440
Cl1 -0.00034 0.00212 0.00065
Cl2 0.00010 -0.00150 -0.00282
Cl3 0.00016 -0.00085 0.00073
Cl4 -0.01554 0.01273 0.05387
Cl5 -0.00004 0.00156 -0.00051
Cl6 0.00050 -0.00166 -0.00265
Cl7 -0.00040 0.00021 0.00090
Cl8 -0.00005 -0.00149 0.00172
Cl9 0.00394 0.00399 -0.00170
Cl10 -0.00422 0.00282 -0.00222
Cl11 -0.00106 0.00014 0.00918
Cl12 -0.00219 0.00138 0.01466
Cl13 -0.00392 0.00269 -0.00612
Cl14 0.00104 -0.00043 -0.00312
Cl15 0.00137 -0.00231 -0.00036
Cl16 -0.00055 -0.00018 0.00036
Cl17 -0.00167 0.00107 -0.00041
Cl18 -0.00158 0.00124 -0.00579
Cl19 -0.00015 -0.00268 0.01441
Cl20 0.00085 0.00062 -0.00052
Cl21 0.00045 -0.00108 -0.00013
Cl22 -0.00035 0.00225 0.00255
Cl23 -0.00517 -0.00137 0.00080
Cl24 0.00087 -0.00126 -0.00169
Cl25 -0.00135 0.00283 -0.00198
Cl26 0.00014 -0.00092 -0.00015
Cl27 0.00167 0.00000 -0.00135
Cl28 -0.00127 0.00087 -0.00092
Cl29 -0.00077 0.00203 0.00019
Cl30 0.00143 -0.00023 -0.00061
Cl31 -0.00170 0.00062 0.00216
Cl32 -0.00256 0.00119 -0.00370
Cl33 0.00207 -0.00718 0.01040
Cl34 -0.00047 0.00120 0.00194
Cl35 -0.00042 0.00160 -0.00012
Cl36 0.00130 -0.00113 -0.00226
Cl37 -0.00001 0.00076 -0.00053
Cl38 -0.00189 0.02522 0.05716
Cl39 -0.00135 -0.00048 -0.00096
Cl40 -0.00098 -0.00016 -0.00187
Cl41 -0.00083 0.00103 0.00089
Cl42 0.00081 0.00012 0.00159
Bi1 -0.00159 0.00161 0.00384
Bi2 0.00200 -0.00294 0.01006
Bi3 0.00175 0.00140 -0.00442
Bi4 0.00051 -0.00083 0.00447

Al8 moved by -0.00010 -0.00062 -0.01499
Al1 -0.00180 -0.00027 0.00258
Al2 -0.00205 -0.00046 -0.00208
Al3 0.00108 0.00353 -0.00158
Al4 -0.03466 0.00029 -0.00045
Al5 -0.00172 -0.00005 0.00028
Al6 -0.00078 0.03210 -0.01526
Al7 0.00040 0.00096 0.00099
Al8 0.00489 0.00655 0.16711
Al9 -0.00342 0.00096 -0.00786
Al10 0.00557 0.00067 0.00597
Cl1 -0.00050 -0.00058 -0.00086
Cl2 0.00100 -0.00172 0.00319
Cl3 0.00107 -0.00099 -0.00130
Cl4 0.01385 -0.01395 -0.05962
Cl5 -0.00069 -0.00095 0.00103
Cl6 0.00242 -0.00074 0.00111
Cl7 0.00000 0.00055 -0.00022
Cl8 0.00085 0.00032 -0.00279
Cl9 -0.00261 -0.00623 0.00169
Cl10 0.00350 -0.00155 0.00373
Cl11 -0.00103 0.00117 -0.00917
Cl12 0.00384 -0.00328 -0.01661
Cl13 0.00350 -0.00039 0.00621
Cl14 0.00048 -0.00241 0.00141
Cl15 0.00010 0.00013 -0.00022
Cl16 -0.00019 0.00045 0.00133
Cl17 -0.00054 0.00078 0.00132
Cl18 0.00305 -0.00226 0.00587
Cl19 0.00012 0.00361 -0.01486
Cl20 0.00042 -0.00081 -0.00212
Cl21 0.00093 -0.00110 -0.00059
Cl22 -0.00147 0.00016 -0.00009
Cl23 0.00390 0.00300 -0.00035
Cl24 -0.00076 -0.00051 -0.00016
Cl25 -0.00010 0.00076 0.00378
Cl26 0.00024 -0.00079 0.00043
Cl27 0.00078 -0.00281 -0.00021
Cl28 -0.00069 0.00143 0.00156
Cl29 -0.00153 -0.00062 0.00026
Cl30 -0.00044 -0.00193 -0.00204
Cl31 -0.00091 0.00240 -0.00171
Cl32 0.00386 -0.00438 0.00341
Cl33 -0.00185 0.00515 -0.01068
Cl34 -0.00078 0.00026 -0.00093
Cl35 -0.00127 0.00084 0.00045
Cl36 0.00228 -0.00080 0.00021
Cl37 -0.00063 0.00094 0.00298
Cl38 0.00240 -0.02501 -0.05151
Cl39 0.00246 -0.00026 0.00046
Cl40 -0.00065 0.00159 0.00375
Cl41 -0.00152 0.00203 -0.00021
Cl42 0.00085 -0.00156 -0.00247
Bi1 0.00064 0.00080 -0.00518
Bi2 -0.00315 0.00330 -0.00906
Bi3 0.00023 -0.00169 0.00496
Bi4 0.00105 0.00335 -0.00584

Al9 moved by 0.01500 0.00004 0.00003
Al1 0.00011 0.00056 0.00231
Al2 0.00317 0.03464 -0.00756
Al3 0.00572 0.00256 -0.00025
Al4 0.00031 0.00013 0.00072
Al5 -0.00156 0.00031 0.00094
Al6 0.00090 0.00961 0.03345
Al7 -0.00020 0.00401 -0.00157
Al8 -0.00011 0.00100 0.00451
Al9 -0.15834 -0.00489 -0.00662
Al10 -0.00100 -0.00088 0.00062
Cl1 -0.00031 0.00079 -0.00030
Cl2 0.01054 -0.00396 -0.00192
Cl3 0.00027 -0.00091 -0.00038
Cl4 -0.00095 0.00023 -0.00045
Cl5 -0.00220 0.00079 0.00035
Cl6 -0.00095 -0.00505 -0.00401
Cl7 -0.00021 -0.00398 0.00367
Cl8 0.00043 -0.00092 -0.00065
Cl9 -0.00480 -0.00358 -0.00252
Cl10 0.01582 -0.00064 -0.00300
Cl11 0.00001 0.00104 -0.00045
Cl12 -0.00009 -0.00107 -0.00183
Cl13 -0.00051 0.00193 0.00000
Cl14 -0.00034 -0.00211 -0.00039
Cl15 0.00137 -0.00145 -0.00039
Cl16 0.00038 0.00003 -0.00034
Cl17 0.05666 -0.01410 0.00369
Cl18 0.05620 -0.00669 -0.01318
Cl19 0.00091 0.00010 -0.00020
Cl20 0.00078 -0.00026 -0.00122
Cl21 0.00080 -0.00156 -0.00022
Cl22 -0.00204 0.00073 0.00096
Cl23 -0.00101 0.00063 0.00009
Cl24 0.00050 -0.00118 -0.00079
Cl25 0.00899 0.00206 0.00103
Cl26 0.00088 -0.00117 0.00011
Cl27 0.00103 -0.00185 -0.00072
Cl28 -0.00042 0.00112 0.00015
Cl29 -0.00274 -0.00319 -0.00124
Cl30 -0.00077 -0.00098 -0.00007
Cl31 -0.00134 0.00154 0.00040
Cl32 0.00042 -0.00127 -0.00107
Cl33 0.00053 -0.00012 -0.00094
Cl34 -0.00016 0.00036 0.00134
Cl35 -0.00074 0.00059 0.00027
Cl36 0.00188 -0.00091 -0.00087
Cl37 -0.00089 0.00030 0.00141
Cl38 0.00072 0.00039 -0.00562
Cl39 0.01557 -0.00383 0.00037
Cl40 -0.00748 -0.00294 -0.00021
Cl41 -0.00180 0.00088 0.00063
Cl42 0.00167 -0.00098 0.00000
Bi1 -0.00425 0.00195 0.00114
Bi2 0.00677 0.00051 0.00355
Bi3 0.00113 0.00032 -0.00169
Bi4 0.00070 0.00139 -0.00103

Al9 moved by -0.01500 -0.00004 -0.00003
Al1 0.00042 -0.00051 -0.00017
Al2 -0.00368 -0.03427 0.00609
Al3 -0.00601 -0.00309 0.00034
Al4 -0.00048 0.00064 -0.00004
Al5 -0.00095 -0.00080 0.00019
Al6 -0.00127 -0.00968 -0.03379
Al7 0.00040 -0.00420 0.00108
Al8 0.00018 -0.00036 -0.00344
Al9 0.15962 0.00402 0.00688
Al10 0.00154 0.00007 0.00089
Cl1 -0.00054 0.00076 0.00012
Cl2 -0.00938 0.00059 0.00182
Cl3 0.00097 -0.00092 -0.00018
Cl4 -0.00065 0.00027 0.00033
Cl5 0.00146 -0.00019 0.00016
Cl6 0.00387 0.00259 0.00244
Cl7 -0.00019 0.00470 -0.00297
Cl8 0.00037 -0.00025 -0.00041
Cl9 0.00612 0.00128 0.00251
Cl10 -0.01659 0.00200 0.00503
Cl11 -0.00155 0.00026 0.00046
Cl12 0.00117 -0.00081 -0.00007
Cl13 0.00008 0.00037 0.00007
Cl14 0.00187 -0.00071 -0.00133
Cl15 0.00010 -0.00075 -0.00018
Cl16 -0.00109 0.00024 0.00202
Cl17 -0.05285 0.01600 -0.00277
Cl18 -0.06091 0.00610 0.01296
Cl19 -0.00093 0.00061 -0.00018
Cl20 0.00048 0.00005 -0.00140
Cl21 0.00058 -0.00061 -0.00050
Cl22 0.00022 0.00167 0.00149
Cl23 -0.00030 0.00100 0.00037
Cl24 -0.00036 -0.00058 -0.00101
Cl25 -0.01044 0.00214 0.00071
Cl26 -0.00048 -0.00054 0.00015
Cl27 0.00144 -0.00097 -0.00083
Cl28 -0.00155 0.00119 0.00049
Cl29 0.00044 0.00464 0.00170
Cl30 0.00175 -0.00118 -0.00257
Cl31 -0.00126 0.00147 0.00006
Cl32 0.00084 -0.00190 0.00078
Cl33 -0.00033 -0.00156 0.00050
Cl34 -0.00111 0.00108 -0.00034
Cl35 -0.00097 0.00182 0.00008
Cl36 0.00170 -0.00103 -0.00118
Cl37 0.00025 0.00142 0.00104
Cl38 0.00012 -0.00158 0.00541
Cl39 -0.01441 0.00255 -0.00076
Cl40 0.00584 0.00435 0.00208
Cl41 -0.00056 0.00217 0.00004
Cl42 0.00000 -0.00046 -0.00092
Bi1 0.00324 0.00055 -0.00261
Bi2 -0.00791 -0.00014 -0.00251
Bi3 0.00082 -0.00061 0.00222
Bi4 0.00086 0.00110 -0.00033

Al9 moved by 0.00368 0.01454 -0.00003
Al1 -0.00226 -0.00046 0.00019
Al2 0.03348 0.00930 -0.00266
Al3 0.00192 0.00129 -0.00119
Al4 -0.00019 -0.00075 0.00065
Al5 -0.00022 0.00188 0.00004
Al6 0.00747 -0.00220 0.00750
Al7 0.00193 0.00418 -0.00410
Al8 0.00070 -0.00102 0.00059
Al9 -0.04277 -0.15103 0.00423
Al10 -0.00050 -0.00125 -0.00152
Cl1 -0.00050 0.00049 -0.00001
Cl2 0.00069 0.01705 0.00726
Cl3 0.00103 -0.00009 -0.00037
Cl4 -0.00103 0.00044 -0.00022
Cl5 -0.00087 -0.00128 0.00046
Cl6 -0.00368 -0.00260 -0.00488
Cl7 -0.00300 -0.00125 0.00447
Cl8 0.00087 -0.00116 0.00010
Cl9 -0.00055 -0.00069 -0.00032
Cl10 0.00020 0.00979 0.00985
Cl11 -0.00054 0.00172 -0.00011
Cl12 0.00044 -0.00066 -0.00083
Cl13 -0.00014 0.00153 -0.00035
Cl14 0.00048 -0.00168 -0.00049
Cl15 -0.00111 -0.00213 0.00049
Cl16 0.00174 0.00055 0.00097
Cl17 0.00878 0.01171 -0.00075
Cl18 0.01114 0.00654 -0.00084
Cl19 -0.00061 0.00114 -0.00094
Cl20 0.00055 -0.00088 -0.00043
Cl21 0.00026 -0.00250 0.00023
Cl22 -0.00125 0.00079 0.00083
Cl23 -0.00051 0.00124 0.00026
Cl24 0.00204 0.00295 0.00559
Cl25 0.00365 0.05772 0.01097
Cl26 -0.00287 -0.00533 0.00269
Cl27 0.00287 -0.00426 -0.00051
Cl28 -0.00165 0.00048 -0.00017
Cl29 -0.00354 0.00059 0.00042
Cl30 0.00141 -0.00113 -0.00110
Cl31 -0.00113 0.00111 0.00057
Cl32 0.00064 -0.00132 -0.00115
Cl33 0.00023 -0.00054 -0.00016
Cl34 -0.00063 0.00050 0.00158
Cl35 -0.00127 0.00020 -0.00024
Cl36 0.00140 -0.00131 -0.00151
Cl37 -0.00039 -0.00124 0.00117
Cl38 -0.00047 0.00152 -0.00092
Cl39 -0.00948 0.05170 -0.01052
Cl40 -0.00269 0.00063 0.00027
Cl41 -0.00221 0.00019 0.00103
Cl42 0.00092 -0.00062 0.00148
Bi1 -0.00383 -0.00956 -0.03076
Bi2 0.00390 0.00237 0.00230
Bi3 0.00137 0.00234 -0.00006
Bi4 -0.00024 0.00505 0.00095

Al9 moved by -0.00368 -0.01454 0.00003
Al1 0.00282 0.00050 0.00196
Al2 -0.03360 -0.00926 0.00124
Al3 -0.00221 -0.00177 0.00129
Al4 0.00003 0.00151 0.00002
Al5 -0.00232 -0.00238 0.00111
Al6 -0.00782 0.00229 -0.00745
Al7 -0.00171 -0.00438 0.00359
Al8 -0.00065 0.00166 0.00052
Al9 0.04295 0.15122 -0.00453
Al10 0.00104 0.00044 0.00303
Cl1 -0.00035 0.00106 -0.00017
Cl2 0.00041 -0.02047 -0.00718
Cl3 0.00020 -0.00174 -0.00019
Cl4 -0.00056 0.00006 0.00010
Cl5 0.00014 0.00189 0.00006
Cl6 0.00654 0.00020 0.00331
Cl7 0.00256 0.00202 -0.00378
Cl8 -0.00007 -0.00001 -0.00117
Cl9 0.00185 -0.00163 0.00030
Cl10 -0.00091 -0.00841 -0.00814
Cl11 -0.00099 -0.00042 0.00012
Cl12 0.00064 -0.00122 -0.00108
Cl13 -0.00029 0.00079 0.00043
Cl14 0.00105 -0.00118 -0.00122
Cl15 0.00259 -0.00007 -0.00107
Cl16 -0.00249 -0.00028 0.00072
Cl17 -0.01110 -0.00990 0.00164
Cl18 -0.00932 -0.00747 0.00091
Cl19 0.00058 -0.00044 0.00054
Cl20 0.00070 0.00067 -0.00218
Cl21 0.00112 0.00032 -0.00095
Cl22 -0.00057 0.00161 0.00162
Cl23 -0.00081 0.00038 0.00021
Cl24 -0.00193 -0.00475 -0.00746
Cl25 -0.00485 -0.05985 -0.00806
Cl26 0.00325 0.00362 -0.00241
Cl27 -0.00042 0.00147 -0.00105
Cl28 -0.00031 0.00182 0.00080
Cl29 0.00125 0.00079 0.00002
Cl30 -0.00044 -0.00105 -0.00156
Cl31 -0.00148 0.00190 -0.00012
Cl32 0.00062 -0.00184 0.00086
Cl33 -0.00002 -0.00113 -0.00029
Cl34 -0.00065 0.00095 -0.00058
Cl35 -0.00041 0.00223 0.00059
Cl36 0.00219 -0.00062 -0.00054
Cl37 -0.00024 0.00294 0.00128
Cl38 0.00132 -0.00268 0.00065
Cl39 0.01070 -0.04717 0.00886
Cl40 0.00106 0.00081 0.00162
Cl41 -0.00015 0.00287 -0.00036
Cl42 0.00074 -0.00083 -0.00237
Bi1 0.00291 0.01208 0.02956
Bi2 -0.00501 -0.00204 -0.00130
Bi3 0.00060 -0.00262 0.00061
Bi4 0.00178 -0.00253 -0.00233

Al9 moved by 0.00010 0.00062 0.01499
Al1 0.00309 -0.00006 0.00737
Al2 -0.00629 -0.00046 -0.00669
Al3 0.00256 0.00010 -0.00167
Al4 0.00031 0.00065 0.00296
Al5 -0.00491 -0.00266 0.00185
Al6 0.03369 0.00045 0.00138
Al7 0.00025 -0.00024 0.00044
Al8 0.00180 -0.00253 0.00832
Al9 -0.00685 -0.00045 -0.14463
Al10 -0.00015 -0.00308 0.00525
Cl1 0.00034 0.00146 -0.00213
Cl2 -0.00495 0.02429 0.04321
Cl3 -0.00026 -0.00100 -0.00103
Cl4 -0.00087 0.00013 -0.00245
Cl5 -0.00048 -0.00057 0.00063
Cl6 0.00148 -0.00055 0.00194
Cl7 -0.00009 0.00166 0.00094
Cl8 0.00033 -0.00088 -0.00355
Cl9 -0.00006 -0.00113 0.00102
Cl10 -0.01507 0.00874 0.04848
Cl11 -0.00061 0.00234 -0.00115
Cl12 -0.00017 -0.00108 -0.00316
Cl13 -0.00029 0.00090 -0.00015
Cl14 0.00036 -0.00250 0.00157
Cl15 0.00211 0.00179 -0.00148
Cl16 -0.00298 -0.00002 -0.00134
Cl17 0.00027 -0.00058 0.01000
Cl18 -0.00072 0.00186 0.01494
Cl19 -0.00321 0.00139 -0.00578
Cl20 0.00104 0.00035 -0.00335
Cl21 0.00123 -0.00241 -0.00030
Cl22 -0.00109 0.00090 0.00086
Cl23 -0.00088 0.00079 -0.00066
Cl24 -0.00210 -0.00039 -0.00380
Cl25 -0.00036 -0.00184 0.01331
Cl26 0.00059 -0.00003 0.00101
Cl27 0.00042 -0.00070 -0.00045
Cl28 -0.00022 0.00157 0.00142
Cl29 -0.00567 -0.00183 0.00139
Cl30 0.00100 -0.00126 -0.00174
Cl31 -0.00157 0.00209 -0.00223
Cl32 0.00056 -0.00145 -0.00029
Cl33 0.00022 -0.00005 -0.00127
Cl34 -0.00079 0.00052 -0.00106
Cl35 0.00253 0.00800 -0.00323
Cl36 0.00270 -0.00043 -0.00036
Cl37 -0.00082 0.00001 0.00331
Cl38 -0.00210 0.00208 -0.00246
Cl39 0.00334 -0.00719 0.00969
Cl40 -0.00085 0.00106 0.00232
Cl41 -0.00080 0.00175 0.00015
Cl42 0.00081 -0.00071 -0.00114
Bi1 0.00430 -0.03197 0.01645
Bi2 -0.00026 -0.00108 -0.00132
Bi3 -0.00103 0.00107 0.00401
Bi4 0.00115 0.00317 -0.00533

Al9 moved by -0.00010 -0.00062 -0.01499
Al1 -0.00254 0.00010 -0.00522
Al2 0.00572 0.00038 0.00533
Al3 -0.00286 -0.00059 0.00179
Al4 -0.00048 0.00012 -0.00230
Al5 0.00234 0.00216 -0.00073
Al6 -0.03445 -0.00044 -0.00134
Al7 -0.00004 0.00002 -0.00091
Al8 -0.00175 0.00319 -0.00723
Al9 0.00859 0.00078 0.14414
Al10 0.00070 0.00228 -0.00371
Cl1 -0.00118 0.00009 0.00195
Cl2 0.00571 -0.02635 -0.03754
Cl3 0.00149 -0.00083 0.00047
Cl4 -0.00071 0.00036 0.00233
Cl5 -0.00025 0.00117 -0.00011
Cl6 0.00143 -0.00184 -0.00345
Cl7 -0.00031 -0.00090 -0.00031
Cl8 0.00047 -0.00028 0.00249
Cl9 0.00137 -0.00118 -0.00104
Cl10 0.01436 -0.00887 -0.05232
Cl11 -0.00092 -0.00106 0.00116
Cl12 0.00126 -0.00081 0.00125
Cl13 -0.00013 0.00140 0.00024
Cl14 0.00117 -0.00036 -0.00329
Cl15 -0.00064 -0.00397 0.00090
Cl16 0.00223 0.00029 0.00302
Cl17 -0.00303 0.00244 -0.00912
Cl18 0.00275 -0.00292 -0.01487
Cl19 0.00319 -0.00069 0.00541
Cl20 0.00022 -0.00056 0.00072
Cl21 0.00014 0.00025 -0.00042
Cl22 -0.00074 0.00150 0.00158
Cl23 -0.00044 0.00083 0.00113
Cl24 0.00223 -0.00138 0.00199
Cl25 -0.00109 0.00591 -0.01158
Cl26 -0.00019 -0.00166 -0.00076
Cl27 0.00204 -0.00211 -0.00110
Cl28 -0.00174 0.00073 -0.00076
Cl29 0.00342 0.00325 -0.00097
Cl30 -0.00003 -0.00091 -0.00093
Cl31 -0.00104 0.00093 0.00267
Cl32 0.00071 -0.00172 0.00001
Cl33 -0.00001 -0.00163 0.00082
Cl34 -0.00048 0.00092 0.00204
Cl35 -0.00419 -0.00553 0.00355
Cl36 0.00090 -0.00149 -0.00167
Cl37 0.00018 0.00170 -0.00086
Cl38 0.00298 -0.00329 0.00220
Cl39 -0.00220 0.00610 -0.01003
Cl40 -0.00077 0.00039 -0.00043
Cl41 -0.00155 0.00132 0.00051
Cl42 0.00085 -0.00074 0.00022
Bi1 -0.00522 0.03409 -0.01771
Bi2 -0.00088 0.00143 0.00228
Bi3 0.00301 -0.00137 -0.00344
Bi4 0.00040 -0.00065 0.00393

Al10 moved by 0.01500 0.00004 0.00003
Al1 0.00036 -0.00165 0.00137
Al2 -0.00019 0.00066 0.00302
Al3 -0.00002 0.00006 -0.00120
Al4 0.00551 0.00095 0.00252
Al5 -0.00522 0.00062 -0.00014
Al6 -0.00077 0.00415 -0.00134
Al7 0.00150 0.00924 0.03343
Al8 0.00317 0.03421 -0.00621
Al9 -0.00071 -0.00052 -0.00057
Al10 -0.14134 -0.00795 -0.00404
Cl1 0.00849 0.00056 0.00007
Cl2 0.00085 -0.00214 0.00036
Cl3 -0.00062 0.00000 -0.00072
Cl4 -0.00268 -0.00288 -0.00229
Cl5 -0.00041 0.00019 0.00026
Cl6 0.00125 -0.00123 -0.00108
Cl7 -0.00003 0.00125 -0.00497
Cl8 0.00037 -0.00139 -0.00008
Cl9 0.00023 -0.00169 0.00037
Cl10 0.00054 0.00032 0.00119
Cl11 0.01424 -0.00090 0.00009
Cl12 -0.00523 -0.00426 -0.00189
Cl13 -0.00083 0.00138 -0.00046
Cl14 0.00072 -0.00142 -0.00092
Cl15 0.00121 -0.00137 -0.00042
Cl16 -0.00047 0.00044 0.00092
Cl17 -0.00073 0.00155 -0.00022
Cl18 0.00128 -0.00087 0.00100
Cl19 0.00071 -0.00005 -0.00026
Cl20 0.00927 0.00055 -0.00149
Cl21 -0.00163 -0.00545 -0.00214
Cl22 -0.00262 0.00144 0.00212
Cl23 -0.00188 0.00051 -0.00003
Cl24 0.00022 -0.00090 -0.00128
Cl25 -0.00058 0.00174 0.00096
Cl26 0.00090 -0.00107 0.00011
Cl27 0.00094 -0.00118 -0.00077
Cl28 -0.00052 0.00097 0.00033
Cl29 -0.00082 0.00037 0.00043
Cl30 -0.00029 -0.00127 -0.00135
Cl31 -0.00153 0.00166 0.00073
Cl32 -0.00025 -0.00134 -0.00122
Cl33 0.04285 -0.01614 0.00287
Cl34 0.05384 -0.00609 -0.01340
Cl35 0.00009 0.00000 0.00062
Cl36 0.00287 -0.00135 -0.00201
Cl37 -0.00020 0.00066 0.00046
Cl38 0.00048 -0.00498 0.00328
Cl39 0.00132 -0.00004 -0.00064
Cl40 -0.00164 0.00048 -0.00015
Cl41 -0.00799 -0.00088 -0.00244
Cl42 0.01647 -0.00196 -0.00410
Bi1 -0.00064 0.00320 -0.00077
Bi2 0.00027 -0.00005 0.00209
Bi3 0.00897 0.00223 -0.00131
Bi4 0.00092 0.00161 0.00134

Al10 moved by -0.01500 -0.00004 -0.00003
Al1 0.00018 0.00168 0.00076
Al2 -0.00029 -0.00062 -0.00438
Al3 -0.00026 -0.00057 0.00131
Al4 -0.00568 -0.00020 -0.00187
Al5 0.00268 -0.00121 0.00142
Al6 0.00036 -0.00417 0.00133
Al7 -0.00134 -0.00937 -0.03361
Al8 -0.00306 -0.03390 0.00738
Al9 0.00183 0.00043 0.00022
Al10 0.14159 0.00769 0.00480
Cl1 -0.00935 0.00112 0.00024
Cl2 0.00025 -0.00109 0.00001
Cl3 0.00185 -0.00182 0.00017
Cl4 0.00109 0.00341 0.00219
Cl5 -0.00033 0.00042 0.00026
Cl6 0.00168 -0.00118 -0.00046
Cl7 -0.00037 -0.00048 0.00558
Cl8 0.00043 0.00022 -0.00098
Cl9 0.00108 -0.00061 -0.00038
Cl10 -0.00125 0.00092 0.00033
Cl11 -0.01580 0.00277 -0.00020
Cl12 0.00631 0.00239 -0.00002
Cl13 0.00040 0.00093 0.00055
Cl14 0.00080 -0.00143 -0.00080
Cl15 0.00028 -0.00080 -0.00018
Cl16 -0.00025 -0.00016 0.00078
Cl17 -0.00148 0.00031 0.00112
Cl18 0.00018 -0.00014 -0.00092
Cl19 -0.00073 0.00075 -0.00011
Cl20 -0.00804 -0.00133 -0.00102
Cl21 0.00301 0.00324 0.00139
Cl22 0.00080 0.00095 0.00032
Cl23 0.00056 0.00112 0.00049
Cl24 -0.00009 -0.00088 -0.00056
Cl25 -0.00086 0.00185 0.00083
Cl26 -0.00051 -0.00065 0.00017
Cl27 0.00151 -0.00163 -0.00079
Cl28 -0.00145 0.00135 0.00029
Cl29 -0.00148 0.00105 0.00001
Cl30 0.00127 -0.00091 -0.00132
Cl31 -0.00108 0.00135 -0.00028
Cl32 0.00152 -0.00182 0.00096
Cl33 -0.04810 0.01448 -0.00317
Cl34 -0.04936 0.00723 0.01468
Cl35 -0.00174 0.00243 -0.00028
Cl36 0.00068 -0.00058 -0.00004
Cl37 -0.00044 0.00105 0.00199
Cl38 0.00036 0.00384 -0.00357
Cl39 -0.00020 -0.00071 0.00015
Cl40 0.00000 0.00094 0.00203
Cl41 0.00564 0.00393 0.00310
Cl42 -0.01475 0.00036 0.00263
Bi1 -0.00033 -0.00077 -0.00058
Bi2 -0.00141 0.00041 -0.00111
Bi3 -0.00699 -0.00249 0.00187
Bi4 0.00065 0.00089 -0.00271

Al10 moved by 0.00368 0.01454 -0.00003
Al1 -0.00116 0.00199 0.00259
Al2 0.00038 -0.00120 -0.00047
Al3 0.00042 0.00208 0.00079
Al4 0.00385 0.00147 0.00127
Al5 -0.00182 -0.01459 -0.03036
Al6 0.00156 0.00407 -0.00410
Al7 0.00896 -0.00219 0.00748
Al8 0.03385 0.00869 -0.00240
Al9 -0.00020 -0.00089 -0.00285
Al10 -0.04119 -0.15944 0.00705
Cl1 0.00163 0.02247 0.00997
Cl2 0.00068 -0.00252 0.00070
Cl3 0.00137 -0.00152 -0.00014
Cl4 -0.00625 -0.00089 -0.00285
Cl5 -0.00013 0.00102 0.00016
Cl6 0.00133 -0.00100 -0.00089
Cl7 -0.00125 0.00252 -0.00057
Cl8 0.00061 -0.00273 -0.00048
Cl9 -0.00021 -0.00248 0.00058
Cl10 -0.00025 0.00070 0.00269
Cl11 -0.01089 0.05522 -0.00927
Cl12 -0.00128 -0.00097 -0.00128
Cl13 -0.00078 0.00127 -0.00136
Cl14 0.00071 -0.00189 -0.00059
Cl15 -0.00164 -0.00464 0.00422
Cl16 -0.00101 -0.00037 0.00005
Cl17 -0.00095 0.00113 0.00056
Cl18 0.00076 -0.00069 0.00119
Cl19 -0.00289 -0.00416 0.00259
Cl20 0.00282 0.06204 0.00260
Cl21 -0.00171 -0.00164 -0.00063
Cl22 -0.00091 0.00083 0.00056
Cl23 -0.00084 -0.00072 0.00033
Cl24 -0.00033 -0.00182 -0.00257
Cl25 -0.00065 0.00124 0.00144
Cl26 -0.00052 -0.00004 -0.00085
Cl27 0.00120 -0.00073 -0.00072
Cl28 -0.00120 0.00247 -0.00052
Cl29 -0.00162 -0.00053 0.00088
Cl30 0.00075 -0.00144 -0.00156
Cl31 -0.00124 0.00094 0.00038
Cl32 0.00011 -0.00060 -0.00111
Cl33 0.00732 0.01162 -0.00072
Cl34 0.00910 0.00861 -0.00072
Cl35 -0.00355 0.00139 0.00345
Cl36 0.00451 0.00041 0.00320
Cl37 -0.00049 0.00073 0.00192
Cl38 -0.00226 -0.00212 0.00392
Cl39 0.00083 0.00053 -0.00033
Cl40 -0.00104 0.00084 0.00085
Cl41 -0.00300 0.00131 0.00029
Cl42 0.00060 0.01007 0.00968
Bi1 0.00396 0.00534 -0.00097
Bi2 -0.00039 -0.00151 0.00154
Bi3 0.00334 0.00181 -0.00135
Bi4 0.00098 0.00053 -0.00328

Al10 moved by -0.00368 -0.01454 0.00003
Al1 0.00172 -0.00195 -0.00045
Al2 -0.00085 0.00124 -0.00093
Al3 -0.00070 -0.00259 -0.00068
Al4 -0.00405 -0.00068 -0.00059
Al5 -0.00073 0.01396 0.03128
Al6 -0.00199 -0.00407 0.00411
Al7 -0.00881 0.00190 -0.00804
Al8 -0.03415 -0.00804 0.00354
Al9 0.00133 0.00080 0.00250
Al10 0.04247 0.15931 -0.00532
Cl1 -0.00245 -0.02074 -0.00987
Cl2 0.00043 -0.00072 -0.00033
Cl3 -0.00015 -0.00032 -0.00042
Cl4 0.00471 0.00138 0.00275
Cl5 -0.00061 -0.00040 0.00036
Cl6 0.00159 -0.00140 -0.00066
Cl7 0.00084 -0.00178 0.00125
Cl8 0.00018 0.00158 -0.00059
Cl9 0.00153 0.00018 -0.00059
Cl10 -0.00045 0.00054 -0.00118
Cl11 0.00918 -0.05967 0.01049
Cl12 0.00237 -0.00093 -0.00064
Cl13 0.00035 0.00103 0.00145
Cl14 0.00081 -0.00096 -0.00112
Cl15 0.00311 0.00244 -0.00479
Cl16 0.00027 0.00064 0.00165
Cl17 -0.00127 0.00072 0.00035
Cl18 0.00071 -0.00033 -0.00110
Cl19 0.00287 0.00485 -0.00298
Cl20 -0.00164 -0.05695 -0.00665
Cl21 0.00308 -0.00049 -0.00010
Cl22 -0.00090 0.00157 0.00188
Cl23 -0.00047 0.00234 0.00013
Cl24 0.00044 0.00006 0.00074
Cl25 -0.00079 0.00235 0.00036
Cl26 0.00092 -0.00167 0.00114
Cl27 0.00125 -0.00207 -0.00083
Cl28 -0.00077 -0.00015 0.00117
Cl29 -0.00068 0.00194 -0.00044
Cl30 0.00023 -0.00073 -0.00111
Cl31 -0.00137 0.00208 0.00006
Cl32 0.00116 -0.00257 0.00082
Cl33 -0.00700 -0.01330 0.00027
Cl34 -0.01064 -0.00724 0.00174
Cl35 0.00184 0.00105 -0.00308
Cl36 -0.00089 -0.00233 -0.00519
Cl37 -0.00015 0.00098 0.00053
Cl38 0.00315 0.00092 -0.00421
Cl39 0.00029 -0.00127 -0.00017
Cl40 -0.00059 0.00058 0.00103
Cl41 0.00067 0.00178 0.00039
Cl42 0.00106 -0.01167 -0.01075
Bi1 -0.00490 -0.00292 -0.00040
Bi2 -0.00076 0.00186 -0.00054
Bi3 -0.00138 -0.00214 0.00191
Bi4 0.00058 0.00196 0.00188

Al10 moved by 0.00010 0.00062 0.01499
Al1 0.00074 0.00131 -0.00201
Al2 0.00145 -0.00258 0.00750
Al3 -0.00133 0.00044 0.00304
Al4 -0.00038 -0.00057 -0.00111
Al5 -0.00205 -0.03233 0.01491
Al6 -0.00004 -0.00036 0.00055
Al7 0.03394 0.00033 0.00119
Al8 -0.00522 -0.00082 -0.00465
Al9 0.00039 -0.00239 0.00428
Al10 -0.00538 -0.00054 -0.15562
Cl1 -0.00066 0.02349 0.04227
Cl2 0.00040 -0.00017 -0.00234
Cl3 0.00106 -0.00112 0.00026
Cl4 -0.00086 0.00104 0.00205
Cl5 -0.00137 0.00046 -0.00024
Cl6 0.00127 -0.00138 -0.00366
Cl7 -0.00284 0.00323 -0.00234
Cl8 0.00025 -0.00121 0.00129
Cl9 0.00101 -0.00106 -0.00047
Cl10 -0.00033 0.00067 0.00014
Cl11 0.00129 -0.00690 0.00996
Cl12 0.00060 -0.00055 0.00050
Cl13 -0.00014 0.00121 -0.00011
Cl14 0.00086 -0.00067 -0.00289
Cl15 0.00133 -0.00006 -0.00034
Cl16 -0.00001 0.00010 0.00145
Cl17 -0.00110 0.00159 -0.00069
Cl18 0.00057 -0.00066 -0.00131
Cl19 0.00020 0.00096 0.00056
Cl20 0.00030 -0.00469 0.01308
Cl21 -0.00395 -0.00472 0.00087
Cl22 -0.00103 0.00113 0.00060
Cl23 -0.00082 0.00054 0.00064
Cl24 0.00066 -0.00066 0.00001
Cl25 -0.00081 0.00202 -0.00083
Cl26 -0.00275 0.00013 -0.00539
Cl27 0.00044 -0.00176 -0.00118
Cl28 -0.00304 0.00323 -0.00499
Cl29 -0.00079 -0.00008 0.00026
Cl30 0.00054 -0.00111 -0.00147
Cl31 -0.00133 0.00114 0.00237
Cl32 0.00070 -0.00171 0.00009
Cl33 0.00064 -0.00121 0.00888
Cl34 -0.00290 0.00289 0.01600
Cl35 0.00360 0.00620 -0.00207
Cl36 -0.00288 0.00173 -0.00557
Cl37 0.00005 0.00040 -0.00294
Cl38 0.00043 0.00064 0.00049
Cl39 0.00055 0.00134 -0.00153
Cl40 -0.00171 0.00058 -0.00124
Cl41 -0.00171 0.00146 0.00128
Cl42 -0.01458 0.01216 0.05807
Bi1 -0.00217 -0.00315 0.00213
Bi2 0.00000 0.00116 0.00297
Bi3 0.00395 0.00115 -0.00236
Bi4 0.00493 -0.00028 0.00970

Al10 moved by -0.00010 -0.00062 -0.01499
Al1 -0.00018 -0.00127 0.00417
Al2 -0.00191 0.00260 -0.00888
Al3 0.00103 -0.00093 -0.00295
Al4 0.00022 0.00134 0.00181
Al5 -0.00048 0.03219 -0.01386
Al6 -0.00038 0.00038 -0.00059
Al7 -0.03339 -0.00055 -0.00174
Al8 0.00537 0.00157 0.00572
Al9 0.00072 0.00228 -0.00465
Al10 0.00541 -0.00110 0.15709
Cl1 -0.00004 -0.02316 -0.04786
Cl2 0.00071 -0.00306 0.00272
Cl3 0.00017 -0.00071 -0.00083
Cl4 -0.00073 -0.00055 -0.00220
Cl5 0.00064 0.00015 0.00077
Cl6 0.00164 -0.00103 0.00213
Cl7 0.00240 -0.00244 0.00301
Cl8 0.00055 0.00004 -0.00236
Cl9 0.00030 -0.00124 0.00046
Cl10 -0.00037 0.00057 0.00139
Cl11 -0.00283 0.00862 -0.01015
Cl12 0.00047 -0.00135 -0.00243
Cl13 -0.00029 0.00110 0.00019
Cl14 0.00066 -0.00218 0.00118
Cl15 0.00016 -0.00213 -0.00025
Cl16 -0.00073 0.00017 0.00024
Cl17 -0.00112 0.00027 0.00159
Cl18 0.00090 -0.00035 0.00141
Cl19 -0.00023 -0.00029 -0.00092
Cl20 0.00096 0.00419 -0.01561
Cl21 0.00527 0.00252 -0.00157
Cl22 -0.00078 0.00127 0.00185
Cl23 -0.00050 0.00108 -0.00018
Cl24 -0.00054 -0.00111 -0.00185
Cl25 -0.00064 0.00157 0.00263
Cl26 0.00313 -0.00184 0.00566
Cl27 0.00202 -0.00104 -0.00037
Cl28 0.00109 -0.00093 0.00564
Cl29 -0.00151 0.00148 0.00018
Cl30 0.00044 -0.00107 -0.00119
Cl31 -0.00128 0.00188 -0.00192
Cl32 0.00056 -0.00146 -0.00039
Cl33 0.00005 -0.00048 -0.00932
Cl34 0.00111 -0.00141 -0.01498
Cl35 -0.00532 -0.00382 0.00241
Cl36 0.00650 -0.00370 0.00354
Cl37 -0.00068 0.00130 0.00538
Cl38 0.00041 -0.00182 -0.00072
Cl39 0.00057 -0.00207 0.00103
Cl40 0.00007 0.00084 0.00311
Cl41 -0.00064 0.00161 -0.00060
Cl42 0.01631 -0.01204 -0.05330
Bi1 0.00121 0.00559 -0.00347
Bi2 -0.00113 -0.00082 -0.00195
Bi3 -0.00197 -0.00146 0.00289
Bi4 -0.00339 0.00279 -0.01109

Cl1 moved by 0.01500 0.00004 0.00003
Al1 -0.00017 0.00017 0.00095
Al2 -0.00032 -0.00016 -0.00102
Al3 -0.00018 -0.00006 -0.00003
Al4 -0.00045 0.00044 0.00003
Al5 0.00627 0.00132 0.00028
Al6 -0.00009 -0.00035 0.00026
Al7 0.00079 -0.00109 -0.00297
Al8 0.00005 -0.00239 0.00075
Al9 0.00068 -0.00015 0.00059
Al10 0.00920 -0.00057 0.00039
Cl1 -0.04646 -0.00295 0.00354
Cl2 0.00021 -0.00019 -0.00067
Cl3 0.00154 -0.00177 -0.00005
Cl4 0.00053 0.00165 -0.00021
Cl5 -0.00013 0.00069 0.00039
Cl6 0.00174 -0.00128 -0.00119
Cl7 -0.00021 0.00023 0.00084
Cl8 0.00046 -0.00052 -0.00053
Cl9 0.00068 -0.00113 -0.00002
Cl10 -0.00049 0.00067 0.00061
Cl11 -0.00225 0.00165 -0.00093
Cl12 0.00086 -0.00071 -0.00081
Cl13 -0.00018 0.00115 0.00010
Cl14 0.00076 -0.00156 -0.00075
Cl15 0.00008 -0.00119 -0.00017
Cl16 0.00024 -0.00001 0.00101
Cl17 -0.00104 0.00095 0.00045
Cl18 0.00058 -0.00048 -0.00018
Cl19 -0.00004 0.00042 -0.00019
Cl20 -0.00308 -0.00062 -0.00147
Cl21 0.00081 -0.00067 -0.00028
Cl22 -0.00076 0.00114 0.00123
Cl23 -0.00041 0.00074 0.00033
Cl24 0.00031 -0.00074 -0.00062
Cl25 -0.00081 0.00172 0.00040
Cl26 0.00018 -0.00082 0.00018
Cl27 0.00167 -0.00150 -0.00087
Cl28 -0.00195 0.00116 0.00047
Cl29 -0.00124 0.00068 0.00022
Cl30 0.00062 -0.00109 -0.00131
Cl31 -0.00119 0.00145 0.00023
Cl32 0.00049 -0.00161 -0.00005
Cl33 0.00816 -0.00071 -0.00953
Cl34 0.00437 0.00289 0.01105
Cl35 0.01025 0.01595 -0.00484
Cl36 0.01045 -0.01131 0.00381
Cl37 -0.00038 0.00086 0.00190
Cl38 0.00040 -0.00012 -0.00046
Cl39 0.00055 -0.00028 -0.00033
Cl40 -0.00070 0.00074 0.00103
Cl41 -0.00011 0.00190 0.00079
Cl42 -0.00003 -0.00068 -0.00040
Bi1 -0.00016 -0.00241 0.00089
Bi2 -0.00093 0.00030 0.00041
Bi3 0.00028 -0.00033 0.00043
Bi4 0.00056 0.00059 -0.00371

Cl1 moved by -0.01500 -0.00004 -0.00003
Al1 0.00072 -0.00012 0.00119
Al2 -0.00015 0.00018 -0.00037
Al3 -0.00011 -0.00044 0.00014
Al4 0.00028 0.00032 0.00063
Al5 -0.00884 -0.00218 0.00083
Al6 -0.00033 0.00036 -0.00026
Al7 -0.00056 0.00086 0.00247
Al8 0.00000 0.00305 0.00036
Al9 0.00045 0.00006 -0.00093
Al10 -0.00864 -0.00042 0.00083
Cl1 0.04561 0.00467 -0.00355
Cl2 0.00089 -0.00303 0.00103
Cl3 -0.00028 -0.00010 -0.00050
Cl4 -0.00216 -0.00120 0.00010
Cl5 -0.00061 -0.00008 0.00012
Cl6 0.00118 -0.00113 -0.00037
Cl7 -0.00020 0.00054 -0.00017
Cl8 0.00034 -0.00065 -0.00054
Cl9 0.00064 -0.00117 0.00001
Cl10 -0.00022 0.00057 0.00091
Cl11 0.00072 -0.00031 0.00092
Cl12 0.00023 -0.00117 -0.00110
Cl13 -0.00024 0.00116 -0.00001
Cl14 0.00076 -0.00129 -0.00097
Cl15 0.00139 -0.00102 -0.00040
Cl16 -0.00097 0.00028 0.00069
Cl17 -0.00117 0.00091 0.00045
Cl18 0.00089 -0.00054 0.00026
Cl19 0.00002 0.00028 -0.00020
Cl20 0.00434 0.00022 -0.00127
Cl21 0.00056 -0.00149 -0.00044
Cl22 -0.00106 0.00126 0.00121
Cl23 -0.00090 0.00088 0.00014
Cl24 -0.00018 -0.00103 -0.00122
Cl25 -0.00064 0.00187 0.00139
Cl26 0.00020 -0.00089 0.00008
Cl27 0.00079 -0.00131 -0.00068
Cl28 -0.00001 0.00114 0.00021
Cl29 -0.00105 0.00074 0.00022
Cl30 0.00036 -0.00109 -0.00136
Cl31 -0.00142 0.00157 0.00022
Cl32 0.00078 -0.00155 -0.00023
Cl33 -0.00811 -0.00092 0.00930
Cl34 -0.00556 -0.00140 -0.00987
Cl35 -0.01174 -0.01320 0.00508
Cl36 -0.00699 0.00962 -0.00592
Cl37 -0.00025 0.00085 0.00056
Cl38 0.00045 -0.00107 0.00019
Cl39 0.00058 -0.00045 -0.00017
Cl40 -0.00093 0.00068 0.00085
Cl41 -0.00224 0.00116 -0.00011
Cl42 0.00169 -0.00077 -0.00053
Bi1 -0.00077 0.00483 -0.00224
Bi2 -0.00022 0.00004 0.00058
Bi3 0.00169 0.00004 0.00012
Bi4 0.00098 0.00192 0.00233

Cl1 moved by 0.00368 0.01454 -0.00003
Al1 -0.00007 -0.00200 0.00052
Al2 -0.00043 -0.00001 -0.00086
Al3 -0.00026 -0.00090 0.00025
Al4 -0.00075 0.00022 -0.00033
Al5 0.00124 0.05812 -0.00570
Al6 -0.00059 -0.00093 0.00081
Al7 0.00003 0.00068 0.00019
Al8 -0.00432 -0.00089 0.00195
Al9 0.00060 -0.00036 0.00070
Al10 0.00203 0.02119 0.02242
Cl1 -0.01508 -0.12821 -0.00810
Cl2 0.00017 0.00020 -0.00059
Cl3 -0.00056 0.00031 -0.00049
Cl4 0.00231 0.00172 -0.00036
Cl5 -0.00043 -0.00041 0.00043
Cl6 0.00134 -0.00119 -0.00047
Cl7 -0.00014 0.00021 0.00015
Cl8 0.00046 -0.00008 -0.00053
Cl9 0.00081 -0.00081 -0.00017
Cl10 -0.00035 0.00069 0.00021
Cl11 0.00261 0.00858 -0.01313
Cl12 0.00082 -0.00095 -0.00111
Cl13 -0.00015 0.00107 0.00066
Cl14 0.00076 -0.00127 -0.00107
Cl15 0.00115 0.00018 -0.00098
Cl16 -0.00002 0.00055 0.00144
Cl17 -0.00104 0.00113 0.00035
Cl18 0.00073 -0.00044 -0.00024
Cl19 0.00043 0.00130 -0.00071
Cl20 -0.00081 0.02221 0.01720
Cl21 0.00084 -0.00154 -0.00033
Cl22 -0.00108 0.00130 0.00129
Cl23 -0.00065 0.00185 0.00013
Cl24 0.00042 -0.00060 -0.00025
Cl25 -0.00079 0.00215 0.00033
Cl26 0.00022 -0.00112 0.00011
Cl27 0.00115 -0.00213 -0.00092
Cl28 -0.00168 0.00256 -0.00458
Cl29 -0.00104 0.00102 0.00005
Cl30 0.00040 -0.00098 -0.00127
Cl31 -0.00126 0.00183 0.00071
Cl32 0.00067 -0.00205 0.00027
Cl33 0.00258 -0.00309 -0.00253
Cl34 0.00055 -0.00046 0.00222
Cl35 0.01483 0.01620 -0.00592
Cl36 -0.00687 0.00490 -0.00521
Cl37 -0.00028 0.00082 0.00041
Cl38 0.00087 -0.00020 -0.00084
Cl39 0.00063 -0.00033 -0.00036
Cl40 -0.00093 0.00073 0.00102
Cl41 -0.00108 0.00133 0.00027
Cl42 0.00076 -0.00162 -0.00037
Bi1 -0.00132 -0.00414 0.00123
Bi2 -0.00023 0.00146 0.00002
Bi3 0.00104 -0.00023 0.00013
Bi4 0.00175 0.00243 0.00199

Cl1 moved by -0.00368 -0.01454 0.00003
Al1 0.00062 0.00206 0.00162
Al2 -0.00004 0.00004 -0.00050
Al3 -0.00002 0.00040 -0.00014
Al4 0.00060 0.00052 0.00099
Al5 -0.00387 -0.05362 0.00536
Al6 0.00017 0.00094 -0.00081
Al7 0.00018 -0.00088 -0.00062
Al8 0.00437 0.00149 -0.00086
Al9 0.00052 0.00027 -0.00104
Al10 -0.00160 -0.02217 -0.02067
Cl1 0.01423 0.12431 0.00875
Cl2 0.00094 -0.00343 0.00094
Cl3 0.00182 -0.00215 -0.00006
Cl4 -0.00400 -0.00128 0.00027
Cl5 -0.00031 0.00103 0.00008
Cl6 0.00158 -0.00121 -0.00108
Cl7 -0.00027 0.00056 0.00050
Cl8 0.00034 -0.00108 -0.00052
Cl9 0.00050 -0.00149 0.00016
Cl10 -0.00036 0.00055 0.00131
Cl11 -0.00413 -0.00732 0.01335
Cl12 0.00026 -0.00092 -0.00079
Cl13 -0.00028 0.00124 -0.00058
Cl14 0.00076 -0.00158 -0.00065
Cl15 0.00032 -0.00239 0.00042
Cl16 -0.00071 -0.00028 0.00026
Cl17 -0.00118 0.00073 0.00055
Cl18 0.00073 -0.00058 0.00032
Cl19 -0.00044 -0.00060 0.00033
Cl20 0.00200 -0.02191 -0.01932
Cl21 0.00053 -0.00065 -0.00040
Cl22 -0.00075 0.00110 0.00116
Cl23 -0.00068 -0.00024 0.00034
Cl24 -0.00030 -0.00117 -0.00158
Cl25 -0.00065 0.00144 0.00147
Cl26 0.00016 -0.00059 0.00015
Cl27 0.00131 -0.00067 -0.00063
Cl28 -0.00027 -0.00027 0.00523
Cl29 -0.00126 0.00039 0.00038
Cl30 0.00058 -0.00120 -0.00139
Cl31 -0.00135 0.00118 -0.00026
Cl32 0.00059 -0.00112 -0.00055
Cl33 -0.00226 0.00145 0.00199
Cl34 -0.00189 0.00186 -0.00134
Cl35 -0.01613 -0.01348 0.00612
Cl36 0.01038 -0.00681 0.00316
Cl37 -0.00036 0.00088 0.00204
Cl38 -0.00002 -0.00097 0.00057
Cl39 0.00049 -0.00041 -0.00014
Cl40 -0.00070 0.00070 0.00086
Cl41 -0.00128 0.00172 0.00039
Cl42 0.00091 0.00017 -0.00056
Bi1 0.00039 0.00656 -0.00258
Bi2 -0.00091 -0.00112 0.00099
Bi3 0.00095 -0.00003 0.00043
Bi4 -0.00022 0.00005 -0.00337

Cl1 moved by 0.00010 0.00062 0.01499
Al1 0.00049 0.00013 0.00268
Al2 -0.00033 -0.00022 -0.00383
Al3 -0.00026 0.00024 -0.00224
Al4 0.00044 0.00031 0.00227
Al5 -0.00079 0.00848 0.01486
Al6 0.00003 0.00098 -0.00204
Al7 -0.00005 -0.00118 -0.00556
Al8 0.00357 0.00366 0.00121
Al9 0.00035 0.00007 -0.00220
Al10 0.00005 0.01146 0.04897
Cl1 0.00296 -0.01515 -0.10953
Cl2 0.00070 -0.00229 0.00095
Cl3 0.00064 -0.00093 -0.00057
Cl4 -0.00148 -0.00041 -0.00139
Cl5 0.00059 0.00047 0.00062
Cl6 0.00091 -0.00089 0.00117
Cl7 -0.00018 0.00005 0.00184
Cl8 0.00040 -0.00046 -0.00112
Cl9 0.00048 -0.00138 0.00045
Cl10 -0.00023 0.00066 0.00174
Cl11 -0.00400 -0.00978 0.01158
Cl12 0.00000 -0.00141 -0.00176
Cl13 -0.00035 0.00148 -0.00066
Cl14 0.00085 -0.00209 0.00025
Cl15 0.00075 -0.00181 -0.00112
Cl16 -0.00048 -0.00008 0.00014
Cl17 -0.00113 0.00092 0.00092
Cl18 0.00085 -0.00049 0.00084
Cl19 -0.00055 -0.00021 0.00033
Cl20 0.00054 0.02076 0.00340
Cl21 0.00115 -0.00040 -0.00010
Cl22 -0.00080 0.00131 0.00197
Cl23 -0.00084 0.00072 -0.00008
Cl24 -0.00015 -0.00120 -0.00173
Cl25 -0.00071 0.00149 0.00146
Cl26 0.00026 -0.00091 0.00150
Cl27 0.00240 -0.00090 -0.00078
Cl28 0.00183 -0.00700 0.01325
Cl29 -0.00129 0.00044 0.00058
Cl30 0.00066 -0.00103 -0.00080
Cl31 -0.00132 0.00161 -0.00062
Cl32 0.00050 -0.00122 -0.00096
Cl33 -0.01046 -0.00128 0.00816
Cl34 0.00796 0.00308 0.01254
Cl35 -0.00651 -0.00546 0.00005
Cl36 0.00689 -0.00600 -0.00088
Cl37 -0.00023 0.00058 0.00271
Cl38 0.00011 -0.00119 0.00096
Cl39 0.00054 -0.00033 0.00012
Cl40 -0.00087 0.00084 0.00159
Cl41 -0.00029 0.00229 0.00119
Cl42 0.00126 -0.00023 0.00132
Bi1 -0.00005 0.00412 -0.00078
Bi2 -0.00051 -0.00105 0.00102
Bi3 0.00034 -0.00161 0.00054
Bi4 -0.00464 0.00246 -0.00441

Cl1 moved by -0.00010 -0.00062 -0.01499
Al1 0.00007 -0.00009 -0.00053
Al2 -0.00014 0.00025 0.00244
Al3 -0.00002 -0.00074 0.00234
Al4 -0.00060 0.00046 -0.00160
Al5 -0.00175 -0.00884 -0.01377
Al6 -0.00045 -0.00097 0.00203
Al7 0.00028 0.00095 0.00504
Al8 -0.00350 -0.00300 -0.00009
Al9 0.00077 -0.00017 0.00183
Al10 0.00036 -0.01114 -0.04214
Cl1 -0.00368 0.01532 0.10382
Cl2 0.00041 -0.00097 -0.00057
Cl3 0.00058 -0.00090 0.00000
Cl4 -0.00010 0.00092 0.00126
Cl5 -0.00135 0.00015 -0.00012
Cl6 0.00204 -0.00153 -0.00276
Cl7 -0.00022 0.00071 -0.00117
Cl8 0.00040 -0.00070 0.00005
Cl9 0.00083 -0.00092 -0.00046
Cl10 -0.00047 0.00058 -0.00022
Cl11 0.00243 0.01083 -0.01132
Cl12 0.00108 -0.00048 -0.00015
Cl13 -0.00007 0.00082 0.00075
Cl14 0.00067 -0.00076 -0.00197
Cl15 0.00073 -0.00039 0.00055
Cl16 -0.00026 0.00035 0.00155
Cl17 -0.00108 0.00093 -0.00001
Cl18 0.00062 -0.00053 -0.00076
Cl19 0.00054 0.00090 -0.00071
Cl20 0.00072 -0.02073 -0.00607
Cl21 0.00022 -0.00177 -0.00062
Cl22 -0.00102 0.00109 0.00048
Cl23 -0.00048 0.00090 0.00055
Cl24 0.00026 -0.00058 -0.00011
Cl25 -0.00074 0.00211 0.00035
Cl26 0.00012 -0.00080 -0.00123
Cl27 0.00005 -0.00190 -0.00077
Cl28 -0.00382 0.00953 -0.01291
Cl29 -0.00100 0.00097 -0.00015
Cl30 0.00032 -0.00114 -0.00186
Cl31 -0.00129 0.00141 0.00106
Cl32 0.00076 -0.00194 0.00067
Cl33 0.01045 -0.00038 -0.00848
Cl34 -0.00901 -0.00159 -0.01134
Cl35 0.00471 0.00777 0.00037
Cl36 -0.00322 0.00399 -0.00107
Cl37 -0.00041 0.00113 -0.00025
Cl38 0.00074 0.00001 -0.00123
Cl39 0.00058 -0.00041 -0.00061
Cl40 -0.00076 0.00059 0.00029
Cl41 -0.00205 0.00078 -0.00051
Cl42 0.00040 -0.00121 -0.00224
Bi1 -0.00090 -0.00165 -0.00060
Bi2 -0.00063 0.00139 -0.00003
Bi3 0.00163 0.00131 0.00003
Bi4 0.00624 0.00002 0.00298

Cl2 moved by 0.01500 0.00004 0.00003
Al1 0.00014 -0.00036 0.00021
Al2 0.00045 -0.00269 -0.00045
Al3 -0.00072 -0.00068 0.00006
Al4 -0.00032 0.00044 0.00037
Al5 0.00077 -0.00143 0.00064
Al6 0.00056 -0.00134 -0.00340
Al7 0.00018 -0.00046 -0.00036
Al8 0.00010 0.00031 0.00009
Al9 0.01048 -0.00231 -0.00523
Al10 0.00057 -0.00035 0.00060
Cl1 -0.00076 0.00047 0.00007
Cl2 -0.03166 0.01057 0.00247
Cl3 0.00068 -0.00080 -0.00034
Cl4 -0.00061 0.00017 -0.00031
Cl5 0.00094 -0.00150 0.00056
Cl6 0.00409 0.00159 -0.00136
Cl7 -0.00029 0.00082 0.00017
Cl8 0.00042 -0.00054 -0.00045
Cl9 0.00164 -0.00066 0.00050
Cl10 -0.00129 0.00080 0.00090
Cl11 -0.00090 0.00058 0.00008
Cl12 0.00070 -0.00092 -0.00085
Cl13 -0.00017 0.00091 0.00004
Cl14 0.00082 -0.00148 -0.00086
Cl15 -0.00038 0.00295 -0.00130
Cl16 0.00005 -0.00117 0.00173
Cl17 0.00729 0.00165 -0.00959
Cl18 0.00687 0.00182 0.01293
Cl19 -0.00005 0.00040 -0.00006
Cl20 0.00047 0.00005 -0.00133
Cl21 0.00067 -0.00106 -0.00034
Cl22 -0.00077 0.00129 0.00132
Cl23 -0.00052 0.00095 0.00028
Cl24 -0.00007 -0.00082 -0.00032
Cl25 -0.00349 0.00183 0.00061
Cl26 0.00010 -0.00090 0.00019
Cl27 0.00157 -0.00174 -0.00084
Cl28 -0.00116 0.00123 0.00021
Cl29 -0.00105 0.00122 0.00032
Cl30 0.00066 -0.00104 -0.00131
Cl31 -0.00131 0.00149 0.00049
Cl32 0.00069 -0.00173 -0.00011
Cl33 0.00002 -0.00096 -0.00011
Cl34 -0.00074 0.00078 0.00056
Cl35 -0.00272 -0.00224 0.00200
Cl36 0.00212 -0.00082 -0.00104
Cl37 -0.00026 0.00087 0.00118
Cl38 0.00039 -0.00087 0.00071
Cl39 -0.00133 0.00007 -0.00043
Cl40 -0.00040 0.00099 0.00106
Cl41 -0.00112 0.00155 0.00034
Cl42 0.00069 -0.00068 -0.00044
Bi1 0.00800 -0.00834 0.00041
Bi2 -0.00156 0.00067 0.00033
Bi3 0.00088 -0.00019 0.00005
Bi4 0.00064 0.00162 -0.00063

Cl2 moved by -0.01500 -0.00004 -0.00003
Al1 0.00041 0.00040 0.00193
Al2 -0.00091 0.00272 -0.00096
Al3 0.00043 0.00018 0.00004
Al4 0.00016 0.00032 0.00030
Al5 -0.00334 0.00095 0.00051
Al6 -0.00099 0.00137 0.00340
Al7 0.00004 0.00024 -0.00014
Al8 -0.00005 0.00034 0.00101
Al9 -0.00946 0.00233 0.00510
Al10 -0.00003 -0.00046 0.00092
Cl1 -0.00008 0.00108 -0.00026
Cl2 0.03297 -0.01425 -0.00201
Cl3 0.00055 -0.00103 -0.00022
Cl4 -0.00099 0.00033 0.00020
Cl5 -0.00171 0.00217 -0.00005
Cl6 -0.00111 -0.00391 -0.00020
Cl7 -0.00012 -0.00005 0.00050
Cl8 0.00038 -0.00062 -0.00061
Cl9 -0.00034 -0.00164 -0.00051
Cl10 0.00059 0.00044 0.00064
Cl11 -0.00063 0.00071 -0.00007
Cl12 0.00038 -0.00096 -0.00106
Cl13 -0.00026 0.00140 0.00004
Cl14 0.00070 -0.00137 -0.00086
Cl15 0.00183 -0.00522 0.00076
Cl16 -0.00076 0.00138 -0.00001
Cl17 -0.00934 0.00018 0.01026
Cl18 -0.00549 -0.00287 -0.01308
Cl19 0.00003 0.00030 -0.00032
Cl20 0.00079 -0.00026 -0.00129
Cl21 0.00071 -0.00111 -0.00038
Cl22 -0.00105 0.00112 0.00113
Cl23 -0.00080 0.00067 0.00018
Cl24 0.00021 -0.00097 -0.00152
Cl25 0.00202 0.00187 0.00123
Cl26 0.00028 -0.00081 0.00009
Cl27 0.00087 -0.00106 -0.00071
Cl28 -0.00079 0.00107 0.00043
Cl29 -0.00124 0.00019 0.00012
Cl30 0.00032 -0.00113 -0.00135
Cl31 -0.00130 0.00152 -0.00004
Cl32 0.00057 -0.00144 -0.00018
Cl33 0.00018 -0.00071 -0.00035
Cl34 -0.00053 0.00067 0.00043
Cl35 0.00107 0.00473 -0.00169
Cl36 0.00147 -0.00112 -0.00101
Cl37 -0.00038 0.00083 0.00127
Cl38 0.00046 -0.00031 -0.00098
Cl39 0.00244 -0.00085 -0.00002
Cl40 -0.00124 0.00044 0.00082
Cl41 -0.00124 0.00151 0.00033
Cl42 0.00098 -0.00077 -0.00046
Bi1 -0.00914 0.01102 -0.00171
Bi2 0.00045 -0.00032 0.00068
Bi3 0.00109 -0.00010 0.00050
Bi4 0.00091 0.00088 -0.00074

Cl2 moved by 0.00368 0.01454 -0.00003
Al1 0.00048 0.00100 0.00233
Al2 -0.00419 -0.00139 0.00058
Al3 0.00001 -0.00002 0.00035
Al4 0.00045 0.00060 0.00011
Al5 -0.00733 -0.00129 0.00035
Al6 -0.00008 0.00059 0.00103
Al7 -0.00014 -0.00078 0.00112
Al8 -0.00024 0.00004 0.00055
Al9 0.00077 0.01884 0.02207
Al10 -0.00016 -0.00115 0.00215
Cl1 0.00086 0.00216 -0.00075
Cl2 0.00439 -0.10053 -0.00641
Cl3 0.00050 -0.00136 -0.00040
Cl4 -0.00090 0.00039 0.00017
Cl5 -0.00172 0.00323 -0.00014
Cl6 0.00643 0.00219 -0.00120
Cl7 0.00022 0.00083 -0.00052
Cl8 0.00039 -0.00061 -0.00079
Cl9 0.00057 -0.00143 -0.00008
Cl10 -0.00038 -0.00009 0.00061
Cl11 -0.00058 0.00078 -0.00017
Cl12 0.00032 -0.00095 -0.00094
Cl13 -0.00043 0.00113 0.00043
Cl14 0.00073 -0.00123 -0.00099
Cl15 0.00247 0.00114 -0.00149
Cl16 -0.00364 -0.00226 0.00010
Cl17 0.00170 -0.00077 -0.00190
Cl18 0.00218 -0.00185 0.00180
Cl19 0.00001 0.00020 -0.00032
Cl20 0.00116 0.00049 -0.00227
Cl21 0.00073 -0.00092 -0.00053
Cl22 -0.00098 0.00114 0.00108
Cl23 -0.00088 0.00038 0.00016
Cl24 0.00012 -0.00299 -0.00187
Cl25 -0.00297 0.01352 0.01079
Cl26 0.00061 0.00000 -0.00039
Cl27 0.00033 0.00026 -0.00055
Cl28 0.00003 0.00130 0.00130
Cl29 -0.00108 0.00025 0.00011
Cl30 0.00022 -0.00123 -0.00166
Cl31 -0.00133 0.00138 -0.00039
Cl32 0.00052 -0.00115 0.00039
Cl33 0.00030 -0.00054 -0.00040
Cl34 -0.00059 0.00072 -0.00024
Cl35 0.00576 0.01294 -0.00557
Cl36 0.00245 -0.00068 -0.00048
Cl37 -0.00035 0.00113 0.00151
Cl38 0.00047 -0.00066 -0.00045
Cl39 0.00356 0.00701 -0.01166
Cl40 -0.00047 0.00088 0.00116
Cl41 -0.00107 0.00177 0.00015
Cl42 0.00088 -0.00069 -0.00117
Bi1 -0.01012 0.05079 -0.00510
Bi2 -0.00134 -0.00139 -0.00113
Bi3 0.00104 -0.00027 0.00126
Bi4 0.00028 -0.00085 -0.00167

Cl2 moved by -0.00368 -0.01454 0.00003
Al1 0.00008 -0.00095 -0.00020
Al2 0.00374 0.00149 -0.00196
Al3 -0.00030 -0.00051 -0.00025
Al4 -0.00062 0.00017 0.00056
Al5 0.00485 0.00076 0.00080
Al6 -0.00034 -0.00060 -0.00112
Al7 0.00035 0.00057 -0.00163
Al8 0.00030 0.00062 0.00052
Al9 0.00047 -0.01872 -0.02271
Al10 0.00071 0.00036 -0.00066
Cl1 -0.00172 -0.00062 0.00059
Cl2 -0.00436 0.10013 0.00616
Cl3 0.00074 -0.00048 -0.00016
Cl4 -0.00069 0.00011 -0.00028
Cl5 0.00094 -0.00256 0.00064
Cl6 -0.00335 -0.00448 -0.00040
Cl7 -0.00063 -0.00008 0.00120
Cl8 0.00040 -0.00055 -0.00027
Cl9 0.00076 -0.00086 0.00008
Cl10 -0.00033 0.00134 0.00093
Cl11 -0.00095 0.00051 0.00019
Cl12 0.00077 -0.00093 -0.00096
Cl13 0.00001 0.00116 -0.00035
Cl14 0.00079 -0.00160 -0.00074
Cl15 -0.00104 -0.00340 0.00096
Cl16 0.00295 0.00257 0.00159
Cl17 -0.00404 0.00257 0.00291
Cl18 -0.00063 0.00089 -0.00157
Cl19 -0.00003 0.00050 -0.00005
Cl20 0.00009 -0.00069 -0.00034
Cl21 0.00064 -0.00125 -0.00019
Cl22 -0.00084 0.00126 0.00138
Cl23 -0.00044 0.00124 0.00031
Cl24 -0.00001 0.00123 0.00002
Cl25 0.00160 -0.01021 -0.00929
Cl26 -0.00023 -0.00172 0.00066
Cl27 0.00213 -0.00307 -0.00100
Cl28 -0.00199 0.00101 -0.00066
Cl29 -0.00121 0.00118 0.00034
Cl30 0.00077 -0.00094 -0.00100
Cl31 -0.00128 0.00163 0.00085
Cl32 0.00075 -0.00202 -0.00068
Cl33 -0.00010 -0.00114 -0.00004
Cl34 -0.00068 0.00073 0.00125
Cl35 -0.00755 -0.01069 0.00599
Cl36 0.00113 -0.00126 -0.00157
Cl37 -0.00028 0.00058 0.00093
Cl38 0.00038 -0.00053 0.00021
Cl39 -0.00244 -0.00772 0.01098
Cl40 -0.00117 0.00053 0.00070
Cl41 -0.00128 0.00129 0.00053
Cl42 0.00078 -0.00076 0.00026
Bi1 0.01005 -0.05115 0.00483
Bi2 0.00019 0.00179 0.00215
Bi3 0.00093 -0.00003 -0.00072
Bi4 0.00126 0.00331 0.00032

Cl2 moved by 0.00010 0.00062 0.01499
Al1 -0.00240 0.00005 -0.00130
Al2 0.00373 0.00393 -0.00001
Al3 -0.00077 -0.00145 0.00000
Al4 -0.00015 -0.00009 0.00023
Al5 0.00262 0.00123 0.00111
Al6 -0.00024 -0.00148 -0.00575
Al7 0.00037 0.00071 -0.00251
Al8 -0.00005 0.00029 -0.00245
Al9 -0.00128 0.00825 0.03825
Al10 0.00042 0.00004 -0.00172
Cl1 -0.00121 0.00027 0.00066
Cl2 0.00316 -0.01261 -0.09156
Cl3 0.00125 -0.00060 -0.00018
Cl4 -0.00135 0.00048 0.00123
Cl5 -0.00003 -0.00013 0.00011
Cl6 0.00053 -0.00215 -0.00266
Cl7 -0.00060 -0.00033 0.00159
Cl8 0.00071 -0.00083 0.00090
Cl9 0.00163 -0.00041 0.00069
Cl10 -0.00012 0.00142 0.00237
Cl11 -0.00093 0.00055 0.00038
Cl12 0.00055 -0.00068 -0.00007
Cl13 -0.00019 0.00161 -0.00063
Cl14 0.00089 -0.00077 -0.00161
Cl15 -0.00016 -0.00402 0.00043
Cl16 0.00214 0.00040 0.00157
Cl17 -0.01218 0.00009 0.00895
Cl18 0.01088 0.00197 0.01464
Cl19 0.00006 0.00029 0.00107
Cl20 0.00025 -0.00044 -0.00016
Cl21 0.00058 -0.00121 -0.00006
Cl22 -0.00068 0.00154 0.00182
Cl23 -0.00046 0.00092 0.00042
Cl24 0.00260 -0.00467 0.00264
Cl25 -0.00268 0.01999 0.00327
Cl26 -0.00037 -0.00141 0.00058
Cl27 0.00163 -0.00192 -0.00117
Cl28 -0.00162 0.00082 -0.00107
Cl29 -0.00072 0.00148 0.00040
Cl30 0.00067 -0.00068 -0.00043
Cl31 -0.00102 0.00095 0.00169
Cl32 0.00062 -0.00154 -0.00096
Cl33 -0.00008 -0.00098 0.00029
Cl34 -0.00053 0.00078 0.00158
Cl35 -0.00480 -0.00626 0.00417
Cl36 0.00100 -0.00141 -0.00189
Cl37 -0.00020 0.00091 0.00048
Cl38 0.00041 -0.00099 0.00156
Cl39 -0.00270 -0.01046 0.01077
Cl40 -0.00154 -0.00012 -0.00020
Cl41 -0.00145 0.00112 0.00070
Cl42 0.00092 -0.00069 0.00062
Bi1 0.00116 0.00603 0.00857
Bi2 -0.00012 0.00068 0.00355
Bi3 0.00082 0.00039 -0.00292
Bi4 0.00100 0.00114 0.00201

Cl2 moved by -0.00010 -0.00062 -0.01499
Al1 0.00292 -0.00001 0.00347
Al2 -0.00422 -0.00392 -0.00139
Al3 0.00049 0.00096 0.00009
Al4 -0.00001 0.00086 0.00045
Al5 -0.00523 -0.00172 0.00003
Al6 -0.00019 0.00151 0.00576
Al7 -0.00016 -0.00093 0.00202
Al8 0.00010 0.00036 0.00356
Al9 0.00272 -0.00945 -0.04382
Al10 0.00011 -0.00086 0.00326
Cl1 0.00037 0.00130 -0.00085
Cl2 -0.00234 0.01062 0.09750
Cl3 -0.00001 -0.00124 -0.00038
Cl4 -0.00026 0.00003 -0.00132
Cl5 -0.00070 0.00073 0.00042
Cl6 0.00236 -0.00028 0.00114
Cl7 0.00020 0.00110 -0.00093
Cl8 0.00010 -0.00034 -0.00196
Cl9 -0.00033 -0.00190 -0.00071
Cl10 -0.00059 -0.00018 -0.00085
Cl11 -0.00060 0.00074 -0.00037
Cl12 0.00053 -0.00120 -0.00184
Cl13 -0.00023 0.00069 0.00071
Cl14 0.00064 -0.00208 -0.00010
Cl15 0.00163 0.00179 -0.00101
Cl16 -0.00290 -0.00015 0.00011
Cl17 0.01017 0.00174 -0.00815
Cl18 -0.00970 -0.00303 -0.01481
Cl19 -0.00008 0.00041 -0.00146
Cl20 0.00101 0.00024 -0.00247
Cl21 0.00079 -0.00097 -0.00066
Cl22 -0.00114 0.00086 0.00062
Cl23 -0.00086 0.00070 0.00004
Cl24 -0.00240 0.00276 -0.00429
Cl25 0.00124 -0.01662 -0.00152
Cl26 0.00075 -0.00030 -0.00031
Cl27 0.00082 -0.00088 -0.00038
Cl28 -0.00033 0.00149 0.00172
Cl29 -0.00158 -0.00008 0.00004
Cl30 0.00031 -0.00149 -0.00223
Cl31 -0.00159 0.00206 -0.00125
Cl32 0.00064 -0.00162 0.00067
Cl33 0.00028 -0.00069 -0.00074
Cl34 -0.00074 0.00067 -0.00060
Cl35 0.00318 0.00881 -0.00388
Cl36 0.00259 -0.00052 -0.00015
Cl37 -0.00044 0.00080 0.00197
Cl38 0.00044 -0.00019 -0.00183
Cl39 0.00386 0.00997 -0.01152
Cl40 -0.00009 0.00155 0.00208
Cl41 -0.00090 0.00194 -0.00003
Cl42 0.00074 -0.00076 -0.00154
Bi1 -0.00212 -0.00364 -0.00982
Bi2 -0.00101 -0.00034 -0.00255
Bi3 0.00115 -0.00067 0.00348
Bi4 0.00055 0.00137 -0.00340

Cl3 moved by 0.01500 0.00004 0.00003
Al1 0.01450 -0.01314 0.00448
Al2 0.00046 0.00002 -0.00071
Al3 0.00018 -0.00010 0.00021
Al4 0.05395 -0.00406 0.00309
Al5 -0.00218 0.00039 0.00039
Al6 -0.00061 0.00058 -0.00052
Al7 0.00004 -0.00028 0.00049
Al8 -0.00523 0.00019 0.00015
Al9 0.00021 0.00047 -0.00107
Al10 -0.00097 0.00069 0.00117
Cl1 0.00047 -0.00066 -0.00001
Cl2 0.00061 -0.00176 0.00082
Cl3 -0.11937 0.00965 -0.00117
Cl4 0.00111 0.00045 0.00032
Cl5 -0.00013 0.00080 0.00010
Cl6 0.00062 -0.00132 -0.00043
Cl7 -0.00022 0.00046 0.00012
Cl8 -0.00078 0.00413 -0.00531
Cl9 0.00060 -0.00142 0.00005
Cl10 0.00003 0.00045 0.00093
Cl11 0.00109 0.00051 -0.00017
Cl12 0.01096 0.00125 0.00608
Cl13 0.00895 0.00073 -0.01177
Cl14 0.00072 -0.00131 -0.00101
Cl15 0.00188 -0.00071 -0.00019
Cl16 -0.00196 0.00348 0.00315
Cl17 -0.00127 0.00072 0.00055
Cl18 0.00113 -0.00064 0.00018
Cl19 0.00031 0.00000 0.00016
Cl20 0.00076 -0.00040 -0.00146
Cl21 0.00058 -0.00107 -0.00049
Cl22 -0.00146 0.00119 0.00127
Cl23 0.01195 -0.02070 0.00559
Cl24 0.01348 0.01228 0.00072
Cl25 -0.00054 0.00154 0.00222
Cl26 0.00013 -0.00079 0.00007
Cl27 0.00135 0.00024 -0.00100
Cl28 -0.00063 0.00116 0.00050
Cl29 -0.00103 0.00060 0.00025
Cl30 0.00011 -0.00105 -0.00165
Cl31 -0.00220 0.00196 0.00013
Cl32 0.00838 0.01044 -0.00457
Cl33 0.00115 -0.00062 -0.00028
Cl34 -0.00059 -0.00003 -0.00040
Cl35 -0.00054 0.00174 0.00014
Cl36 0.00231 -0.00107 -0.00119
Cl37 -0.00034 0.00091 0.00109
Cl38 0.00134 -0.00074 0.00067
Cl39 0.00065 -0.00049 -0.00018
Cl40 -0.00155 0.00049 0.00002
Cl41 -0.00103 0.00265 -0.00002
Cl42 0.00109 -0.00078 -0.00053
Bi1 -0.00279 -0.00142 -0.00619
Bi2 0.00224 -0.00289 0.00445
Bi3 0.00169 -0.00309 0.00116
Bi4 0.00032 0.00041 -0.00038

Cl3 moved by -0.01500 -0.00004 -0.00003
Al1 -0.01401 0.01327 -0.00234
Al2 -0.00093 0.00001 -0.00068
Al3 -0.00046 -0.00040 -0.00010
Al4 -0.04842 0.00490 -0.00226
Al5 -0.00035 -0.00090 0.00076
Al6 0.00019 -0.00056 0.00050
Al7 0.00016 0.00006 -0.00100
Al8 0.00528 0.00047 0.00097
Al9 0.00091 -0.00056 0.00072
Al10 0.00151 -0.00151 0.00035
Cl1 -0.00135 0.00225 -0.00018
Cl2 0.00049 -0.00148 -0.00045
Cl3 0.11465 -0.01135 0.00042
Cl4 -0.00271 0.00004 -0.00044
Cl5 -0.00061 -0.00018 0.00042
Cl6 0.00230 -0.00109 -0.00110
Cl7 -0.00019 0.00030 0.00054
Cl8 0.00162 -0.00518 0.00411
Cl9 0.00071 -0.00089 -0.00006
Cl10 -0.00073 0.00079 0.00059
Cl11 -0.00267 0.00079 0.00020
Cl12 -0.00972 -0.00309 -0.00782
Cl13 -0.00920 0.00152 0.01160
Cl14 0.00080 -0.00153 -0.00071
Cl15 -0.00040 -0.00148 -0.00040
Cl16 0.00128 -0.00307 -0.00135
Cl17 -0.00095 0.00113 0.00036
Cl18 0.00034 -0.00038 -0.00009
Cl19 -0.00033 0.00069 -0.00054
Cl20 0.00049 0.00019 -0.00116
Cl21 0.00080 -0.00110 -0.00023
Cl22 -0.00037 0.00121 0.00118
Cl23 -0.01312 0.02192 -0.00502
Cl24 -0.01362 -0.01437 -0.00254
Cl25 -0.00090 0.00205 -0.00043
Cl26 0.00025 -0.00093 0.00020
Cl27 0.00110 -0.00304 -0.00055
Cl28 -0.00133 0.00115 0.00014
Cl29 -0.00127 0.00082 0.00019
Cl30 0.00087 -0.00113 -0.00101
Cl31 -0.00041 0.00107 0.00032
Cl32 -0.00700 -0.01341 0.00425
Cl33 -0.00095 -0.00105 -0.00017
Cl34 -0.00068 0.00146 0.00139
Cl35 -0.00115 0.00070 0.00019
Cl36 0.00127 -0.00085 -0.00086
Cl37 -0.00030 0.00080 0.00136
Cl38 -0.00049 -0.00045 -0.00092
Cl39 0.00047 -0.00025 -0.00032
Cl40 -0.00009 0.00094 0.00186
Cl41 -0.00131 0.00043 0.00069
Cl42 0.00057 -0.00067 -0.00038
Bi1 0.00178 0.00384 0.00488
Bi2 -0.00338 0.00323 -0.00345
Bi3 0.00028 0.00274 -0.00059
Bi4 0.00124 0.00209 -0.00100

Cl3 moved by 0.00368 0.01454 -0.00003
Al1 0.00140 0.04828 -0.00686
Al2 0.00052 0.00061 0.00040
Al3 0.00041 -0.00008 0.00060
Al4 -0.00256 0.01413 -0.00124
Al5 -0.00150 -0.00194 0.00061
Al6 -0.00043 0.00084 -0.00005
Al7 -0.00059 -0.00086 -0.00144
Al8 -0.00310 0.00116 0.00050
Al9 0.00048 0.00090 -0.00051
Al10 0.00086 -0.00096 0.00069
Cl1 -0.00102 0.00185 -0.00014
Cl2 0.00068 -0.00212 0.00067
Cl3 -0.01770 -0.11862 0.01328
Cl4 0.00009 -0.00057 -0.00001
Cl5 0.00047 0.00103 -0.00010
Cl6 0.00118 -0.00123 -0.00213
Cl7 -0.00019 0.00039 0.00028
Cl8 0.00206 0.00833 -0.01310
Cl9 0.00050 -0.00152 0.00003
Cl10 -0.00012 0.00040 0.00073
Cl11 -0.00056 0.00035 0.00001
Cl12 0.00782 -0.00090 0.00315
Cl13 0.00193 -0.00090 -0.00262
Cl14 0.00066 -0.00109 -0.00098
Cl15 0.00177 -0.00037 -0.00037
Cl16 0.00190 0.01414 0.01200
Cl17 -0.00135 0.00038 0.00051
Cl18 0.00094 -0.00070 0.00005
Cl19 0.00029 -0.00048 -0.00011
Cl20 0.00064 0.00068 -0.00145
Cl21 0.00116 -0.00020 -0.00040
Cl22 -0.00122 0.00109 0.00087
Cl23 -0.01797 0.00962 -0.00319
Cl24 0.01194 0.00782 -0.00003
Cl25 -0.00062 0.00140 0.00196
Cl26 0.00018 -0.00060 -0.00027
Cl27 0.00134 0.00051 -0.00091
Cl28 -0.00088 0.00138 0.00047
Cl29 -0.00116 0.00060 0.00019
Cl30 0.00009 -0.00105 -0.00197
Cl31 -0.00126 0.00320 -0.00055
Cl32 0.01723 0.01577 -0.00755
Cl33 0.00070 -0.00057 -0.00026
Cl34 -0.00154 0.00390 0.00382
Cl35 -0.00070 0.00195 -0.00001
Cl36 0.00200 -0.00061 -0.00096
Cl37 -0.00039 0.00113 0.00102
Cl38 0.00099 -0.00098 0.00066
Cl39 0.00040 -0.00071 -0.00029
Cl40 -0.00137 0.00021 -0.00065
Cl41 -0.00041 0.00317 -0.00006
Cl42 0.00058 -0.00056 -0.00016
Bi1 -0.00459 -0.00044 -0.00436
Bi2 -0.00107 -0.00141 0.00835
Bi3 0.00043 -0.00507 0.00244
Bi4 0.00068 -0.00072 -0.00056

Cl3 moved by -0.00368 -0.01454 0.00003
Al1 -0.00115 -0.05364 0.01020
Al2 -0.00099 -0.00058 -0.00179
Al3 -0.00070 -0.00043 -0.00050
Al4 0.00267 -0.01339 0.00191
Al5 -0.00104 0.00144 0.00053
Al6 0.00002 -0.00083 0.00004
Al7 0.00080 0.00065 0.00093
Al8 0.00318 -0.00051 0.00061
Al9 0.00064 -0.00100 0.00016
Al10 -0.00031 0.00015 0.00084
Cl1 0.00016 -0.00031 -0.00004
Cl2 0.00042 -0.00111 -0.00030
Cl3 0.01873 0.12220 -0.01508
Cl4 -0.00169 0.00106 -0.00011
Cl5 -0.00121 -0.00042 0.00061
Cl6 0.00174 -0.00118 0.00058
Cl7 -0.00021 0.00038 0.00038
Cl8 -0.00127 -0.00955 0.01221
Cl9 0.00082 -0.00078 -0.00004
Cl10 -0.00058 0.00084 0.00079
Cl11 -0.00098 0.00094 -0.00001
Cl12 -0.00677 -0.00102 -0.00506
Cl13 -0.00245 0.00319 0.00282
Cl14 0.00087 -0.00176 -0.00074
Cl15 -0.00030 -0.00182 -0.00021
Cl16 -0.00263 -0.01419 -0.01060
Cl17 -0.00086 0.00147 0.00040
Cl18 0.00052 -0.00032 0.00004
Cl19 -0.00030 0.00118 -0.00028
Cl20 0.00062 -0.00089 -0.00117
Cl21 0.00022 -0.00196 -0.00033
Cl22 -0.00060 0.00131 0.00158
Cl23 0.01684 -0.00796 0.00369
Cl24 -0.01212 -0.00978 -0.00180
Cl25 -0.00082 0.00220 -0.00017
Cl26 0.00021 -0.00112 0.00054
Cl27 0.00112 -0.00334 -0.00065
Cl28 -0.00108 0.00093 0.00018
Cl29 -0.00113 0.00081 0.00025
Cl30 0.00090 -0.00113 -0.00069
Cl31 -0.00134 -0.00018 0.00099
Cl32 -0.01546 -0.01852 0.00713
Cl33 -0.00051 -0.00110 -0.00019
Cl34 0.00024 -0.00236 -0.00272
Cl35 -0.00099 0.00048 0.00034
Cl36 0.00159 -0.00132 -0.00108
Cl37 -0.00025 0.00058 0.00143
Cl38 -0.00015 -0.00020 -0.00093
Cl39 0.00072 -0.00003 -0.00021
Cl40 -0.00026 0.00122 0.00252
Cl41 -0.00194 -0.00011 0.00073
Cl42 0.00108 -0.00089 -0.00074
Bi1 0.00367 0.00286 0.00304
Bi2 -0.00008 0.00183 -0.00732
Bi3 0.00154 0.00479 -0.00189
Bi4 0.00087 0.00323 -0.00081

Cl3 moved by 0.00010 0.00062 0.01499
Al1 0.00136 -0.00720 0.01038
Al2 -0.00046 -0.00001 -0.00192
Al3 -0.00056 -0.00013 -0.00118
Al4 0.00326 -0.00094 0.01032
Al5 -0.00139 -0.00032 0.00110
Al6 -0.00039 0.00030 -0.00088
Al7 0.00097 0.00023 -0.00042
Al8 -0.00285 0.00052 0.00159
Al9 0.00046 -0.00008 -0.00094
Al10 -0.00015 -0.00017 0.00128
Cl1 -0.00023 0.00055 -0.00037
Cl2 0.00050 -0.00174 0.00031
Cl3 -0.00038 0.00862 -0.04683
Cl4 -0.00063 0.00019 -0.00104
Cl5 -0.00062 -0.00005 0.00036
Cl6 0.00176 -0.00147 0.00064
Cl7 -0.00030 0.00028 0.00061
Cl8 -0.00196 -0.01383 0.01307
Cl9 0.00076 -0.00124 0.00015
Cl10 -0.00035 0.00065 0.00115
Cl11 -0.00085 0.00067 0.00016
Cl12 0.01039 0.00058 0.00344
Cl13 -0.01022 0.00234 0.00786
Cl14 0.00078 -0.00146 -0.00025
Cl15 0.00127 -0.00099 -0.00058
Cl16 0.00103 0.01061 0.00609
Cl17 -0.00102 0.00093 0.00056
Cl18 0.00074 -0.00044 0.00050
Cl19 0.00019 0.00014 -0.00010
Cl20 0.00068 -0.00013 -0.00164
Cl21 0.00046 -0.00125 -0.00025
Cl22 -0.00047 0.00135 0.00155
Cl23 0.00411 -0.00391 -0.00245
Cl24 -0.00034 -0.00127 -0.00250
Cl25 -0.00072 0.00173 0.00110
Cl26 0.00014 -0.00098 0.00066
Cl27 0.00099 -0.00173 -0.00051
Cl28 -0.00109 0.00116 0.00028
Cl29 -0.00113 0.00067 0.00042
Cl30 0.00080 -0.00118 -0.00082
Cl31 -0.00140 0.00132 -0.00059
Cl32 -0.00200 -0.00443 -0.00112
Cl33 0.00058 -0.00057 -0.00037
Cl34 -0.00117 0.00304 0.00169
Cl35 -0.00075 0.00135 0.00005
Cl36 0.00170 -0.00100 -0.00114
Cl37 -0.00028 0.00074 0.00167
Cl38 0.00096 -0.00069 0.00069
Cl39 0.00063 -0.00035 -0.00007
Cl40 -0.00060 0.00082 0.00147
Cl41 -0.00208 -0.00003 0.00084
Cl42 0.00086 -0.00081 -0.00052
Bi1 -0.00280 0.00122 -0.00025
Bi2 -0.00073 0.00282 -0.00144
Bi3 0.00103 0.00419 -0.00047
Bi4 0.00146 0.00137 -0.00133

Cl3 moved by -0.00010 -0.00062 -0.01499
Al1 -0.00090 0.00742 -0.00842
Al2 -0.00001 0.00004 0.00054
Al3 0.00027 -0.00037 0.00128
Al4 -0.00374 0.00181 -0.00975
Al5 -0.00115 -0.00021 0.00004
Al6 -0.00003 -0.00028 0.00088
Al7 -0.00075 -0.00045 -0.00008
Al8 0.00291 0.00015 -0.00047
Al9 0.00066 -0.00001 0.00058
Al10 0.00069 -0.00064 0.00022
Cl1 -0.00062 0.00101 0.00019
Cl2 0.00061 -0.00148 0.00006
Cl3 0.00179 -0.01045 0.04634
Cl4 -0.00097 0.00030 0.00091
Cl5 -0.00012 0.00066 0.00016
Cl6 0.00115 -0.00092 -0.00223
Cl7 -0.00011 0.00049 0.00006
Cl8 0.00270 0.01235 -0.01383
Cl9 0.00055 -0.00106 -0.00016
Cl10 -0.00036 0.00058 0.00037
Cl11 -0.00069 0.00062 -0.00014
Cl12 -0.00913 -0.00243 -0.00527
Cl13 0.01003 -0.00009 -0.00789
Cl14 0.00074 -0.00138 -0.00147
Cl15 0.00020 -0.00120 0.00000
Cl16 -0.00176 -0.01052 -0.00443
Cl17 -0.00119 0.00092 0.00034
Cl18 0.00072 -0.00057 -0.00042
Cl19 -0.00020 0.00055 -0.00029
Cl20 0.00058 -0.00008 -0.00097
Cl21 0.00092 -0.00092 -0.00048
Cl22 -0.00135 0.00106 0.00089
Cl23 -0.00556 0.00567 0.00284
Cl24 0.00052 -0.00047 0.00066
Cl25 -0.00073 0.00186 0.00071
Cl26 0.00024 -0.00073 -0.00040
Cl27 0.00147 -0.00108 -0.00104
Cl28 -0.00087 0.00115 0.00037
Cl29 -0.00117 0.00075 0.00002
Cl30 0.00018 -0.00100 -0.00184
Cl31 -0.00121 0.00172 0.00103
Cl32 0.00325 0.00122 0.00087
Cl33 -0.00038 -0.00111 -0.00008
Cl34 -0.00011 -0.00152 -0.00067
Cl35 -0.00093 0.00109 0.00029
Cl36 0.00188 -0.00093 -0.00090
Cl37 -0.00035 0.00096 0.00078
Cl38 -0.00011 -0.00050 -0.00095
Cl39 0.00050 -0.00039 -0.00043
Cl40 -0.00103 0.00061 0.00041
Cl41 -0.00028 0.00307 -0.00016
Cl42 0.00080 -0.00064 -0.00039
Bi1 0.00184 0.00119 -0.00111
Bi2 -0.00042 -0.00246 0.00245
Bi3 0.00093 -0.00446 0.00104
Bi4 0.00009 0.00113 -0.00005

Cl4 moved by 0.01500 0.00004 0.00003
Al1 -0.00537 -0.00031 0.00069
Al2 -0.00103 -0.00001 -0.00126
Al3 0.00039 -0.00049 -0.00033
Al4 0.05322 -0.00118 -0.00334
Al5 -0.00111 -0.00174 0.00153
Al6 0.00056 -0.00069 -0.00229
Al7 -0.00128 -0.00003 -0.00081
Al8 0.01583 -0.00378 -0.01399
Al9 0.00041 -0.00025 -0.00025
Al10 -0.00158 -0.00560 0.00092
Cl1 0.00094 0.00373 -0.00092
Cl2 0.00075 -0.00177 -0.00036
Cl3 0.00253 -0.00048 -0.00014
Cl4 -0.12302 0.00595 0.01037
Cl5 -0.00107 0.00014 0.00039
Cl6 0.00189 -0.00116 -0.00050
Cl7 0.00001 0.00029 0.00063
Cl8 0.00086 -0.00057 -0.00101
Cl9 -0.00001 -0.00092 0.00026
Cl10 -0.00024 0.00080 0.00125
Cl11 0.01234 0.00732 0.01107
Cl12 0.01545 -0.00733 -0.02246
Cl13 0.00670 0.00214 0.01144
Cl14 0.00068 -0.00130 -0.00068
Cl15 0.00100 -0.00151 -0.00045
Cl16 0.00069 0.00029 0.00108
Cl17 -0.00072 0.00104 0.00047
Cl18 0.00055 -0.00044 0.00023
Cl19 -0.00167 -0.00058 0.00424
Cl20 0.00074 0.00037 -0.00137
Cl21 0.00103 -0.00106 -0.00032
Cl22 -0.00107 0.00127 0.00127
Cl23 0.01040 0.00814 -0.00073
Cl24 0.00359 -0.00217 -0.00117
Cl25 -0.00071 0.00169 0.00074
Cl26 0.00037 -0.00098 0.00040
Cl27 0.00084 -0.00235 -0.00052
Cl28 -0.00131 0.00116 -0.00009
Cl29 -0.00158 0.00042 0.00072
Cl30 0.00041 -0.00113 -0.00141
Cl31 -0.00026 0.00202 -0.00010
Cl32 0.00915 -0.01086 0.00508
Cl33 -0.00144 0.00257 0.00151
Cl34 0.00065 0.00133 0.00070
Cl35 -0.00010 0.00129 0.00000
Cl36 0.00126 -0.00082 -0.00122
Cl37 -0.00040 0.00087 0.00132
Cl38 -0.00053 -0.00036 0.00024
Cl39 0.00076 -0.00026 -0.00022
Cl40 -0.00025 0.00095 0.00205
Cl41 -0.00089 0.00117 0.00039
Cl42 0.00147 -0.00010 0.00013
Bi1 -0.00169 0.00210 0.00056
Bi2 -0.00081 0.00212 -0.00392
Bi3 0.00088 -0.00020 0.00082
Bi4 0.00180 0.00127 -0.00066

Cl4 moved by -0.01500 -0.00004 -0.00003
Al1 0.00592 0.00034 0.00145
Al2 0.00056 0.00004 -0.00013
Al3 -0.00068 -0.00002 0.00044
Al4 -0.05931 0.00203 0.00369
Al5 -0.00142 0.00123 -0.00040
Al6 -0.00098 0.00072 0.00234
Al7 0.00149 -0.00020 0.00031
Al8 -0.01569 0.00441 0.01501
Al9 0.00071 0.00016 -0.00009
Al10 0.00218 0.00477 0.00059
Cl1 -0.00175 -0.00210 0.00073
Cl2 0.00036 -0.00146 0.00071
Cl3 -0.00129 -0.00135 -0.00041
Cl4 0.12754 -0.00567 -0.01045
Cl5 0.00033 0.00047 0.00013
Cl6 0.00103 -0.00125 -0.00105
Cl7 -0.00042 0.00047 0.00004
Cl8 -0.00006 -0.00059 -0.00005
Cl9 0.00133 -0.00138 -0.00028
Cl10 -0.00048 0.00044 0.00026
Cl11 -0.01364 -0.00591 -0.01078
Cl12 -0.01458 0.00558 0.02100
Cl13 -0.00721 0.00013 -0.01152
Cl14 0.00084 -0.00155 -0.00104
Cl15 0.00047 -0.00068 -0.00012
Cl16 -0.00142 -0.00002 0.00061
Cl17 -0.00150 0.00081 0.00043
Cl18 0.00091 -0.00057 -0.00015
Cl19 0.00164 0.00134 -0.00479
Cl20 0.00051 -0.00058 -0.00124
Cl21 0.00035 -0.00111 -0.00040
Cl22 -0.00074 0.00113 0.00118
Cl23 -0.01191 -0.00671 0.00123
Cl24 -0.00336 0.00033 -0.00067
Cl25 -0.00073 0.00191 0.00106
Cl26 0.00001 -0.00073 -0.00013
Cl27 0.00162 -0.00045 -0.00104
Cl28 -0.00065 0.00114 0.00073
Cl29 -0.00071 0.00101 -0.00029
Cl30 0.00057 -0.00105 -0.00125
Cl31 -0.00235 0.00098 0.00056
Cl32 -0.00802 0.00790 -0.00543
Cl33 0.00159 -0.00436 -0.00203
Cl34 -0.00192 0.00012 0.00030
Cl35 -0.00158 0.00115 0.00033
Cl36 0.00233 -0.00111 -0.00083
Cl37 -0.00023 0.00084 0.00112
Cl38 0.00138 -0.00082 -0.00052
Cl39 0.00037 -0.00048 -0.00028
Cl40 -0.00139 0.00048 -0.00018
Cl41 -0.00146 0.00189 0.00028
Cl42 0.00019 -0.00135 -0.00104
Bi1 0.00074 0.00033 -0.00189
Bi2 -0.00033 -0.00176 0.00494
Bi3 0.00109 -0.00008 -0.00028
Bi4 -0.00025 0.00123 -0.00071

Cl4 moved by 0.00368 0.01454 -0.00003
Al1 -0.00405 0.00068 0.00095
Al2 -0.00029 0.00020 -0.00121
Al3 -0.00033 -0.00044 -0.00035
Al4 0.00877 0.00883 0.00110
Al5 -0.00114 -0.00136 0.00151
Al6 -0.00044 0.00142 0.00107
Al7 -0.00056 -0.00041 -0.00065
Al8 0.00292 0.01123 0.00934
Al9 0.00051 0.00010 -0.00030
Al10 -0.00324 -0.00203 0.00161
Cl1 0.00132 0.00267 -0.00100
Cl2 0.00052 -0.00149 0.00026
Cl3 0.00129 -0.00167 -0.00026
Cl4 -0.02573 -0.04440 -0.01865
Cl5 -0.00027 0.00021 0.00023
Cl6 0.00158 -0.00123 -0.00067
Cl7 -0.00014 0.00031 0.00066
Cl8 0.00083 -0.00057 -0.00123
Cl9 0.00081 -0.00121 0.00002
Cl10 -0.00059 0.00052 0.00057
Cl11 0.00541 0.00172 0.00465
Cl12 -0.00209 -0.00504 -0.00147
Cl13 0.00493 -0.00031 0.00690
Cl14 0.00077 -0.00135 -0.00073
Cl15 0.00069 0.00106 0.00037
Cl16 0.00025 0.00026 0.00122
Cl17 -0.00111 0.00080 0.00051
Cl18 0.00074 -0.00057 0.00020
Cl19 -0.00051 0.00155 -0.00892
Cl20 0.00094 0.00041 -0.00179
Cl21 0.00086 -0.00083 -0.00037
Cl22 -0.00095 0.00137 0.00147
Cl23 0.01232 0.00702 -0.00085
Cl24 -0.00027 -0.00063 -0.00119
Cl25 -0.00073 0.00179 0.00090
Cl26 0.00026 -0.00085 0.00040
Cl27 0.00115 -0.00185 -0.00072
Cl28 -0.00104 0.00132 0.00027
Cl29 -0.00098 0.00105 -0.00012
Cl30 0.00045 -0.00108 -0.00134
Cl31 -0.00046 0.00263 -0.00032
Cl32 -0.00605 0.00235 -0.00310
Cl33 0.00271 0.01138 0.00771
Cl34 -0.00026 0.00096 0.00052
Cl35 -0.00076 0.00164 -0.00008
Cl36 0.00167 -0.00097 -0.00117
Cl37 -0.00030 0.00095 0.00126
Cl38 0.00025 -0.00146 0.00046
Cl39 0.00055 -0.00049 -0.00019
Cl40 -0.00076 0.00057 0.00085
Cl41 -0.00116 0.00168 0.00029
Cl42 0.00156 -0.00045 0.00000
Bi1 -0.00077 0.00095 -0.00020
Bi2 -0.00106 0.00284 0.00137
Bi3 0.00104 -0.00097 0.00082
Bi4 0.00096 0.00119 -0.00062

Cl4 moved by -0.00368 -0.01454 0.00003
Al1 0.00463 -0.00066 0.00119
Al2 -0.00019 -0.00018 -0.00018
Al3 0.00004 -0.00008 0.00045
Al4 -0.00890 -0.00797 -0.00054
Al5 -0.00139 0.00086 -0.00038
Al6 0.00003 -0.00141 -0.00105
Al7 0.00077 0.00020 0.00015
Al8 -0.00280 -0.01072 -0.00813
Al9 0.00062 -0.00019 -0.00004
Al10 0.00376 0.00123 -0.00008
Cl1 -0.00210 -0.00106 0.00081
Cl2 0.00058 -0.00174 0.00010
Cl3 -0.00005 -0.00015 -0.00030
Cl4 0.02413 0.04483 0.01839
Cl5 -0.00046 0.00041 0.00029
Cl6 0.00134 -0.00118 -0.00088
Cl7 -0.00027 0.00046 0.00000
Cl8 -0.00003 -0.00059 0.00018
Cl9 0.00051 -0.00109 -0.00003
Cl10 -0.00011 0.00072 0.00094
Cl11 -0.00690 -0.00044 -0.00459
Cl12 0.00335 0.00310 -0.00061
Cl13 -0.00539 0.00267 -0.00685
Cl14 0.00076 -0.00150 -0.00099
Cl15 0.00079 -0.00334 -0.00099
Cl16 -0.00098 0.00001 0.00047
Cl17 -0.00110 0.00105 0.00039
Cl18 0.00072 -0.00045 -0.00012
Cl19 0.00050 -0.00083 0.00860
Cl20 0.00032 -0.00062 -0.00083
Cl21 0.00052 -0.00134 -0.00035
Cl22 -0.00088 0.00103 0.00098
Cl23 -0.01396 -0.00557 0.00136
Cl24 0.00040 -0.00114 -0.00065
Cl25 -0.00072 0.00180 0.00090
Cl26 0.00012 -0.00086 -0.00013
Cl27 0.00131 -0.00096 -0.00083
Cl28 -0.00093 0.00099 0.00037
Cl29 -0.00132 0.00036 0.00056
Cl30 0.00053 -0.00110 -0.00132
Cl31 -0.00216 0.00037 0.00077
Cl32 0.00724 -0.00551 0.00281
Cl33 -0.00247 -0.01272 -0.00792
Cl34 -0.00101 0.00048 0.00047
Cl35 -0.00092 0.00079 0.00042
Cl36 0.00191 -0.00096 -0.00087
Cl37 -0.00034 0.00076 0.00119
Cl38 0.00060 0.00027 -0.00074
Cl39 0.00057 -0.00025 -0.00031
Cl40 -0.00087 0.00086 0.00103
Cl41 -0.00119 0.00138 0.00038
Cl42 0.00011 -0.00099 -0.00091
Bi1 -0.00018 0.00148 -0.00115
Bi2 -0.00009 -0.00250 -0.00039
Bi3 0.00094 0.00069 -0.00028
Bi4 0.00060 0.00132 -0.00076

Cl4 moved by 0.00010 0.00062 0.01499
Al1 -0.00046 0.00001 0.00267
Al2 -0.00091 0.00015 -0.00282
Al3 0.00073 0.00060 -0.00177
Al4 -0.01405 0.00257 0.01556
Al5 -0.00163 -0.00165 0.00221
Al6 -0.00007 -0.00101 -0.00564
Al7 0.00001 -0.00033 -0.00107
Al8 -0.00324 0.01463 0.05996
Al9 0.00018 -0.00011 -0.00256
Al10 -0.00211 -0.00277 0.00303
Cl1 -0.00051 0.00056 -0.00144
Cl2 0.00030 -0.00131 0.00144
Cl3 0.00103 -0.00100 -0.00125
Cl4 0.00935 -0.02453 -0.12613
Cl5 -0.00064 -0.00069 0.00075
Cl6 0.00214 -0.00113 -0.00002
Cl7 -0.00009 0.00048 0.00124
Cl8 0.00058 -0.00068 -0.00147
Cl9 0.00003 -0.00158 0.00061
Cl10 0.00032 0.00084 0.00213
Cl11 0.00838 0.00417 0.00495
Cl12 -0.02206 0.00400 0.01191
Cl13 0.01396 0.00130 0.01601
Cl14 0.00063 -0.00169 0.00030
Cl15 0.00042 0.00100 -0.00017
Cl16 -0.00030 0.00011 0.00043
Cl17 -0.00095 0.00090 0.00089
Cl18 0.00091 -0.00040 0.00106
Cl19 0.00087 -0.00691 0.01773
Cl20 0.00099 0.00049 -0.00242
Cl21 0.00077 -0.00103 -0.00029
Cl22 -0.00113 0.00120 0.00150
Cl23 0.00050 0.00119 -0.00115
Cl24 -0.00021 -0.00098 -0.00126
Cl25 -0.00063 0.00168 0.00158
Cl26 0.00025 -0.00094 0.00090
Cl27 0.00084 -0.00294 -0.00043
Cl28 -0.00102 0.00145 0.00050
Cl29 -0.00170 -0.00023 0.00156
Cl30 0.00043 -0.00115 -0.00109
Cl31 -0.00117 0.00195 -0.00055
Cl32 0.00513 -0.00586 -0.00011
Cl33 0.00250 0.00797 0.00326
Cl34 -0.00046 0.00108 0.00027
Cl35 -0.00075 0.00142 -0.00006
Cl36 0.00177 -0.00081 -0.00116
Cl37 -0.00046 0.00062 0.00199
Cl38 0.00047 -0.00043 0.00154
Cl39 0.00065 -0.00038 0.00016
Cl40 -0.00025 0.00085 0.00213
Cl41 -0.00126 0.00192 0.00037
Cl42 0.00135 -0.00043 -0.00010
Bi1 0.00040 0.00082 -0.00110
Bi2 -0.00225 0.00537 -0.00362
Bi3 0.00099 -0.00087 0.00098
Bi4 0.00144 0.00250 -0.00191

Cl4 moved by -0.00010 -0.00062 -0.01499
Al1 0.00095 0.00003 -0.00054
Al2 0.00044 -0.00013 0.00143
Al3 -0.00101 -0.00110 0.00188
Al4 0.01395 -0.00177 -0.01499
Al5 -0.00091 0.00115 -0.00107
Al6 -0.00034 0.00099 0.00561
Al7 0.00020 0.00011 0.00058
Al8 0.00355 -0.01223 -0.05336
Al9 0.00095 0.00002 0.00221
Al10 0.00265 0.00196 -0.00151
Cl1 -0.00034 0.00099 0.00126
Cl2 0.00082 -0.00193 -0.00110
Cl3 0.00022 -0.00084 0.00070
Cl4 -0.01083 0.02342 0.12027
Cl5 -0.00010 0.00132 -0.00025
Cl6 0.00078 -0.00128 -0.00152
Cl7 -0.00032 0.00029 -0.00058
Cl8 0.00023 -0.00048 0.00040
Cl9 0.00128 -0.00072 -0.00062
Cl10 -0.00102 0.00040 -0.00061
Cl11 -0.00978 -0.00284 -0.00487
Cl12 0.02271 -0.00580 -0.01367
Cl13 -0.01474 0.00094 -0.01620
Cl14 0.00089 -0.00115 -0.00201
Cl15 0.00106 -0.00323 -0.00041
Cl16 -0.00043 0.00016 0.00128
Cl17 -0.00126 0.00095 0.00001
Cl18 0.00056 -0.00062 -0.00098
Cl19 -0.00086 0.00735 -0.01769
Cl20 0.00027 -0.00070 -0.00020
Cl21 0.00061 -0.00114 -0.00043
Cl22 -0.00070 0.00120 0.00094
Cl23 -0.00168 0.00051 0.00160
Cl24 0.00033 -0.00079 -0.00058
Cl25 -0.00082 0.00191 0.00022
Cl26 0.00013 -0.00077 -0.00063
Cl27 0.00162 0.00013 -0.00112
Cl28 -0.00094 0.00086 0.00015
Cl29 -0.00060 0.00164 -0.00111
Cl30 0.00055 -0.00103 -0.00157
Cl31 -0.00143 0.00108 0.00099
Cl32 -0.00379 0.00262 -0.00009
Cl33 -0.00230 -0.00954 -0.00370
Cl34 -0.00081 0.00037 0.00073
Cl35 -0.00093 0.00101 0.00040
Cl36 0.00182 -0.00112 -0.00088
Cl37 -0.00018 0.00109 0.00046
Cl38 0.00037 -0.00075 -0.00181
Cl39 0.00048 -0.00035 -0.00066
Cl40 -0.00138 0.00058 -0.00025
Cl41 -0.00109 0.00114 0.00029
Cl42 0.00031 -0.00102 -0.00081
Bi1 -0.00137 0.00161 -0.00025
Bi2 0.00111 -0.00506 0.00459
Bi3 0.00098 0.00057 -0.00041
Bi4 0.00012 -0.00001 0.00052

Cl5 moved by 0.01500 0.00004 0.00003
Al1 0.00002 -0.00106 0.00126
Al2 -0.00279 -0.00220 -0.00950
Al3 0.00029 -0.00144 0.00284
Al4 0.00088 -0.00199 0.00255
Al5 -0.00373 -0.00112 -0.00175
Al6 -0.00056 -0.00054 0.00087
Al7 -0.00009 0.00014 -0.00132
Al8 0.00057 0.00027 0.00087
Al9 -0.00125 -0.00010 -0.00028
Al10 0.00023 -0.00015 -0.00026
Cl1 -0.00019 0.00066 0.00090
Cl2 0.00189 -0.00334 0.00059
Cl3 0.00086 -0.00011 -0.00056
Cl4 -0.00149 0.00052 -0.00034
Cl5 -0.08305 0.01086 0.01049
Cl6 0.02127 0.00150 0.00944
Cl7 0.00030 0.00034 0.00072
Cl8 0.00044 -0.00043 -0.00076
Cl9 0.00068 -0.00058 -0.00073
Cl10 0.00004 0.00071 0.00076
Cl11 -0.00078 0.00055 0.00007
Cl12 0.00008 -0.00065 -0.00153
Cl13 -0.00118 0.00508 -0.00209
Cl14 0.00152 0.00348 -0.00508
Cl15 0.00133 -0.00047 -0.00017
Cl16 -0.00008 0.00034 0.00096
Cl17 0.00001 0.00190 0.00094
Cl18 0.00120 -0.00048 -0.00034
Cl19 -0.00001 0.00049 -0.00038
Cl20 0.00089 -0.00014 -0.00094
Cl21 0.00054 -0.00139 -0.00014
Cl22 -0.00131 0.00134 0.00052
Cl23 -0.00072 0.00135 -0.00007
Cl24 0.00026 -0.00074 -0.00084
Cl25 -0.00043 0.00187 0.00089
Cl26 0.00039 -0.00136 0.00155
Cl27 -0.00145 -0.00776 0.00010
Cl28 0.00310 0.00689 0.00142
Cl29 -0.00078 0.00100 -0.00017
Cl30 -0.00032 -0.00100 -0.00180
Cl31 -0.00132 0.00160 0.00009
Cl32 -0.00128 -0.00108 -0.00583
Cl33 -0.00017 -0.00103 -0.00018
Cl34 -0.00029 0.00065 0.00071
Cl35 -0.00001 0.00083 0.00059
Cl36 0.00267 -0.00013 0.00090
Cl37 -0.00052 0.00295 0.00003
Cl38 0.00044 -0.00048 -0.00027
Cl39 0.00662 -0.00063 -0.00088
Cl40 -0.00020 0.00133 0.00316
Cl41 -0.00136 0.00129 0.00051
Cl42 0.00110 -0.00080 -0.00031
Bi1 -0.00174 0.00172 -0.00099
Bi2 0.04907 -0.00016 -0.01008
Bi3 0.00175 0.00016 0.00085
Bi4 0.00864 -0.01847 0.00301

Cl5 moved by -0.01500 -0.00004 -0.00003
Al1 0.00053 0.00111 0.00088
Al2 0.00229 0.00226 0.00824
Al3 -0.00059 0.00092 -0.00285
Al4 -0.00106 0.00278 -0.00190
Al5 0.00126 0.00060 0.00286
Al6 0.00017 0.00057 -0.00090
Al7 0.00031 -0.00037 0.00084
Al8 -0.00052 0.00039 0.00022
Al9 0.00241 0.00003 -0.00007
Al10 0.00032 -0.00067 0.00177
Cl1 -0.00066 0.00090 -0.00106
Cl2 -0.00076 0.00005 -0.00021
Cl3 0.00038 -0.00173 0.00000
Cl4 -0.00009 -0.00003 0.00022
Cl5 0.08623 -0.00991 -0.01055
Cl6 -0.01880 -0.00395 -0.01119
Cl7 -0.00071 0.00043 -0.00008
Cl8 0.00036 -0.00074 -0.00031
Cl9 0.00062 -0.00174 0.00075
Cl10 -0.00076 0.00052 0.00076
Cl11 -0.00076 0.00074 -0.00006
Cl12 0.00101 -0.00123 -0.00037
Cl13 0.00076 -0.00285 0.00220
Cl14 0.00000 -0.00653 0.00355
Cl15 0.00014 -0.00172 -0.00040
Cl16 -0.00065 -0.00007 0.00073
Cl17 -0.00223 -0.00008 -0.00004
Cl18 0.00024 -0.00053 0.00043
Cl19 0.00000 0.00020 0.00000
Cl20 0.00036 -0.00006 -0.00169
Cl21 0.00084 -0.00077 -0.00058
Cl22 -0.00050 0.00106 0.00194
Cl23 -0.00060 0.00026 0.00054
Cl24 -0.00014 -0.00103 -0.00099
Cl25 -0.00102 0.00172 0.00090
Cl26 0.00000 -0.00034 -0.00130
Cl27 0.00388 0.00506 -0.00167
Cl28 -0.00494 -0.00438 -0.00075
Cl29 -0.00153 0.00040 0.00062
Cl30 0.00132 -0.00117 -0.00084
Cl31 -0.00129 0.00141 0.00036
Cl32 0.00258 -0.00209 0.00564
Cl33 0.00037 -0.00063 -0.00027
Cl34 -0.00098 0.00080 0.00029
Cl35 -0.00168 0.00161 -0.00025
Cl36 0.00087 -0.00180 -0.00301
Cl37 -0.00012 -0.00126 0.00244
Cl38 0.00041 -0.00071 0.00001
Cl39 -0.00542 -0.00018 0.00026
Cl40 -0.00146 0.00007 -0.00133
Cl41 -0.00099 0.00178 0.00016
Cl42 0.00056 -0.00065 -0.00060
Bi1 0.00079 0.00070 -0.00037
Bi2 -0.05405 0.00032 0.01179
Bi3 0.00020 -0.00046 -0.00032
Bi4 -0.00689 0.02096 -0.00444

Cl5 moved by 0.00368 0.01454 -0.00003
Al1 -0.00011 -0.00152 0.00111
Al2 -0.00151 -0.00109 -0.00549
Al3 -0.00003 0.00121 0.00878
Al4 -0.00047 -0.00138 0.00403
Al5 -0.00485 0.00012 -0.00157
Al6 -0.00219 -0.00178 -0.00057
Al7 0.00006 0.00071 -0.00099
Al8 0.00047 0.00053 0.00185
Al9 0.00058 -0.00179 -0.00099
Al10 0.00015 0.00041 0.00064
Cl1 0.00001 -0.00008 0.00033
Cl2 -0.00088 0.00130 -0.00025
Cl3 0.00115 -0.00010 -0.00072
Cl4 -0.00112 0.00026 -0.00110
Cl5 -0.01082 -0.08383 0.00789
Cl6 0.01274 0.00075 0.00469
Cl7 0.00003 0.00020 0.00116
Cl8 0.00045 -0.00032 -0.00092
Cl9 0.00169 0.00043 -0.00231
Cl10 -0.00030 0.00096 0.00108
Cl11 -0.00085 0.00050 -0.00006
Cl12 0.00043 -0.00076 -0.00174
Cl13 0.00440 0.00468 -0.00347
Cl14 0.00167 0.01570 -0.01663
Cl15 0.00158 -0.00043 -0.00031
Cl16 -0.00032 0.00056 0.00126
Cl17 -0.00085 0.00209 0.00062
Cl18 0.00115 0.00217 0.00282
Cl19 0.00014 0.00081 -0.00084
Cl20 0.00107 -0.00052 -0.00084
Cl21 0.00043 -0.00150 -0.00019
Cl22 -0.00136 0.00123 0.00023
Cl23 -0.00040 0.00180 -0.00037
Cl24 0.00002 -0.00064 -0.00081
Cl25 -0.00067 0.00261 0.00105
Cl26 0.00032 -0.00168 0.00116
Cl27 -0.00556 -0.00626 0.00036
Cl28 0.00447 0.00251 0.00191
Cl29 0.00020 0.00174 -0.00056
Cl30 -0.00092 -0.00140 -0.00281
Cl31 -0.00129 0.00177 -0.00024
Cl32 -0.00029 -0.00148 -0.00379
Cl33 -0.00011 -0.00134 -0.00022
Cl34 -0.00044 0.00052 0.00046
Cl35 -0.00009 0.00147 0.00034
Cl36 0.00433 -0.00094 0.00472
Cl37 -0.00018 0.00207 -0.00176
Cl38 0.00056 -0.00034 -0.00016
Cl39 0.00115 0.00033 0.00064
Cl40 0.00141 0.00114 0.00187
Cl41 -0.00147 0.00109 0.00049
Cl42 0.00105 -0.00088 -0.00042
Bi1 -0.00103 -0.00100 -0.00032
Bi2 -0.00717 0.00782 -0.00256
Bi3 0.00209 0.00045 0.00192
Bi4 0.00150 0.05114 0.00166

Cl5 moved by -0.00368 -0.01454 0.00003
Al1 0.00067 0.00154 0.00103
Al2 0.00105 0.00109 0.00400
Al3 -0.00025 -0.00166 -0.00856
Al4 0.00030 0.00209 -0.00337
Al5 0.00229 -0.00059 0.00270
Al6 0.00175 0.00176 0.00058
Al7 0.00015 -0.00092 0.00048
Al8 -0.00042 0.00012 -0.00073
Al9 0.00052 0.00166 0.00061
Al10 0.00040 -0.00120 0.00089
Cl1 -0.00086 0.00161 -0.00052
Cl2 0.00203 -0.00455 0.00063
Cl3 0.00008 -0.00172 0.00016
Cl4 -0.00046 0.00024 0.00097
Cl5 0.01018 0.08051 -0.00699
Cl6 -0.00965 -0.00315 -0.00614
Cl7 -0.00044 0.00056 -0.00049
Cl8 0.00035 -0.00084 -0.00015
Cl9 -0.00037 -0.00271 0.00227
Cl10 -0.00040 0.00028 0.00045
Cl11 -0.00068 0.00080 0.00006
Cl12 0.00065 -0.00112 -0.00018
Cl13 -0.00505 -0.00249 0.00368
Cl14 -0.00012 -0.01820 0.01461
Cl15 -0.00010 -0.00177 -0.00027
Cl16 -0.00043 -0.00029 0.00044
Cl17 -0.00137 -0.00022 0.00028
Cl18 0.00035 -0.00328 -0.00282
Cl19 -0.00015 -0.00011 0.00045
Cl20 0.00019 0.00030 -0.00178
Cl21 0.00094 -0.00067 -0.00053
Cl22 -0.00046 0.00117 0.00220
Cl23 -0.00091 -0.00017 0.00084
Cl24 0.00010 -0.00112 -0.00102
Cl25 -0.00077 0.00099 0.00076
Cl26 0.00006 -0.00004 -0.00087
Cl27 0.00796 0.00342 -0.00192
Cl28 -0.00630 -0.00012 -0.00125
Cl29 -0.00249 -0.00032 0.00099
Cl30 0.00189 -0.00078 0.00014
Cl31 -0.00133 0.00125 0.00068
Cl32 0.00156 -0.00167 0.00346
Cl33 0.00032 -0.00034 -0.00023
Cl34 -0.00083 0.00092 0.00054
Cl35 -0.00159 0.00096 0.00000
Cl36 -0.00071 -0.00097 -0.00667
Cl37 -0.00045 -0.00035 0.00413
Cl38 0.00029 -0.00084 -0.00010
Cl39 -0.00004 -0.00104 -0.00110
Cl40 -0.00308 0.00030 0.00002
Cl41 -0.00088 0.00196 0.00018
Cl42 0.00062 -0.00057 -0.00049
Bi1 0.00008 0.00341 -0.00103
Bi2 0.00581 -0.00753 0.00354
Bi3 -0.00011 -0.00073 -0.00135
Bi4 0.00008 -0.04487 -0.00324

Cl5 moved by 0.00010 0.00062 0.01499
Al1 0.00045 0.00031 0.00084
Al2 -0.00082 0.00059 0.00083
Al3 -0.00050 0.00155 -0.00037
Al4 -0.00005 0.00131 -0.00038
Al5 -0.00174 -0.00035 0.00075
Al6 -0.00011 0.00028 -0.00040
Al7 0.00007 -0.00007 -0.00049
Al8 -0.00012 0.00033 -0.00016
Al9 0.00066 0.00006 0.00016
Al10 0.00027 -0.00047 0.00026
Cl1 -0.00027 0.00089 0.00029
Cl2 0.00079 -0.00197 0.00003
Cl3 0.00048 -0.00121 -0.00019
Cl4 -0.00068 0.00018 0.00041
Cl5 0.00981 0.00195 -0.01505
Cl6 -0.00145 -0.00164 -0.00199
Cl7 -0.00016 0.00032 0.00064
Cl8 0.00037 -0.00070 -0.00031
Cl9 0.00062 -0.00132 0.00010
Cl10 -0.00045 0.00055 0.00075
Cl11 -0.00076 0.00063 0.00009
Cl12 0.00065 -0.00092 -0.00071
Cl13 -0.00153 -0.00009 0.00045
Cl14 0.00077 -0.00178 -0.00044
Cl15 0.00085 -0.00109 -0.00037
Cl16 -0.00045 0.00004 0.00080
Cl17 -0.00100 0.00099 0.00029
Cl18 0.00047 0.00100 0.00096
Cl19 -0.00001 0.00027 0.00009
Cl20 0.00058 -0.00010 -0.00121
Cl21 0.00078 -0.00102 -0.00036
Cl22 -0.00062 0.00109 0.00192
Cl23 -0.00072 0.00074 0.00032
Cl24 0.00002 -0.00094 -0.00096
Cl25 -0.00075 0.00183 0.00070
Cl26 0.00024 -0.00087 0.00000
Cl27 0.00219 -0.00123 -0.00146
Cl28 -0.00103 0.00148 -0.00023
Cl29 -0.00141 0.00033 0.00041
Cl30 0.00084 -0.00116 -0.00108
Cl31 -0.00132 0.00147 0.00049
Cl32 -0.00208 -0.00228 0.00048
Cl33 0.00013 -0.00081 -0.00020
Cl34 -0.00063 0.00077 0.00074
Cl35 -0.00086 0.00129 0.00009
Cl36 0.00214 0.00187 -0.00195
Cl37 -0.00050 -0.00489 0.00235
Cl38 0.00043 -0.00064 -0.00005
Cl39 -0.00203 0.00017 0.00106
Cl40 0.00191 0.00033 -0.00088
Cl41 -0.00112 0.00151 0.00037
Cl42 0.00083 -0.00069 -0.00030
Bi1 -0.00055 0.00125 -0.00028
Bi2 -0.00444 0.00012 0.00795
Bi3 0.00056 -0.00009 -0.00043
Bi4 0.00119 0.00081 0.00569

Cl5 moved by -0.00010 -0.00062 -0.01499
Al1 0.00011 -0.00027 0.00131
Al2 0.00037 -0.00058 -0.00227
Al3 0.00022 -0.00211 0.00043
Al4 -0.00012 -0.00054 0.00104
Al5 -0.00080 -0.00015 0.00039
Al6 -0.00030 -0.00027 0.00039
Al7 0.00015 -0.00015 -0.00001
Al8 0.00017 0.00032 0.00126
Al9 0.00045 -0.00016 -0.00051
Al10 0.00028 -0.00033 0.00126
Cl1 -0.00057 0.00066 -0.00046
Cl2 0.00031 -0.00127 0.00034
Cl3 0.00075 -0.00062 -0.00037
Cl4 -0.00091 0.00031 -0.00051
Cl5 -0.01095 -0.00094 0.01571
Cl6 0.00445 -0.00075 0.00051
Cl7 -0.00025 0.00044 0.00002
Cl8 0.00043 -0.00046 -0.00076
Cl9 0.00069 -0.00099 -0.00010
Cl10 -0.00026 0.00069 0.00077
Cl11 -0.00077 0.00066 -0.00008
Cl12 0.00043 -0.00097 -0.00120
Cl13 0.00107 0.00239 -0.00038
Cl14 0.00075 -0.00115 -0.00119
Cl15 0.00063 -0.00111 -0.00021
Cl16 -0.00029 0.00023 0.00089
Cl17 -0.00122 0.00086 0.00062
Cl18 0.00100 -0.00206 -0.00089
Cl19 -0.00001 0.00043 -0.00046
Cl20 0.00068 -0.00011 -0.00141
Cl21 0.00060 -0.00115 -0.00036
Cl22 -0.00121 0.00131 0.00052
Cl23 -0.00060 0.00088 0.00015
Cl24 0.00010 -0.00083 -0.00087
Cl25 -0.00069 0.00176 0.00110
Cl26 0.00014 -0.00084 0.00028
Cl27 0.00027 -0.00158 -0.00008
Cl28 -0.00095 0.00083 0.00088
Cl29 -0.00089 0.00109 0.00003
Cl30 0.00014 -0.00101 -0.00158
Cl31 -0.00129 0.00154 -0.00004
Cl32 0.00325 -0.00090 -0.00072
Cl33 0.00007 -0.00086 -0.00026
Cl34 -0.00064 0.00068 0.00025
Cl35 -0.00083 0.00113 0.00025
Cl36 0.00146 -0.00373 -0.00007
Cl37 -0.00012 0.00676 0.00000
Cl38 0.00042 -0.00054 -0.00021
Cl39 0.00324 -0.00093 -0.00159
Cl40 -0.00362 0.00108 0.00274
Cl41 -0.00123 0.00155 0.00030
Cl42 0.00084 -0.00076 -0.00061
Bi1 -0.00040 0.00118 -0.00107
Bi2 0.00366 0.00020 -0.00707
Bi3 0.00142 -0.00020 0.00098
Bi4 0.00039 0.00129 -0.00706

Cl6 moved by 0.01500 0.00004 0.00003
Al1 0.00099 -0.00017 0.00099
Al2 0.01357 -0.00491 -0.02141
Al3 -0.00011 -0.00042 0.00093
Al4 0.00077 0.00176 -0.00235
Al5 -0.00241 0.00004 0.00103
Al6 -0.00142 -0.00017 -0.00024
Al7 0.00058 -0.00047 -0.00248
Al8 -0.00051 0.00023 -0.00041
Al9 -0.00190 -0.00472 0.00007
Al10 0.00005 -0.00048 0.00056
Cl1 -0.00015 0.00058 -0.00064
Cl2 0.00312 0.00271 -0.00093
Cl3 -0.00023 -0.00100 0.00004
Cl4 -0.00037 0.00027 0.00062
Cl5 0.01990 0.00684 -0.00315
Cl6 -0.11162 -0.00106 0.00819
Cl7 -0.00088 0.00049 0.00075
Cl8 0.00029 -0.00052 -0.00044
Cl9 0.00088 -0.00125 -0.00013
Cl10 0.00031 0.00122 0.00122
Cl11 -0.00052 0.00071 0.00007
Cl12 0.00073 -0.00115 -0.00032
Cl13 -0.00063 -0.00284 0.00296
Cl14 0.00088 0.00011 -0.00227
Cl15 0.00088 -0.00109 -0.00049
Cl16 -0.00090 0.00020 0.00080
Cl17 -0.00251 0.00441 0.00211
Cl18 0.00199 0.00001 0.00000
Cl19 0.00015 0.00027 0.00012
Cl20 0.00076 -0.00024 -0.00117
Cl21 0.00031 -0.00147 0.00012
Cl22 -0.00112 0.00120 0.00105
Cl23 -0.00111 0.00056 0.00066
Cl24 -0.00017 -0.00092 -0.00109
Cl25 -0.00067 0.00241 0.00070
Cl26 -0.00119 -0.00166 0.00340
Cl27 0.00124 0.00364 -0.00158
Cl28 0.00653 -0.00435 0.00026
Cl29 -0.00075 0.00082 0.00012
Cl30 0.00017 -0.00095 -0.00131
Cl31 -0.00140 0.00157 0.00035
Cl32 -0.00112 -0.00218 0.00523
Cl33 0.00046 -0.00077 -0.00019
Cl34 -0.00073 0.00075 0.00073
Cl35 -0.00060 0.00131 0.00020
Cl36 0.00274 -0.00084 -0.00066
Cl37 -0.00031 0.00139 0.00061
Cl38 0.00059 -0.00059 0.00016
Cl39 0.01522 0.00613 0.01306
Cl40 0.00653 -0.00199 -0.00909
Cl41 -0.00179 0.00159 0.00058
Cl42 0.00099 -0.00060 0.00004
Bi1 0.00064 -0.00075 0.00029
Bi2 0.05615 0.00394 0.00200
Bi3 0.00169 -0.00015 -0.00007
Bi4 -0.00406 -0.00748 0.00042

Cl6 moved by -0.01500 -0.00004 -0.00003
Al1 -0.00043 0.00022 0.00115
Al2 -0.01427 0.00488 0.01985
Al3 -0.00017 -0.00010 -0.00081
Al4 -0.00093 -0.00098 0.00299
Al5 -0.00014 -0.00055 0.00009
Al6 0.00099 0.00019 0.00023
Al7 -0.00036 0.00024 0.00188
Al8 0.00056 0.00043 0.00150
Al9 0.00293 0.00463 -0.00041
Al10 0.00048 -0.00032 0.00093
Cl1 -0.00071 0.00097 0.00048
Cl2 -0.00208 -0.00607 0.00131
Cl3 0.00145 -0.00084 -0.00060
Cl4 -0.00122 0.00023 -0.00074
Cl5 -0.02021 -0.00614 0.00358
Cl6 0.11082 -0.00167 -0.00996
Cl7 0.00047 0.00028 -0.00006
Cl8 0.00051 -0.00065 -0.00062
Cl9 0.00043 -0.00105 0.00012
Cl10 -0.00100 0.00002 0.00031
Cl11 -0.00101 0.00058 -0.00006
Cl12 0.00035 -0.00073 -0.00158
Cl13 0.00020 0.00508 -0.00285
Cl14 0.00064 -0.00292 0.00053
Cl15 0.00060 -0.00110 -0.00009
Cl16 0.00017 0.00007 0.00089
Cl17 0.00037 -0.00239 -0.00111
Cl18 -0.00052 -0.00103 0.00008
Cl19 -0.00016 0.00043 -0.00050
Cl20 0.00050 0.00003 -0.00144
Cl21 0.00105 -0.00072 -0.00082
Cl22 -0.00071 0.00120 0.00140
Cl23 -0.00021 0.00106 -0.00019
Cl24 0.00029 -0.00085 -0.00075
Cl25 -0.00076 0.00120 0.00109
Cl26 0.00158 -0.00011 -0.00293
Cl27 0.00118 -0.00638 0.00001
Cl28 -0.00857 0.00684 0.00040
Cl29 -0.00154 0.00060 0.00032
Cl30 0.00081 -0.00122 -0.00135
Cl31 -0.00121 0.00145 0.00010
Cl32 0.00235 -0.00100 -0.00544
Cl33 -0.00026 -0.00090 -0.00025
Cl34 -0.00054 0.00070 0.00028
Cl35 -0.00109 0.00112 0.00014
Cl36 0.00086 -0.00109 -0.00137
Cl37 -0.00033 0.00032 0.00182
Cl38 0.00026 -0.00060 -0.00042
Cl39 -0.01429 -0.00698 -0.01389
Cl40 -0.00805 0.00334 0.01071
Cl41 -0.00058 0.00146 0.00010
Cl42 0.00068 -0.00084 -0.00094
Bi1 -0.00161 0.00318 -0.00163
Bi2 -0.05351 -0.00322 -0.00032
Bi3 0.00030 -0.00013 0.00061
Bi4 0.00562 0.00985 -0.00176

Cl6 moved by 0.00368 0.01454 -0.00003
Al1 0.00061 0.00010 0.00109
Al2 0.00252 0.00980 0.00254
Al3 0.00016 -0.00069 0.00041
Al4 0.00007 0.00080 -0.00082
Al5 -0.00160 -0.00026 0.00031
Al6 -0.00093 -0.00030 -0.00025
Al7 -0.00005 0.00122 0.00083
Al8 -0.00012 0.00045 -0.00013
Al9 -0.00372 -0.00166 0.00054
Al10 0.00019 -0.00022 0.00054
Cl1 -0.00043 0.00076 0.00008
Cl2 0.00378 0.00206 -0.00111
Cl3 0.00030 -0.00093 -0.00047
Cl4 -0.00065 0.00022 0.00018
Cl5 0.00714 0.00317 -0.00106
Cl6 -0.02518 -0.03562 -0.01754
Cl7 -0.00043 -0.00049 0.00089
Cl8 0.00034 -0.00054 -0.00040
Cl9 0.00064 -0.00107 -0.00012
Cl10 0.00047 0.00089 0.00115
Cl11 -0.00074 0.00054 0.00008
Cl12 0.00065 -0.00098 -0.00067
Cl13 -0.00069 -0.00219 0.00182
Cl14 0.00075 -0.00056 -0.00159
Cl15 0.00095 -0.00084 -0.00040
Cl16 -0.00051 0.00003 0.00076
Cl17 0.00174 0.01529 0.01051
Cl18 0.00121 -0.00031 -0.00001
Cl19 0.00009 0.00035 0.00012
Cl20 0.00065 -0.00012 -0.00117
Cl21 0.00088 -0.00068 -0.00074
Cl22 -0.00094 0.00130 0.00128
Cl23 -0.00084 0.00065 0.00050
Cl24 0.00000 -0.00093 -0.00107
Cl25 -0.00035 0.00253 0.00030
Cl26 -0.00001 0.00020 -0.00773
Cl27 0.00258 -0.00116 -0.00047
Cl28 -0.00469 0.00553 0.00073
Cl29 -0.00096 0.00093 0.00016
Cl30 0.00026 -0.00075 -0.00091
Cl31 -0.00135 0.00158 0.00040
Cl32 0.00001 -0.00157 0.00114
Cl33 0.00012 -0.00094 -0.00016
Cl34 -0.00061 0.00066 0.00067
Cl35 -0.00085 0.00261 0.00083
Cl36 0.00200 -0.00091 -0.00078
Cl37 -0.00034 0.00114 0.00071
Cl38 0.00051 -0.00064 0.00022
Cl39 0.00785 0.00038 0.00585
Cl40 -0.00388 -0.00190 0.00057
Cl41 -0.00103 0.00148 0.00028
Cl42 0.00067 -0.00081 -0.00057
Bi1 -0.00037 -0.00062 0.00068
Bi2 0.01359 0.00532 0.00195
Bi3 0.00074 -0.00044 -0.00035
Bi4 -0.00018 -0.00186 0.00045

Cl6 moved by -0.00368 -0.01454 0.00003
Al1 -0.00005 -0.00006 0.00105
Al2 -0.00301 -0.00969 -0.00394
Al3 -0.00045 0.00019 -0.00031
Al4 -0.00024 -0.00004 0.00147
Al5 -0.00093 -0.00025 0.00084
Al6 0.00051 0.00031 0.00023
Al7 0.00027 -0.00144 -0.00136
Al8 0.00018 0.00020 0.00123
Al9 0.00485 0.00154 -0.00090
Al10 0.00035 -0.00059 0.00097
Cl1 -0.00042 0.00080 -0.00025
Cl2 -0.00282 -0.00541 0.00150
Cl3 0.00094 -0.00091 -0.00009
Cl4 -0.00094 0.00028 -0.00030
Cl5 -0.00791 -0.00256 0.00158
Cl6 0.02851 0.03362 0.01620
Cl7 0.00002 0.00126 -0.00022
Cl8 0.00046 -0.00063 -0.00066
Cl9 0.00067 -0.00123 0.00011
Cl10 -0.00118 0.00035 0.00037
Cl11 -0.00079 0.00075 -0.00007
Cl12 0.00044 -0.00090 -0.00124
Cl13 0.00028 0.00447 -0.00171
Cl14 0.00077 -0.00230 -0.00013
Cl15 0.00053 -0.00136 -0.00018
Cl16 -0.00023 0.00025 0.00094
Cl17 -0.00397 -0.01381 -0.00990
Cl18 0.00026 -0.00070 0.00010
Cl19 -0.00010 0.00035 -0.00050
Cl20 0.00061 -0.00008 -0.00144
Cl21 0.00050 -0.00150 0.00002
Cl22 -0.00088 0.00111 0.00116
Cl23 -0.00047 0.00097 -0.00003
Cl24 0.00012 -0.00084 -0.00076
Cl25 -0.00110 0.00106 0.00150
Cl26 0.00039 -0.00192 0.00795
Cl27 -0.00003 -0.00164 -0.00107
Cl28 0.00261 -0.00315 -0.00008
Cl29 -0.00133 0.00048 0.00027
Cl30 0.00072 -0.00143 -0.00175
Cl31 -0.00126 0.00144 0.00005
Cl32 0.00126 -0.00159 -0.00145
Cl33 0.00008 -0.00074 -0.00029
Cl34 -0.00066 0.00078 0.00033
Cl35 -0.00084 -0.00013 -0.00046
Cl36 0.00159 -0.00102 -0.00126
Cl37 -0.00030 0.00056 0.00174
Cl38 0.00034 -0.00054 -0.00048
Cl39 -0.00673 -0.00107 -0.00638
Cl40 0.00213 0.00334 0.00135
Cl41 -0.00132 0.00158 0.00039
Cl42 0.00099 -0.00064 -0.00034
Bi1 -0.00059 0.00304 -0.00202
Bi2 -0.01478 -0.00511 -0.00084
Bi3 0.00124 0.00015 0.00091
Bi4 0.00172 0.00439 -0.00182

Cl6 moved by 0.00010 0.00062 0.01499
Al1 0.00074 0.00162 -0.00021
Al2 -0.00422 0.00759 0.04460
Al3 -0.00009 -0.00089 0.00108
Al4 -0.00125 0.00077 -0.00198
Al5 -0.00030 -0.00108 -0.00036
Al6 -0.00075 -0.00045 -0.00056
Al7 0.00037 -0.00120 -0.00622
Al8 -0.00023 0.00040 -0.00135
Al9 -0.00283 -0.00350 0.00270
Al10 -0.00003 -0.00044 -0.00214
Cl1 -0.00086 0.00121 0.00189
Cl2 0.00011 -0.00173 -0.00176
Cl3 0.00095 -0.00241 0.00123
Cl4 -0.00052 0.00029 0.00069
Cl5 0.01012 0.00336 -0.00121
Cl6 0.01005 -0.02187 -0.09072
Cl7 -0.00056 0.00061 0.00196
Cl8 0.00025 -0.00120 0.00048
Cl9 0.00067 -0.00088 -0.00023
Cl10 0.00031 0.00110 0.00112
Cl11 -0.00074 0.00057 0.00039
Cl12 0.00087 -0.00082 -0.00019
Cl13 0.00015 -0.00001 0.00132
Cl14 0.00081 -0.00025 -0.00226
Cl15 0.00070 -0.00085 -0.00031
Cl16 -0.00056 -0.00001 0.00095
Cl17 0.00137 0.01296 0.00553
Cl18 0.00122 0.00000 -0.00034
Cl19 0.00006 0.00032 0.00047
Cl20 0.00056 -0.00005 -0.00045
Cl21 0.00001 -0.00218 0.00104
Cl22 -0.00119 0.00134 0.00126
Cl23 -0.00059 0.00037 0.00062
Cl24 -0.00002 -0.00099 -0.00095
Cl25 -0.00037 0.00267 -0.00044
Cl26 -0.00005 -0.00698 0.01616
Cl27 0.00081 0.00101 -0.00111
Cl28 -0.00144 0.00196 -0.00047
Cl29 -0.00090 0.00090 0.00015
Cl30 0.00017 -0.00079 -0.00097
Cl31 -0.00137 0.00136 0.00107
Cl32 0.00016 -0.00204 -0.00120
Cl33 0.00008 -0.00089 0.00026
Cl34 -0.00041 0.00083 0.00153
Cl35 -0.00118 0.00374 0.00094
Cl36 0.00187 -0.00088 -0.00102
Cl37 -0.00028 0.00111 0.00019
Cl38 0.00051 -0.00044 0.00067
Cl39 0.01459 0.00488 0.00894
Cl40 -0.01862 0.00234 0.00485
Cl41 -0.00204 0.00100 0.00100
Cl42 0.00143 -0.00050 0.00088
Bi1 -0.00040 -0.00073 0.00133
Bi2 -0.00970 0.00166 0.01092
Bi3 0.00226 0.00113 -0.00158
Bi4 0.00031 -0.00308 0.00181

Cl6 moved by -0.00010 -0.00062 -0.01499
Al1 -0.00018 -0.00156 0.00236
Al2 0.00401 -0.00899 -0.05151
Al3 -0.00020 0.00039 -0.00100
Al4 0.00106 0.00000 0.00267
Al5 -0.00221 0.00057 0.00152
Al6 0.00033 0.00046 0.00054
Al7 -0.00015 0.00100 0.00575
Al8 0.00029 0.00025 0.00246
Al9 0.00396 0.00341 -0.00307
Al10 0.00058 -0.00036 0.00366
Cl1 -0.00002 0.00036 -0.00202
Cl2 0.00100 -0.00148 0.00212
Cl3 0.00030 0.00054 -0.00174
Cl4 -0.00107 0.00021 -0.00082
Cl5 -0.01099 -0.00279 0.00177
Cl6 -0.00708 0.02095 0.09517
Cl7 0.00015 0.00015 -0.00129
Cl8 0.00055 0.00004 -0.00155
Cl9 0.00064 -0.00142 0.00022
Cl10 -0.00102 0.00014 0.00040
Cl11 -0.00080 0.00072 -0.00039
Cl12 0.00021 -0.00106 -0.00172
Cl13 -0.00056 0.00235 -0.00126
Cl14 0.00072 -0.00261 0.00056
Cl15 0.00078 -0.00135 -0.00027
Cl16 -0.00018 0.00028 0.00074
Cl17 -0.00359 -0.01128 -0.00465
Cl18 0.00025 -0.00102 0.00043
Cl19 -0.00007 0.00038 -0.00085
Cl20 0.00070 -0.00016 -0.00218
Cl21 0.00138 0.00002 -0.00178
Cl22 -0.00063 0.00106 0.00119
Cl23 -0.00072 0.00125 -0.00016
Cl24 0.00014 -0.00079 -0.00090
Cl25 -0.00108 0.00092 0.00224
Cl26 0.00043 0.00549 -0.01625
Cl27 0.00165 -0.00385 -0.00043
Cl28 -0.00049 0.00030 0.00110
Cl29 -0.00140 0.00051 0.00029
Cl30 0.00082 -0.00138 -0.00168
Cl31 -0.00124 0.00166 -0.00063
Cl32 0.00115 -0.00113 0.00084
Cl33 0.00012 -0.00079 -0.00071
Cl34 -0.00086 0.00061 -0.00054
Cl35 -0.00051 -0.00125 -0.00058
Cl36 0.00171 -0.00105 -0.00103
Cl37 -0.00036 0.00059 0.00227
Cl38 0.00034 -0.00074 -0.00093
Cl39 -0.01376 -0.00569 -0.00959
Cl40 0.01724 -0.00099 -0.00310
Cl41 -0.00030 0.00206 -0.00033
Cl42 0.00023 -0.00094 -0.00180
Bi1 -0.00056 0.00313 -0.00266
Bi2 0.00834 -0.00135 -0.00981
Bi3 -0.00030 -0.00142 0.00213
Bi4 0.00125 0.00565 -0.00321

Cl7 moved by 0.01500 0.00004 0.00003
Al1 0.00035 0.00002 0.00181
Al2 0.00760 -0.00059 -0.00172
Al3 -0.00060 -0.00012 -0.00008
Al4 -0.00023 0.00077 0.00006
Al5 -0.00131 -0.00031 0.00031
Al6 -0.00055 -0.00001 -0.00033
Al7 0.00765 -0.00002 -0.00079
Al8 -0.00029 0.00016 0.00036
Al9 0.00055 -0.00291 0.00006
Al10 0.00044 -0.00152 -0.00182
Cl1 -0.00043 0.00084 -0.00007
Cl2 0.00046 -0.00116 -0.00023
Cl3 0.00060 -0.00090 -0.00038
Cl4 -0.00057 0.00026 0.00005
Cl5 0.00014 0.00042 0.00030
Cl6 0.00078 -0.00127 -0.00112
Cl7 -0.04812 -0.00123 0.00227
Cl8 0.00044 0.00085 -0.00146
Cl9 0.00155 -0.00188 0.00021
Cl10 0.00149 0.00245 0.00066
Cl11 0.00025 0.00112 0.00106
Cl12 0.00097 -0.00102 -0.00106
Cl13 -0.00016 0.00110 0.00013
Cl14 0.00084 -0.00139 -0.00087
Cl15 0.00070 -0.00114 -0.00024
Cl16 -0.00049 0.00013 0.00070
Cl17 -0.00243 0.00197 -0.00048
Cl18 0.00108 -0.00024 0.00022
Cl19 0.00000 0.00035 -0.00011
Cl20 0.00058 -0.00017 -0.00079
Cl21 -0.00003 -0.00134 -0.00022
Cl22 -0.00044 0.00117 0.00133
Cl23 -0.00057 0.00081 0.00021
Cl24 -0.00012 -0.00092 -0.00113
Cl25 -0.00075 0.00187 0.00082
Cl26 -0.00356 -0.00255 -0.00083
Cl27 0.00140 -0.00099 -0.00093
Cl28 -0.00087 0.00115 0.00028
Cl29 -0.00091 0.00071 0.00030
Cl30 0.00081 -0.00101 -0.00092
Cl31 -0.00128 0.00150 -0.00002
Cl32 0.00092 -0.00172 0.00127
Cl33 0.00052 -0.00057 -0.00005
Cl34 -0.00214 0.00078 0.00104
Cl35 -0.00091 0.00133 0.00015
Cl36 0.00191 -0.00096 -0.00102
Cl37 -0.00027 0.00076 0.00118
Cl38 0.00025 -0.00055 -0.00004
Cl39 0.00962 -0.00018 -0.01053
Cl40 0.00713 0.00328 0.01395
Cl41 0.00855 0.01515 -0.00378
Cl42 0.00891 -0.00944 0.00466
Bi1 -0.00020 0.00079 -0.00022
Bi2 -0.00052 -0.00105 -0.00271
Bi3 0.00095 -0.00382 0.00111
Bi4 0.00031 0.00123 -0.00051

Cl7 moved by -0.01500 -0.00004 -0.00003
Al1 0.00021 0.00002 0.00036
Al2 -0.00803 0.00043 0.00002
Al3 0.00030 -0.00038 0.00017
Al4 0.00006 0.00000 0.00061
Al5 -0.00123 -0.00019 0.00084
Al6 0.00012 0.00001 0.00032
Al7 -0.00742 -0.00057 0.00027
Al8 0.00034 0.00049 0.00074
Al9 0.00057 0.00281 -0.00041
Al10 0.00010 0.00072 0.00333
Cl1 -0.00042 0.00071 -0.00011
Cl2 0.00064 -0.00207 0.00060
Cl3 0.00063 -0.00093 -0.00018
Cl4 -0.00101 0.00023 -0.00018
Cl5 -0.00087 0.00019 0.00022
Cl6 0.00213 -0.00114 -0.00044
Cl7 0.04772 0.00224 -0.00149
Cl8 0.00036 -0.00200 0.00038
Cl9 -0.00021 -0.00046 -0.00021
Cl10 -0.00225 -0.00127 0.00088
Cl11 -0.00181 0.00016 -0.00109
Cl12 0.00013 -0.00087 -0.00086
Cl13 -0.00027 0.00121 -0.00005
Cl14 0.00068 -0.00146 -0.00084
Cl15 0.00078 -0.00105 -0.00033
Cl16 -0.00025 0.00014 0.00099
Cl17 0.00022 -0.00008 0.00136
Cl18 0.00039 -0.00077 -0.00013
Cl19 -0.00001 0.00035 -0.00027
Cl20 0.00068 -0.00004 -0.00183
Cl21 0.00140 -0.00085 -0.00049
Cl22 -0.00138 0.00123 0.00112
Cl23 -0.00075 0.00081 0.00026
Cl24 0.00024 -0.00085 -0.00072
Cl25 -0.00069 0.00173 0.00098
Cl26 0.00396 0.00065 0.00098
Cl27 0.00105 -0.00181 -0.00063
Cl28 -0.00109 0.00116 0.00036
Cl29 -0.00138 0.00070 0.00014
Cl30 0.00018 -0.00117 -0.00173
Cl31 -0.00133 0.00151 0.00046
Cl32 0.00035 -0.00145 -0.00154
Cl33 -0.00032 -0.00110 -0.00040
Cl34 0.00086 0.00066 0.00001
Cl35 -0.00078 0.00110 0.00019
Cl36 0.00168 -0.00097 -0.00103
Cl37 -0.00036 0.00095 0.00127
Cl38 0.00060 -0.00063 -0.00022
Cl39 -0.00868 -0.00052 0.01029
Cl40 -0.00865 -0.00181 -0.01182
Cl41 -0.01074 -0.01181 0.00437
Cl42 -0.00739 0.00821 -0.00566
Bi1 -0.00075 0.00164 -0.00112
Bi2 -0.00060 0.00139 0.00372
Bi3 0.00105 0.00353 -0.00056
Bi4 0.00124 0.00127 -0.00087

Cl7 moved by 0.00368 0.01454 -0.00003
Al1 0.00032 -0.00020 0.00149
Al2 0.00069 0.02156 0.02141
Al3 -0.00052 -0.00205 -0.00044
Al4 -0.00031 0.00032 0.00017
Al5 -0.00137 -0.00054 0.00098
Al6 -0.00102 -0.00003 -0.00057
Al7 0.00077 0.05794 -0.00771
Al8 0.00011 0.00121 0.00030
Al9 -0.00365 -0.00135 0.00116
Al10 0.00114 0.00125 0.00280
Cl1 -0.00057 0.00065 -0.00040
Cl2 0.00095 -0.00115 -0.00063
Cl3 0.00069 -0.00092 -0.00041
Cl4 -0.00083 0.00020 0.00006
Cl5 -0.00029 0.00016 0.00022
Cl6 0.00140 -0.00212 -0.00060
Cl7 -0.01320 -0.12772 -0.00817
Cl8 0.00042 0.00247 -0.00049
Cl9 -0.00039 -0.00005 -0.00027
Cl10 0.00347 0.00250 0.00043
Cl11 -0.00018 -0.00014 0.00041
Cl12 0.00050 -0.00092 -0.00090
Cl13 -0.00016 0.00105 -0.00004
Cl14 0.00081 -0.00096 -0.00089
Cl15 0.00092 -0.00079 -0.00046
Cl16 -0.00033 0.00018 0.00043
Cl17 0.00214 0.00873 -0.01240
Cl18 0.00096 -0.00052 -0.00012
Cl19 -0.00001 0.00038 0.00019
Cl20 0.00062 0.00006 -0.00190
Cl21 0.00105 0.00029 -0.00101
Cl22 -0.00050 0.00167 0.00177
Cl23 -0.00061 0.00092 0.00017
Cl24 0.00002 -0.00089 -0.00114
Cl25 -0.00027 0.00296 0.00043
Cl26 -0.00224 0.02203 0.01924
Cl27 0.00138 -0.00158 -0.00066
Cl28 -0.00107 0.00122 0.00043
Cl29 -0.00105 0.00178 0.00008
Cl30 0.00091 -0.00086 -0.00057
Cl31 -0.00128 0.00201 -0.00011
Cl32 0.00063 -0.00175 -0.00038
Cl33 -0.00016 -0.00159 -0.00042
Cl34 -0.00167 0.00191 -0.00579
Cl35 -0.00065 0.00164 -0.00009
Cl36 0.00167 -0.00092 -0.00108
Cl37 -0.00030 0.00106 0.00144
Cl38 0.00041 -0.00099 0.00025
Cl39 0.00324 -0.00275 -0.00269
Cl40 0.00129 -0.00090 0.00372
Cl41 0.01345 0.01663 -0.00513
Cl42 -0.00629 0.00353 -0.00447
Bi1 -0.00089 -0.00014 0.00046
Bi2 -0.00069 0.00083 0.00096
Bi3 -0.00042 -0.00636 0.00167
Bi4 0.00096 0.00105 -0.00069

Cl7 moved by -0.00368 -0.01454 0.00003
Al1 0.00023 0.00024 0.00068
Al2 -0.00127 -0.02172 -0.02260
Al3 0.00024 0.00156 0.00053
Al4 0.00014 0.00043 0.00052
Al5 -0.00117 0.00004 0.00016
Al6 0.00062 0.00003 0.00055
Al7 -0.00081 -0.05329 0.00563
Al8 -0.00004 -0.00056 0.00081
Al9 0.00478 0.00120 -0.00154
Al10 -0.00062 -0.00208 -0.00128
Cl1 -0.00027 0.00090 0.00022
Cl2 0.00015 -0.00207 0.00100
Cl3 0.00054 -0.00091 -0.00016
Cl4 -0.00076 0.00030 -0.00019
Cl5 -0.00045 0.00044 0.00030
Cl6 0.00152 -0.00029 -0.00095
Cl7 0.01301 0.12324 0.00984
Cl8 0.00039 -0.00367 -0.00064
Cl9 0.00173 -0.00226 0.00026
Cl10 -0.00431 -0.00133 0.00113
Cl11 -0.00136 0.00145 -0.00041
Cl12 0.00059 -0.00096 -0.00101
Cl13 -0.00027 0.00126 0.00012
Cl14 0.00072 -0.00189 -0.00082
Cl15 0.00056 -0.00140 -0.00012
Cl16 -0.00041 0.00009 0.00126
Cl17 -0.00436 -0.00691 0.01351
Cl18 0.00051 -0.00048 0.00023
Cl19 0.00000 0.00032 -0.00058
Cl20 0.00064 -0.00027 -0.00072
Cl21 0.00032 -0.00248 0.00030
Cl22 -0.00132 0.00073 0.00068
Cl23 -0.00070 0.00070 0.00029
Cl24 0.00010 -0.00088 -0.00071
Cl25 -0.00118 0.00064 0.00137
Cl26 0.00252 -0.02322 -0.01847
Cl27 0.00108 -0.00124 -0.00089
Cl28 -0.00089 0.00109 0.00022
Cl29 -0.00125 -0.00038 0.00036
Cl30 0.00007 -0.00132 -0.00208
Cl31 -0.00133 0.00100 0.00055
Cl32 0.00063 -0.00141 0.00006
Cl33 0.00037 -0.00008 -0.00003
Cl34 0.00040 -0.00048 0.00680
Cl35 -0.00104 0.00079 0.00043
Cl36 0.00192 -0.00101 -0.00096
Cl37 -0.00034 0.00064 0.00101
Cl38 0.00044 -0.00019 -0.00051
Cl39 -0.00201 0.00205 0.00209
Cl40 -0.00303 0.00226 -0.00197
Cl41 -0.01543 -0.01328 0.00567
Cl42 0.00790 -0.00497 0.00355
Bi1 -0.00006 0.00256 -0.00180
Bi2 -0.00044 -0.00046 0.00013
Bi3 0.00241 0.00607 -0.00111
Bi4 0.00060 0.00147 -0.00069

Cl7 moved by 0.00010 0.00062 0.01499
Al1 0.00015 -0.00009 -0.00085
Al2 -0.00280 0.01305 0.05177
Al3 0.00015 -0.00021 0.00176
Al4 -0.00012 0.00075 -0.00209
Al5 -0.00151 0.00048 -0.00190
Al6 0.00028 -0.00017 0.00200
Al7 0.00019 0.00719 0.01366
Al8 -0.00092 -0.00034 0.00113
Al9 0.00370 0.00333 0.00034
Al10 -0.00494 0.00005 -0.00182
Cl1 0.00007 0.00047 0.00141
Cl2 0.00040 -0.00244 0.00145
Cl3 0.00041 -0.00091 -0.00001
Cl4 -0.00050 0.00051 0.00084
Cl5 0.00003 0.00106 0.00054
Cl6 0.00186 -0.00077 0.00083
Cl7 0.00171 -0.01584 -0.12042
Cl8 0.00038 -0.00035 0.00093
Cl9 0.00068 -0.00120 -0.00028
Cl10 -0.00099 -0.00012 -0.00054
Cl11 0.00185 0.00123 0.00103
Cl12 -0.00005 -0.00094 -0.00009
Cl13 -0.00009 0.00083 0.00114
Cl14 0.00072 -0.00142 -0.00137
Cl15 0.00058 -0.00133 0.00011
Cl16 -0.00035 0.00029 0.00164
Cl17 -0.00395 -0.00889 0.01158
Cl18 0.00024 -0.00106 -0.00079
Cl19 0.00001 0.00066 -0.00076
Cl20 0.00111 -0.00088 -0.00023
Cl21 0.00068 -0.00190 -0.00118
Cl22 -0.00113 0.00090 0.00053
Cl23 -0.00076 0.00081 0.00060
Cl24 0.00033 -0.00066 -0.00005
Cl25 -0.00116 0.00131 0.00156
Cl26 -0.00072 0.01959 0.00450
Cl27 0.00156 -0.00087 -0.00077
Cl28 -0.00083 0.00119 0.00104
Cl29 -0.00131 0.00069 -0.00009
Cl30 0.00026 -0.00133 -0.00233
Cl31 -0.00131 0.00146 0.00064
Cl32 0.00101 -0.00185 0.00255
Cl33 0.00052 -0.00081 -0.00012
Cl34 0.00303 -0.00865 0.01753
Cl35 -0.00117 0.00040 0.00097
Cl36 0.00207 -0.00100 -0.00033
Cl37 -0.00037 0.00108 0.00080
Cl38 0.00047 -0.00026 -0.00100
Cl39 -0.01056 -0.00079 0.00855
Cl40 0.01189 0.00375 0.01579
Cl41 -0.00655 -0.00506 0.00012
Cl42 0.00608 -0.00537 -0.00023
Bi1 -0.00028 0.00263 -0.00362
Bi2 -0.00191 -0.00120 -0.00615
Bi3 0.00157 0.00278 0.00064
Bi4 0.00030 0.00017 -0.00096

Cl7 moved by -0.00010 -0.00062 -0.01499
Al1 0.00041 0.00013 0.00298
Al2 0.00204 -0.01184 -0.04767
Al3 -0.00044 -0.00029 -0.00165
Al4 -0.00004 0.00002 0.00276
Al5 -0.00102 -0.00099 0.00304
Al6 -0.00070 0.00019 -0.00201
Al7 0.00003 -0.00720 -0.01421
Al8 0.00098 0.00099 -0.00004
Al9 -0.00256 -0.00341 -0.00069
Al10 0.00552 -0.00087 0.00329
Cl1 -0.00092 0.00108 -0.00159
Cl2 0.00070 -0.00079 -0.00108
Cl3 0.00082 -0.00092 -0.00055
Cl4 -0.00108 -0.00002 -0.00096
Cl5 -0.00077 -0.00044 -0.00001
Cl6 0.00106 -0.00164 -0.00239
Cl7 -0.00179 0.01500 0.11550
Cl8 0.00042 -0.00086 -0.00199
Cl9 0.00063 -0.00110 0.00027
Cl10 0.00029 0.00137 0.00206
Cl11 -0.00344 0.00006 -0.00106
Cl12 0.00115 -0.00095 -0.00183
Cl13 -0.00034 0.00147 -0.00106
Cl14 0.00081 -0.00143 -0.00035
Cl15 0.00090 -0.00087 -0.00069
Cl16 -0.00039 -0.00002 0.00006
Cl17 0.00169 0.01050 -0.01042
Cl18 0.00123 0.00004 0.00087
Cl19 -0.00002 0.00003 0.00038
Cl20 0.00014 0.00067 -0.00238
Cl21 0.00069 -0.00028 0.00046
Cl22 -0.00069 0.00149 0.00192
Cl23 -0.00056 0.00081 -0.00014
Cl24 -0.00021 -0.00111 -0.00178
Cl25 -0.00029 0.00227 0.00024
Cl26 0.00109 -0.02108 -0.00429
Cl27 0.00090 -0.00193 -0.00078
Cl28 -0.00113 0.00111 -0.00040
Cl29 -0.00099 0.00072 0.00053
Cl30 0.00072 -0.00085 -0.00034
Cl31 -0.00130 0.00155 -0.00018
Cl32 0.00026 -0.00131 -0.00283
Cl33 -0.00031 -0.00086 -0.00033
Cl34 -0.00435 0.01041 -0.01699
Cl35 -0.00052 0.00204 -0.00064
Cl36 0.00152 -0.00093 -0.00171
Cl37 -0.00027 0.00063 0.00164
Cl38 0.00038 -0.00092 0.00073
Cl39 0.01146 0.00007 -0.00892
Cl40 -0.01323 -0.00227 -0.01367
Cl41 0.00410 0.00800 0.00062
Cl42 -0.00435 0.00387 -0.00060
Bi1 -0.00068 -0.00021 0.00227
Bi2 0.00079 0.00154 0.00713
Bi3 0.00041 -0.00301 -0.00010
Bi4 0.00125 0.00233 -0.00041

Cl8 moved by 0.01500 0.00004 0.00003
Al1 0.00919 -0.00051 -0.00132
Al2 -0.00007 0.00006 -0.00048
Al3 -0.00009 -0.00040 -0.00044
Al4 -0.00055 -0.00287 0.00089
Al5 -0.00169 -0.00034 0.00073
Al6 -0.00067 0.00005 -0.00022
Al7 -0.00012 -0.00046 -0.00041
Al8 -0.00067 0.00030 0.00011
Al9 0.00059 0.00043 -0.00028
Al10 0.00024 -0.00018 0.00061
Cl1 -0.00036 0.00082 -0.00009
Cl2 0.00057 -0.00162 0.00049
Cl3 -0.00059 0.00107 -0.00266
Cl4 -0.00033 0.00057 0.00010
Cl5 -0.00033 0.00035 0.00023
Cl6 0.00135 -0.00123 -0.00092
Cl7 -0.00016 0.00040 0.00031
Cl8 -0.03093 0.00341 0.00252
Cl9 0.00144 -0.00101 0.00058
Cl10 0.00031 0.00037 0.00017
Cl11 0.00084 -0.00105 0.00038
Cl12 0.00197 0.00012 -0.00079
Cl13 -0.00032 0.00169 -0.00056
Cl14 0.00076 -0.00140 -0.00091
Cl15 0.00136 -0.00085 -0.00026
Cl16 -0.00110 -0.00003 0.00052
Cl17 -0.00121 0.00082 0.00047
Cl18 0.00101 -0.00055 0.00008
Cl19 -0.00016 0.00028 -0.00002
Cl20 0.00063 -0.00013 -0.00135
Cl21 -0.00135 -0.00015 -0.00045
Cl22 -0.00134 -0.00152 0.00233
Cl23 0.01041 0.00103 -0.01064
Cl24 0.00741 0.00216 0.01335
Cl25 -0.00054 0.00148 0.00208
Cl26 0.00019 -0.00077 -0.00001
Cl27 0.00118 -0.00107 -0.00082
Cl28 -0.00090 0.00116 0.00031
Cl29 -0.00110 0.00072 0.00017
Cl30 0.00039 -0.00121 -0.00129
Cl31 -0.00341 -0.00009 0.00007
Cl32 0.00066 -0.00146 -0.00029
Cl33 0.00043 -0.00088 -0.00017
Cl34 -0.00056 0.00078 0.00064
Cl35 -0.00065 0.00151 -0.00005
Cl36 0.00188 -0.00094 -0.00111
Cl37 -0.00036 0.00087 0.00131
Cl38 0.00047 -0.00063 0.00000
Cl39 0.00053 -0.00047 -0.00023
Cl40 -0.00093 0.00067 0.00077
Cl41 -0.00060 0.00203 0.00020
Cl42 0.00106 -0.00069 -0.00038
Bi1 -0.00033 -0.00039 -0.00387
Bi2 -0.00040 -0.00050 0.00112
Bi3 0.00621 -0.00092 0.00004
Bi4 0.00071 0.00119 -0.00051

Cl8 moved by -0.01500 -0.00004 -0.00003
Al1 -0.00872 0.00066 0.00366
Al2 -0.00041 -0.00004 -0.00092
Al3 -0.00020 -0.00011 0.00054
Al4 0.00039 0.00362 -0.00024
Al5 -0.00085 -0.00016 0.00041
Al6 0.00026 -0.00004 0.00022
Al7 0.00028 0.00025 -0.00009
Al8 0.00073 0.00036 0.00099
Al9 0.00053 -0.00053 -0.00009
Al10 0.00031 -0.00063 0.00092
Cl1 -0.00049 0.00073 -0.00009
Cl2 0.00053 -0.00161 -0.00012
Cl3 0.00180 -0.00295 0.00216
Cl4 -0.00126 -0.00007 -0.00022
Cl5 -0.00041 0.00027 0.00029
Cl6 0.00157 -0.00117 -0.00062
Cl7 -0.00024 0.00038 0.00035
Cl8 0.03171 -0.00515 -0.00335
Cl9 -0.00011 -0.00129 -0.00057
Cl10 -0.00103 0.00087 0.00138
Cl11 -0.00242 0.00242 -0.00039
Cl12 -0.00085 -0.00196 -0.00113
Cl13 -0.00011 0.00062 0.00065
Cl14 0.00076 -0.00145 -0.00081
Cl15 0.00012 -0.00134 -0.00031
Cl16 0.00037 0.00031 0.00119
Cl17 -0.00100 0.00104 0.00043
Cl18 0.00045 -0.00046 0.00001
Cl19 0.00014 0.00041 -0.00036
Cl20 0.00062 -0.00008 -0.00127
Cl21 0.00273 -0.00208 -0.00025
Cl22 -0.00044 0.00384 0.00016
Cl23 -0.01149 0.00055 0.01083
Cl24 -0.00737 -0.00398 -0.01544
Cl25 -0.00091 0.00212 -0.00029
Cl26 0.00019 -0.00094 0.00028
Cl27 0.00128 -0.00173 -0.00073
Cl28 -0.00106 0.00114 0.00034
Cl29 -0.00120 0.00070 0.00027
Cl30 0.00059 -0.00099 -0.00138
Cl31 0.00078 0.00319 0.00040
Cl32 0.00060 -0.00171 0.00001
Cl33 -0.00023 -0.00079 -0.00028
Cl34 -0.00070 0.00066 0.00036
Cl35 -0.00104 0.00092 0.00039
Cl36 0.00171 -0.00099 -0.00093
Cl37 -0.00028 0.00083 0.00115
Cl38 0.00038 -0.00055 -0.00026
Cl39 0.00059 -0.00026 -0.00026
Cl40 -0.00070 0.00076 0.00111
Cl41 -0.00169 0.00114 0.00044
Cl42 0.00060 -0.00075 -0.00053
Bi1 -0.00063 0.00282 0.00253
Bi2 -0.00074 0.00085 -0.00012
Bi3 -0.00431 0.00107 0.00050
Bi4 0.00084 0.00131 -0.00087

Cl8 moved by 0.00368 0.01454 -0.00003
Al1 0.00030 0.02024 0.02427
Al2 -0.00061 -0.00077 0.00029
Al3 0.00054 0.00149 0.00167
Al4 -0.00456 -0.00137 0.00116
Al5 -0.00108 -0.00020 0.00046
Al6 0.00004 0.00038 -0.00022
Al7 -0.00758 -0.00166 -0.00032
Al8 0.00006 -0.00006 -0.00042
Al9 0.00025 -0.00042 -0.00048
Al10 -0.00051 -0.00232 0.00021
Cl1 -0.00035 0.00127 0.00000
Cl2 0.00059 -0.00166 0.00003
Cl3 0.00486 0.00739 -0.01406
Cl4 -0.00067 0.00032 -0.00012
Cl5 -0.00021 0.00054 0.00013
Cl6 0.00149 -0.00118 -0.00141
Cl7 0.00117 0.00312 0.00048
Cl8 -0.00307 -0.10129 -0.00649
Cl9 0.00120 -0.00186 0.00017
Cl10 -0.00057 0.00075 0.00096
Cl11 -0.00267 0.00265 -0.00025
Cl12 0.00312 0.00013 -0.00051
Cl13 0.00019 0.00157 -0.00096
Cl14 0.00065 -0.00155 -0.00120
Cl15 0.00067 -0.00143 -0.00029
Cl16 -0.00055 -0.00076 0.00080
Cl17 -0.00092 0.00098 0.00029
Cl18 0.00061 -0.00049 0.00020
Cl19 -0.00010 0.00015 0.00026
Cl20 0.00065 -0.00004 -0.00096
Cl21 0.00306 -0.00177 -0.00023
Cl22 -0.00562 -0.00070 -0.00021
Cl23 0.00246 -0.00119 -0.00219
Cl24 0.00233 -0.00260 0.00260
Cl25 -0.00074 0.00171 0.00051
Cl26 0.00076 -0.00005 -0.00079
Cl27 0.00135 -0.00109 -0.00092
Cl28 -0.00106 0.00113 0.00020
Cl29 -0.00142 -0.00003 0.00007
Cl30 -0.00009 -0.00403 -0.00310
Cl31 -0.00246 0.01043 0.00837
Cl32 0.00115 -0.00044 -0.00080
Cl33 -0.00032 0.00037 -0.00027
Cl34 0.00059 0.00101 0.00160
Cl35 -0.00071 0.00098 0.00025
Cl36 0.00150 -0.00101 -0.00121
Cl37 -0.00039 0.00082 0.00053
Cl38 0.00035 -0.00017 0.00033
Cl39 0.00074 -0.00007 -0.00039
Cl40 -0.00086 0.00064 0.00010
Cl41 0.00689 0.01737 -0.00410
Cl42 0.00122 -0.00030 -0.00001
Bi1 -0.00036 0.00182 0.00021
Bi2 -0.00074 -0.00093 0.00262
Bi3 -0.00132 0.05298 -0.00706
Bi4 0.00071 0.00115 0.00024

Cl8 moved by -0.00368 -0.01454 0.00003
Al1 0.00037 -0.02000 -0.02248
Al2 0.00014 0.00080 -0.00172
Al3 -0.00082 -0.00199 -0.00158
Al4 0.00440 0.00221 -0.00048
Al5 -0.00147 -0.00032 0.00069
Al6 -0.00046 -0.00036 0.00021
Al7 0.00790 0.00141 -0.00017
Al8 -0.00001 0.00074 0.00154
Al9 0.00088 0.00034 0.00009
Al10 0.00106 0.00149 0.00133
Cl1 -0.00050 0.00028 -0.00019
Cl2 0.00051 -0.00157 0.00036
Cl3 -0.00361 -0.00919 0.01328
Cl4 -0.00092 0.00016 -0.00002
Cl5 -0.00053 0.00008 0.00039
Cl6 0.00143 -0.00122 -0.00013
Cl7 -0.00160 -0.00232 0.00025
Cl8 0.00346 0.10346 0.00468
Cl9 0.00012 -0.00045 -0.00018
Cl10 -0.00014 0.00048 0.00057
Cl11 0.00109 -0.00135 0.00026
Cl12 -0.00195 -0.00198 -0.00143
Cl13 -0.00061 0.00072 0.00105
Cl14 0.00087 -0.00130 -0.00051
Cl15 0.00082 -0.00075 -0.00028
Cl16 -0.00018 0.00103 0.00091
Cl17 -0.00130 0.00086 0.00063
Cl18 0.00087 -0.00053 -0.00010
Cl19 0.00009 0.00053 -0.00065
Cl20 0.00061 -0.00016 -0.00167
Cl21 -0.00170 -0.00039 -0.00049
Cl22 0.00387 0.00314 0.00266
Cl23 -0.00393 0.00276 0.00277
Cl24 -0.00210 0.00091 -0.00427
Cl25 -0.00070 0.00187 0.00133
Cl26 -0.00039 -0.00165 0.00107
Cl27 0.00110 -0.00171 -0.00063
Cl28 -0.00089 0.00118 0.00045
Cl29 -0.00087 0.00144 0.00037
Cl30 0.00107 0.00189 0.00045
Cl31 -0.00009 -0.00765 -0.00817
Cl32 0.00011 -0.00273 0.00051
Cl33 0.00052 -0.00203 -0.00019
Cl34 -0.00188 0.00043 -0.00062
Cl35 -0.00097 0.00147 0.00009
Cl36 0.00209 -0.00092 -0.00083
Cl37 -0.00025 0.00089 0.00193
Cl38 0.00050 -0.00103 -0.00059
Cl39 0.00037 -0.00067 -0.00010
Cl40 -0.00078 0.00079 0.00179
Cl41 -0.00938 -0.01460 0.00484
Cl42 0.00043 -0.00114 -0.00090
Bi1 -0.00060 0.00056 -0.00166
Bi2 -0.00041 0.00129 -0.00163
Bi3 0.00355 -0.05653 0.00885
Bi4 0.00085 0.00135 -0.00164

Cl8 moved by 0.00010 0.00062 0.01499
Al1 -0.00350 0.00877 0.03938
Al2 -0.00021 0.00038 -0.00330
Al3 -0.00239 -0.00005 -0.00274
Al4 0.00391 0.00407 0.00104
Al5 -0.00177 -0.00142 0.00102
Al6 -0.00056 -0.00034 0.00048
Al7 0.00465 0.00047 0.00051
Al8 0.00052 0.00054 0.00276
Al9 0.00043 0.00060 -0.00324
Al10 0.00068 -0.00053 0.00256
Cl1 -0.00041 0.00079 -0.00067
Cl2 0.00063 -0.00190 0.00162
Cl3 -0.00386 -0.01225 0.01297
Cl4 -0.00126 -0.00035 -0.00097
Cl5 -0.00059 -0.00003 0.00050
Cl6 0.00155 -0.00109 0.00021
Cl7 -0.00106 0.00084 0.00179
Cl8 0.00325 -0.01113 -0.09237
Cl9 0.00240 -0.00078 0.00068
Cl10 -0.00158 0.00082 0.00248
Cl11 -0.00054 0.00031 -0.00025
Cl12 -0.00016 -0.00168 -0.00244
Cl13 -0.00045 0.00048 0.00134
Cl14 0.00091 -0.00163 0.00042
Cl15 0.00129 -0.00021 -0.00002
Cl16 -0.00022 0.00103 0.00226
Cl17 -0.00131 0.00077 0.00081
Cl18 0.00084 -0.00026 0.00111
Cl19 0.00002 0.00057 -0.00111
Cl20 0.00070 0.00022 -0.00212
Cl21 -0.00059 -0.00133 -0.00011
Cl22 0.00225 0.00110 0.00212
Cl23 -0.01242 0.00029 0.00791
Cl24 0.01374 0.00350 0.01726
Cl25 -0.00038 0.00112 0.00372
Cl26 -0.00016 -0.00093 0.00128
Cl27 0.00095 -0.00166 -0.00036
Cl28 -0.00075 0.00137 0.00094
Cl29 -0.00087 0.00073 0.00049
Cl30 0.00159 -0.00362 0.00043
Cl31 -0.00178 0.01730 0.00048
Cl32 0.00002 -0.00225 0.00066
Cl33 0.00010 -0.00100 -0.00050
Cl34 -0.00139 0.00038 -0.00075
Cl35 -0.00044 0.00173 -0.00005
Cl36 0.00193 -0.00075 -0.00025
Cl37 -0.00006 0.00047 0.00264
Cl38 0.00039 -0.00054 -0.00072
Cl39 0.00040 -0.00046 0.00029
Cl40 -0.00049 0.00096 0.00227
Cl41 -0.00588 -0.00807 0.00345
Cl42 0.00044 -0.00099 -0.00111
Bi1 -0.00117 -0.00101 -0.00807
Bi2 -0.00064 0.00116 -0.00282
Bi3 0.00262 0.00379 0.00991
Bi4 0.00069 0.00170 -0.00383

Cl8 moved by -0.00010 -0.00062 -0.01499
Al1 0.00467 -0.00997 -0.04235
Al2 -0.00027 -0.00036 0.00192
Al3 0.00207 -0.00045 0.00286
Al4 -0.00409 -0.00331 -0.00039
Al5 -0.00077 0.00093 0.00011
Al6 0.00014 0.00035 -0.00047
Al7 -0.00449 -0.00069 -0.00100
Al8 -0.00047 0.00010 -0.00165
Al9 0.00069 -0.00071 0.00288
Al10 -0.00014 -0.00026 -0.00105
Cl1 -0.00044 0.00076 0.00049
Cl2 0.00047 -0.00132 -0.00125
Cl3 0.00517 0.01071 -0.01383
Cl4 -0.00032 0.00086 0.00085
Cl5 -0.00015 0.00064 0.00002
Cl6 0.00137 -0.00132 -0.00176
Cl7 0.00067 -0.00002 -0.00113
Cl8 -0.00299 0.01114 0.09692
Cl9 -0.00104 -0.00152 -0.00068
Cl10 0.00083 0.00042 -0.00093
Cl11 -0.00098 0.00097 0.00027
Cl12 0.00123 -0.00020 0.00054
Cl13 0.00002 0.00182 -0.00125
Cl14 0.00062 -0.00122 -0.00213
Cl15 0.00018 -0.00199 -0.00056
Cl16 -0.00051 -0.00076 -0.00057
Cl17 -0.00090 0.00109 0.00009
Cl18 0.00062 -0.00075 -0.00102
Cl19 -0.00003 0.00012 0.00073
Cl20 0.00056 -0.00043 -0.00049
Cl21 0.00199 -0.00086 -0.00061
Cl22 -0.00409 0.00128 0.00031
Cl23 0.01130 0.00131 -0.00752
Cl24 -0.01397 -0.00535 -0.01942
Cl25 -0.00106 0.00248 -0.00194
Cl26 0.00055 -0.00078 -0.00102
Cl27 0.00150 -0.00116 -0.00119
Cl28 -0.00121 0.00094 -0.00029
Cl29 -0.00143 0.00068 -0.00006
Cl30 -0.00057 0.00131 -0.00298
Cl31 -0.00082 -0.01445 -0.00008
Cl32 0.00125 -0.00091 -0.00095
Cl33 0.00011 -0.00067 0.00005
Cl34 0.00013 0.00107 0.00175
Cl35 -0.00124 0.00070 0.00039
Cl36 0.00166 -0.00118 -0.00179
Cl37 -0.00057 0.00124 -0.00020
Cl38 0.00046 -0.00064 0.00045
Cl39 0.00072 -0.00027 -0.00079
Cl40 -0.00115 0.00047 -0.00040
Cl41 0.00359 0.01124 -0.00280
Cl42 0.00122 -0.00046 0.00019
Bi1 0.00021 0.00345 0.00676
Bi2 -0.00050 -0.00081 0.00384
Bi3 -0.00066 -0.00405 -0.00931
Bi4 0.00086 0.00082 0.00245

Cl9 moved by 0.01500 0.00004 0.00003
Al1 0.00017 0.00050 -0.00031
Al2 -0.00156 0.00113 -0.00046
Al3 0.01571 -0.01493 0.00519
Al4 0.00068 0.00042 0.00045
Al5 -0.00105 -0.00033 0.00074
Al6 0.05490 -0.00327 0.00185
Al7 -0.00089 0.00065 -0.00040
Al8 0.00132 -0.00268 0.00395
Al9 -0.00490 0.00010 -0.00086
Al10 -0.00014 -0.00120 0.00115
Cl1 -0.00040 0.00093 -0.00028
Cl2 0.00154 -0.00197 0.00118
Cl3 0.00056 -0.00107 -0.00017
Cl4 -0.00146 0.00057 -0.00070
Cl5 -0.00034 0.00137 0.00018
Cl6 0.00168 -0.00127 -0.00075
Cl7 0.00066 -0.00091 0.00040
Cl8 0.00116 -0.00023 0.00115
Cl9 -0.11967 0.01300 -0.00334
Cl10 0.00168 0.00078 0.00122
Cl11 -0.00023 0.00136 -0.00038
Cl12 -0.00067 -0.00077 -0.00114
Cl13 -0.00033 0.00134 -0.00013
Cl14 -0.00129 0.00140 -0.00459
Cl15 0.00072 -0.00121 -0.00029
Cl16 -0.00005 0.00001 0.00094
Cl17 0.00049 0.00084 0.00050
Cl18 0.01205 0.00205 0.00830
Cl19 0.00924 0.00086 -0.01130
Cl20 0.00065 -0.00002 -0.00131
Cl21 0.00195 -0.00084 -0.00047
Cl22 -0.00208 0.00503 0.00350
Cl23 -0.00096 0.00055 0.00033
Cl24 0.00065 -0.00087 -0.00046
Cl25 -0.00021 0.00134 0.00141
Cl26 0.00040 -0.00118 0.00000
Cl27 0.00131 -0.00126 -0.00094
Cl28 -0.00131 0.00121 0.00027
Cl29 0.01339 -0.02147 0.00617
Cl30 0.01247 0.01081 -0.00213
Cl31 -0.00135 0.00130 0.00161
Cl32 0.00050 -0.00148 -0.00046
Cl33 0.00008 -0.00018 -0.00078
Cl34 -0.00025 0.00079 0.00061
Cl35 -0.00082 0.00102 0.00021
Cl36 0.00152 -0.00099 -0.00123
Cl37 -0.00133 0.00113 0.00126
Cl38 0.00681 0.00891 -0.00427
Cl39 0.00169 -0.00007 -0.00026
Cl40 -0.00084 -0.00033 -0.00013
Cl41 -0.00062 0.00217 0.00026
Cl42 0.00131 -0.00070 -0.00049
Bi1 -0.00107 0.00196 -0.00155
Bi2 -0.00039 -0.00019 0.00146
Bi3 -0.00237 -0.00292 -0.00476
Bi4 0.00132 -0.00120 0.00008

Cl9 moved by -0.01500 -0.00004 -0.00003
Al1 0.00038 -0.00045 0.00247
Al2 0.00110 -0.00112 -0.00094
Al3 -0.01610 0.01451 -0.00512
Al4 -0.00084 0.00035 0.00023
Al5 -0.00148 -0.00017 0.00041
Al6 -0.04957 0.00352 -0.00185
Al7 0.00111 -0.00088 -0.00009
Al8 -0.00127 0.00331 -0.00285
Al9 0.00603 -0.00019 0.00051
Al10 0.00069 0.00039 0.00037
Cl1 -0.00045 0.00062 0.00009
Cl2 -0.00044 -0.00127 -0.00080
Cl3 0.00067 -0.00076 -0.00039
Cl4 -0.00012 -0.00007 0.00057
Cl5 -0.00039 -0.00073 0.00033
Cl6 0.00124 -0.00113 -0.00078
Cl7 -0.00110 0.00172 0.00026
Cl8 -0.00038 -0.00096 -0.00226
Cl9 0.11499 -0.01533 0.00332
Cl10 -0.00239 0.00045 0.00030
Cl11 -0.00131 -0.00006 0.00039
Cl12 0.00175 -0.00113 -0.00076
Cl13 -0.00010 0.00096 0.00021
Cl14 0.00283 -0.00413 0.00268
Cl15 0.00076 -0.00098 -0.00029
Cl16 -0.00068 0.00026 0.00075
Cl17 -0.00274 0.00102 0.00043
Cl18 -0.01041 -0.00300 -0.00801
Cl19 -0.00908 -0.00019 0.01068
Cl20 0.00061 -0.00019 -0.00131
Cl21 -0.00057 -0.00132 -0.00025
Cl22 0.00033 -0.00248 -0.00097
Cl23 -0.00035 0.00106 0.00014
Cl24 -0.00053 -0.00091 -0.00139
Cl25 -0.00123 0.00225 0.00039
Cl26 -0.00002 -0.00053 0.00028
Cl27 0.00115 -0.00154 -0.00061
Cl28 -0.00066 0.00110 0.00037
Cl29 -0.01548 0.02243 -0.00561
Cl30 -0.01169 -0.01325 -0.00046
Cl31 -0.00126 0.00172 -0.00117
Cl32 0.00077 -0.00168 0.00017
Cl33 0.00013 -0.00149 0.00033
Cl34 -0.00103 0.00066 0.00039
Cl35 -0.00087 0.00141 0.00012
Cl36 0.00207 -0.00095 -0.00082
Cl37 0.00070 0.00059 0.00119
Cl38 -0.00587 -0.00995 0.00396
Cl39 -0.00057 -0.00067 -0.00024
Cl40 -0.00079 0.00174 0.00201
Cl41 -0.00173 0.00090 0.00041
Cl42 0.00035 -0.00075 -0.00042
Bi1 0.00012 0.00047 0.00020
Bi2 -0.00077 0.00053 -0.00046
Bi3 0.00428 0.00264 0.00534
Bi4 0.00023 0.00364 -0.00143

Cl9 moved by 0.00368 0.01454 -0.00003
Al1 0.00043 0.00116 0.00078
Al2 0.00026 -0.00031 -0.00072
Al3 0.00011 0.04656 -0.01177
Al4 0.00052 0.00145 0.00223
Al5 -0.00089 -0.00047 0.00090
Al6 -0.00182 0.01387 -0.00160
Al7 -0.00032 -0.00171 -0.00026
Al8 -0.00104 -0.00028 0.00636
Al9 -0.00312 0.00105 -0.00036
Al10 -0.00036 -0.00180 0.00100
Cl1 -0.00040 0.00114 -0.00038
Cl2 0.00126 -0.00211 0.00116
Cl3 0.00035 -0.00126 -0.00033
Cl4 -0.00073 0.00021 -0.00063
Cl5 0.00020 0.00200 0.00002
Cl6 0.00141 -0.00112 -0.00050
Cl7 -0.00068 0.00134 0.00026
Cl8 0.00072 -0.00123 0.00026
Cl9 -0.01432 -0.11440 0.02295
Cl10 0.00064 -0.00022 0.00088
Cl11 -0.00001 0.00118 -0.00060
Cl12 0.00032 -0.00026 -0.00480
Cl13 -0.00023 0.00119 -0.00018
Cl14 0.00091 0.00464 -0.01383
Cl15 0.00065 -0.00126 -0.00032
Cl16 -0.00017 -0.00009 0.00074
Cl17 -0.00083 0.00061 0.00054
Cl18 0.00936 -0.00043 0.00533
Cl19 0.00243 -0.00186 -0.00329
Cl20 0.00063 0.00023 -0.00125
Cl21 0.00173 -0.00022 -0.00043
Cl22 0.00243 0.01681 0.01080
Cl23 -0.00101 0.00026 0.00018
Cl24 0.00030 -0.00111 -0.00098
Cl25 -0.00044 0.00080 0.00078
Cl26 0.00020 -0.00011 -0.00005
Cl27 0.00172 -0.00078 -0.00097
Cl28 -0.00127 0.00117 -0.00003
Cl29 -0.01791 0.00806 -0.00254
Cl30 0.01137 0.00710 -0.00217
Cl31 -0.00129 0.00101 0.00144
Cl32 0.00058 -0.00127 -0.00033
Cl33 0.00051 0.00054 -0.00110
Cl34 -0.00049 0.00099 0.00063
Cl35 -0.00094 0.00112 0.00019
Cl36 0.00148 -0.00099 -0.00160
Cl37 -0.00043 0.00221 0.00022
Cl38 0.01424 0.01315 -0.00762
Cl39 0.00128 -0.00006 -0.00030
Cl40 -0.00194 0.00418 0.00427
Cl41 -0.00084 0.00220 0.00024
Cl42 0.00118 -0.00039 -0.00028
Bi1 -0.00076 0.00216 -0.00062
Bi2 -0.00147 -0.00081 -0.00062
Bi3 -0.00399 -0.00094 -0.00353
Bi4 0.00048 -0.00290 0.00184

Cl9 moved by -0.00368 -0.01454 0.00003
Al1 0.00012 -0.00112 0.00137
Al2 -0.00073 0.00034 -0.00066
Al3 -0.00046 -0.05200 0.01362
Al4 -0.00069 -0.00067 -0.00156
Al5 -0.00165 -0.00003 0.00025
Al6 0.00174 -0.01387 0.00159
Al7 0.00054 0.00149 -0.00025
Al8 0.00109 0.00101 -0.00524
Al9 0.00427 -0.00115 0.00000
Al10 0.00090 0.00100 0.00053
Cl1 -0.00045 0.00040 0.00019
Cl2 -0.00016 -0.00112 -0.00079
Cl3 0.00088 -0.00058 -0.00023
Cl4 -0.00085 0.00028 0.00051
Cl5 -0.00093 -0.00138 0.00050
Cl6 0.00150 -0.00129 -0.00103
Cl7 0.00027 -0.00057 0.00041
Cl8 0.00007 0.00007 -0.00134
Cl9 0.01519 0.11711 -0.02463
Cl10 -0.00136 0.00145 0.00063
Cl11 -0.00152 0.00011 0.00060
Cl12 0.00076 -0.00162 0.00283
Cl13 -0.00019 0.00111 0.00027
Cl14 0.00063 -0.00745 0.01220
Cl15 0.00083 -0.00093 -0.00026
Cl16 -0.00057 0.00037 0.00096
Cl17 -0.00139 0.00124 0.00036
Cl18 -0.00789 -0.00062 -0.00523
Cl19 -0.00255 0.00252 0.00301
Cl20 0.00063 -0.00044 -0.00137
Cl21 -0.00037 -0.00196 -0.00030
Cl22 -0.00427 -0.01483 -0.00863
Cl23 -0.00030 0.00136 0.00028
Cl24 -0.00018 -0.00066 -0.00085
Cl25 -0.00100 0.00279 0.00102
Cl26 0.00018 -0.00160 0.00033
Cl27 0.00074 -0.00202 -0.00059
Cl28 -0.00069 0.00114 0.00068
Cl29 0.01577 -0.00657 0.00299
Cl30 -0.01066 -0.00946 -0.00043
Cl31 -0.00132 0.00201 -0.00100
Cl32 0.00068 -0.00189 0.00005
Cl33 -0.00030 -0.00221 0.00064
Cl34 -0.00078 0.00045 0.00037
Cl35 -0.00074 0.00132 0.00015
Cl36 0.00210 -0.00095 -0.00045
Cl37 -0.00020 -0.00050 0.00222
Cl38 -0.01298 -0.01399 0.00719
Cl39 -0.00016 -0.00069 -0.00020
Cl40 0.00027 -0.00265 -0.00229
Cl41 -0.00152 0.00085 0.00043
Cl42 0.00049 -0.00105 -0.00063
Bi1 -0.00019 0.00025 -0.00072
Bi2 0.00032 0.00116 0.00161
Bi3 0.00600 0.00063 0.00411
Bi4 0.00107 0.00540 -0.00321

Cl9 moved by 0.00010 0.00062 0.01499
Al1 0.00013 -0.00009 0.00030
Al2 -0.00078 0.00032 -0.00005
Al3 0.00120 -0.01416 0.01155
Al4 -0.00054 0.00026 -0.00107
Al5 -0.00156 -0.00005 -0.00050
Al6 0.00468 -0.00129 0.00964
Al7 0.00011 0.00001 0.00018
Al8 -0.00020 0.00268 -0.00101
Al9 -0.00208 0.00032 0.00085
Al10 0.00062 0.00004 0.00028
Cl1 -0.00044 0.00062 0.00036
Cl2 0.00108 -0.00184 0.00093
Cl3 0.00066 -0.00091 -0.00013
Cl4 -0.00052 0.00020 0.00053
Cl5 -0.00108 -0.00182 0.00044
Cl6 0.00133 -0.00129 -0.00098
Cl7 -0.00002 0.00011 0.00007
Cl8 0.00097 -0.00057 0.00016
Cl9 -0.00273 0.01918 -0.05536
Cl10 -0.00032 0.00057 -0.00022
Cl11 -0.00112 0.00011 0.00025
Cl12 0.00067 -0.00284 0.00254
Cl13 -0.00022 0.00103 0.00053
Cl14 0.00004 -0.01448 0.01742
Cl15 0.00081 -0.00112 -0.00014
Cl16 -0.00044 0.00026 0.00131
Cl17 -0.00107 0.00094 0.00051
Cl18 0.01056 0.00110 0.00466
Cl19 -0.00999 0.00026 0.00813
Cl20 0.00064 -0.00015 -0.00094
Cl21 0.00118 -0.00101 -0.00054
Cl22 0.00079 0.01046 0.00428
Cl23 -0.00050 0.00079 0.00022
Cl24 0.00006 -0.00073 -0.00043
Cl25 -0.00054 0.00167 0.00105
Cl26 0.00025 -0.00090 -0.00021
Cl27 0.00073 -0.00155 -0.00068
Cl28 -0.00057 0.00118 0.00071
Cl29 0.00342 -0.00302 -0.00272
Cl30 -0.00150 -0.00274 -0.00243
Cl31 -0.00127 0.00149 0.00027
Cl32 0.00071 -0.00176 0.00037
Cl33 -0.00002 -0.00090 -0.00006
Cl34 -0.00071 0.00068 0.00056
Cl35 -0.00089 0.00107 0.00039
Cl36 0.00209 -0.00084 -0.00046
Cl37 -0.00031 0.00054 0.00054
Cl38 -0.00240 -0.00393 -0.00022
Cl39 0.00106 -0.00011 -0.00041
Cl40 -0.00135 0.00320 0.00220
Cl41 -0.00103 0.00154 0.00027
Cl42 0.00065 -0.00084 -0.00060
Bi1 -0.00060 0.00142 -0.00172
Bi2 0.00047 0.00067 0.00024
Bi3 -0.00098 0.00015 0.00096
Bi4 0.00084 0.00611 -0.00183

Cl9 moved by -0.00010 -0.00062 -0.01499
Al1 0.00042 0.00013 0.00185
Al2 0.00030 -0.00030 -0.00136
Al3 -0.00159 0.01355 -0.01168
Al4 0.00038 0.00052 0.00175
Al5 -0.00099 -0.00045 0.00164
Al6 -0.00543 0.00138 -0.00975
Al7 0.00011 -0.00025 -0.00067
Al8 0.00026 -0.00203 0.00210
Al9 0.00322 -0.00041 -0.00120
Al10 -0.00008 -0.00085 0.00124
Cl1 -0.00041 0.00092 -0.00055
Cl2 0.00002 -0.00139 -0.00056
Cl3 0.00057 -0.00093 -0.00043
Cl4 -0.00106 0.00029 -0.00065
Cl5 0.00034 0.00240 0.00008
Cl6 0.00159 -0.00112 -0.00056
Cl7 -0.00039 0.00067 0.00060
Cl8 -0.00020 -0.00059 -0.00125
Cl9 0.00423 -0.02131 0.05537
Cl10 -0.00040 0.00066 0.00174
Cl11 -0.00041 0.00119 -0.00024
Cl12 0.00043 0.00105 -0.00458
Cl13 -0.00021 0.00127 -0.00045
Cl14 0.00147 0.01128 -0.01865
Cl15 0.00067 -0.00108 -0.00044
Cl16 -0.00030 0.00001 0.00039
Cl17 -0.00116 0.00091 0.00040
Cl18 -0.00892 -0.00208 -0.00449
Cl19 0.01021 0.00041 -0.00865
Cl20 0.00061 -0.00006 -0.00168
Cl21 0.00020 -0.00115 -0.00018
Cl22 -0.00261 -0.00816 -0.00182
Cl23 -0.00081 0.00083 0.00025
Cl24 0.00006 -0.00104 -0.00141
Cl25 -0.00091 0.00193 0.00074
Cl26 0.00013 -0.00080 0.00049
Cl27 0.00172 -0.00125 -0.00087
Cl28 -0.00138 0.00113 -0.00006
Cl29 -0.00585 0.00457 0.00309
Cl30 0.00251 0.00057 -0.00023
Cl31 -0.00134 0.00153 0.00018
Cl32 0.00055 -0.00140 -0.00066
Cl33 0.00023 -0.00078 -0.00038
Cl34 -0.00057 0.00077 0.00043
Cl35 -0.00080 0.00136 -0.00006
Cl36 0.00150 -0.00109 -0.00158
Cl37 -0.00032 0.00118 0.00190
Cl38 0.00325 0.00272 -0.00001
Cl39 0.00006 -0.00062 -0.00009
Cl40 -0.00030 -0.00171 -0.00030
Cl41 -0.00132 0.00153 0.00040
Cl42 0.00101 -0.00060 -0.00031
Bi1 -0.00035 0.00100 0.00039
Bi2 -0.00160 -0.00031 0.00077
Bi3 0.00295 -0.00044 -0.00041
Bi4 0.00071 -0.00355 0.00047

Cl10 moved by 0.01500 0.00004 0.00003
Al1 -0.00034 -0.00010 0.00146
Al2 -0.00205 -0.00482 -0.00080
Al3 -0.00606 -0.00072 0.00033
Al4 -0.00078 0.00038 -0.00039
Al5 -0.00086 -0.00023 0.00023
Al6 0.05195 -0.00138 -0.00304
Al7 0.00042 -0.00161 0.00062
Al8 0.00119 0.00196 -0.00338
Al9 0.01684 -0.00358 -0.01477
Al10 0.00117 -0.00052 0.00078
Cl1 -0.00056 0.00082 0.00003
Cl2 -0.00039 -0.00140 0.00042
Cl3 0.00100 -0.00078 -0.00028
Cl4 -0.00067 -0.00003 0.00062
Cl5 0.00003 0.00026 0.00016
Cl6 0.00211 -0.00051 -0.00014
Cl7 0.00169 0.00398 -0.00047
Cl8 0.00108 -0.00098 -0.00175
Cl9 0.00270 -0.00063 0.00000
Cl10 -0.11940 0.00329 0.01128
Cl11 -0.00182 0.00062 0.00025
Cl12 0.00119 -0.00093 -0.00017
Cl13 -0.00003 0.00086 0.00007
Cl14 0.00123 -0.00125 -0.00139
Cl15 0.00039 -0.00112 -0.00015
Cl16 -0.00013 0.00023 0.00111
Cl17 0.01023 0.00634 0.01116
Cl18 0.01482 -0.00683 -0.02052
Cl19 0.00651 0.00107 0.01078
Cl20 0.00050 -0.00008 -0.00125
Cl21 0.00091 -0.00158 -0.00046
Cl22 0.00033 0.00146 0.00165
Cl23 -0.00005 0.00097 0.00021
Cl24 0.00015 -0.00051 -0.00021
Cl25 -0.00290 -0.00012 0.00530
Cl26 0.00027 -0.00042 0.00016
Cl27 0.00153 -0.00156 -0.00077
Cl28 -0.00124 0.00115 0.00033
Cl29 0.01164 0.00981 -0.00177
Cl30 0.00284 -0.00148 -0.00154
Cl31 -0.00121 0.00139 0.00001
Cl32 0.00077 -0.00178 0.00022
Cl33 -0.00051 -0.00124 0.00031
Cl34 -0.00089 0.00071 0.00019
Cl35 -0.00109 0.00104 0.00025
Cl36 0.00165 -0.00101 -0.00117
Cl37 0.00083 0.00160 0.00052
Cl38 0.00876 -0.00973 0.00520
Cl39 -0.00118 0.00314 0.00159
Cl40 0.00051 0.00128 0.00117
Cl41 -0.00053 0.00163 0.00022
Cl42 0.00030 -0.00070 -0.00065
Bi1 -0.00037 0.00089 -0.00317
Bi2 -0.00234 0.00051 -0.00017
Bi3 -0.00080 0.00133 0.00155
Bi4 0.00065 0.00092 0.00025

Cl10 moved by -0.01500 -0.00004 -0.00003
Al1 0.00090 0.00014 0.00071
Al2 0.00164 0.00482 -0.00060
Al3 0.00576 0.00020 -0.00024
Al4 0.00061 0.00038 0.00106
Al5 -0.00169 -0.00028 0.00092
Al6 -0.05828 0.00144 0.00272
Al7 -0.00019 0.00138 -0.00112
Al8 -0.00113 -0.00130 0.00450
Al9 -0.01562 0.00347 0.01437
Al10 -0.00063 -0.00029 0.00075
Cl1 -0.00029 0.00073 -0.00022
Cl2 0.00149 -0.00183 -0.00006
Cl3 0.00023 -0.00106 -0.00028
Cl4 -0.00092 0.00053 -0.00074
Cl5 -0.00077 0.00035 0.00036
Cl6 0.00080 -0.00189 -0.00141
Cl7 -0.00204 -0.00311 0.00113
Cl8 -0.00026 -0.00019 0.00064
Cl9 -0.00137 -0.00166 0.00000
Cl10 0.12484 -0.00227 -0.00966
Cl11 0.00029 0.00066 -0.00023
Cl12 -0.00010 -0.00095 -0.00174
Cl13 -0.00040 0.00145 0.00002
Cl14 0.00029 -0.00159 -0.00032
Cl15 0.00109 -0.00107 -0.00043
Cl16 -0.00062 0.00004 0.00058
Cl17 -0.01226 -0.00440 -0.00999
Cl18 -0.01356 0.00595 0.02103
Cl19 -0.00660 -0.00040 -0.01132
Cl20 0.00076 -0.00013 -0.00137
Cl21 0.00046 -0.00059 -0.00026
Cl22 -0.00215 0.00094 0.00080
Cl23 -0.00127 0.00065 0.00025
Cl24 -0.00004 -0.00127 -0.00165
Cl25 0.00143 0.00382 -0.00370
Cl26 0.00010 -0.00129 0.00012
Cl27 0.00092 -0.00124 -0.00079
Cl28 -0.00072 0.00116 0.00031
Cl29 -0.01414 -0.00863 0.00226
Cl30 -0.00179 -0.00073 -0.00111
Cl31 -0.00140 0.00163 0.00043
Cl32 0.00050 -0.00139 -0.00051
Cl33 0.00071 -0.00043 -0.00076
Cl34 -0.00038 0.00073 0.00080
Cl35 -0.00059 0.00140 0.00008
Cl36 0.00194 -0.00092 -0.00087
Cl37 -0.00147 0.00009 0.00194
Cl38 -0.00805 0.00876 -0.00555
Cl39 0.00225 -0.00402 -0.00216
Cl40 -0.00214 0.00014 0.00071
Cl41 -0.00182 0.00143 0.00045
Cl42 0.00136 -0.00075 -0.00026
Bi1 -0.00057 0.00153 0.00190
Bi2 0.00121 -0.00017 0.00118
Bi3 0.00277 -0.00161 -0.00097
Bi4 0.00090 0.00159 -0.00164

Cl10 moved by 0.00368 0.01454 -0.00003
Al1 0.00056 0.00011 0.00101
Al2 -0.00382 -0.00145 0.00001
Al3 -0.00468 0.00045 0.00047
Al4 -0.00034 0.00069 0.00004
Al5 -0.00132 -0.00046 0.00030
Al6 0.01019 0.00871 0.00124
Al7 0.00025 -0.00127 0.00076
Al8 -0.00045 0.00268 0.00163
Al9 0.00327 0.00845 0.00426
Al10 0.00020 -0.00029 0.00081
Cl1 -0.00041 0.00084 -0.00003
Cl2 0.00050 -0.00232 0.00104
Cl3 0.00055 -0.00106 -0.00024
Cl4 -0.00059 0.00004 0.00032
Cl5 -0.00018 0.00061 0.00015
Cl6 0.00220 -0.00091 -0.00016
Cl7 0.00210 0.00276 -0.00066
Cl8 0.00032 -0.00048 -0.00065
Cl9 0.00132 -0.00190 -0.00001
Cl10 -0.02742 -0.04801 -0.00926
Cl11 -0.00079 0.00102 -0.00139
Cl12 0.00068 -0.00121 -0.00112
Cl13 -0.00017 0.00107 0.00029
Cl14 0.00108 -0.00156 -0.00154
Cl15 0.00088 -0.00099 -0.00025
Cl16 -0.00063 0.00012 0.00101
Cl17 0.00409 0.00167 0.00472
Cl18 -0.00200 -0.00378 0.00007
Cl19 0.00440 -0.00131 0.00544
Cl20 0.00063 0.00002 -0.00133
Cl21 0.00077 0.00082 0.00000
Cl22 -0.00017 0.00137 0.00163
Cl23 -0.00054 0.00068 0.00029
Cl24 -0.00024 -0.00134 -0.00175
Cl25 -0.00182 0.00553 -0.01067
Cl26 0.00051 -0.00033 -0.00037
Cl27 0.00123 -0.00114 -0.00079
Cl28 -0.00100 0.00124 0.00048
Cl29 0.01365 0.00831 -0.00203
Cl30 0.00060 -0.00101 -0.00164
Cl31 -0.00130 0.00156 0.00017
Cl32 0.00068 -0.00166 0.00015
Cl33 0.00027 -0.00082 -0.00034
Cl34 -0.00071 0.00083 0.00043
Cl35 -0.00080 0.00134 0.00027
Cl36 0.00178 -0.00092 -0.00105
Cl37 0.00057 0.00201 0.00041
Cl38 -0.00609 0.00328 -0.00334
Cl39 0.00317 0.01347 0.00927
Cl40 -0.00046 0.00097 0.00105
Cl41 -0.00107 0.00193 0.00012
Cl42 0.00079 -0.00086 -0.00060
Bi1 -0.00024 0.00255 0.00073
Bi2 -0.00142 -0.00016 -0.00014
Bi3 0.00064 -0.00041 0.00082
Bi4 0.00078 0.00054 -0.00009

Cl10 moved by -0.00368 -0.01454 0.00003
Al1 0.00000 -0.00007 0.00115
Al2 0.00333 0.00148 -0.00139
Al3 0.00442 -0.00098 -0.00038
Al4 0.00017 0.00007 0.00064
Al5 -0.00122 -0.00004 0.00084
Al6 -0.01060 -0.00858 -0.00136
Al7 -0.00003 0.00105 -0.00126
Al8 0.00050 -0.00205 -0.00054
Al9 -0.00207 -0.00866 -0.00463
Al10 0.00035 -0.00052 0.00071
Cl1 -0.00044 0.00071 -0.00016
Cl2 0.00060 -0.00091 -0.00068
Cl3 0.00069 -0.00077 -0.00032
Cl4 -0.00100 0.00046 -0.00044
Cl5 -0.00056 0.00000 0.00036
Cl6 0.00072 -0.00149 -0.00138
Cl7 -0.00242 -0.00190 0.00131
Cl8 0.00048 -0.00069 -0.00043
Cl9 0.00000 -0.00039 0.00000
Cl10 0.02677 0.04914 0.01064
Cl11 -0.00075 0.00027 0.00137
Cl12 0.00041 -0.00067 -0.00079
Cl13 -0.00026 0.00124 -0.00022
Cl14 0.00045 -0.00128 -0.00017
Cl15 0.00060 -0.00120 -0.00033
Cl16 -0.00010 0.00015 0.00068
Cl17 -0.00628 0.00016 -0.00378
Cl18 0.00363 0.00271 -0.00014
Cl19 -0.00444 0.00205 -0.00584
Cl20 0.00063 -0.00023 -0.00129
Cl21 0.00061 -0.00307 -0.00075
Cl22 -0.00166 0.00103 0.00082
Cl23 -0.00077 0.00094 0.00017
Cl24 0.00036 -0.00043 -0.00009
Cl25 0.00039 -0.00192 0.01258
Cl26 -0.00013 -0.00138 0.00064
Cl27 0.00122 -0.00167 -0.00077
Cl28 -0.00096 0.00107 0.00016
Cl29 -0.01633 -0.00711 0.00254
Cl30 0.00039 -0.00116 -0.00102
Cl31 -0.00131 0.00145 0.00028
Cl32 0.00059 -0.00151 -0.00044
Cl33 -0.00007 -0.00085 -0.00011
Cl34 -0.00057 0.00061 0.00056
Cl35 -0.00088 0.00110 0.00006
Cl36 0.00181 -0.00101 -0.00100
Cl37 -0.00122 -0.00032 0.00205
Cl38 0.00686 -0.00445 0.00307
Cl39 -0.00202 -0.01385 -0.00948
Cl40 -0.00117 0.00045 0.00082
Cl41 -0.00127 0.00113 0.00055
Cl42 0.00087 -0.00059 -0.00031
Bi1 -0.00070 -0.00013 -0.00206
Bi2 0.00027 0.00051 0.00115
Bi3 0.00134 0.00013 -0.00027
Bi4 0.00077 0.00196 -0.00129

Cl10 moved by 0.00010 0.00062 0.01499
Al1 -0.00093 -0.00016 -0.00099
Al2 -0.00285 -0.00207 0.00147
Al3 -0.00117 -0.00034 0.00179
Al4 -0.00096 0.00071 -0.00199
Al5 -0.00077 0.00054 -0.00106
Al6 -0.01391 0.00243 0.01556
Al7 -0.00008 -0.00150 0.00150
Al8 -0.00093 0.00495 -0.00257
Al9 -0.00345 0.01146 0.05268
Al10 0.00069 0.00148 0.00005
Cl1 -0.00057 0.00026 0.00091
Cl2 0.00068 -0.00184 0.00183
Cl3 0.00078 -0.00099 0.00011
Cl4 -0.00029 -0.00007 0.00133
Cl5 -0.00036 0.00064 0.00023
Cl6 0.00194 -0.00091 -0.00040
Cl7 -0.00023 0.00013 -0.00099
Cl8 -0.00020 -0.00022 0.00115
Cl9 0.00115 -0.00118 -0.00099
Cl10 0.00975 -0.01535 -0.12305
Cl11 -0.00099 -0.00239 0.00275
Cl12 0.00134 -0.00131 -0.00011
Cl13 -0.00008 0.00112 0.00103
Cl14 0.00086 -0.00178 -0.00182
Cl15 0.00025 -0.00144 0.00008
Cl16 0.00035 0.00034 0.00162
Cl17 0.00729 0.00377 0.00567
Cl18 -0.02003 0.00470 0.01191
Cl19 0.01338 0.00023 0.01459
Cl20 0.00054 -0.00025 -0.00075
Cl21 0.00039 0.00086 -0.00047
Cl22 -0.00101 0.00115 0.00088
Cl23 -0.00029 0.00078 0.00073
Cl24 0.00077 0.00010 0.00148
Cl25 0.00077 -0.01084 0.02218
Cl26 0.00059 -0.00026 -0.00107
Cl27 0.00156 -0.00167 -0.00073
Cl28 -0.00117 0.00109 0.00074
Cl29 -0.00003 0.00097 -0.00160
Cl30 0.00025 -0.00119 -0.00171
Cl31 -0.00121 0.00146 0.00075
Cl32 0.00080 -0.00181 0.00073
Cl33 0.00012 -0.00135 -0.00001
Cl34 -0.00073 0.00088 0.00064
Cl35 -0.00133 0.00045 0.00059
Cl36 0.00180 -0.00104 -0.00065
Cl37 -0.00014 0.00134 0.00052
Cl38 0.00481 -0.00524 -0.00029
Cl39 0.00303 0.01021 0.00442
Cl40 -0.00069 0.00120 0.00093
Cl41 -0.00113 0.00175 0.00011
Cl42 0.00071 -0.00077 -0.00079
Bi1 -0.00138 0.00102 -0.00769
Bi2 -0.00090 0.00008 -0.00088
Bi3 0.00251 -0.00091 -0.00003
Bi4 0.00069 0.00079 -0.00032

Cl10 moved by -0.00010 -0.00062 -0.01499
Al1 0.00148 0.00020 0.00314
Al2 0.00237 0.00209 -0.00287
Al3 0.00081 -0.00016 -0.00170
Al4 0.00080 0.00005 0.00266
Al5 -0.00176 -0.00104 0.00220
Al6 0.01355 -0.00239 -0.01566
Al7 0.00030 0.00127 -0.00201
Al8 0.00100 -0.00432 0.00363
Al9 0.00470 -0.01017 -0.04780
Al10 -0.00015 -0.00230 0.00146
Cl1 -0.00028 0.00130 -0.00110
Cl2 0.00042 -0.00139 -0.00147
Cl3 0.00046 -0.00084 -0.00067
Cl4 -0.00129 0.00057 -0.00145
Cl5 -0.00037 -0.00003 0.00028
Cl6 0.00098 -0.00150 -0.00114
Cl7 -0.00019 0.00064 0.00166
Cl8 0.00103 -0.00095 -0.00225
Cl9 0.00018 -0.00113 0.00098
Cl10 -0.01028 0.01525 0.11914
Cl11 -0.00055 0.00378 -0.00284
Cl12 -0.00025 -0.00056 -0.00179
Cl13 -0.00034 0.00119 -0.00095
Cl14 0.00067 -0.00107 0.00009
Cl15 0.00122 -0.00075 -0.00065
Cl16 -0.00108 -0.00007 0.00007
Cl17 -0.00937 -0.00189 -0.00468
Cl18 0.02110 -0.00562 -0.01169
Cl19 -0.01375 0.00042 -0.01524
Cl20 0.00071 0.00004 -0.00187
Cl21 0.00099 -0.00306 -0.00025
Cl22 -0.00080 0.00125 0.00158
Cl23 -0.00103 0.00085 -0.00027
Cl24 -0.00064 -0.00186 -0.00330
Cl25 -0.00218 0.01407 -0.01992
Cl26 -0.00021 -0.00145 0.00134
Cl27 0.00090 -0.00114 -0.00082
Cl28 -0.00079 0.00122 -0.00010
Cl29 -0.00211 0.00053 0.00200
Cl30 0.00074 -0.00098 -0.00095
Cl31 -0.00140 0.00156 -0.00030
Cl32 0.00046 -0.00135 -0.00102
Cl33 0.00007 -0.00032 -0.00044
Cl34 -0.00054 0.00057 0.00035
Cl35 -0.00036 0.00199 -0.00026
Cl36 0.00179 -0.00089 -0.00140
Cl37 -0.00049 0.00038 0.00192
Cl38 -0.00390 0.00400 0.00011
Cl39 -0.00190 -0.01081 -0.00489
Cl40 -0.00095 0.00023 0.00095
Cl41 -0.00122 0.00131 0.00056
Cl42 0.00095 -0.00067 -0.00012
Bi1 0.00043 0.00137 0.00632
Bi2 -0.00024 0.00027 0.00190
Bi3 -0.00056 0.00063 0.00058
Bi4 0.00085 0.00171 -0.00103

Cl11 moved by 0.01500 0.00004 0.00003
Al1 -0.00083 0.00108 0.00136
Al2 -0.00029 0.00013 -0.00244
Al3 -0.00054 -0.00100 0.00050
Al4 -0.00582 0.00048 -0.00015
Al5 -0.00079 -0.00278 0.00103
Al6 0.00085 -0.00284 0.00327
Al7 -0.00160 -0.00228 -0.00520
Al8 0.05206 -0.00348 0.00043
Al9 0.00134 -0.00001 -0.00004
Al10 0.01535 -0.01447 0.00331
Cl1 -0.00192 0.00455 -0.00340
Cl2 0.00041 -0.00139 0.00002
Cl3 0.00252 -0.00118 -0.00037
Cl4 0.01210 0.00330 0.00871
Cl5 -0.00038 0.00022 0.00027
Cl6 0.00171 -0.00124 -0.00074
Cl7 0.00084 0.00075 0.00299
Cl8 0.00205 -0.00297 -0.00022
Cl9 0.00120 -0.00051 -0.00039
Cl10 -0.00141 0.00087 0.00053
Cl11 -0.12155 0.01314 -0.00211
Cl12 0.00254 -0.00073 -0.00056
Cl13 0.00097 0.00084 0.00116
Cl14 0.00082 -0.00129 -0.00101
Cl15 0.00054 -0.00082 -0.00036
Cl16 -0.00021 0.00003 0.00079
Cl17 -0.00121 0.00073 0.00061
Cl18 0.00011 -0.00019 -0.00060
Cl19 0.00611 0.00960 -0.00431
Cl20 -0.00024 0.00050 -0.00133
Cl21 0.00133 -0.00007 -0.00004
Cl22 -0.00024 0.00123 0.00111
Cl23 0.00046 0.00108 0.00025
Cl24 -0.00002 -0.00167 -0.00173
Cl25 -0.00085 0.00191 0.00061
Cl26 0.00030 -0.00073 0.00054
Cl27 0.00121 -0.00171 -0.00075
Cl28 -0.00132 0.00147 -0.00021
Cl29 -0.00117 0.00125 -0.00030
Cl30 0.00084 -0.00095 -0.00125
Cl31 -0.00111 0.00131 0.00013
Cl32 0.00112 -0.00204 0.00035
Cl33 0.01455 -0.02360 0.00336
Cl34 0.01326 0.01382 0.00197
Cl35 -0.00070 0.00167 -0.00005
Cl36 0.00117 -0.00065 -0.00102
Cl37 -0.00029 0.00094 0.00125
Cl38 0.00836 -0.00010 -0.00988
Cl39 0.00022 -0.00059 -0.00011
Cl40 -0.00019 0.00075 0.00146
Cl41 0.00014 0.00167 0.00095
Cl42 -0.00066 0.00276 0.00216
Bi1 -0.00020 0.00070 0.00031
Bi2 -0.00123 0.00094 -0.00034
Bi3 -0.00089 0.00041 0.00009
Bi4 0.00118 0.00115 -0.00060

Cl11 moved by -0.01500 -0.00004 -0.00003
Al1 0.00139 -0.00103 0.00078
Al2 -0.00018 -0.00011 0.00103
Al3 0.00025 0.00050 -0.00040
Al4 0.00565 0.00028 0.00080
Al5 -0.00174 0.00235 0.00010
Al6 -0.00127 0.00286 -0.00328
Al7 0.00187 0.00205 0.00468
Al8 -0.05787 0.00393 0.00088
Al9 -0.00022 -0.00008 -0.00033
Al10 -0.01473 0.01358 -0.00177
Cl1 0.00105 -0.00313 0.00334
Cl2 0.00069 -0.00184 0.00036
Cl3 -0.00124 -0.00066 -0.00021
Cl4 -0.01390 -0.00288 -0.00907
Cl5 -0.00036 0.00039 0.00025
Cl6 0.00121 -0.00116 -0.00080
Cl7 -0.00121 0.00004 -0.00227
Cl8 -0.00121 0.00173 -0.00083
Cl9 0.00012 -0.00180 0.00038
Cl10 0.00070 0.00038 0.00098
Cl11 0.12608 -0.01189 0.00192
Cl12 -0.00144 -0.00115 -0.00135
Cl13 -0.00140 0.00147 -0.00110
Cl14 0.00071 -0.00156 -0.00071
Cl15 0.00094 -0.00138 -0.00021
Cl16 -0.00053 0.00024 0.00090
Cl17 -0.00101 0.00112 0.00030
Cl18 0.00136 -0.00083 0.00069
Cl19 -0.00621 -0.00905 0.00398
Cl20 0.00150 -0.00073 -0.00128
Cl21 0.00004 -0.00210 -0.00067
Cl22 -0.00158 0.00117 0.00134
Cl23 -0.00177 0.00054 0.00021
Cl24 0.00013 -0.00009 -0.00010
Cl25 -0.00060 0.00168 0.00119
Cl26 0.00007 -0.00098 -0.00027
Cl27 0.00124 -0.00109 -0.00081
Cl28 -0.00064 0.00083 0.00087
Cl29 -0.00113 0.00016 0.00074
Cl30 0.00014 -0.00123 -0.00141
Cl31 -0.00150 0.00170 0.00032
Cl32 0.00015 -0.00112 -0.00063
Cl33 -0.01454 0.02240 -0.00389
Cl34 -0.01427 -0.01206 -0.00099
Cl35 -0.00100 0.00075 0.00039
Cl36 0.00243 -0.00129 -0.00102
Cl37 -0.00034 0.00076 0.00120
Cl38 -0.00765 -0.00106 0.00982
Cl39 0.00091 -0.00015 -0.00039
Cl40 -0.00144 0.00068 0.00042
Cl41 -0.00249 0.00138 -0.00028
Cl42 0.00226 -0.00433 -0.00316
Bi1 -0.00075 0.00173 -0.00166
Bi2 0.00010 -0.00060 0.00135
Bi3 0.00286 -0.00069 0.00045
Bi4 0.00036 0.00136 -0.00079

Cl11 moved by 0.00368 0.01454 -0.00003
Al1 0.00069 -0.00039 0.00099
Al2 -0.00018 0.00102 -0.00124
Al3 -0.00081 -0.00168 0.00023
Al4 -0.00406 0.00124 0.00034
Al5 -0.00159 -0.00451 0.00196
Al6 -0.00121 -0.00034 0.00577
Al7 -0.00386 -0.00042 -0.00373
Al8 -0.00180 0.01441 -0.00054
Al9 0.00113 0.00094 0.00146
Al10 0.00220 0.05685 -0.00919
Cl1 0.00016 0.00945 -0.01135
Cl2 0.00046 -0.00140 0.00004
Cl3 0.00094 -0.00124 -0.00026
Cl4 0.00878 0.00049 0.00548
Cl5 -0.00047 0.00016 0.00025
Cl6 0.00159 -0.00133 -0.00083
Cl7 0.00051 -0.00045 0.00158
Cl8 -0.00088 0.00127 -0.00087
Cl9 0.00148 -0.00063 -0.00064
Cl10 -0.00063 0.00105 -0.00229
Cl11 -0.01859 -0.12568 0.01602
Cl12 0.00156 -0.00175 -0.00097
Cl13 0.00062 0.00074 0.00120
Cl14 0.00084 -0.00106 -0.00113
Cl15 0.00101 -0.00040 -0.00061
Cl16 -0.00047 0.00026 0.00104
Cl17 -0.00139 0.00057 0.00044
Cl18 0.00076 -0.00055 -0.00047
Cl19 0.01332 0.01389 -0.00799
Cl20 0.00059 0.00150 -0.00220
Cl21 0.00158 0.00014 -0.00035
Cl22 -0.00044 0.00159 0.00156
Cl23 0.00006 0.00109 0.00021
Cl24 -0.00077 0.00226 0.00210
Cl25 -0.00077 0.00204 0.00076
Cl26 0.00062 -0.00123 0.00090
Cl27 0.00099 -0.00163 -0.00072
Cl28 -0.00134 0.00174 -0.00067
Cl29 -0.00069 0.00181 -0.00068
Cl30 0.00062 -0.00085 -0.00114
Cl31 -0.00135 0.00236 0.00010
Cl32 0.00099 -0.00255 -0.00008
Cl33 -0.01862 0.00792 -0.00198
Cl34 0.01177 0.00944 0.00126
Cl35 -0.00010 0.00226 -0.00027
Cl36 0.00120 -0.00062 -0.00157
Cl37 -0.00026 0.00116 0.00107
Cl38 0.00279 -0.00268 -0.00315
Cl39 0.00026 -0.00094 -0.00025
Cl40 -0.00056 0.00054 0.00096
Cl41 -0.00054 0.00214 0.00079
Cl42 0.00417 0.01254 0.00958
Bi1 -0.00107 -0.00024 -0.00153
Bi2 -0.00094 0.00124 0.00032
Bi3 0.00007 -0.00248 0.00015
Bi4 0.00162 0.00094 0.00015

Cl11 moved by -0.00368 -0.01454 0.00003
Al1 -0.00014 0.00043 0.00114
Al2 -0.00030 -0.00098 -0.00015
Al3 0.00053 0.00117 -0.00014
Al4 0.00386 -0.00047 0.00032
Al5 -0.00095 0.00401 -0.00082
Al6 0.00080 0.00028 -0.00580
Al7 0.00405 0.00021 0.00322
Al8 0.00154 -0.01374 0.00164
Al9 0.00000 -0.00104 -0.00183
Al10 -0.00138 -0.05206 0.00945
Cl1 -0.00102 -0.00786 0.01100
Cl2 0.00065 -0.00182 0.00033
Cl3 0.00029 -0.00059 -0.00029
Cl4 -0.01035 0.00005 -0.00561
Cl5 -0.00027 0.00045 0.00027
Cl6 0.00133 -0.00107 -0.00071
Cl7 -0.00092 0.00121 -0.00091
Cl8 0.00170 -0.00243 -0.00020
Cl9 -0.00017 -0.00166 0.00063
Cl10 -0.00008 0.00018 0.00385
Cl11 0.01724 0.12128 -0.01482
Cl12 -0.00047 -0.00013 -0.00094
Cl13 -0.00104 0.00156 -0.00111
Cl14 0.00068 -0.00179 -0.00059
Cl15 0.00047 -0.00179 0.00003
Cl16 -0.00026 0.00001 0.00065
Cl17 -0.00083 0.00128 0.00047
Cl18 0.00070 -0.00046 0.00055
Cl19 -0.01374 -0.01354 0.00779
Cl20 0.00066 -0.00172 -0.00042
Cl21 -0.00020 -0.00231 -0.00037
Cl22 -0.00138 0.00081 0.00089
Cl23 -0.00137 0.00053 0.00026
Cl24 0.00091 -0.00413 -0.00404
Cl25 -0.00067 0.00156 0.00103
Cl26 -0.00024 -0.00049 -0.00062
Cl27 0.00147 -0.00118 -0.00083
Cl28 -0.00062 0.00057 0.00132
Cl29 -0.00161 -0.00040 0.00113
Cl30 0.00037 -0.00133 -0.00152
Cl31 -0.00126 0.00066 0.00035
Cl32 0.00028 -0.00062 -0.00020
Cl33 0.01863 -0.00964 0.00151
Cl34 -0.01275 -0.00780 -0.00027
Cl35 -0.00159 0.00018 0.00061
Cl36 0.00239 -0.00131 -0.00047
Cl37 -0.00037 0.00054 0.00138
Cl38 -0.00184 0.00153 0.00279
Cl39 0.00086 0.00020 -0.00025
Cl40 -0.00107 0.00089 0.00091
Cl41 -0.00180 0.00092 -0.00012
Cl42 -0.00248 -0.01366 -0.01022
Bi1 0.00012 0.00265 0.00019
Bi2 -0.00020 -0.00088 0.00068
Bi3 0.00189 0.00219 0.00041
Bi4 -0.00006 0.00157 -0.00154

Cl11 moved by 0.00010 0.00062 0.01499
Al1 -0.00017 0.00019 0.00149
Al2 -0.00037 0.00011 -0.00136
Al3 0.00017 0.00016 -0.00044
Al4 -0.00281 0.00075 0.00132
Al5 -0.00132 0.00380 0.00068
Al6 -0.00047 0.00240 -0.00133
Al7 -0.00189 0.00038 0.00035
Al8 0.00252 -0.00041 0.00974
Al9 0.00013 -0.00002 -0.00126
Al10 0.00049 -0.00834 0.01093
Cl1 -0.00130 -0.01210 0.01131
Cl2 0.00062 -0.00181 0.00056
Cl3 0.00044 -0.00087 -0.00014
Cl4 0.01037 0.00224 0.00486
Cl5 -0.00031 0.00022 0.00035
Cl6 0.00153 -0.00114 -0.00039
Cl7 0.00091 0.00051 0.00143
Cl8 0.00072 -0.00086 -0.00080
Cl9 0.00031 -0.00166 0.00024
Cl10 -0.00013 -0.00087 0.00354
Cl11 -0.00317 0.01172 -0.04821
Cl12 0.00055 -0.00104 -0.00192
Cl13 0.00038 0.00102 0.00096
Cl14 0.00072 -0.00161 -0.00045
Cl15 0.00062 -0.00124 -0.00029
Cl16 -0.00035 0.00010 0.00075
Cl17 -0.00106 0.00092 0.00056
Cl18 0.00101 -0.00059 0.00056
Cl19 -0.00263 -0.00299 -0.00031
Cl20 0.00065 -0.00066 -0.00215
Cl21 0.00105 -0.00098 -0.00049
Cl22 -0.00098 0.00104 0.00113
Cl23 -0.00020 0.00109 0.00011
Cl24 -0.00029 0.00138 0.00045
Cl25 -0.00064 0.00161 0.00140
Cl26 0.00034 -0.00099 0.00044
Cl27 0.00133 -0.00149 -0.00070
Cl28 -0.00058 0.00065 0.00149
Cl29 -0.00124 0.00062 0.00033
Cl30 0.00039 -0.00117 -0.00137
Cl31 -0.00126 0.00149 -0.00012
Cl32 0.00085 -0.00179 0.00008
Cl33 0.00324 -0.00344 -0.00392
Cl34 -0.00134 -0.00017 -0.00123
Cl35 -0.00154 0.00051 0.00040
Cl36 0.00244 -0.00127 -0.00062
Cl37 -0.00037 0.00084 0.00173
Cl38 -0.00888 -0.00071 0.00786
Cl39 0.00072 -0.00042 -0.00023
Cl40 -0.00077 0.00082 0.00141
Cl41 -0.00122 0.00147 0.00020
Cl42 0.00299 0.00878 0.00404
Bi1 -0.00025 0.00190 -0.00125
Bi2 -0.00082 0.00041 -0.00052
Bi3 0.00075 -0.00003 0.00085
Bi4 0.00011 0.00160 -0.00205

Cl11 moved by -0.00010 -0.00062 -0.01499
Al1 0.00073 -0.00014 0.00067
Al2 -0.00010 -0.00009 -0.00003
Al3 -0.00046 -0.00065 0.00054
Al4 0.00263 0.00000 -0.00066
Al5 -0.00121 -0.00432 0.00044
Al6 0.00004 -0.00238 0.00132
Al7 0.00211 -0.00059 -0.00085
Al8 -0.00210 0.00096 -0.00859
Al9 0.00099 -0.00008 0.00090
Al10 0.00015 0.00729 -0.00921
Cl1 0.00047 0.01397 -0.01178
Cl2 0.00048 -0.00142 -0.00019
Cl3 0.00081 -0.00096 -0.00043
Cl4 -0.01215 -0.00179 -0.00506
Cl5 -0.00043 0.00039 0.00017
Cl6 0.00139 -0.00126 -0.00115
Cl7 -0.00128 0.00027 -0.00073
Cl8 0.00007 -0.00031 -0.00027
Cl9 0.00101 -0.00065 -0.00025
Cl10 -0.00058 0.00204 -0.00191
Cl11 0.00137 -0.01024 0.04807
Cl12 0.00055 -0.00083 0.00001
Cl13 -0.00080 0.00129 -0.00088
Cl14 0.00080 -0.00124 -0.00127
Cl15 0.00085 -0.00095 -0.00029
Cl16 -0.00039 0.00017 0.00095
Cl17 -0.00116 0.00093 0.00034
Cl18 0.00046 -0.00042 -0.00047
Cl19 0.00262 0.00371 -0.00009
Cl20 0.00060 0.00044 -0.00046
Cl21 0.00033 -0.00120 -0.00023
Cl22 -0.00084 0.00136 0.00131
Cl23 -0.00111 0.00053 0.00035
Cl24 0.00042 -0.00321 -0.00231
Cl25 -0.00081 0.00198 0.00040
Cl26 0.00004 -0.00072 -0.00018
Cl27 0.00113 -0.00132 -0.00085
Cl28 -0.00138 0.00166 -0.00085
Cl29 -0.00105 0.00080 0.00011
Cl30 0.00060 -0.00100 -0.00129
Cl31 -0.00135 0.00152 0.00056
Cl32 0.00042 -0.00137 -0.00036
Cl33 -0.00288 0.00161 0.00351
Cl34 0.00003 0.00160 0.00223
Cl35 -0.00014 0.00193 -0.00007
Cl36 0.00114 -0.00066 -0.00142
Cl37 -0.00027 0.00086 0.00072
Cl38 0.00951 -0.00045 -0.00798
Cl39 0.00041 -0.00032 -0.00027
Cl40 -0.00086 0.00061 0.00047
Cl41 -0.00114 0.00158 0.00047
Cl42 -0.00132 -0.01006 -0.00491
Bi1 -0.00070 0.00052 -0.00010
Bi2 -0.00032 -0.00006 0.00152
Bi3 0.00121 -0.00023 -0.00030
Bi4 0.00145 0.00090 0.00066

Cl12 moved by 0.01500 0.00004 0.00003
Al1 -0.00213 -0.00464 0.00113
Al2 -0.00092 -0.00009 -0.00055
Al3 0.00066 -0.00043 -0.00006
Al4 0.01614 -0.00320 -0.01449
Al5 -0.00137 -0.00053 0.00130
Al6 0.00107 0.00173 -0.00395
Al7 -0.00128 0.00074 0.00054
Al8 0.05671 -0.00077 -0.00260
Al9 -0.00007 0.00001 -0.00090
Al10 -0.00550 -0.00082 0.00089
Cl1 -0.00011 0.00098 -0.00065
Cl2 0.00071 -0.00189 0.00021
Cl3 0.01085 0.00398 0.00911
Cl4 0.01433 -0.00648 -0.02249
Cl5 -0.00084 0.00031 0.00038
Cl6 0.00165 -0.00114 -0.00044
Cl7 0.00021 0.00023 -0.00025
Cl8 0.00178 0.00165 -0.00134
Cl9 -0.00056 -0.00107 0.00011
Cl10 0.00029 0.00060 0.00155
Cl11 0.00122 0.00119 -0.00004
Cl12 -0.12129 0.00488 0.01178
Cl13 -0.00123 0.00140 0.00024
Cl14 0.00064 -0.00137 -0.00077
Cl15 0.00108 -0.00127 -0.00039
Cl16 0.00028 0.00085 0.00151
Cl17 -0.00072 0.00103 0.00048
Cl18 0.00084 -0.00078 0.00074
Cl19 0.00829 -0.00877 0.00509
Cl20 0.00159 0.00047 -0.00182
Cl21 0.00098 -0.00132 -0.00040
Cl22 -0.00136 0.00121 0.00117
Cl23 -0.00204 0.00552 0.00258
Cl24 0.00131 -0.00031 -0.00071
Cl25 -0.00061 0.00155 0.00125
Cl26 0.00038 -0.00101 0.00023
Cl27 0.00102 -0.00158 -0.00063
Cl28 -0.00109 0.00114 0.00022
Cl29 -0.00171 0.00035 0.00071
Cl30 0.00022 -0.00120 -0.00158
Cl31 -0.00112 0.00185 0.00007
Cl32 -0.00121 -0.00366 0.00505
Cl33 0.01145 0.00753 -0.00129
Cl34 0.00216 -0.00002 0.00042
Cl35 -0.00049 0.00118 0.00009
Cl36 0.00150 -0.00086 -0.00105
Cl37 -0.00044 0.00087 0.00133
Cl38 0.00689 0.00009 0.01058
Cl39 0.00108 -0.00023 -0.00022
Cl40 -0.00061 0.00100 0.00179
Cl41 -0.00108 0.00061 -0.00040
Cl42 0.00203 -0.00066 -0.00028
Bi1 -0.00190 0.00151 -0.00122
Bi2 -0.00043 -0.00035 -0.00229
Bi3 0.00134 -0.00126 0.00126
Bi4 0.00135 0.00124 -0.00104

Cl12 moved by -0.01500 -0.00004 -0.00003
Al1 0.00263 0.00470 0.00102
Al2 0.00044 0.00012 -0.00086
Al3 -0.00095 -0.00007 0.00015
Al4 -0.01642 0.00399 0.01526
Al5 -0.00117 0.00002 -0.00015
Al6 -0.00149 -0.00172 0.00393
Al7 0.00150 -0.00096 -0.00106
Al8 -0.05084 0.00143 0.00399
Al9 0.00119 -0.00010 0.00053
Al10 0.00605 0.00003 0.00064
Cl1 -0.00074 0.00057 0.00046
Cl2 0.00039 -0.00135 0.00016
Cl3 -0.00980 -0.00590 -0.00991
Cl4 -0.01570 0.00684 0.02191
Cl5 0.00010 0.00030 0.00014
Cl6 0.00127 -0.00126 -0.00110
Cl7 -0.00063 0.00054 0.00094
Cl8 -0.00103 -0.00288 0.00027
Cl9 0.00187 -0.00122 -0.00014
Cl10 -0.00100 0.00065 -0.00003
Cl11 -0.00276 0.00010 0.00004
Cl12 0.11632 -0.00667 -0.01379
Cl13 0.00080 0.00090 -0.00015
Cl14 0.00088 -0.00148 -0.00095
Cl15 0.00040 -0.00093 -0.00019
Cl16 -0.00100 -0.00058 0.00019
Cl17 -0.00149 0.00082 0.00042
Cl18 0.00063 -0.00023 -0.00066
Cl19 -0.00816 0.00926 -0.00540
Cl20 -0.00033 -0.00066 -0.00082
Cl21 0.00039 -0.00085 -0.00033
Cl22 -0.00046 0.00120 0.00128
Cl23 0.00080 -0.00376 -0.00204
Cl24 -0.00119 -0.00146 -0.00113
Cl25 -0.00083 0.00204 0.00055
Cl26 0.00000 -0.00070 0.00005
Cl27 0.00143 -0.00123 -0.00092
Cl28 -0.00087 0.00116 0.00043
Cl29 -0.00059 0.00106 -0.00027
Cl30 0.00076 -0.00098 -0.00108
Cl31 -0.00148 0.00117 0.00036
Cl32 0.00250 0.00040 -0.00513
Cl33 -0.01107 -0.00899 0.00081
Cl34 -0.00352 0.00151 0.00057
Cl35 -0.00119 0.00125 0.00025
Cl36 0.00208 -0.00107 -0.00099
Cl37 -0.00020 0.00084 0.00113
Cl38 -0.00596 -0.00125 -0.01069
Cl39 0.00004 -0.00051 -0.00027
Cl40 -0.00102 0.00043 0.00011
Cl41 -0.00127 0.00244 0.00106
Cl42 -0.00037 -0.00078 -0.00062
Bi1 0.00094 0.00092 -0.00012
Bi2 -0.00072 0.00068 0.00322
Bi3 0.00062 0.00097 -0.00070
Bi4 0.00021 0.00127 -0.00035

Cl12 moved by 0.00368 0.01454 -0.00003
Al1 -0.00371 -0.00132 0.00162
Al2 0.00003 0.00016 -0.00080
Al3 -0.00014 -0.00009 -0.00006
Al4 0.00305 0.00978 0.00859
Al5 -0.00122 -0.00078 0.00111
Al6 -0.00069 0.00247 0.00083
Al7 -0.00037 -0.00011 0.00035
Al8 0.00914 0.00883 0.00168
Al9 0.00028 0.00027 -0.00050
Al10 -0.00438 0.00030 0.00117
Cl1 -0.00012 0.00075 -0.00068
Cl2 0.00061 -0.00170 0.00044
Cl3 0.00522 -0.00018 0.00349
Cl4 -0.00340 -0.00385 -0.00055
Cl5 -0.00020 0.00042 0.00031
Cl6 0.00130 -0.00118 -0.00058
Cl7 -0.00017 0.00039 0.00019
Cl8 0.00173 0.00075 -0.00148
Cl9 0.00054 -0.00049 -0.00188
Cl10 -0.00019 0.00034 0.00060
Cl11 -0.00008 -0.00009 -0.00007
Cl12 -0.02284 -0.05089 -0.01730
Cl13 -0.00028 0.00052 0.00096
Cl14 0.00075 -0.00135 -0.00080
Cl15 0.00087 -0.00093 -0.00044
Cl16 0.00033 0.00051 0.00148
Cl17 -0.00117 0.00078 0.00050
Cl18 0.00095 -0.00073 0.00046
Cl19 -0.00601 0.00381 -0.00310
Cl20 0.00146 0.00085 -0.00200
Cl21 0.00077 -0.00086 -0.00050
Cl22 -0.00102 0.00109 0.00117
Cl23 0.00294 0.01564 0.00982
Cl24 0.00042 -0.00062 -0.00080
Cl25 -0.00068 0.00170 0.00118
Cl26 0.00020 -0.00082 0.00023
Cl27 0.00122 -0.00133 -0.00076
Cl28 -0.00096 0.00123 0.00039
Cl29 -0.00102 0.00067 0.00015
Cl30 0.00036 -0.00115 -0.00151
Cl31 -0.00085 0.00212 -0.00035
Cl32 -0.00077 0.00130 -0.01088
Cl33 0.01384 0.00646 -0.00163
Cl34 -0.00054 0.00095 0.00021
Cl35 -0.00074 0.00141 0.00007
Cl36 0.00169 -0.00075 -0.00084
Cl37 -0.00033 0.00096 0.00128
Cl38 0.00483 -0.00216 0.00553
Cl39 0.00070 -0.00050 -0.00020
Cl40 -0.00116 0.00044 0.00013
Cl41 -0.00212 0.00567 0.00305
Cl42 0.00168 -0.00065 -0.00016
Bi1 -0.00114 0.00088 -0.00121
Bi2 -0.00036 0.00159 0.00171
Bi3 0.00104 -0.00140 0.00145
Bi4 0.00070 0.00090 -0.00104

Cl12 moved by -0.00368 -0.01454 0.00003
Al1 0.00429 0.00135 0.00052
Al2 -0.00050 -0.00013 -0.00061
Al3 -0.00015 -0.00041 0.00016
Al4 -0.00329 -0.00885 -0.00798
Al5 -0.00132 0.00028 0.00004
Al6 0.00027 -0.00244 -0.00081
Al7 0.00059 -0.00012 -0.00084
Al8 -0.00908 -0.00827 -0.00047
Al9 0.00084 -0.00037 0.00013
Al10 0.00489 -0.00108 0.00036
Cl1 -0.00073 0.00079 0.00049
Cl2 0.00050 -0.00153 -0.00007
Cl3 -0.00401 -0.00165 -0.00409
Cl4 0.00165 0.00440 0.00059
Cl5 -0.00053 0.00019 0.00022
Cl6 0.00162 -0.00123 -0.00096
Cl7 -0.00023 0.00039 0.00048
Cl8 -0.00098 -0.00195 0.00042
Cl9 0.00078 -0.00181 0.00190
Cl10 -0.00052 0.00090 0.00092
Cl11 -0.00146 0.00137 0.00008
Cl12 0.02390 0.04906 0.01547
Cl13 -0.00014 0.00179 -0.00086
Cl14 0.00077 -0.00150 -0.00092
Cl15 0.00060 -0.00126 -0.00014
Cl16 -0.00107 -0.00024 0.00021
Cl17 -0.00105 0.00107 0.00041
Cl18 0.00052 -0.00029 -0.00038
Cl19 0.00606 -0.00312 0.00272
Cl20 -0.00020 -0.00105 -0.00063
Cl21 0.00061 -0.00131 -0.00022
Cl22 -0.00080 0.00132 0.00128
Cl23 -0.00430 -0.01444 -0.00966
Cl24 -0.00030 -0.00115 -0.00103
Cl25 -0.00076 0.00189 0.00063
Cl26 0.00018 -0.00089 0.00005
Cl27 0.00124 -0.00147 -0.00079
Cl28 -0.00100 0.00108 0.00025
Cl29 -0.00128 0.00075 0.00029
Cl30 0.00062 -0.00103 -0.00115
Cl31 -0.00177 0.00089 0.00079
Cl32 0.00201 -0.00449 0.01051
Cl33 -0.01329 -0.00794 0.00113
Cl34 -0.00074 0.00050 0.00079
Cl35 -0.00095 0.00102 0.00027
Cl36 0.00190 -0.00118 -0.00121
Cl37 -0.00030 0.00074 0.00117
Cl38 -0.00395 0.00093 -0.00577
Cl39 0.00042 -0.00024 -0.00030
Cl40 -0.00048 0.00099 0.00175
Cl41 -0.00027 -0.00248 -0.00227
Cl42 -0.00001 -0.00079 -0.00075
Bi1 0.00019 0.00154 -0.00015
Bi2 -0.00079 -0.00123 -0.00072
Bi3 0.00093 0.00110 -0.00089
Bi4 0.00085 0.00161 -0.00034

Cl12 moved by 0.00010 0.00062 0.01499
Al1 -0.00242 -0.00187 0.00294
Al2 -0.00137 0.00002 -0.00239
Al3 0.00036 0.00179 -0.00102
Al4 -0.00363 0.01369 0.05594
Al5 -0.00139 -0.00066 0.00121
Al6 -0.00118 0.00447 -0.00315
Al7 0.00122 -0.00001 -0.00036
Al8 -0.01473 0.00255 0.01633
Al9 -0.00032 0.00032 -0.00241
Al10 -0.00080 -0.00046 0.00226
Cl1 -0.00027 0.00057 -0.00091
Cl2 0.00065 -0.00163 0.00109
Cl3 0.00765 0.00157 0.00401
Cl4 -0.02249 0.00513 0.01265
Cl5 -0.00094 -0.00035 0.00053
Cl6 0.00208 -0.00107 -0.00001
Cl7 -0.00031 0.00047 0.00120
Cl8 0.00063 -0.00010 -0.00208
Cl9 0.00048 -0.00507 0.00370
Cl10 0.00043 0.00024 0.00159
Cl11 -0.00036 0.00050 -0.00096
Cl12 0.01301 -0.02277 -0.12891
Cl13 -0.00008 0.00109 0.00160
Cl14 0.00064 -0.00205 0.00043
Cl15 0.00076 -0.00084 -0.00040
Cl16 0.00005 0.00049 0.00118
Cl17 -0.00091 0.00089 0.00079
Cl18 0.00121 -0.00082 0.00141
Cl19 0.00429 -0.00419 -0.00034
Cl20 0.00087 0.00030 -0.00211
Cl21 0.00061 -0.00091 -0.00047
Cl22 -0.00099 0.00099 0.00108
Cl23 0.00237 0.01137 0.00438
Cl24 0.00014 -0.00042 -0.00089
Cl25 -0.00056 0.00155 0.00175
Cl26 0.00015 -0.00096 0.00078
Cl27 0.00089 -0.00210 -0.00036
Cl28 -0.00102 0.00124 0.00058
Cl29 -0.00109 0.00018 0.00049
Cl30 0.00025 -0.00126 -0.00142
Cl31 -0.00087 0.00218 -0.00098
Cl32 0.00267 -0.01249 0.02043
Cl33 0.00178 -0.00026 -0.00180
Cl34 -0.00079 0.00049 0.00003
Cl35 -0.00063 0.00119 0.00012
Cl36 0.00167 -0.00078 -0.00064
Cl37 -0.00042 0.00073 0.00196
Cl38 0.01355 -0.00048 0.01437
Cl39 0.00100 -0.00039 0.00018
Cl40 -0.00005 0.00138 0.00330
Cl41 -0.00229 0.00647 0.00219
Cl42 0.00105 -0.00076 -0.00059
Bi1 -0.00075 0.00104 -0.00188
Bi2 -0.00169 -0.00037 -0.00636
Bi3 0.00048 -0.00229 0.00260
Bi4 0.00145 0.00247 -0.00266

Cl12 moved by -0.00010 -0.00062 -0.01499
Al1 0.00298 0.00192 -0.00078
Al2 0.00090 0.00001 0.00099
Al3 -0.00065 -0.00227 0.00112
Al4 0.00322 -0.01462 -0.06089
Al5 -0.00114 0.00016 -0.00009
Al6 0.00075 -0.00444 0.00318
Al7 -0.00099 -0.00022 -0.00013
Al8 0.01474 -0.00193 -0.01511
Al9 0.00144 -0.00041 0.00205
Al10 0.00142 -0.00035 -0.00073
Cl1 -0.00059 0.00098 0.00073
Cl2 0.00045 -0.00160 -0.00071
Cl3 -0.00653 -0.00343 -0.00464
Cl4 0.02133 -0.00472 -0.01292
Cl5 0.00020 0.00096 -0.00001
Cl6 0.00084 -0.00134 -0.00153
Cl7 -0.00011 0.00030 -0.00052
Cl8 0.00018 -0.00106 0.00101
Cl9 0.00085 0.00264 -0.00358
Cl10 -0.00114 0.00099 -0.00008
Cl11 -0.00119 0.00080 0.00097
Cl12 -0.01202 0.02247 0.13275
Cl13 -0.00034 0.00121 -0.00150
Cl14 0.00088 -0.00080 -0.00214
Cl15 0.00072 -0.00135 -0.00017
Cl16 -0.00079 -0.00022 0.00051
Cl17 -0.00131 0.00095 0.00012
Cl18 0.00026 -0.00020 -0.00133
Cl19 -0.00436 0.00494 -0.00013
Cl20 0.00038 -0.00052 -0.00051
Cl21 0.00076 -0.00125 -0.00026
Cl22 -0.00083 0.00141 0.00137
Cl23 -0.00369 -0.00987 -0.00392
Cl24 -0.00002 -0.00135 -0.00095
Cl25 -0.00088 0.00205 0.00005
Cl26 0.00023 -0.00075 -0.00051
Cl27 0.00156 -0.00070 -0.00120
Cl28 -0.00094 0.00107 0.00007
Cl29 -0.00120 0.00123 -0.00006
Cl30 0.00073 -0.00091 -0.00124
Cl31 -0.00174 0.00083 0.00143
Cl32 -0.00145 0.00965 -0.02118
Cl33 -0.00172 -0.00150 0.00136
Cl34 -0.00049 0.00096 0.00097
Cl35 -0.00106 0.00124 0.00022
Cl36 0.00192 -0.00115 -0.00139
Cl37 -0.00022 0.00098 0.00049
Cl38 -0.01236 -0.00066 -0.01438
Cl39 0.00012 -0.00035 -0.00068
Cl40 -0.00158 0.00004 -0.00143
Cl41 -0.00008 -0.00329 -0.00149
Cl42 0.00060 -0.00068 -0.00033
Bi1 -0.00020 0.00138 0.00053
Bi2 0.00056 0.00075 0.00739
Bi3 0.00148 0.00200 -0.00203
Bi4 0.00009 0.00004 0.00128

Cl13 moved by 0.01500 0.00004 0.00003
Al1 0.00109 -0.00267 0.00144
Al2 -0.00064 -0.00028 -0.00140
Al3 0.00013 -0.00005 0.00039
Al4 0.01012 -0.00324 -0.00614
Al5 -0.00139 0.00011 0.00075
Al6 -0.00019 -0.00003 -0.00044
Al7 -0.00003 -0.00010 -0.00042
Al8 0.00082 -0.00092 -0.00313
Al9 0.00026 0.00010 -0.00026
Al10 -0.00035 -0.00083 0.00086
Cl1 -0.00039 0.00084 -0.00024
Cl2 0.00060 -0.00185 0.00022
Cl3 0.00959 -0.00096 -0.01033
Cl4 0.00620 0.00389 0.01426
Cl5 -0.00132 0.00548 -0.00127
Cl6 0.00104 -0.00158 -0.00040
Cl7 -0.00015 0.00042 0.00046
Cl8 0.00030 -0.00015 -0.00079
Cl9 0.00054 -0.00114 -0.00001
Cl10 -0.00017 0.00062 0.00089
Cl11 0.00042 0.00121 0.00056
Cl12 -0.00048 -0.00076 -0.00083
Cl13 -0.03588 0.01221 0.00288
Cl14 0.00076 -0.00132 -0.00119
Cl15 0.00205 -0.00271 0.00001
Cl16 0.00443 0.00453 0.00001
Cl17 -0.00104 0.00104 0.00039
Cl18 0.00097 -0.00059 -0.00016
Cl19 -0.00003 0.00006 0.00062
Cl20 0.00070 -0.00012 -0.00133
Cl21 0.00069 -0.00115 -0.00033
Cl22 -0.00105 0.00120 0.00123
Cl23 -0.00287 0.00158 -0.00050
Cl24 0.00041 -0.00066 -0.00087
Cl25 -0.00062 0.00153 0.00100
Cl26 0.00022 -0.00086 0.00041
Cl27 0.00003 -0.00718 0.00012
Cl28 -0.00126 0.00119 0.00011
Cl29 -0.00115 0.00060 0.00028
Cl30 0.00031 -0.00110 -0.00134
Cl31 -0.00142 0.00139 0.00023
Cl32 -0.00133 -0.00168 -0.00064
Cl33 0.00026 -0.00025 -0.00005
Cl34 -0.00046 0.00075 0.00043
Cl35 -0.00051 0.00101 0.00014
Cl36 0.00177 -0.00103 -0.00104
Cl37 -0.00037 0.00083 0.00128
Cl38 0.00039 -0.00054 0.00000
Cl39 0.00067 -0.00026 -0.00023
Cl40 -0.00059 0.00146 0.00159
Cl41 -0.00117 0.00164 0.00034
Cl42 0.00101 -0.00066 -0.00034
Bi1 -0.00197 0.00196 -0.00054
Bi2 0.00685 -0.01099 0.00372
Bi3 0.00110 -0.00045 0.00029
Bi4 0.00310 0.00045 -0.00068

Cl13 moved by -0.01500 -0.00004 -0.00003
Al1 -0.00056 0.00270 0.00073
Al2 0.00017 0.00031 0.00000
Al3 -0.00041 -0.00045 -0.00027
Al4 -0.01015 0.00388 0.00660
Al5 -0.00115 -0.00060 0.00039
Al6 -0.00023 0.00005 0.00044
Al7 0.00025 -0.00012 -0.00008
Al8 -0.00075 0.00156 0.00423
Al9 0.00085 -0.00019 -0.00010
Al10 0.00089 0.00003 0.00066
Cl1 -0.00045 0.00071 0.00005
Cl2 0.00051 -0.00138 0.00016
Cl3 -0.00855 -0.00083 0.01001
Cl4 -0.00769 -0.00333 -0.01413
Cl5 0.00063 -0.00476 0.00175
Cl6 0.00189 -0.00078 -0.00115
Cl7 -0.00026 0.00034 0.00021
Cl8 0.00050 -0.00102 -0.00028
Cl9 0.00077 -0.00116 -0.00001
Cl10 -0.00053 0.00062 0.00063
Cl11 -0.00194 0.00009 -0.00055
Cl12 0.00155 -0.00113 -0.00109
Cl13 0.03523 -0.00950 -0.00298
Cl14 0.00077 -0.00153 -0.00054
Cl15 -0.00054 0.00046 -0.00058
Cl16 -0.00529 -0.00442 0.00171
Cl17 -0.00118 0.00081 0.00052
Cl18 0.00051 -0.00043 0.00024
Cl19 0.00002 0.00063 -0.00100
Cl20 0.00056 -0.00009 -0.00129
Cl21 0.00068 -0.00102 -0.00039
Cl22 -0.00078 0.00120 0.00121
Cl23 0.00157 0.00010 0.00089
Cl24 -0.00028 -0.00111 -0.00097
Cl25 -0.00082 0.00206 0.00080
Cl26 0.00016 -0.00085 -0.00014
Cl27 0.00239 0.00430 -0.00166
Cl28 -0.00071 0.00112 0.00053
Cl29 -0.00115 0.00081 0.00016
Cl30 0.00066 -0.00107 -0.00133
Cl31 -0.00119 0.00163 0.00021
Cl32 0.00262 -0.00157 0.00033
Cl33 -0.00005 -0.00141 -0.00040
Cl34 -0.00081 0.00070 0.00057
Cl35 -0.00117 0.00141 0.00020
Cl36 0.00182 -0.00090 -0.00100
Cl37 -0.00027 0.00087 0.00117
Cl38 0.00046 -0.00065 -0.00027
Cl39 0.00046 -0.00048 -0.00026
Cl40 -0.00106 -0.00001 0.00030
Cl41 -0.00118 0.00142 0.00033
Cl42 0.00065 -0.00079 -0.00057
Bi1 0.00099 0.00046 -0.00081
Bi2 -0.00780 0.01111 -0.00275
Bi3 0.00087 0.00016 0.00027
Bi4 -0.00151 0.00205 -0.00071

Cl13 moved by 0.00368 0.01454 -0.00003
Al1 -0.00356 -0.00100 0.00187
Al2 0.00040 0.00093 0.00087
Al3 -0.00036 -0.00075 0.00053
Al4 -0.00095 0.02057 0.02388
Al5 -0.00150 -0.00220 -0.00028
Al6 -0.00042 -0.00020 -0.00017
Al7 0.00005 -0.00024 0.00045
Al8 0.00027 0.00071 0.00118
Al9 0.00124 0.00017 -0.00045
Al10 0.00034 -0.00043 0.00083
Cl1 -0.00042 0.00070 0.00020
Cl2 0.00033 -0.00162 0.00064
Cl3 0.00255 -0.00286 -0.00158
Cl4 0.00183 -0.00065 0.00356
Cl5 0.00328 0.00423 -0.00148
Cl6 -0.00250 -0.00369 -0.00170
Cl7 -0.00024 0.00030 0.00005
Cl8 0.00090 -0.00018 -0.00127
Cl9 0.00081 -0.00115 -0.00013
Cl10 -0.00060 0.00060 0.00075
Cl11 -0.00079 0.00044 0.00002
Cl12 0.00054 -0.00159 -0.00097
Cl13 0.00246 -0.10515 -0.00294
Cl14 0.00104 0.00062 -0.00058
Cl15 -0.00012 0.00149 -0.00090
Cl16 0.00696 0.00524 0.00072
Cl17 -0.00131 0.00041 0.00036
Cl18 0.00058 -0.00030 0.00029
Cl19 0.00003 0.00022 -0.00039
Cl20 0.00068 0.00026 -0.00129
Cl21 0.00082 -0.00088 -0.00050
Cl22 -0.00084 0.00121 0.00068
Cl23 0.00290 0.00790 -0.01214
Cl24 0.00027 -0.00072 -0.00070
Cl25 -0.00099 0.00233 0.00144
Cl26 0.00015 -0.00088 -0.00043
Cl27 0.00563 0.01437 -0.00301
Cl28 0.00047 0.00136 0.00128
Cl29 -0.00107 0.00093 0.00014
Cl30 0.00053 -0.00113 -0.00187
Cl31 -0.00091 0.00244 -0.00033
Cl32 -0.00162 0.00899 0.00733
Cl33 0.00013 -0.00117 -0.00032
Cl34 -0.00073 0.00074 0.00039
Cl35 -0.00150 0.00215 0.00021
Cl36 0.00233 -0.00084 -0.00030
Cl37 -0.00025 0.00152 0.00070
Cl38 0.00043 -0.00075 -0.00019
Cl39 0.00024 -0.00086 -0.00042
Cl40 -0.00105 -0.00228 -0.00121
Cl41 -0.00104 0.00183 0.00018
Cl42 0.00073 -0.00072 -0.00065
Bi1 -0.00071 -0.00073 -0.00273
Bi2 -0.01057 0.05311 -0.01037
Bi3 0.00061 -0.00110 0.00162
Bi4 -0.00546 -0.00171 -0.00086

Cl13 moved by -0.00368 -0.01454 0.00003
Al1 0.00410 0.00097 0.00026
Al2 -0.00087 -0.00091 -0.00225
Al3 0.00007 0.00025 -0.00040
Al4 0.00063 -0.02001 -0.02279
Al5 -0.00102 0.00173 0.00139
Al6 0.00000 0.00020 0.00019
Al7 0.00017 0.00002 -0.00093
Al8 -0.00021 -0.00004 0.00002
Al9 -0.00012 -0.00027 0.00009
Al10 0.00021 -0.00035 0.00069
Cl1 -0.00043 0.00084 -0.00038
Cl2 0.00078 -0.00159 -0.00027
Cl3 -0.00119 0.00106 0.00092
Cl4 -0.00347 0.00107 -0.00380
Cl5 -0.00393 -0.00351 0.00193
Cl6 0.00537 0.00125 0.00017
Cl7 -0.00016 0.00046 0.00061
Cl8 -0.00010 -0.00097 0.00019
Cl9 0.00050 -0.00114 0.00011
Cl10 -0.00011 0.00063 0.00076
Cl11 -0.00075 0.00084 -0.00002
Cl12 0.00055 -0.00029 -0.00096
Cl13 -0.00170 0.10484 0.00368
Cl14 0.00048 -0.00351 -0.00119
Cl15 0.00162 -0.00373 0.00034
Cl16 -0.00795 -0.00511 0.00103
Cl17 -0.00091 0.00145 0.00055
Cl18 0.00089 -0.00072 -0.00021
Cl19 -0.00004 0.00049 -0.00001
Cl20 0.00058 -0.00047 -0.00132
Cl21 0.00055 -0.00130 -0.00023
Cl22 -0.00098 0.00119 0.00176
Cl23 -0.00421 -0.00628 0.01278
Cl24 -0.00014 -0.00104 -0.00113
Cl25 -0.00045 0.00127 0.00035
Cl26 0.00023 -0.00084 0.00070
Cl27 -0.00313 -0.01696 0.00144
Cl28 -0.00242 0.00094 -0.00063
Cl29 -0.00122 0.00049 0.00029
Cl30 0.00045 -0.00104 -0.00080
Cl31 -0.00170 0.00058 0.00078
Cl32 0.00281 -0.01188 -0.00738
Cl33 0.00007 -0.00051 -0.00014
Cl34 -0.00054 0.00071 0.00061
Cl35 -0.00018 0.00027 0.00013
Cl36 0.00126 -0.00109 -0.00174
Cl37 -0.00039 0.00019 0.00174
Cl38 0.00041 -0.00043 -0.00009
Cl39 0.00088 0.00012 -0.00008
Cl40 -0.00058 0.00368 0.00307
Cl41 -0.00132 0.00123 0.00049
Cl42 0.00093 -0.00073 -0.00027
Bi1 -0.00020 0.00311 0.00137
Bi2 0.00855 -0.05019 0.01018
Bi3 0.00136 0.00080 -0.00105
Bi4 0.00697 0.00425 -0.00054

Cl13 moved by 0.00010 0.00062 0.01499
Al1 0.00491 0.00405 0.00249
Al2 -0.00194 -0.00006 -0.00344
Al3 -0.00016 -0.00014 -0.00280
Al4 -0.00268 0.01180 0.04371
Al5 -0.00118 -0.00037 0.00265
Al6 -0.00028 0.00004 -0.00315
Al7 0.00007 0.00004 -0.00244
Al8 0.00014 -0.00118 -0.00552
Al9 0.00055 -0.00043 -0.00038
Al10 -0.00022 -0.00173 0.00067
Cl1 -0.00037 0.00140 -0.00081
Cl2 0.00054 -0.00122 -0.00048
Cl3 -0.01113 -0.00082 0.00769
Cl4 0.01088 0.00447 0.01603
Cl5 -0.00235 -0.00268 0.00076
Cl6 0.00420 -0.00021 0.00042
Cl7 -0.00012 0.00028 0.00142
Cl8 -0.00019 -0.00145 0.00077
Cl9 0.00049 -0.00134 0.00049
Cl10 -0.00034 0.00088 0.00174
Cl11 0.00036 0.00155 0.00088
Cl12 0.00074 -0.00008 0.00056
Cl13 0.00329 -0.00853 -0.09595
Cl14 0.00070 -0.00097 0.00153
Cl15 0.00119 -0.00171 -0.00051
Cl16 -0.00095 -0.00100 -0.00170
Cl17 -0.00059 0.00121 0.00055
Cl18 0.00029 -0.00026 0.00132
Cl19 -0.00002 -0.00009 0.00151
Cl20 0.00061 0.00001 -0.00169
Cl21 0.00054 -0.00120 -0.00006
Cl22 -0.00087 0.00134 0.00224
Cl23 -0.00542 -0.01139 0.01503
Cl24 -0.00054 -0.00179 -0.00218
Cl25 -0.00064 0.00164 0.00022
Cl26 0.00039 -0.00116 0.00126
Cl27 -0.00200 -0.01357 0.00124
Cl28 -0.00223 0.00100 -0.00089
Cl29 -0.00133 0.00056 0.00079
Cl30 0.00086 -0.00085 -0.00009
Cl31 -0.00194 0.00091 0.00077
Cl32 -0.00162 0.01350 -0.00096
Cl33 0.00049 0.00010 0.00004
Cl34 -0.00059 0.00091 0.00103
Cl35 -0.00062 0.00129 -0.00031
Cl36 0.00143 -0.00103 -0.00238
Cl37 -0.00035 0.00071 0.00187
Cl38 0.00048 -0.00069 0.00113
Cl39 0.00078 -0.00023 0.00004
Cl40 0.00023 -0.00041 0.00134
Cl41 -0.00147 0.00105 0.00080
Cl42 0.00106 -0.00048 0.00028
Bi1 -0.00098 0.00205 0.00289
Bi2 0.00104 0.00219 0.01165
Bi3 0.00135 0.00106 -0.00260
Bi4 0.00548 0.00303 0.00054

Cl13 moved by -0.00010 -0.00062 -0.01499
Al1 -0.00434 -0.00401 -0.00032
Al2 0.00149 0.00008 0.00203
Al3 -0.00012 -0.00036 0.00290
Al4 0.00210 -0.00951 -0.03793
Al5 -0.00137 -0.00014 -0.00150
Al6 -0.00014 -0.00002 0.00314
Al7 0.00015 -0.00026 0.00194
Al8 -0.00007 0.00182 0.00660
Al9 0.00056 0.00034 0.00000
Al10 0.00076 0.00092 0.00085
Cl1 -0.00048 0.00016 0.00063
Cl2 0.00056 -0.00201 0.00085
Cl3 0.01216 -0.00099 -0.00817
Cl4 -0.01216 -0.00389 -0.01589
Cl5 0.00161 0.00332 -0.00023
Cl6 -0.00126 -0.00218 -0.00195
Cl7 -0.00029 0.00049 -0.00076
Cl8 0.00098 0.00029 -0.00184
Cl9 0.00082 -0.00097 -0.00050
Cl10 -0.00036 0.00036 -0.00022
Cl11 -0.00188 -0.00025 -0.00087
Cl12 0.00035 -0.00180 -0.00247
Cl13 -0.00340 0.00932 0.09038
Cl14 0.00082 -0.00193 -0.00328
Cl15 0.00029 -0.00047 -0.00008
Cl16 0.00027 0.00130 0.00338
Cl17 -0.00163 0.00064 0.00036
Cl18 0.00121 -0.00076 -0.00127
Cl19 0.00001 0.00078 -0.00189
Cl20 0.00064 -0.00022 -0.00094
Cl21 0.00083 -0.00097 -0.00066
Cl22 -0.00096 0.00106 0.00021
Cl23 0.00403 0.01270 -0.01421
Cl24 0.00066 0.00002 0.00034
Cl25 -0.00080 0.00194 0.00158
Cl26 -0.00002 -0.00055 -0.00098
Cl27 0.00442 0.01067 -0.00280
Cl28 0.00027 0.00131 0.00153
Cl29 -0.00096 0.00085 -0.00035
Cl30 0.00012 -0.00133 -0.00257
Cl31 -0.00067 0.00211 -0.00032
Cl32 0.00288 -0.01654 0.00071
Cl33 -0.00029 -0.00177 -0.00049
Cl34 -0.00068 0.00054 -0.00003
Cl35 -0.00107 0.00115 0.00064
Cl36 0.00216 -0.00090 0.00033
Cl37 -0.00029 0.00099 0.00059
Cl38 0.00037 -0.00050 -0.00139
Cl39 0.00034 -0.00051 -0.00054
Cl40 -0.00191 0.00194 0.00050
Cl41 -0.00088 0.00202 -0.00013
Cl42 0.00060 -0.00096 -0.00119
Bi1 0.00001 0.00038 -0.00423
Bi2 -0.00221 -0.00181 -0.01070
Bi3 0.00062 -0.00135 0.00316
Bi4 -0.00388 -0.00052 -0.00193

Cl14 moved by 0.01500 0.00004 0.00003
Al1 0.00031 0.00067 0.00092
Al2 -0.00029 0.00032 -0.00075
Al3 0.00870 0.00043 0.00178
Al4 0.00010 0.00049 0.00049
Al5 -0.00121 -0.00024 0.00032
Al6 -0.00011 -0.00281 0.00068
Al7 -0.00038 -0.00013 -0.00011
Al8 0.00008 -0.00010 0.00084
Al9 -0.00054 -0.00006 -0.00058
Al10 0.00023 -0.00044 0.00086
Cl1 -0.00043 0.00078 0.00000
Cl2 0.00061 -0.00166 0.00031
Cl3 0.00058 -0.00101 -0.00026
Cl4 -0.00087 0.00027 -0.00019
Cl5 0.00041 0.00111 0.00023
Cl6 0.00159 -0.00124 -0.00072
Cl7 -0.00013 0.00041 0.00029
Cl8 0.00040 -0.00069 -0.00038
Cl9 -0.00141 -0.00053 -0.00068
Cl10 0.00012 0.00082 0.00084
Cl11 -0.00071 0.00071 -0.00004
Cl12 0.00042 -0.00092 -0.00107
Cl13 -0.00022 0.00145 -0.00002
Cl14 -0.03003 -0.01005 0.00123
Cl15 0.00102 -0.00113 -0.00011
Cl16 0.00033 -0.00016 -0.00003
Cl17 0.00056 -0.00017 0.00084
Cl18 0.00556 0.00374 -0.00131
Cl19 -0.00005 0.00081 -0.00054
Cl20 0.00063 -0.00010 -0.00130
Cl21 0.00130 -0.00104 -0.00047
Cl22 -0.00166 0.00105 0.00102
Cl23 -0.00080 0.00070 0.00024
Cl24 0.00033 -0.00089 -0.00078
Cl25 -0.00083 0.00181 0.00110
Cl26 0.00023 -0.00087 0.00005
Cl27 -0.00068 -0.00059 -0.00111
Cl28 -0.00315 0.00013 0.00080
Cl29 0.00712 0.00012 -0.01037
Cl30 0.01049 0.00351 0.01287
Cl31 -0.00141 0.00113 0.00193
Cl32 0.00062 -0.00155 -0.00014
Cl33 0.00006 -0.00078 -0.00026
Cl34 -0.00052 0.00073 0.00049
Cl35 -0.00080 0.00117 0.00012
Cl36 0.00188 -0.00114 -0.00145
Cl37 -0.00245 -0.00043 0.00088
Cl38 0.00040 -0.00053 -0.00022
Cl39 0.00104 -0.00035 -0.00020
Cl40 -0.00076 0.00076 0.00104
Cl41 -0.00085 0.00191 0.00013
Cl42 0.00091 -0.00071 -0.00054
Bi1 -0.00115 0.00120 -0.00111
Bi2 -0.00090 -0.00007 0.00039
Bi3 0.00114 -0.00128 -0.00361
Bi4 0.00517 0.00544 -0.00232

Cl14 moved by -0.01500 -0.00004 -0.00003
Al1 0.00025 -0.00063 0.00122
Al2 -0.00018 -0.00030 -0.00065
Al3 -0.00898 -0.00079 -0.00144
Al4 -0.00027 0.00027 0.00016
Al5 -0.00131 -0.00026 0.00081
Al6 -0.00029 0.00282 -0.00070
Al7 0.00060 -0.00008 -0.00039
Al8 -0.00002 0.00075 0.00025
Al9 0.00166 -0.00003 0.00021
Al10 0.00031 -0.00036 0.00066
Cl1 -0.00042 0.00077 -0.00018
Cl2 0.00049 -0.00157 0.00006
Cl3 0.00065 -0.00082 -0.00030
Cl4 -0.00071 0.00023 0.00007
Cl5 -0.00111 -0.00038 0.00028
Cl6 0.00134 -0.00116 -0.00081
Cl7 -0.00028 0.00036 0.00038
Cl8 0.00040 -0.00047 -0.00068
Cl9 0.00271 -0.00183 0.00076
Cl10 -0.00082 0.00041 0.00068
Cl11 -0.00082 0.00058 0.00005
Cl12 0.00066 -0.00096 -0.00083
Cl13 -0.00021 0.00086 0.00011
Cl14 0.03147 0.00653 -0.00264
Cl15 0.00046 -0.00107 -0.00046
Cl16 -0.00108 0.00044 0.00175
Cl17 -0.00284 0.00207 0.00005
Cl18 -0.00396 -0.00460 0.00135
Cl19 0.00003 -0.00012 0.00016
Cl20 0.00062 -0.00011 -0.00133
Cl21 0.00008 -0.00114 -0.00025
Cl22 -0.00015 0.00136 0.00145
Cl23 -0.00052 0.00092 0.00022
Cl24 -0.00021 -0.00088 -0.00106
Cl25 -0.00061 0.00178 0.00070
Cl26 0.00015 -0.00085 0.00022
Cl27 0.00314 -0.00226 -0.00042
Cl28 0.00119 0.00214 -0.00013
Cl29 -0.00927 0.00125 0.01058
Cl30 -0.00967 -0.00579 -0.01582
Cl31 -0.00120 0.00188 -0.00150
Cl32 0.00065 -0.00161 -0.00015
Cl33 0.00014 -0.00089 -0.00019
Cl34 -0.00076 0.00071 0.00050
Cl35 -0.00088 0.00126 0.00022
Cl36 0.00169 -0.00081 -0.00063
Cl37 0.00180 0.00222 0.00158
Cl38 0.00045 -0.00066 -0.00004
Cl39 0.00008 -0.00038 -0.00029
Cl40 -0.00087 0.00067 0.00084
Cl41 -0.00150 0.00115 0.00055
Cl42 0.00076 -0.00074 -0.00037
Bi1 0.00020 0.00122 -0.00022
Bi2 -0.00029 0.00041 0.00063
Bi3 0.00081 0.00099 0.00418
Bi4 -0.00355 -0.00252 0.00086

Cl14 moved by 0.00368 0.01454 -0.00003
Al1 0.00002 -0.00002 0.00039
Al2 -0.00049 -0.00187 -0.00154
Al3 0.00208 0.02385 0.02586
Al4 -0.00013 -0.00014 0.00084
Al5 0.00082 0.00100 0.00187
Al6 -0.00389 -0.00086 0.00162
Al7 0.00027 -0.00025 -0.00016
Al8 -0.00032 -0.00056 0.00162
Al9 -0.00040 -0.00012 -0.00131
Al10 0.00027 -0.00088 0.00154
Cl1 -0.00055 0.00096 -0.00072
Cl2 0.00051 -0.00143 0.00085
Cl3 0.00071 -0.00064 -0.00032
Cl4 -0.00069 0.00030 -0.00035
Cl5 0.00461 0.01613 -0.00074
Cl6 0.00295 -0.00071 0.00036
Cl7 -0.00015 0.00085 0.00030
Cl8 0.00043 -0.00074 -0.00068
Cl9 0.00284 0.00435 -0.01302
Cl10 -0.00007 0.00048 0.00043
Cl11 -0.00062 0.00100 -0.00020
Cl12 0.00056 -0.00088 -0.00159
Cl13 -0.00012 0.00328 0.00043
Cl14 -0.01468 -0.10794 -0.00363
Cl15 0.00061 -0.00203 -0.00002
Cl16 -0.00081 0.00020 0.00145
Cl17 -0.00271 0.00215 0.00026
Cl18 0.00820 0.00358 -0.00136
Cl19 0.00041 0.00067 -0.00094
Cl20 0.00023 -0.00015 -0.00187
Cl21 0.00074 -0.00132 -0.00037
Cl22 -0.00110 0.00046 0.00136
Cl23 -0.00057 0.00079 0.00017
Cl24 -0.00015 -0.00086 -0.00075
Cl25 -0.00063 0.00132 0.00140
Cl26 0.00021 -0.00068 0.00040
Cl27 0.00487 -0.00174 -0.00058
Cl28 -0.00494 0.00018 -0.00066
Cl29 0.00013 -0.00141 -0.00087
Cl30 0.00531 -0.00119 0.00457
Cl31 -0.00125 0.00115 0.00032
Cl32 0.00066 -0.00084 -0.00062
Cl33 0.00022 -0.00051 -0.00042
Cl34 -0.00080 0.00076 0.00030
Cl35 -0.00110 0.00066 -0.00006
Cl36 -0.00065 -0.00347 -0.00681
Cl37 -0.00086 0.01257 0.00744
Cl38 0.00073 0.00013 -0.00071
Cl39 0.00073 0.00102 -0.00027
Cl40 -0.00028 0.00104 0.00174
Cl41 -0.00108 0.00145 0.00032
Cl42 0.00071 -0.00066 -0.00051
Bi1 0.00011 0.00249 -0.00101
Bi2 -0.00751 -0.00304 0.00073
Bi3 0.00107 0.00016 0.00014
Bi4 0.00554 0.05195 -0.01459

Cl14 moved by -0.00368 -0.01454 0.00003
Al1 0.00054 0.00008 0.00173
Al2 0.00002 0.00189 0.00017
Al3 -0.00228 -0.02426 -0.02653
Al4 -0.00004 0.00091 -0.00021
Al5 -0.00338 -0.00150 -0.00074
Al6 0.00350 0.00095 -0.00161
Al7 -0.00006 0.00001 -0.00034
Al8 0.00037 0.00122 -0.00052
Al9 0.00150 0.00006 0.00096
Al10 0.00028 0.00008 -0.00003
Cl1 -0.00029 0.00059 0.00054
Cl2 0.00059 -0.00181 -0.00048
Cl3 0.00052 -0.00120 -0.00023
Cl4 -0.00089 0.00020 0.00024
Cl5 -0.00541 -0.01575 0.00126
Cl6 -0.00005 -0.00170 -0.00191
Cl7 -0.00026 -0.00008 0.00035
Cl8 0.00037 -0.00043 -0.00037
Cl9 -0.00155 -0.00670 0.01288
Cl10 -0.00064 0.00075 0.00107
Cl11 -0.00091 0.00030 0.00021
Cl12 0.00052 -0.00100 -0.00031
Cl13 -0.00031 -0.00094 -0.00029
Cl14 0.01593 0.10815 0.00131
Cl15 0.00088 -0.00017 -0.00056
Cl16 0.00008 0.00007 0.00024
Cl17 0.00047 -0.00030 0.00064
Cl18 -0.00648 -0.00447 0.00136
Cl19 -0.00043 0.00001 0.00057
Cl20 0.00103 -0.00007 -0.00074
Cl21 0.00064 -0.00084 -0.00035
Cl22 -0.00071 0.00195 0.00111
Cl23 -0.00075 0.00083 0.00030
Cl24 0.00027 -0.00091 -0.00109
Cl25 -0.00081 0.00227 0.00039
Cl26 0.00017 -0.00102 -0.00013
Cl27 -0.00244 -0.00105 -0.00098
Cl28 0.00304 0.00213 0.00130
Cl29 -0.00256 0.00279 0.00144
Cl30 -0.00426 -0.00091 -0.00715
Cl31 -0.00136 0.00186 0.00017
Cl32 0.00061 -0.00233 0.00034
Cl33 -0.00001 -0.00116 -0.00003
Cl34 -0.00047 0.00069 0.00070
Cl35 -0.00059 0.00177 0.00040
Cl36 0.00428 0.00157 0.00487
Cl37 0.00027 -0.01122 -0.00522
Cl38 0.00011 -0.00132 0.00045
Cl39 0.00040 -0.00175 -0.00023
Cl40 -0.00136 0.00039 0.00013
Cl41 -0.00127 0.00163 0.00035
Cl42 0.00096 -0.00078 -0.00040
Bi1 -0.00108 -0.00006 -0.00033
Bi2 0.00645 0.00336 0.00028
Bi3 0.00089 -0.00047 0.00031
Bi4 -0.00405 -0.05228 0.01473

Cl14 moved by 0.00010 0.00062 0.01499
Al1 0.00022 0.00072 -0.00252
Al2 0.00014 0.00004 0.00157
Al3 -0.00082 0.00966 0.03483
Al4 -0.00016 0.00055 -0.00293
Al5 -0.00229 0.00029 -0.00239
Al6 0.00461 0.00434 0.00065
Al7 -0.00037 -0.00125 -0.00007
Al8 0.00031 0.00131 -0.00171
Al9 0.00099 0.00021 0.00219
Al10 0.00022 -0.00014 -0.00125
Cl1 -0.00033 0.00054 0.00100
Cl2 0.00056 -0.00173 -0.00054
Cl3 0.00047 -0.00099 0.00034
Cl4 -0.00061 0.00034 0.00108
Cl5 -0.00443 -0.01404 0.00125
Cl6 0.00013 -0.00159 -0.00211
Cl7 -0.00021 0.00036 -0.00018
Cl8 0.00035 -0.00092 0.00075
Cl9 -0.00286 -0.01320 0.01779
Cl10 -0.00087 0.00005 -0.00018
Cl11 -0.00091 0.00042 0.00042
Cl12 0.00063 -0.00090 0.00030
Cl13 -0.00054 0.00167 0.00247
Cl14 0.00237 -0.00836 -0.08933
Cl15 0.00158 -0.00107 0.00032
Cl16 -0.00204 0.00061 0.00419
Cl17 -0.00090 0.00060 0.00019
Cl18 -0.00102 -0.00194 -0.00194
Cl19 -0.00047 -0.00040 0.00114
Cl20 0.00070 -0.00028 -0.00022
Cl21 0.00090 -0.00029 -0.00025
Cl22 -0.00059 0.00223 0.00251
Cl23 -0.00076 0.00059 0.00074
Cl24 0.00000 -0.00081 -0.00015
Cl25 -0.00081 0.00212 -0.00022
Cl26 0.00021 -0.00047 -0.00069
Cl27 -0.00195 -0.00107 -0.00072
Cl28 0.00180 0.00123 0.00160
Cl29 -0.01248 0.00132 0.00972
Cl30 0.01502 0.00449 0.01338
Cl31 -0.00142 0.00081 0.00346
Cl32 0.00061 -0.00171 0.00072
Cl33 -0.00005 -0.00095 0.00012
Cl34 -0.00041 0.00095 0.00117
Cl35 -0.00056 0.00124 0.00066
Cl36 0.00245 0.00023 -0.00036
Cl37 -0.00023 0.01482 -0.00166
Cl38 -0.00016 -0.00135 0.00030
Cl39 0.00044 -0.00062 -0.00063
Cl40 -0.00140 0.00051 -0.00019
Cl41 -0.00075 0.00214 0.00014
Cl42 0.00084 -0.00061 -0.00003
Bi1 -0.00038 0.00057 -0.00029
Bi2 0.00549 0.00134 0.00113
Bi3 0.00023 -0.00161 -0.00697
Bi4 -0.00050 0.00001 0.01143

Cl14 moved by -0.00010 -0.00062 -0.01499
Al1 0.00033 -0.00068 0.00466
Al2 -0.00061 0.00000 -0.00297
Al3 0.00057 -0.01202 -0.03953
Al4 -0.00001 0.00021 0.00361
Al5 -0.00023 -0.00078 0.00353
Al6 -0.00504 -0.00434 -0.00069
Al7 0.00059 0.00105 -0.00043
Al8 -0.00025 -0.00066 0.00282
Al9 0.00013 -0.00031 -0.00255
Al10 0.00033 -0.00067 0.00278
Cl1 -0.00052 0.00101 -0.00119
Cl2 0.00055 -0.00149 0.00091
Cl3 0.00077 -0.00084 -0.00090
Cl4 -0.00098 0.00016 -0.00120
Cl5 0.00370 0.01464 -0.00072
Cl6 0.00279 -0.00082 0.00056
Cl7 -0.00019 0.00040 0.00085
Cl8 0.00045 -0.00024 -0.00181
Cl9 0.00422 0.01125 -0.01827
Cl10 0.00017 0.00120 0.00171
Cl11 -0.00062 0.00087 -0.00041
Cl12 0.00045 -0.00098 -0.00221
Cl13 0.00011 0.00069 -0.00235
Cl14 -0.00080 0.00737 0.09301
Cl15 -0.00009 -0.00113 -0.00088
Cl16 0.00124 -0.00033 -0.00243
Cl17 -0.00130 0.00124 0.00072
Cl18 0.00245 0.00091 0.00206
Cl19 0.00046 0.00109 -0.00152
Cl20 0.00055 0.00007 -0.00241
Cl21 0.00047 -0.00189 -0.00048
Cl22 -0.00123 0.00017 -0.00006
Cl23 -0.00055 0.00103 -0.00028
Cl24 0.00011 -0.00096 -0.00169
Cl25 -0.00063 0.00147 0.00201
Cl26 0.00017 -0.00125 0.00097
Cl27 0.00442 -0.00173 -0.00083
Cl28 -0.00377 0.00107 -0.00095
Cl29 0.01041 0.00005 -0.00942
Cl30 -0.01432 -0.00675 -0.01621
Cl31 -0.00119 0.00220 -0.00302
Cl32 0.00065 -0.00146 -0.00101
Cl33 0.00025 -0.00072 -0.00057
Cl34 -0.00086 0.00049 -0.00018
Cl35 -0.00113 0.00120 -0.00033
Cl36 0.00111 -0.00220 -0.00176
Cl37 -0.00039 -0.01318 0.00408
Cl38 0.00101 0.00017 -0.00056
Cl39 0.00068 -0.00012 0.00014
Cl40 -0.00023 0.00092 0.00207
Cl41 -0.00160 0.00092 0.00053
Cl42 0.00082 -0.00084 -0.00088
Bi1 -0.00057 0.00185 -0.00104
Bi2 -0.00663 -0.00100 -0.00011
Bi3 0.00173 0.00132 0.00754
Bi4 0.00206 0.00237 -0.01271

Cl15 moved by 0.01500 0.00004 0.00003
Al1 -0.00246 -0.00104 -0.00633
Al2 -0.00029 -0.00078 -0.00046
Al3 -0.00024 0.00024 -0.00073
Al4 -0.00169 0.00064 -0.00004
Al5 0.01120 -0.01750 0.00335
Al6 0.00025 -0.00004 0.00042
Al7 0.00063 -0.00021 -0.00004
Al8 0.00007 -0.00013 0.00120
Al9 0.00120 -0.00213 0.00128
Al10 0.00074 -0.00301 0.00146
Cl1 -0.00108 0.00138 -0.00010
Cl2 -0.00055 0.00048 -0.00080
Cl3 0.00176 -0.00013 0.00022
Cl4 -0.00052 0.00014 -0.00037
Cl5 0.00023 0.00103 0.00034
Cl6 0.00160 -0.00102 -0.00082
Cl7 -0.00024 0.00058 0.00016
Cl8 0.00102 -0.00081 0.00004
Cl9 0.00064 -0.00124 0.00007
Cl10 -0.00070 0.00086 0.00026
Cl11 -0.00096 0.00098 -0.00013
Cl12 0.00089 -0.00089 -0.00094
Cl13 0.00107 -0.00004 0.00052
Cl14 0.00104 -0.00164 -0.00003
Cl15 -0.10414 0.01061 0.01488
Cl16 0.01617 0.00441 0.00866
Cl17 -0.00096 0.00154 0.00022
Cl18 0.00020 -0.00025 -0.00024
Cl19 -0.00001 0.00038 -0.00032
Cl20 -0.00034 0.00341 -0.00392
Cl21 0.00050 -0.00123 -0.00037
Cl22 -0.00068 0.00107 0.00129
Cl23 0.00485 0.00010 -0.00032
Cl24 0.00444 0.00059 0.00167
Cl25 -0.00323 0.00261 -0.00357
Cl26 0.00015 -0.00078 0.00008
Cl27 0.00335 -0.00273 -0.00105
Cl28 -0.00220 0.00435 0.00333
Cl29 -0.00148 0.00055 0.00021
Cl30 0.00103 -0.00103 -0.00092
Cl31 -0.00109 0.00066 0.00148
Cl32 0.00103 -0.00148 -0.00009
Cl33 0.00020 -0.00038 -0.00041
Cl34 -0.00123 0.00101 0.00038
Cl35 0.00458 -0.00905 0.00132
Cl36 0.01806 0.01315 -0.00113
Cl37 -0.00037 0.00076 0.00260
Cl38 0.00039 -0.00047 -0.00031
Cl39 0.00046 0.00003 -0.00044
Cl40 -0.00066 0.00081 0.00097
Cl41 -0.00125 0.00135 0.00036
Cl42 0.00044 -0.00045 -0.00108
Bi1 0.05359 -0.00656 -0.01452
Bi2 -0.00180 0.00102 0.00019
Bi3 0.00073 0.00032 -0.00081
Bi4 -0.00432 -0.00002 -0.00668

Cl15 moved by -0.01500 -0.00004 -0.00003
Al1 0.00304 0.00108 0.00839
Al2 -0.00017 0.00080 -0.00093
Al3 -0.00005 -0.00073 0.00085
Al4 0.00150 0.00010 0.00070
Al5 -0.01390 0.01684 -0.00223
Al6 -0.00067 0.00005 -0.00042
Al7 -0.00040 -0.00001 -0.00045
Al8 -0.00002 0.00078 -0.00010
Al9 -0.00008 0.00201 -0.00164
Al10 -0.00020 0.00212 0.00008
Cl1 0.00023 0.00019 -0.00008
Cl2 0.00165 -0.00370 0.00117
Cl3 -0.00052 -0.00169 -0.00077
Cl4 -0.00105 0.00035 0.00025
Cl5 -0.00096 -0.00041 0.00018
Cl6 0.00131 -0.00138 -0.00072
Cl7 -0.00017 0.00019 0.00050
Cl8 -0.00022 -0.00035 -0.00109
Cl9 0.00068 -0.00106 -0.00008
Cl10 -0.00001 0.00039 0.00125
Cl11 -0.00057 0.00032 0.00013
Cl12 0.00020 -0.00099 -0.00097
Cl13 -0.00152 0.00240 -0.00045
Cl14 0.00048 -0.00122 -0.00171
Cl15 0.10187 -0.01266 -0.01457
Cl16 -0.01657 -0.00406 -0.00682
Cl17 -0.00125 0.00032 0.00069
Cl18 0.00126 -0.00076 0.00032
Cl19 0.00000 0.00031 -0.00006
Cl20 0.00161 -0.00347 0.00117
Cl21 0.00087 -0.00094 -0.00035
Cl22 -0.00114 0.00133 0.00116
Cl23 -0.00628 0.00159 0.00089
Cl24 -0.00418 -0.00230 -0.00342
Cl25 0.00174 0.00099 0.00530
Cl26 0.00022 -0.00093 0.00019
Cl27 -0.00086 -0.00009 -0.00051
Cl28 0.00033 -0.00190 -0.00254
Cl29 -0.00081 0.00086 0.00023
Cl30 -0.00005 -0.00115 -0.00174
Cl31 -0.00152 0.00234 -0.00102
Cl32 0.00024 -0.00169 -0.00020
Cl33 0.00002 -0.00128 -0.00004
Cl34 -0.00005 0.00044 0.00061
Cl35 -0.00622 0.01128 -0.00094
Cl36 -0.01472 -0.01543 -0.00082
Cl37 -0.00026 0.00094 -0.00015
Cl38 0.00046 -0.00071 0.00005
Cl39 0.00066 -0.00076 -0.00006
Cl40 -0.00098 0.00062 0.00091
Cl41 -0.00111 0.00171 0.00031
Cl42 0.00121 -0.00099 0.00015
Bi1 -0.05080 0.00904 0.01197
Bi2 0.00067 -0.00068 0.00083
Bi3 0.00125 -0.00060 0.00135
Bi4 0.00577 0.00258 0.00531

Cl15 moved by 0.00368 0.01454 -0.00003
Al1 -0.00195 0.00031 -0.00239
Al2 -0.00040 -0.00122 -0.00068
Al3 -0.00017 0.00092 -0.00008
Al4 0.00017 -0.00091 -0.00018
Al5 -0.00090 0.03707 -0.00550
Al6 0.00020 0.00022 0.00062
Al7 0.00088 -0.00020 0.00027
Al8 -0.00036 -0.00086 -0.00043
Al9 0.00037 -0.00147 0.00303
Al10 0.00012 -0.00451 0.00208
Cl1 -0.00067 0.00223 -0.00083
Cl2 0.00432 0.00021 -0.00302
Cl3 0.00126 -0.00010 -0.00008
Cl4 -0.00115 0.00257 0.00186
Cl5 0.00038 0.00100 0.00026
Cl6 0.00150 -0.00090 -0.00055
Cl7 -0.00026 0.00075 0.00006
Cl8 0.00079 -0.00104 0.00048
Cl9 0.00054 -0.00131 0.00000
Cl10 -0.00047 0.00079 0.00030
Cl11 -0.00054 0.00135 -0.00020
Cl12 0.00046 -0.00072 -0.00071
Cl13 -0.00146 0.00386 -0.00056
Cl14 0.00080 -0.00239 -0.00059
Cl15 -0.01294 -0.09370 0.00907
Cl16 0.00753 0.00231 0.00423
Cl17 -0.00061 0.00158 0.00003
Cl18 0.00036 -0.00054 -0.00055
Cl19 0.00000 0.00039 -0.00009
Cl20 0.00120 0.00772 -0.01051
Cl21 0.00041 -0.00134 -0.00039
Cl22 -0.00075 0.00101 0.00122
Cl23 -0.00028 0.00078 0.00092
Cl24 0.00533 -0.00063 0.00020
Cl25 -0.00154 0.00218 -0.00184
Cl26 0.00015 -0.00063 0.00017
Cl27 0.00318 -0.00119 -0.00089
Cl28 0.00262 0.01655 0.01390
Cl29 -0.00144 0.00033 0.00024
Cl30 0.00077 -0.00123 -0.00130
Cl31 -0.00110 0.00029 0.00074
Cl32 0.00058 -0.00036 -0.00016
Cl33 0.00065 0.00028 -0.00033
Cl34 -0.00117 0.00094 0.00011
Cl35 -0.01497 0.00657 0.00051
Cl36 0.01786 0.00983 -0.00122
Cl37 -0.00027 0.00044 0.00257
Cl38 0.00041 -0.00029 -0.00040
Cl39 0.00072 0.00055 -0.00074
Cl40 -0.00078 0.00087 0.00105
Cl41 -0.00138 0.00130 0.00037
Cl42 0.00045 -0.00021 -0.00148
Bi1 -0.00314 0.00932 -0.00339
Bi2 -0.00085 -0.00225 0.00054
Bi3 0.00095 0.00089 -0.00020
Bi4 -0.00547 0.00260 -0.00554

Cl15 moved by -0.00368 -0.01454 0.00003
Al1 0.00248 -0.00025 0.00459
Al2 -0.00008 0.00125 -0.00071
Al3 -0.00012 -0.00143 0.00017
Al4 -0.00033 0.00169 0.00085
Al5 -0.00164 -0.04241 0.00779
Al6 -0.00062 -0.00020 -0.00063
Al7 -0.00067 -0.00001 -0.00077
Al8 0.00041 0.00152 0.00152
Al9 0.00075 0.00142 -0.00336
Al10 0.00042 0.00370 -0.00056
Cl1 -0.00018 -0.00068 0.00065
Cl2 -0.00307 -0.00334 0.00327
Cl3 -0.00003 -0.00174 -0.00048
Cl4 -0.00045 -0.00198 -0.00191
Cl5 -0.00112 -0.00038 0.00026
Cl6 0.00142 -0.00151 -0.00099
Cl7 -0.00015 0.00002 0.00061
Cl8 0.00001 -0.00012 -0.00155
Cl9 0.00077 -0.00099 -0.00001
Cl10 -0.00024 0.00045 0.00122
Cl11 -0.00099 -0.00006 0.00021
Cl12 0.00062 -0.00117 -0.00120
Cl13 0.00099 -0.00153 0.00063
Cl14 0.00072 -0.00045 -0.00113
Cl15 0.01460 0.09674 -0.01069
Cl16 -0.00838 -0.00206 -0.00259
Cl17 -0.00160 0.00026 0.00087
Cl18 0.00111 -0.00048 0.00063
Cl19 -0.00002 0.00031 -0.00029
Cl20 0.00007 -0.00797 0.00802
Cl21 0.00096 -0.00083 -0.00034
Cl22 -0.00107 0.00140 0.00123
Cl23 -0.00103 0.00082 -0.00048
Cl24 -0.00511 -0.00114 -0.00201
Cl25 0.00010 0.00140 0.00367
Cl26 0.00023 -0.00108 0.00010
Cl27 -0.00073 -0.00161 -0.00066
Cl28 -0.00459 -0.01461 -0.01362
Cl29 -0.00086 0.00109 0.00020
Cl30 0.00021 -0.00095 -0.00136
Cl31 -0.00151 0.00273 -0.00030
Cl32 0.00068 -0.00281 -0.00012
Cl33 -0.00044 -0.00195 -0.00012
Cl34 -0.00010 0.00051 0.00089
Cl35 0.01340 -0.00418 -0.00014
Cl36 -0.01467 -0.01200 -0.00075
Cl37 -0.00036 0.00127 -0.00012
Cl38 0.00044 -0.00090 0.00014
Cl39 0.00040 -0.00129 0.00023
Cl40 -0.00086 0.00055 0.00082
Cl41 -0.00097 0.00177 0.00030
Cl42 0.00121 -0.00124 0.00057
Bi1 0.00218 -0.00683 0.00206
Bi2 -0.00029 0.00260 0.00046
Bi3 0.00102 -0.00118 0.00076
Bi4 0.00704 -0.00013 0.00416

Cl15 moved by 0.00010 0.00062 0.01499
Al1 -0.00060 0.00087 0.00413
Al2 -0.00005 0.00032 -0.00131
Al3 -0.00018 -0.00047 -0.00083
Al4 0.00001 0.00069 0.00090
Al5 -0.00119 -0.00032 0.01036
Al6 -0.00034 0.00014 -0.00082
Al7 -0.00063 0.00004 -0.00126
Al8 0.00021 0.00088 0.00041
Al9 0.00045 0.00073 -0.00127
Al10 0.00013 0.00413 0.00058
Cl1 -0.00031 0.00008 -0.00093
Cl2 -0.00029 -0.00255 0.00082
Cl3 0.00075 -0.00099 -0.00056
Cl4 -0.00098 0.00110 0.00011
Cl5 -0.00022 0.00028 0.00018
Cl6 0.00126 -0.00126 -0.00078
Cl7 -0.00016 0.00022 0.00073
Cl8 0.00044 -0.00061 -0.00022
Cl9 0.00065 -0.00119 0.00015
Cl10 -0.00022 0.00064 0.00111
Cl11 -0.00083 0.00037 0.00001
Cl12 0.00044 -0.00107 -0.00106
Cl13 0.00003 0.00056 -0.00017
Cl14 0.00093 -0.00123 -0.00026
Cl15 0.01540 0.00124 -0.03407
Cl16 -0.00625 -0.00153 -0.00199
Cl17 -0.00125 0.00063 0.00064
Cl18 0.00092 -0.00046 0.00028
Cl19 -0.00002 0.00027 -0.00015
Cl20 -0.00030 -0.01261 0.00909
Cl21 0.00093 -0.00102 -0.00027
Cl22 -0.00091 0.00130 0.00152
Cl23 -0.00353 0.00136 0.00103
Cl24 0.00508 -0.00086 -0.00193
Cl25 -0.00137 0.00141 0.00128
Cl26 0.00025 -0.00090 0.00054
Cl27 0.00138 -0.00095 -0.00082
Cl28 0.00113 0.01308 0.00588
Cl29 -0.00110 0.00070 0.00031
Cl30 0.00049 -0.00101 -0.00104
Cl31 -0.00125 0.00172 -0.00008
Cl32 0.00062 -0.00178 -0.00046
Cl33 -0.00044 -0.00158 -0.00007
Cl34 -0.00003 0.00043 0.00078
Cl35 0.00331 -0.00121 -0.00228
Cl36 -0.00166 -0.00338 -0.00346
Cl37 -0.00024 0.00081 0.00110
Cl38 0.00041 -0.00071 0.00018
Cl39 0.00050 -0.00048 -0.00010
Cl40 -0.00087 0.00066 0.00095
Cl41 -0.00112 0.00152 0.00045
Cl42 0.00132 -0.00123 0.00093
Bi1 -0.00986 0.00198 0.00985
Bi2 -0.00052 0.00018 0.00118
Bi3 0.00081 -0.00020 -0.00002
Bi4 -0.00112 0.00125 0.00073

Cl15 moved by -0.00010 -0.00062 -0.01499
Al1 0.00115 -0.00082 -0.00195
Al2 -0.00042 -0.00030 -0.00009
Al3 -0.00010 -0.00003 0.00093
Al4 -0.00017 0.00007 -0.00024
Al5 -0.00142 -0.00008 -0.00928
Al6 -0.00007 -0.00012 0.00081
Al7 0.00084 -0.00026 0.00076
Al8 -0.00016 -0.00023 0.00069
Al9 0.00068 -0.00082 0.00092
Al10 0.00041 -0.00490 0.00095
Cl1 -0.00053 0.00147 0.00074
Cl2 0.00143 -0.00068 -0.00046
Cl3 0.00049 -0.00084 0.00000
Cl4 -0.00061 -0.00058 -0.00023
Cl5 -0.00052 0.00034 0.00033
Cl6 0.00166 -0.00115 -0.00076
Cl7 -0.00024 0.00055 -0.00006
Cl8 0.00036 -0.00055 -0.00084
Cl9 0.00066 -0.00112 -0.00016
Cl10 -0.00048 0.00060 0.00042
Cl11 -0.00070 0.00093 0.00000
Cl12 0.00064 -0.00082 -0.00086
Cl13 -0.00046 0.00175 0.00026
Cl14 0.00058 -0.00162 -0.00147
Cl15 -0.01367 -0.00333 0.03324
Cl16 0.00547 0.00178 0.00364
Cl17 -0.00096 0.00122 0.00026
Cl18 0.00054 -0.00055 -0.00019
Cl19 0.00001 0.00042 -0.00023
Cl20 0.00153 0.01211 -0.01146
Cl21 0.00045 -0.00115 -0.00045
Cl22 -0.00092 0.00110 0.00092
Cl23 0.00214 0.00028 -0.00055
Cl24 -0.00489 -0.00089 0.00012
Cl25 -0.00001 0.00218 0.00052
Cl26 0.00013 -0.00081 -0.00027
Cl27 0.00107 -0.00185 -0.00073
Cl28 -0.00310 -0.01099 -0.00526
Cl29 -0.00119 0.00071 0.00013
Cl30 0.00050 -0.00117 -0.00163
Cl31 -0.00136 0.00129 0.00052
Cl32 0.00064 -0.00138 0.00018
Cl33 0.00064 -0.00009 -0.00038
Cl34 -0.00124 0.00101 0.00021
Cl35 -0.00508 0.00370 0.00260
Cl36 0.00531 0.00148 0.00139
Cl37 -0.00040 0.00090 0.00136
Cl38 0.00044 -0.00047 -0.00044
Cl39 0.00062 -0.00025 -0.00040
Cl40 -0.00077 0.00077 0.00093
Cl41 -0.00123 0.00154 0.00023
Cl42 0.00035 -0.00022 -0.00182
Bi1 0.00877 0.00056 -0.01108
Bi2 -0.00061 0.00014 -0.00017
Bi3 0.00116 -0.00009 0.00058
Bi4 0.00266 0.00124 -0.00212

Cl16 moved by 0.01500 0.00004 0.00003
Al1 0.01545 -0.00404 -0.01782
Al2 0.00047 -0.00014 -0.00062
Al3 -0.00046 -0.00012 0.00064
Al4 -0.00213 -0.00373 0.00004
Al5 -0.00525 -0.00718 0.00198
Al6 -0.00091 -0.00011 -0.00068
Al7 0.00054 -0.00012 -0.00033
Al8 -0.00103 0.00027 0.00038
Al9 0.00129 0.00194 -0.00287
Al10 0.00016 -0.00103 0.00114
Cl1 0.00018 0.00097 -0.00021
Cl2 0.00095 -0.00509 0.00284
Cl3 -0.00104 0.00180 0.00100
Cl4 0.00026 0.00062 -0.00002
Cl5 -0.00008 0.00029 0.00018
Cl6 0.00092 -0.00121 -0.00096
Cl7 -0.00032 0.00045 0.00035
Cl8 -0.00033 -0.00059 -0.00039
Cl9 0.00097 -0.00103 -0.00008
Cl10 -0.00011 0.00029 0.00148
Cl11 -0.00060 0.00050 0.00003
Cl12 0.00117 -0.00038 -0.00056
Cl13 0.00471 0.00774 -0.00088
Cl14 0.00148 -0.00207 -0.00250
Cl15 0.01697 0.00294 -0.00638
Cl16 -0.09223 -0.01004 0.01295
Cl17 -0.00198 0.00075 0.00078
Cl18 0.00128 -0.00056 0.00069
Cl19 0.00019 0.00031 0.00000
Cl20 0.00096 0.00080 -0.00204
Cl21 0.00032 -0.00109 -0.00032
Cl22 -0.00088 0.00126 0.00139
Cl23 0.01058 0.00584 0.01159
Cl24 0.00873 -0.00298 -0.01077
Cl25 -0.00235 0.00021 0.00685
Cl26 0.00007 -0.00079 0.00017
Cl27 0.00121 -0.00102 -0.00062
Cl28 0.00046 0.00180 0.00120
Cl29 -0.00066 0.00078 0.00009
Cl30 0.00055 -0.00088 -0.00077
Cl31 -0.00362 0.00078 0.00162
Cl32 0.00067 -0.00109 -0.00017
Cl33 0.00048 -0.00074 -0.00028
Cl34 -0.00088 0.00081 0.00035
Cl35 -0.00129 0.00592 -0.00231
Cl36 0.00643 -0.00150 -0.00051
Cl37 -0.00022 0.00071 0.00106
Cl38 0.00058 -0.00069 0.00011
Cl39 0.00016 -0.00064 0.00010
Cl40 -0.00108 0.00064 0.00069
Cl41 -0.00145 0.00139 0.00041
Cl42 0.00075 -0.00069 -0.00062
Bi1 0.04081 0.00798 0.00187
Bi2 0.00038 -0.00177 0.00164
Bi3 0.00148 -0.00031 -0.00149
Bi4 -0.00272 0.00386 0.00060

Cl16 moved by -0.01500 -0.00004 -0.00003
Al1 -0.01471 0.00410 0.02016
Al2 -0.00095 0.00016 -0.00077
Al3 0.00020 -0.00038 -0.00052
Al4 0.00205 0.00450 0.00061
Al5 0.00271 0.00678 -0.00087
Al6 0.00049 0.00012 0.00068
Al7 -0.00034 -0.00011 -0.00016
Al8 0.00109 0.00037 0.00072
Al9 -0.00017 -0.00206 0.00253
Al10 0.00038 0.00024 0.00037
Cl1 -0.00103 0.00056 0.00004
Cl2 0.00013 0.00192 -0.00249
Cl3 0.00220 -0.00381 -0.00166
Cl4 -0.00185 -0.00012 -0.00010
Cl5 -0.00066 0.00032 0.00034
Cl6 0.00199 -0.00119 -0.00058
Cl7 -0.00008 0.00032 0.00031
Cl8 0.00113 -0.00057 -0.00070
Cl9 0.00034 -0.00127 0.00007
Cl10 -0.00060 0.00096 0.00003
Cl11 -0.00093 0.00080 -0.00002
Cl12 -0.00011 -0.00150 -0.00135
Cl13 -0.00500 -0.00522 0.00095
Cl14 0.00006 -0.00079 0.00073
Cl15 -0.01583 -0.00519 0.00594
Cl16 0.09455 0.01069 -0.01119
Cl17 -0.00023 0.00110 0.00012
Cl18 0.00019 -0.00045 -0.00061
Cl19 -0.00020 0.00039 -0.00039
Cl20 0.00030 -0.00103 -0.00056
Cl21 0.00107 -0.00108 -0.00041
Cl22 -0.00095 0.00114 0.00105
Cl23 -0.01179 -0.00415 -0.01089
Cl24 -0.00877 0.00129 0.00922
Cl25 0.00094 0.00341 -0.00514
Cl26 0.00031 -0.00092 0.00009
Cl27 0.00124 -0.00177 -0.00092
Cl28 -0.00243 0.00050 -0.00057
Cl29 -0.00164 0.00064 0.00034
Cl30 0.00041 -0.00130 -0.00193
Cl31 0.00103 0.00236 -0.00141
Cl32 0.00058 -0.00209 -0.00010
Cl33 -0.00028 -0.00094 -0.00017
Cl34 -0.00039 0.00064 0.00065
Cl35 -0.00037 -0.00355 0.00269
Cl36 -0.00280 -0.00051 -0.00151
Cl37 -0.00042 0.00100 0.00137
Cl38 0.00027 -0.00050 -0.00038
Cl39 0.00097 -0.00010 -0.00060
Cl40 -0.00055 0.00079 0.00119
Cl41 -0.00090 0.00168 0.00026
Cl42 0.00092 -0.00075 -0.00029
Bi1 -0.04487 -0.00624 -0.00375
Bi2 -0.00149 0.00211 -0.00064
Bi3 0.00049 0.00003 0.00216
Bi4 0.00429 -0.00133 -0.00194

Cl16 moved by 0.00368 0.01454 -0.00003
Al1 0.00336 0.00817 -0.00060
Al2 0.00000 -0.00001 -0.00064
Al3 0.00023 -0.00005 -0.00024
Al4 -0.00445 -0.00131 0.00092
Al5 -0.00166 -0.00363 0.00164
Al6 -0.00037 0.00020 -0.00072
Al7 0.00006 -0.00043 -0.00081
Al8 -0.00062 0.00000 0.00022
Al9 0.00064 0.00088 -0.00100
Al10 0.00054 -0.00114 0.00085
Cl1 -0.00042 0.00127 -0.00035
Cl2 -0.00059 -0.00455 0.00119
Cl3 0.00334 0.01330 0.00985
Cl4 -0.00038 0.00042 -0.00008
Cl5 -0.00010 0.00068 0.00013
Cl6 0.00139 -0.00133 -0.00095
Cl7 -0.00024 0.00045 0.00048
Cl8 0.00006 -0.00143 0.00040
Cl9 0.00061 -0.00132 0.00010
Cl10 -0.00020 0.00050 0.00114
Cl11 -0.00083 0.00076 -0.00003
Cl12 0.00139 -0.00061 -0.00053
Cl13 0.00542 0.00690 -0.00150
Cl14 0.00065 -0.00145 -0.00081
Cl15 0.00883 0.00103 -0.00346
Cl16 -0.03326 -0.03851 -0.00890
Cl17 -0.00144 0.00088 0.00021
Cl18 0.00087 -0.00059 0.00021
Cl19 0.00008 0.00029 0.00023
Cl20 0.00065 0.00040 -0.00180
Cl21 0.00093 -0.00086 -0.00026
Cl22 -0.00099 0.00121 0.00139
Cl23 0.00542 0.00155 0.00561
Cl24 -0.00359 -0.00317 -0.00050
Cl25 -0.00150 0.00128 0.00315
Cl26 0.00017 -0.00073 0.00019
Cl27 0.00168 0.00361 0.00159
Cl28 -0.00072 0.00151 0.00061
Cl29 -0.00111 0.00058 0.00030
Cl30 0.00001 -0.00145 -0.00214
Cl31 -0.00136 0.00513 -0.01166
Cl32 0.00101 -0.00082 -0.00089
Cl33 0.00024 -0.00056 -0.00024
Cl34 -0.00080 0.00096 0.00085
Cl35 -0.00159 0.00166 -0.00015
Cl36 0.00151 0.00035 -0.00136
Cl37 -0.00036 0.00087 0.00134
Cl38 0.00051 -0.00061 0.00021
Cl39 0.00043 -0.00050 -0.00006
Cl40 -0.00088 0.00069 0.00074
Cl41 -0.00115 0.00157 0.00045
Cl42 0.00076 -0.00059 -0.00035
Bi1 0.01650 0.00884 0.00275
Bi2 -0.00037 -0.00267 0.00260
Bi3 0.00100 0.00125 0.00171
Bi4 0.00067 0.00113 -0.00103

Cl16 moved by -0.00368 -0.01454 0.00003
Al1 -0.00277 -0.00816 0.00276
Al2 -0.00048 0.00003 -0.00075
Al3 -0.00051 -0.00045 0.00035
Al4 0.00427 0.00210 -0.00026
Al5 -0.00088 0.00312 -0.00050
Al6 -0.00005 -0.00018 0.00072
Al7 0.00016 0.00021 0.00032
Al8 0.00067 0.00066 0.00089
Al9 0.00048 -0.00097 0.00065
Al10 0.00001 0.00033 0.00067
Cl1 -0.00043 0.00027 0.00017
Cl2 0.00168 0.00136 -0.00084
Cl3 -0.00209 -0.01479 -0.01012
Cl4 -0.00120 0.00007 -0.00004
Cl5 -0.00063 -0.00006 0.00038
Cl6 0.00152 -0.00108 -0.00059
Cl7 -0.00017 0.00032 0.00018
Cl8 0.00074 0.00027 -0.00148
Cl9 0.00070 -0.00098 -0.00012
Cl10 -0.00050 0.00074 0.00038
Cl11 -0.00071 0.00053 0.00004
Cl12 -0.00030 -0.00128 -0.00138
Cl13 -0.00562 -0.00443 0.00156
Cl14 0.00088 -0.00141 -0.00091
Cl15 -0.00738 -0.00324 0.00290
Cl16 0.03241 0.03832 0.01046
Cl17 -0.00077 0.00098 0.00069
Cl18 0.00060 -0.00042 -0.00012
Cl19 -0.00010 0.00040 -0.00062
Cl20 0.00060 -0.00061 -0.00082
Cl21 0.00045 -0.00131 -0.00047
Cl22 -0.00084 0.00119 0.00105
Cl23 -0.00675 0.00003 -0.00513
Cl24 0.00384 0.00138 -0.00138
Cl25 0.00005 0.00230 -0.00134
Cl26 0.00021 -0.00098 0.00008
Cl27 0.00076 -0.00657 -0.00324
Cl28 -0.00124 0.00080 0.00004
Cl29 -0.00118 0.00083 0.00013
Cl30 0.00097 -0.00073 -0.00052
Cl31 -0.00123 -0.00210 0.01221
Cl32 0.00025 -0.00234 0.00061
Cl33 -0.00004 -0.00111 -0.00021
Cl34 -0.00048 0.00049 0.00014
Cl35 -0.00010 0.00081 0.00047
Cl36 0.00209 -0.00229 -0.00067
Cl37 -0.00028 0.00083 0.00111
Cl38 0.00034 -0.00058 -0.00047
Cl39 0.00069 -0.00024 -0.00044
Cl40 -0.00076 0.00073 0.00114
Cl41 -0.00120 0.00150 0.00022
Cl42 0.00090 -0.00086 -0.00057
Bi1 -0.01770 -0.00632 -0.00423
Bi2 -0.00076 0.00303 -0.00160
Bi3 0.00097 -0.00155 -0.00111
Bi4 0.00088 0.00138 -0.00037

Cl16 moved by 0.00010 0.00062 0.01499
Al1 -0.00444 0.00901 0.04813
Al2 0.00004 0.00148 -0.00195
Al3 -0.00132 -0.00052 -0.00285
Al4 -0.00359 -0.00265 0.00339
Al5 -0.00201 -0.00343 0.00257
Al6 -0.00041 0.00017 -0.00187
Al7 0.00082 0.00071 -0.00156
Al8 -0.00042 -0.00006 0.00007
Al9 -0.00060 0.00041 -0.00241
Al10 0.00036 -0.00128 0.00141
Cl1 -0.00027 0.00137 -0.00083
Cl2 0.00137 -0.00273 0.00100
Cl3 0.00295 0.01084 0.00494
Cl4 -0.00055 0.00058 -0.00050
Cl5 -0.00024 0.00071 0.00019
Cl6 0.00141 -0.00129 -0.00067
Cl7 -0.00035 0.00000 0.00115
Cl8 0.00005 -0.00058 0.00092
Cl9 0.00075 -0.00129 0.00047
Cl10 -0.00008 0.00072 0.00155
Cl11 -0.00082 0.00087 -0.00011
Cl12 0.00123 -0.00044 -0.00063
Cl13 -0.00085 0.00140 -0.00255
Cl14 -0.00011 -0.00057 0.00239
Cl15 0.00882 0.00055 -0.00336
Cl16 0.01097 -0.01534 -0.09613
Cl17 -0.00074 -0.00048 0.00188
Cl18 0.00094 -0.00048 0.00076
Cl19 0.00008 0.00048 0.00059
Cl20 0.00067 0.00028 -0.00223
Cl21 0.00002 -0.00155 -0.00014
Cl22 -0.00041 0.00136 0.00208
Cl23 0.01114 0.00516 0.00874
Cl24 -0.01649 0.00031 0.00377
Cl25 -0.00123 0.00154 0.00042
Cl26 0.00009 -0.00102 0.00083
Cl27 0.00124 0.00445 0.00071
Cl28 -0.00116 0.00147 0.00022
Cl29 -0.00128 0.00064 0.00080
Cl30 0.00175 -0.00025 0.00145
Cl31 -0.00267 -0.01116 0.02179
Cl32 0.00101 -0.00084 -0.00159
Cl33 0.00036 -0.00065 -0.00027
Cl34 -0.00099 0.00079 0.00070
Cl35 -0.00067 0.00404 -0.00130
Cl36 0.00220 -0.00044 -0.00138
Cl37 -0.00026 0.00077 0.00214
Cl38 0.00048 -0.00061 0.00050
Cl39 0.00065 -0.00073 0.00006
Cl40 -0.00089 0.00062 0.00098
Cl41 -0.00171 0.00079 0.00072
Cl42 0.00075 -0.00067 -0.00021
Bi1 -0.00936 0.00202 0.01186
Bi2 -0.00028 -0.00254 0.00303
Bi3 0.00088 -0.00052 -0.00756
Bi4 0.00318 -0.00143 -0.00208

Cl16 moved by -0.00010 -0.00062 -0.01499
Al1 0.00460 -0.00767 -0.04072
Al2 -0.00051 -0.00147 0.00055
Al3 0.00103 0.00003 0.00296
Al4 0.00342 0.00342 -0.00272
Al5 -0.00054 0.00287 -0.00142
Al6 -0.00002 -0.00016 0.00185
Al7 -0.00059 -0.00092 0.00106
Al8 0.00047 0.00071 0.00104
Al9 0.00175 -0.00050 0.00202
Al10 0.00019 0.00046 0.00013
Cl1 -0.00058 0.00019 0.00064
Cl2 -0.00028 -0.00053 -0.00060
Cl3 -0.00171 -0.01252 -0.00547
Cl4 -0.00104 -0.00008 0.00038
Cl5 -0.00049 -0.00010 0.00033
Cl6 0.00150 -0.00112 -0.00087
Cl7 -0.00006 0.00077 -0.00048
Cl8 0.00075 -0.00057 -0.00199
Cl9 0.00056 -0.00100 -0.00048
Cl10 -0.00063 0.00051 -0.00002
Cl11 -0.00071 0.00043 0.00011
Cl12 -0.00015 -0.00144 -0.00128
Cl13 0.00040 0.00087 0.00265
Cl14 0.00170 -0.00230 -0.00418
Cl15 -0.00723 -0.00271 0.00273
Cl16 -0.01148 0.01441 0.09206
Cl17 -0.00150 0.00237 -0.00102
Cl18 0.00053 -0.00054 -0.00067
Cl19 -0.00009 0.00022 -0.00098
Cl20 0.00059 -0.00048 -0.00040
Cl21 0.00135 -0.00062 -0.00059
Cl22 -0.00141 0.00104 0.00037
Cl23 -0.01221 -0.00348 -0.00811
Cl24 0.01637 -0.00201 -0.00550
Cl25 -0.00025 0.00203 0.00146
Cl26 0.00029 -0.00069 -0.00056
Cl27 0.00121 -0.00735 -0.00227
Cl28 -0.00079 0.00084 0.00044
Cl29 -0.00101 0.00077 -0.00036
Cl30 -0.00076 -0.00192 -0.00410
Cl31 0.00002 0.01383 -0.02091
Cl32 0.00026 -0.00233 0.00131
Cl33 -0.00015 -0.00102 -0.00018
Cl34 -0.00028 0.00065 0.00029
Cl35 -0.00102 -0.00158 0.00162
Cl36 0.00139 -0.00147 -0.00066
Cl37 -0.00038 0.00094 0.00031
Cl38 0.00037 -0.00057 -0.00077
Cl39 0.00046 0.00000 -0.00056
Cl40 -0.00074 0.00081 0.00090
Cl41 -0.00064 0.00227 -0.00004
Cl42 0.00092 -0.00078 -0.00070
Bi1 0.00855 0.00046 -0.01329
Bi2 -0.00086 0.00290 -0.00205
Bi3 0.00109 0.00020 0.00808
Bi4 -0.00166 0.00395 0.00067

Cl17 moved by 0.01500 0.00004 0.00003
Al1 0.00101 -0.00003 0.00101
Al2 0.01447 -0.01448 0.00264
Al3 -0.00144 0.00083 0.00039
Al4 -0.00044 0.00090 -0.00054
Al5 -0.00168 -0.00072 0.00071
Al6 -0.00548 -0.00008 -0.00030
Al7 0.00075 -0.00240 0.00011
Al8 -0.00033 0.00097 -0.00004
Al9 0.05235 -0.00368 0.00126
Al10 0.00064 -0.00033 0.00076
Cl1 -0.00036 0.00083 -0.00012
Cl2 0.00879 -0.00077 -0.01096
Cl3 0.00046 -0.00113 -0.00018
Cl4 -0.00041 0.00015 0.00010
Cl5 0.00075 0.00029 0.00036
Cl6 -0.00002 0.00210 0.00156
Cl7 -0.00154 0.00400 -0.00258
Cl8 0.00029 -0.00035 -0.00074
Cl9 0.00229 -0.00128 0.00003
Cl10 0.01082 0.00312 0.00883
Cl11 -0.00087 0.00038 0.00007
Cl12 0.00093 -0.00110 -0.00075
Cl13 -0.00014 0.00093 0.00057
Cl14 0.00249 -0.00352 -0.00058
Cl15 0.00088 -0.00063 -0.00045
Cl16 -0.00124 0.00001 0.00124
Cl17 -0.11915 0.01414 -0.00104
Cl18 0.00264 -0.00040 0.00041
Cl19 0.00097 0.00015 0.00071
Cl20 0.00063 0.00000 -0.00139
Cl21 0.00046 -0.00080 -0.00041
Cl22 -0.00075 0.00113 0.00119
Cl23 -0.00057 0.00071 0.00033
Cl24 -0.00065 -0.00107 -0.00174
Cl25 0.00569 0.01189 -0.00282
Cl26 -0.00072 -0.00034 0.00017
Cl27 0.00139 -0.00047 -0.00075
Cl28 -0.00058 0.00127 0.00031
Cl29 -0.00012 0.00093 0.00010
Cl30 0.00039 -0.00288 -0.00264
Cl31 -0.00136 0.00160 -0.00003
Cl32 0.00090 -0.00174 0.00134
Cl33 0.00020 -0.00095 -0.00017
Cl34 -0.00105 0.00098 -0.00006
Cl35 -0.00055 0.00230 -0.00022
Cl36 0.00208 -0.00087 -0.00094
Cl37 -0.00011 0.00052 0.00111
Cl38 0.00072 -0.00098 0.00023
Cl39 0.01435 -0.02226 0.00404
Cl40 0.01350 0.01441 0.00224
Cl41 -0.00114 0.00196 0.00018
Cl42 0.00029 -0.00043 -0.00045
Bi1 0.00185 -0.00194 0.00304
Bi2 -0.00351 -0.00223 -0.00547
Bi3 0.00137 -0.00073 0.00134
Bi4 -0.00017 0.00212 -0.00098

Cl17 moved by -0.01500 -0.00004 -0.00003
Al1 -0.00046 0.00006 0.00113
Al2 -0.01486 0.01443 -0.00401
Al3 0.00115 -0.00132 -0.00028
Al4 0.00028 -0.00014 0.00120
Al5 -0.00087 0.00023 0.00043
Al6 0.00506 0.00008 0.00028
Al7 -0.00054 0.00225 -0.00062
Al8 0.00039 -0.00033 0.00115
Al9 -0.05711 0.00338 -0.00162
Al10 -0.00011 -0.00048 0.00075
Cl1 -0.00049 0.00072 -0.00007
Cl2 -0.00784 -0.00243 0.01156
Cl3 0.00077 -0.00070 -0.00038
Cl4 -0.00118 0.00035 -0.00022
Cl5 -0.00150 0.00032 0.00016
Cl6 0.00287 -0.00464 -0.00322
Cl7 0.00111 -0.00335 0.00336
Cl8 0.00051 -0.00081 -0.00032
Cl9 -0.00094 -0.00103 -0.00005
Cl10 -0.01170 -0.00194 -0.00751
Cl11 -0.00066 0.00091 -0.00006
Cl12 0.00015 -0.00078 -0.00116
Cl13 -0.00028 0.00138 -0.00049
Cl14 -0.00091 0.00060 -0.00112
Cl15 0.00059 -0.00157 -0.00012
Cl16 0.00050 0.00026 0.00045
Cl17 0.12303 -0.01232 0.00201
Cl18 -0.00116 -0.00061 -0.00032
Cl19 -0.00099 0.00055 -0.00111
Cl20 0.00062 -0.00021 -0.00123
Cl21 0.00091 -0.00138 -0.00031
Cl22 -0.00107 0.00127 0.00126
Cl23 -0.00074 0.00091 0.00013
Cl24 0.00077 -0.00070 -0.00010
Cl25 -0.00723 -0.00845 0.00464
Cl26 0.00110 -0.00139 0.00010
Cl27 0.00106 -0.00234 -0.00080
Cl28 -0.00138 0.00104 0.00034
Cl29 -0.00217 0.00048 0.00034
Cl30 0.00058 0.00073 -0.00002
Cl31 -0.00125 0.00141 0.00048
Cl32 0.00037 -0.00143 -0.00162
Cl33 0.00000 -0.00072 -0.00028
Cl34 -0.00022 0.00045 0.00107
Cl35 -0.00114 0.00012 0.00056
Cl36 0.00151 -0.00106 -0.00110
Cl37 -0.00053 0.00119 0.00134
Cl38 0.00013 -0.00020 -0.00049
Cl39 -0.01341 0.02197 -0.00463
Cl40 -0.01488 -0.01265 -0.00039
Cl41 -0.00123 0.00109 0.00049
Cl42 0.00138 -0.00102 -0.00045
Bi1 -0.00279 0.00437 -0.00439
Bi2 0.00243 0.00257 0.00645
Bi3 0.00061 0.00045 -0.00077
Bi4 0.00171 0.00041 -0.00042

Cl17 moved by 0.00368 0.01454 -0.00003
Al1 0.00101 0.00081 0.00215
Al2 0.00054 0.05339 -0.01115
Al3 0.00045 -0.00050 0.00017
Al4 -0.00019 0.00139 -0.00005
Al5 -0.00152 -0.00130 0.00067
Al6 -0.00357 0.00095 0.00012
Al7 -0.00014 -0.00429 0.00107
Al8 -0.00014 0.00119 0.00052
Al9 -0.00083 0.01360 -0.00181
Al10 0.00097 -0.00033 0.00140
Cl1 -0.00039 0.00098 -0.00011
Cl2 0.00338 -0.00325 -0.00338
Cl3 0.00037 -0.00146 -0.00023
Cl4 -0.00058 0.00007 -0.00004
Cl5 0.00087 0.00122 0.00030
Cl6 0.00434 0.01352 0.01113
Cl7 0.00046 0.00888 -0.01022
Cl8 0.00027 -0.00044 -0.00075
Cl9 0.00096 -0.00148 0.00003
Cl10 0.00759 0.00070 0.00549
Cl11 -0.00098 0.00027 0.00003
Cl12 0.00074 -0.00116 -0.00093
Cl13 -0.00009 0.00055 0.00047
Cl14 0.00009 -0.00043 -0.00115
Cl15 0.00136 -0.00047 -0.00064
Cl16 -0.00075 0.00010 -0.00043
Cl17 -0.01753 -0.12414 0.01284
Cl18 0.00162 -0.00140 0.00004
Cl19 0.00062 -0.00008 0.00065
Cl20 0.00060 0.00025 -0.00159
Cl21 0.00098 -0.00031 -0.00067
Cl22 -0.00102 0.00130 0.00150
Cl23 -0.00083 0.00048 0.00022
Cl24 -0.00038 -0.00146 -0.00225
Cl25 0.01322 0.01693 -0.00539
Cl26 0.00014 0.00075 -0.00066
Cl27 0.00129 -0.00023 -0.00078
Cl28 -0.00077 0.00146 0.00039
Cl29 -0.00047 0.00085 0.00014
Cl30 -0.00143 0.00522 0.00333
Cl31 -0.00139 0.00172 0.00034
Cl32 0.00081 -0.00190 0.00113
Cl33 0.00006 -0.00092 -0.00025
Cl34 -0.00102 0.00126 -0.00060
Cl35 -0.00051 0.00259 -0.00014
Cl36 0.00190 -0.00079 -0.00088
Cl37 -0.00042 0.00167 0.00102
Cl38 0.00074 -0.00142 -0.00006
Cl39 -0.01698 0.00791 -0.00253
Cl40 0.01216 0.01000 0.00168
Cl41 -0.00043 0.00260 0.00003
Cl42 0.00035 -0.00053 -0.00092
Bi1 -0.00084 -0.00103 0.00643
Bi2 -0.00557 -0.00081 -0.00388
Bi3 0.00028 -0.00165 -0.00110
Bi4 0.00059 -0.00083 -0.00068

Cl17 moved by -0.00368 -0.01454 0.00003
Al1 -0.00045 -0.00077 -0.00001
Al2 -0.00084 -0.04800 0.00848
Al3 -0.00074 -0.00001 -0.00008
Al4 0.00002 -0.00062 0.00072
Al5 -0.00102 0.00079 0.00047
Al6 0.00312 -0.00094 -0.00014
Al7 0.00036 0.00407 -0.00157
Al8 0.00019 -0.00054 0.00059
Al9 0.00163 -0.01366 0.00146
Al10 -0.00042 -0.00048 0.00012
Cl1 -0.00046 0.00056 -0.00007
Cl2 -0.00218 0.00006 0.00364
Cl3 0.00086 -0.00037 -0.00033
Cl4 -0.00100 0.00043 -0.00008
Cl5 -0.00159 -0.00060 0.00021
Cl6 -0.00142 -0.01558 -0.01235
Cl7 -0.00088 -0.00807 0.01073
Cl8 0.00053 -0.00072 -0.00032
Cl9 0.00035 -0.00082 -0.00004
Cl10 -0.00827 0.00058 -0.00396
Cl11 -0.00055 0.00102 -0.00002
Cl12 0.00034 -0.00073 -0.00098
Cl13 -0.00034 0.00175 -0.00039
Cl14 0.00143 -0.00241 -0.00057
Cl15 0.00011 -0.00172 0.00006
Cl16 0.00002 0.00018 0.00214
Cl17 0.01557 0.12059 -0.01059
Cl18 -0.00014 0.00039 0.00004
Cl19 -0.00063 0.00077 -0.00103
Cl20 0.00066 -0.00046 -0.00103
Cl21 0.00039 -0.00186 -0.00006
Cl22 -0.00079 0.00110 0.00095
Cl23 -0.00049 0.00115 0.00025
Cl24 0.00050 -0.00030 0.00041
Cl25 -0.01510 -0.01371 0.00730
Cl26 0.00023 -0.00247 0.00093
Cl27 0.00116 -0.00257 -0.00077
Cl28 -0.00119 0.00085 0.00026
Cl29 -0.00182 0.00057 0.00029
Cl30 0.00249 -0.00760 -0.00615
Cl31 -0.00122 0.00130 0.00010
Cl32 0.00046 -0.00127 -0.00141
Cl33 0.00015 -0.00075 -0.00020
Cl34 -0.00025 0.00019 0.00159
Cl35 -0.00117 -0.00014 0.00047
Cl36 0.00169 -0.00114 -0.00117
Cl37 -0.00022 0.00004 0.00143
Cl38 0.00011 0.00023 -0.00020
Cl39 0.01793 -0.00870 0.00201
Cl40 -0.01348 -0.00837 0.00017
Cl41 -0.00192 0.00046 0.00064
Cl42 0.00131 -0.00092 0.00001
Bi1 -0.00011 0.00339 -0.00780
Bi2 0.00440 0.00117 0.00486
Bi3 0.00171 0.00135 0.00167
Bi4 0.00096 0.00333 -0.00070

Cl17 moved by 0.00010 0.00062 0.01499
Al1 0.00000 -0.00009 -0.00006
Al2 0.00093 -0.00702 0.00944
Al3 -0.00071 -0.00003 0.00058
Al4 -0.00018 0.00030 -0.00034
Al5 -0.00085 0.00005 -0.00001
Al6 -0.00319 0.00018 0.00101
Al7 0.00002 0.00392 -0.00032
Al8 -0.00023 0.00061 -0.00033
Al9 0.00370 -0.00153 0.00941
Al10 -0.00036 -0.00012 -0.00036
Cl1 -0.00042 0.00068 0.00038
Cl2 -0.00941 -0.00162 0.00876
Cl3 0.00070 -0.00091 -0.00017
Cl4 -0.00077 0.00030 0.00038
Cl5 0.00017 0.00039 0.00009
Cl6 0.00316 0.00962 0.00440
Cl7 -0.00107 -0.01222 0.01130
Cl8 0.00041 -0.00075 -0.00017
Cl9 0.00071 -0.00108 0.00005
Cl10 0.01039 0.00232 0.00591
Cl11 -0.00062 0.00058 0.00012
Cl12 0.00058 -0.00091 -0.00062
Cl13 -0.00027 0.00105 0.00016
Cl14 0.00113 -0.00168 -0.00113
Cl15 0.00053 -0.00145 -0.00010
Cl16 -0.00005 -0.00020 0.00228
Cl17 -0.00293 0.00803 -0.04620
Cl18 0.00087 -0.00055 -0.00091
Cl19 0.00058 0.00028 0.00071
Cl20 0.00064 -0.00027 -0.00087
Cl21 0.00055 -0.00126 -0.00035
Cl22 -0.00092 0.00114 0.00111
Cl23 -0.00059 0.00084 0.00039
Cl24 0.00031 -0.00082 -0.00048
Cl25 -0.00294 -0.00059 0.00011
Cl26 0.00016 -0.00150 -0.00069
Cl27 0.00139 -0.00137 -0.00084
Cl28 -0.00118 0.00110 0.00026
Cl29 -0.00069 0.00104 0.00001
Cl30 -0.00032 0.00281 0.00002
Cl31 -0.00129 0.00139 0.00060
Cl32 0.00063 -0.00163 -0.00007
Cl33 0.00014 -0.00090 -0.00006
Cl34 -0.00021 0.00027 0.00182
Cl35 -0.00118 0.00074 0.00056
Cl36 0.00171 -0.00103 -0.00102
Cl37 -0.00025 0.00081 0.00088
Cl38 0.00063 -0.00082 -0.00003
Cl39 0.00464 -0.00392 -0.00349
Cl40 -0.00205 -0.00027 -0.00081
Cl41 -0.00188 0.00079 0.00051
Cl42 0.00134 -0.00096 -0.00019
Bi1 -0.00077 0.00394 -0.00250
Bi2 -0.00289 0.00052 0.00102
Bi3 0.00140 0.00053 -0.00005
Bi4 0.00077 0.00126 -0.00009

Cl17 moved by -0.00010 -0.00062 -0.01499
Al1 0.00056 0.00013 0.00219
Al2 -0.00130 0.00687 -0.01065
Al3 0.00042 -0.00046 -0.00046
Al4 0.00001 0.00046 0.00101
Al5 -0.00169 -0.00055 0.00116
Al6 0.00276 -0.00018 -0.00103
Al7 0.00020 -0.00416 -0.00019
Al8 0.00028 0.00003 0.00142
Al9 -0.00223 0.00133 -0.00969
Al10 0.00091 -0.00068 0.00188
Cl1 -0.00043 0.00086 -0.00056
Cl2 0.01028 -0.00158 -0.00825
Cl3 0.00053 -0.00093 -0.00039
Cl4 -0.00082 0.00020 -0.00050
Cl5 -0.00090 0.00021 0.00043
Cl6 -0.00025 -0.01185 -0.00591
Cl7 0.00069 0.01330 -0.01092
Cl8 0.00039 -0.00040 -0.00089
Cl9 0.00062 -0.00122 -0.00006
Cl10 -0.01130 -0.00111 -0.00449
Cl11 -0.00091 0.00072 -0.00011
Cl12 0.00051 -0.00097 -0.00129
Cl13 -0.00016 0.00126 -0.00007
Cl14 0.00040 -0.00119 -0.00059
Cl15 0.00095 -0.00075 -0.00048
Cl16 -0.00068 0.00045 -0.00053
Cl17 0.00053 -0.00614 0.04703
Cl18 0.00061 -0.00046 0.00099
Cl19 -0.00059 0.00042 -0.00109
Cl20 0.00062 0.00006 -0.00175
Cl21 0.00083 -0.00091 -0.00037
Cl22 -0.00091 0.00126 0.00134
Cl23 -0.00072 0.00078 0.00007
Cl24 -0.00019 -0.00095 -0.00136
Cl25 0.00150 0.00423 0.00166
Cl26 0.00022 -0.00022 0.00097
Cl27 0.00107 -0.00144 -0.00071
Cl28 -0.00078 0.00120 0.00038
Cl29 -0.00161 0.00037 0.00042
Cl30 0.00131 -0.00506 -0.00269
Cl31 -0.00132 0.00162 -0.00015
Cl32 0.00063 -0.00154 -0.00022
Cl33 0.00006 -0.00078 -0.00039
Cl34 -0.00107 0.00118 -0.00084
Cl35 -0.00050 0.00169 -0.00022
Cl36 0.00188 -0.00091 -0.00103
Cl37 -0.00038 0.00089 0.00157
Cl38 0.00022 -0.00036 -0.00023
Cl39 -0.00337 0.00303 0.00305
Cl40 0.00036 0.00167 0.00269
Cl41 -0.00047 0.00228 0.00016
Cl42 0.00031 -0.00049 -0.00072
Bi1 -0.00017 -0.00152 0.00115
Bi2 0.00176 -0.00016 -0.00001
Bi3 0.00057 -0.00083 0.00061
Bi4 0.00078 0.00127 -0.00130

Cl18 moved by 0.01500 0.00004 0.00003
Al1 -0.00055 0.00007 0.00069
Al2 -0.00636 -0.00013 -0.00084
Al3 -0.00185 -0.00499 0.00040
Al4 -0.00027 0.00019 0.00022
Al5 -0.00048 -0.00010 0.00043
Al6 0.01556 -0.00489 -0.01458
Al7 -0.00008 -0.00040 0.00054
Al8 0.00071 -0.00045 -0.00177
Al9 0.06211 -0.00445 -0.00188
Al10 0.00083 -0.00051 0.00059
Cl1 -0.00058 0.00081 0.00003
Cl2 0.00678 -0.00170 0.01055
Cl3 0.00101 -0.00080 -0.00027
Cl4 -0.00097 0.00030 0.00012
Cl5 0.00011 0.00060 -0.00002
Cl6 0.00271 -0.00103 -0.00030
Cl7 0.00014 0.00052 -0.00018
Cl8 0.00068 -0.00078 -0.00041
Cl9 0.01178 0.00489 0.00931
Cl10 0.01394 -0.00598 -0.01983
Cl11 -0.00139 0.00083 0.00028
Cl12 0.00066 -0.00075 -0.00048
Cl13 0.00002 0.00094 -0.00040
Cl14 0.00546 0.00486 -0.00288
Cl15 0.00021 -0.00135 -0.00008
Cl16 0.00018 0.00014 0.00105
Cl17 0.00079 0.00135 0.00055
Cl18 -0.13133 0.00248 0.01156
Cl19 -0.00096 0.00067 0.00015
Cl20 0.00049 -0.00012 -0.00119
Cl21 0.00100 -0.00119 -0.00044
Cl22 -0.00024 0.00191 0.00174
Cl23 -0.00042 0.00091 0.00023
Cl24 0.00059 -0.00064 0.00015
Cl25 0.00697 -0.00754 0.00560
Cl26 0.00136 -0.00017 -0.00045
Cl27 0.00185 -0.00192 -0.00076
Cl28 -0.00155 0.00110 0.00018
Cl29 -0.00281 0.00450 0.00185
Cl30 0.00170 -0.00056 -0.00116
Cl31 -0.00122 0.00130 0.00054
Cl32 0.00064 -0.00166 -0.00033
Cl33 -0.00036 -0.00119 0.00029
Cl34 -0.00065 0.00074 0.00047
Cl35 -0.00130 0.00050 0.00046
Cl36 0.00144 -0.00112 -0.00141
Cl37 -0.00020 0.00122 0.00107
Cl38 -0.00127 -0.00143 0.00439
Cl39 0.01546 0.01042 -0.00155
Cl40 0.00255 -0.00025 0.00073
Cl41 -0.00079 0.00154 0.00025
Cl42 0.00056 -0.00074 -0.00057
Bi1 -0.00077 0.00336 -0.00502
Bi2 -0.00242 0.00130 0.00168
Bi3 -0.00063 0.00020 -0.00024
Bi4 0.00115 -0.00084 0.00095

Cl18 moved by -0.01500 -0.00004 -0.00003
Al1 0.00110 -0.00003 0.00145
Al2 0.00590 0.00017 -0.00054
Al3 0.00150 0.00450 -0.00029
Al4 0.00010 0.00057 0.00042
Al5 -0.00206 -0.00040 0.00069
Al6 -0.01608 0.00491 0.01463
Al7 0.00030 0.00017 -0.00102
Al8 -0.00065 0.00108 0.00281
Al9 -0.05494 0.00398 0.00196
Al10 -0.00027 -0.00029 0.00092
Cl1 -0.00027 0.00074 -0.00020
Cl2 -0.00561 -0.00151 -0.01004
Cl3 0.00022 -0.00103 -0.00028
Cl4 -0.00061 0.00019 -0.00023
Cl5 -0.00085 0.00000 0.00053
Cl6 0.00020 -0.00138 -0.00124
Cl7 -0.00055 0.00024 0.00083
Cl8 0.00012 -0.00038 -0.00065
Cl9 -0.01066 -0.00729 -0.00956
Cl10 -0.01444 0.00709 0.02092
Cl11 -0.00014 0.00046 -0.00027
Cl12 0.00044 -0.00113 -0.00142
Cl13 -0.00045 0.00137 0.00050
Cl14 -0.00406 -0.00789 0.00120
Cl15 0.00127 -0.00085 -0.00049
Cl16 -0.00091 0.00013 0.00064
Cl17 -0.00302 0.00050 0.00035
Cl18 0.12662 -0.00299 -0.01171
Cl19 0.00095 0.00003 -0.00052
Cl20 0.00077 -0.00010 -0.00142
Cl21 0.00037 -0.00097 -0.00028
Cl22 -0.00157 0.00049 0.00071
Cl23 -0.00089 0.00071 0.00024
Cl24 -0.00047 -0.00113 -0.00199
Cl25 -0.00831 0.01095 -0.00375
Cl26 -0.00097 -0.00152 0.00071
Cl27 0.00060 -0.00089 -0.00079
Cl28 -0.00041 0.00121 0.00047
Cl29 0.00057 -0.00294 -0.00134
Cl30 -0.00072 -0.00162 -0.00150
Cl31 -0.00139 0.00171 -0.00009
Cl32 0.00062 -0.00150 0.00005
Cl33 0.00056 -0.00050 -0.00072
Cl34 -0.00062 0.00071 0.00053
Cl35 -0.00038 0.00194 -0.00012
Cl36 0.00215 -0.00081 -0.00063
Cl37 -0.00043 0.00049 0.00136
Cl38 0.00213 0.00018 -0.00447
Cl39 -0.01408 -0.01087 0.00101
Cl40 -0.00429 0.00173 0.00114
Cl41 -0.00156 0.00152 0.00042
Cl42 0.00109 -0.00071 -0.00034
Bi1 -0.00018 -0.00094 0.00366
Bi2 0.00129 -0.00095 -0.00069
Bi3 0.00260 -0.00048 0.00080
Bi4 0.00038 0.00336 -0.00233

Cl18 moved by 0.00368 0.01454 -0.00003
Al1 0.00025 0.00025 0.00066
Al2 -0.00489 0.00087 -0.00052
Al3 -0.00361 -0.00139 0.00121
Al4 -0.00014 0.00052 0.00011
Al5 -0.00111 -0.00024 0.00052
Al6 0.00198 0.01073 0.00897
Al7 0.00004 -0.00077 0.00042
Al8 -0.00019 0.00168 0.00163
Al9 0.00862 0.00746 0.00136
Al10 0.00005 -0.00052 0.00058
Cl1 -0.00043 0.00085 -0.00005
Cl2 0.00431 -0.00359 0.00516
Cl3 0.00059 -0.00105 -0.00021
Cl4 -0.00077 0.00019 0.00009
Cl5 -0.00024 0.00314 0.00159
Cl6 0.00227 -0.00109 -0.00016
Cl7 0.00014 0.00033 -0.00033
Cl8 0.00042 -0.00059 -0.00027
Cl9 0.00582 -0.00019 0.00382
Cl10 -0.00310 -0.00263 0.00092
Cl11 -0.00061 0.00057 -0.00001
Cl12 0.00030 -0.00105 -0.00114
Cl13 -0.00024 0.00133 0.00016
Cl14 0.00587 0.00308 -0.00287
Cl15 0.00086 -0.00125 -0.00019
Cl16 -0.00029 0.00007 0.00093
Cl17 -0.00055 0.00010 0.00048
Cl18 -0.02799 -0.05284 -0.01819
Cl19 -0.00015 -0.00048 0.00041
Cl20 0.00063 -0.00002 -0.00124
Cl21 0.00081 -0.00079 -0.00053
Cl22 -0.00021 0.00152 0.00165
Cl23 -0.00068 0.00067 0.00030
Cl24 0.00012 -0.00114 -0.00101
Cl25 -0.00716 0.00626 -0.00191
Cl26 0.00112 0.00034 -0.00066
Cl27 0.00116 -0.00099 -0.00090
Cl28 -0.00115 0.00111 0.00024
Cl29 0.00159 0.01531 0.00881
Cl30 0.00073 -0.00091 -0.00129
Cl31 -0.00130 0.00145 0.00050
Cl32 0.00062 -0.00157 -0.00011
Cl33 0.00028 -0.00042 -0.00058
Cl34 -0.00063 0.00081 0.00054
Cl35 -0.00095 0.00098 0.00032
Cl36 0.00170 -0.00095 -0.00121
Cl37 0.00003 0.00131 0.00061
Cl38 0.00000 0.00054 -0.00910
Cl39 0.01782 0.00853 -0.00180
Cl40 -0.00100 0.00091 0.00070
Cl41 -0.00104 0.00177 0.00022
Cl42 0.00080 -0.00066 -0.00038
Bi1 -0.00076 0.00339 0.00044
Bi2 -0.00113 -0.00017 0.00084
Bi3 0.00032 -0.00056 -0.00013
Bi4 0.00104 -0.00018 0.00059

Cl18 moved by -0.00368 -0.01454 0.00003
Al1 0.00031 -0.00021 0.00148
Al2 0.00439 -0.00082 -0.00087
Al3 0.00334 0.00087 -0.00113
Al4 -0.00004 0.00024 0.00054
Al5 -0.00144 -0.00027 0.00062
Al6 -0.00246 -0.01057 -0.00911
Al7 0.00018 0.00056 -0.00091
Al8 0.00024 -0.00103 -0.00055
Al9 -0.00766 -0.00762 -0.00163
Al10 0.00049 -0.00028 0.00094
Cl1 -0.00042 0.00070 -0.00013
Cl2 -0.00320 0.00032 -0.00479
Cl3 0.00064 -0.00079 -0.00035
Cl4 -0.00081 0.00031 -0.00021
Cl5 -0.00050 -0.00244 -0.00101
Cl6 0.00065 -0.00132 -0.00137
Cl7 -0.00055 0.00043 0.00098
Cl8 0.00038 -0.00056 -0.00079
Cl9 -0.00454 -0.00211 -0.00387
Cl10 0.00223 0.00393 0.00074
Cl11 -0.00093 0.00072 0.00002
Cl12 0.00079 -0.00084 -0.00077
Cl13 -0.00019 0.00098 -0.00007
Cl14 -0.00454 -0.00606 0.00119
Cl15 0.00062 -0.00094 -0.00039
Cl16 -0.00045 0.00020 0.00077
Cl17 -0.00168 0.00174 0.00043
Cl18 0.02960 0.05199 0.01850
Cl19 0.00014 0.00118 -0.00078
Cl20 0.00063 -0.00019 -0.00138
Cl21 0.00057 -0.00138 -0.00020
Cl22 -0.00161 0.00088 0.00079
Cl23 -0.00064 0.00095 0.00017
Cl24 0.00000 -0.00063 -0.00083
Cl25 0.00579 -0.00269 0.00371
Cl26 -0.00073 -0.00203 0.00091
Cl27 0.00129 -0.00181 -0.00066
Cl28 -0.00081 0.00120 0.00040
Cl29 -0.00392 -0.01432 -0.00867
Cl30 0.00026 -0.00127 -0.00137
Cl31 -0.00131 0.00156 -0.00005
Cl32 0.00064 -0.00160 -0.00017
Cl33 -0.00008 -0.00125 0.00013
Cl34 -0.00065 0.00063 0.00046
Cl35 -0.00074 0.00146 0.00001
Cl36 0.00189 -0.00098 -0.00083
Cl37 -0.00066 0.00040 0.00184
Cl38 0.00084 -0.00175 0.00878
Cl39 -0.01626 -0.00904 0.00126
Cl40 -0.00064 0.00052 0.00118
Cl41 -0.00132 0.00130 0.00045
Cl42 0.00087 -0.00078 -0.00054
Bi1 -0.00018 -0.00096 -0.00177
Bi2 -0.00001 0.00051 0.00016
Bi3 0.00166 0.00026 0.00068
Bi4 0.00050 0.00268 -0.00196

Cl18 moved by 0.00010 0.00062 0.01499
Al1 -0.00044 0.00012 -0.00106
Al2 -0.00135 -0.00002 0.00085
Al3 -0.00293 -0.00239 0.00305
Al4 -0.00048 0.00023 -0.00211
Al5 -0.00063 0.00059 -0.00059
Al6 -0.00399 0.01169 0.04919
Al7 0.00013 -0.00057 0.00039
Al8 0.00010 -0.00075 -0.00517
Al9 -0.01244 0.00271 0.01483
Al10 0.00122 0.00053 -0.00066
Cl1 -0.00064 0.00054 0.00072
Cl2 0.01383 -0.00320 0.01520
Cl3 0.00075 -0.00095 0.00018
Cl4 -0.00061 0.00036 0.00096
Cl5 -0.00076 0.00346 0.00113
Cl6 0.00144 -0.00125 -0.00113
Cl7 -0.00001 0.00015 -0.00051
Cl8 0.00043 -0.00043 0.00053
Cl9 0.00891 0.00224 0.00447
Cl10 -0.02111 0.00585 0.01250
Cl11 -0.00140 0.00028 0.00054
Cl12 0.00123 -0.00069 0.00039
Cl13 -0.00043 0.00148 0.00135
Cl14 -0.00035 -0.00231 -0.00290
Cl15 0.00047 -0.00164 -0.00003
Cl16 0.00028 0.00014 0.00156
Cl17 -0.00073 0.00080 -0.00050
Cl18 0.01184 -0.02412 -0.11353
Cl19 0.00003 0.00053 0.00152
Cl20 0.00046 -0.00035 -0.00058
Cl21 0.00067 -0.00075 -0.00050
Cl22 -0.00041 0.00158 0.00143
Cl23 -0.00059 0.00077 0.00066
Cl24 0.00062 -0.00088 0.00027
Cl25 0.00323 -0.00223 0.00056
Cl26 0.00043 -0.00039 -0.00075
Cl27 0.00142 -0.00145 -0.00083
Cl28 -0.00101 0.00108 0.00036
Cl29 0.00138 0.01150 0.00400
Cl30 0.00064 -0.00071 -0.00164
Cl31 -0.00123 0.00135 0.00095
Cl32 0.00071 -0.00168 0.00051
Cl33 -0.00053 -0.00191 0.00114
Cl34 -0.00068 0.00079 0.00085
Cl35 -0.00143 -0.00001 0.00087
Cl36 0.00171 -0.00102 -0.00085
Cl37 0.00010 0.00143 0.00004
Cl38 0.00115 -0.00765 0.01822
Cl39 0.00228 0.00027 -0.00219
Cl40 -0.00103 0.00061 0.00060
Cl41 -0.00100 0.00161 0.00027
Cl42 0.00053 -0.00071 -0.00040
Bi1 -0.00163 0.00652 -0.00465
Bi2 0.00056 -0.00022 0.00007
Bi3 0.00085 -0.00060 -0.00057
Bi4 0.00045 -0.00033 0.00096

Cl18 moved by -0.00010 -0.00062 -0.01499
Al1 0.00100 -0.00007 0.00320
Al2 0.00096 0.00004 -0.00224
Al3 0.00264 0.00190 -0.00294
Al4 0.00031 0.00053 0.00277
Al5 -0.00191 -0.00109 0.00173
Al6 0.00340 -0.01338 -0.05442
Al7 0.00008 0.00036 -0.00091
Al8 -0.00006 0.00143 0.00629
Al9 0.01349 -0.00283 -0.01510
Al10 -0.00068 -0.00133 0.00217
Cl1 -0.00020 0.00100 -0.00090
Cl2 -0.01239 -0.00001 -0.01455
Cl3 0.00048 -0.00089 -0.00074
Cl4 -0.00098 0.00013 -0.00108
Cl5 0.00002 -0.00279 -0.00059
Cl6 0.00146 -0.00116 -0.00042
Cl7 -0.00040 0.00061 0.00119
Cl8 0.00036 -0.00073 -0.00160
Cl9 -0.00772 -0.00458 -0.00455
Cl10 0.02080 -0.00470 -0.01111
Cl11 -0.00013 0.00101 -0.00053
Cl12 -0.00015 -0.00120 -0.00230
Cl13 -0.00002 0.00084 -0.00123
Cl14 0.00189 -0.00052 0.00115
Cl15 0.00101 -0.00055 -0.00055
Cl16 -0.00101 0.00013 0.00013
Cl17 -0.00150 0.00106 0.00140
Cl18 -0.01046 0.02470 0.11910
Cl19 -0.00003 0.00016 -0.00189
Cl20 0.00080 0.00014 -0.00204
Cl21 0.00070 -0.00142 -0.00022
Cl22 -0.00141 0.00082 0.00102
Cl23 -0.00073 0.00085 -0.00020
Cl24 -0.00050 -0.00090 -0.00211
Cl25 -0.00474 0.00590 0.00116
Cl26 -0.00007 -0.00133 0.00103
Cl27 0.00103 -0.00135 -0.00072
Cl28 -0.00095 0.00122 0.00028
Cl29 -0.00367 -0.01020 -0.00357
Cl30 0.00034 -0.00147 -0.00102
Cl31 -0.00138 0.00167 -0.00050
Cl32 0.00055 -0.00149 -0.00080
Cl33 0.00074 0.00025 -0.00161
Cl34 -0.00059 0.00066 0.00015
Cl35 -0.00025 0.00244 -0.00054
Cl36 0.00188 -0.00091 -0.00120
Cl37 -0.00074 0.00028 0.00241
Cl38 -0.00032 0.00673 -0.01893
Cl39 -0.00134 -0.00111 0.00170
Cl40 -0.00061 0.00081 0.00128
Cl41 -0.00136 0.00145 0.00040
Cl42 0.00113 -0.00073 -0.00051
Bi1 0.00067 -0.00406 0.00334
Bi2 -0.00167 0.00055 0.00094
Bi3 0.00112 0.00031 0.00112
Bi4 0.00110 0.00283 -0.00233

Cl19 moved by 0.01500 0.00004 0.00003
Al1 -0.00009 -0.00013 0.00108
Al2 -0.00081 -0.00034 -0.00070
Al3 0.00002 -0.00317 0.00055
Al4 0.00016 -0.00066 -0.00219
Al5 -0.00117 -0.00063 0.00081
Al6 0.00859 -0.00125 -0.00265
Al7 -0.00037 -0.00020 -0.00061
Al8 0.00899 -0.00205 0.00045
Al9 0.00150 -0.00091 -0.00336
Al10 0.00101 -0.00356 0.00110
Cl1 -0.00045 0.00123 -0.00066
Cl2 0.00051 -0.00158 0.00025
Cl3 0.00094 -0.00070 -0.00009
Cl4 -0.00244 0.00013 0.00087
Cl5 -0.00037 0.00046 0.00025
Cl6 0.00162 -0.00115 -0.00071
Cl7 -0.00020 0.00038 0.00035
Cl8 0.00025 -0.00064 -0.00051
Cl9 0.00972 -0.00091 -0.01004
Cl10 0.00624 0.00359 0.01433
Cl11 0.00544 0.01318 -0.00322
Cl12 0.00869 -0.00913 0.00361
Cl13 -0.00024 0.00119 0.00003
Cl14 0.00072 -0.00098 -0.00135
Cl15 0.00074 -0.00109 -0.00030
Cl16 -0.00017 0.00018 0.00093
Cl17 -0.00013 0.00133 0.00102
Cl18 -0.00022 -0.00041 0.00007
Cl19 -0.04598 0.00311 0.00142
Cl20 0.00061 -0.00004 -0.00133
Cl21 0.00113 -0.00170 -0.00014
Cl22 0.00000 0.00232 0.00125
Cl23 0.00069 0.00134 0.00137
Cl24 0.00052 -0.00088 -0.00122
Cl25 -0.00074 0.00137 0.00154
Cl26 0.00029 -0.00083 0.00016
Cl27 0.00127 -0.00148 -0.00077
Cl28 -0.00111 0.00119 0.00019
Cl29 -0.00249 0.00155 -0.00050
Cl30 0.00092 -0.00074 -0.00122
Cl31 -0.00130 0.00151 0.00032
Cl32 0.00062 -0.00172 0.00039
Cl33 -0.00087 -0.00074 -0.00017
Cl34 0.00044 0.00134 0.00072
Cl35 -0.00078 0.00124 0.00013
Cl36 0.00164 -0.00094 -0.00115
Cl37 -0.00034 0.00088 0.00121
Cl38 -0.00308 -0.00303 -0.00150
Cl39 0.00064 0.00013 -0.00010
Cl40 -0.00061 0.00076 0.00098
Cl41 -0.00095 0.00146 0.00039
Cl42 0.00092 -0.00043 -0.00009
Bi1 -0.00062 0.00116 -0.00102
Bi2 -0.00077 0.00014 0.00024
Bi3 0.00056 0.00001 -0.00005
Bi4 0.00092 0.00083 -0.00038

Cl19 moved by -0.01500 -0.00004 -0.00003
Al1 0.00064 0.00017 0.00106
Al2 0.00034 0.00036 -0.00069
Al3 -0.00032 0.00267 -0.00044
Al4 -0.00033 0.00143 0.00285
Al5 -0.00136 0.00013 0.00034
Al6 -0.00892 0.00107 0.00232
Al7 0.00059 -0.00001 0.00010
Al8 -0.00887 0.00235 0.00062
Al9 -0.00036 0.00080 0.00300
Al10 -0.00044 0.00276 0.00041
Cl1 -0.00039 0.00032 0.00047
Cl2 0.00059 -0.00164 0.00011
Cl3 0.00030 -0.00114 -0.00046
Cl4 0.00085 0.00036 -0.00093
Cl5 -0.00036 0.00015 0.00026
Cl6 0.00130 -0.00126 -0.00084
Cl7 -0.00021 0.00039 0.00032
Cl8 0.00055 -0.00052 -0.00056
Cl9 -0.00860 -0.00136 0.01028
Cl10 -0.00685 -0.00229 -0.01255
Cl11 -0.00687 -0.01165 0.00316
Cl12 -0.00777 0.00746 -0.00559
Cl13 -0.00019 0.00111 0.00006
Cl14 0.00080 -0.00187 -0.00037
Cl15 0.00074 -0.00111 -0.00028
Cl16 -0.00056 0.00009 0.00076
Cl17 -0.00208 0.00053 -0.00011
Cl18 0.00168 -0.00060 0.00000
Cl19 0.04595 -0.00220 -0.00168
Cl20 0.00065 -0.00018 -0.00129
Cl21 0.00026 -0.00050 -0.00058
Cl22 -0.00184 0.00005 0.00121
Cl23 -0.00204 0.00027 -0.00095
Cl24 -0.00038 -0.00089 -0.00064
Cl25 -0.00071 0.00222 0.00026
Cl26 0.00009 -0.00088 0.00011
Cl27 0.00119 -0.00132 -0.00078
Cl28 -0.00086 0.00111 0.00045
Cl29 0.00019 -0.00010 0.00090
Cl30 0.00007 -0.00144 -0.00145
Cl31 -0.00131 0.00151 0.00013
Cl32 0.00064 -0.00145 -0.00068
Cl33 0.00106 -0.00095 -0.00028
Cl34 -0.00171 0.00011 0.00028
Cl35 -0.00090 0.00120 0.00020
Cl36 0.00195 -0.00099 -0.00090
Cl37 -0.00030 0.00082 0.00124
Cl38 0.00396 0.00166 0.00112
Cl39 0.00048 -0.00086 -0.00040
Cl40 -0.00102 0.00067 0.00089
Cl41 -0.00140 0.00160 0.00028
Cl42 0.00074 -0.00102 -0.00082
Bi1 -0.00034 0.00125 -0.00033
Bi2 -0.00037 0.00022 0.00077
Bi3 0.00140 -0.00030 0.00060
Bi4 0.00063 0.00168 -0.00099

Cl19 moved by 0.00368 0.01454 -0.00003
Al1 0.00027 0.00071 0.00093
Al2 -0.00023 -0.00014 -0.00078
Al3 -0.00417 -0.00137 0.00135
Al4 0.00103 0.00215 0.00222
Al5 -0.00128 -0.00117 0.00061
Al6 0.00011 0.02210 0.02271
Al7 -0.00039 -0.00220 -0.00111
Al8 -0.00004 0.05547 -0.00549
Al9 0.00054 0.00060 0.00007
Al10 0.00008 -0.00558 0.00163
Cl1 -0.00036 0.00182 -0.00082
Cl2 0.00059 -0.00177 0.00014
Cl3 0.00036 -0.00160 -0.00040
Cl4 -0.00212 0.00164 -0.00684
Cl5 -0.00023 0.00077 0.00016
Cl6 0.00142 -0.00117 -0.00079
Cl7 -0.00020 0.00041 0.00064
Cl8 0.00030 -0.00077 -0.00030
Cl9 0.00350 -0.00339 -0.00254
Cl10 0.00190 -0.00056 0.00393
Cl11 0.00993 0.01528 -0.00462
Cl12 -0.00621 0.00270 -0.00443
Cl13 -0.00050 0.00110 -0.00039
Cl14 0.00120 -0.00110 -0.00172
Cl15 0.00078 -0.00106 -0.00037
Cl16 -0.00036 0.00010 0.00099
Cl17 -0.00107 0.00064 0.00053
Cl18 0.00081 -0.00140 0.00026
Cl19 -0.00818 -0.12271 -0.01130
Cl20 0.00073 0.00109 -0.00127
Cl21 0.00035 0.00108 -0.00079
Cl22 0.00143 0.00259 0.00105
Cl23 0.00023 0.00000 0.00078
Cl24 -0.00011 -0.00087 -0.00083
Cl25 -0.00075 0.00149 0.00084
Cl26 0.00024 -0.00040 0.00010
Cl27 0.00134 -0.00111 -0.00085
Cl28 -0.00101 0.00124 0.00001
Cl29 0.00184 0.00713 -0.01120
Cl30 0.00073 -0.00101 -0.00132
Cl31 -0.00134 0.00160 0.00051
Cl32 0.00051 -0.00138 -0.00076
Cl33 0.00035 0.00072 -0.00081
Cl34 0.00036 0.00189 0.00099
Cl35 -0.00079 0.00144 0.00010
Cl36 0.00171 -0.00088 -0.00129
Cl37 0.00016 0.00174 0.00066
Cl38 -0.00282 0.02193 0.01831
Cl39 0.00074 -0.00072 -0.00034
Cl40 -0.00102 0.00068 0.00077
Cl41 -0.00153 0.00231 0.00031
Cl42 0.00136 -0.00021 0.00025
Bi1 -0.00061 0.00111 -0.00071
Bi2 -0.00052 -0.00019 0.00115
Bi3 0.00042 -0.00096 -0.00025
Bi4 0.00051 0.00017 0.00033

Cl19 moved by -0.00368 -0.01454 0.00003
Al1 0.00030 -0.00067 0.00121
Al2 -0.00023 0.00018 -0.00061
Al3 0.00388 0.00081 -0.00126
Al4 -0.00122 -0.00141 -0.00155
Al5 -0.00126 0.00067 0.00055
Al6 -0.00066 -0.02228 -0.02254
Al7 0.00061 0.00201 0.00059
Al8 -0.00035 -0.05016 0.00514
Al9 0.00058 -0.00069 -0.00035
Al10 0.00048 0.00478 -0.00012
Cl1 -0.00048 -0.00027 0.00062
Cl2 0.00051 -0.00146 0.00022
Cl3 0.00087 -0.00023 -0.00016
Cl4 0.00054 -0.00116 0.00673
Cl5 -0.00051 -0.00015 0.00036
Cl6 0.00150 -0.00124 -0.00076
Cl7 -0.00020 0.00035 0.00003
Cl8 0.00050 -0.00039 -0.00076
Cl9 -0.00207 0.00113 0.00244
Cl10 -0.00268 0.00174 -0.00254
Cl11 -0.01113 -0.01368 0.00451
Cl12 0.00725 -0.00458 0.00252
Cl13 0.00007 0.00121 0.00047
Cl14 0.00032 -0.00174 0.00000
Cl15 0.00071 -0.00113 -0.00021
Cl16 -0.00037 0.00017 0.00070
Cl17 -0.00116 0.00120 0.00036
Cl18 0.00066 0.00038 -0.00018
Cl19 0.00856 0.11836 0.01183
Cl20 0.00053 -0.00134 -0.00136
Cl21 0.00105 -0.00330 0.00008
Cl22 -0.00333 -0.00024 0.00143
Cl23 -0.00156 0.00164 -0.00032
Cl24 0.00024 -0.00091 -0.00101
Cl25 -0.00070 0.00212 0.00094
Cl26 0.00014 -0.00132 0.00018
Cl27 0.00111 -0.00170 -0.00070
Cl28 -0.00095 0.00107 0.00063
Cl29 -0.00413 -0.00574 0.01179
Cl30 0.00026 -0.00115 -0.00133
Cl31 -0.00127 0.00142 -0.00006
Cl32 0.00075 -0.00179 0.00047
Cl33 -0.00015 -0.00241 0.00037
Cl34 -0.00162 -0.00044 0.00001
Cl35 -0.00090 0.00099 0.00023
Cl36 0.00188 -0.00105 -0.00076
Cl37 -0.00080 -0.00003 0.00179
Cl38 0.00356 -0.02260 -0.01809
Cl39 0.00037 -0.00003 -0.00016
Cl40 -0.00062 0.00074 0.00111
Cl41 -0.00082 0.00074 0.00036
Cl42 0.00030 -0.00124 -0.00116
Bi1 -0.00035 0.00130 -0.00061
Bi2 -0.00062 0.00054 -0.00014
Bi3 0.00156 0.00065 0.00080
Bi4 0.00104 0.00233 -0.00170

Cl19 moved by 0.00010 0.00062 0.01499
Al1 -0.00075 -0.00072 0.00165
Al2 -0.00093 -0.00095 -0.00091
Al3 0.00306 0.00320 -0.00014
Al4 -0.00552 0.00078 -0.00200
Al5 -0.00145 -0.00006 -0.00056
Al6 -0.00285 0.01404 0.05573
Al7 0.00025 -0.00009 0.00138
Al8 -0.00056 0.00862 0.01469
Al9 0.00057 -0.00080 -0.00573
Al10 0.00018 0.00231 0.00141
Cl1 -0.00041 0.00027 0.00043
Cl2 0.00068 -0.00179 0.00146
Cl3 0.00095 -0.00094 -0.00019
Cl4 0.00362 -0.00966 0.01752
Cl5 -0.00055 -0.00029 0.00056
Cl6 0.00176 -0.00096 -0.00013
Cl7 -0.00012 0.00076 -0.00024
Cl8 0.00057 -0.00016 -0.00146
Cl9 -0.01036 -0.00168 0.00846
Cl10 0.01087 0.00366 0.01569
Cl11 -0.00450 -0.00592 0.00006
Cl12 0.00551 -0.00511 -0.00104
Cl13 0.00058 0.00076 0.00173
Cl14 0.00043 -0.00210 0.00047
Cl15 0.00061 -0.00096 -0.00025
Cl16 -0.00018 0.00052 0.00162
Cl17 -0.00020 0.00155 0.00133
Cl18 0.00107 -0.00001 0.00172
Cl19 0.00182 -0.01832 -0.12381
Cl20 0.00069 0.00011 -0.00130
Cl21 0.00076 -0.00143 -0.00043
Cl22 -0.00166 0.00032 0.00014
Cl23 0.00218 0.00140 0.00124
Cl24 -0.00064 -0.00029 0.00049
Cl25 -0.00053 0.00110 0.00287
Cl26 0.00023 -0.00082 -0.00007
Cl27 0.00100 -0.00182 -0.00054
Cl28 -0.00084 0.00122 0.00102
Cl29 -0.00387 -0.00779 0.01055
Cl30 -0.00018 -0.00180 -0.00209
Cl31 -0.00119 0.00195 -0.00063
Cl32 0.00134 -0.00240 0.00127
Cl33 0.00026 -0.00172 -0.00108
Cl34 -0.00128 0.00007 -0.00028
Cl35 -0.00102 0.00101 0.00041
Cl36 0.00210 -0.00092 -0.00018
Cl37 -0.00092 0.00032 0.00208
Cl38 -0.00104 0.01951 0.00407
Cl39 0.00099 0.00036 0.00004
Cl40 -0.00061 0.00110 0.00186
Cl41 -0.00127 0.00161 0.00005
Cl42 0.00076 -0.00123 -0.00154
Bi1 -0.00072 0.00101 -0.00419
Bi2 -0.00126 0.00099 -0.00269
Bi3 0.00153 -0.00032 0.00281
Bi4 0.00102 0.00250 -0.00333

Cl19 moved by -0.00010 -0.00062 -0.01499
Al1 0.00131 0.00076 0.00048
Al2 0.00046 0.00097 -0.00048
Al3 -0.00333 -0.00370 0.00024
Al4 0.00539 -0.00002 0.00261
Al5 -0.00108 -0.00043 0.00169
Al6 0.00205 -0.01274 -0.05006
Al7 -0.00004 -0.00012 -0.00187
Al8 0.00060 -0.00777 -0.01365
Al9 0.00057 0.00070 0.00536
Al10 0.00036 -0.00306 0.00010
Cl1 -0.00043 0.00126 -0.00060
Cl2 0.00042 -0.00144 -0.00108
Cl3 0.00028 -0.00088 -0.00036
Cl4 -0.00528 0.01048 -0.01810
Cl5 -0.00019 0.00090 -0.00004
Cl6 0.00115 -0.00145 -0.00142
Cl7 -0.00029 0.00001 0.00090
Cl8 0.00023 -0.00100 0.00040
Cl9 0.01147 -0.00059 -0.00836
Cl10 -0.01128 -0.00235 -0.01392
Cl11 0.00290 0.00711 0.00000
Cl12 -0.00436 0.00317 -0.00079
Cl13 -0.00101 0.00155 -0.00165
Cl14 0.00109 -0.00075 -0.00219
Cl15 0.00087 -0.00124 -0.00032
Cl16 -0.00056 -0.00025 0.00007
Cl17 -0.00201 0.00031 -0.00041
Cl18 0.00040 -0.00100 -0.00165
Cl19 -0.00144 0.01726 0.11771
Cl20 0.00057 -0.00033 -0.00132
Cl21 0.00061 -0.00075 -0.00029
Cl22 -0.00016 0.00208 0.00230
Cl23 -0.00356 0.00022 -0.00080
Cl24 0.00078 -0.00149 -0.00234
Cl25 -0.00091 0.00249 -0.00107
Cl26 0.00015 -0.00090 0.00034
Cl27 0.00146 -0.00098 -0.00101
Cl28 -0.00112 0.00109 -0.00037
Cl29 0.00154 0.00900 -0.00988
Cl30 0.00116 -0.00038 -0.00058
Cl31 -0.00142 0.00106 0.00108
Cl32 -0.00008 -0.00077 -0.00154
Cl33 -0.00006 0.00004 0.00063
Cl34 -0.00001 0.00137 0.00127
Cl35 -0.00067 0.00142 -0.00007
Cl36 0.00149 -0.00101 -0.00186
Cl37 0.00028 0.00139 0.00037
Cl38 0.00187 -0.02049 -0.00440
Cl39 0.00013 -0.00110 -0.00054
Cl40 -0.00103 0.00033 0.00001
Cl41 -0.00108 0.00145 0.00062
Cl42 0.00090 -0.00022 0.00062
Bi1 -0.00023 0.00141 0.00284
Bi2 0.00013 -0.00065 0.00370
Bi3 0.00044 0.00003 -0.00225
Bi4 0.00053 0.00001 0.00195

Cl20 moved by 0.01500 0.00004 0.00003
Al1 0.00017 0.00017 0.00099
Al2 -0.00025 -0.00009 -0.00089
Al3 -0.00015 0.00026 -0.00022
Al4 -0.00053 0.00025 0.00001
Al5 0.00588 0.00023 0.00106
Al6 -0.00006 -0.00030 0.00012
Al7 0.00053 -0.00118 -0.00264
Al8 0.00067 -0.00288 0.00091
Al9 0.00071 -0.00016 0.00023
Al10 0.00893 0.00007 0.00039
Cl1 -0.00414 0.00045 -0.00002
Cl2 0.00039 -0.00102 -0.00021
Cl3 0.00075 -0.00094 -0.00023
Cl4 -0.00068 0.00054 0.00029
Cl5 -0.00010 0.00069 0.00019
Cl6 0.00159 -0.00122 -0.00084
Cl7 -0.00025 0.00039 0.00082
Cl8 0.00040 -0.00056 -0.00047
Cl9 0.00068 -0.00115 0.00001
Cl10 -0.00048 0.00066 0.00068
Cl11 -0.00163 0.00084 0.00002
Cl12 0.00150 -0.00033 -0.00074
Cl13 -0.00015 0.00119 0.00002
Cl14 0.00077 -0.00184 -0.00077
Cl15 -0.00024 -0.00029 -0.00123
Cl16 -0.00004 0.00008 0.00088
Cl17 -0.00110 0.00089 0.00046
Cl18 0.00060 -0.00047 -0.00012
Cl19 -0.00003 0.00046 -0.00014
Cl20 -0.04566 0.00091 -0.00459
Cl21 0.00281 -0.00041 0.00223
Cl22 0.00052 0.00047 -0.00059
Cl23 -0.00038 0.00060 0.00036
Cl24 0.00017 -0.00081 -0.00065
Cl25 -0.00076 0.00183 0.00066
Cl26 0.00014 -0.00080 0.00010
Cl27 0.00202 -0.00145 -0.00104
Cl28 -0.00162 0.00114 0.00009
Cl29 -0.00125 0.00063 0.00026
Cl30 0.00080 -0.00111 -0.00128
Cl31 -0.00148 0.00148 0.00029
Cl32 0.00069 -0.00168 -0.00009
Cl33 0.00602 0.00983 -0.00288
Cl34 0.00732 -0.00824 0.00547
Cl35 0.00819 0.00045 -0.01076
Cl36 0.01156 0.00076 0.01395
Cl37 -0.00047 0.00087 0.00290
Cl38 0.00039 -0.00012 -0.00058
Cl39 0.00046 -0.00034 -0.00028
Cl40 -0.00070 0.00072 0.00098
Cl41 -0.00074 0.00176 0.00051
Cl42 -0.00087 -0.00058 -0.00032
Bi1 -0.00098 -0.00159 0.00030
Bi2 -0.00135 0.00030 0.00064
Bi3 0.00035 -0.00028 0.00019
Bi4 0.00108 0.00092 -0.00439

Cl20 moved by -0.01500 -0.00004 -0.00003
Al1 0.00039 -0.00013 0.00116
Al2 -0.00022 0.00011 -0.00051
Al3 -0.00014 -0.00077 0.00032
Al4 0.00037 0.00051 0.00067
Al5 -0.00844 -0.00054 0.00041
Al6 -0.00036 0.00031 -0.00015
Al7 -0.00030 0.00096 0.00215
Al8 -0.00063 0.00352 0.00021
Al9 0.00041 0.00007 -0.00060
Al10 -0.00838 -0.00048 0.00115
Cl1 0.00328 0.00128 -0.00004
Cl2 0.00071 -0.00221 0.00059
Cl3 0.00048 -0.00089 -0.00033
Cl4 -0.00091 -0.00004 -0.00041
Cl5 -0.00064 -0.00008 0.00033
Cl6 0.00132 -0.00119 -0.00070
Cl7 -0.00016 0.00038 -0.00015
Cl8 0.00039 -0.00060 -0.00060
Cl9 0.00064 -0.00115 -0.00002
Cl10 -0.00022 0.00058 0.00085
Cl11 0.00011 0.00046 -0.00002
Cl12 -0.00043 -0.00156 -0.00117
Cl13 -0.00028 0.00112 0.00006
Cl14 0.00076 -0.00100 -0.00095
Cl15 0.00171 -0.00194 0.00068
Cl16 -0.00070 0.00019 0.00081
Cl17 -0.00111 0.00096 0.00044
Cl18 0.00088 -0.00054 0.00021
Cl19 0.00002 0.00024 -0.00024
Cl20 0.04692 -0.00138 0.00179
Cl21 -0.00139 -0.00175 -0.00288
Cl22 -0.00238 0.00196 0.00310
Cl23 -0.00095 0.00103 0.00010
Cl24 -0.00004 -0.00096 -0.00118
Cl25 -0.00068 0.00176 0.00115
Cl26 0.00024 -0.00091 0.00017
Cl27 0.00043 -0.00136 -0.00051
Cl28 -0.00033 0.00117 0.00058
Cl29 -0.00105 0.00078 0.00017
Cl30 0.00018 -0.00107 -0.00138
Cl31 -0.00113 0.00153 0.00015
Cl32 0.00057 -0.00149 -0.00020
Cl33 -0.00593 -0.01171 0.00248
Cl34 -0.00845 0.00947 -0.00440
Cl35 -0.00972 0.00193 0.01086
Cl36 -0.00813 -0.00273 -0.01630
Cl37 -0.00016 0.00083 -0.00047
Cl38 0.00046 -0.00106 0.00032
Cl39 0.00066 -0.00040 -0.00022
Cl40 -0.00094 0.00070 0.00090
Cl41 -0.00161 0.00131 0.00016
Cl42 0.00253 -0.00086 -0.00064
Bi1 0.00002 0.00400 -0.00166
Bi2 0.00021 0.00005 0.00036
Bi3 0.00163 -0.00001 0.00038
Bi4 0.00045 0.00159 0.00302

Cl20 moved by 0.00368 0.01454 -0.00003
Al1 0.00039 -0.00071 0.00052
Al2 -0.00025 -0.00027 -0.00019
Al3 -0.00037 -0.00045 -0.00042
Al4 -0.00060 -0.00130 -0.00058
Al5 0.00055 0.02144 0.02307
Al6 -0.00024 -0.00095 0.00000
Al7 0.00141 0.00208 0.00187
Al8 -0.00030 -0.00461 0.00151
Al9 0.00044 -0.00081 0.00039
Al10 0.00325 0.05629 -0.00535
Cl1 -0.00180 0.02258 0.01885
Cl2 0.00066 -0.00092 -0.00027
Cl3 0.00036 -0.00006 -0.00033
Cl4 -0.00031 0.00072 0.00058
Cl5 -0.00034 0.00000 0.00026
Cl6 0.00137 -0.00120 -0.00073
Cl7 -0.00028 0.00057 -0.00031
Cl8 0.00037 -0.00050 -0.00020
Cl9 0.00074 -0.00084 -0.00006
Cl10 -0.00036 0.00075 0.00060
Cl11 -0.00038 0.00216 -0.00059
Cl12 0.00132 0.00002 -0.00055
Cl13 -0.00021 0.00153 0.00013
Cl14 0.00077 -0.00157 -0.00100
Cl15 0.00385 0.00611 -0.01294
Cl16 0.00060 0.00040 0.00121
Cl17 -0.00100 0.00125 0.00028
Cl18 0.00069 -0.00041 -0.00023
Cl19 0.00005 0.00160 0.00000
Cl20 -0.00931 -0.12067 -0.01455
Cl21 0.00203 -0.00218 0.00119
Cl22 -0.00139 0.00129 0.00188
Cl23 -0.00112 0.00203 0.00003
Cl24 0.00065 -0.00073 -0.00074
Cl25 -0.00070 0.00214 0.00034
Cl26 -0.00005 -0.00108 -0.00019
Cl27 0.00146 -0.00166 -0.00090
Cl28 -0.00104 0.00028 0.00044
Cl29 -0.00111 0.00079 0.00017
Cl30 0.00037 -0.00103 -0.00116
Cl31 -0.00135 0.00136 0.00045
Cl32 0.00072 -0.00161 0.00024
Cl33 0.00919 0.01067 -0.00379
Cl34 -0.00814 0.00543 -0.00359
Cl35 0.00121 -0.00124 -0.00227
Cl36 0.00413 -0.00284 0.00206
Cl37 -0.00027 0.00060 0.00122
Cl38 0.00047 0.00045 -0.00077
Cl39 0.00063 -0.00007 -0.00043
Cl40 -0.00095 0.00076 0.00090
Cl41 -0.00151 0.00074 0.00011
Cl42 -0.00052 0.00085 -0.00742
Bi1 -0.00525 -0.00030 0.00102
Bi2 -0.00043 0.00030 0.00049
Bi3 0.00114 0.00083 0.00001
Bi4 0.00077 0.00197 -0.00025

Cl20 moved by -0.00368 -0.01454 0.00003
Al1 0.00017 0.00076 0.00163
Al2 -0.00022 0.00029 -0.00120
Al3 0.00009 -0.00004 0.00049
Al4 0.00043 0.00205 0.00127
Al5 -0.00299 -0.02175 -0.02212
Al6 -0.00018 0.00096 -0.00003
Al7 -0.00117 -0.00227 -0.00237
Al8 0.00034 0.00526 -0.00039
Al9 0.00068 0.00071 -0.00076
Al10 -0.00255 -0.06231 0.00846
Cl1 0.00101 -0.02155 -0.01954
Cl2 0.00044 -0.00232 0.00064
Cl3 0.00087 -0.00177 -0.00024
Cl4 -0.00128 -0.00022 -0.00071
Cl5 -0.00039 0.00062 0.00026
Cl6 0.00155 -0.00121 -0.00081
Cl7 -0.00013 0.00020 0.00097
Cl8 0.00043 -0.00066 -0.00087
Cl9 0.00057 -0.00146 0.00005
Cl10 -0.00034 0.00049 0.00093
Cl11 -0.00114 -0.00085 0.00059
Cl12 -0.00025 -0.00191 -0.00137
Cl13 -0.00022 0.00078 -0.00006
Cl14 0.00076 -0.00129 -0.00071
Cl15 -0.00237 -0.00828 0.01217
Cl16 -0.00133 -0.00013 0.00048
Cl17 -0.00121 0.00061 0.00062
Cl18 0.00078 -0.00061 0.00033
Cl19 -0.00006 -0.00086 -0.00035
Cl20 0.01048 0.12607 0.01090
Cl21 -0.00064 -0.00001 -0.00190
Cl22 -0.00042 0.00111 0.00056
Cl23 -0.00022 -0.00039 0.00042
Cl24 -0.00052 -0.00104 -0.00111
Cl25 -0.00074 0.00145 0.00146
Cl26 0.00043 -0.00064 0.00046
Cl27 0.00100 -0.00114 -0.00065
Cl28 -0.00092 0.00203 0.00022
Cl29 -0.00118 0.00062 0.00027
Cl30 0.00061 -0.00114 -0.00149
Cl31 -0.00126 0.00165 -0.00001
Cl32 0.00054 -0.00155 -0.00053
Cl33 -0.00925 -0.01257 0.00343
Cl34 0.00694 -0.00400 0.00460
Cl35 -0.00303 0.00365 0.00271
Cl36 -0.00041 0.00096 -0.00396
Cl37 -0.00037 0.00111 0.00126
Cl38 0.00038 -0.00163 0.00052
Cl39 0.00049 -0.00067 -0.00006
Cl40 -0.00069 0.00067 0.00098
Cl41 -0.00084 0.00232 0.00056
Cl42 0.00218 -0.00228 0.00651
Bi1 0.00428 0.00277 -0.00237
Bi2 -0.00072 0.00003 0.00051
Bi3 0.00082 -0.00112 0.00055
Bi4 0.00078 0.00053 -0.00122

Cl20 moved by 0.00010 0.00062 0.01499
Al1 0.00071 -0.00003 0.00298
Al2 -0.00066 0.00074 -0.00327
Al3 -0.00041 -0.00019 -0.00302
Al4 0.00005 0.00042 0.00205
Al5 -0.00290 0.01183 0.04904
Al6 -0.00036 0.00024 -0.00110
Al7 -0.00504 0.00036 -0.00266
Al8 0.00005 0.00286 0.00128
Al9 0.00064 0.00080 -0.00223
Al10 0.00009 0.00692 0.01463
Cl1 -0.00062 0.02046 0.00471
Cl2 0.00053 -0.00257 0.00136
Cl3 0.00046 -0.00099 -0.00061
Cl4 -0.00083 -0.00021 -0.00112
Cl5 0.00001 0.00068 0.00034
Cl6 0.00159 -0.00110 0.00009
Cl7 0.00032 -0.00035 0.00140
Cl8 0.00036 -0.00020 -0.00135
Cl9 0.00066 -0.00107 0.00036
Cl10 -0.00029 0.00059 0.00132
Cl11 -0.00077 -0.00019 -0.00083
Cl12 0.00008 -0.00148 -0.00171
Cl13 -0.00024 0.00119 -0.00033
Cl14 0.00078 -0.00201 0.00025
Cl15 -0.00165 -0.00958 0.00973
Cl16 -0.00107 -0.00017 -0.00003
Cl17 -0.00118 0.00068 0.00089
Cl18 0.00085 -0.00046 0.00076
Cl19 -0.00002 0.00045 -0.00018
Cl20 -0.00259 -0.01724 -0.12163
Cl21 0.00498 -0.00009 0.00238
Cl22 -0.00298 0.00217 0.00469
Cl23 -0.00059 0.00068 -0.00001
Cl24 -0.00042 -0.00114 -0.00168
Cl25 -0.00070 0.00155 0.00176
Cl26 0.00074 -0.00113 0.00164
Cl27 0.00125 -0.00092 -0.00040
Cl28 -0.00061 0.00139 0.00184
Cl29 -0.00120 0.00074 0.00036
Cl30 0.00036 -0.00098 -0.00070
Cl31 -0.00136 0.00177 -0.00101
Cl32 0.00056 -0.00120 -0.00057
Cl33 -0.00322 -0.00628 -0.00031
Cl34 0.00438 -0.00377 0.00050
Cl35 -0.01194 0.00157 0.00954
Cl36 0.01635 0.00089 0.01494
Cl37 -0.00046 0.00076 0.00415
Cl38 0.00045 -0.00105 0.00032
Cl39 0.00049 -0.00095 0.00032
Cl40 -0.00051 0.00078 0.00164
Cl41 -0.00071 0.00172 0.00046
Cl42 0.00441 -0.01051 0.01709
Bi1 0.00293 0.00482 -0.00203
Bi2 -0.00093 -0.00104 -0.00015
Bi3 0.00004 -0.00134 0.00167
Bi4 0.00013 0.00119 -0.00757

Cl20 moved by -0.00010 -0.00062 -0.01499
Al1 -0.00015 0.00006 -0.00084
Al2 0.00018 -0.00071 0.00188
Al3 0.00011 -0.00032 0.00311
Al4 -0.00022 0.00034 -0.00139
Al5 0.00056 -0.01348 -0.05347
Al6 -0.00006 -0.00024 0.00110
Al7 0.00523 -0.00056 0.00222
Al8 0.00000 -0.00226 -0.00017
Al9 0.00048 -0.00089 0.00187
Al10 0.00046 -0.00789 -0.01308
Cl1 -0.00023 -0.01915 -0.00484
Cl2 0.00057 -0.00065 -0.00099
Cl3 0.00077 -0.00084 0.00005
Cl4 -0.00075 0.00072 0.00100
Cl5 -0.00074 -0.00007 0.00018
Cl6 0.00133 -0.00131 -0.00163
Cl7 -0.00072 0.00111 -0.00074
Cl8 0.00044 -0.00096 0.00028
Cl9 0.00066 -0.00123 -0.00037
Cl10 -0.00041 0.00065 0.00020
Cl11 -0.00077 0.00150 0.00083
Cl12 0.00101 -0.00039 -0.00020
Cl13 -0.00019 0.00112 0.00041
Cl14 0.00075 -0.00084 -0.00197
Cl15 0.00316 0.00759 -0.01053
Cl16 0.00033 0.00044 0.00173
Cl17 -0.00103 0.00118 0.00001
Cl18 0.00062 -0.00056 -0.00068
Cl19 0.00001 0.00025 -0.00021
Cl20 0.00373 0.01858 0.12459
Cl21 -0.00349 -0.00207 -0.00303
Cl22 0.00107 0.00026 -0.00217
Cl23 -0.00072 0.00095 0.00047
Cl24 0.00055 -0.00062 -0.00016
Cl25 -0.00074 0.00204 0.00004
Cl26 -0.00036 -0.00058 -0.00137
Cl27 0.00121 -0.00189 -0.00116
Cl28 -0.00135 0.00091 -0.00118
Cl29 -0.00110 0.00068 0.00007
Cl30 0.00062 -0.00120 -0.00196
Cl31 -0.00125 0.00124 0.00145
Cl32 0.00070 -0.00197 0.00029
Cl33 0.00348 0.00471 -0.00019
Cl34 -0.00572 0.00527 0.00041
Cl35 0.01047 0.00082 -0.00933
Cl36 -0.01310 -0.00286 -0.01724
Cl37 -0.00018 0.00095 -0.00171
Cl38 0.00040 -0.00013 -0.00059
Cl39 0.00063 0.00021 -0.00082
Cl40 -0.00113 0.00065 0.00024
Cl41 -0.00164 0.00134 0.00021
Cl42 -0.00271 0.00876 -0.01757
Bi1 -0.00390 -0.00241 0.00068
Bi2 -0.00021 0.00140 0.00115
Bi3 0.00193 0.00106 -0.00110
Bi4 0.00140 0.00132 0.00621

Cl21 moved by 0.01500 0.00004 0.00003
Al1 0.00085 -0.00251 0.00296
Al2 0.00025 -0.00277 0.00003
Al3 -0.00361 -0.00297 -0.00793
Al4 -0.00024 -0.00043 0.00066
Al5 -0.00130 -0.00007 -0.00131
Al6 -0.00170 0.00024 -0.00008
Al7 0.01321 -0.01956 0.00371
Al8 -0.00103 0.00032 0.00033
Al9 0.00067 -0.00053 0.00038
Al10 -0.00210 -0.00229 -0.00377
Cl1 -0.00029 0.00090 0.00037
Cl2 0.00053 -0.00156 0.00008
Cl3 0.00050 -0.00040 -0.00053
Cl4 -0.00045 0.00034 0.00001
Cl5 -0.00052 0.00007 0.00036
Cl6 0.00108 -0.00091 -0.00148
Cl7 -0.00092 0.00096 0.00030
Cl8 -0.00166 0.00241 -0.00194
Cl9 0.00191 -0.00037 0.00045
Cl10 -0.00012 0.00065 0.00046
Cl11 -0.00011 0.00141 0.00032
Cl12 0.00083 -0.00094 -0.00103
Cl13 -0.00021 0.00129 -0.00011
Cl14 0.00137 -0.00153 -0.00063
Cl15 0.00055 -0.00133 -0.00004
Cl16 -0.00074 0.00048 0.00017
Cl17 -0.00133 0.00130 0.00030
Cl18 0.00106 -0.00046 0.00003
Cl19 0.00043 -0.00010 -0.00011
Cl20 0.00270 0.00074 0.00283
Cl21 -0.10904 0.01046 0.00363
Cl22 0.01893 0.00424 0.00845
Cl23 -0.00040 0.00154 -0.00007
Cl24 -0.00066 -0.00069 -0.00122
Cl25 -0.00073 0.00188 0.00082
Cl26 -0.00115 0.00277 -0.00303
Cl27 0.00110 -0.00157 -0.00075
Cl28 -0.00076 0.00109 0.00040
Cl29 0.00654 -0.00088 -0.00213
Cl30 0.00035 0.00008 0.00203
Cl31 -0.00272 0.00266 -0.00548
Cl32 0.00063 -0.00153 -0.00018
Cl33 0.00133 -0.00070 0.00027
Cl34 -0.00178 0.00366 0.00286
Cl35 -0.00118 0.00103 0.00036
Cl36 0.00258 -0.00100 -0.00027
Cl37 -0.00004 0.00034 0.00270
Cl38 0.00073 -0.00044 -0.00029
Cl39 0.00063 0.00011 -0.00043
Cl40 -0.00147 0.00101 0.00080
Cl41 0.00471 -0.00894 0.00229
Cl42 0.01558 0.01328 0.00048
Bi1 0.00048 0.00137 -0.00029
Bi2 0.00013 0.00019 0.00079
Bi3 0.05614 -0.00390 -0.00455
Bi4 0.00045 0.00160 -0.00201

Cl21 moved by -0.01500 -0.00004 -0.00003
Al1 -0.00029 0.00252 -0.00080
Al2 -0.00072 0.00271 -0.00140
Al3 0.00334 0.00244 0.00791
Al4 0.00008 0.00117 0.00001
Al5 -0.00126 -0.00042 0.00246
Al6 0.00126 -0.00026 0.00007
Al7 -0.01319 0.01919 -0.00418
Al8 0.00108 0.00032 0.00079
Al9 0.00044 0.00042 -0.00075
Al10 0.00255 0.00150 0.00529
Cl1 -0.00055 0.00064 -0.00055
Cl2 0.00057 -0.00167 0.00029
Cl3 0.00073 -0.00142 -0.00003
Cl4 -0.00113 0.00016 -0.00013
Cl5 -0.00022 0.00053 0.00016
Cl6 0.00182 -0.00149 -0.00009
Cl7 0.00052 -0.00016 0.00035
Cl8 0.00242 -0.00353 0.00086
Cl9 -0.00060 -0.00191 -0.00045
Cl10 -0.00057 0.00059 0.00106
Cl11 -0.00140 -0.00010 -0.00032
Cl12 0.00025 -0.00095 -0.00088
Cl13 -0.00022 0.00102 0.00019
Cl14 0.00015 -0.00132 -0.00107
Cl15 0.00093 -0.00086 -0.00054
Cl16 0.00000 -0.00020 0.00152
Cl17 -0.00088 0.00056 0.00061
Cl18 0.00042 -0.00055 0.00006
Cl19 -0.00045 0.00083 -0.00028
Cl20 -0.00149 -0.00098 -0.00556
Cl21 0.10682 -0.01274 -0.00402
Cl22 -0.02031 -0.00179 -0.00586
Cl23 -0.00092 0.00009 0.00054
Cl24 0.00077 -0.00108 -0.00062
Cl25 -0.00071 0.00172 0.00098
Cl26 0.00155 -0.00433 0.00316
Cl27 0.00135 -0.00124 -0.00081
Cl28 -0.00119 0.00121 0.00024
Cl29 -0.00896 0.00241 0.00273
Cl30 0.00063 -0.00224 -0.00464
Cl31 0.00009 0.00036 0.00583
Cl32 0.00063 -0.00164 -0.00011
Cl33 -0.00112 -0.00098 -0.00072
Cl34 0.00058 -0.00207 -0.00176
Cl35 -0.00051 0.00140 -0.00003
Cl36 0.00101 -0.00093 -0.00178
Cl37 -0.00060 0.00135 -0.00023
Cl38 0.00012 -0.00074 0.00002
Cl39 0.00050 -0.00083 -0.00008
Cl40 -0.00018 0.00042 0.00107
Cl41 -0.00699 0.01176 -0.00157
Cl42 -0.01413 -0.01506 -0.00136
Bi1 -0.00142 0.00106 -0.00105
Bi2 -0.00124 0.00016 0.00023
Bi3 -0.05046 0.00403 0.00464
Bi4 0.00110 0.00092 0.00061

Cl21 moved by 0.00368 0.01454 -0.00003
Al1 -0.00028 -0.00251 0.00328
Al2 -0.00033 -0.00471 0.00089
Al3 -0.00139 -0.00133 -0.00483
Al4 -0.00001 -0.00084 0.00032
Al5 -0.00134 0.00071 -0.00005
Al6 0.00016 -0.00197 -0.00029
Al7 0.00074 0.03884 -0.00655
Al8 -0.00076 -0.00170 0.00059
Al9 0.00014 -0.00146 -0.00129
Al10 -0.00449 -0.00040 -0.00385
Cl1 0.00000 0.00027 0.00070
Cl2 0.00057 -0.00144 0.00003
Cl3 0.00060 0.00008 -0.00054
Cl4 -0.00068 0.00051 0.00000
Cl5 -0.00071 -0.00009 0.00036
Cl6 0.00101 -0.00063 -0.00203
Cl7 -0.00062 0.00197 -0.00051
Cl8 0.00088 -0.00079 -0.00108
Cl9 0.00120 -0.00016 0.00014
Cl10 -0.00079 0.00274 0.00253
Cl11 0.00037 0.00181 0.00014
Cl12 0.00038 -0.00066 -0.00082
Cl13 -0.00027 0.00141 -0.00011
Cl14 0.00096 -0.00170 -0.00002
Cl15 0.00055 -0.00138 -0.00016
Cl16 -0.00046 0.00044 0.00022
Cl17 -0.00089 0.00172 0.00021
Cl18 0.00070 -0.00018 0.00035
Cl19 -0.00050 0.00259 -0.00060
Cl20 0.00179 -0.00113 0.00072
Cl21 -0.01429 -0.08811 0.01190
Cl22 0.01174 0.00346 0.00560
Cl23 -0.00030 0.00164 -0.00013
Cl24 -0.00018 -0.00078 -0.00164
Cl25 -0.00066 0.00189 0.00093
Cl26 0.00038 0.00773 -0.01059
Cl27 0.00105 -0.00175 -0.00079
Cl28 -0.00082 0.00101 0.00031
Cl29 -0.00137 0.00108 0.00166
Cl30 0.00132 -0.00052 -0.00022
Cl31 -0.00186 0.00242 -0.00381
Cl32 0.00061 -0.00142 -0.00021
Cl33 0.00089 -0.00062 0.00033
Cl34 0.00245 0.01368 0.00997
Cl35 -0.00114 0.00077 0.00029
Cl36 0.00225 -0.00110 -0.00076
Cl37 -0.00014 -0.00009 0.00221
Cl38 0.00045 0.00072 -0.00025
Cl39 0.00116 0.00092 -0.00036
Cl40 -0.00151 0.00100 0.00044
Cl41 -0.01759 0.00508 -0.00016
Cl42 0.01703 0.01140 0.00024
Bi1 0.00025 0.00176 0.00015
Bi2 0.00062 0.00031 0.00131
Bi3 0.00252 0.00729 -0.00263
Bi4 0.00061 0.00224 -0.00156

Cl21 moved by -0.00368 -0.01454 0.00003
Al1 0.00084 0.00257 -0.00112
Al2 -0.00015 0.00474 -0.00228
Al3 0.00108 0.00084 0.00496
Al4 -0.00017 0.00161 0.00035
Al5 -0.00120 -0.00121 0.00118
Al6 -0.00056 0.00201 0.00028
Al7 -0.00039 -0.04419 0.00727
Al8 0.00082 0.00235 0.00051
Al9 0.00099 0.00137 0.00091
Al10 0.00505 -0.00044 0.00538
Cl1 -0.00085 0.00129 -0.00089
Cl2 0.00053 -0.00179 0.00034
Cl3 0.00063 -0.00192 -0.00003
Cl4 -0.00090 -0.00002 -0.00012
Cl5 -0.00003 0.00070 0.00016
Cl6 0.00191 -0.00178 0.00049
Cl7 0.00021 -0.00119 0.00118
Cl8 0.00000 -0.00039 0.00000
Cl9 0.00012 -0.00216 -0.00015
Cl10 0.00007 -0.00142 -0.00096
Cl11 -0.00191 -0.00051 -0.00013
Cl12 0.00070 -0.00122 -0.00109
Cl13 -0.00015 0.00090 0.00019
Cl14 0.00057 -0.00115 -0.00170
Cl15 0.00092 -0.00082 -0.00042
Cl16 -0.00028 -0.00017 0.00147
Cl17 -0.00133 0.00013 0.00069
Cl18 0.00076 -0.00084 -0.00026
Cl19 0.00046 -0.00186 0.00021
Cl20 -0.00053 0.00094 -0.00334
Cl21 0.01571 0.09157 -0.01378
Cl22 -0.01362 -0.00105 -0.00318
Cl23 -0.00101 -0.00002 0.00059
Cl24 0.00030 -0.00099 -0.00021
Cl25 -0.00078 0.00170 0.00087
Cl26 0.00001 -0.00946 0.01101
Cl27 0.00141 -0.00106 -0.00076
Cl28 -0.00115 0.00129 0.00033
Cl29 -0.00090 0.00030 -0.00125
Cl30 -0.00031 -0.00166 -0.00247
Cl31 -0.00074 0.00059 0.00427
Cl32 0.00065 -0.00175 -0.00008
Cl33 -0.00069 -0.00104 -0.00079
Cl34 -0.00374 -0.01255 -0.00923
Cl35 -0.00054 0.00166 0.00005
Cl36 0.00134 -0.00083 -0.00128
Cl37 -0.00049 0.00180 0.00023
Cl38 0.00040 -0.00190 -0.00001
Cl39 -0.00003 -0.00166 -0.00013
Cl40 -0.00012 0.00043 0.00143
Cl41 0.01533 -0.00207 0.00087
Cl42 -0.01578 -0.01312 -0.00112
Bi1 -0.00120 0.00067 -0.00149
Bi2 -0.00176 0.00003 -0.00030
Bi3 -0.00045 -0.00752 0.00317
Bi4 0.00094 0.00026 0.00018

Cl21 moved by 0.00010 0.00062 0.01499
Al1 0.00033 0.00035 0.00052
Al2 -0.00050 0.00455 -0.00086
Al3 0.00016 0.00039 0.00168
Al4 0.00013 0.00062 0.00007
Al5 -0.00123 -0.00018 -0.00042
Al6 -0.00031 0.00026 0.00052
Al7 0.00048 -0.00509 0.01077
Al8 -0.00017 0.00057 0.00078
Al9 0.00068 0.00047 -0.00019
Al10 -0.00170 -0.00022 0.00180
Cl1 -0.00032 0.00077 0.00020
Cl2 0.00057 -0.00179 0.00049
Cl3 0.00049 -0.00088 -0.00017
Cl4 -0.00075 0.00024 0.00001
Cl5 -0.00016 0.00041 0.00026
Cl6 0.00191 -0.00169 0.00061
Cl7 -0.00008 -0.00026 -0.00050
Cl8 0.00034 -0.00045 -0.00031
Cl9 0.00056 -0.00115 -0.00018
Cl10 -0.00047 0.00112 0.00072
Cl11 -0.00040 0.00063 -0.00012
Cl12 0.00050 -0.00107 -0.00105
Cl13 -0.00019 0.00102 0.00034
Cl14 0.00066 -0.00142 -0.00071
Cl15 0.00072 -0.00113 -0.00019
Cl16 -0.00033 0.00024 0.00104
Cl17 -0.00115 0.00066 0.00046
Cl18 0.00065 -0.00065 -0.00008
Cl19 0.00019 -0.00005 -0.00026
Cl20 0.00317 0.00079 0.00137
Cl21 0.00465 0.00729 -0.02973
Cl22 -0.00422 0.00070 0.00033
Cl23 -0.00080 0.00061 0.00033
Cl24 0.00017 -0.00081 -0.00053
Cl25 -0.00069 0.00175 0.00101
Cl26 -0.00039 -0.01358 0.01138
Cl27 0.00136 -0.00132 -0.00071
Cl28 -0.00096 0.00118 0.00061
Cl29 -0.00556 0.00223 0.00246
Cl30 0.00157 -0.00196 -0.00404
Cl31 -0.00218 0.00109 -0.00078
Cl32 0.00066 -0.00161 0.00025
Cl33 0.00005 -0.00086 -0.00040
Cl34 0.00135 0.00932 0.00403
Cl35 -0.00088 0.00105 0.00022
Cl36 0.00190 -0.00094 -0.00060
Cl37 -0.00035 0.00097 0.00110
Cl38 0.00046 -0.00073 -0.00035
Cl39 0.00005 -0.00118 -0.00009
Cl40 -0.00016 0.00046 0.00131
Cl41 0.00227 -0.00018 -0.00225
Cl42 -0.00067 -0.00222 -0.00278
Bi1 -0.00057 0.00140 -0.00176
Bi2 -0.00155 0.00020 -0.00067
Bi3 0.00000 -0.00100 0.00614
Bi4 0.00071 0.00110 -0.00103

Cl21 moved by -0.00010 -0.00062 -0.01499
Al1 0.00022 -0.00031 0.00163
Al2 0.00002 -0.00450 -0.00052
Al3 -0.00046 -0.00088 -0.00153
Al4 -0.00029 0.00015 0.00060
Al5 -0.00131 -0.00032 0.00156
Al6 -0.00010 -0.00025 -0.00054
Al7 -0.00032 0.00500 -0.01140
Al8 0.00022 0.00006 0.00033
Al9 0.00044 -0.00056 -0.00017
Al10 0.00223 -0.00059 -0.00029
Cl1 -0.00052 0.00078 -0.00038
Cl2 0.00053 -0.00144 -0.00012
Cl3 0.00075 -0.00095 -0.00039
Cl4 -0.00084 0.00026 -0.00013
Cl5 -0.00057 0.00021 0.00026
Cl6 0.00101 -0.00072 -0.00214
Cl7 -0.00032 0.00103 0.00116
Cl8 0.00049 -0.00073 -0.00076
Cl9 0.00075 -0.00115 0.00017
Cl10 -0.00023 0.00012 0.00081
Cl11 -0.00113 0.00067 0.00013
Cl12 0.00058 -0.00081 -0.00086
Cl13 -0.00024 0.00129 -0.00026
Cl14 0.00086 -0.00143 -0.00100
Cl15 0.00076 -0.00106 -0.00038
Cl16 -0.00041 0.00003 0.00065
Cl17 -0.00106 0.00119 0.00044
Cl18 0.00082 -0.00037 0.00016
Cl19 -0.00021 0.00076 -0.00012
Cl20 -0.00201 -0.00103 -0.00407
Cl21 -0.00254 -0.00936 0.02890
Cl22 0.00230 0.00169 0.00207
Cl23 -0.00052 0.00101 0.00013
Cl24 -0.00004 -0.00095 -0.00132
Cl25 -0.00075 0.00184 0.00079
Cl26 0.00075 0.01157 -0.01083
Cl27 0.00110 -0.00149 -0.00084
Cl28 -0.00101 0.00112 0.00004
Cl29 0.00314 -0.00078 -0.00198
Cl30 -0.00054 -0.00021 0.00138
Cl31 -0.00038 0.00193 0.00124
Cl32 0.00061 -0.00155 -0.00053
Cl33 0.00016 -0.00080 -0.00005
Cl34 -0.00263 -0.00800 -0.00305
Cl35 -0.00081 0.00138 0.00013
Cl36 0.00169 -0.00099 -0.00145
Cl37 -0.00029 0.00074 0.00134
Cl38 0.00039 -0.00044 0.00009
Cl39 0.00106 0.00044 -0.00040
Cl40 -0.00147 0.00096 0.00057
Cl41 -0.00470 0.00327 0.00290
Cl42 0.00241 0.00083 0.00186
Bi1 -0.00038 0.00102 0.00042
Bi2 0.00040 0.00015 0.00168
Bi3 0.00155 0.00078 -0.00555
Bi4 0.00084 0.00141 -0.00034

Cl22 moved by 0.01500 0.00004 0.00003
Al1 0.00147 0.00080 -0.00176
Al2 -0.00028 -0.00076 -0.00013
Al3 0.01298 -0.00588 -0.01803
Al4 0.00064 0.00003 0.00030
Al5 -0.00165 -0.00024 0.00071
Al6 -0.00263 -0.00470 0.00061
Al7 -0.00281 -0.00858 0.00152
Al8 0.00026 -0.00056 0.00115
Al9 -0.00057 -0.00012 -0.00035
Al10 -0.00142 0.00003 0.00065
Cl1 -0.00028 0.00057 0.00002
Cl2 0.00069 -0.00172 0.00042
Cl3 0.00007 -0.00109 0.00017
Cl4 -0.00096 0.00025 -0.00028
Cl5 -0.00077 -0.00005 0.00057
Cl6 0.00126 -0.00118 -0.00104
Cl7 0.00027 0.00068 0.00010
Cl8 -0.00005 -0.00532 0.00282
Cl9 -0.00059 0.00259 0.00153
Cl10 0.00089 0.00108 0.00063
Cl11 -0.00010 0.00096 -0.00009
Cl12 0.00009 -0.00094 -0.00103
Cl13 -0.00035 0.00126 0.00008
Cl14 0.00001 -0.00144 -0.00054
Cl15 0.00096 -0.00099 -0.00029
Cl16 -0.00034 0.00005 0.00135
Cl17 -0.00094 0.00077 0.00045
Cl18 0.00139 0.00005 0.00051
Cl19 0.00092 0.00260 -0.00105
Cl20 0.00209 -0.00099 -0.00334
Cl21 0.02009 0.00696 -0.00405
Cl22 -0.10584 0.00547 0.00987
Cl23 -0.00158 0.00096 0.00049
Cl24 0.00050 -0.00075 -0.00005
Cl25 -0.00024 0.00172 0.00146
Cl26 0.00041 0.00016 -0.00094
Cl27 0.00075 -0.00133 -0.00081
Cl28 -0.00086 0.00118 0.00060
Cl29 0.01415 0.00862 0.01268
Cl30 0.00544 -0.00393 -0.01048
Cl31 -0.00352 0.00111 0.00360
Cl32 0.00054 -0.00155 -0.00005
Cl33 0.00027 -0.00115 -0.00005
Cl34 0.00054 0.00147 0.00104
Cl35 -0.00044 0.00117 0.00013
Cl36 0.00207 -0.00093 0.00009
Cl37 -0.00236 -0.00050 0.00591
Cl38 0.00059 -0.00012 -0.00025
Cl39 0.00097 -0.00022 -0.00033
Cl40 -0.00113 0.00086 0.00088
Cl41 -0.00202 0.00505 -0.00073
Cl42 0.00610 -0.00145 -0.00004
Bi1 -0.00105 0.00105 -0.00192
Bi2 0.00022 0.00016 0.00031
Bi3 0.05485 -0.00220 0.00069
Bi4 0.00127 0.00100 -0.00372

Cl22 moved by -0.01500 -0.00004 -0.00003
Al1 -0.00093 -0.00076 0.00393
Al2 -0.00020 0.00080 -0.00128
Al3 -0.01307 0.00541 0.01827
Al4 -0.00081 0.00074 0.00038
Al5 -0.00087 -0.00027 0.00046
Al6 0.00230 0.00470 -0.00064
Al7 0.00300 0.00850 -0.00206
Al8 -0.00019 0.00120 -0.00005
Al9 0.00169 0.00002 -0.00002
Al10 0.00199 -0.00082 0.00090
Cl1 -0.00057 0.00098 -0.00021
Cl2 0.00041 -0.00151 -0.00005
Cl3 0.00117 -0.00074 -0.00073
Cl4 -0.00063 0.00024 0.00015
Cl5 0.00004 0.00068 -0.00006
Cl6 0.00166 -0.00123 -0.00049
Cl7 -0.00067 0.00007 0.00058
Cl8 0.00085 0.00425 -0.00393
Cl9 0.00182 -0.00506 -0.00162
Cl10 -0.00159 0.00016 0.00090
Cl11 -0.00144 0.00033 0.00009
Cl12 0.00099 -0.00094 -0.00088
Cl13 -0.00008 0.00105 -0.00001
Cl14 0.00151 -0.00141 -0.00120
Cl15 0.00051 -0.00120 -0.00029
Cl16 -0.00040 0.00022 0.00034
Cl17 -0.00127 0.00108 0.00045
Cl18 0.00006 -0.00106 -0.00043
Cl19 -0.00091 -0.00184 0.00067
Cl20 -0.00081 0.00075 0.00065
Cl21 -0.01916 -0.00929 0.00342
Cl22 0.10798 -0.00301 -0.00733
Cl23 0.00027 0.00065 -0.00001
Cl24 -0.00038 -0.00103 -0.00180
Cl25 -0.00120 0.00188 0.00034
Cl26 -0.00002 -0.00189 0.00123
Cl27 0.00172 -0.00147 -0.00074
Cl28 -0.00111 0.00112 0.00003
Cl29 -0.01622 -0.00706 -0.01192
Cl30 -0.00452 0.00183 0.00803
Cl31 0.00094 0.00191 -0.00319
Cl32 0.00072 -0.00162 -0.00025
Cl33 -0.00007 -0.00052 -0.00040
Cl34 -0.00182 -0.00004 -0.00006
Cl35 -0.00125 0.00126 0.00020
Cl36 0.00150 -0.00100 -0.00217
Cl37 0.00170 0.00229 -0.00371
Cl38 0.00025 -0.00107 0.00000
Cl39 0.00015 -0.00053 -0.00017
Cl40 -0.00050 0.00057 0.00100
Cl41 -0.00030 -0.00204 0.00142
Cl42 -0.00438 -0.00011 -0.00087
Bi1 0.00009 0.00137 0.00058
Bi2 -0.00138 0.00018 0.00070
Bi3 -0.05688 0.00178 -0.00059
Bi4 0.00027 0.00151 0.00245

Cl22 moved by 0.00368 0.01454 -0.00003
Al1 0.00035 0.00080 0.00026
Al2 0.00000 -0.00066 -0.00048
Al3 0.00245 0.01040 0.00611
Al4 0.00017 0.00051 0.00037
Al5 -0.00101 -0.00013 0.00013
Al6 -0.00477 -0.00203 0.00100
Al7 -0.00051 -0.00336 0.00090
Al8 -0.00016 -0.00111 0.00176
Al9 -0.00017 -0.00036 -0.00049
Al10 0.00009 -0.00073 0.00067
Cl1 -0.00045 0.00083 0.00004
Cl2 0.00067 -0.00172 0.00058
Cl3 0.00047 -0.00106 -0.00002
Cl4 -0.00077 0.00040 -0.00012
Cl5 -0.00033 0.00022 0.00022
Cl6 0.00141 -0.00110 -0.00070
Cl7 -0.00012 0.00093 -0.00003
Cl8 -0.00231 -0.00299 0.00026
Cl9 0.00396 0.01491 0.00890
Cl10 0.00020 0.00084 0.00067
Cl11 -0.00057 0.00111 -0.00019
Cl12 0.00044 -0.00106 -0.00118
Cl13 -0.00025 0.00119 0.00018
Cl14 0.00043 -0.00213 0.00024
Cl15 0.00067 -0.00123 -0.00018
Cl16 -0.00030 0.00011 0.00113
Cl17 -0.00113 0.00100 0.00039
Cl18 0.00159 -0.00022 0.00052
Cl19 0.00134 0.00206 -0.00132
Cl20 0.00026 -0.00005 -0.00089
Cl21 0.00842 0.00242 -0.00184
Cl22 -0.02307 -0.03392 -0.01672
Cl23 -0.00094 0.00114 -0.00053
Cl24 0.00027 -0.00092 -0.00058
Cl25 -0.00052 0.00175 0.00155
Cl26 0.00026 -0.00039 -0.00046
Cl27 0.00139 -0.00131 -0.00069
Cl28 -0.00095 0.00115 0.00045
Cl29 0.00766 0.00280 0.00679
Cl30 -0.00395 -0.00331 -0.00110
Cl31 -0.00154 0.00130 0.00119
Cl32 0.00063 -0.00150 0.00006
Cl33 -0.00008 0.00157 0.00066
Cl34 -0.00029 0.00107 0.00078
Cl35 -0.00088 0.00104 0.00031
Cl36 0.00153 -0.00094 -0.00142
Cl37 -0.00123 0.00184 -0.00745
Cl38 0.00089 0.00005 -0.00083
Cl39 0.00076 -0.00011 -0.00027
Cl40 -0.00100 0.00100 0.00135
Cl41 -0.00096 0.00086 0.00059
Cl42 0.00000 0.00115 -0.00078
Bi1 -0.00066 0.00151 -0.00183
Bi2 -0.00066 -0.00009 -0.00023
Bi3 0.01272 0.00405 0.00241
Bi4 0.00056 0.00244 -0.00012

Cl22 moved by -0.00368 -0.01454 0.00003
Al1 0.00020 -0.00077 0.00189
Al2 -0.00046 0.00068 -0.00092
Al3 -0.00272 -0.01093 -0.00565
Al4 -0.00034 0.00026 0.00030
Al5 -0.00152 -0.00037 0.00103
Al6 0.00432 0.00206 -0.00101
Al7 0.00074 0.00310 -0.00139
Al8 0.00022 0.00177 -0.00066
Al9 0.00129 0.00027 0.00013
Al10 0.00045 -0.00007 0.00083
Cl1 -0.00040 0.00071 -0.00022
Cl2 0.00044 -0.00151 -0.00021
Cl3 0.00076 -0.00077 -0.00054
Cl4 -0.00082 0.00009 -0.00001
Cl5 -0.00041 0.00040 0.00029
Cl6 0.00151 -0.00130 -0.00084
Cl7 -0.00029 -0.00017 0.00070
Cl8 0.00309 0.00187 -0.00135
Cl9 -0.00261 -0.01677 -0.00864
Cl10 -0.00091 0.00040 0.00085
Cl11 -0.00095 0.00019 0.00020
Cl12 0.00064 -0.00083 -0.00074
Cl13 -0.00018 0.00112 -0.00010
Cl14 0.00110 -0.00072 -0.00197
Cl15 0.00081 -0.00096 -0.00040
Cl16 -0.00043 0.00016 0.00057
Cl17 -0.00108 0.00085 0.00051
Cl18 -0.00011 -0.00079 -0.00043
Cl19 -0.00130 -0.00131 0.00092
Cl20 0.00099 -0.00016 -0.00173
Cl21 -0.00699 -0.00457 0.00111
Cl22 0.02089 0.03581 0.01866
Cl23 -0.00038 0.00048 0.00098
Cl24 -0.00015 -0.00085 -0.00127
Cl25 -0.00092 0.00184 0.00025
Cl26 0.00012 -0.00131 0.00073
Cl27 0.00107 -0.00149 -0.00086
Cl28 -0.00101 0.00116 0.00019
Cl29 -0.00989 -0.00142 -0.00628
Cl30 0.00503 0.00111 -0.00160
Cl31 -0.00109 0.00171 -0.00073
Cl32 0.00063 -0.00167 -0.00035
Cl33 0.00029 -0.00333 -0.00116
Cl34 -0.00098 0.00038 0.00022
Cl35 -0.00081 0.00140 0.00002
Cl36 0.00206 -0.00099 -0.00063
Cl37 0.00061 -0.00008 0.00990
Cl38 -0.00004 -0.00124 0.00056
Cl39 0.00037 -0.00062 -0.00023
Cl40 -0.00064 0.00043 0.00054
Cl41 -0.00145 0.00224 0.00007
Cl42 0.00171 -0.00261 -0.00012
Bi1 -0.00030 0.00091 0.00050
Bi2 -0.00049 0.00043 0.00123
Bi3 -0.01065 -0.00428 -0.00193
Bi4 0.00100 0.00008 -0.00123

Cl22 moved by 0.00010 0.00062 0.01499
Al1 -0.00073 0.00130 -0.00153
Al2 -0.00032 -0.00084 0.00012
Al3 -0.00297 0.01423 0.04817
Al4 0.00023 0.00195 -0.00065
Al5 -0.00220 -0.00025 -0.00205
Al6 -0.00300 -0.00281 0.00241
Al7 -0.00016 -0.00315 0.00152
Al8 -0.00034 -0.00135 0.00199
Al9 0.00027 -0.00040 -0.00054
Al10 0.00116 -0.00132 0.00015
Cl1 -0.00042 0.00084 0.00066
Cl2 0.00065 -0.00179 0.00081
Cl3 0.00065 -0.00130 0.00008
Cl4 -0.00075 0.00050 0.00021
Cl5 -0.00108 -0.00053 0.00100
Cl6 0.00128 -0.00109 -0.00074
Cl7 -0.00010 0.00094 -0.00040
Cl8 0.00136 -0.00243 0.00048
Cl9 0.00301 0.00901 0.00300
Cl10 0.00009 0.00094 0.00039
Cl11 -0.00087 0.00104 -0.00011
Cl12 0.00048 -0.00099 -0.00111
Cl13 -0.00021 0.00060 0.00108
Cl14 0.00053 -0.00127 0.00046
Cl15 0.00080 -0.00113 0.00002
Cl16 -0.00020 0.00027 0.00170
Cl17 -0.00114 0.00122 0.00032
Cl18 0.00128 -0.00018 0.00025
Cl19 0.00007 0.00020 -0.00131
Cl20 -0.00120 0.00104 0.00207
Cl21 0.00817 0.00179 -0.00146
Cl22 0.00718 -0.02188 -0.09799
Cl23 -0.00068 -0.00128 0.00209
Cl24 0.00056 -0.00077 0.00009
Cl25 -0.00063 0.00195 0.00214
Cl26 0.00026 -0.00052 -0.00084
Cl27 0.00051 -0.00192 -0.00054
Cl28 -0.00059 0.00122 0.00126
Cl29 0.01122 0.00602 0.00716
Cl30 -0.01592 0.00125 0.00397
Cl31 0.00071 0.00098 0.00026
Cl32 0.00065 -0.00170 0.00055
Cl33 -0.00022 0.00177 0.00008
Cl34 -0.00050 0.00104 0.00063
Cl35 -0.00096 0.00101 0.00077
Cl36 0.00284 -0.00100 0.00153
Cl37 0.00049 -0.00818 0.02408
Cl38 0.00087 0.00014 -0.00124
Cl39 0.00076 -0.00020 -0.00029
Cl40 -0.00103 0.00093 0.00121
Cl41 -0.00102 0.00310 -0.00003
Cl42 0.00117 -0.00046 -0.00078
Bi1 -0.00089 0.00136 -0.00340
Bi2 0.00027 0.00118 -0.00107
Bi3 -0.01049 0.00020 0.01189
Bi4 0.00106 0.00072 -0.00850

Cl22 moved by -0.00010 -0.00062 -0.01499
Al1 0.00131 -0.00129 0.00365
Al2 -0.00015 0.00085 -0.00150
Al3 0.00272 -0.01282 -0.04318
Al4 -0.00040 -0.00121 0.00131
Al5 -0.00034 -0.00025 0.00319
Al6 0.00258 0.00283 -0.00242
Al7 0.00037 0.00286 -0.00200
Al8 0.00039 0.00201 -0.00090
Al9 0.00085 0.00031 0.00018
Al10 -0.00064 0.00052 0.00135
Cl1 -0.00043 0.00070 -0.00083
Cl2 0.00045 -0.00143 -0.00044
Cl3 0.00057 -0.00054 -0.00063
Cl4 -0.00084 0.00000 -0.00033
Cl5 0.00033 0.00114 -0.00047
Cl6 0.00164 -0.00131 -0.00081
Cl7 -0.00031 -0.00017 0.00106
Cl8 -0.00058 0.00124 -0.00151
Cl9 -0.00169 -0.01123 -0.00303
Cl10 -0.00079 0.00030 0.00113
Cl11 -0.00065 0.00025 0.00012
Cl12 0.00060 -0.00089 -0.00080
Cl13 -0.00022 0.00171 -0.00101
Cl14 0.00099 -0.00157 -0.00219
Cl15 0.00068 -0.00107 -0.00059
Cl16 -0.00054 0.00000 -0.00001
Cl17 -0.00107 0.00063 0.00058
Cl18 0.00019 -0.00083 -0.00017
Cl19 -0.00008 0.00049 0.00093
Cl20 0.00255 -0.00129 -0.00476
Cl21 -0.00663 -0.00389 0.00070
Cl22 -0.00939 0.02247 0.09510
Cl23 -0.00064 0.00297 -0.00170
Cl24 -0.00044 -0.00099 -0.00192
Cl25 -0.00082 0.00164 -0.00034
Cl26 0.00012 -0.00119 0.00110
Cl27 0.00194 -0.00089 -0.00102
Cl28 -0.00137 0.00108 -0.00061
Cl29 -0.01330 -0.00454 -0.00662
Cl30 0.01664 -0.00333 -0.00648
Cl31 -0.00344 0.00204 0.00015
Cl32 0.00061 -0.00146 -0.00084
Cl33 0.00043 -0.00349 -0.00053
Cl34 -0.00076 0.00041 0.00038
Cl35 -0.00073 0.00143 -0.00044
Cl36 0.00076 -0.00093 -0.00355
Cl37 -0.00110 0.00959 -0.02108
Cl38 -0.00002 -0.00133 0.00097
Cl39 0.00037 -0.00054 -0.00021
Cl40 -0.00061 0.00049 0.00066
Cl41 -0.00134 -0.00002 0.00069
Cl42 0.00050 -0.00096 -0.00013
Bi1 -0.00006 0.00105 0.00205
Bi2 -0.00139 -0.00083 0.00209
Bi3 0.01271 -0.00049 -0.01143
Bi4 0.00050 0.00176 0.00708

Cl23 moved by 0.01500 0.00004 0.00003
Al1 0.05138 -0.00415 0.00507
Al2 0.00001 0.00011 -0.00055
Al3 0.00071 -0.00005 -0.00001
Al4 0.01519 -0.01329 0.00466
Al5 -0.00178 0.00050 0.00073
Al6 -0.00031 0.00011 -0.00197
Al7 -0.00041 -0.00038 0.00009
Al8 -0.00215 -0.00193 -0.00389
Al9 0.00021 0.00020 -0.00041
Al10 -0.00094 -0.00028 0.00060
Cl1 -0.00018 0.00073 -0.00027
Cl2 0.00069 -0.00188 0.00040
Cl3 0.01308 -0.02181 0.00528
Cl4 0.01046 0.01113 0.00050
Cl5 -0.00043 0.00058 0.00019
Cl6 0.00101 -0.00128 -0.00070
Cl7 -0.00011 0.00041 0.00023
Cl8 0.01125 -0.00007 -0.01235
Cl9 0.00035 -0.00144 0.00017
Cl10 0.00026 0.00058 0.00113
Cl11 0.00035 0.00110 0.00043
Cl12 -0.00092 0.00315 0.00190
Cl13 -0.00245 0.00531 -0.00476
Cl14 0.00062 -0.00129 -0.00097
Cl15 0.00637 -0.00215 -0.00317
Cl16 0.01076 0.00360 0.01224
Cl17 -0.00102 0.00073 0.00052
Cl18 0.00097 -0.00059 0.00012
Cl19 0.00138 0.00095 0.00269
Cl20 0.00091 -0.00065 -0.00122
Cl21 0.00094 -0.00079 -0.00052
Cl22 -0.00183 0.00115 0.00121
Cl23 -0.11872 0.01392 -0.00736
Cl24 0.00189 -0.00060 -0.00025
Cl25 -0.00066 0.00164 0.00133
Cl26 0.00021 -0.00081 0.00002
Cl27 0.00128 0.00009 -0.00090
Cl28 -0.00096 0.00105 0.00026
Cl29 -0.00121 0.00047 0.00039
Cl30 -0.00026 -0.00127 -0.00219
Cl31 0.00547 0.01062 -0.00268
Cl32 -0.00042 -0.00118 -0.00029
Cl33 0.00064 -0.00013 0.00006
Cl34 -0.00020 0.00069 0.00036
Cl35 -0.00024 0.00137 0.00006
Cl36 0.00170 -0.00118 -0.00135
Cl37 -0.00041 0.00094 0.00111
Cl38 0.00055 -0.00042 0.00034
Cl39 0.00070 -0.00042 -0.00024
Cl40 -0.00114 0.00072 0.00068
Cl41 -0.00083 0.00285 0.00000
Cl42 0.00124 -0.00063 -0.00032
Bi1 -0.00700 -0.00006 -0.00154
Bi2 0.00089 -0.00265 0.00113
Bi3 0.00207 -0.00391 0.00432
Bi4 0.00105 0.00061 -0.00028

Cl23 moved by -0.01500 -0.00004 -0.00003
Al1 -0.05668 0.00408 -0.00341
Al2 -0.00049 -0.00009 -0.00084
Al3 -0.00100 -0.00046 0.00010
Al4 -0.01527 0.01402 -0.00400
Al5 -0.00075 -0.00099 0.00041
Al6 -0.00010 -0.00011 0.00195
Al7 0.00062 0.00017 -0.00059
Al8 0.00227 0.00256 0.00498
Al9 0.00092 -0.00030 0.00005
Al10 0.00149 -0.00052 0.00092
Cl1 -0.00067 0.00082 0.00009
Cl2 0.00041 -0.00135 -0.00003
Cl3 -0.01198 0.02038 -0.00594
Cl4 -0.01183 -0.01037 -0.00064
Cl5 -0.00031 0.00002 0.00033
Cl6 0.00191 -0.00113 -0.00084
Cl7 -0.00029 0.00036 0.00043
Cl8 -0.01066 -0.00105 0.01156
Cl9 0.00096 -0.00086 -0.00017
Cl10 -0.00096 0.00066 0.00040
Cl11 -0.00188 0.00019 -0.00042
Cl12 0.00192 -0.00516 -0.00390
Cl13 0.00200 -0.00311 0.00501
Cl14 0.00090 -0.00156 -0.00075
Cl15 -0.00477 -0.00009 0.00249
Cl16 -0.01161 -0.00337 -0.01075
Cl17 -0.00119 0.00113 0.00038
Cl18 0.00050 -0.00043 -0.00003
Cl19 -0.00135 -0.00022 -0.00300
Cl20 0.00035 0.00042 -0.00139
Cl21 0.00043 -0.00139 -0.00021
Cl22 0.00001 0.00126 0.00124
Cl23 0.12341 -0.01242 0.00836
Cl24 -0.00176 -0.00117 -0.00159
Cl25 -0.00078 0.00196 0.00047
Cl26 0.00017 -0.00090 0.00025
Cl27 0.00118 -0.00292 -0.00065
Cl28 -0.00100 0.00126 0.00038
Cl29 -0.00108 0.00094 0.00005
Cl30 0.00125 -0.00091 -0.00047
Cl31 -0.00818 -0.00777 0.00315
Cl32 0.00168 -0.00200 0.00000
Cl33 -0.00045 -0.00155 -0.00050
Cl34 -0.00107 0.00076 0.00064
Cl35 -0.00144 0.00106 0.00027
Cl36 0.00189 -0.00074 -0.00070
Cl37 -0.00023 0.00077 0.00134
Cl38 0.00029 -0.00076 -0.00061
Cl39 0.00042 -0.00032 -0.00026
Cl40 -0.00049 0.00071 0.00121
Cl41 -0.00152 0.00021 0.00067
Cl42 0.00043 -0.00081 -0.00059
Bi1 0.00603 0.00246 0.00019
Bi2 -0.00205 0.00306 -0.00015
Bi3 -0.00010 0.00363 -0.00377
Bi4 0.00051 0.00191 -0.00109

Cl23 moved by 0.00368 0.01454 -0.00003
Al1 -0.00181 0.01406 -0.00141
Al2 0.00030 0.00020 -0.00018
Al3 0.00070 0.00070 0.00127
Al4 0.00197 0.04835 -0.00927
Al5 -0.00053 -0.00152 0.00066
Al6 -0.00021 0.00106 -0.00065
Al7 -0.00014 -0.00110 -0.00031
Al8 -0.00434 0.00019 -0.00265
Al9 0.00029 0.00049 -0.00027
Al10 -0.00032 -0.00183 0.00052
Cl1 -0.00043 0.00183 -0.00027
Cl2 0.00072 -0.00214 0.00036
Cl3 -0.01710 0.00791 -0.00400
Cl4 0.00925 0.00744 0.00017
Cl5 0.00014 0.00123 0.00014
Cl6 0.00111 -0.00133 -0.00117
Cl7 -0.00018 0.00050 0.00030
Cl8 0.00341 -0.00247 -0.00395
Cl9 0.00033 -0.00171 0.00004
Cl10 -0.00004 0.00044 0.00082
Cl11 -0.00023 0.00098 0.00037
Cl12 0.00465 0.01418 0.00960
Cl13 -0.00004 0.00910 -0.01323
Cl14 0.00062 -0.00138 -0.00110
Cl15 0.00138 -0.00118 -0.00046
Cl16 0.00720 0.00056 0.00783
Cl17 -0.00118 0.00057 0.00051
Cl18 0.00089 -0.00069 0.00003
Cl19 0.00085 -0.00046 0.00112
Cl20 0.00049 0.00102 -0.00147
Cl21 0.00145 -0.00036 -0.00063
Cl22 -0.00098 0.00147 -0.00084
Cl23 -0.01724 -0.11272 0.01601
Cl24 0.00078 -0.00175 -0.00075
Cl25 -0.00070 0.00150 0.00126
Cl26 0.00016 -0.00059 -0.00012
Cl27 0.00164 0.00052 -0.00104
Cl28 -0.00097 0.00127 0.00056
Cl29 -0.00132 0.00035 0.00024
Cl30 -0.00008 -0.00158 -0.00273
Cl31 0.01195 0.01461 -0.00465
Cl32 0.00044 0.00015 -0.00115
Cl33 0.00095 0.00019 -0.00014
Cl34 -0.00061 0.00096 0.00076
Cl35 -0.00048 0.00160 0.00010
Cl36 0.00124 0.00200 0.00112
Cl37 -0.00043 0.00114 0.00101
Cl38 0.00092 -0.00100 0.00071
Cl39 0.00056 -0.00049 -0.00027
Cl40 -0.00121 0.00067 0.00030
Cl41 -0.00088 0.00299 0.00012
Cl42 0.00096 -0.00046 -0.00027
Bi1 -0.00376 0.00130 -0.00106
Bi2 0.00014 -0.00458 0.00301
Bi3 -0.00050 -0.00219 0.00689
Bi4 0.00021 0.00005 -0.00181

Cl23 moved by -0.00368 -0.01454 0.00003
Al1 0.00209 -0.01401 0.00354
Al2 -0.00077 -0.00017 -0.00121
Al3 -0.00099 -0.00121 -0.00118
Al4 -0.00180 -0.04261 0.00857
Al5 -0.00201 0.00101 0.00048
Al6 -0.00021 -0.00104 0.00063
Al7 0.00035 0.00089 -0.00019
Al8 0.00437 0.00047 0.00374
Al9 0.00083 -0.00058 -0.00009
Al10 0.00085 0.00103 0.00100
Cl1 -0.00041 -0.00028 0.00009
Cl2 0.00038 -0.00109 0.00001
Cl3 0.01813 -0.00977 0.00341
Cl4 -0.01059 -0.00678 -0.00031
Cl5 -0.00088 -0.00061 0.00038
Cl6 0.00181 -0.00108 -0.00037
Cl7 -0.00023 0.00027 0.00036
Cl8 -0.00249 0.00135 0.00277
Cl9 0.00098 -0.00059 -0.00005
Cl10 -0.00066 0.00080 0.00070
Cl11 -0.00130 0.00032 -0.00036
Cl12 -0.00352 -0.01567 -0.01120
Cl13 -0.00039 -0.00678 0.01317
Cl14 0.00090 -0.00146 -0.00062
Cl15 0.00009 -0.00100 -0.00011
Cl16 -0.00790 -0.00024 -0.00611
Cl17 -0.00103 0.00128 0.00040
Cl18 0.00058 -0.00032 0.00006
Cl19 -0.00086 0.00115 -0.00149
Cl20 0.00078 -0.00124 -0.00115
Cl21 -0.00008 -0.00181 -0.00010
Cl22 -0.00084 0.00092 0.00332
Cl23 0.01602 0.10925 -0.01420
Cl24 -0.00065 -0.00001 -0.00109
Cl25 -0.00075 0.00209 0.00055
Cl26 0.00022 -0.00112 0.00039
Cl27 0.00081 -0.00333 -0.00052
Cl28 -0.00099 0.00104 0.00008
Cl29 -0.00097 0.00106 0.00019
Cl30 0.00106 -0.00059 0.00007
Cl31 -0.01495 -0.01192 0.00517
Cl32 0.00081 -0.00333 0.00087
Cl33 -0.00074 -0.00186 -0.00032
Cl34 -0.00066 0.00049 0.00023
Cl35 -0.00120 0.00084 0.00023
Cl36 0.00236 -0.00406 -0.00325
Cl37 -0.00020 0.00057 0.00144
Cl38 -0.00006 -0.00019 -0.00097
Cl39 0.00056 -0.00025 -0.00022
Cl40 -0.00042 0.00076 0.00158
Cl41 -0.00147 0.00009 0.00054
Cl42 0.00070 -0.00099 -0.00064
Bi1 0.00278 0.00111 -0.00029
Bi2 -0.00127 0.00493 -0.00201
Bi3 0.00247 0.00182 -0.00636
Bi4 0.00135 0.00245 0.00044

Cl23 moved by 0.00010 0.00062 0.01499
Al1 0.00831 -0.00198 0.01006
Al2 -0.00057 0.00016 -0.00175
Al3 -0.00042 -0.00030 -0.00113
Al4 0.00100 -0.00989 0.01103
Al5 -0.00186 -0.00030 0.00126
Al6 -0.00026 0.00013 -0.00082
Al7 0.00058 0.00013 -0.00053
Al8 -0.00201 0.00067 0.00101
Al9 0.00041 0.00003 -0.00108
Al10 -0.00001 -0.00028 0.00116
Cl1 -0.00033 0.00068 -0.00041
Cl2 0.00061 -0.00173 0.00039
Cl3 0.00520 -0.00542 -0.00290
Cl4 -0.00140 -0.00039 -0.00139
Cl5 -0.00065 -0.00020 0.00036
Cl6 0.00186 -0.00104 -0.00040
Cl7 -0.00023 0.00034 0.00070
Cl8 -0.01036 -0.00047 0.00720
Cl9 0.00074 -0.00125 -0.00002
Cl10 -0.00036 0.00068 0.00126
Cl11 -0.00072 0.00063 -0.00011
Cl12 0.00301 0.00922 0.00323
Cl13 -0.00087 -0.01101 0.01446
Cl14 0.00076 -0.00149 -0.00035
Cl15 0.00017 -0.00023 0.00046
Cl16 0.01100 0.00283 0.00926
Cl17 -0.00101 0.00087 0.00061
Cl18 0.00074 -0.00045 0.00047
Cl19 0.00120 0.00059 0.00087
Cl20 0.00075 -0.00030 -0.00155
Cl21 0.00041 -0.00135 -0.00026
Cl22 -0.00066 0.00035 0.00310
Cl23 -0.00882 0.01341 -0.05246
Cl24 0.00003 -0.00095 -0.00169
Cl25 -0.00073 0.00166 0.00122
Cl26 0.00018 -0.00095 0.00057
Cl27 0.00065 -0.00277 -0.00046
Cl28 -0.00108 0.00112 0.00014
Cl29 -0.00114 0.00068 0.00036
Cl30 0.00073 -0.00101 -0.00085
Cl31 -0.00301 -0.00015 -0.00051
Cl32 0.00047 -0.00185 -0.00088
Cl33 0.00051 -0.00072 -0.00032
Cl34 -0.00071 0.00060 0.00030
Cl35 -0.00071 0.00157 -0.00011
Cl36 0.00179 0.00029 -0.00093
Cl37 -0.00029 0.00073 0.00160
Cl38 0.00056 -0.00072 0.00020
Cl39 0.00060 -0.00039 -0.00005
Cl40 -0.00054 0.00069 0.00136
Cl41 -0.00160 0.00111 0.00059
Cl42 0.00086 -0.00075 -0.00040
Bi1 -0.00393 0.00088 0.00046
Bi2 -0.00156 0.00432 -0.00028
Bi3 0.00101 0.00238 -0.00126
Bi4 0.00170 0.00157 -0.00076

Cl23 moved by -0.00010 -0.00062 -0.01499
Al1 -0.00745 0.00192 -0.00774
Al2 0.00010 -0.00014 0.00036
Al3 0.00013 -0.00021 0.00122
Al4 -0.00108 0.01059 -0.01015
Al5 -0.00068 -0.00019 -0.00011
Al6 -0.00016 -0.00012 0.00080
Al7 -0.00037 -0.00034 0.00003
Al8 0.00208 -0.00002 0.00010
Al9 0.00071 -0.00013 0.00072
Al10 0.00055 -0.00050 0.00036
Cl1 -0.00052 0.00086 0.00023
Cl2 0.00050 -0.00150 -0.00002
Cl3 -0.00384 0.00346 0.00242
Cl4 -0.00022 0.00087 0.00126
Cl5 -0.00009 0.00082 0.00016
Cl6 0.00105 -0.00137 -0.00113
Cl7 -0.00018 0.00043 -0.00004
Cl8 0.01095 -0.00065 -0.00817
Cl9 0.00057 -0.00105 0.00001
Cl10 -0.00035 0.00056 0.00026
Cl11 -0.00081 0.00066 0.00011
Cl12 -0.00191 -0.01096 -0.00512
Cl13 0.00049 0.01363 -0.01475
Cl14 0.00076 -0.00135 -0.00136
Cl15 0.00136 -0.00199 -0.00106
Cl16 -0.01198 -0.00261 -0.00773
Cl17 -0.00121 0.00098 0.00029
Cl18 0.00073 -0.00057 -0.00038
Cl19 -0.00118 0.00012 -0.00122
Cl20 0.00050 0.00007 -0.00107
Cl21 0.00096 -0.00082 -0.00046
Cl22 -0.00116 0.00201 -0.00058
Cl23 0.00729 -0.01188 0.05288
Cl24 0.00010 -0.00081 -0.00015
Cl25 -0.00071 0.00193 0.00058
Cl26 0.00020 -0.00077 -0.00029
Cl27 0.00181 -0.00002 -0.00110
Cl28 -0.00088 0.00119 0.00051
Cl29 -0.00116 0.00073 0.00007
Cl30 0.00025 -0.00116 -0.00181
Cl31 0.00041 0.00321 0.00093
Cl32 0.00079 -0.00133 0.00061
Cl33 -0.00031 -0.00096 -0.00014
Cl34 -0.00055 0.00085 0.00069
Cl35 -0.00097 0.00086 0.00045
Cl36 0.00180 -0.00224 -0.00112
Cl37 -0.00035 0.00098 0.00085
Cl38 0.00028 -0.00046 -0.00046
Cl39 0.00052 -0.00035 -0.00044
Cl40 -0.00109 0.00073 0.00052
Cl41 -0.00075 0.00195 0.00008
Cl42 0.00080 -0.00070 -0.00051
Bi1 0.00298 0.00153 -0.00183
Bi2 0.00044 -0.00399 0.00127
Bi3 0.00096 -0.00267 0.00182
Bi4 -0.00015 0.00092 -0.00062

Cl24 moved by 0.01500 0.00004 0.00003
Al1 0.05320 -0.00329 0.00027
Al2 0.00034 0.00019 -0.00112
Al3 -0.00114 -0.00024 -0.00043
Al4 -0.00623 0.00027 0.00031
Al5 -0.00328 -0.00309 0.00110
Al6 -0.00097 0.00008 -0.00010
Al7 0.00096 -0.00018 -0.00057
Al8 -0.00096 0.00123 0.00133
Al9 0.00099 0.00195 -0.00245
Al10 0.00043 -0.00085 0.00138
Cl1 -0.00018 0.00109 -0.00032
Cl2 0.00041 -0.00152 0.00268
Cl3 0.01430 0.00821 -0.00119
Cl4 0.00263 -0.00094 -0.00031
Cl5 -0.00017 0.00022 0.00022
Cl6 0.00123 -0.00121 -0.00085
Cl7 -0.00038 0.00039 0.00061
Cl8 0.00785 -0.00012 0.01343
Cl9 0.00125 -0.00106 -0.00001
Cl10 -0.00025 0.00028 0.00150
Cl11 -0.00084 -0.00019 -0.00032
Cl12 0.00179 -0.00088 -0.00088
Cl13 0.00013 0.00128 -0.00058
Cl14 0.00104 -0.00171 -0.00091
Cl15 0.00494 0.00315 0.00441
Cl16 0.00852 -0.00600 -0.01555
Cl17 -0.00183 0.00064 0.00072
Cl18 0.00127 -0.00058 0.00061
Cl19 0.00044 0.00005 -0.00087
Cl20 0.00073 0.00047 -0.00182
Cl21 -0.00003 -0.00116 -0.00025
Cl22 -0.00047 0.00131 0.00172
Cl23 0.00116 0.00109 0.00017
Cl24 -0.10852 0.00805 0.00149
Cl25 0.00037 0.00038 0.00663
Cl26 0.00005 -0.00077 0.00037
Cl27 0.00104 -0.00113 -0.00082
Cl28 -0.00033 0.00155 0.00074
Cl29 -0.00061 0.00080 0.00025
Cl30 0.00103 -0.00083 -0.00003
Cl31 0.00702 -0.01008 0.00601
Cl32 0.00180 -0.00064 -0.00089
Cl33 0.00053 -0.00095 -0.00033
Cl34 -0.00107 0.00074 0.00040
Cl35 -0.00031 0.00319 -0.00005
Cl36 0.00297 -0.00059 -0.00111
Cl37 -0.00020 0.00070 0.00144
Cl38 0.00060 -0.00083 0.00004
Cl39 0.00022 -0.00075 0.00013
Cl40 -0.00099 0.00061 0.00078
Cl41 -0.00187 0.00064 0.00066
Cl42 0.00064 -0.00078 -0.00058
Bi1 0.00962 -0.00198 -0.01323
Bi2 -0.00048 -0.00066 0.00185
Bi3 0.00223 0.00229 -0.00479
Bi4 -0.00065 0.00216 -0.00086

Cl24 moved by -0.01500 -0.00004 -0.00003
Al1 -0.04698 0.00302 0.00228
Al2 -0.00081 -0.00016 -0.00028
Al3 0.00085 -0.00026 0.00053
Al4 0.00606 0.00051 0.00036
Al5 0.00071 0.00263 0.00004
Al6 0.00053 -0.00006 0.00006
Al7 -0.00075 -0.00004 0.00006
Al8 0.00101 -0.00058 -0.00024
Al9 0.00013 -0.00196 0.00207
Al10 0.00011 0.00004 0.00015
Cl1 -0.00067 0.00046 0.00013
Cl2 0.00070 -0.00172 -0.00231
Cl3 -0.01283 -0.00979 0.00060
Cl4 -0.00432 0.00151 0.00019
Cl5 -0.00057 0.00040 0.00029
Cl6 0.00169 -0.00120 -0.00069
Cl7 -0.00003 0.00038 0.00007
Cl8 -0.00695 -0.00101 -0.01426
Cl9 0.00007 -0.00125 0.00000
Cl10 -0.00045 0.00095 0.00005
Cl11 -0.00069 0.00147 0.00031
Cl12 -0.00071 -0.00100 -0.00102
Cl13 -0.00056 0.00103 0.00065
Cl14 0.00049 -0.00114 -0.00082
Cl15 -0.00366 -0.00548 -0.00516
Cl16 -0.00902 0.00618 0.01693
Cl17 -0.00040 0.00119 0.00019
Cl18 0.00021 -0.00044 -0.00052
Cl19 -0.00046 0.00065 0.00052
Cl20 0.00053 -0.00069 -0.00080
Cl21 0.00140 -0.00102 -0.00048
Cl22 -0.00135 0.00110 0.00073
Cl23 -0.00248 0.00053 0.00029
Cl24 0.10271 -0.00960 -0.00383
Cl25 -0.00180 0.00316 -0.00464
Cl26 0.00033 -0.00094 -0.00009
Cl27 0.00140 -0.00166 -0.00073
Cl28 -0.00162 0.00075 -0.00010
Cl29 -0.00167 0.00061 0.00019
Cl30 -0.00005 -0.00134 -0.00262
Cl31 -0.00952 0.01286 -0.00549
Cl32 -0.00053 -0.00251 0.00059
Cl33 -0.00033 -0.00073 -0.00012
Cl34 -0.00020 0.00071 0.00060
Cl35 -0.00134 -0.00072 0.00036
Cl36 0.00061 -0.00135 -0.00094
Cl37 -0.00044 0.00101 0.00100
Cl38 0.00025 -0.00036 -0.00030
Cl39 0.00090 0.00000 -0.00063
Cl40 -0.00065 0.00081 0.00110
Cl41 -0.00049 0.00242 0.00001
Cl42 0.00103 -0.00067 -0.00032
Bi1 -0.01069 0.00451 0.01205
Bi2 -0.00065 0.00100 -0.00081
Bi3 -0.00025 -0.00259 0.00532
Bi4 0.00220 0.00036 -0.00050

Cl24 moved by 0.00368 0.01454 -0.00003
Al1 0.00264 0.00910 0.00176
Al2 -0.00005 0.00031 -0.00095
Al3 -0.00045 -0.00005 -0.00038
Al4 -0.00507 0.00114 0.00070
Al5 -0.00284 -0.00138 0.00146
Al6 -0.00100 0.00042 -0.00105
Al7 0.00025 -0.00024 -0.00079
Al8 -0.00017 0.00020 0.00039
Al9 0.00036 0.00434 -0.00040
Al10 0.00030 -0.00145 0.00116
Cl1 -0.00022 0.00110 -0.00045
Cl2 0.00060 -0.00372 -0.00274
Cl3 0.01703 0.00692 -0.00122
Cl4 -0.00116 0.00051 -0.00023
Cl5 -0.00018 0.00049 0.00019
Cl6 0.00137 -0.00124 -0.00089
Cl7 -0.00028 0.00039 0.00061
Cl8 0.00515 -0.00300 0.00718
Cl9 0.00082 -0.00136 0.00015
Cl10 0.00004 -0.00001 0.00191
Cl11 -0.00157 0.00388 0.00206
Cl12 0.00140 -0.00080 -0.00049
Cl13 0.00009 0.00128 -0.00100
Cl14 0.00082 -0.00146 -0.00080
Cl15 0.00317 -0.00015 0.00087
Cl16 -0.00030 -0.00309 -0.00188
Cl17 -0.00146 0.00033 0.00060
Cl18 0.00110 -0.00084 0.00020
Cl19 0.00011 0.00030 0.00022
Cl20 0.00073 0.00017 -0.00169
Cl21 0.00070 -0.00105 -0.00027
Cl22 -0.00067 0.00116 0.00145
Cl23 0.00006 -0.00007 0.00019
Cl24 -0.01719 -0.04147 -0.03135
Cl25 0.00067 -0.00079 0.01010
Cl26 0.00015 -0.00071 0.00033
Cl27 0.00090 -0.00059 -0.00080
Cl28 -0.00064 0.00126 0.00037
Cl29 -0.00076 0.00056 0.00036
Cl30 0.00041 -0.00123 -0.00117
Cl31 -0.00895 0.00676 -0.00308
Cl32 0.00158 -0.00004 -0.00119
Cl33 0.00009 -0.00053 -0.00030
Cl34 -0.00070 0.00078 0.00060
Cl35 0.00022 0.00354 0.00089
Cl36 0.00204 -0.00084 -0.00114
Cl37 -0.00029 0.00088 0.00136
Cl38 0.00053 -0.00068 0.00031
Cl39 0.00055 -0.00043 -0.00029
Cl40 -0.00097 0.00060 0.00074
Cl41 -0.00142 0.00104 0.00056
Cl42 0.00085 -0.00052 -0.00026
Bi1 0.00093 0.01733 0.01626
Bi2 -0.00054 -0.00113 0.00209
Bi3 0.00084 0.00288 0.00047
Bi4 0.00038 0.00119 -0.00072

Cl24 moved by -0.00368 -0.01454 0.00003
Al1 -0.00212 -0.00908 0.00044
Al2 -0.00042 -0.00028 -0.00044
Al3 0.00017 -0.00045 0.00047
Al4 0.00488 -0.00035 -0.00003
Al5 0.00031 0.00088 -0.00032
Al6 0.00058 -0.00040 0.00103
Al7 -0.00004 0.00001 0.00029
Al8 0.00022 0.00044 0.00071
Al9 0.00075 -0.00443 0.00005
Al10 0.00024 0.00063 0.00036
Cl1 -0.00063 0.00045 0.00027
Cl2 0.00050 0.00051 0.00309
Cl3 -0.01541 -0.00856 0.00063
Cl4 -0.00043 -0.00002 0.00011
Cl5 -0.00055 0.00013 0.00033
Cl6 0.00155 -0.00117 -0.00066
Cl7 -0.00013 0.00037 0.00005
Cl8 -0.00436 0.00178 -0.00826
Cl9 0.00049 -0.00094 -0.00016
Cl10 -0.00074 0.00124 -0.00038
Cl11 0.00001 -0.00248 -0.00197
Cl12 -0.00031 -0.00108 -0.00142
Cl13 -0.00051 0.00102 0.00107
Cl14 0.00070 -0.00138 -0.00092
Cl15 -0.00173 -0.00207 -0.00150
Cl16 -0.00051 0.00340 0.00368
Cl17 -0.00076 0.00152 0.00030
Cl18 0.00037 -0.00018 -0.00011
Cl19 -0.00012 0.00040 -0.00060
Cl20 0.00053 -0.00038 -0.00093
Cl21 0.00067 -0.00112 -0.00045
Cl22 -0.00115 0.00124 0.00100
Cl23 -0.00139 0.00167 0.00027
Cl24 0.01713 0.03950 0.02983
Cl25 -0.00211 0.00436 -0.00831
Cl26 0.00023 -0.00100 -0.00006
Cl27 0.00155 -0.00220 -0.00076
Cl28 -0.00132 0.00105 0.00028
Cl29 -0.00154 0.00085 0.00008
Cl30 0.00057 -0.00095 -0.00150
Cl31 0.00644 -0.00376 0.00353
Cl32 -0.00031 -0.00311 0.00089
Cl33 0.00011 -0.00114 -0.00015
Cl34 -0.00057 0.00067 0.00040
Cl35 -0.00192 -0.00119 -0.00064
Cl36 0.00154 -0.00109 -0.00091
Cl37 -0.00035 0.00083 0.00109
Cl38 0.00032 -0.00050 -0.00057
Cl39 0.00058 -0.00030 -0.00020
Cl40 -0.00066 0.00083 0.00114
Cl41 -0.00093 0.00203 0.00011
Cl42 0.00081 -0.00092 -0.00065
Bi1 -0.00196 -0.01487 -0.01801
Bi2 -0.00060 0.00148 -0.00107
Bi3 0.00114 -0.00318 0.00012
Bi4 0.00119 0.00130 -0.00066

Cl24 moved by 0.00010 0.00062 0.01499
Al1 -0.01476 0.00223 0.01327
Al2 0.00036 0.00105 -0.00202
Al3 -0.00128 -0.00020 -0.00194
Al4 -0.00132 0.00014 0.00177
Al5 -0.00298 -0.00134 0.00253
Al6 -0.00183 0.00037 -0.00283
Al7 0.00074 0.00070 -0.00153
Al8 0.00101 0.00013 -0.00021
Al9 0.00065 0.00678 -0.00335
Al10 -0.00009 -0.00206 0.00178
Cl1 -0.00012 0.00139 -0.00095
Cl2 0.00114 -0.00280 0.00349
Cl3 0.00279 -0.00017 -0.00192
Cl4 -0.00107 0.00004 -0.00040
Cl5 -0.00029 0.00040 0.00021
Cl6 0.00128 -0.00132 -0.00079
Cl7 -0.00041 0.00022 0.00121
Cl8 0.01513 -0.00070 0.01815
Cl9 0.00112 -0.00134 0.00050
Cl10 0.00038 -0.00044 0.00322
Cl11 -0.00163 0.00421 0.00135
Cl12 0.00077 -0.00087 -0.00092
Cl13 -0.00015 0.00136 -0.00126
Cl14 0.00090 -0.00128 -0.00009
Cl15 0.00336 -0.00058 -0.00132
Cl16 -0.01030 0.00299 0.00535
Cl17 -0.00193 -0.00025 0.00095
Cl18 0.00181 -0.00088 0.00124
Cl19 -0.00031 0.00052 0.00124
Cl20 0.00090 0.00003 -0.00209
Cl21 0.00040 -0.00175 0.00007
Cl22 -0.00003 0.00133 0.00222
Cl23 0.00003 0.00078 -0.00055
Cl24 0.00265 -0.03426 -0.09808
Cl25 0.00152 -0.00309 0.01746
Cl26 0.00005 -0.00091 0.00100
Cl27 0.00037 0.00002 -0.00071
Cl28 -0.00073 0.00123 -0.00002
Cl29 -0.00040 0.00059 0.00065
Cl30 0.00091 -0.00089 0.00028
Cl31 0.00293 -0.00359 0.00060
Cl32 0.00079 -0.00091 -0.00111
Cl33 -0.00006 -0.00052 -0.00029
Cl34 -0.00070 0.00076 0.00041
Cl35 0.00067 0.00450 -0.00317
Cl36 0.00189 -0.00076 -0.00154
Cl37 -0.00021 0.00080 0.00172
Cl38 0.00048 -0.00075 0.00078
Cl39 0.00025 -0.00103 0.00027
Cl40 -0.00099 0.00054 0.00097
Cl41 -0.00192 0.00007 0.00091
Cl42 0.00093 -0.00044 0.00000
Bi1 -0.00397 0.02507 0.04783
Bi2 -0.00038 -0.00134 0.00208
Bi3 0.00034 0.00536 -0.00551
Bi4 0.00131 0.00087 -0.00090

Cl24 moved by -0.00010 -0.00062 -0.01499
Al1 0.01541 -0.00223 -0.01100
Al2 -0.00084 -0.00103 0.00062
Al3 0.00100 -0.00030 0.00204
Al4 0.00125 0.00062 -0.00110
Al5 0.00046 0.00084 -0.00140
Al6 0.00142 -0.00036 0.00284
Al7 -0.00053 -0.00091 0.00105
Al8 -0.00094 0.00051 0.00133
Al9 0.00046 -0.00696 0.00300
Al10 0.00063 0.00125 -0.00025
Cl1 -0.00073 0.00015 0.00076
Cl2 -0.00006 -0.00038 -0.00326
Cl3 -0.00175 -0.00176 0.00137
Cl4 -0.00052 0.00045 0.00028
Cl5 -0.00045 0.00021 0.00031
Cl6 0.00164 -0.00109 -0.00074
Cl7 0.00001 0.00055 -0.00055
Cl8 -0.01393 -0.00039 -0.01889
Cl9 0.00019 -0.00096 -0.00051
Cl10 -0.00109 0.00169 -0.00173
Cl11 0.00009 -0.00282 -0.00132
Cl12 0.00030 -0.00102 -0.00101
Cl13 -0.00028 0.00094 0.00136
Cl14 0.00062 -0.00157 -0.00162
Cl15 -0.00191 -0.00162 0.00074
Cl16 0.00976 -0.00276 -0.00369
Cl17 -0.00027 0.00212 -0.00005
Cl18 -0.00035 -0.00013 -0.00116
Cl19 0.00028 0.00018 -0.00162
Cl20 0.00036 -0.00024 -0.00053
Cl21 0.00098 -0.00043 -0.00079
Cl22 -0.00180 0.00106 0.00022
Cl23 -0.00137 0.00085 0.00101
Cl24 -0.00250 0.03421 0.09946
Cl25 -0.00300 0.00677 -0.01598
Cl26 0.00033 -0.00080 -0.00073
Cl27 0.00210 -0.00284 -0.00085
Cl28 -0.00123 0.00108 0.00067
Cl29 -0.00190 0.00082 -0.00021
Cl30 0.00007 -0.00130 -0.00296
Cl31 -0.00562 0.00672 -0.00027
Cl32 0.00046 -0.00228 0.00085
Cl33 0.00025 -0.00115 -0.00016
Cl34 -0.00057 0.00069 0.00058
Cl35 -0.00238 -0.00211 0.00357
Cl36 0.00169 -0.00117 -0.00049
Cl37 -0.00043 0.00091 0.00073
Cl38 0.00037 -0.00043 -0.00105
Cl39 0.00088 0.00030 -0.00077
Cl40 -0.00064 0.00089 0.00091
Cl41 -0.00042 0.00300 -0.00024
Cl42 0.00074 -0.00101 -0.00091
Bi1 0.00267 -0.02449 -0.05242
Bi2 -0.00076 0.00172 -0.00111
Bi3 0.00162 -0.00563 0.00615
Bi4 0.00025 0.00164 -0.00049

Cl25 moved by 0.01500 0.00004 0.00003
Al1 -0.00074 0.00005 0.00109
Al2 0.00060 -0.00351 -0.00004
Al3 -0.00152 -0.00063 0.00009
Al4 -0.00022 0.00044 0.00022
Al5 -0.00087 -0.00011 0.00078
Al6 -0.00040 -0.00064 -0.00301
Al7 0.00019 -0.00057 -0.00028
Al8 0.00004 0.00034 -0.00007
Al9 0.01027 0.00188 0.00005
Al10 0.00041 -0.00037 0.00067
Cl1 -0.00051 0.00072 -0.00007
Cl2 -0.00219 -0.00327 -0.00169
Cl3 0.00079 -0.00086 -0.00028
Cl4 -0.00078 0.00024 0.00004
Cl5 -0.00007 0.00028 0.00023
Cl6 0.00150 -0.00083 -0.00043
Cl7 -0.00023 0.00086 -0.00013
Cl8 0.00058 -0.00065 -0.00019
Cl9 0.00117 -0.00099 0.00017
Cl10 -0.00250 -0.00001 0.00234
Cl11 -0.00089 0.00062 0.00009
Cl12 0.00065 -0.00093 -0.00080
Cl13 -0.00012 0.00085 0.00013
Cl14 0.00065 -0.00130 -0.00095
Cl15 -0.00176 -0.00132 -0.00092
Cl16 -0.00202 -0.00025 0.00039
Cl17 0.00540 0.01404 -0.00238
Cl18 0.00831 -0.00900 0.00429
Cl19 -0.00002 0.00033 0.00000
Cl20 0.00059 -0.00007 -0.00129
Cl21 0.00068 -0.00102 -0.00034
Cl22 -0.00043 0.00129 0.00131
Cl23 -0.00060 0.00082 0.00022
Cl24 0.00113 0.00028 0.00128
Cl25 -0.02983 0.00129 -0.00951
Cl26 0.00017 -0.00068 0.00015
Cl27 0.00319 -0.00393 0.00014
Cl28 -0.00023 0.00184 -0.00024
Cl29 0.00320 0.00146 0.00390
Cl30 0.00278 -0.00137 -0.00276
Cl31 -0.00122 0.00139 0.00032
Cl32 0.00069 -0.00163 -0.00006
Cl33 0.00005 -0.00092 -0.00012
Cl34 -0.00070 0.00078 0.00047
Cl35 -0.00111 0.00014 0.00034
Cl36 0.00171 -0.00112 -0.00112
Cl37 -0.00023 0.00091 0.00113
Cl38 0.00040 -0.00068 0.00053
Cl39 -0.00046 -0.00030 -0.00033
Cl40 0.00035 0.00139 0.00102
Cl41 -0.00116 0.00154 0.00035
Cl42 0.00075 -0.00068 -0.00043
Bi1 0.00468 0.00205 0.00568
Bi2 -0.00117 0.00065 0.00020
Bi3 0.00104 0.00004 0.00022
Bi4 0.00002 0.00107 -0.00042

Cl25 moved by -0.01500 -0.00004 -0.00003
Al1 0.00133 -0.00002 0.00106
Al2 -0.00106 0.00355 -0.00136
Al3 0.00125 0.00012 0.00000
Al4 0.00005 0.00033 0.00045
Al5 -0.00168 -0.00038 0.00035
Al6 -0.00004 0.00065 0.00300
Al7 0.00002 0.00035 -0.00020
Al8 0.00001 0.00031 0.00118
Al9 -0.00915 -0.00234 -0.00040
Al10 0.00013 -0.00043 0.00085
Cl1 -0.00034 0.00083 -0.00011
Cl2 0.00331 -0.00003 0.00197
Cl3 0.00043 -0.00098 -0.00028
Cl4 -0.00080 0.00026 -0.00016
Cl5 -0.00066 0.00033 0.00029
Cl6 0.00141 -0.00158 -0.00111
Cl7 -0.00017 -0.00010 0.00079
Cl8 0.00021 -0.00051 -0.00088
Cl9 0.00015 -0.00131 -0.00018
Cl10 0.00182 0.00120 -0.00072
Cl11 -0.00064 0.00067 -0.00008
Cl12 0.00043 -0.00096 -0.00112
Cl13 -0.00031 0.00145 -0.00005
Cl14 0.00087 -0.00154 -0.00077
Cl15 0.00322 -0.00087 0.00038
Cl16 0.00125 0.00052 0.00132
Cl17 -0.00750 -0.01195 0.00324
Cl18 -0.00697 0.00819 -0.00427
Cl19 0.00001 0.00037 -0.00039
Cl20 0.00067 -0.00014 -0.00133
Cl21 0.00070 -0.00115 -0.00039
Cl22 -0.00139 0.00111 0.00113
Cl23 -0.00072 0.00080 0.00024
Cl24 -0.00103 -0.00208 -0.00318
Cl25 0.02853 0.00258 0.01193
Cl26 0.00022 -0.00103 0.00011
Cl27 -0.00069 0.00105 -0.00167
Cl28 -0.00174 0.00045 0.00090
Cl29 -0.00562 -0.00007 -0.00361
Cl30 -0.00172 -0.00082 0.00003
Cl31 -0.00139 0.00163 0.00012
Cl32 0.00058 -0.00154 -0.00023
Cl33 0.00015 -0.00076 -0.00033
Cl34 -0.00057 0.00066 0.00053
Cl35 -0.00056 0.00232 0.00000
Cl36 0.00188 -0.00081 -0.00093
Cl37 -0.00041 0.00079 0.00132
Cl38 0.00046 -0.00051 -0.00080
Cl39 0.00158 -0.00045 -0.00017
Cl40 -0.00197 0.00004 0.00086
Cl41 -0.00119 0.00153 0.00032
Cl42 0.00092 -0.00077 -0.00049
Bi1 -0.00573 0.00027 -0.00734
Bi2 0.00004 -0.00029 0.00079
Bi3 0.00094 -0.00035 0.00035
Bi4 0.00153 0.00143 -0.00096

Cl25 moved by 0.00368 0.01454 -0.00003
Al1 0.00174 0.00039 0.00198
Al2 -0.00028 -0.00631 0.00043
Al3 -0.00015 0.00050 0.00000
Al4 0.00029 0.00066 0.00058
Al5 -0.00114 -0.00112 0.00241
Al6 0.00235 0.00227 0.00213
Al7 0.00003 -0.00126 -0.00058
Al8 0.00011 0.00009 0.00142
Al9 0.00260 0.06205 -0.00696
Al10 0.00025 -0.00094 0.00098
Cl1 -0.00051 0.00113 -0.00040
Cl2 -0.00024 0.01004 0.01717
Cl3 0.00041 -0.00125 -0.00032
Cl4 -0.00089 0.00027 -0.00015
Cl5 -0.00022 0.00109 0.00026
Cl6 0.00205 -0.00052 0.00014
Cl7 -0.00014 0.00164 -0.00030
Cl8 0.00013 -0.00059 -0.00112
Cl9 0.00034 -0.00199 -0.00005
Cl10 -0.00280 0.00468 -0.01120
Cl11 -0.00069 0.00085 -0.00017
Cl12 0.00033 -0.00098 -0.00116
Cl13 -0.00044 0.00167 -0.00010
Cl14 0.00075 -0.00187 -0.00055
Cl15 0.00095 -0.00094 -0.00083
Cl16 -0.00236 -0.00009 0.00051
Cl17 0.01049 0.01712 -0.00321
Cl18 -0.00641 0.00413 -0.00307
Cl19 -0.00042 0.00013 -0.00081
Cl20 0.00065 0.00025 -0.00156
Cl21 0.00076 -0.00099 -0.00041
Cl22 -0.00087 0.00120 0.00139
Cl23 -0.00080 0.00056 0.00011
Cl24 -0.00104 -0.00291 -0.00517
Cl25 -0.00810 -0.10966 -0.00561
Cl26 0.00032 0.00100 0.00043
Cl27 -0.00191 0.00246 -0.00185
Cl28 0.00079 0.00243 -0.00090
Cl29 0.00089 -0.00048 0.00203
Cl30 0.00021 -0.00120 -0.00138
Cl31 -0.00140 0.00161 -0.00003
Cl32 0.00061 -0.00147 0.00011
Cl33 0.00016 -0.00058 -0.00036
Cl34 -0.00066 0.00086 0.00029
Cl35 -0.00139 -0.00039 0.00113
Cl36 0.00196 -0.00088 -0.00119
Cl37 -0.00035 0.00093 0.00156
Cl38 0.00025 -0.00035 -0.00088
Cl39 0.00070 0.00136 -0.00050
Cl40 0.00045 0.00209 0.00168
Cl41 -0.00107 0.00184 0.00029
Cl42 0.00083 -0.00062 -0.00053
Bi1 0.00278 0.01444 0.01607
Bi2 -0.00158 -0.00293 -0.00061
Bi3 0.00084 -0.00044 0.00041
Bi4 0.00085 0.00103 -0.00153

Cl25 moved by -0.00368 -0.01454 0.00003
Al1 -0.00111 -0.00035 0.00019
Al2 -0.00017 0.00632 -0.00182
Al3 -0.00012 -0.00100 0.00011
Al4 -0.00045 0.00011 0.00009
Al5 -0.00142 0.00059 -0.00130
Al6 -0.00279 -0.00227 -0.00213
Al7 0.00019 0.00103 0.00011
Al8 -0.00006 0.00056 -0.00031
Al9 -0.00180 -0.05649 0.00538
Al10 0.00029 0.00014 0.00054
Cl1 -0.00033 0.00042 0.00022
Cl2 0.00127 -0.01294 -0.01645
Cl3 0.00081 -0.00060 -0.00024
Cl4 -0.00069 0.00023 0.00002
Cl5 -0.00051 -0.00048 0.00026
Cl6 0.00086 -0.00188 -0.00167
Cl7 -0.00026 -0.00088 0.00095
Cl8 0.00066 -0.00056 0.00003
Cl9 0.00097 -0.00030 0.00004
Cl10 0.00208 -0.00344 0.01262
Cl11 -0.00084 0.00044 0.00018
Cl12 0.00075 -0.00091 -0.00075
Cl13 0.00002 0.00063 0.00019
Cl14 0.00077 -0.00097 -0.00117
Cl15 0.00058 -0.00123 0.00026
Cl16 0.00157 0.00035 0.00118
Cl17 -0.01234 -0.01491 0.00403
Cl18 0.00781 -0.00514 0.00315
Cl19 0.00041 0.00057 0.00042
Cl20 0.00061 -0.00045 -0.00106
Cl21 0.00062 -0.00117 -0.00032
Cl22 -0.00095 0.00120 0.00105
Cl23 -0.00052 0.00106 0.00036
Cl24 0.00111 0.00105 0.00318
Cl25 0.00685 0.10724 0.00867
Cl26 0.00006 -0.00278 -0.00020
Cl27 0.00442 -0.00529 0.00031
Cl28 -0.00280 -0.00016 0.00160
Cl29 -0.00320 0.00192 -0.00161
Cl30 0.00076 -0.00097 -0.00128
Cl31 -0.00121 0.00141 0.00046
Cl32 0.00065 -0.00171 -0.00039
Cl33 0.00005 -0.00109 -0.00009
Cl34 -0.00061 0.00059 0.00070
Cl35 -0.00026 0.00289 -0.00078
Cl36 0.00163 -0.00105 -0.00085
Cl37 -0.00029 0.00078 0.00088
Cl38 0.00061 -0.00084 0.00061
Cl39 0.00042 -0.00211 0.00001
Cl40 -0.00206 -0.00065 0.00021
Cl41 -0.00127 0.00123 0.00037
Cl42 0.00083 -0.00083 -0.00039
Bi1 -0.00383 -0.01218 -0.01749
Bi2 0.00044 0.00330 0.00159
Bi3 0.00112 0.00013 0.00018
Bi4 0.00071 0.00145 0.00015

Cl25 moved by 0.00010 0.00062 0.01499
Al1 -0.00715 0.00030 -0.00217
Al2 0.00013 0.00239 -0.00017
Al3 -0.00151 -0.00092 0.00079
Al4 -0.00092 -0.00027 0.00000
Al5 0.00136 0.00199 0.00088
Al6 -0.00600 0.00078 -0.00323
Al7 0.00012 0.00005 -0.00191
Al8 -0.00002 0.00089 -0.00232
Al9 0.00073 0.01239 0.01154
Al10 0.00034 0.00011 -0.00099
Cl1 -0.00093 0.00033 0.00047
Cl2 0.00018 0.00942 0.00285
Cl3 0.00194 -0.00016 -0.00013
Cl4 -0.00096 0.00029 0.00062
Cl5 -0.00037 0.00049 0.00005
Cl6 0.00129 -0.00176 -0.00206
Cl7 -0.00028 -0.00003 0.00100
Cl8 0.00158 -0.00130 0.00231
Cl9 0.00116 -0.00144 0.00016
Cl10 0.00401 -0.01208 0.02158
Cl11 -0.00106 0.00060 0.00050
Cl12 0.00088 -0.00074 -0.00013
Cl13 -0.00012 0.00171 -0.00068
Cl14 0.00097 -0.00097 -0.00198
Cl15 -0.00371 -0.00281 0.00018
Cl16 0.00559 0.00094 0.00023
Cl17 -0.00441 -0.00413 -0.00018
Cl18 0.00514 -0.00441 -0.00022
Cl19 0.00061 0.00013 0.00177
Cl20 0.00038 -0.00061 -0.00044
Cl21 0.00061 -0.00103 -0.00026
Cl22 -0.00035 0.00173 0.00244
Cl23 -0.00024 0.00106 0.00053
Cl24 0.00564 0.00724 0.01543
Cl25 -0.01162 -0.00811 -0.09815
Cl26 0.00016 -0.00047 0.00034
Cl27 0.00220 -0.00244 -0.00078
Cl28 -0.00183 0.00036 -0.00076
Cl29 0.00484 0.00141 0.00311
Cl30 -0.00158 -0.00046 0.00089
Cl31 -0.00077 0.00031 0.00251
Cl32 0.00072 -0.00140 -0.00081
Cl33 -0.00010 -0.00099 0.00019
Cl34 -0.00051 0.00083 0.00132
Cl35 -0.00362 -0.00458 0.00030
Cl36 0.00119 -0.00150 -0.00190
Cl37 -0.00017 0.00134 0.00019
Cl38 0.00096 -0.00136 0.00121
Cl39 0.00043 -0.00130 -0.00098
Cl40 -0.00150 -0.00003 0.00001
Cl41 -0.00145 0.00109 0.00066
Cl42 0.00096 -0.00062 0.00032
Bi1 0.00565 0.00602 0.04512
Bi2 -0.00026 0.00008 0.00323
Bi3 0.00067 0.00070 -0.00488
Bi4 0.00102 0.00094 0.00239

Cl25 moved by -0.00010 -0.00062 -0.01499
Al1 0.00757 -0.00026 0.00429
Al2 -0.00060 -0.00228 -0.00124
Al3 0.00122 0.00040 -0.00071
Al4 0.00074 0.00102 0.00067
Al5 -0.00387 -0.00247 0.00028
Al6 0.00558 -0.00078 0.00311
Al7 0.00010 -0.00025 0.00138
Al8 0.00009 -0.00025 0.00341
Al9 0.00039 -0.01227 -0.01201
Al10 0.00021 -0.00092 0.00250
Cl1 0.00007 0.00122 -0.00065
Cl2 0.00091 -0.01245 -0.00253
Cl3 -0.00069 -0.00166 -0.00043
Cl4 -0.00063 0.00021 -0.00074
Cl5 -0.00037 0.00012 0.00046
Cl6 0.00162 -0.00066 0.00050
Cl7 -0.00013 0.00079 -0.00031
Cl8 -0.00076 0.00013 -0.00334
Cl9 0.00016 -0.00085 -0.00016
Cl10 -0.00477 0.01372 -0.02052
Cl11 -0.00048 0.00071 -0.00049
Cl12 0.00021 -0.00114 -0.00178
Cl13 -0.00031 0.00060 0.00074
Cl14 0.00056 -0.00187 0.00026
Cl15 0.00511 0.00061 -0.00075
Cl16 -0.00623 -0.00065 0.00144
Cl17 0.00209 0.00581 0.00114
Cl18 -0.00357 0.00331 0.00040
Cl19 -0.00062 0.00057 -0.00213
Cl20 0.00087 0.00040 -0.00218
Cl21 0.00077 -0.00114 -0.00046
Cl22 -0.00147 0.00067 0.00001
Cl23 -0.00107 0.00056 -0.00007
Cl24 -0.00541 -0.00880 -0.01689
Cl25 0.00983 0.01093 0.09693
Cl26 0.00022 -0.00125 -0.00006
Cl27 0.00027 -0.00038 -0.00078
Cl28 -0.00013 0.00194 0.00139
Cl29 -0.00727 -0.00001 -0.00273
Cl30 0.00262 -0.00171 -0.00355
Cl31 -0.00183 0.00269 -0.00204
Cl32 0.00055 -0.00176 0.00051
Cl33 0.00029 -0.00068 -0.00063
Cl34 -0.00076 0.00061 -0.00031
Cl35 0.00189 0.00692 0.00002
Cl36 0.00239 -0.00043 -0.00016
Cl37 -0.00046 0.00036 0.00226
Cl38 -0.00011 0.00017 -0.00145
Cl39 0.00069 0.00053 0.00049
Cl40 -0.00015 0.00144 0.00185
Cl41 -0.00090 0.00197 0.00001
Cl42 0.00070 -0.00082 -0.00122
Bi1 -0.00612 -0.00349 -0.04319
Bi2 -0.00087 0.00028 -0.00217
Bi3 0.00130 -0.00097 0.00538
Bi4 0.00053 0.00157 -0.00374

Cl26 moved by 0.01500 0.00004 0.00003
Al1 0.00039 -0.00008 0.00141
Al2 0.00873 -0.00095 -0.00047
Al3 -0.00040 -0.00001 -0.00009
Al4 -0.00016 0.00055 0.00027
Al5 -0.00130 -0.00032 0.00028
Al6 -0.00070 -0.00010 -0.00040
Al7 0.00907 -0.00058 -0.00218
Al8 -0.00054 0.00005 0.00052
Al9 0.00124 -0.00339 0.00035
Al10 0.00098 -0.00133 -0.00216
Cl1 -0.00044 0.00081 -0.00002
Cl2 0.00046 -0.00116 -0.00039
Cl3 0.00056 -0.00092 -0.00033
Cl4 -0.00061 0.00028 0.00000
Cl5 -0.00017 0.00039 0.00031
Cl6 0.00008 -0.00107 -0.00101
Cl7 -0.00398 -0.00093 -0.00037
Cl8 0.00040 0.00002 -0.00091
Cl9 0.00086 -0.00119 0.00005
Cl10 -0.00026 0.00093 0.00114
Cl11 -0.00065 0.00106 0.00013
Cl12 0.00073 -0.00097 -0.00100
Cl13 -0.00018 0.00110 0.00025
Cl14 0.00080 -0.00142 -0.00084
Cl15 0.00070 -0.00113 -0.00023
Cl16 -0.00049 0.00014 0.00075
Cl17 -0.00202 0.00112 0.00041
Cl18 0.00190 0.00015 0.00026
Cl19 0.00009 0.00037 -0.00015
Cl20 0.00058 -0.00034 -0.00075
Cl21 -0.00066 -0.00058 -0.00094
Cl22 -0.00070 0.00121 0.00129
Cl23 -0.00064 0.00078 0.00022
Cl24 -0.00008 -0.00088 -0.00105
Cl25 -0.00075 0.00194 0.00086
Cl26 -0.04150 0.00116 0.00287
Cl27 0.00171 -0.00096 -0.00034
Cl28 -0.00070 0.00105 -0.00018
Cl29 -0.00082 0.00030 0.00041
Cl30 0.00063 -0.00106 -0.00105
Cl31 -0.00131 0.00164 0.00003
Cl32 0.00075 -0.00162 0.00047
Cl33 0.00115 -0.00046 0.00022
Cl34 -0.00154 0.00077 0.00059
Cl35 -0.00088 0.00132 0.00015
Cl36 0.00192 -0.00096 -0.00100
Cl37 -0.00042 0.00078 0.00121
Cl38 0.00042 -0.00061 -0.00009
Cl39 0.00681 0.01192 -0.00332
Cl40 0.00731 -0.00799 0.00566
Cl41 0.00732 0.00154 -0.00939
Cl42 0.00600 0.00163 0.01090
Bi1 -0.00020 0.00080 -0.00035
Bi2 -0.00062 -0.00091 -0.00221
Bi3 0.00065 -0.00316 0.00080
Bi4 0.00044 0.00128 -0.00058

Cl26 moved by -0.01500 -0.00004 -0.00003
Al1 0.00017 0.00011 0.00072
Al2 -0.00923 0.00134 -0.00090
Al3 0.00012 -0.00049 0.00020
Al4 -0.00001 0.00022 0.00039
Al5 -0.00124 -0.00018 0.00085
Al6 0.00028 0.00010 0.00040
Al7 -0.00891 0.00054 0.00194
Al8 0.00059 0.00061 0.00059
Al9 -0.00013 0.00328 -0.00070
Al10 -0.00045 0.00053 0.00368
Cl1 -0.00041 0.00074 -0.00016
Cl2 0.00064 -0.00207 0.00077
Cl3 0.00067 -0.00092 -0.00023
Cl4 -0.00097 0.00022 -0.00012
Cl5 -0.00057 0.00022 0.00021
Cl6 0.00284 -0.00133 -0.00058
Cl7 0.00354 0.00189 0.00115
Cl8 0.00040 -0.00118 -0.00016
Cl9 0.00044 -0.00111 -0.00006
Cl10 -0.00044 0.00031 0.00037
Cl11 -0.00088 0.00023 -0.00013
Cl12 0.00035 -0.00091 -0.00091
Cl13 -0.00025 0.00121 -0.00017
Cl14 0.00072 -0.00143 -0.00088
Cl15 0.00077 -0.00106 -0.00035
Cl16 -0.00025 0.00013 0.00095
Cl17 -0.00019 0.00075 0.00048
Cl18 -0.00044 -0.00117 -0.00017
Cl19 -0.00010 0.00032 -0.00023
Cl20 0.00068 0.00013 -0.00187
Cl21 0.00203 -0.00164 0.00025
Cl22 -0.00113 0.00119 0.00116
Cl23 -0.00068 0.00085 0.00024
Cl24 0.00020 -0.00088 -0.00078
Cl25 -0.00070 0.00166 0.00094
Cl26 0.04193 -0.00306 -0.00272
Cl27 0.00076 -0.00185 -0.00120
Cl28 -0.00127 0.00126 0.00085
Cl29 -0.00149 0.00113 0.00002
Cl30 0.00035 -0.00111 -0.00161
Cl31 -0.00130 0.00138 0.00042
Cl32 0.00052 -0.00155 -0.00076
Cl33 -0.00096 -0.00121 -0.00067
Cl34 0.00027 0.00067 0.00042
Cl35 -0.00080 0.00111 0.00019
Cl36 0.00167 -0.00097 -0.00105
Cl37 -0.00022 0.00093 0.00124
Cl38 0.00043 -0.00057 -0.00018
Cl39 -0.00580 -0.01290 0.00288
Cl40 -0.00880 0.00921 -0.00371
Cl41 -0.00952 0.00148 0.00984
Cl42 -0.00442 -0.00312 -0.01202
Bi1 -0.00076 0.00161 -0.00102
Bi2 -0.00051 0.00126 0.00323
Bi3 0.00133 0.00286 -0.00025
Bi4 0.00112 0.00123 -0.00079

Cl26 moved by 0.00368 0.01454 -0.00003
Al1 0.00008 -0.00075 0.00128
Al2 0.00171 0.05307 -0.00635
Al3 0.00004 -0.00108 -0.00056
Al4 -0.00006 -0.00003 0.00066
Al5 -0.00150 -0.00020 0.00037
Al6 -0.00078 -0.00186 -0.00090
Al7 0.00139 0.02110 0.02055
Al8 -0.00001 0.00017 0.00048
Al9 0.00042 -0.00527 0.00092
Al10 0.00024 0.00023 0.00094
Cl1 -0.00039 0.00050 -0.00012
Cl2 0.00049 -0.00063 -0.00052
Cl3 0.00067 -0.00067 -0.00042
Cl4 -0.00087 0.00029 -0.00013
Cl5 -0.00082 -0.00037 0.00029
Cl6 0.00037 0.00009 -0.00696
Cl7 -0.00272 0.02279 0.01867
Cl8 0.00048 0.00034 -0.00073
Cl9 0.00039 -0.00033 -0.00007
Cl10 0.00009 0.00111 0.00141
Cl11 -0.00061 0.00035 -0.00008
Cl12 0.00044 -0.00088 -0.00107
Cl13 -0.00021 0.00112 -0.00020
Cl14 0.00076 -0.00125 -0.00048
Cl15 0.00080 -0.00090 -0.00032
Cl16 -0.00033 0.00025 0.00066
Cl17 -0.00082 0.00246 -0.00024
Cl18 0.00167 0.00067 0.00051
Cl19 0.00004 0.00081 -0.00016
Cl20 0.00067 -0.00040 -0.00143
Cl21 0.00380 0.00677 -0.01316
Cl22 0.00013 0.00141 0.00155
Cl23 -0.00061 0.00105 0.00013
Cl24 0.00011 -0.00076 -0.00101
Cl25 -0.00056 0.00371 0.00121
Cl26 -0.00775 -0.12096 -0.00961
Cl27 0.00174 -0.00204 -0.00014
Cl28 -0.00105 0.00120 0.00073
Cl29 -0.00156 0.00227 -0.00001
Cl30 0.00100 -0.00091 -0.00111
Cl31 -0.00120 0.00196 -0.00039
Cl32 0.00051 -0.00159 -0.00091
Cl33 0.00016 -0.00112 -0.00018
Cl34 -0.00065 -0.00014 0.00070
Cl35 -0.00070 0.00132 0.00008
Cl36 0.00170 -0.00097 -0.00094
Cl37 -0.00041 0.00080 0.00157
Cl38 0.00043 -0.00054 0.00022
Cl39 0.01053 0.01316 -0.00430
Cl40 -0.00803 0.00461 -0.00285
Cl41 0.00103 -0.00034 -0.00211
Cl42 0.00255 -0.00166 0.00205
Bi1 -0.00053 0.00016 -0.00064
Bi2 0.00077 0.00241 0.00261
Bi3 -0.00405 -0.00257 0.00176
Bi4 0.00099 0.00200 -0.00121

Cl26 moved by -0.00368 -0.01454 0.00003
Al1 0.00047 0.00078 0.00085
Al2 -0.00190 -0.05793 0.00651
Al3 -0.00032 0.00059 0.00067
Al4 -0.00011 0.00079 0.00000
Al5 -0.00104 -0.00030 0.00075
Al6 0.00035 0.00185 0.00091
Al7 -0.00105 -0.02115 -0.02126
Al8 0.00006 0.00046 0.00062
Al9 0.00068 0.00517 -0.00127
Al10 0.00031 -0.00105 0.00051
Cl1 -0.00046 0.00104 -0.00005
Cl2 0.00062 -0.00259 0.00091
Cl3 0.00056 -0.00116 -0.00014
Cl4 -0.00072 0.00021 0.00001
Cl5 0.00008 0.00098 0.00023
Cl6 0.00254 -0.00249 0.00541
Cl7 0.00240 -0.02255 -0.01850
Cl8 0.00032 -0.00151 -0.00033
Cl9 0.00092 -0.00196 0.00006
Cl10 -0.00079 0.00013 0.00010
Cl11 -0.00091 0.00096 0.00009
Cl12 0.00064 -0.00100 -0.00084
Cl13 -0.00022 0.00119 0.00029
Cl14 0.00076 -0.00160 -0.00124
Cl15 0.00068 -0.00129 -0.00025
Cl16 -0.00040 0.00003 0.00104
Cl17 -0.00139 -0.00060 0.00114
Cl18 -0.00021 -0.00169 -0.00043
Cl19 -0.00005 -0.00011 -0.00022
Cl20 0.00059 0.00018 -0.00118
Cl21 -0.00244 -0.00892 0.01225
Cl22 -0.00196 0.00099 0.00089
Cl23 -0.00071 0.00057 0.00033
Cl24 0.00002 -0.00101 -0.00082
Cl25 -0.00088 -0.00006 0.00062
Cl26 0.00797 0.12459 0.00893
Cl27 0.00073 -0.00077 -0.00140
Cl28 -0.00091 0.00111 -0.00008
Cl29 -0.00076 -0.00083 0.00044
Cl30 -0.00001 -0.00127 -0.00156
Cl31 -0.00141 0.00105 0.00084
Cl32 0.00075 -0.00158 0.00063
Cl33 0.00006 -0.00055 -0.00026
Cl34 -0.00063 0.00159 0.00031
Cl35 -0.00099 0.00111 0.00026
Cl36 0.00189 -0.00096 -0.00110
Cl37 -0.00023 0.00091 0.00088
Cl38 0.00042 -0.00064 -0.00048
Cl39 -0.00971 -0.01419 0.00391
Cl40 0.00644 -0.00319 0.00473
Cl41 -0.00350 0.00336 0.00287
Cl42 -0.00082 0.00026 -0.00285
Bi1 -0.00043 0.00226 -0.00074
Bi2 -0.00189 -0.00203 -0.00160
Bi3 0.00602 0.00233 -0.00119
Bi4 0.00056 0.00051 -0.00017

Cl26 moved by 0.00010 0.00062 0.01499
Al1 0.00041 0.00075 -0.00104
Al2 -0.00032 0.00760 0.01354
Al3 0.00025 -0.00033 0.00217
Al4 -0.00042 0.00083 -0.00189
Al5 -0.00124 -0.00047 -0.00259
Al6 -0.00010 0.00002 0.00177
Al7 -0.00114 0.01047 0.04081
Al8 -0.00050 -0.00063 0.00030
Al9 0.00053 0.00236 0.00064
Al10 0.00024 -0.00140 -0.00469
Cl1 -0.00037 0.00073 0.00128
Cl2 0.00060 -0.00213 0.00062
Cl3 0.00055 -0.00131 0.00026
Cl4 -0.00054 0.00046 0.00070
Cl5 0.00104 0.00096 0.00008
Cl6 0.00458 -0.01013 0.01571
Cl7 -0.00126 0.02092 0.00475
Cl8 0.00026 -0.00146 0.00065
Cl9 0.00050 -0.00127 -0.00035
Cl10 -0.00031 0.00011 -0.00040
Cl11 -0.00036 0.00131 0.00028
Cl12 0.00062 -0.00086 -0.00031
Cl13 0.00006 0.00050 0.00117
Cl14 0.00068 -0.00112 -0.00169
Cl15 0.00069 -0.00104 0.00012
Cl16 -0.00033 0.00019 0.00153
Cl17 -0.00106 0.00017 -0.00037
Cl18 0.00020 -0.00112 -0.00080
Cl19 0.00002 0.00032 -0.00039
Cl20 0.00059 -0.00044 0.00020
Cl21 -0.00225 -0.01097 0.01054
Cl22 -0.00195 0.00087 0.00029
Cl23 -0.00077 0.00059 0.00067
Cl24 0.00029 -0.00074 -0.00007
Cl25 -0.00070 0.00220 0.00110
Cl26 0.00291 -0.01590 -0.10548
Cl27 0.00251 -0.00074 0.00001
Cl28 -0.00147 0.00148 0.00222
Cl29 -0.00104 0.00053 -0.00002
Cl30 0.00004 -0.00136 -0.00234
Cl31 -0.00137 0.00121 0.00108
Cl32 0.00083 -0.00183 0.00142
Cl33 0.00093 -0.00013 0.00058
Cl34 -0.00030 0.00119 0.00220
Cl35 -0.00104 0.00117 0.00063
Cl36 0.00173 -0.00088 -0.00032
Cl37 -0.00042 0.00125 0.00042
Cl38 0.00046 -0.00025 -0.00074
Cl39 -0.00266 -0.00618 -0.00044
Cl40 0.00422 -0.00371 0.00133
Cl41 -0.01165 0.00103 0.00847
Cl42 0.00970 0.00182 0.01261
Bi1 -0.00067 0.00127 -0.00256
Bi2 -0.00706 0.00029 -0.00358
Bi3 0.00517 0.00395 0.00000
Bi4 0.00065 -0.00014 -0.00006

Cl26 moved by -0.00010 -0.00062 -0.01499
Al1 0.00015 -0.00070 0.00318
Al2 -0.00013 -0.00777 -0.01489
Al3 -0.00054 -0.00018 -0.00208
Al4 0.00025 -0.00006 0.00256
Al5 -0.00131 -0.00004 0.00372
Al6 -0.00032 -0.00002 -0.00179
Al7 0.00165 -0.01180 -0.04646
Al8 0.00056 0.00129 0.00080
Al9 0.00060 -0.00250 -0.00099
Al10 0.00029 0.00060 0.00623
Cl1 -0.00047 0.00082 -0.00146
Cl2 0.00050 -0.00109 -0.00026
Cl3 0.00068 -0.00052 -0.00082
Cl4 -0.00105 0.00004 -0.00082
Cl5 -0.00177 -0.00035 0.00044
Cl6 -0.00165 0.00745 -0.01687
Cl7 0.00086 -0.02038 -0.00402
Cl8 0.00054 0.00030 -0.00172
Cl9 0.00081 -0.00102 0.00034
Cl10 -0.00039 0.00113 0.00192
Cl11 -0.00117 -0.00003 -0.00027
Cl12 0.00046 -0.00102 -0.00160
Cl13 -0.00049 0.00180 -0.00109
Cl14 0.00085 -0.00172 -0.00003
Cl15 0.00079 -0.00115 -0.00069
Cl16 -0.00041 0.00008 0.00016
Cl17 -0.00116 0.00170 0.00127
Cl18 0.00128 0.00012 0.00089
Cl19 -0.00004 0.00037 0.00001
Cl20 0.00067 0.00023 -0.00282
Cl21 0.00365 0.00903 -0.01150
Cl22 0.00013 0.00153 0.00216
Cl23 -0.00055 0.00103 -0.00021
Cl24 -0.00017 -0.00103 -0.00177
Cl25 -0.00075 0.00140 0.00069
Cl26 -0.00279 0.01569 0.11102
Cl27 -0.00002 -0.00206 -0.00154
Cl28 -0.00052 0.00084 -0.00152
Cl29 -0.00126 0.00089 0.00046
Cl30 0.00094 -0.00081 -0.00031
Cl31 -0.00124 0.00180 -0.00063
Cl32 0.00043 -0.00134 -0.00172
Cl33 -0.00074 -0.00155 -0.00104
Cl34 -0.00097 0.00025 -0.00120
Cl35 -0.00065 0.00127 -0.00030
Cl36 0.00186 -0.00105 -0.00173
Cl37 -0.00021 0.00046 0.00203
Cl38 0.00039 -0.00094 0.00048
Cl39 0.00384 0.00555 -0.00011
Cl40 -0.00592 0.00518 0.00046
Cl41 0.00950 0.00201 -0.00791
Cl42 -0.00828 -0.00332 -0.01375
Bi1 -0.00029 0.00114 0.00122
Bi2 0.00588 0.00008 0.00463
Bi3 -0.00321 -0.00426 0.00055
Bi4 0.00091 0.00265 -0.00130

Cl27 moved by 0.01500 0.00004 0.00003
Al1 0.00044 -0.00041 0.00183
Al2 -0.00204 -0.00085 -0.00134
Al3 0.00062 -0.00240 0.00327
Al4 0.00005 0.00026 0.00259
Al5 -0.00598 -0.00247 -0.00795
Al6 -0.00076 -0.00071 0.00015
Al7 0.00001 0.00005 -0.00138
Al8 0.00031 0.00061 0.00099
Al9 0.00035 0.00168 -0.00106
Al10 -0.00001 -0.00035 -0.00004
Cl1 0.00001 0.00058 0.00110
Cl2 0.00090 -0.00261 0.00062
Cl3 0.00076 -0.00083 -0.00053
Cl4 -0.00119 0.00026 -0.00046
Cl5 -0.00303 -0.00607 0.00151
Cl6 0.00151 0.00008 -0.00123
Cl7 -0.00002 0.00049 0.00066
Cl8 0.00035 -0.00044 -0.00082
Cl9 0.00073 -0.00066 -0.00053
Cl10 -0.00005 0.00055 0.00108
Cl11 -0.00078 0.00040 0.00011
Cl12 0.00034 -0.00090 -0.00130
Cl13 -0.00145 0.00611 -0.00347
Cl14 -0.00117 0.00286 -0.00423
Cl15 0.00283 0.00040 -0.00020
Cl16 -0.00037 0.00062 0.00085
Cl17 -0.00093 0.00096 0.00061
Cl18 0.00135 -0.00073 0.00024
Cl19 0.00003 0.00046 -0.00043
Cl20 0.00142 -0.00007 -0.00129
Cl21 0.00056 -0.00124 -0.00022
Cl22 -0.00140 0.00149 0.00050
Cl23 -0.00060 0.00124 -0.00038
Cl24 -0.00011 -0.00117 -0.00176
Cl25 0.00120 -0.00190 0.00198
Cl26 0.00066 -0.00046 0.00137
Cl27 -0.06319 0.00853 -0.00247
Cl28 0.01948 -0.00131 0.00897
Cl29 -0.00062 0.00142 -0.00023
Cl30 -0.00055 -0.00081 -0.00203
Cl31 -0.00135 0.00177 -0.00001
Cl32 0.00072 -0.00158 -0.00082
Cl33 0.00001 -0.00113 -0.00012
Cl34 -0.00036 0.00066 0.00057
Cl35 0.00680 0.00103 -0.00164
Cl36 0.00154 -0.00075 0.00337
Cl37 -0.00112 0.00130 -0.00419
Cl38 0.00046 -0.00062 -0.00016
Cl39 0.00099 -0.00057 -0.00010
Cl40 -0.00014 0.00127 0.00245
Cl41 -0.00135 0.00141 0.00045
Cl42 0.00117 -0.00075 -0.00026
Bi1 -0.00549 0.00598 0.00219
Bi2 0.00978 -0.01491 0.00426
Bi3 0.00184 -0.00016 0.00075
Bi4 0.03682 0.00439 -0.00187

Cl27 moved by -0.01500 -0.00004 -0.00003
Al1 0.00009 0.00043 0.00033
Al2 0.00151 0.00088 -0.00005
Al3 -0.00088 0.00187 -0.00315
Al4 -0.00022 0.00050 -0.00181
Al5 0.00345 0.00194 0.00896
Al6 0.00035 0.00071 -0.00015
Al7 0.00019 -0.00026 0.00088
Al8 -0.00024 0.00005 0.00013
Al9 0.00076 -0.00180 0.00071
Al10 0.00056 -0.00044 0.00154
Cl1 -0.00086 0.00096 -0.00126
Cl2 0.00020 -0.00059 -0.00026
Cl3 0.00050 -0.00100 -0.00004
Cl4 -0.00041 0.00023 0.00032
Cl5 0.00232 0.00655 -0.00097
Cl6 0.00144 -0.00259 -0.00029
Cl7 -0.00038 0.00027 0.00001
Cl8 0.00045 -0.00072 -0.00025
Cl9 0.00058 -0.00163 0.00051
Cl10 -0.00065 0.00069 0.00043
Cl11 -0.00075 0.00089 -0.00010
Cl12 0.00074 -0.00098 -0.00063
Cl13 0.00094 -0.00359 0.00339
Cl14 0.00266 -0.00564 0.00246
Cl15 -0.00136 -0.00257 -0.00037
Cl16 -0.00035 -0.00036 0.00083
Cl17 -0.00127 0.00090 0.00029
Cl18 0.00011 -0.00028 -0.00015
Cl19 -0.00005 0.00024 0.00004
Cl20 -0.00017 -0.00014 -0.00132
Cl21 0.00082 -0.00093 -0.00050
Cl22 -0.00043 0.00092 0.00194
Cl23 -0.00071 0.00040 0.00082
Cl24 0.00025 -0.00059 -0.00006
Cl25 -0.00268 0.00559 -0.00022
Cl26 -0.00029 -0.00127 -0.00113
Cl27 0.06260 -0.01150 0.00090
Cl28 -0.02098 0.00355 -0.00815
Cl29 -0.00167 0.00001 0.00066
Cl30 0.00152 -0.00137 -0.00062
Cl31 -0.00125 0.00125 0.00046
Cl32 0.00053 -0.00159 0.00049
Cl33 0.00019 -0.00055 -0.00033
Cl34 -0.00090 0.00079 0.00043
Cl35 -0.00855 0.00143 0.00212
Cl36 0.00203 -0.00118 -0.00535
Cl37 0.00047 0.00040 0.00655
Cl38 0.00039 -0.00056 -0.00011
Cl39 0.00013 -0.00017 -0.00040
Cl40 -0.00145 0.00017 -0.00051
Cl41 -0.00100 0.00164 0.00022
Cl42 0.00049 -0.00069 -0.00065
Bi1 0.00448 -0.00364 -0.00358
Bi2 -0.01101 0.01519 -0.00323
Bi3 0.00013 -0.00014 -0.00019
Bi4 -0.03236 -0.00167 0.00044

Cl27 moved by 0.00368 0.01454 -0.00003
Al1 -0.00165 -0.00185 -0.00125
Al2 -0.00379 -0.00066 -0.00322
Al3 -0.00102 -0.00196 0.00205
Al4 -0.00115 0.00065 0.00928
Al5 -0.00211 -0.00094 -0.00373
Al6 -0.00016 -0.00099 0.00034
Al7 0.00000 0.00070 -0.00078
Al8 0.00074 0.00061 0.00199
Al9 0.00008 -0.00237 0.00040
Al10 0.00042 0.00022 0.00020
Cl1 -0.00041 0.00003 0.00070
Cl2 0.00031 -0.00012 -0.00028
Cl3 0.00223 0.00063 -0.00072
Cl4 -0.00180 0.00004 -0.00162
Cl5 -0.00719 -0.00450 0.00091
Cl6 0.00629 -0.00186 0.00147
Cl7 0.00023 0.00015 0.00094
Cl8 0.00071 -0.00032 -0.00085
Cl9 0.00081 -0.00045 -0.00030
Cl10 -0.00043 0.00091 0.00057
Cl11 -0.00107 0.00044 -0.00005
Cl12 0.00033 -0.00082 -0.00172
Cl13 -0.00603 0.01920 -0.01310
Cl14 0.00114 -0.00095 -0.00133
Cl15 -0.00004 -0.00021 0.00015
Cl16 -0.00003 0.00533 0.00643
Cl17 -0.00017 0.00187 0.00048
Cl18 0.00039 -0.00003 0.00002
Cl19 -0.00007 0.00068 -0.00066
Cl20 0.00078 -0.00035 -0.00083
Cl21 0.00050 -0.00143 -0.00023
Cl22 -0.00096 0.00134 0.00055
Cl23 0.00081 0.00246 -0.00131
Cl24 0.00026 -0.00021 0.00023
Cl25 -0.00270 0.00537 -0.00001
Cl26 0.00073 -0.00149 0.00111
Cl27 -0.00446 -0.06119 0.01001
Cl28 0.01010 0.00010 0.00476
Cl29 -0.00094 0.00131 -0.00015
Cl30 0.00055 -0.00067 -0.00366
Cl31 -0.00111 0.00168 0.00010
Cl32 0.00016 -0.00315 -0.00388
Cl33 -0.00029 -0.00128 -0.00024
Cl34 -0.00045 0.00058 0.00058
Cl35 0.00027 0.00128 0.00045
Cl36 0.00190 -0.00068 0.00064
Cl37 -0.00072 0.00082 -0.00211
Cl38 0.00038 -0.00044 -0.00024
Cl39 0.00104 0.00004 0.00001
Cl40 0.00168 0.00144 0.00632
Cl41 -0.00136 0.00097 0.00051
Cl42 0.00098 -0.00088 -0.00043
Bi1 0.00378 -0.00328 -0.00366
Bi2 0.00425 0.03219 -0.00410
Bi3 0.00172 0.00065 0.00169
Bi4 -0.00347 0.01143 -0.00245

Cl27 moved by -0.00368 -0.01454 0.00003
Al1 0.00224 0.00192 0.00335
Al2 0.00335 0.00067 0.00185
Al3 0.00074 0.00149 -0.00197
Al4 0.00099 0.00008 -0.00875
Al5 -0.00043 0.00047 0.00494
Al6 -0.00025 0.00101 -0.00035
Al7 0.00022 -0.00092 0.00027
Al8 -0.00069 0.00003 -0.00091
Al9 0.00104 0.00229 -0.00076
Al10 0.00012 -0.00103 0.00133
Cl1 -0.00044 0.00153 -0.00090
Cl2 0.00079 -0.00311 0.00065
Cl3 -0.00101 -0.00246 0.00018
Cl4 0.00023 0.00046 0.00152
Cl5 0.00652 0.00513 -0.00040
Cl6 -0.00344 -0.00055 -0.00303
Cl7 -0.00064 0.00063 -0.00027
Cl8 0.00009 -0.00085 -0.00021
Cl9 0.00050 -0.00186 0.00030
Cl10 -0.00027 0.00033 0.00095
Cl11 -0.00046 0.00086 0.00005
Cl12 0.00076 -0.00106 -0.00018
Cl13 0.00571 -0.01727 0.01343
Cl14 0.00046 -0.00194 -0.00037
Cl15 0.00150 -0.00201 -0.00073
Cl16 -0.00070 -0.00492 -0.00460
Cl17 -0.00206 -0.00002 0.00043
Cl18 0.00108 -0.00099 0.00006
Cl19 0.00006 0.00001 0.00029
Cl20 0.00048 0.00014 -0.00180
Cl21 0.00088 -0.00074 -0.00049
Cl22 -0.00086 0.00106 0.00191
Cl23 -0.00214 -0.00086 0.00180
Cl24 -0.00015 -0.00156 -0.00207
Cl25 0.00120 -0.00177 0.00178
Cl26 -0.00036 -0.00021 -0.00084
Cl27 0.00667 0.06132 -0.01235
Cl28 -0.01221 0.00223 -0.00418
Cl29 -0.00135 0.00009 0.00059
Cl30 0.00044 -0.00151 0.00098
Cl31 -0.00150 0.00133 0.00035
Cl32 0.00111 0.00003 0.00365
Cl33 0.00050 -0.00038 -0.00022
Cl34 -0.00083 0.00087 0.00042
Cl35 -0.00194 0.00113 -0.00014
Cl36 0.00169 -0.00125 -0.00273
Cl37 0.00008 0.00088 0.00459
Cl38 0.00047 -0.00074 -0.00002
Cl39 0.00008 -0.00077 -0.00051
Cl40 -0.00335 -0.00004 -0.00452
Cl41 -0.00099 0.00209 0.00016
Cl42 0.00068 -0.00056 -0.00047
Bi1 -0.00470 0.00578 0.00233
Bi2 -0.00543 -0.03462 0.00569
Bi3 0.00025 -0.00093 -0.00116
Bi4 0.00524 -0.00890 0.00108

Cl27 moved by 0.00010 0.00062 0.01499
Al1 0.00044 0.00022 0.00014
Al2 -0.00025 -0.00051 -0.00047
Al3 0.00046 0.00028 -0.00048
Al4 -0.00019 0.00078 -0.00062
Al5 -0.00012 0.00011 0.00156
Al6 -0.00010 0.00023 -0.00024
Al7 0.00005 -0.00032 -0.00105
Al8 -0.00015 0.00029 0.00005
Al9 0.00060 0.00010 0.00016
Al10 0.00029 -0.00032 0.00033
Cl1 -0.00052 0.00062 -0.00007
Cl2 0.00048 -0.00130 -0.00024
Cl3 0.00046 -0.00093 -0.00003
Cl4 -0.00058 0.00023 0.00021
Cl5 0.00023 0.00108 -0.00045
Cl6 0.00088 -0.00073 -0.00102
Cl7 -0.00034 0.00053 0.00035
Cl8 0.00037 -0.00070 -0.00013
Cl9 0.00050 -0.00128 0.00009
Cl10 -0.00035 0.00062 0.00079
Cl11 -0.00075 0.00068 0.00007
Cl12 0.00068 -0.00096 -0.00057
Cl13 0.00042 -0.00057 0.00158
Cl14 0.00045 -0.00113 -0.00081
Cl15 0.00042 -0.00111 -0.00031
Cl16 -0.00020 0.00283 0.00247
Cl17 -0.00104 0.00096 0.00039
Cl18 0.00073 -0.00061 -0.00001
Cl19 -0.00001 0.00028 0.00003
Cl20 0.00037 -0.00017 -0.00090
Cl21 0.00071 -0.00112 -0.00029
Cl22 -0.00095 0.00130 0.00143
Cl23 -0.00072 0.00065 0.00049
Cl24 0.00003 -0.00086 -0.00080
Cl25 0.00009 0.00063 0.00091
Cl26 0.00063 -0.00035 0.00091
Cl27 -0.00025 0.00772 -0.01416
Cl28 -0.00252 0.00128 -0.00019
Cl29 -0.00126 0.00049 0.00032
Cl30 0.00020 -0.00190 0.00119
Cl31 -0.00134 0.00137 0.00072
Cl32 0.00029 -0.00353 -0.00161
Cl33 0.00013 -0.00077 -0.00017
Cl34 -0.00061 0.00078 0.00070
Cl35 -0.00487 0.00168 0.00217
Cl36 0.00221 -0.00109 -0.00379
Cl37 -0.00161 0.00023 0.00005
Cl38 0.00043 -0.00062 0.00001
Cl39 0.00062 -0.00028 -0.00034
Cl40 -0.00113 0.00164 -0.00167
Cl41 -0.00113 0.00151 0.00038
Cl42 0.00090 -0.00066 -0.00014
Bi1 0.00018 0.00046 0.00073
Bi2 -0.00045 -0.00834 0.00843
Bi3 0.00080 -0.00023 -0.00153
Bi4 0.00638 0.00085 0.00540

Cl27 moved by -0.00010 -0.00062 -0.01499
Al1 0.00011 -0.00019 0.00201
Al2 -0.00022 0.00054 -0.00094
Al3 -0.00076 -0.00079 0.00057
Al4 0.00002 0.00001 0.00133
Al5 -0.00242 -0.00061 -0.00037
Al6 -0.00032 -0.00021 0.00023
Al7 0.00016 0.00011 0.00056
Al8 0.00020 0.00036 0.00106
Al9 0.00053 -0.00021 -0.00052
Al10 0.00025 -0.00048 0.00119
Cl1 -0.00033 0.00093 -0.00012
Cl2 0.00062 -0.00192 0.00062
Cl3 0.00077 -0.00090 -0.00053
Cl4 -0.00101 0.00026 -0.00034
Cl5 -0.00097 -0.00046 0.00097
Cl6 0.00206 -0.00168 -0.00050
Cl7 -0.00007 0.00024 0.00031
Cl8 0.00044 -0.00046 -0.00094
Cl9 0.00082 -0.00102 -0.00010
Cl10 -0.00036 0.00062 0.00073
Cl11 -0.00078 0.00061 -0.00007
Cl12 0.00040 -0.00093 -0.00134
Cl13 -0.00087 0.00295 -0.00155
Cl14 0.00109 -0.00173 -0.00088
Cl15 0.00105 -0.00108 -0.00027
Cl16 -0.00052 -0.00250 -0.00077
Cl17 -0.00118 0.00090 0.00051
Cl18 0.00074 -0.00040 0.00010
Cl19 0.00000 0.00041 -0.00041
Cl20 0.00089 -0.00004 -0.00171
Cl21 0.00067 -0.00105 -0.00044
Cl22 -0.00087 0.00110 0.00101
Cl23 -0.00059 0.00098 -0.00004
Cl24 0.00009 -0.00090 -0.00104
Cl25 -0.00154 0.00298 0.00090
Cl26 -0.00027 -0.00138 -0.00066
Cl27 0.00314 -0.01083 0.01283
Cl28 0.00047 0.00104 0.00079
Cl29 -0.00104 0.00093 0.00012
Cl30 0.00080 -0.00023 -0.00393
Cl31 -0.00127 0.00164 -0.00028
Cl32 0.00097 0.00029 0.00134
Cl33 0.00008 -0.00090 -0.00028
Cl34 -0.00066 0.00067 0.00029
Cl35 0.00307 0.00076 -0.00178
Cl36 0.00142 -0.00084 0.00174
Cl37 0.00103 0.00149 0.00240
Cl38 0.00042 -0.00057 -0.00028
Cl39 0.00050 -0.00046 -0.00015
Cl40 -0.00051 -0.00025 0.00355
Cl41 -0.00122 0.00155 0.00029
Cl42 0.00077 -0.00079 -0.00078
Bi1 -0.00113 0.00196 -0.00210
Bi2 -0.00070 0.00890 -0.00756
Bi3 0.00118 -0.00006 0.00210
Bi4 -0.00514 0.00165 -0.00685

Cl28 moved by 0.01500 0.00004 0.00003
Al1 -0.00049 0.00022 0.00124
Al2 -0.00111 0.00017 0.00006
Al3 0.00039 0.00015 -0.00237
Al4 0.00001 0.00016 0.00126
Al5 0.01227 -0.00429 -0.01805
Al6 0.00045 0.00004 -0.00035
Al7 -0.00005 -0.00023 -0.00057
Al8 0.00052 0.00031 0.00027
Al9 0.00114 -0.00090 0.00061
Al10 0.00074 -0.00074 -0.00126
Cl1 -0.00140 0.00031 0.00268
Cl2 0.00036 -0.00052 -0.00050
Cl3 0.00096 -0.00091 -0.00039
Cl4 -0.00112 0.00028 -0.00010
Cl5 0.00362 0.00480 0.00000
Cl6 0.00906 -0.00696 -0.00107
Cl7 -0.00009 0.00027 0.00049
Cl8 0.00048 -0.00069 -0.00030
Cl9 0.00033 -0.00137 0.00041
Cl10 -0.00062 0.00067 0.00057
Cl11 -0.00110 0.00037 0.00041
Cl12 0.00043 -0.00089 -0.00100
Cl13 -0.00049 0.00270 -0.00126
Cl14 -0.00139 -0.00496 0.00207
Cl15 -0.00057 0.00292 0.00167
Cl16 0.00108 0.00004 0.00066
Cl17 -0.00071 0.00104 0.00024
Cl18 0.00017 -0.00054 0.00002
Cl19 -0.00013 0.00035 -0.00006
Cl20 -0.00002 -0.00001 -0.00095
Cl21 0.00090 -0.00097 -0.00034
Cl22 -0.00079 0.00120 0.00162
Cl23 -0.00064 0.00082 0.00013
Cl24 0.00070 -0.00070 -0.00068
Cl25 0.00004 0.00348 -0.00003
Cl26 0.00048 -0.00100 -0.00035
Cl27 0.02126 0.00494 -0.00265
Cl28 -0.10950 0.01742 0.00668
Cl29 -0.00172 0.00063 0.00058
Cl30 0.00090 -0.00099 -0.00062
Cl31 -0.00084 0.00143 0.00049
Cl32 0.00056 -0.00143 -0.00073
Cl33 -0.00040 -0.00075 0.00001
Cl34 -0.00054 0.00084 0.00103
Cl35 0.01558 0.00547 0.01411
Cl36 0.00717 -0.00371 -0.01050
Cl37 -0.00224 0.00101 0.00380
Cl38 0.00032 -0.00058 0.00000
Cl39 0.00065 -0.00047 -0.00016
Cl40 0.00018 0.00092 0.00115
Cl41 -0.00086 0.00159 0.00036
Cl42 0.00074 -0.00067 -0.00015
Bi1 -0.00642 -0.00380 0.00079
Bi2 -0.00530 -0.00775 0.00244
Bi3 0.00039 -0.00030 -0.00074
Bi4 0.05665 -0.00838 -0.00064

Cl28 moved by -0.01500 -0.00004 -0.00003
Al1 0.00105 -0.00018 0.00090
Al2 0.00065 -0.00014 -0.00144
Al3 -0.00068 -0.00065 0.00249
Al4 -0.00019 0.00062 -0.00061
Al5 -0.01460 0.00388 0.01939
Al6 -0.00087 -0.00003 0.00035
Al7 0.00027 0.00002 0.00010
Al8 -0.00048 0.00033 0.00085
Al9 -0.00001 0.00078 -0.00098
Al10 -0.00020 -0.00005 0.00287
Cl1 0.00054 0.00128 -0.00304
Cl2 0.00074 -0.00271 0.00088
Cl3 0.00027 -0.00093 -0.00017
Cl4 -0.00046 0.00022 -0.00002
Cl5 -0.00444 -0.00429 0.00051
Cl6 -0.00605 0.00437 -0.00049
Cl7 -0.00031 0.00050 0.00017
Cl8 0.00032 -0.00047 -0.00077
Cl9 0.00098 -0.00093 -0.00043
Cl10 -0.00009 0.00057 0.00094
Cl11 -0.00042 0.00094 -0.00042
Cl12 0.00066 -0.00099 -0.00091
Cl13 0.00007 -0.00042 0.00137
Cl14 0.00295 0.00217 -0.00382
Cl15 0.00196 -0.00530 -0.00233
Cl16 -0.00183 0.00023 0.00104
Cl17 -0.00151 0.00081 0.00066
Cl18 0.00130 -0.00047 0.00007
Cl19 0.00012 0.00035 -0.00033
Cl20 0.00127 -0.00021 -0.00169
Cl21 0.00047 -0.00120 -0.00038
Cl22 -0.00104 0.00120 0.00083
Cl23 -0.00068 0.00080 0.00034
Cl24 -0.00059 -0.00107 -0.00115
Cl25 -0.00147 0.00016 0.00183
Cl26 -0.00009 -0.00071 0.00059
Cl27 -0.01921 -0.00785 0.00114
Cl28 0.11168 -0.01558 -0.00580
Cl29 -0.00057 0.00079 -0.00014
Cl30 0.00008 -0.00119 -0.00205
Cl31 -0.00177 0.00159 -0.00005
Cl32 0.00071 -0.00174 0.00045
Cl33 0.00061 -0.00092 -0.00047
Cl34 -0.00074 0.00060 -0.00004
Cl35 -0.01706 -0.00299 -0.01339
Cl36 -0.00365 0.00183 0.00868
Cl37 0.00163 0.00069 -0.00136
Cl38 0.00054 -0.00060 -0.00027
Cl39 0.00047 -0.00027 -0.00033
Cl40 -0.00182 0.00051 0.00073
Cl41 -0.00149 0.00147 0.00030
Cl42 0.00092 -0.00078 -0.00077
Bi1 0.00555 0.00617 -0.00221
Bi2 0.00413 0.00822 -0.00148
Bi3 0.00159 0.00001 0.00131
Bi4 -0.05922 0.01156 -0.00143

Cl28 moved by 0.00368 0.01454 -0.00003
Al1 -0.00004 -0.00015 0.00074
Al2 -0.00054 -0.00020 -0.00093
Al3 -0.00022 0.00016 -0.00033
Al4 0.00010 -0.00012 0.00057
Al5 0.00134 0.00977 0.00582
Al6 -0.00004 0.00003 -0.00009
Al7 0.00009 0.00002 -0.00039
Al8 -0.00028 0.00005 0.00023
Al9 0.00067 -0.00091 0.00044
Al10 0.00020 0.00088 0.00224
Cl1 -0.00064 0.00206 -0.00746
Cl2 0.00058 -0.00123 -0.00031
Cl3 0.00071 -0.00069 -0.00031
Cl4 -0.00086 0.00042 0.00021
Cl5 0.00597 0.00131 0.00047
Cl6 -0.00207 0.00308 -0.00023
Cl7 -0.00018 0.00042 0.00041
Cl8 0.00043 -0.00063 -0.00027
Cl9 0.00063 -0.00120 0.00012
Cl10 -0.00043 0.00072 0.00065
Cl11 -0.00053 0.00109 -0.00042
Cl12 0.00050 -0.00085 -0.00089
Cl13 -0.00025 0.00174 -0.00044
Cl14 -0.00075 -0.00302 -0.00003
Cl15 0.00339 0.01492 0.01141
Cl16 0.00061 0.00031 0.00109
Cl17 -0.00090 0.00123 0.00034
Cl18 0.00054 -0.00055 -0.00003
Cl19 0.00000 0.00042 -0.00010
Cl20 0.00046 -0.00095 -0.00096
Cl21 0.00068 -0.00118 -0.00033
Cl22 -0.00085 0.00119 0.00138
Cl23 -0.00076 0.00095 0.00017
Cl24 0.00061 -0.00084 -0.00079
Cl25 0.00016 0.00335 -0.00016
Cl26 0.00016 -0.00083 0.00032
Cl27 0.00387 -0.00029 -0.00110
Cl28 -0.01225 -0.03297 -0.01605
Cl29 -0.00124 0.00060 0.00037
Cl30 0.00063 -0.00113 -0.00119
Cl31 -0.00122 0.00143 0.00050
Cl32 0.00055 -0.00151 -0.00056
Cl33 0.00030 -0.00081 -0.00030
Cl34 -0.00084 0.00062 0.00033
Cl35 0.00422 0.00041 0.00468
Cl36 0.00073 -0.00334 -0.00198
Cl37 0.00000 0.00060 0.00151
Cl38 0.00043 -0.00051 -0.00013
Cl39 0.00060 0.00007 -0.00019
Cl40 -0.00063 0.00075 0.00104
Cl41 -0.00122 0.00141 0.00037
Cl42 0.00084 -0.00078 -0.00035
Bi1 -0.00530 -0.00010 0.00055
Bi2 -0.00259 -0.00072 0.00150
Bi3 0.00088 0.00008 -0.00025
Bi4 0.00371 0.00543 -0.00093

Cl28 moved by -0.00368 -0.01454 0.00003
Al1 0.00059 0.00020 0.00141
Al2 0.00006 0.00024 -0.00046
Al3 -0.00006 -0.00066 0.00043
Al4 -0.00027 0.00088 0.00010
Al5 -0.00383 -0.01039 -0.00473
Al6 -0.00038 -0.00002 0.00008
Al7 0.00013 -0.00023 -0.00009
Al8 0.00033 0.00060 0.00088
Al9 0.00045 0.00082 -0.00081
Al10 0.00035 -0.00168 -0.00070
Cl1 -0.00021 -0.00051 0.00734
Cl2 0.00052 -0.00200 0.00068
Cl3 0.00052 -0.00115 -0.00025
Cl4 -0.00072 0.00008 -0.00033
Cl5 -0.00692 -0.00078 0.00004
Cl6 0.00510 -0.00557 -0.00131
Cl7 -0.00023 0.00035 0.00026
Cl8 0.00037 -0.00053 -0.00080
Cl9 0.00068 -0.00110 -0.00013
Cl10 -0.00028 0.00052 0.00087
Cl11 -0.00100 0.00021 0.00042
Cl12 0.00058 -0.00103 -0.00103
Cl13 -0.00018 0.00057 0.00052
Cl14 0.00225 0.00018 -0.00169
Cl15 -0.00191 -0.01672 -0.01163
Cl16 -0.00135 -0.00004 0.00060
Cl17 -0.00131 0.00062 0.00056
Cl18 0.00093 -0.00047 0.00011
Cl19 -0.00001 0.00027 -0.00028
Cl20 0.00080 0.00074 -0.00167
Cl21 0.00069 -0.00099 -0.00040
Cl22 -0.00097 0.00121 0.00106
Cl23 -0.00056 0.00067 0.00030
Cl24 -0.00048 -0.00094 -0.00105
Cl25 -0.00156 0.00029 0.00193
Cl26 0.00022 -0.00089 -0.00006
Cl27 -0.00129 -0.00247 -0.00047
Cl28 0.00976 0.03520 0.01648
Cl29 -0.00106 0.00082 0.00007
Cl30 0.00035 -0.00105 -0.00147
Cl31 -0.00139 0.00158 -0.00006
Cl32 0.00072 -0.00165 0.00028
Cl33 -0.00010 -0.00086 -0.00016
Cl34 -0.00043 0.00082 0.00066
Cl35 -0.00593 0.00198 -0.00433
Cl36 0.00295 0.00139 -0.00011
Cl37 -0.00066 0.00112 0.00095
Cl38 0.00042 -0.00067 -0.00013
Cl39 0.00052 -0.00083 -0.00032
Cl40 -0.00100 0.00068 0.00084
Cl41 -0.00113 0.00165 0.00029
Cl42 0.00082 -0.00067 -0.00056
Bi1 0.00432 0.00254 -0.00190
Bi2 0.00149 0.00102 -0.00050
Bi3 0.00109 -0.00038 0.00082
Bi4 -0.00179 -0.00297 -0.00051

Cl28 moved by 0.00010 0.00062 0.01499
Al1 0.00019 -0.00046 0.00083
Al2 0.00032 -0.00084 -0.00131
Al3 -0.00083 0.00124 -0.00273
Al4 0.00015 -0.00013 0.00120
Al5 -0.00483 0.00594 0.04176
Al6 0.00003 0.00108 -0.00126
Al7 -0.00017 -0.00026 -0.00289
Al8 0.00085 0.00110 -0.00074
Al9 0.00040 -0.00053 0.00095
Al10 0.00030 -0.00125 -0.00446
Cl1 -0.00031 -0.00432 0.01301
Cl2 0.00045 -0.00057 -0.00127
Cl3 0.00080 -0.00080 -0.00033
Cl4 -0.00121 0.00031 0.00013
Cl5 0.00099 0.00170 -0.00035
Cl6 0.00120 -0.00055 -0.00154
Cl7 -0.00024 0.00050 0.00105
Cl8 0.00038 -0.00070 0.00010
Cl9 0.00060 -0.00150 0.00040
Cl10 -0.00034 0.00078 0.00117
Cl11 -0.00130 -0.00023 0.00120
Cl12 0.00044 -0.00084 -0.00071
Cl13 -0.00043 0.00222 -0.00123
Cl14 0.00115 -0.00261 0.00050
Cl15 0.00375 0.01313 0.00520
Cl16 0.00056 0.00021 0.00074
Cl17 -0.00112 0.00101 0.00039
Cl18 0.00058 -0.00055 0.00009
Cl19 -0.00013 0.00006 0.00052
Cl20 0.00038 0.00004 0.00020
Cl21 0.00077 -0.00112 -0.00007
Cl22 -0.00063 0.00127 0.00216
Cl23 -0.00072 0.00107 0.00003
Cl24 0.00050 -0.00094 -0.00126
Cl25 -0.00125 0.00071 -0.00016
Cl26 -0.00032 -0.00031 0.00197
Cl27 0.00990 0.00109 -0.00144
Cl28 0.00531 -0.01950 -0.08798
Cl29 -0.00136 0.00008 0.00054
Cl30 0.00120 -0.00100 -0.00015
Cl31 -0.00149 0.00189 0.00174
Cl32 0.00054 -0.00170 -0.00117
Cl33 -0.00049 -0.00108 0.00028
Cl34 -0.00011 0.00094 0.00166
Cl35 0.01377 0.00465 0.00840
Cl36 -0.01544 0.00253 0.00453
Cl37 0.00235 -0.00038 0.00191
Cl38 0.00030 -0.00078 0.00052
Cl39 0.00046 0.00058 -0.00034
Cl40 -0.00076 0.00071 0.00079
Cl41 -0.00124 0.00137 0.00076
Cl42 0.00106 -0.00063 0.00051
Bi1 -0.00449 -0.00126 0.00467
Bi2 -0.00142 -0.00298 0.00332
Bi3 0.00049 -0.00002 -0.00266
Bi4 -0.00954 0.00163 0.01084

Cl28 moved by -0.00010 -0.00062 -0.01499
Al1 0.00037 0.00050 0.00132
Al2 -0.00081 0.00087 -0.00010
Al3 0.00056 -0.00178 0.00282
Al4 -0.00032 0.00089 -0.00052
Al5 0.00224 -0.00540 -0.03568
Al6 -0.00045 -0.00107 0.00125
Al7 0.00039 0.00005 0.00239
Al8 -0.00079 -0.00044 0.00185
Al9 0.00073 0.00045 -0.00132
Al10 0.00025 0.00042 0.00596
Cl1 -0.00054 0.00568 -0.01291
Cl2 0.00066 -0.00266 0.00164
Cl3 0.00043 -0.00103 -0.00023
Cl4 -0.00039 0.00019 -0.00025
Cl5 -0.00170 -0.00106 0.00087
Cl6 0.00170 -0.00182 0.00001
Cl7 -0.00017 0.00026 -0.00039
Cl8 0.00042 -0.00046 -0.00117
Cl9 0.00071 -0.00080 -0.00041
Cl10 -0.00036 0.00045 0.00035
Cl11 -0.00024 0.00151 -0.00118
Cl12 0.00065 -0.00104 -0.00121
Cl13 0.00000 0.00010 0.00130
Cl14 0.00034 -0.00026 -0.00218
Cl15 -0.00226 -0.01511 -0.00575
Cl16 -0.00129 0.00006 0.00095
Cl17 -0.00110 0.00084 0.00052
Cl18 0.00088 -0.00046 0.00000
Cl19 0.00012 0.00063 -0.00091
Cl20 0.00088 -0.00024 -0.00283
Cl21 0.00061 -0.00105 -0.00065
Cl22 -0.00120 0.00114 0.00029
Cl23 -0.00060 0.00055 0.00043
Cl24 -0.00038 -0.00083 -0.00058
Cl25 -0.00019 0.00288 0.00197
Cl26 0.00073 -0.00142 -0.00175
Cl27 -0.00728 -0.00385 -0.00013
Cl28 -0.00747 0.02067 0.08329
Cl29 -0.00094 0.00134 -0.00011
Cl30 -0.00022 -0.00117 -0.00251
Cl31 -0.00112 0.00113 -0.00129
Cl32 0.00072 -0.00147 0.00087
Cl33 0.00069 -0.00059 -0.00073
Cl34 -0.00116 0.00051 -0.00066
Cl35 -0.01518 -0.00218 -0.00792
Cl36 0.01875 -0.00440 -0.00641
Cl37 -0.00312 0.00211 0.00047
Cl38 0.00054 -0.00041 -0.00078
Cl39 0.00067 -0.00135 -0.00016
Cl40 -0.00087 0.00071 0.00109
Cl41 -0.00111 0.00169 -0.00009
Cl42 0.00061 -0.00082 -0.00142
Bi1 0.00353 0.00369 -0.00600
Bi2 0.00027 0.00326 -0.00229
Bi3 0.00148 -0.00028 0.00321
Bi4 0.01131 0.00084 -0.01232

Cl29 moved by 0.01500 0.00004 0.00003
Al1 -0.00024 0.00044 0.00083
Al2 -0.00137 -0.00001 -0.00097
Al3 0.05868 -0.00454 -0.00132
Al4 0.00026 0.00038 0.00045
Al5 -0.00058 -0.00019 0.00075
Al6 0.01480 -0.01499 0.00347
Al7 -0.00022 0.00072 -0.00031
Al8 0.00081 -0.00204 0.00103
Al9 -0.00100 -0.00213 -0.00464
Al10 0.00061 -0.00097 0.00114
Cl1 -0.00052 0.00091 -0.00024
Cl2 0.00065 -0.00156 0.00061
Cl3 0.00074 -0.00096 -0.00026
Cl4 -0.00122 0.00053 -0.00062
Cl5 0.00000 0.00160 -0.00006
Cl6 0.00185 -0.00111 -0.00053
Cl7 0.00003 0.00043 0.00017
Cl8 0.00045 -0.00087 -0.00024
Cl9 0.01499 -0.02193 0.00533
Cl10 0.01264 0.01300 0.00118
Cl11 -0.00079 0.00112 -0.00011
Cl12 -0.00001 -0.00067 -0.00091
Cl13 -0.00021 0.00123 -0.00014
Cl14 0.00890 -0.00211 -0.01222
Cl15 0.00040 -0.00131 -0.00023
Cl16 0.00012 0.00005 0.00071
Cl17 -0.00009 0.00137 0.00089
Cl18 -0.00098 0.00276 0.00243
Cl19 -0.00136 0.00370 -0.00298
Cl20 0.00053 -0.00004 -0.00136
Cl21 0.00851 -0.00334 -0.00474
Cl22 0.01417 0.00640 0.01307
Cl23 -0.00072 0.00065 0.00025
Cl24 0.00059 -0.00061 -0.00018
Cl25 0.00374 0.00283 0.00698
Cl26 0.00053 -0.00136 0.00027
Cl27 0.00175 -0.00133 -0.00089
Cl28 -0.00155 0.00121 0.00011
Cl29 -0.13536 0.01337 -0.00184
Cl30 0.00226 -0.00075 -0.00089
Cl31 -0.00108 0.00129 0.00068
Cl32 0.00059 -0.00154 -0.00029
Cl33 -0.00015 -0.00045 -0.00032
Cl34 -0.00059 0.00064 0.00041
Cl35 -0.00100 0.00085 0.00022
Cl36 0.00122 -0.00102 -0.00182
Cl37 0.00609 0.01009 -0.00333
Cl38 -0.00048 -0.00011 -0.00012
Cl39 0.00102 0.00034 0.00009
Cl40 -0.00044 0.00064 0.00079
Cl41 -0.00049 0.00159 0.00037
Cl42 0.00086 -0.00065 -0.00060
Bi1 -0.00086 0.00157 -0.00345
Bi2 -0.00125 -0.00012 0.00085
Bi3 -0.00662 -0.00103 -0.00049
Bi4 0.00135 -0.00191 0.00303

Cl29 moved by -0.01500 -0.00004 -0.00003
Al1 0.00079 -0.00041 0.00132
Al2 0.00090 0.00004 -0.00043
Al3 -0.06523 0.00385 0.00175
Al4 -0.00044 0.00039 0.00021
Al5 -0.00196 -0.00031 0.00039
Al6 -0.01513 0.01492 -0.00344
Al7 0.00044 -0.00092 -0.00019
Al8 -0.00076 0.00275 0.00007
Al9 0.00218 0.00202 0.00427
Al10 -0.00006 0.00017 0.00039
Cl1 -0.00033 0.00064 0.00006
Cl2 0.00045 -0.00166 -0.00025
Cl3 0.00050 -0.00087 -0.00030
Cl4 -0.00036 -0.00004 0.00051
Cl5 -0.00074 -0.00099 0.00058
Cl6 0.00107 -0.00130 -0.00101
Cl7 -0.00044 0.00034 0.00049
Cl8 0.00035 -0.00028 -0.00082
Cl9 -0.01388 0.02007 -0.00546
Cl10 -0.01311 -0.01146 0.00030
Cl11 -0.00075 0.00016 0.00012
Cl12 0.00110 -0.00122 -0.00100
Cl13 -0.00021 0.00108 0.00023
Cl14 -0.00750 -0.00068 0.01071
Cl15 0.00107 -0.00088 -0.00035
Cl16 -0.00086 0.00022 0.00098
Cl17 -0.00213 0.00048 0.00001
Cl18 0.00240 -0.00390 -0.00244
Cl19 0.00133 -0.00311 0.00271
Cl20 0.00073 -0.00017 -0.00126
Cl21 -0.00699 0.00107 0.00387
Cl22 -0.01621 -0.00411 -0.01089
Cl23 -0.00059 0.00098 0.00021
Cl24 -0.00047 -0.00115 -0.00165
Cl25 -0.00507 0.00081 -0.00501
Cl26 -0.00014 -0.00037 0.00001
Cl27 0.00070 -0.00148 -0.00066
Cl28 -0.00041 0.00110 0.00053
Cl29 0.13940 -0.01194 0.00206
Cl30 -0.00126 -0.00142 -0.00176
Cl31 -0.00153 0.00173 -0.00024
Cl32 0.00067 -0.00163 0.00000
Cl33 0.00035 -0.00122 -0.00013
Cl34 -0.00068 0.00080 0.00058
Cl35 -0.00069 0.00158 0.00012
Cl36 0.00236 -0.00091 -0.00023
Cl37 -0.00682 -0.00853 0.00583
Cl38 0.00133 -0.00109 -0.00014
Cl39 0.00009 -0.00108 -0.00058
Cl40 -0.00119 0.00079 0.00109
Cl41 -0.00186 0.00147 0.00030
Cl42 0.00080 -0.00079 -0.00031
Bi1 -0.00008 0.00084 0.00207
Bi2 0.00010 0.00048 0.00016
Bi3 0.00858 0.00072 0.00102
Bi4 0.00020 0.00443 -0.00441

Cl29 moved by 0.00368 0.01454 -0.00003
Al1 0.00016 0.00079 0.00107
Al2 -0.00083 -0.00150 -0.00100
Al3 0.00054 0.01306 -0.00250
Al4 0.00066 0.00057 0.00114
Al5 -0.00050 -0.00008 0.00121
Al6 0.00005 0.05342 -0.01210
Al7 0.00062 -0.00176 -0.00026
Al8 -0.00003 -0.00360 0.00209
Al9 -0.00362 0.00031 -0.00375
Al10 0.00003 -0.00170 0.00015
Cl1 -0.00048 0.00113 -0.00040
Cl2 0.00108 -0.00220 0.00107
Cl3 0.00054 -0.00101 -0.00031
Cl4 -0.00119 0.00074 -0.00112
Cl5 0.00002 0.00159 -0.00023
Cl6 0.00166 -0.00099 -0.00053
Cl7 -0.00014 0.00147 0.00024
Cl8 0.00042 -0.00139 -0.00040
Cl9 -0.01719 0.00636 -0.00274
Cl10 0.01187 0.00917 0.00079
Cl11 -0.00025 0.00173 -0.00015
Cl12 0.00006 -0.00083 -0.00145
Cl13 -0.00032 0.00142 -0.00016
Cl14 0.00231 -0.00356 -0.00306
Cl15 0.00051 -0.00149 -0.00026
Cl16 -0.00018 -0.00003 0.00075
Cl17 -0.00063 0.00112 0.00088
Cl18 0.00388 0.01441 0.01071
Cl19 0.00046 0.00744 -0.00938
Cl20 0.00053 0.00001 -0.00130
Cl21 0.00098 -0.00082 0.00003
Cl22 0.01037 0.00271 0.00919
Cl23 -0.00090 0.00047 0.00023
Cl24 0.00028 -0.00099 -0.00084
Cl25 0.00109 0.00065 0.00311
Cl26 -0.00012 0.00067 -0.00007
Cl27 0.00204 -0.00095 -0.00104
Cl28 -0.00120 0.00107 -0.00033
Cl29 -0.02207 -0.11796 0.01495
Cl30 0.00117 -0.00195 -0.00126
Cl31 -0.00117 0.00107 0.00068
Cl32 0.00055 -0.00131 -0.00032
Cl33 0.00029 -0.00005 -0.00047
Cl34 -0.00071 0.00096 0.00065
Cl35 -0.00109 0.00088 0.00020
Cl36 0.00122 -0.00100 -0.00243
Cl37 0.01379 0.01467 -0.00762
Cl38 0.00030 0.00097 -0.00105
Cl39 0.00143 0.00062 -0.00012
Cl40 -0.00087 0.00097 0.00118
Cl41 -0.00093 0.00186 0.00031
Cl42 0.00069 0.00046 0.00060
Bi1 -0.00057 0.00250 -0.00135
Bi2 -0.00110 -0.00110 0.00049
Bi3 -0.00333 0.00050 0.00019
Bi4 -0.00019 0.00049 0.00613

Cl29 moved by -0.00368 -0.01454 0.00003
Al1 0.00040 -0.00075 0.00107
Al2 0.00035 0.00153 -0.00039
Al3 -0.00113 -0.01352 0.00262
Al4 -0.00083 0.00020 -0.00047
Al5 -0.00204 -0.00042 -0.00007
Al6 -0.00036 -0.04819 0.01056
Al7 -0.00041 0.00154 -0.00024
Al8 0.00009 0.00424 -0.00099
Al9 0.00473 -0.00038 0.00338
Al10 0.00052 0.00089 0.00138
Cl1 -0.00037 0.00042 0.00022
Cl2 0.00003 -0.00104 -0.00069
Cl3 0.00069 -0.00083 -0.00025
Cl4 -0.00040 -0.00024 0.00100
Cl5 -0.00075 -0.00096 0.00075
Cl6 0.00126 -0.00142 -0.00101
Cl7 -0.00027 -0.00070 0.00043
Cl8 0.00038 0.00023 -0.00066
Cl9 0.01834 -0.00873 0.00272
Cl10 -0.01228 -0.00774 0.00070
Cl11 -0.00129 -0.00044 0.00016
Cl12 0.00102 -0.00106 -0.00046
Cl13 -0.00011 0.00089 0.00024
Cl14 -0.00067 0.00072 0.00120
Cl15 0.00097 -0.00070 -0.00032
Cl16 -0.00055 0.00030 0.00094
Cl17 -0.00158 0.00073 0.00003
Cl18 -0.00238 -0.01503 -0.01032
Cl19 -0.00048 -0.00671 0.00887
Cl20 0.00073 -0.00022 -0.00132
Cl21 0.00036 -0.00133 -0.00072
Cl22 -0.01220 -0.00025 -0.00676
Cl23 -0.00042 0.00115 0.00024
Cl24 -0.00016 -0.00078 -0.00100
Cl25 -0.00253 0.00293 -0.00130
Cl26 0.00052 -0.00240 0.00035
Cl27 0.00042 -0.00186 -0.00051
Cl28 -0.00077 0.00123 0.00098
Cl29 0.02017 0.11398 -0.01313
Cl30 -0.00018 -0.00022 -0.00140
Cl31 -0.00144 0.00194 -0.00023
Cl32 0.00071 -0.00186 0.00003
Cl33 -0.00009 -0.00162 0.00002
Cl34 -0.00056 0.00048 0.00034
Cl35 -0.00060 0.00155 0.00014
Cl36 0.00237 -0.00094 0.00039
Cl37 -0.01484 -0.01331 0.01027
Cl38 0.00054 -0.00216 0.00079
Cl39 -0.00030 -0.00136 -0.00038
Cl40 -0.00076 0.00045 0.00070
Cl41 -0.00142 0.00121 0.00036
Cl42 0.00098 -0.00196 -0.00155
Bi1 -0.00039 -0.00008 0.00000
Bi2 -0.00003 0.00146 0.00052
Bi3 0.00528 -0.00079 0.00036
Bi4 0.00174 0.00193 -0.00753

Cl29 moved by 0.00010 0.00062 0.01499
Al1 0.00007 0.00007 0.00007
Al2 -0.00043 0.00011 -0.00019
Al3 0.00238 -0.00213 0.00780
Al4 -0.00075 0.00054 -0.00085
Al5 -0.00153 -0.00009 -0.00027
Al6 0.00050 -0.00907 0.01141
Al7 -0.00045 -0.00029 0.00032
Al8 -0.00028 0.00424 0.00041
Al9 -0.00108 0.00056 0.00085
Al10 0.00047 0.00017 0.00075
Cl1 -0.00043 0.00062 0.00027
Cl2 0.00067 -0.00178 0.00041
Cl3 0.00064 -0.00096 -0.00008
Cl4 -0.00031 -0.00020 0.00125
Cl5 -0.00074 -0.00034 0.00047
Cl6 0.00137 -0.00123 -0.00083
Cl7 -0.00012 0.00026 0.00003
Cl8 0.00035 -0.00075 -0.00025
Cl9 0.00582 -0.00516 -0.00287
Cl10 -0.00191 -0.00092 -0.00095
Cl11 -0.00126 -0.00011 0.00015
Cl12 0.00101 -0.00113 -0.00069
Cl13 -0.00016 0.00107 0.00060
Cl14 -0.00982 0.00000 0.00876
Cl15 0.00072 -0.00109 -0.00020
Cl16 -0.00049 0.00025 0.00142
Cl17 -0.00121 0.00088 0.00026
Cl18 0.00244 0.00879 0.00391
Cl19 -0.00066 -0.01088 0.01000
Cl20 0.00067 -0.00016 -0.00116
Cl21 -0.00171 0.00103 0.00179
Cl22 0.01167 0.00486 0.00813
Cl23 -0.00049 0.00078 0.00038
Cl24 0.00009 -0.00076 -0.00049
Cl25 0.00314 0.00269 0.00386
Cl26 0.00037 -0.00108 -0.00010
Cl27 0.00082 -0.00166 -0.00067
Cl28 -0.00063 0.00121 0.00062
Cl29 -0.00362 0.01052 -0.05043
Cl30 0.00012 -0.00110 -0.00222
Cl31 -0.00123 0.00144 0.00048
Cl32 0.00072 -0.00173 0.00026
Cl33 -0.00002 -0.00102 -0.00022
Cl34 -0.00059 0.00064 0.00044
Cl35 -0.00085 0.00110 0.00036
Cl36 0.00210 -0.00093 -0.00033
Cl37 -0.00409 -0.00325 0.00193
Cl38 0.00045 -0.00127 -0.00087
Cl39 0.00089 -0.00038 -0.00038
Cl40 -0.00092 0.00065 0.00083
Cl41 -0.00110 0.00174 0.00022
Cl42 0.00092 -0.00043 -0.00062
Bi1 -0.00035 0.00128 -0.00171
Bi2 0.00005 0.00051 0.00001
Bi3 -0.00195 -0.00013 0.00128
Bi4 0.00074 0.00403 -0.00332

Cl29 moved by -0.00010 -0.00062 -0.01499
Al1 0.00048 -0.00003 0.00207
Al2 -0.00004 -0.00007 -0.00121
Al3 -0.00227 0.00153 -0.00767
Al4 0.00058 0.00023 0.00151
Al5 -0.00100 -0.00041 0.00140
Al6 -0.00081 0.00901 -0.01122
Al7 0.00066 0.00009 -0.00081
Al8 0.00035 -0.00361 0.00068
Al9 0.00222 -0.00065 -0.00121
Al10 0.00008 -0.00098 0.00077
Cl1 -0.00042 0.00093 -0.00045
Cl2 0.00043 -0.00145 -0.00004
Cl3 0.00059 -0.00088 -0.00048
Cl4 -0.00128 0.00070 -0.00138
Cl5 0.00001 0.00095 0.00005
Cl6 0.00155 -0.00118 -0.00071
Cl7 -0.00028 0.00049 0.00064
Cl8 0.00045 -0.00040 -0.00082
Cl9 -0.00437 0.00274 0.00293
Cl10 0.00116 0.00215 0.00247
Cl11 -0.00027 0.00141 -0.00014
Cl12 0.00007 -0.00075 -0.00121
Cl13 -0.00027 0.00123 -0.00052
Cl14 0.01109 -0.00278 -0.01031
Cl15 0.00076 -0.00110 -0.00038
Cl16 -0.00025 0.00002 0.00028
Cl17 -0.00101 0.00097 0.00064
Cl18 -0.00097 -0.00967 -0.00380
Cl19 0.00067 0.01185 -0.01065
Cl20 0.00059 -0.00005 -0.00145
Cl21 0.00319 -0.00325 -0.00256
Cl22 -0.01372 -0.00252 -0.00578
Cl23 -0.00082 0.00084 0.00009
Cl24 0.00003 -0.00101 -0.00135
Cl25 -0.00447 0.00093 -0.00200
Cl26 0.00001 -0.00065 0.00037
Cl27 0.00164 -0.00115 -0.00088
Cl28 -0.00133 0.00109 0.00003
Cl29 0.00096 -0.00918 0.05078
Cl30 0.00088 -0.00107 -0.00044
Cl31 -0.00138 0.00158 -0.00003
Cl32 0.00054 -0.00144 -0.00054
Cl33 0.00022 -0.00065 -0.00023
Cl34 -0.00069 0.00081 0.00055
Cl35 -0.00084 0.00134 -0.00002
Cl36 0.00149 -0.00100 -0.00171
Cl37 0.00344 0.00496 0.00049
Cl38 0.00040 0.00008 0.00061
Cl39 0.00023 -0.00036 -0.00012
Cl40 -0.00071 0.00077 0.00105
Cl41 -0.00124 0.00133 0.00045
Cl42 0.00074 -0.00102 -0.00029
Bi1 -0.00060 0.00114 0.00036
Bi2 -0.00119 -0.00015 0.00100
Bi3 0.00391 -0.00018 -0.00073
Bi4 0.00081 -0.00152 0.00193

Cl30 moved by 0.01500 0.00004 0.00003
Al1 0.00091 0.00329 -0.00089
Al2 -0.00028 -0.00019 -0.00014
Al3 0.05196 -0.00071 -0.00450
Al4 0.00045 0.00062 0.00001
Al5 -0.00204 -0.00026 0.00014
Al6 -0.00622 -0.00033 0.00011
Al7 -0.00251 -0.00178 -0.00016
Al8 -0.00011 0.00003 0.00151
Al9 -0.00071 0.00123 0.00028
Al10 -0.00051 0.00007 0.00080
Cl1 -0.00030 0.00065 0.00009
Cl2 0.00072 -0.00194 0.00039
Cl3 0.00023 -0.00124 0.00005
Cl4 -0.00088 0.00023 -0.00012
Cl5 -0.00119 -0.00094 0.00067
Cl6 0.00114 -0.00136 -0.00108
Cl7 0.00011 0.00074 0.00008
Cl8 0.00030 -0.00117 0.00057
Cl9 0.01284 0.00727 -0.00247
Cl10 0.00194 0.00016 0.00052
Cl11 -0.00042 0.00069 -0.00010
Cl12 0.00027 -0.00101 -0.00120
Cl13 -0.00039 0.00124 0.00041
Cl14 0.01093 0.00105 0.01383
Cl15 0.00128 -0.00095 -0.00030
Cl16 -0.00029 -0.00038 0.00214
Cl17 -0.00119 -0.00106 -0.00028
Cl18 0.00194 -0.00057 0.00020
Cl19 0.00042 0.00048 -0.00087
Cl20 0.00094 -0.00031 -0.00143
Cl21 0.00055 -0.00023 0.00061
Cl22 0.00417 -0.00477 -0.01497
Cl23 -0.00142 0.00040 0.00049
Cl24 0.00061 -0.00111 -0.00048
Cl25 0.00149 0.00095 -0.00113
Cl26 0.00033 -0.00037 -0.00034
Cl27 0.00019 -0.00108 -0.00108
Cl28 -0.00057 0.00120 0.00104
Cl29 0.00061 0.00095 -0.00019
Cl30 -0.10231 0.00391 0.00712
Cl31 -0.00172 -0.00049 0.00972
Cl32 0.00056 -0.00146 0.00008
Cl33 0.00015 -0.00097 -0.00029
Cl34 0.00010 0.00093 0.00073
Cl35 -0.00029 0.00127 0.00026
Cl36 0.00220 -0.00088 0.00054
Cl37 0.00983 -0.01038 0.00756
Cl38 0.00150 0.00021 -0.00081
Cl39 0.00106 -0.00052 -0.00031
Cl40 -0.00120 0.00081 0.00090
Cl41 0.00009 0.00390 -0.00031
Cl42 0.00152 -0.00062 -0.00053
Bi1 -0.00144 0.00118 -0.00088
Bi2 0.00074 -0.00006 0.00011
Bi3 0.01161 -0.00051 -0.00903
Bi4 0.00229 0.00418 -0.00703

Cl30 moved by -0.01500 -0.00004 -0.00003
Al1 -0.00035 -0.00319 0.00302
Al2 -0.00020 0.00022 -0.00125
Al3 -0.04640 0.00021 0.00434
Al4 -0.00061 0.00015 0.00065
Al5 -0.00050 -0.00024 0.00100
Al6 0.00580 0.00035 -0.00012
Al7 0.00271 0.00158 -0.00034
Al8 0.00017 0.00061 -0.00039
Al9 0.00182 -0.00133 -0.00066
Al10 0.00106 -0.00087 0.00073
Cl1 -0.00055 0.00090 -0.00027
Cl2 0.00039 -0.00129 -0.00001
Cl3 0.00100 -0.00060 -0.00060
Cl4 -0.00071 0.00027 0.00000
Cl5 0.00045 0.00155 -0.00015
Cl6 0.00178 -0.00105 -0.00046
Cl7 -0.00052 0.00003 0.00058
Cl8 0.00050 -0.00001 -0.00164
Cl9 -0.01135 -0.00937 0.00240
Cl10 -0.00270 0.00111 0.00100
Cl11 -0.00112 0.00061 0.00011
Cl12 0.00081 -0.00088 -0.00072
Cl13 -0.00004 0.00106 -0.00033
Cl14 -0.00924 -0.00380 -0.01528
Cl15 0.00020 -0.00125 -0.00027
Cl16 -0.00044 0.00064 -0.00042
Cl17 -0.00100 0.00288 0.00117
Cl18 -0.00047 -0.00045 -0.00010
Cl19 -0.00043 0.00022 0.00048
Cl20 0.00032 0.00010 -0.00119
Cl21 0.00082 -0.00199 -0.00143
Cl22 -0.00583 0.00709 0.01716
Cl23 0.00009 0.00121 -0.00003
Cl24 -0.00048 -0.00066 -0.00134
Cl25 -0.00302 0.00266 0.00303
Cl26 0.00005 -0.00135 0.00061
Cl27 0.00227 -0.00172 -0.00048
Cl28 -0.00139 0.00111 -0.00039
Cl29 -0.00291 0.00046 0.00062
Cl30 0.09700 -0.00617 -0.00987
Cl31 -0.00091 0.00346 -0.00912
Cl32 0.00070 -0.00171 -0.00037
Cl33 0.00005 -0.00070 -0.00017
Cl34 -0.00137 0.00051 0.00026
Cl35 -0.00139 0.00116 0.00008
Cl36 0.00139 -0.00105 -0.00258
Cl37 -0.01030 0.01183 -0.00501
Cl38 -0.00064 -0.00139 0.00054
Cl39 0.00007 -0.00021 -0.00018
Cl40 -0.00044 0.00061 0.00098
Cl41 -0.00242 -0.00081 0.00095
Cl42 0.00014 -0.00083 -0.00039
Bi1 0.00046 0.00124 -0.00051
Bi2 -0.00187 0.00041 0.00089
Bi3 -0.00972 0.00030 0.00981
Bi4 -0.00072 -0.00168 0.00563

Cl30 moved by 0.00368 0.01454 -0.00003
Al1 0.00027 0.00394 0.00058
Al2 -0.00034 -0.00116 -0.00007
Al3 0.00552 0.00878 -0.00003
Al4 0.00011 0.00068 0.00017
Al5 -0.00130 -0.00016 0.00021
Al6 -0.00517 0.00071 0.00015
Al7 -0.00142 -0.00126 0.00033
Al8 -0.00013 -0.00025 0.00163
Al9 0.00034 0.00019 -0.00023
Al10 -0.00009 -0.00060 0.00077
Cl1 -0.00039 0.00085 0.00000
Cl2 0.00064 -0.00185 0.00063
Cl3 0.00056 -0.00096 -0.00029
Cl4 -0.00085 0.00026 -0.00014
Cl5 -0.00048 -0.00032 0.00030
Cl6 0.00151 -0.00093 -0.00057
Cl7 -0.00005 0.00068 0.00003
Cl8 0.00028 -0.00364 -0.00255
Cl9 0.01544 0.00631 -0.00255
Cl10 -0.00015 0.00067 0.00059
Cl11 -0.00055 0.00086 -0.00012
Cl12 0.00037 -0.00099 -0.00118
Cl13 -0.00027 0.00114 0.00036
Cl14 0.00772 -0.00212 0.00817
Cl15 0.00093 -0.00122 -0.00021
Cl16 -0.00015 -0.00040 0.00198
Cl17 -0.00294 0.00740 0.00389
Cl18 0.00155 -0.00047 0.00045
Cl19 0.00044 0.00036 -0.00105
Cl20 0.00069 -0.00009 -0.00123
Cl21 0.00177 -0.00060 -0.00099
Cl22 -0.00248 -0.00173 -0.00037
Cl23 -0.00102 0.00026 0.00039
Cl24 0.00044 -0.00114 -0.00061
Cl25 -0.00043 0.00154 0.00100
Cl26 0.00025 -0.00056 -0.00025
Cl27 0.00125 -0.00097 -0.00167
Cl28 -0.00079 0.00110 0.00058
Cl29 -0.00040 -0.00018 0.00015
Cl30 -0.01906 -0.03824 -0.02735
Cl31 -0.00195 -0.00035 0.00927
Cl32 0.00064 -0.00141 0.00008
Cl33 0.00012 -0.00063 -0.00037
Cl34 -0.00021 0.00087 0.00061
Cl35 -0.00064 0.00108 0.00031
Cl36 0.00165 -0.00092 -0.00073
Cl37 -0.00736 0.00436 -0.00146
Cl38 0.00134 0.00058 -0.00103
Cl39 0.00052 -0.00005 -0.00037
Cl40 -0.00083 0.00086 0.00108
Cl41 -0.00007 0.00282 0.00095
Cl42 0.00107 -0.00060 -0.00053
Bi1 -0.00128 0.00159 -0.00193
Bi2 -0.00054 -0.00001 -0.00015
Bi3 0.00535 0.01154 0.01474
Bi4 0.00058 0.00439 -0.00134

Cl30 moved by -0.00368 -0.01454 0.00003
Al1 0.00028 -0.00388 0.00158
Al2 -0.00014 0.00119 -0.00132
Al3 -0.00571 -0.00938 0.00017
Al4 -0.00028 0.00009 0.00050
Al5 -0.00123 -0.00034 0.00093
Al6 0.00472 -0.00068 -0.00017
Al7 0.00165 0.00105 -0.00084
Al8 0.00018 0.00090 -0.00052
Al9 0.00077 -0.00030 -0.00013
Al10 0.00064 -0.00021 0.00076
Cl1 -0.00046 0.00070 -0.00018
Cl2 0.00047 -0.00138 -0.00026
Cl3 0.00067 -0.00087 -0.00027
Cl4 -0.00074 0.00024 0.00001
Cl5 -0.00025 0.00094 0.00022
Cl6 0.00141 -0.00147 -0.00096
Cl7 -0.00035 0.00008 0.00063
Cl8 0.00052 0.00251 0.00144
Cl9 -0.01379 -0.00843 0.00246
Cl10 -0.00056 0.00057 0.00093
Cl11 -0.00099 0.00043 0.00012
Cl12 0.00071 -0.00089 -0.00073
Cl13 -0.00016 0.00117 -0.00028
Cl14 -0.00615 -0.00077 -0.00984
Cl15 0.00055 -0.00098 -0.00037
Cl16 -0.00059 0.00067 -0.00028
Cl17 0.00065 -0.00534 -0.00284
Cl18 -0.00007 -0.00054 -0.00035
Cl19 -0.00045 0.00033 0.00066
Cl20 0.00057 -0.00011 -0.00139
Cl21 -0.00039 -0.00159 0.00024
Cl22 0.00061 0.00418 0.00292
Cl23 -0.00030 0.00136 0.00008
Cl24 -0.00031 -0.00063 -0.00123
Cl25 -0.00101 0.00206 0.00081
Cl26 0.00013 -0.00115 0.00052
Cl27 0.00121 -0.00184 0.00014
Cl28 -0.00117 0.00121 0.00007
Cl29 -0.00191 0.00158 0.00029
Cl30 0.01974 0.03560 0.02462
Cl31 -0.00066 0.00334 -0.00881
Cl32 0.00063 -0.00176 -0.00037
Cl33 0.00008 -0.00104 -0.00008
Cl34 -0.00106 0.00058 0.00039
Cl35 -0.00104 0.00136 0.00003
Cl36 0.00194 -0.00102 -0.00132
Cl37 0.00679 -0.00264 0.00391
Cl38 -0.00048 -0.00175 0.00076
Cl39 0.00060 -0.00069 -0.00013
Cl40 -0.00080 0.00057 0.00080
Cl41 -0.00230 0.00021 -0.00035
Cl42 0.00059 -0.00084 -0.00038
Bi1 0.00032 0.00083 0.00056
Bi2 -0.00061 0.00036 0.00116
Bi3 -0.00347 -0.01169 -0.01428
Bi4 0.00098 -0.00189 0.00000

Cl30 moved by 0.00010 0.00062 0.01499
Al1 0.00041 0.00731 -0.00221
Al2 -0.00081 -0.00203 0.00093
Al3 -0.02013 0.00101 0.01484
Al4 0.00047 0.00138 -0.00115
Al5 -0.00166 -0.00016 -0.00132
Al6 -0.00063 -0.00031 0.00150
Al7 -0.00207 -0.00162 0.00153
Al8 0.00004 -0.00030 0.00132
Al9 0.00181 -0.00013 -0.00059
Al10 0.00025 -0.00064 0.00062
Cl1 -0.00040 0.00083 0.00044
Cl2 0.00058 -0.00196 0.00112
Cl3 0.00030 -0.00150 0.00025
Cl4 -0.00087 0.00026 0.00018
Cl5 -0.00084 -0.00111 0.00057
Cl6 0.00148 -0.00076 -0.00042
Cl7 0.00020 0.00106 -0.00070
Cl8 0.00044 -0.00253 0.00113
Cl9 0.00032 -0.00160 -0.00115
Cl10 -0.00057 0.00036 0.00039
Cl11 -0.00068 0.00083 -0.00005
Cl12 0.00029 -0.00106 -0.00104
Cl13 -0.00022 0.00060 0.00131
Cl14 0.01549 0.00105 0.01416
Cl15 0.00115 -0.00117 0.00001
Cl16 0.00022 -0.00085 0.00368
Cl17 -0.00252 0.00648 0.00175
Cl18 0.00093 -0.00051 -0.00026
Cl19 0.00012 0.00032 -0.00097
Cl20 0.00068 0.00005 -0.00068
Cl21 0.00405 -0.00075 -0.00312
Cl22 -0.01015 0.00368 0.00636
Cl23 -0.00152 -0.00043 0.00077
Cl24 0.00136 -0.00104 0.00071
Cl25 -0.00214 0.00210 0.00313
Cl26 0.00048 -0.00069 -0.00090
Cl27 0.00053 -0.00363 0.00189
Cl28 -0.00026 0.00112 0.00150
Cl29 -0.00070 0.00063 -0.00067
Cl30 0.00893 -0.03118 -0.10429
Cl31 -0.00268 -0.00300 0.01910
Cl32 0.00063 -0.00157 0.00073
Cl33 -0.00007 -0.00053 -0.00034
Cl34 -0.00009 0.00091 0.00050
Cl35 -0.00052 0.00100 0.00066
Cl36 0.00196 -0.00084 0.00088
Cl37 0.00478 -0.00408 0.00197
Cl38 0.00050 -0.00018 -0.00089
Cl39 0.00031 0.00002 -0.00040
Cl40 -0.00078 0.00095 0.00090
Cl41 0.00095 0.00587 -0.00305
Cl42 0.00087 -0.00059 -0.00084
Bi1 -0.00233 0.00128 -0.00498
Bi2 -0.00018 0.00186 -0.00137
Bi3 0.00276 0.01959 0.05432
Bi4 -0.00049 0.00623 -0.00773

Cl30 moved by -0.00010 -0.00062 -0.01499
Al1 0.00013 -0.00737 0.00436
Al2 0.00034 0.00205 -0.00231
Al3 0.01997 -0.00153 -0.01452
Al4 -0.00064 -0.00062 0.00180
Al5 -0.00087 -0.00034 0.00246
Al6 0.00031 0.00033 -0.00151
Al7 0.00231 0.00142 -0.00204
Al8 0.00002 0.00097 -0.00025
Al9 -0.00068 0.00002 0.00024
Al10 0.00030 -0.00016 0.00089
Cl1 -0.00045 0.00071 -0.00062
Cl2 0.00053 -0.00126 -0.00076
Cl3 0.00094 -0.00033 -0.00081
Cl4 -0.00071 0.00023 -0.00030
Cl5 0.00011 0.00173 -0.00006
Cl6 0.00144 -0.00164 -0.00112
Cl7 -0.00062 -0.00030 0.00137
Cl8 0.00035 0.00141 -0.00226
Cl9 0.00082 -0.00078 0.00117
Cl10 -0.00015 0.00088 0.00113
Cl11 -0.00086 0.00046 0.00006
Cl12 0.00080 -0.00082 -0.00086
Cl13 -0.00021 0.00170 -0.00123
Cl14 -0.01363 -0.00378 -0.01571
Cl15 0.00032 -0.00102 -0.00059
Cl16 -0.00096 0.00114 -0.00202
Cl17 0.00029 -0.00453 -0.00084
Cl18 0.00053 -0.00051 0.00033
Cl19 -0.00014 0.00037 0.00061
Cl20 0.00058 -0.00026 -0.00194
Cl21 -0.00271 -0.00141 0.00243
Cl22 0.00854 -0.00133 -0.00398
Cl23 0.00022 0.00206 -0.00031
Cl24 -0.00125 -0.00072 -0.00255
Cl25 0.00065 0.00151 -0.00132
Cl26 -0.00010 -0.00103 0.00118
Cl27 0.00192 0.00075 -0.00336
Cl28 -0.00170 0.00119 -0.00086
Cl29 -0.00162 0.00079 0.00111
Cl30 -0.00763 0.03043 0.10509
Cl31 0.00011 0.00609 -0.01901
Cl32 0.00063 -0.00160 -0.00102
Cl33 0.00028 -0.00114 -0.00011
Cl34 -0.00119 0.00054 0.00050
Cl35 -0.00117 0.00144 -0.00032
Cl36 0.00162 -0.00109 -0.00294
Cl37 -0.00550 0.00588 0.00035
Cl38 0.00033 -0.00103 0.00064
Cl39 0.00080 -0.00075 -0.00010
Cl40 -0.00085 0.00048 0.00097
Cl41 -0.00331 -0.00288 0.00378
Cl42 0.00079 -0.00086 -0.00007
Bi1 0.00140 0.00113 0.00366
Bi2 -0.00098 -0.00149 0.00240
Bi3 -0.00146 -0.02139 -0.05726
Bi4 0.00202 -0.00371 0.00644

Cl31 moved by 0.01500 0.00004 0.00003
Al1 0.00961 -0.00030 0.00169
Al2 -0.00014 0.00003 -0.00065
Al3 0.00060 -0.00057 -0.00050
Al4 0.00051 -0.00320 0.00128
Al5 -0.00242 -0.00029 0.00048
Al6 -0.00030 -0.00002 -0.00017
Al7 -0.00009 -0.00031 -0.00025
Al8 -0.00050 0.00031 0.00016
Al9 0.00052 0.00015 -0.00045
Al10 0.00005 -0.00028 0.00074
Cl1 -0.00031 0.00079 -0.00010
Cl2 0.00055 -0.00164 0.00047
Cl3 -0.00028 -0.00065 -0.00038
Cl4 0.00026 0.00087 0.00003
Cl5 -0.00038 0.00033 0.00025
Cl6 0.00137 -0.00123 -0.00083
Cl7 -0.00018 0.00041 0.00033
Cl8 -0.00169 -0.00126 -0.00096
Cl9 0.00061 -0.00112 0.00003
Cl10 -0.00026 0.00060 0.00086
Cl11 -0.00057 0.00056 0.00006
Cl12 0.00072 -0.00051 -0.00054
Cl13 -0.00033 0.00159 -0.00062
Cl14 0.00066 -0.00134 -0.00098
Cl15 0.00095 -0.00094 -0.00024
Cl16 -0.00269 0.00062 -0.00044
Cl17 -0.00116 0.00084 0.00048
Cl18 0.00082 -0.00052 0.00012
Cl19 0.00000 0.00031 -0.00008
Cl20 0.00045 -0.00011 -0.00137
Cl21 -0.00072 -0.00131 -0.00123
Cl22 -0.00313 0.00155 0.00334
Cl23 0.00622 0.01310 -0.00206
Cl24 0.00826 -0.01078 0.00367
Cl25 -0.00064 0.00168 0.00144
Cl26 0.00019 -0.00075 0.00006
Cl27 0.00118 -0.00118 -0.00082
Cl28 -0.00052 0.00113 0.00013
Cl29 -0.00092 0.00079 0.00029
Cl30 0.00008 -0.00166 -0.00272
Cl31 -0.03206 0.00395 0.00722
Cl32 0.00060 -0.00142 -0.00020
Cl33 0.00040 -0.00106 -0.00013
Cl34 -0.00057 0.00068 0.00057
Cl35 0.00190 0.00208 0.00161
Cl36 0.00739 -0.00281 -0.00546
Cl37 -0.00036 0.00083 0.00122
Cl38 0.00048 -0.00062 -0.00004
Cl39 0.00056 -0.00043 -0.00021
Cl40 -0.00090 0.00070 0.00085
Cl41 -0.00087 0.00175 0.00040
Cl42 0.00083 -0.00080 -0.00044
Bi1 -0.00042 0.00038 -0.00355
Bi2 -0.00032 -0.00036 0.00082
Bi3 0.00600 0.00036 -0.00307
Bi4 0.00097 0.00109 -0.00010

Cl31 moved by -0.01500 -0.00004 -0.00003
Al1 -0.00907 0.00001 0.00045
Al2 -0.00033 0.00000 -0.00074
Al3 -0.00083 0.00005 0.00058
Al4 -0.00066 0.00397 -0.00062
Al5 -0.00011 -0.00022 0.00065
Al6 -0.00012 0.00003 0.00015
Al7 0.00030 0.00010 -0.00026
Al8 0.00055 0.00034 0.00093
Al9 0.00060 -0.00024 0.00010
Al10 0.00049 -0.00052 0.00078
Cl1 -0.00054 0.00076 -0.00008
Cl2 0.00056 -0.00159 -0.00010
Cl3 0.00150 -0.00119 -0.00017
Cl4 -0.00183 -0.00037 -0.00015
Cl5 -0.00036 0.00029 0.00027
Cl6 0.00155 -0.00118 -0.00071
Cl7 -0.00022 0.00036 0.00034
Cl8 0.00250 0.00005 -0.00017
Cl9 0.00070 -0.00118 -0.00004
Cl10 -0.00044 0.00064 0.00066
Cl11 -0.00096 0.00074 -0.00005
Cl12 0.00036 -0.00137 -0.00137
Cl13 -0.00010 0.00071 0.00069
Cl14 0.00086 -0.00150 -0.00075
Cl15 0.00053 -0.00125 -0.00034
Cl16 0.00195 -0.00039 0.00223
Cl17 -0.00106 0.00100 0.00043
Cl18 0.00065 -0.00050 -0.00003
Cl19 -0.00002 0.00038 -0.00030
Cl20 0.00080 -0.00010 -0.00125
Cl21 0.00210 -0.00085 0.00055
Cl22 0.00132 0.00087 -0.00081
Cl23 -0.00741 -0.01124 0.00248
Cl24 -0.00827 0.00925 -0.00557
Cl25 -0.00081 0.00191 0.00036
Cl26 0.00019 -0.00097 0.00021
Cl27 0.00128 -0.00162 -0.00074
Cl28 -0.00144 0.00118 0.00050
Cl29 -0.00138 0.00062 0.00015
Cl30 0.00085 -0.00055 -0.00003
Cl31 0.02926 -0.00073 -0.00606
Cl32 0.00067 -0.00176 -0.00009
Cl33 -0.00018 -0.00062 -0.00032
Cl34 -0.00070 0.00076 0.00043
Cl35 -0.00368 0.00032 -0.00134
Cl36 -0.00363 0.00080 0.00325
Cl37 -0.00028 0.00088 0.00123
Cl38 0.00037 -0.00057 -0.00022
Cl39 0.00056 -0.00032 -0.00029
Cl40 -0.00074 0.00072 0.00102
Cl41 -0.00148 0.00134 0.00028
Cl42 0.00084 -0.00065 -0.00047
Bi1 -0.00055 0.00204 0.00220
Bi2 -0.00081 0.00071 0.00022
Bi3 -0.00396 -0.00079 0.00322
Bi4 0.00059 0.00140 -0.00126

Cl31 moved by 0.00368 0.01454 -0.00003
Al1 0.00405 0.05442 -0.00373
Al2 -0.00037 -0.00057 -0.00061
Al3 0.00176 0.00044 0.00065
Al4 -0.00007 -0.00555 0.00187
Al5 -0.00121 0.00069 0.00050
Al6 0.00014 0.00014 -0.00032
Al7 -0.00064 -0.00171 0.00077
Al8 -0.00059 -0.00150 -0.00034
Al9 0.00058 -0.00040 0.00034
Al10 0.00037 -0.00099 0.00041
Cl1 -0.00046 0.00112 -0.00001
Cl2 0.00054 -0.00174 -0.00028
Cl3 0.00082 0.00072 -0.00056
Cl4 -0.00003 0.00141 0.00034
Cl5 -0.00028 0.00055 0.00021
Cl6 0.00150 -0.00116 -0.00094
Cl7 -0.00021 0.00090 0.00027
Cl8 -0.00179 0.00887 0.01454
Cl9 0.00043 -0.00160 0.00000
Cl10 -0.00045 0.00070 0.00073
Cl11 -0.00091 0.00152 -0.00003
Cl12 0.00092 -0.00030 -0.00022
Cl13 -0.00036 0.00222 -0.00075
Cl14 0.00036 -0.00167 -0.00157
Cl15 -0.00003 -0.00207 -0.00002
Cl16 -0.00169 0.00408 -0.01186
Cl17 -0.00103 0.00109 0.00034
Cl18 0.00056 -0.00052 -0.00009
Cl19 -0.00001 0.00043 0.00027
Cl20 0.00056 -0.00024 -0.00106
Cl21 0.00150 -0.00049 -0.00101
Cl22 -0.00186 0.00117 0.00123
Cl23 0.01007 0.01496 -0.00249
Cl24 -0.00910 0.00474 -0.00505
Cl25 -0.00081 0.00189 -0.00013
Cl26 0.00031 -0.00040 -0.00019
Cl27 0.00147 -0.00123 -0.00093
Cl28 -0.00095 0.00109 0.00064
Cl29 -0.00131 0.00034 0.00018
Cl30 -0.00157 -0.00265 -0.00613
Cl31 -0.00633 -0.09936 -0.00637
Cl32 0.00080 0.00089 0.00031
Cl33 -0.00050 0.00047 -0.00027
Cl34 -0.00008 0.00085 0.00065
Cl35 0.00128 0.00060 0.00152
Cl36 0.00060 -0.00136 -0.00045
Cl37 -0.00049 0.00097 0.00110
Cl38 0.00044 -0.00030 -0.00008
Cl39 0.00061 -0.00014 -0.00034
Cl40 -0.00076 0.00083 0.00094
Cl41 -0.00123 -0.00015 0.00014
Cl42 0.00093 -0.00052 -0.00051
Bi1 0.00202 0.00466 0.00157
Bi2 -0.00067 -0.00118 0.00029
Bi3 0.00278 0.01375 0.01728
Bi4 0.00039 0.00129 -0.00074

Cl31 moved by -0.00368 -0.01454 0.00003
Al1 -0.00351 -0.04904 0.00478
Al2 -0.00009 0.00060 -0.00079
Al3 -0.00196 -0.00094 -0.00054
Al4 -0.00008 0.00631 -0.00120
Al5 -0.00132 -0.00119 0.00064
Al6 -0.00055 -0.00011 0.00030
Al7 0.00086 0.00146 -0.00129
Al8 0.00064 0.00216 0.00143
Al9 0.00053 0.00031 -0.00070
Al10 0.00018 0.00017 0.00110
Cl1 -0.00039 0.00043 -0.00017
Cl2 0.00057 -0.00149 0.00065
Cl3 0.00040 -0.00257 0.00001
Cl4 -0.00154 -0.00090 -0.00046
Cl5 -0.00045 0.00007 0.00031
Cl6 0.00142 -0.00125 -0.00061
Cl7 -0.00020 -0.00013 0.00040
Cl8 0.00252 -0.00973 -0.01530
Cl9 0.00087 -0.00072 -0.00001
Cl10 -0.00026 0.00054 0.00079
Cl11 -0.00062 -0.00023 0.00004
Cl12 0.00017 -0.00158 -0.00169
Cl13 -0.00007 0.00008 0.00082
Cl14 0.00114 -0.00118 -0.00018
Cl15 0.00151 -0.00012 -0.00056
Cl16 0.00095 -0.00380 0.01342
Cl17 -0.00119 0.00075 0.00057
Cl18 0.00091 -0.00050 0.00018
Cl19 -0.00001 0.00026 -0.00064
Cl20 0.00070 0.00004 -0.00156
Cl21 -0.00007 -0.00165 0.00030
Cl22 0.00002 0.00123 0.00122
Cl23 -0.01106 -0.01304 0.00290
Cl24 0.00912 -0.00649 0.00319
Cl25 -0.00063 0.00170 0.00192
Cl26 0.00007 -0.00130 0.00046
Cl27 0.00099 -0.00156 -0.00063
Cl28 -0.00102 0.00122 0.00000
Cl29 -0.00100 0.00107 0.00025
Cl30 0.00247 0.00040 0.00329
Cl31 0.00368 0.09675 0.00812
Cl32 0.00046 -0.00415 -0.00064
Cl33 0.00072 -0.00216 -0.00018
Cl34 -0.00121 0.00060 0.00036
Cl35 -0.00300 0.00184 -0.00121
Cl36 0.00295 -0.00056 -0.00157
Cl37 -0.00015 0.00075 0.00133
Cl38 0.00041 -0.00089 -0.00018
Cl39 0.00051 -0.00060 -0.00016
Cl40 -0.00088 0.00059 0.00093
Cl41 -0.00112 0.00325 0.00059
Cl42 0.00074 -0.00091 -0.00039
Bi1 -0.00298 -0.00226 -0.00290
Bi2 -0.00047 0.00152 0.00075
Bi3 -0.00084 -0.01423 -0.01691
Bi4 0.00117 0.00119 -0.00060

Cl31 moved by 0.00010 0.00062 0.01499
Al1 0.00081 0.01383 0.01281
Al2 -0.00036 0.00032 -0.00232
Al3 -0.00868 -0.00042 -0.00189
Al4 0.00018 0.00236 0.00091
Al5 -0.00151 -0.00088 0.00172
Al6 -0.00108 -0.00071 0.00021
Al7 0.00214 0.00260 0.00002
Al8 0.00016 0.00018 0.00247
Al9 0.00075 0.00025 -0.00263
Al10 0.00078 -0.00038 0.00289
Cl1 -0.00042 0.00128 -0.00095
Cl2 0.00082 -0.00232 0.00167
Cl3 0.00054 -0.00163 -0.00106
Cl4 -0.00110 -0.00019 -0.00080
Cl5 -0.00050 -0.00013 0.00054
Cl6 0.00158 -0.00105 0.00007
Cl7 -0.00044 0.00013 0.00075
Cl8 0.00013 0.00845 -0.00001
Cl9 0.00205 -0.00026 0.00000
Cl10 -0.00057 0.00062 0.00129
Cl11 -0.00087 0.00058 -0.00034
Cl12 0.00042 -0.00148 -0.00211
Cl13 -0.00021 0.00062 0.00059
Cl14 0.00247 -0.00179 0.00237
Cl15 0.00196 -0.00092 -0.00059
Cl16 0.00111 -0.01214 0.02196
Cl17 -0.00137 0.00113 0.00082
Cl18 0.00104 -0.00030 0.00076
Cl19 0.00009 0.00062 -0.00104
Cl20 0.00069 0.00011 -0.00254
Cl21 -0.00497 -0.00381 -0.00126
Cl22 0.00247 0.00133 0.00125
Cl23 -0.00319 -0.00306 -0.00038
Cl24 0.00546 -0.00551 -0.00045
Cl25 -0.00063 0.00153 0.00316
Cl26 0.00000 -0.00142 0.00100
Cl27 0.00100 -0.00147 -0.00028
Cl28 -0.00071 0.00138 0.00184
Cl29 -0.00069 0.00105 0.00045
Cl30 0.00986 0.00593 0.01739
Cl31 0.00554 -0.01249 -0.10292
Cl32 0.00066 -0.00101 0.00039
Cl33 0.00019 -0.00101 -0.00044
Cl34 -0.00111 0.00023 -0.00064
Cl35 0.00248 0.00181 0.00110
Cl36 -0.00345 0.00056 0.00296
Cl37 0.00033 -0.00016 0.00366
Cl38 0.00052 -0.00039 -0.00061
Cl39 0.00035 -0.00048 0.00015
Cl40 -0.00053 0.00091 0.00190
Cl41 -0.00279 -0.00316 -0.00090
Cl42 0.00029 -0.00129 -0.00117
Bi1 -0.00721 0.00138 -0.00677
Bi2 -0.00083 0.00054 -0.00192
Bi3 -0.00389 0.00780 0.05385
Bi4 0.00027 0.00233 -0.00692

Cl31 moved by -0.00010 -0.00062 -0.01499
Al1 -0.00027 -0.01353 -0.01081
Al2 -0.00011 -0.00030 0.00093
Al3 0.00826 -0.00008 0.00200
Al4 -0.00035 -0.00151 -0.00027
Al5 -0.00103 0.00036 -0.00060
Al6 0.00065 0.00071 -0.00020
Al7 -0.00191 -0.00279 -0.00051
Al8 -0.00010 0.00047 -0.00133
Al9 0.00039 -0.00034 0.00226
Al10 -0.00023 -0.00042 -0.00135
Cl1 -0.00043 0.00026 0.00077
Cl2 0.00029 -0.00091 -0.00128
Cl3 0.00070 -0.00023 0.00051
Cl4 -0.00050 0.00067 0.00067
Cl5 -0.00024 0.00073 -0.00002
Cl6 0.00134 -0.00136 -0.00160
Cl7 0.00004 0.00064 -0.00009
Cl8 0.00067 -0.00948 -0.00113
Cl9 -0.00071 -0.00203 -0.00001
Cl10 -0.00014 0.00062 0.00023
Cl11 -0.00066 0.00071 0.00034
Cl12 0.00066 -0.00042 0.00019
Cl13 -0.00021 0.00167 -0.00048
Cl14 -0.00092 -0.00107 -0.00405
Cl15 -0.00048 -0.00127 0.00002
Cl16 -0.00180 0.01281 -0.02070
Cl17 -0.00086 0.00073 0.00009
Cl18 0.00043 -0.00071 -0.00067
Cl19 -0.00010 0.00008 0.00064
Cl20 0.00056 -0.00031 -0.00008
Cl21 0.00625 0.00161 0.00051
Cl22 -0.00424 0.00107 0.00120
Cl23 0.00177 0.00450 0.00089
Cl24 -0.00522 0.00366 -0.00126
Cl25 -0.00082 0.00206 -0.00133
Cl26 0.00038 -0.00030 -0.00073
Cl27 0.00145 -0.00134 -0.00127
Cl28 -0.00124 0.00093 -0.00119
Cl29 -0.00160 0.00037 -0.00001
Cl30 -0.00868 -0.00793 -0.01963
Cl31 -0.00798 0.01469 0.09979
Cl32 0.00060 -0.00217 -0.00066
Cl33 0.00001 -0.00067 -0.00002
Cl34 -0.00016 0.00121 0.00162
Cl35 -0.00422 0.00062 -0.00078
Cl36 0.00716 -0.00252 -0.00502
Cl37 -0.00095 0.00185 -0.00119
Cl38 0.00033 -0.00079 0.00033
Cl39 0.00077 -0.00026 -0.00065
Cl40 -0.00110 0.00052 -0.00001
Cl41 0.00042 0.00616 0.00155
Cl42 0.00137 -0.00016 0.00025
Bi1 0.00626 0.00100 0.00532
Bi2 -0.00031 -0.00017 0.00289
Bi3 0.00553 -0.00785 -0.04954
Bi4 0.00127 0.00020 0.00548

Cl32 moved by 0.01500 0.00004 0.00003
Al1 0.00103 -0.00371 0.00174
Al2 -0.00177 0.00007 -0.00073
Al3 -0.00002 -0.00026 0.00003
Al4 0.00948 0.00247 0.00074
Al5 -0.00184 -0.00032 0.00075
Al6 -0.00019 0.00000 -0.00066
Al7 0.00002 0.00011 -0.00048
Al8 -0.00042 -0.00054 -0.00263
Al9 0.00035 0.00001 -0.00026
Al10 -0.00062 -0.00072 0.00085
Cl1 -0.00057 0.00085 -0.00023
Cl2 0.00061 -0.00174 0.00018
Cl3 0.00823 0.01388 -0.00355
Cl4 0.00787 -0.00888 0.00475
Cl5 -0.00229 -0.00017 -0.00241
Cl6 -0.00025 -0.00142 -0.00126
Cl7 0.00009 0.00031 0.00072
Cl8 0.00043 -0.00005 -0.00116
Cl9 0.00052 -0.00117 0.00008
Cl10 -0.00022 0.00063 0.00093
Cl11 -0.00028 0.00089 0.00020
Cl12 -0.00133 -0.00189 0.00113
Cl13 -0.00218 -0.00057 -0.00206
Cl14 0.00075 -0.00139 -0.00088
Cl15 0.00113 -0.00124 -0.00030
Cl16 -0.00033 0.00052 0.00120
Cl17 -0.00083 0.00104 0.00045
Cl18 0.00074 -0.00052 0.00012
Cl19 -0.00001 0.00023 0.00053
Cl20 0.00069 -0.00003 -0.00139
Cl21 0.00069 -0.00111 -0.00033
Cl22 -0.00100 0.00122 0.00125
Cl23 -0.00170 0.00089 0.00007
Cl24 0.00122 -0.00021 -0.00079
Cl25 -0.00067 0.00176 0.00099
Cl26 0.00031 -0.00101 0.00034
Cl27 0.00132 -0.00194 -0.00112
Cl28 -0.00105 0.00108 0.00023
Cl29 -0.00119 0.00064 0.00031
Cl30 0.00042 -0.00106 -0.00132
Cl31 -0.00134 0.00170 0.00025
Cl32 -0.02936 -0.00335 -0.00757
Cl33 0.00222 -0.00022 0.00138
Cl34 0.00023 0.00059 -0.00022
Cl35 0.00099 -0.00058 0.00056
Cl36 0.00267 -0.00025 -0.00127
Cl37 -0.00034 0.00088 0.00115
Cl38 0.00044 -0.00058 0.00011
Cl39 0.00071 -0.00037 -0.00027
Cl40 0.00082 0.00182 0.00413
Cl41 -0.00120 0.00162 0.00038
Cl42 0.00121 -0.00068 -0.00031
Bi1 -0.00097 0.00147 -0.00098
Bi2 0.00471 0.00097 0.00669
Bi3 0.00109 -0.00064 0.00023
Bi4 0.00096 0.00097 -0.00027

Cl32 moved by -0.01500 -0.00004 -0.00003
Al1 -0.00049 0.00374 0.00042
Al2 0.00125 -0.00004 -0.00066
Al3 -0.00027 -0.00025 0.00007
Al4 -0.00965 -0.00139 -0.00008
Al5 -0.00070 -0.00018 0.00039
Al6 -0.00023 0.00001 0.00065
Al7 0.00020 -0.00032 -0.00003
Al8 0.00049 0.00118 0.00373
Al9 0.00077 -0.00011 -0.00010
Al10 0.00116 -0.00009 0.00067
Cl1 -0.00028 0.00070 0.00004
Cl2 0.00049 -0.00148 0.00019
Cl3 -0.00713 -0.01600 0.00306
Cl4 -0.00929 0.00915 -0.00479
Cl5 0.00158 0.00078 0.00286
Cl6 0.00320 -0.00099 -0.00030
Cl7 -0.00049 0.00046 -0.00005
Cl8 0.00037 -0.00111 0.00011
Cl9 0.00079 -0.00113 -0.00009
Cl10 -0.00049 0.00061 0.00059
Cl11 -0.00125 0.00040 -0.00020
Cl12 0.00238 0.00005 -0.00313
Cl13 0.00175 0.00293 0.00220
Cl14 0.00078 -0.00145 -0.00084
Cl15 0.00034 -0.00095 -0.00028
Cl16 -0.00041 -0.00025 0.00049
Cl17 -0.00137 0.00081 0.00046
Cl18 0.00072 -0.00049 -0.00004
Cl19 0.00000 0.00047 -0.00091
Cl20 0.00057 -0.00018 -0.00123
Cl21 0.00068 -0.00106 -0.00039
Cl22 -0.00082 0.00118 0.00120
Cl23 0.00039 0.00074 0.00038
Cl24 -0.00111 -0.00157 -0.00105
Cl25 -0.00078 0.00183 0.00081
Cl26 0.00008 -0.00071 -0.00007
Cl27 0.00113 -0.00089 -0.00046
Cl28 -0.00091 0.00122 0.00041
Cl29 -0.00111 0.00078 0.00013
Cl30 0.00056 -0.00111 -0.00133
Cl31 -0.00127 0.00132 0.00020
Cl32 0.03051 0.00003 0.00678
Cl33 -0.00196 -0.00144 -0.00177
Cl34 -0.00153 0.00086 0.00125
Cl35 -0.00273 0.00308 -0.00024
Cl36 0.00095 -0.00165 -0.00078
Cl37 -0.00030 0.00082 0.00130
Cl38 0.00040 -0.00060 -0.00037
Cl39 0.00041 -0.00037 -0.00023
Cl40 -0.00242 -0.00037 -0.00216
Cl41 -0.00116 0.00143 0.00029
Cl42 0.00045 -0.00076 -0.00060
Bi1 0.00002 0.00095 -0.00035
Bi2 -0.00578 -0.00048 -0.00535
Bi3 0.00089 0.00035 0.00031
Bi4 0.00059 0.00152 -0.00109

Cl32 moved by 0.00368 0.01454 -0.00003
Al1 0.00027 -0.00650 0.00232
Al2 0.00015 0.00040 -0.00003
Al3 -0.00033 -0.00099 0.00023
Al4 0.00154 0.05162 -0.00529
Al5 -0.00104 -0.00028 0.00013
Al6 -0.00010 -0.00023 0.00073
Al7 -0.00012 -0.00018 -0.00041
Al8 0.00195 0.00236 0.00238
Al9 0.00081 0.00015 -0.00007
Al10 0.00028 0.00045 0.00062
Cl1 -0.00049 0.00033 0.00024
Cl2 0.00042 -0.00118 0.00020
Cl3 0.01382 0.01677 -0.00443
Cl4 -0.00777 0.00427 -0.00320
Cl5 -0.00036 0.00014 -0.00106
Cl6 0.00048 -0.00110 -0.00133
Cl7 -0.00026 0.00023 0.00017
Cl8 0.00053 0.00067 -0.00138
Cl9 0.00072 -0.00087 -0.00018
Cl10 -0.00051 0.00060 0.00058
Cl11 -0.00109 -0.00015 -0.00011
Cl12 -0.00187 0.00222 -0.01131
Cl13 -0.00077 0.01103 0.01351
Cl14 0.00079 -0.00068 -0.00102
Cl15 0.00094 0.00007 -0.00053
Cl16 0.00012 0.00087 0.00162
Cl17 -0.00119 0.00068 0.00042
Cl18 0.00066 -0.00047 -0.00003
Cl19 -0.00014 0.00056 -0.00081
Cl20 0.00055 -0.00009 -0.00095
Cl21 0.00074 -0.00094 -0.00039
Cl22 -0.00090 0.00128 0.00111
Cl23 -0.00052 0.00248 -0.00013
Cl24 0.00124 0.00058 -0.00029
Cl25 -0.00075 0.00192 0.00109
Cl26 0.00019 -0.00089 -0.00005
Cl27 0.00127 -0.00311 -0.00269
Cl28 -0.00085 0.00117 0.00018
Cl29 -0.00112 0.00095 0.00009
Cl30 0.00059 -0.00094 -0.00132
Cl31 -0.00115 0.00408 0.00071
Cl32 -0.00815 -0.10310 -0.00902
Cl33 0.00117 -0.00172 0.00051
Cl34 -0.00082 0.00075 0.00055
Cl35 -0.00311 0.00325 -0.00038
Cl36 0.00381 -0.00007 -0.00151
Cl37 -0.00025 0.00115 0.00068
Cl38 0.00008 -0.00077 -0.00062
Cl39 0.00047 -0.00063 -0.00036
Cl40 -0.00117 0.00054 -0.00073
Cl41 -0.00101 0.00177 0.00024
Cl42 0.00081 -0.00075 -0.00030
Bi1 -0.00143 -0.00157 -0.00130
Bi2 0.00258 0.01600 0.02148
Bi3 0.00087 -0.00145 -0.00017
Bi4 -0.00058 -0.00067 0.00163

Cl32 moved by -0.00368 -0.01454 0.00003
Al1 0.00027 0.00655 -0.00017
Al2 -0.00071 -0.00037 -0.00138
Al3 0.00003 0.00047 -0.00014
Al4 -0.00131 -0.05594 0.00726
Al5 -0.00151 -0.00020 0.00101
Al6 -0.00031 0.00024 -0.00074
Al7 0.00033 -0.00002 -0.00012
Al8 -0.00188 -0.00168 -0.00128
Al9 0.00030 -0.00026 -0.00028
Al10 0.00025 -0.00125 0.00090
Cl1 -0.00036 0.00121 -0.00043
Cl2 0.00068 -0.00205 0.00016
Cl3 -0.01302 -0.01901 0.00399
Cl4 0.00624 -0.00377 0.00308
Cl5 -0.00042 0.00043 0.00158
Cl6 0.00249 -0.00131 -0.00022
Cl7 -0.00013 0.00053 0.00051
Cl8 0.00027 -0.00183 0.00033
Cl9 0.00059 -0.00143 0.00016
Cl10 -0.00020 0.00064 0.00094
Cl11 -0.00044 0.00144 0.00012
Cl12 0.00297 -0.00409 0.00946
Cl13 0.00041 -0.00904 -0.01372
Cl14 0.00074 -0.00217 -0.00070
Cl15 0.00055 -0.00225 -0.00005
Cl16 -0.00086 -0.00060 0.00006
Cl17 -0.00101 0.00118 0.00049
Cl18 0.00081 -0.00054 0.00012
Cl19 0.00012 0.00014 0.00043
Cl20 0.00071 -0.00012 -0.00167
Cl21 0.00063 -0.00123 -0.00033
Cl22 -0.00092 0.00112 0.00134
Cl23 -0.00079 -0.00084 0.00059
Cl24 -0.00114 -0.00237 -0.00156
Cl25 -0.00069 0.00168 0.00070
Cl26 0.00020 -0.00083 0.00033
Cl27 0.00118 0.00031 0.00104
Cl28 -0.00111 0.00113 0.00045
Cl29 -0.00118 0.00047 0.00035
Cl30 0.00039 -0.00124 -0.00133
Cl31 -0.00145 -0.00097 -0.00022
Cl32 0.00923 0.10529 0.00744
Cl33 -0.00095 0.00003 -0.00095
Cl34 -0.00044 0.00069 0.00045
Cl35 0.00139 -0.00081 0.00071
Cl36 -0.00015 -0.00182 -0.00056
Cl37 -0.00038 0.00055 0.00176
Cl38 0.00077 -0.00041 0.00036
Cl39 0.00066 -0.00011 -0.00014
Cl40 -0.00040 0.00095 0.00280
Cl41 -0.00134 0.00128 0.00044
Cl42 0.00086 -0.00070 -0.00061
Bi1 0.00048 0.00397 -0.00002
Bi2 -0.00366 -0.01545 -0.02050
Bi3 0.00111 0.00118 0.00069
Bi4 0.00211 0.00321 -0.00296

Cl32 moved by 0.00010 0.00062 0.01499
Al1 0.00063 0.00255 0.00137
Al2 -0.00863 0.00009 -0.00318
Al3 -0.00020 -0.00001 -0.00153
Al4 0.00005 0.01205 0.01208
Al5 -0.00119 -0.00052 0.00251
Al6 -0.00025 0.00051 -0.00288
Al7 -0.00031 0.00072 -0.00410
Al8 -0.00591 0.00074 -0.00283
Al9 -0.00034 -0.00083 -0.00029
Al10 -0.00081 -0.00108 0.00105
Cl1 -0.00033 0.00115 -0.00091
Cl2 0.00058 -0.00105 -0.00064
Cl3 -0.00317 -0.00658 -0.00117
Cl4 0.00408 -0.00388 -0.00012
Cl5 -0.00604 -0.00198 0.00093
Cl6 0.00671 -0.00121 -0.00183
Cl7 0.00118 -0.00019 0.00301
Cl8 0.00026 -0.00116 0.00025
Cl9 0.00035 -0.00126 0.00051
Cl10 0.00000 0.00083 0.00161
Cl11 -0.00030 0.00054 0.00021
Cl12 0.00555 -0.01326 0.02011
Cl13 -0.00073 0.00924 -0.00047
Cl14 0.00077 -0.00189 0.00002
Cl15 0.00080 -0.00108 -0.00062
Cl16 -0.00038 -0.00059 -0.00053
Cl17 0.00035 0.00184 0.00048
Cl18 0.00055 -0.00042 0.00069
Cl19 0.00053 -0.00041 0.00120
Cl20 0.00068 0.00028 -0.00174
Cl21 0.00066 -0.00114 0.00003
Cl22 -0.00081 0.00139 0.00190
Cl23 -0.00079 -0.00012 -0.00049
Cl24 -0.00062 -0.00170 -0.00183
Cl25 -0.00064 0.00203 0.00024
Cl26 0.00080 -0.00180 0.00172
Cl27 0.00058 -0.00518 -0.00216
Cl28 -0.00156 0.00087 -0.00068
Cl29 -0.00129 0.00058 0.00062
Cl30 0.00072 -0.00091 -0.00047
Cl31 -0.00135 0.00212 0.00074
Cl32 -0.00644 -0.01237 -0.09583
Cl33 0.00370 -0.00017 0.00126
Cl34 -0.00189 0.00098 0.00213
Cl35 -0.00035 0.00110 -0.00033
Cl36 0.00154 -0.00121 -0.00222
Cl37 -0.00033 0.00038 0.00147
Cl38 0.00107 -0.00077 0.00182
Cl39 0.00100 -0.00004 0.00000
Cl40 0.00640 0.00690 0.01968
Cl41 -0.00153 0.00096 0.00086
Cl42 0.00128 -0.00047 0.00093
Bi1 -0.00058 0.00113 0.00230
Bi2 0.00242 0.00947 0.04670
Bi3 0.00103 0.00042 -0.00211
Bi4 0.00250 0.00438 0.00055

Cl32 moved by -0.00010 -0.00062 -0.01499
Al1 -0.00008 -0.00260 0.00079
Al2 0.00831 -0.00007 0.00180
Al3 -0.00008 -0.00048 0.00163
Al4 -0.00021 -0.01159 -0.01130
Al5 -0.00134 0.00001 -0.00138
Al6 -0.00018 -0.00049 0.00290
Al7 0.00053 -0.00095 0.00364
Al8 0.00596 -0.00007 0.00404
Al9 0.00148 0.00075 -0.00008
Al10 0.00136 0.00028 0.00050
Cl1 -0.00052 0.00039 0.00073
Cl2 0.00053 -0.00218 0.00103
Cl3 0.00452 0.00493 0.00055
Cl4 -0.00578 0.00446 -0.00010
Cl5 0.00540 0.00260 -0.00044
Cl6 -0.00388 -0.00119 0.00033
Cl7 -0.00161 0.00097 -0.00238
Cl8 0.00054 0.00002 -0.00135
Cl9 0.00097 -0.00105 -0.00052
Cl10 -0.00071 0.00040 -0.00010
Cl11 -0.00124 0.00074 -0.00021
Cl12 -0.00440 0.01100 -0.02155
Cl13 0.00031 -0.00703 0.00066
Cl14 0.00075 -0.00096 -0.00174
Cl15 0.00068 -0.00111 0.00004
Cl16 -0.00035 0.00088 0.00224
Cl17 -0.00259 0.00000 0.00043
Cl18 0.00093 -0.00059 -0.00061
Cl19 -0.00054 0.00110 -0.00161
Cl20 0.00058 -0.00049 -0.00089
Cl21 0.00072 -0.00103 -0.00076
Cl22 -0.00101 0.00101 0.00054
Cl23 -0.00053 0.00176 0.00095
Cl24 0.00076 -0.00005 0.00000
Cl25 -0.00081 0.00155 0.00157
Cl26 -0.00043 0.00010 -0.00147
Cl27 0.00187 0.00241 0.00063
Cl28 -0.00040 0.00144 0.00134
Cl29 -0.00100 0.00084 -0.00018
Cl30 0.00026 -0.00127 -0.00220
Cl31 -0.00126 0.00090 -0.00031
Cl32 0.00802 0.01035 0.09884
Cl33 -0.00342 -0.00150 -0.00168
Cl34 0.00058 0.00047 -0.00112
Cl35 -0.00134 0.00132 0.00067
Cl36 0.00204 -0.00072 0.00020
Cl37 -0.00031 0.00133 0.00099
Cl38 -0.00022 -0.00042 -0.00209
Cl39 0.00012 -0.00070 -0.00050
Cl40 -0.00818 -0.00563 -0.01825
Cl41 -0.00082 0.00211 -0.00020
Cl42 0.00038 -0.00097 -0.00185
Bi1 -0.00038 0.00129 -0.00370
Bi2 -0.00398 -0.00962 -0.04919
Bi3 0.00093 -0.00074 0.00270
Bi4 -0.00096 -0.00190 -0.00196

Cl33 moved by 0.01500 0.00004 0.00003
Al1 -0.00088 0.00030 0.00087
Al2 -0.00078 0.00060 -0.00120
Al3 0.00010 -0.00083 0.00057
Al4 -0.00175 -0.00163 -0.00427
Al5 -0.00043 -0.00333 0.00392
Al6 0.00056 -0.00255 0.00037
Al7 -0.00601 -0.00012 -0.00075
Al8 0.01614 -0.01384 0.00299
Al9 0.00100 -0.00003 -0.00007
Al10 0.04838 -0.00440 0.00085
Cl1 0.00778 0.00117 -0.01072
Cl2 0.00047 -0.00138 0.00000
Cl3 0.00167 -0.00056 0.00018
Cl4 -0.00228 0.00341 0.00229
Cl5 -0.00063 0.00015 0.00030
Cl6 0.00182 -0.00127 -0.00079
Cl7 0.00021 0.00000 0.00076
Cl8 0.00073 -0.00109 -0.00052
Cl9 0.00064 -0.00072 -0.00015
Cl10 -0.00097 0.00095 0.00077
Cl11 0.01387 -0.02245 0.00394
Cl12 0.01169 0.01009 0.00026
Cl13 -0.00005 0.00114 0.00044
Cl14 0.00073 -0.00129 -0.00101
Cl15 0.00083 -0.00055 -0.00086
Cl16 0.00001 0.00018 0.00109
Cl17 -0.00101 0.00085 0.00049
Cl18 0.00027 -0.00020 -0.00061
Cl19 -0.00097 0.00086 -0.00005
Cl20 0.00665 0.00797 -0.00507
Cl21 0.00192 -0.00058 -0.00045
Cl22 -0.00074 0.00097 0.00092
Cl23 -0.00011 0.00155 0.00061
Cl24 0.00049 -0.00100 -0.00107
Cl25 -0.00077 0.00187 0.00070
Cl26 0.00125 -0.00107 0.00098
Cl27 0.00114 -0.00179 -0.00074
Cl28 -0.00148 0.00149 -0.00028
Cl29 -0.00140 0.00097 0.00009
Cl30 0.00054 -0.00108 -0.00150
Cl31 -0.00102 0.00082 0.00034
Cl32 0.00269 -0.00103 0.00334
Cl33 -0.11512 0.01356 -0.00271
Cl34 0.00144 0.00091 0.00098
Cl35 -0.00006 0.00187 -0.00034
Cl36 0.00065 -0.00066 -0.00137
Cl37 -0.00035 0.00092 0.00115
Cl38 -0.00115 0.00341 -0.00335
Cl39 0.00044 -0.00059 -0.00020
Cl40 -0.00021 0.00085 0.00165
Cl41 0.00158 0.00102 -0.00006
Cl42 0.01400 0.00194 0.00883
Bi1 -0.00102 0.00047 0.00002
Bi2 -0.00119 0.00046 -0.00184
Bi3 -0.00086 0.00207 0.00073
Bi4 0.00156 0.00125 -0.00046

Cl33 moved by -0.01500 -0.00004 -0.00003
Al1 0.00144 -0.00026 0.00128
Al2 0.00031 -0.00056 -0.00020
Al3 -0.00039 0.00031 -0.00048
Al4 0.00152 0.00241 0.00495
Al5 -0.00211 0.00282 -0.00278
Al6 -0.00097 0.00250 -0.00036
Al7 0.00623 -0.00009 0.00027
Al8 -0.01618 0.01451 -0.00189
Al9 0.00013 -0.00006 -0.00029
Al10 -0.04252 0.00371 0.00051
Cl1 -0.00849 0.00035 0.01033
Cl2 0.00063 -0.00184 0.00037
Cl3 -0.00044 -0.00128 -0.00074
Cl4 0.00075 -0.00280 -0.00233
Cl5 -0.00010 0.00046 0.00022
Cl6 0.00110 -0.00114 -0.00075
Cl7 -0.00062 0.00076 -0.00009
Cl8 0.00007 -0.00006 -0.00055
Cl9 0.00069 -0.00157 0.00014
Cl10 0.00026 0.00029 0.00074
Cl11 -0.01522 0.02328 -0.00385
Cl12 -0.01080 -0.01224 -0.00216
Cl13 -0.00037 0.00116 -0.00034
Cl14 0.00080 -0.00155 -0.00071
Cl15 0.00065 -0.00164 0.00028
Cl16 -0.00075 0.00009 0.00060
Cl17 -0.00121 0.00100 0.00041
Cl18 0.00119 -0.00080 0.00068
Cl19 0.00096 -0.00015 -0.00034
Cl20 -0.00531 -0.00805 0.00241
Cl21 -0.00054 -0.00159 -0.00028
Cl22 -0.00108 0.00143 0.00154
Cl23 -0.00120 0.00008 -0.00015
Cl24 -0.00037 -0.00077 -0.00077
Cl25 -0.00067 0.00173 0.00110
Cl26 -0.00086 -0.00064 -0.00070
Cl27 0.00132 -0.00101 -0.00082
Cl28 -0.00048 0.00082 0.00092
Cl29 -0.00090 0.00045 0.00035
Cl30 0.00044 -0.00109 -0.00115
Cl31 -0.00160 0.00222 0.00010
Cl32 -0.00148 -0.00217 -0.00372
Cl33 0.10978 -0.01498 0.00240
Cl34 -0.00272 0.00053 0.00001
Cl35 -0.00163 0.00057 0.00068
Cl36 0.00294 -0.00128 -0.00067
Cl37 -0.00028 0.00078 0.00130
Cl38 0.00202 -0.00447 0.00295
Cl39 0.00067 -0.00015 -0.00030
Cl40 -0.00143 0.00057 0.00022
Cl41 -0.00400 0.00206 0.00076
Cl42 -0.01213 -0.00332 -0.00951
Bi1 0.00007 0.00194 -0.00137
Bi2 0.00004 -0.00010 0.00286
Bi3 0.00284 -0.00239 -0.00019
Bi4 -0.00001 0.00126 -0.00091

Cl33 moved by 0.00368 0.01454 -0.00003
Al1 -0.00029 -0.00149 0.00071
Al2 -0.00039 0.00086 -0.00078
Al3 -0.00045 -0.00185 -0.00107
Al4 -0.00415 0.00009 -0.00330
Al5 -0.00217 -0.00068 0.00598
Al6 -0.00035 -0.00437 0.00147
Al7 -0.00363 0.00080 -0.00010
Al8 0.00111 0.04305 -0.00628
Al9 0.00136 0.00008 0.00061
Al10 -0.00333 0.01482 -0.00014
Cl1 0.00165 -0.00144 -0.00298
Cl2 0.00041 -0.00123 -0.00001
Cl3 0.00108 -0.00061 0.00008
Cl4 0.00213 0.01206 0.00838
Cl5 -0.00063 -0.00018 0.00031
Cl6 0.00161 -0.00134 -0.00082
Cl7 0.00015 -0.00053 0.00049
Cl8 0.00043 0.00050 -0.00074
Cl9 0.00128 0.00017 -0.00015
Cl10 -0.00089 0.00081 0.00026
Cl11 -0.01942 0.00948 -0.00191
Cl12 0.01116 0.00688 -0.00031
Cl13 0.00038 0.00068 0.00106
Cl14 0.00080 -0.00108 -0.00102
Cl15 0.00120 0.00003 -0.00120
Cl16 -0.00018 0.00040 0.00107
Cl17 -0.00120 0.00085 0.00041
Cl18 0.00029 0.00006 -0.00118
Cl19 -0.00014 0.00201 -0.00107
Cl20 0.01269 0.01096 -0.00806
Cl21 0.00112 -0.00079 -0.00042
Cl22 -0.00119 0.00372 0.00364
Cl23 0.00016 0.00184 0.00040
Cl24 0.00006 -0.00058 -0.00067
Cl25 -0.00081 0.00209 0.00069
Cl26 0.00081 -0.00128 0.00104
Cl27 0.00093 -0.00187 -0.00069
Cl28 -0.00102 0.00123 -0.00006
Cl29 -0.00083 0.00146 -0.00002
Cl30 0.00037 -0.00085 -0.00109
Cl31 -0.00145 0.00271 0.00003
Cl32 0.00173 -0.00246 0.00139
Cl33 -0.01350 -0.10764 0.01502
Cl34 0.00022 -0.00021 0.00040
Cl35 0.00002 0.00166 -0.00064
Cl36 0.00144 0.00026 -0.00475
Cl37 -0.00022 0.00091 0.00073
Cl38 0.00104 0.00837 -0.01122
Cl39 0.00031 -0.00072 -0.00024
Cl40 -0.00055 0.00064 0.00108
Cl41 -0.00088 0.00150 0.00026
Cl42 0.00996 -0.00085 0.00490
Bi1 -0.00117 -0.00029 -0.00036
Bi2 -0.00080 0.00144 -0.00036
Bi3 0.00220 -0.00175 0.00006
Bi4 0.00154 0.00166 0.00120

Cl33 moved by -0.00368 -0.01454 0.00003
Al1 0.00085 0.00153 0.00143
Al2 -0.00008 -0.00084 -0.00061
Al3 0.00016 0.00135 0.00115
Al4 0.00400 0.00067 0.00398
Al5 -0.00036 0.00025 -0.00483
Al6 -0.00008 0.00439 -0.00148
Al7 0.00388 -0.00102 -0.00039
Al8 -0.00125 -0.04747 0.00853
Al9 -0.00024 -0.00017 -0.00096
Al10 0.00419 -0.01562 0.00166
Cl1 -0.00260 0.00296 0.00290
Cl2 0.00069 -0.00200 0.00038
Cl3 0.00015 -0.00122 -0.00065
Cl4 -0.00375 -0.01186 -0.00874
Cl5 -0.00011 0.00080 0.00021
Cl6 0.00131 -0.00107 -0.00072
Cl7 -0.00056 0.00129 0.00017
Cl8 0.00037 -0.00166 -0.00033
Cl9 0.00003 -0.00247 0.00014
Cl10 0.00019 0.00043 0.00126
Cl11 0.01809 -0.00815 0.00194
Cl12 -0.01034 -0.00895 -0.00158
Cl13 -0.00081 0.00163 -0.00098
Cl14 0.00072 -0.00177 -0.00070
Cl15 0.00028 -0.00223 0.00062
Cl16 -0.00056 -0.00013 0.00062
Cl17 -0.00102 0.00100 0.00050
Cl18 0.00118 -0.00108 0.00127
Cl19 0.00014 -0.00131 0.00069
Cl20 -0.01110 -0.01091 0.00531
Cl21 0.00025 -0.00139 -0.00030
Cl22 -0.00064 -0.00123 -0.00111
Cl23 -0.00148 -0.00022 0.00006
Cl24 0.00006 -0.00119 -0.00117
Cl25 -0.00063 0.00151 0.00111
Cl26 -0.00043 -0.00043 -0.00078
Cl27 0.00153 -0.00093 -0.00086
Cl28 -0.00093 0.00107 0.00071
Cl29 -0.00146 -0.00005 0.00046
Cl30 0.00061 -0.00133 -0.00158
Cl31 -0.00117 0.00032 0.00041
Cl32 -0.00047 -0.00070 -0.00169
Cl33 0.01344 0.11115 -0.01659
Cl34 -0.00151 0.00165 0.00059
Cl35 -0.00171 0.00076 0.00097
Cl36 0.00215 -0.00217 0.00265
Cl37 -0.00041 0.00079 0.00172
Cl38 -0.00018 -0.00961 0.01113
Cl39 0.00081 -0.00001 -0.00025
Cl40 -0.00109 0.00079 0.00080
Cl41 -0.00147 0.00157 0.00041
Cl42 -0.00833 -0.00064 -0.00581
Bi1 0.00021 0.00271 -0.00099
Bi2 -0.00034 -0.00109 0.00138
Bi3 -0.00021 0.00146 0.00050
Bi4 0.00001 0.00085 -0.00257

Cl33 moved by 0.00010 0.00062 0.01499
Al1 0.00011 -0.00004 0.00149
Al2 -0.00049 0.00029 -0.00155
Al3 0.00006 0.00033 -0.00024
Al4 -0.00200 0.00078 0.00097
Al5 -0.00141 0.00218 -0.00057
Al6 -0.00056 0.00401 0.00003
Al7 -0.00247 0.00018 0.00072
Al8 0.00011 -0.00658 0.01106
Al9 -0.00013 0.00020 -0.00119
Al10 0.00280 -0.00094 0.00983
Cl1 -0.00968 0.00073 0.00813
Cl2 0.00066 -0.00181 0.00070
Cl3 0.00058 -0.00093 -0.00041
Cl4 0.00108 0.00830 0.00344
Cl5 -0.00034 0.00028 0.00029
Cl6 0.00149 -0.00115 -0.00029
Cl7 -0.00001 0.00010 0.00045
Cl8 0.00046 -0.00058 -0.00082
Cl9 0.00013 -0.00185 0.00018
Cl10 0.00016 0.00037 0.00096
Cl11 0.00194 -0.00154 -0.00374
Cl12 -0.00007 -0.00180 -0.00246
Cl13 -0.00001 0.00100 0.00036
Cl14 0.00073 -0.00160 -0.00051
Cl15 0.00058 -0.00111 -0.00016
Cl16 -0.00042 0.00015 0.00081
Cl17 -0.00106 0.00088 0.00062
Cl18 0.00122 -0.00098 0.00139
Cl19 0.00005 -0.00020 -0.00106
Cl20 -0.00156 -0.00272 -0.00149
Cl21 0.00120 -0.00062 -0.00056
Cl22 -0.00075 0.00221 0.00159
Cl23 -0.00034 0.00088 0.00014
Cl24 -0.00005 -0.00092 -0.00097
Cl25 -0.00062 0.00164 0.00131
Cl26 0.00066 -0.00094 0.00098
Cl27 0.00132 -0.00146 -0.00071
Cl28 -0.00074 0.00102 0.00082
Cl29 -0.00123 0.00051 0.00022
Cl30 0.00042 -0.00121 -0.00143
Cl31 -0.00122 0.00150 0.00001
Cl32 0.00222 -0.00127 0.00134
Cl33 -0.00247 0.01122 -0.04784
Cl34 -0.00064 0.00062 -0.00046
Cl35 -0.00132 0.00064 0.00044
Cl36 0.00203 -0.00280 0.00206
Cl37 -0.00039 0.00081 0.00162
Cl38 -0.00036 -0.01384 0.01115
Cl39 0.00073 -0.00043 -0.00013
Cl40 -0.00074 0.00079 0.00134
Cl41 -0.00169 0.00158 0.00057
Cl42 0.01208 0.00087 0.00468
Bi1 -0.00013 0.00175 -0.00138
Bi2 -0.00066 0.00023 -0.00045
Bi3 0.00042 -0.00013 0.00088
Bi4 0.00032 0.00139 -0.00212

Cl33 moved by -0.00010 -0.00062 -0.01499
Al1 0.00045 0.00006 0.00066
Al2 0.00002 -0.00026 0.00017
Al3 -0.00035 -0.00083 0.00034
Al4 0.00182 -0.00002 -0.00030
Al5 -0.00112 -0.00268 0.00170
Al6 0.00013 -0.00398 -0.00002
Al7 0.00270 -0.00038 -0.00120
Al8 -0.00016 0.00742 -0.01012
Al9 0.00124 -0.00030 0.00084
Al10 -0.00256 0.00024 -0.00836
Cl1 0.00905 0.00078 -0.00846
Cl2 0.00044 -0.00142 -0.00033
Cl3 0.00065 -0.00090 -0.00015
Cl4 -0.00267 -0.00793 -0.00359
Cl5 -0.00040 0.00033 0.00023
Cl6 0.00142 -0.00126 -0.00125
Cl7 -0.00040 0.00066 0.00021
Cl8 0.00034 -0.00057 -0.00025
Cl9 0.00118 -0.00045 -0.00019
Cl10 -0.00086 0.00086 0.00056
Cl11 -0.00363 0.00299 0.00370
Cl12 0.00118 -0.00007 0.00054
Cl13 -0.00041 0.00131 -0.00027
Cl14 0.00079 -0.00125 -0.00121
Cl15 0.00090 -0.00108 -0.00041
Cl16 -0.00032 0.00012 0.00088
Cl17 -0.00116 0.00097 0.00029
Cl18 0.00025 -0.00004 -0.00129
Cl19 -0.00006 0.00091 0.00067
Cl20 0.00282 0.00249 -0.00112
Cl21 0.00018 -0.00155 -0.00016
Cl22 -0.00107 0.00022 0.00086
Cl23 -0.00097 0.00075 0.00032
Cl24 0.00017 -0.00085 -0.00087
Cl25 -0.00082 0.00195 0.00049
Cl26 -0.00028 -0.00077 -0.00071
Cl27 0.00113 -0.00135 -0.00084
Cl28 -0.00122 0.00128 -0.00017
Cl29 -0.00107 0.00091 0.00022
Cl30 0.00056 -0.00096 -0.00123
Cl31 -0.00139 0.00153 0.00044
Cl32 -0.00100 -0.00191 -0.00166
Cl33 0.00287 -0.01300 0.04755
Cl34 -0.00064 0.00082 0.00145
Cl35 -0.00037 0.00179 -0.00010
Cl36 0.00157 0.00094 -0.00421
Cl37 -0.00025 0.00089 0.00083
Cl38 0.00119 0.01233 -0.01112
Cl39 0.00040 -0.00031 -0.00037
Cl40 -0.00089 0.00063 0.00053
Cl41 -0.00069 0.00148 0.00011
Cl42 -0.01022 -0.00228 -0.00551
Bi1 -0.00082 0.00066 0.00003
Bi2 -0.00048 0.00012 0.00146
Bi3 0.00156 -0.00018 -0.00034
Bi4 0.00124 0.00112 0.00075

Cl34 moved by 0.01500 0.00004 0.00003
Al1 0.00041 -0.00015 0.00192
Al2 0.00045 -0.00058 -0.00272
Al3 -0.00104 0.00023 -0.00015
Al4 -0.00138 0.00126 0.00119
Al5 -0.00013 0.00126 -0.00327
Al6 -0.00036 -0.00020 0.00075
Al7 0.01595 -0.00435 -0.01520
Al8 -0.00610 0.00003 0.00076
Al9 0.00103 -0.00016 -0.00033
Al10 0.04903 -0.00310 -0.00165
Cl1 0.00452 0.00079 0.00833
Cl2 0.00045 -0.00154 0.00028
Cl3 0.00066 -0.00183 -0.00076
Cl4 0.00049 0.00032 0.00010
Cl5 -0.00002 0.00042 0.00026
Cl6 0.00136 -0.00116 -0.00055
Cl7 -0.00171 -0.00028 0.00399
Cl8 0.00047 0.00068 -0.00135
Cl9 0.00104 -0.00110 -0.00008
Cl10 -0.00061 0.00061 0.00067
Cl11 0.01289 0.00971 -0.00114
Cl12 0.00342 -0.00158 -0.00109
Cl13 -0.00004 0.00101 0.00009
Cl14 0.00088 -0.00162 -0.00063
Cl15 0.00015 -0.00150 0.00033
Cl16 -0.00061 0.00003 0.00050
Cl17 -0.00152 0.00064 0.00089
Cl18 0.00072 -0.00049 0.00000
Cl19 0.00107 0.00109 -0.00086
Cl20 0.00846 -0.00976 0.00405
Cl21 -0.00052 0.00239 0.00149
Cl22 0.00027 0.00126 0.00134
Cl23 -0.00022 0.00073 0.00015
Cl24 -0.00037 -0.00084 -0.00099
Cl25 -0.00079 0.00179 0.00103
Cl26 -0.00071 -0.00064 0.00047
Cl27 0.00150 -0.00127 -0.00076
Cl28 -0.00088 0.00091 0.00086
Cl29 -0.00110 0.00062 0.00027
Cl30 0.00122 -0.00083 -0.00080
Cl31 -0.00124 0.00208 -0.00028
Cl32 0.00153 -0.00201 -0.00139
Cl33 0.00219 -0.00047 -0.00025
Cl34 -0.11719 0.01012 0.01339
Cl35 -0.00202 0.00133 0.00023
Cl36 0.00251 -0.00109 -0.00027
Cl37 -0.00008 0.00060 0.00130
Cl38 0.00076 -0.00048 -0.00068
Cl39 -0.00003 -0.00017 -0.00001
Cl40 -0.00077 0.00079 0.00127
Cl41 0.01274 0.00785 0.01197
Cl42 0.01607 -0.00758 -0.02212
Bi1 0.00044 0.00111 -0.00085
Bi2 -0.00079 0.00001 0.00064
Bi3 -0.00251 -0.00624 0.00114
Bi4 0.00007 0.00137 -0.00147

Cl34 moved by -0.01500 -0.00004 -0.00003
Al1 0.00015 0.00019 0.00021
Al2 -0.00092 0.00062 0.00139
Al3 0.00075 -0.00074 0.00025
Al4 0.00120 -0.00049 -0.00051
Al5 -0.00241 -0.00176 0.00442
Al6 -0.00007 0.00022 -0.00078
Al7 -0.01563 0.00414 0.01465
Al8 0.00615 0.00060 0.00034
Al9 0.00008 0.00006 -0.00002
Al10 -0.05410 0.00255 0.00275
Cl1 -0.00543 0.00075 -0.00863
Cl2 0.00066 -0.00169 0.00008
Cl3 0.00057 0.00000 0.00021
Cl4 -0.00208 0.00018 -0.00023
Cl5 -0.00071 0.00019 0.00026
Cl6 0.00156 -0.00125 -0.00100
Cl7 0.00129 0.00110 -0.00350
Cl8 0.00033 -0.00184 0.00029
Cl9 0.00027 -0.00120 0.00007
Cl10 -0.00009 0.00063 0.00085
Cl11 -0.01466 -0.00866 0.00118
Cl12 -0.00225 -0.00035 -0.00081
Cl13 -0.00039 0.00130 -0.00001
Cl14 0.00064 -0.00122 -0.00109
Cl15 0.00133 -0.00069 -0.00091
Cl16 -0.00013 0.00024 0.00119
Cl17 -0.00069 0.00122 0.00000
Cl18 0.00075 -0.00052 0.00009
Cl19 -0.00109 -0.00041 0.00049
Cl20 -0.00732 0.00975 -0.00674
Cl21 0.00184 -0.00470 -0.00227
Cl22 -0.00210 0.00114 0.00110
Cl23 -0.00110 0.00089 0.00031
Cl24 0.00049 -0.00093 -0.00085
Cl25 -0.00065 0.00181 0.00077
Cl26 0.00109 -0.00107 -0.00021
Cl27 0.00096 -0.00153 -0.00079
Cl28 -0.00108 0.00139 -0.00021
Cl29 -0.00119 0.00079 0.00017
Cl30 -0.00024 -0.00134 -0.00186
Cl31 -0.00137 0.00095 0.00073
Cl32 -0.00024 -0.00117 0.00105
Cl33 -0.00197 -0.00120 -0.00019
Cl34 0.12176 -0.00896 -0.01233
Cl35 0.00033 0.00111 0.00012
Cl36 0.00108 -0.00084 -0.00177
Cl37 -0.00055 0.00111 0.00115
Cl38 0.00009 -0.00070 0.00043
Cl39 0.00116 -0.00057 -0.00050
Cl40 -0.00088 0.00064 0.00060
Cl41 -0.01487 -0.00470 -0.01100
Cl42 -0.01463 0.00628 0.02168
Bi1 -0.00139 0.00129 -0.00048
Bi2 -0.00034 0.00035 0.00039
Bi3 0.00453 0.00592 -0.00061
Bi4 0.00148 0.00113 0.00010

Cl34 moved by 0.00368 0.01454 -0.00003
Al1 0.00032 -0.00077 0.00175
Al2 -0.00036 0.00133 0.00040
Al3 -0.00041 -0.00058 -0.00046
Al4 -0.00053 0.00031 0.00072
Al5 -0.00160 0.00202 0.00156
Al6 -0.00027 -0.00060 0.00063
Al7 0.00300 0.01033 0.00835
Al8 -0.00479 0.00104 0.00104
Al9 0.00033 -0.00022 -0.00040
Al10 0.00649 0.00849 0.00187
Cl1 0.00284 -0.00088 0.00427
Cl2 0.00058 -0.00161 0.00026
Cl3 -0.00010 0.00212 0.00164
Cl4 0.00011 0.00036 0.00031
Cl5 -0.00035 0.00015 0.00031
Cl6 0.00146 -0.00126 -0.00061
Cl7 -0.00050 0.00140 -0.00806
Cl8 0.00047 0.00000 -0.00107
Cl9 0.00081 -0.00088 -0.00008
Cl10 -0.00043 0.00073 0.00089
Cl11 0.01494 0.00825 -0.00143
Cl12 0.00050 -0.00068 -0.00123
Cl13 -0.00014 0.00113 0.00023
Cl14 0.00080 -0.00143 -0.00058
Cl15 0.00087 -0.00105 -0.00042
Cl16 -0.00035 0.00032 0.00082
Cl17 -0.00095 0.00132 0.00009
Cl18 0.00074 -0.00042 0.00009
Cl19 0.00085 0.00154 -0.00103
Cl20 -0.00608 0.00441 -0.00460
Cl21 0.00312 0.01237 0.00809
Cl22 0.00011 0.00137 0.00155
Cl23 -0.00058 0.00103 0.00008
Cl24 -0.00003 -0.00083 -0.00090
Cl25 -0.00068 0.00191 0.00103
Cl26 0.00002 -0.00168 0.00070
Cl27 0.00123 -0.00150 -0.00071
Cl28 -0.00084 0.00097 0.00066
Cl29 -0.00121 0.00094 0.00014
Cl30 0.00087 -0.00093 -0.00103
Cl31 -0.00132 0.00178 -0.00038
Cl32 0.00072 -0.00163 -0.00021
Cl33 0.00080 -0.00172 -0.00029
Cl34 -0.02048 -0.04626 -0.01631
Cl35 -0.00098 0.00169 -0.00149
Cl36 0.00192 -0.00122 -0.00112
Cl37 -0.00025 0.00077 0.00149
Cl38 0.00076 -0.00064 -0.00076
Cl39 0.00073 -0.00042 -0.00026
Cl40 -0.00108 0.00061 0.00081
Cl41 0.00467 0.00252 0.00485
Cl42 -0.00178 -0.00463 -0.00090
Bi1 -0.00059 0.00121 -0.00090
Bi2 -0.00058 0.00039 0.00030
Bi3 -0.00334 -0.00253 0.00148
Bi4 0.00054 0.00156 -0.00118

Cl34 moved by -0.00368 -0.01454 0.00003
Al1 0.00024 0.00082 0.00039
Al2 -0.00010 -0.00130 -0.00177
Al3 0.00013 0.00008 0.00056
Al4 0.00036 0.00046 -0.00005
Al5 -0.00094 -0.00253 -0.00044
Al6 -0.00015 0.00061 -0.00065
Al7 -0.00271 -0.01068 -0.00875
Al8 0.00487 -0.00041 0.00006
Al9 0.00079 0.00012 0.00004
Al10 -0.00587 -0.00924 -0.00045
Cl1 -0.00370 0.00246 -0.00446
Cl2 0.00053 -0.00162 0.00011
Cl3 0.00136 -0.00406 -0.00228
Cl4 -0.00170 0.00014 -0.00044
Cl5 -0.00038 0.00046 0.00021
Cl6 0.00146 -0.00115 -0.00093
Cl7 0.00010 -0.00061 0.00877
Cl8 0.00033 -0.00116 0.00001
Cl9 0.00050 -0.00142 0.00007
Cl10 -0.00028 0.00051 0.00064
Cl11 -0.01686 -0.00715 0.00147
Cl12 0.00059 -0.00120 -0.00068
Cl13 -0.00028 0.00118 -0.00015
Cl14 0.00073 -0.00141 -0.00113
Cl15 0.00060 -0.00115 -0.00015
Cl16 -0.00039 -0.00006 0.00087
Cl17 -0.00126 0.00053 0.00081
Cl18 0.00073 -0.00060 0.00000
Cl19 -0.00087 -0.00086 0.00065
Cl20 0.00725 -0.00459 0.00197
Cl21 -0.00174 -0.01419 -0.00855
Cl22 -0.00193 0.00103 0.00090
Cl23 -0.00073 0.00059 0.00038
Cl24 0.00015 -0.00095 -0.00094
Cl25 -0.00077 0.00168 0.00077
Cl26 0.00036 -0.00004 -0.00044
Cl27 0.00122 -0.00130 -0.00084
Cl28 -0.00112 0.00134 -0.00002
Cl29 -0.00109 0.00047 0.00030
Cl30 0.00011 -0.00125 -0.00163
Cl31 -0.00128 0.00124 0.00083
Cl32 0.00054 -0.00154 -0.00009
Cl33 -0.00059 0.00006 -0.00016
Cl34 0.01930 0.04776 0.01720
Cl35 -0.00072 0.00075 0.00180
Cl36 0.00167 -0.00071 -0.00092
Cl37 -0.00038 0.00093 0.00096
Cl38 0.00008 -0.00055 0.00050
Cl39 0.00039 -0.00032 -0.00024
Cl40 -0.00055 0.00082 0.00107
Cl41 -0.00700 0.00053 -0.00413
Cl42 0.00362 0.00312 -0.00018
Bi1 -0.00036 0.00122 -0.00045
Bi2 -0.00055 -0.00004 0.00073
Bi3 0.00529 0.00223 -0.00091
Bi4 0.00101 0.00095 -0.00019

Cl34 moved by 0.00010 0.00062 0.01499
Al1 -0.00006 -0.00169 0.00275
Al2 -0.00031 -0.00096 -0.00626
Al3 -0.00013 -0.00055 -0.00073
Al4 0.00100 0.00028 0.00046
Al5 -0.00207 0.00396 -0.00249
Al6 -0.00012 -0.00033 0.00053
Al7 -0.00320 0.01312 0.05499
Al8 -0.00134 0.00037 0.00201
Al9 0.00139 0.00084 -0.00178
Al10 -0.01370 0.00231 0.01626
Cl1 0.00999 -0.00008 0.01186
Cl2 0.00062 -0.00239 0.00131
Cl3 -0.00032 0.00277 0.00083
Cl4 -0.00055 0.00023 -0.00027
Cl5 -0.00016 0.00021 0.00051
Cl6 0.00168 -0.00108 0.00026
Cl7 0.00029 -0.00627 0.01769
Cl8 0.00054 0.00055 -0.00185
Cl9 0.00077 -0.00103 0.00005
Cl10 -0.00066 0.00063 0.00091
Cl11 0.00143 0.00139 -0.00181
Cl12 0.00046 -0.00121 -0.00142
Cl13 -0.00028 0.00106 0.00058
Cl14 0.00076 -0.00162 -0.00017
Cl15 0.00063 -0.00147 0.00001
Cl16 -0.00051 0.00054 0.00103
Cl17 -0.00167 -0.00005 0.00182
Cl18 0.00071 -0.00046 0.00039
Cl19 0.00026 0.00084 -0.00103
Cl20 0.00529 -0.00538 -0.00119
Cl21 0.00308 0.00885 0.00313
Cl22 -0.00032 0.00136 0.00135
Cl23 -0.00079 0.00113 0.00002
Cl24 -0.00004 -0.00075 -0.00101
Cl25 -0.00075 0.00160 0.00173
Cl26 0.00026 -0.00070 0.00184
Cl27 0.00129 -0.00134 -0.00058
Cl28 -0.00044 0.00084 0.00151
Cl29 -0.00124 0.00090 0.00015
Cl30 0.00074 -0.00103 -0.00132
Cl31 -0.00123 0.00164 -0.00093
Cl32 -0.00009 -0.00135 0.00147
Cl33 0.00062 -0.00110 -0.00118
Cl34 0.01210 -0.02298 -0.12218
Cl35 -0.00137 -0.00221 0.00409
Cl36 0.00280 -0.00141 0.00022
Cl37 -0.00042 0.00105 0.00257
Cl38 0.00062 -0.00084 -0.00090
Cl39 -0.00003 -0.00074 0.00033
Cl40 0.00004 0.00107 0.00245
Cl41 0.00891 0.00523 0.00577
Cl42 -0.02130 0.00455 0.01152
Bi1 0.00010 0.00341 -0.00254
Bi2 -0.00116 -0.00011 -0.00224
Bi3 -0.00206 -0.00330 0.00326
Bi4 -0.00005 0.00171 -0.00377

Cl34 moved by -0.00010 -0.00062 -0.01499
Al1 0.00062 0.00175 -0.00062
Al2 -0.00015 0.00096 0.00485
Al3 -0.00016 0.00005 0.00084
Al4 -0.00119 0.00049 0.00021
Al5 -0.00046 -0.00448 0.00358
Al6 -0.00030 0.00034 -0.00053
Al7 0.00362 -0.01168 -0.05018
Al8 0.00131 0.00028 -0.00091
Al9 -0.00026 -0.00094 0.00143
Al10 0.01429 -0.00310 -0.01484
Cl1 -0.01111 0.00161 -0.01226
Cl2 0.00048 -0.00083 -0.00094
Cl3 0.00156 -0.00470 -0.00141
Cl4 -0.00102 0.00027 0.00016
Cl5 -0.00058 0.00041 0.00001
Cl6 0.00124 -0.00132 -0.00180
Cl7 -0.00069 0.00680 -0.01662
Cl8 0.00026 -0.00171 0.00078
Cl9 0.00054 -0.00127 -0.00006
Cl10 -0.00005 0.00061 0.00061
Cl11 -0.00280 -0.00001 0.00181
Cl12 0.00063 -0.00067 -0.00049
Cl13 -0.00014 0.00125 -0.00050
Cl14 0.00077 -0.00122 -0.00155
Cl15 0.00084 -0.00073 -0.00058
Cl16 -0.00022 -0.00028 0.00066
Cl17 -0.00056 0.00189 -0.00090
Cl18 0.00076 -0.00056 -0.00030
Cl19 -0.00026 -0.00014 0.00064
Cl20 -0.00397 0.00511 -0.00135
Cl21 -0.00170 -0.01091 -0.00384
Cl22 -0.00150 0.00104 0.00110
Cl23 -0.00052 0.00049 0.00045
Cl24 0.00016 -0.00102 -0.00083
Cl25 -0.00069 0.00200 0.00007
Cl26 0.00011 -0.00100 -0.00159
Cl27 0.00116 -0.00147 -0.00098
Cl28 -0.00152 0.00146 -0.00086
Cl29 -0.00106 0.00051 0.00028
Cl30 0.00024 -0.00115 -0.00134
Cl31 -0.00138 0.00137 0.00138
Cl32 0.00138 -0.00183 -0.00178
Cl33 -0.00040 -0.00058 0.00073
Cl34 -0.01334 0.02278 0.11771
Cl35 -0.00032 0.00476 -0.00388
Cl36 0.00080 -0.00051 -0.00226
Cl37 -0.00022 0.00066 -0.00012
Cl38 0.00023 -0.00034 0.00063
Cl39 0.00115 0.00000 -0.00083
Cl40 -0.00167 0.00036 -0.00057
Cl41 -0.01111 -0.00214 -0.00501
Cl42 0.02255 -0.00590 -0.01230
Bi1 -0.00105 -0.00102 0.00119
Bi2 0.00002 0.00046 0.00325
Bi3 0.00403 0.00300 -0.00270
Bi4 0.00160 0.00079 0.00240

Cl35 moved by 0.01500 0.00004 0.00003
Al1 -0.00150 -0.00147 0.00057
Al2 -0.00038 -0.00062 -0.00002
Al3 -0.00051 0.00031 -0.00009
Al4 -0.00067 0.00173 -0.00022
Al5 0.05306 -0.00486 -0.00011
Al6 0.00007 0.00011 0.00080
Al7 0.00089 -0.00016 0.00032
Al8 -0.00072 -0.00050 0.00102
Al9 0.00067 -0.00051 0.00318
Al10 0.00118 -0.00339 0.00535
Cl1 0.01048 0.01383 -0.00630
Cl2 -0.00134 0.00569 -0.00408
Cl3 0.00092 -0.00084 -0.00019
Cl4 -0.00005 0.00014 0.00003
Cl5 0.00047 0.00086 0.00021
Cl6 0.00170 -0.00127 -0.00109
Cl7 -0.00027 0.00060 0.00000
Cl8 0.00059 -0.00049 -0.00014
Cl9 0.00068 -0.00126 -0.00005
Cl10 -0.00060 0.00072 0.00027
Cl11 -0.00062 0.00138 -0.00073
Cl12 0.00089 -0.00092 -0.00074
Cl13 0.00012 0.00039 0.00029
Cl14 0.00080 -0.00170 -0.00056
Cl15 0.00608 -0.01695 0.00450
Cl16 -0.00085 -0.00050 0.00103
Cl17 -0.00081 0.00119 0.00010
Cl18 0.00028 -0.00050 -0.00054
Cl19 0.00006 0.00039 -0.00037
Cl20 0.00951 -0.00020 -0.01245
Cl21 0.00035 -0.00131 -0.00038
Cl22 -0.00051 0.00107 0.00112
Cl23 -0.00006 0.00103 0.00035
Cl24 0.00056 0.00009 0.00055
Cl25 -0.00098 0.00128 -0.00183
Cl26 0.00015 -0.00070 -0.00007
Cl27 0.00896 -0.00223 -0.00482
Cl28 0.01525 0.00228 0.01453
Cl29 -0.00130 0.00049 0.00022
Cl30 0.00104 -0.00102 -0.00101
Cl31 0.00152 0.00305 0.00354
Cl32 0.00252 -0.00442 0.00046
Cl33 0.00089 -0.00015 -0.00073
Cl34 -0.00181 0.00088 -0.00003
Cl35 -0.10911 0.01008 -0.00169
Cl36 0.00370 -0.00124 -0.00016
Cl37 0.00004 0.00067 0.00183
Cl38 0.00047 -0.00042 -0.00051
Cl39 0.00070 0.00023 -0.00094
Cl40 -0.00084 0.00068 0.00066
Cl41 -0.00133 0.00132 0.00030
Cl42 0.00022 -0.00043 -0.00127
Bi1 0.00956 -0.00709 0.00255
Bi2 -0.00247 0.00298 0.00153
Bi3 0.00081 0.00023 -0.00178
Bi4 -0.00848 0.00143 -0.00244

Cl35 moved by -0.01500 -0.00004 -0.00003
Al1 0.00208 0.00149 0.00160
Al2 -0.00008 0.00066 -0.00138
Al3 0.00021 -0.00083 0.00019
Al4 0.00051 -0.00095 0.00088
Al5 -0.06202 0.00475 0.00134
Al6 -0.00049 -0.00010 -0.00082
Al7 -0.00067 -0.00005 -0.00082
Al8 0.00077 0.00116 0.00008
Al9 0.00045 0.00042 -0.00360
Al10 -0.00065 0.00259 -0.00383
Cl1 -0.01152 -0.01257 0.00621
Cl2 0.00248 -0.00901 0.00451
Cl3 0.00031 -0.00100 -0.00037
Cl4 -0.00153 0.00035 -0.00015
Cl5 -0.00120 -0.00026 0.00031
Cl6 0.00121 -0.00114 -0.00044
Cl7 -0.00014 0.00017 0.00066
Cl8 0.00020 -0.00067 -0.00093
Cl9 0.00063 -0.00104 0.00004
Cl10 -0.00010 0.00051 0.00126
Cl11 -0.00091 -0.00009 0.00074
Cl12 0.00019 -0.00096 -0.00116
Cl13 -0.00054 0.00191 -0.00021
Cl14 0.00072 -0.00115 -0.00116
Cl15 -0.00474 0.01501 -0.00512
Cl16 0.00005 0.00080 0.00062
Cl17 -0.00141 0.00065 0.00081
Cl18 0.00120 -0.00051 0.00064
Cl19 -0.00007 0.00031 -0.00002
Cl20 -0.00839 0.00002 0.01005
Cl21 0.00102 -0.00086 -0.00034
Cl22 -0.00132 0.00134 0.00134
Cl23 -0.00126 0.00059 0.00011
Cl24 -0.00046 -0.00187 -0.00242
Cl25 -0.00044 0.00232 0.00367
Cl26 0.00023 -0.00101 0.00034
Cl27 -0.00640 -0.00060 0.00315
Cl28 -0.01741 -0.00001 -0.01418
Cl29 -0.00099 0.00093 0.00022
Cl30 -0.00006 -0.00115 -0.00165
Cl31 -0.00405 0.00002 -0.00300
Cl32 -0.00120 0.00116 -0.00073
Cl33 -0.00069 -0.00153 0.00028
Cl34 0.00054 0.00057 0.00101
Cl35 0.11421 -0.00780 0.00190
Cl36 -0.00011 -0.00069 -0.00188
Cl37 -0.00068 0.00104 0.00061
Cl38 0.00038 -0.00077 0.00025
Cl39 0.00042 -0.00097 0.00045
Cl40 -0.00080 0.00075 0.00122
Cl41 -0.00102 0.00175 0.00037
Cl42 0.00144 -0.00102 0.00036
Bi1 -0.01045 0.00939 -0.00382
Bi2 0.00135 -0.00260 -0.00051
Bi3 0.00118 -0.00052 0.00231
Bi4 0.01002 0.00107 0.00104

Cl35 moved by 0.00368 0.01454 -0.00003
Al1 -0.00209 -0.00027 -0.00132
Al2 -0.00143 -0.00143 -0.00132
Al3 0.00001 0.00054 0.00018
Al4 -0.00053 -0.00111 0.00003
Al5 -0.00474 0.01265 -0.00132
Al6 0.00035 0.00004 0.00154
Al7 0.00058 0.00042 0.00190
Al8 -0.00076 -0.00092 0.00108
Al9 -0.00002 -0.00101 0.00731
Al10 -0.00069 -0.00071 0.00674
Cl1 0.01616 0.01512 -0.00852
Cl2 -0.00336 0.01301 -0.00876
Cl3 0.00120 -0.00029 -0.00016
Cl4 -0.00055 0.00063 0.00015
Cl5 -0.00054 0.00080 0.00031
Cl6 0.00161 0.00011 0.00148
Cl7 -0.00010 0.00084 -0.00056
Cl8 0.00074 -0.00088 0.00008
Cl9 0.00047 -0.00123 -0.00015
Cl10 -0.00059 0.00081 -0.00012
Cl11 -0.00028 0.00176 -0.00091
Cl12 0.00060 -0.00073 -0.00094
Cl13 -0.00033 0.00195 0.00013
Cl14 0.00073 -0.00204 -0.00074
Cl15 -0.00787 0.00283 -0.00174
Cl16 0.00413 -0.00077 0.00365
Cl17 0.00003 0.00209 -0.00015
Cl18 -0.00008 -0.00057 -0.00129
Cl19 0.00003 0.00058 -0.00044
Cl20 0.00220 -0.00238 -0.00370
Cl21 0.00042 -0.00154 -0.00051
Cl22 -0.00085 0.00099 0.00099
Cl23 -0.00036 0.00121 0.00059
Cl24 0.00208 0.00129 0.00259
Cl25 -0.00184 0.00026 -0.00534
Cl26 0.00028 -0.00073 0.00003
Cl27 0.00292 -0.00148 -0.00132
Cl28 0.00715 -0.00036 0.00722
Cl29 -0.00154 0.00040 0.00011
Cl30 0.00068 -0.00123 -0.00147
Cl31 0.00024 0.00104 0.00164
Cl32 -0.00068 0.00022 -0.00019
Cl33 0.00093 -0.00037 -0.00093
Cl34 -0.00081 0.00120 -0.00302
Cl35 -0.01926 -0.07762 0.02434
Cl36 0.00261 -0.00186 -0.00053
Cl37 -0.00018 0.00057 0.00175
Cl38 0.00044 -0.00021 -0.00076
Cl39 0.00149 0.00092 -0.00144
Cl40 -0.00079 0.00100 0.00132
Cl41 -0.00149 0.00119 0.00020
Cl42 0.00089 -0.00080 -0.00117
Bi1 0.00379 0.03489 -0.01441
Bi2 0.00124 -0.00187 -0.00088
Bi3 0.00119 0.00101 0.00014
Bi4 -0.00339 0.00205 -0.00141

Cl35 moved by -0.00368 -0.01454 0.00003
Al1 0.00263 0.00033 0.00344
Al2 0.00094 0.00143 -0.00006
Al3 -0.00029 -0.00103 -0.00007
Al4 0.00036 0.00188 0.00063
Al5 0.00194 -0.01313 0.00243
Al6 -0.00076 -0.00002 -0.00153
Al7 -0.00035 -0.00065 -0.00238
Al8 0.00082 0.00157 0.00002
Al9 0.00114 0.00091 -0.00756
Al10 0.00123 -0.00019 -0.00521
Cl1 -0.01747 -0.01388 0.00850
Cl2 0.00437 -0.01593 0.00898
Cl3 0.00004 -0.00154 -0.00040
Cl4 -0.00104 -0.00013 -0.00027
Cl5 -0.00019 -0.00017 0.00020
Cl6 0.00132 -0.00255 -0.00307
Cl7 -0.00030 -0.00006 0.00122
Cl8 0.00006 -0.00029 -0.00114
Cl9 0.00084 -0.00107 0.00014
Cl10 -0.00012 0.00043 0.00163
Cl11 -0.00125 -0.00046 0.00092
Cl12 0.00049 -0.00115 -0.00097
Cl13 -0.00010 0.00035 -0.00005
Cl14 0.00079 -0.00081 -0.00097
Cl15 0.00921 -0.00506 0.00117
Cl16 -0.00482 0.00102 -0.00192
Cl17 -0.00223 -0.00024 0.00105
Cl18 0.00154 -0.00044 0.00136
Cl19 -0.00004 0.00012 0.00006
Cl20 -0.00082 0.00220 0.00093
Cl21 0.00095 -0.00063 -0.00021
Cl22 -0.00097 0.00140 0.00145
Cl23 -0.00095 0.00041 -0.00012
Cl24 -0.00193 -0.00297 -0.00438
Cl25 0.00037 0.00330 0.00703
Cl26 0.00010 -0.00097 0.00024
Cl27 -0.00046 -0.00133 -0.00024
Cl28 -0.00898 0.00271 -0.00649
Cl29 -0.00076 0.00100 0.00032
Cl30 0.00031 -0.00095 -0.00120
Cl31 -0.00282 0.00197 -0.00117
Cl32 0.00196 -0.00338 -0.00009
Cl33 -0.00072 -0.00129 0.00047
Cl34 -0.00046 0.00025 0.00405
Cl35 0.01781 0.07785 -0.02282
Cl36 0.00101 -0.00007 -0.00151
Cl37 -0.00045 0.00114 0.00070
Cl38 0.00041 -0.00097 0.00048
Cl39 -0.00036 -0.00164 0.00093
Cl40 -0.00084 0.00043 0.00056
Cl41 -0.00087 0.00187 0.00047
Cl42 0.00077 -0.00064 0.00024
Bi1 -0.00431 -0.03028 0.01190
Bi2 -0.00238 0.00221 0.00187
Bi3 0.00079 -0.00130 0.00042
Bi4 0.00486 0.00045 0.00001

Cl35 moved by 0.00010 0.00062 0.01499
Al1 0.00061 -0.00009 0.00234
Al2 0.00031 0.00040 -0.00162
Al3 -0.00031 -0.00023 -0.00120
Al4 0.00002 0.00071 0.00093
Al5 0.00720 -0.00190 0.01024
Al6 -0.00030 0.00009 -0.00106
Al7 -0.00042 -0.00027 -0.00217
Al8 0.00038 0.00099 0.00026
Al9 0.00064 -0.00054 -0.00325
Al10 0.00067 0.00285 -0.00137
Cl1 -0.00467 -0.00359 -0.00039
Cl2 0.00224 -0.00744 0.00410
Cl3 0.00061 -0.00107 -0.00039
Cl4 -0.00095 0.00004 -0.00027
Cl5 0.00004 0.00039 0.00018
Cl6 0.00149 -0.00050 0.00005
Cl7 -0.00022 0.00014 0.00111
Cl8 0.00019 -0.00045 -0.00073
Cl9 0.00069 -0.00114 0.00021
Cl10 -0.00027 0.00071 0.00115
Cl11 -0.00097 0.00029 0.00022
Cl12 0.00046 -0.00102 -0.00100
Cl13 -0.00025 0.00123 -0.00044
Cl14 0.00071 -0.00167 -0.00035
Cl15 0.00152 -0.00088 -0.00280
Cl16 -0.00267 0.00041 -0.00050
Cl17 -0.00145 0.00075 0.00083
Cl18 0.00099 -0.00042 0.00069
Cl19 -0.00004 0.00030 0.00004
Cl20 -0.01028 0.00000 0.00821
Cl21 0.00087 -0.00103 -0.00033
Cl22 -0.00094 0.00135 0.00182
Cl23 -0.00075 0.00079 -0.00003
Cl24 -0.00005 0.00005 -0.00416
Cl25 -0.00060 0.00268 0.00077
Cl26 0.00018 -0.00094 0.00061
Cl27 -0.00057 -0.00062 0.00114
Cl28 0.01289 0.00226 0.00851
Cl29 -0.00111 0.00071 0.00040
Cl30 0.00058 -0.00097 -0.00085
Cl31 0.00024 0.00253 0.00117
Cl32 0.00097 -0.00217 -0.00063
Cl33 -0.00037 -0.00152 0.00005
Cl34 -0.00060 -0.00100 0.00448
Cl35 -0.00306 0.02254 -0.04024
Cl36 0.00119 -0.00077 -0.00233
Cl37 -0.00019 0.00065 0.00158
Cl38 0.00039 -0.00074 0.00030
Cl39 0.00025 -0.00075 0.00032
Cl40 -0.00085 0.00063 0.00088
Cl41 -0.00103 0.00158 0.00050
Cl42 0.00102 -0.00084 0.00033
Bi1 -0.00216 -0.01353 0.01115
Bi2 -0.00094 -0.00031 0.00193
Bi3 0.00078 -0.00062 -0.00058
Bi4 -0.00210 0.00195 0.00020

Cl35 moved by -0.00010 -0.00062 -0.01499
Al1 -0.00007 0.00013 -0.00019
Al2 -0.00078 -0.00037 0.00021
Al3 0.00002 -0.00027 0.00129
Al4 -0.00019 0.00008 -0.00026
Al5 -0.00943 0.00134 -0.00899
Al6 -0.00012 -0.00007 0.00105
Al7 0.00064 0.00005 0.00165
Al8 -0.00032 -0.00034 0.00085
Al9 0.00048 0.00046 0.00288
Al10 -0.00013 -0.00364 0.00292
Cl1 0.00386 0.00518 0.00014
Cl2 -0.00114 0.00420 -0.00373
Cl3 0.00062 -0.00077 -0.00017
Cl4 -0.00063 0.00045 0.00015
Cl5 -0.00078 0.00022 0.00034
Cl6 0.00142 -0.00193 -0.00161
Cl7 -0.00019 0.00063 -0.00044
Cl8 0.00061 -0.00071 -0.00033
Cl9 0.00062 -0.00116 -0.00022
Cl10 -0.00043 0.00052 0.00038
Cl11 -0.00056 0.00100 -0.00022
Cl12 0.00062 -0.00087 -0.00091
Cl13 -0.00018 0.00107 0.00052
Cl14 0.00082 -0.00118 -0.00137
Cl15 0.00001 -0.00142 0.00226
Cl16 0.00194 -0.00014 0.00218
Cl17 -0.00077 0.00109 0.00008
Cl18 0.00048 -0.00059 -0.00060
Cl19 0.00003 0.00040 -0.00043
Cl20 0.01130 -0.00018 -0.01068
Cl21 0.00050 -0.00114 -0.00040
Cl22 -0.00088 0.00105 0.00064
Cl23 -0.00056 0.00084 0.00049
Cl24 0.00018 -0.00179 0.00235
Cl25 -0.00084 0.00092 0.00108
Cl26 0.00020 -0.00077 -0.00033
Cl27 0.00311 -0.00219 -0.00276
Cl28 -0.01512 0.00002 -0.00800
Cl29 -0.00118 0.00070 0.00004
Cl30 0.00040 -0.00121 -0.00181
Cl31 -0.00281 0.00050 -0.00070
Cl32 0.00030 -0.00101 0.00033
Cl33 0.00058 -0.00015 -0.00050
Cl34 -0.00069 0.00236 -0.00334
Cl35 0.00125 -0.02010 0.04024
Cl36 0.00242 -0.00116 0.00028
Cl37 -0.00045 0.00105 0.00087
Cl38 0.00046 -0.00044 -0.00056
Cl39 0.00088 0.00001 -0.00082
Cl40 -0.00079 0.00080 0.00100
Cl41 -0.00132 0.00148 0.00018
Cl42 0.00065 -0.00061 -0.00124
Bi1 0.00131 0.01615 -0.01240
Bi2 -0.00018 0.00067 -0.00091
Bi3 0.00119 0.00032 0.00112
Bi4 0.00363 0.00054 -0.00159

Cl36 moved by 0.01500 0.00004 0.00003
Al1 -0.00054 0.00137 0.00132
Al2 -0.00070 0.00039 -0.00070
Al3 0.00008 0.00262 -0.00222
Al4 0.00035 -0.00046 0.00093
Al5 0.05875 -0.00368 -0.00155
Al6 0.00029 0.00036 -0.00054
Al7 -0.00059 -0.00017 -0.00114
Al8 0.00095 0.00046 0.00004
Al9 0.00065 -0.00048 0.00075
Al10 0.00137 0.00211 -0.00405
Cl1 0.00835 -0.01042 0.00539
Cl2 0.00088 -0.00101 -0.00065
Cl3 0.00114 -0.00084 -0.00038
Cl4 -0.00133 0.00026 -0.00008
Cl5 0.00055 0.00271 0.00050
Cl6 0.00240 -0.00123 -0.00070
Cl7 -0.00009 0.00023 0.00062
Cl8 0.00048 -0.00091 -0.00038
Cl9 0.00038 -0.00140 0.00031
Cl10 -0.00050 0.00064 0.00077
Cl11 -0.00140 0.00019 0.00068
Cl12 0.00025 -0.00098 -0.00108
Cl13 -0.00024 0.00171 -0.00035
Cl14 0.00085 -0.00403 -0.00007
Cl15 0.01726 0.01170 -0.00446
Cl16 0.00423 -0.00130 0.00128
Cl17 -0.00082 0.00097 0.00036
Cl18 0.00038 -0.00051 -0.00004
Cl19 -0.00016 0.00030 0.00012
Cl20 0.01055 -0.00021 0.01354
Cl21 0.00147 -0.00081 -0.00027
Cl22 -0.00062 0.00085 0.00229
Cl23 -0.00075 0.00026 0.00025
Cl24 0.00125 -0.00093 -0.00082
Cl25 -0.00081 0.00199 0.00029
Cl26 0.00031 -0.00099 0.00008
Cl27 0.00100 -0.00124 -0.00043
Cl28 0.00453 -0.00144 -0.01683
Cl29 -0.00172 0.00025 0.00055
Cl30 0.00091 -0.00134 -0.00114
Cl31 0.00412 -0.00107 -0.00490
Cl32 0.00148 0.00022 -0.00048
Cl33 -0.00104 -0.00091 0.00001
Cl34 0.00008 0.00067 0.00150
Cl35 0.00107 0.00156 -0.00048
Cl36 -0.11301 0.00492 0.00881
Cl37 -0.00102 0.00085 0.01023
Cl38 0.00027 -0.00057 0.00014
Cl39 0.00053 -0.00039 -0.00029
Cl40 -0.00028 0.00079 0.00121
Cl41 -0.00064 0.00172 0.00042
Cl42 0.00090 -0.00097 0.00059
Bi1 -0.00874 0.00015 0.00091
Bi2 -0.00375 -0.00173 -0.00011
Bi3 -0.00001 -0.00033 0.00096
Bi4 0.01070 0.00012 -0.01067

Cl36 moved by -0.01500 -0.00004 -0.00003
Al1 0.00108 -0.00133 0.00081
Al2 0.00023 -0.00036 -0.00069
Al3 -0.00038 -0.00307 0.00228
Al4 -0.00053 0.00124 -0.00027
Al5 -0.05497 0.00281 0.00267
Al6 -0.00070 -0.00034 0.00053
Al7 0.00081 -0.00005 0.00064
Al8 -0.00089 0.00019 0.00105
Al9 0.00047 0.00038 -0.00109
Al10 -0.00082 -0.00292 0.00556
Cl1 -0.00908 0.01175 -0.00550
Cl2 0.00023 -0.00221 0.00101
Cl3 0.00009 -0.00100 -0.00018
Cl4 -0.00026 0.00024 -0.00004
Cl5 -0.00126 -0.00206 0.00001
Cl6 0.00052 -0.00118 -0.00084
Cl7 -0.00032 0.00054 0.00005
Cl8 0.00032 -0.00025 -0.00068
Cl9 0.00093 -0.00090 -0.00031
Cl10 -0.00021 0.00060 0.00075
Cl11 -0.00014 0.00110 -0.00067
Cl12 0.00083 -0.00091 -0.00083
Cl13 -0.00019 0.00059 0.00043
Cl14 0.00066 0.00114 -0.00164
Cl15 -0.01554 -0.01360 0.00381
Cl16 -0.00501 0.00163 0.00041
Cl17 -0.00139 0.00089 0.00054
Cl18 0.00109 -0.00050 0.00013
Cl19 0.00015 0.00040 -0.00050
Cl20 -0.00914 0.00002 -0.01588
Cl21 -0.00010 -0.00136 -0.00045
Cl22 -0.00119 0.00154 0.00017
Cl23 -0.00056 0.00134 0.00021
Cl24 -0.00112 -0.00084 -0.00101
Cl25 -0.00064 0.00160 0.00151
Cl26 0.00007 -0.00072 0.00019
Cl27 0.00148 -0.00158 -0.00120
Cl28 -0.00631 0.00368 0.01721
Cl29 -0.00058 0.00115 -0.00011
Cl30 0.00009 -0.00083 -0.00150
Cl31 -0.00690 0.00417 0.00555
Cl32 -0.00024 -0.00344 0.00019
Cl33 0.00124 -0.00075 -0.00048
Cl34 -0.00136 0.00078 -0.00050
Cl35 -0.00275 0.00088 0.00081
Cl36 0.10994 -0.00666 -0.01130
Cl37 0.00036 0.00085 -0.00763
Cl38 0.00058 -0.00061 -0.00040
Cl39 0.00059 -0.00035 -0.00021
Cl40 -0.00135 0.00063 0.00067
Cl41 -0.00171 0.00134 0.00025
Cl42 0.00076 -0.00047 -0.00149
Bi1 0.00777 0.00228 -0.00224
Bi2 0.00259 0.00210 0.00115
Bi3 0.00196 0.00004 -0.00045
Bi4 -0.00922 0.00240 0.00953

Cl36 moved by 0.00368 0.01454 -0.00003
Al1 0.00005 0.00019 0.00034
Al2 -0.00041 -0.00009 -0.00077
Al3 -0.00018 0.00031 -0.00101
Al4 -0.00005 -0.00063 0.00064
Al5 0.00990 0.00725 0.00032
Al6 0.00002 0.00004 -0.00016
Al7 -0.00006 0.00004 -0.00028
Al8 -0.00025 0.00001 0.00029
Al9 0.00064 -0.00051 0.00058
Al10 0.00016 0.00167 0.00218
Cl1 -0.00839 0.00646 -0.00387
Cl2 0.00078 -0.00122 -0.00047
Cl3 0.00064 -0.00051 -0.00035
Cl4 -0.00078 0.00021 0.00008
Cl5 0.00065 0.00066 0.00299
Cl6 0.00181 -0.00118 -0.00067
Cl7 -0.00017 0.00039 0.00037
Cl8 0.00044 -0.00071 -0.00028
Cl9 0.00057 -0.00123 0.00019
Cl10 -0.00043 0.00068 0.00069
Cl11 -0.00061 0.00080 -0.00014
Cl12 0.00058 -0.00076 -0.00081
Cl13 -0.00028 0.00143 -0.00012
Cl14 0.00063 -0.00453 0.00061
Cl15 0.01881 0.00953 -0.00410
Cl16 0.00028 0.00123 0.00140
Cl17 -0.00095 0.00109 0.00037
Cl18 0.00050 -0.00046 -0.00004
Cl19 -0.00002 0.00041 -0.00008
Cl20 0.00468 -0.00248 0.00414
Cl21 0.00084 -0.00115 -0.00032
Cl22 -0.00081 0.00113 0.00145
Cl23 -0.00091 0.00382 0.00137
Cl24 0.00072 -0.00086 -0.00070
Cl25 -0.00089 0.00196 0.00023
Cl26 0.00022 -0.00089 0.00020
Cl27 0.00138 -0.00113 -0.00082
Cl28 -0.00234 -0.00114 -0.00036
Cl29 -0.00134 0.00058 0.00033
Cl30 0.00068 -0.00112 -0.00116
Cl31 -0.00169 0.00091 0.00044
Cl32 0.00150 -0.00045 -0.00049
Cl33 0.00013 0.00028 -0.00201
Cl34 -0.00059 0.00048 0.00031
Cl35 -0.00065 0.00047 0.00024
Cl36 -0.01996 -0.02936 -0.00622
Cl37 -0.00044 0.00120 0.00330
Cl38 0.00043 -0.00047 -0.00015
Cl39 0.00055 -0.00025 -0.00034
Cl40 -0.00063 0.00074 0.00100
Cl41 -0.00116 0.00147 0.00035
Cl42 0.00089 -0.00089 -0.00015
Bi1 -0.00586 0.00164 0.00069
Bi2 -0.00192 -0.00058 0.00062
Bi3 0.00073 0.00004 0.00002
Bi4 0.00255 0.00547 0.00018

Cl36 moved by -0.00368 -0.01454 0.00003
Al1 0.00050 -0.00016 0.00180
Al2 -0.00006 0.00011 -0.00062
Al3 -0.00012 -0.00076 0.00109
Al4 -0.00013 0.00140 0.00003
Al5 -0.01254 -0.00789 0.00088
Al6 -0.00043 -0.00002 0.00016
Al7 0.00028 -0.00026 -0.00022
Al8 0.00030 0.00064 0.00082
Al9 0.00048 0.00041 -0.00093
Al10 0.00038 -0.00248 -0.00064
Cl1 0.00765 -0.00494 0.00371
Cl2 0.00033 -0.00201 0.00083
Cl3 0.00059 -0.00132 -0.00021
Cl4 -0.00080 0.00029 -0.00020
Cl5 -0.00140 -0.00011 -0.00257
Cl6 0.00110 -0.00122 -0.00087
Cl7 -0.00024 0.00038 0.00030
Cl8 0.00036 -0.00045 -0.00078
Cl9 0.00074 -0.00108 -0.00020
Cl10 -0.00028 0.00056 0.00083
Cl11 -0.00092 0.00050 0.00014
Cl12 0.00051 -0.00112 -0.00109
Cl13 -0.00014 0.00087 0.00020
Cl14 0.00089 0.00166 -0.00234
Cl15 -0.01690 -0.01148 0.00343
Cl16 -0.00101 -0.00094 0.00030
Cl17 -0.00127 0.00077 0.00054
Cl18 0.00097 -0.00056 0.00012
Cl19 0.00001 0.00028 -0.00030
Cl20 -0.00345 0.00223 -0.00679
Cl21 0.00053 -0.00103 -0.00041
Cl22 -0.00101 0.00127 0.00101
Cl23 -0.00041 -0.00208 -0.00085
Cl24 -0.00060 -0.00091 -0.00114
Cl25 -0.00056 0.00163 0.00157
Cl26 0.00016 -0.00082 0.00007
Cl27 0.00110 -0.00168 -0.00076
Cl28 0.00033 0.00347 0.00111
Cl29 -0.00096 0.00083 0.00011
Cl30 0.00032 -0.00106 -0.00149
Cl31 -0.00090 0.00211 0.00001
Cl32 -0.00028 -0.00276 0.00021
Cl33 0.00009 -0.00197 0.00161
Cl34 -0.00069 0.00096 0.00068
Cl35 -0.00105 0.00195 0.00010
Cl36 0.02331 0.02727 0.00363
Cl37 -0.00021 0.00051 -0.00075
Cl38 0.00042 -0.00072 -0.00011
Cl39 0.00057 -0.00048 -0.00016
Cl40 -0.00101 0.00069 0.00087
Cl41 -0.00119 0.00159 0.00032
Cl42 0.00077 -0.00056 -0.00076
Bi1 0.00487 0.00079 -0.00202
Bi2 0.00080 0.00094 0.00040
Bi3 0.00124 -0.00033 0.00050
Bi4 -0.00105 -0.00291 -0.00117

Cl36 moved by 0.00010 0.00062 0.01499
Al1 0.00145 -0.00052 0.00085
Al2 -0.00004 -0.00013 -0.00136
Al3 -0.00086 0.00673 -0.00506
Al4 -0.00034 -0.00071 0.00190
Al5 -0.02079 0.00108 0.01465
Al6 0.00024 0.00138 -0.00170
Al7 -0.00041 0.00007 -0.00252
Al8 0.00044 0.00255 -0.00077
Al9 0.00072 -0.00060 0.00051
Al10 -0.00073 0.00424 -0.00385
Cl1 0.00403 -0.00444 -0.00004
Cl2 0.00055 -0.00104 -0.00073
Cl3 0.00045 -0.00080 -0.00041
Cl4 -0.00098 0.00014 -0.00020
Cl5 0.00161 0.00564 -0.00079
Cl6 0.00182 -0.00105 -0.00077
Cl7 -0.00020 0.00032 0.00103
Cl8 0.00031 -0.00075 0.00025
Cl9 0.00045 -0.00169 0.00058
Cl10 -0.00050 0.00063 0.00114
Cl11 -0.00075 0.00009 0.00041
Cl12 0.00051 -0.00074 -0.00059
Cl13 -0.00024 0.00190 -0.00134
Cl14 0.00037 -0.00742 0.00015
Cl15 0.00119 -0.00097 -0.00281
Cl16 0.00013 -0.00029 0.00052
Cl17 -0.00102 0.00106 0.00045
Cl18 0.00034 -0.00060 0.00023
Cl19 -0.00013 0.00012 0.00066
Cl20 0.01604 -0.00087 0.01501
Cl21 0.00144 -0.00101 0.00006
Cl22 0.00022 0.00052 0.00377
Cl23 -0.00100 0.00329 0.00028
Cl24 0.00000 -0.00098 -0.00144
Cl25 -0.00082 0.00165 0.00002
Cl26 0.00022 -0.00078 0.00084
Cl27 0.00557 -0.00077 -0.00357
Cl28 -0.01054 0.00252 0.00579
Cl29 -0.00194 -0.00054 0.00097
Cl30 0.00204 -0.00117 0.00057
Cl31 -0.00575 0.00320 0.00421
Cl32 0.00043 -0.00197 -0.00134
Cl33 -0.00024 -0.00457 0.00304
Cl34 0.00011 0.00042 0.00172
Cl35 0.00001 0.00147 -0.00115
Cl36 0.01166 -0.00984 -0.10674
Cl37 -0.00247 0.00038 0.02072
Cl38 0.00029 -0.00109 0.00101
Cl39 0.00038 -0.00013 -0.00031
Cl40 -0.00054 0.00061 0.00063
Cl41 -0.00091 0.00138 0.00066
Cl42 0.00107 -0.00092 0.00135
Bi1 -0.00186 0.00114 0.00207
Bi2 -0.00269 -0.00157 0.00370
Bi3 -0.00110 -0.00033 -0.00406
Bi4 0.00277 0.00573 0.05182

Cl36 moved by -0.00010 -0.00062 -0.01499
Al1 -0.00089 0.00056 0.00132
Al2 -0.00043 0.00015 -0.00005
Al3 0.00058 -0.00735 0.00521
Al4 0.00017 0.00148 -0.00122
Al5 0.01835 -0.00157 -0.01331
Al6 -0.00067 -0.00137 0.00170
Al7 0.00062 -0.00028 0.00203
Al8 -0.00039 -0.00188 0.00191
Al9 0.00040 0.00051 -0.00090
Al10 0.00127 -0.00503 0.00547
Cl1 -0.00498 0.00609 -0.00026
Cl2 0.00055 -0.00220 0.00112
Cl3 0.00078 -0.00104 -0.00015
Cl4 -0.00060 0.00035 0.00007
Cl5 -0.00235 -0.00513 0.00132
Cl6 0.00109 -0.00136 -0.00077
Cl7 -0.00021 0.00044 -0.00036
Cl8 0.00049 -0.00040 -0.00133
Cl9 0.00087 -0.00061 -0.00059
Cl10 -0.00020 0.00061 0.00039
Cl11 -0.00077 0.00120 -0.00042
Cl12 0.00057 -0.00115 -0.00133
Cl13 -0.00019 0.00040 0.00143
Cl14 0.00117 0.00466 -0.00186
Cl15 0.00008 -0.00136 0.00230
Cl16 -0.00089 0.00056 0.00117
Cl17 -0.00119 0.00079 0.00046
Cl18 0.00114 -0.00041 -0.00013
Cl19 0.00012 0.00058 -0.00105
Cl20 -0.01440 0.00069 -0.01738
Cl21 -0.00007 -0.00116 -0.00078
Cl22 -0.00205 0.00189 -0.00136
Cl23 -0.00032 -0.00163 0.00018
Cl24 0.00011 -0.00079 -0.00041
Cl25 -0.00062 0.00194 0.00180
Cl26 0.00017 -0.00094 -0.00057
Cl27 -0.00317 -0.00204 0.00206
Cl28 0.00881 -0.00025 -0.00522
Cl29 -0.00034 0.00197 -0.00054
Cl30 -0.00108 -0.00100 -0.00325
Cl31 0.00305 -0.00015 -0.00375
Cl32 0.00084 -0.00119 0.00106
Cl33 0.00045 0.00278 -0.00339
Cl34 -0.00139 0.00102 -0.00075
Cl35 -0.00172 0.00096 0.00149
Cl36 -0.00785 0.00839 0.10831
Cl37 0.00189 0.00132 -0.01871
Cl38 0.00056 -0.00011 -0.00127
Cl39 0.00074 -0.00061 -0.00018
Cl40 -0.00109 0.00082 0.00126
Cl41 -0.00145 0.00168 0.00000
Cl42 0.00060 -0.00053 -0.00227
Bi1 0.00101 0.00128 -0.00346
Bi2 0.00157 0.00193 -0.00273
Bi3 0.00309 0.00003 0.00465
Bi4 -0.00181 -0.00355 -0.05694

Cl37 moved by 0.01500 0.00004 0.00003
Al1 0.00024 0.00031 0.00085
Al2 -0.00047 0.00032 -0.00081
Al3 0.00970 -0.00395 0.00112
Al4 0.00007 0.00044 0.00042
Al5 -0.00019 -0.00057 -0.00033
Al6 0.00057 -0.00354 0.00064
Al7 -0.00041 -0.00012 -0.00005
Al8 0.00013 -0.00019 0.00089
Al9 -0.00001 0.00002 -0.00068
Al10 0.00039 -0.00061 0.00114
Cl1 -0.00049 0.00083 0.00000
Cl2 0.00061 -0.00167 0.00030
Cl3 0.00060 -0.00098 -0.00024
Cl4 -0.00088 0.00029 -0.00020
Cl5 -0.00057 0.00050 0.00006
Cl6 0.00147 -0.00123 -0.00073
Cl7 -0.00016 0.00039 0.00028
Cl8 0.00036 -0.00064 -0.00028
Cl9 -0.00036 -0.00102 0.00000
Cl10 0.00080 0.00125 0.00090
Cl11 -0.00074 0.00070 -0.00005
Cl12 0.00042 -0.00093 -0.00106
Cl13 -0.00027 0.00124 0.00001
Cl14 -0.00137 -0.00146 -0.00077
Cl15 0.00068 -0.00104 -0.00021
Cl16 -0.00027 0.00007 0.00091
Cl17 -0.00089 0.00077 0.00052
Cl18 0.00085 -0.00018 0.00045
Cl19 -0.00003 0.00085 -0.00082
Cl20 0.00047 -0.00001 -0.00145
Cl21 0.00097 -0.00098 -0.00040
Cl22 -0.00293 0.00073 0.00212
Cl23 -0.00074 0.00071 0.00026
Cl24 0.00018 -0.00088 -0.00081
Cl25 -0.00063 0.00174 0.00105
Cl26 0.00009 -0.00092 0.00003
Cl27 0.00042 -0.00162 -0.00206
Cl28 -0.00291 0.00199 0.00308
Cl29 0.00535 0.01397 -0.00419
Cl30 0.01046 -0.01079 0.00410
Cl31 -0.00134 0.00134 0.00087
Cl32 0.00061 -0.00151 -0.00016
Cl33 0.00007 -0.00073 -0.00030
Cl34 -0.00040 0.00073 0.00040
Cl35 -0.00048 0.00127 0.00030
Cl36 0.00110 -0.00091 -0.00321
Cl37 -0.02881 0.00788 0.00943
Cl38 0.00043 -0.00048 -0.00021
Cl39 0.00102 -0.00101 -0.00005
Cl40 -0.00080 0.00068 0.00104
Cl41 -0.00072 0.00179 0.00035
Cl42 0.00202 -0.00139 -0.00237
Bi1 -0.00079 0.00128 -0.00092
Bi2 -0.00061 -0.00038 0.00058
Bi3 0.00076 -0.00127 -0.00282
Bi4 0.00742 -0.00109 -0.00693

Cl37 moved by -0.01500 -0.00004 -0.00003
Al1 0.00031 -0.00026 0.00130
Al2 -0.00002 -0.00030 -0.00059
Al3 -0.00991 0.00316 -0.00101
Al4 -0.00024 0.00033 0.00025
Al5 -0.00230 0.00006 0.00144
Al6 -0.00098 0.00356 -0.00066
Al7 0.00062 -0.00010 -0.00045
Al8 -0.00008 0.00083 0.00024
Al9 0.00113 -0.00010 0.00031
Al10 0.00016 -0.00021 0.00040
Cl1 -0.00036 0.00072 -0.00019
Cl2 0.00049 -0.00157 0.00007
Cl3 0.00063 -0.00085 -0.00032
Cl4 -0.00071 0.00020 0.00008
Cl5 -0.00018 0.00013 0.00048
Cl6 0.00145 -0.00118 -0.00081
Cl7 -0.00025 0.00038 0.00038
Cl8 0.00044 -0.00052 -0.00079
Cl9 0.00167 -0.00129 0.00000
Cl10 -0.00150 -0.00001 0.00062
Cl11 -0.00079 0.00060 0.00006
Cl12 0.00066 -0.00096 -0.00086
Cl13 -0.00016 0.00107 0.00007
Cl14 0.00290 -0.00146 -0.00102
Cl15 0.00079 -0.00116 -0.00036
Cl16 -0.00047 0.00020 0.00078
Cl17 -0.00132 0.00108 0.00038
Cl18 0.00062 -0.00083 -0.00036
Cl19 0.00001 -0.00015 0.00043
Cl20 0.00078 -0.00019 -0.00118
Cl21 0.00041 -0.00119 -0.00033
Cl22 0.00112 0.00164 0.00042
Cl23 -0.00057 0.00091 0.00020
Cl24 -0.00006 -0.00089 -0.00103
Cl25 -0.00081 0.00185 0.00075
Cl26 0.00029 -0.00079 0.00024
Cl27 0.00203 -0.00117 0.00056
Cl28 0.00097 0.00032 -0.00235
Cl29 -0.00754 -0.01232 0.00454
Cl30 -0.00966 0.00887 -0.00685
Cl31 -0.00127 0.00167 -0.00043
Cl32 0.00066 -0.00165 -0.00013
Cl33 0.00014 -0.00094 -0.00016
Cl34 -0.00087 0.00072 0.00059
Cl35 -0.00120 0.00117 0.00004
Cl36 0.00243 -0.00102 0.00107
Cl37 0.02800 -0.00607 -0.00649
Cl38 0.00042 -0.00071 -0.00005
Cl39 0.00012 0.00025 -0.00044
Cl40 -0.00083 0.00075 0.00084
Cl41 -0.00164 0.00127 0.00032
Cl42 -0.00033 -0.00008 0.00140
Bi1 -0.00017 0.00114 -0.00044
Bi2 -0.00052 0.00074 0.00042
Bi3 0.00120 0.00098 0.00338
Bi4 -0.00572 0.00339 0.00521

Cl37 moved by 0.00368 0.01454 -0.00003
Al1 0.00027 -0.00040 0.00148
Al2 0.00017 -0.00061 -0.00119
Al3 0.00042 0.05210 -0.00853
Al4 -0.00016 -0.00026 0.00067
Al5 -0.00091 0.00023 0.00153
Al6 -0.00004 -0.00525 0.00102
Al7 0.00049 0.00064 -0.00058
Al8 0.00000 -0.00060 0.00059
Al9 -0.00011 -0.00198 -0.00105
Al10 0.00012 -0.00054 0.00045
Cl1 -0.00044 0.00077 -0.00034
Cl2 0.00059 -0.00136 0.00026
Cl3 0.00066 -0.00067 -0.00039
Cl4 -0.00080 0.00035 -0.00033
Cl5 0.00162 0.00100 -0.00540
Cl6 0.00198 -0.00105 -0.00052
Cl7 -0.00029 0.00062 0.00053
Cl8 0.00041 -0.00063 -0.00085
Cl9 0.00066 0.00017 -0.00036
Cl10 0.00066 0.00176 0.00122
Cl11 -0.00067 0.00095 -0.00004
Cl12 0.00053 -0.00083 -0.00111
Cl13 -0.00025 0.00185 -0.00013
Cl14 -0.00113 0.01101 0.01242
Cl15 0.00063 -0.00149 -0.00029
Cl16 -0.00049 0.00017 0.00077
Cl17 -0.00138 0.00178 0.00040
Cl18 0.00112 -0.00006 0.00069
Cl19 0.00002 0.00135 -0.00091
Cl20 0.00060 -0.00034 -0.00145
Cl21 0.00027 -0.00188 -0.00022
Cl22 -0.00276 0.00238 -0.00729
Cl23 -0.00060 0.00105 0.00010
Cl24 -0.00006 -0.00083 -0.00095
Cl25 -0.00064 0.00184 0.00142
Cl26 0.00009 -0.00091 0.00050
Cl27 0.00151 -0.00158 -0.00169
Cl28 -0.00131 0.00106 -0.00021
Cl29 0.00962 0.01580 -0.00546
Cl30 -0.00785 0.00271 -0.00500
Cl31 -0.00133 0.00158 -0.00061
Cl32 0.00065 -0.00127 -0.00062
Cl33 0.00016 -0.00076 -0.00029
Cl34 -0.00083 0.00071 0.00066
Cl35 -0.00093 0.00098 0.00001
Cl36 0.00156 -0.00061 -0.00216
Cl37 -0.00015 -0.10250 -0.00191
Cl38 0.00044 0.00023 -0.00014
Cl39 -0.00015 0.00152 -0.00049
Cl40 -0.00044 0.00083 0.00103
Cl41 -0.00091 0.00085 0.00064
Cl42 0.00028 -0.00065 0.00022
Bi1 -0.00027 0.00160 -0.00091
Bi2 -0.00321 -0.00131 0.00169
Bi3 0.00247 0.00211 0.00216
Bi4 0.00010 0.01835 0.02099

Cl37 moved by -0.00368 -0.01454 0.00003
Al1 0.00028 0.00045 0.00067
Al2 -0.00065 0.00063 -0.00020
Al3 -0.00113 -0.04810 0.00704
Al4 -0.00001 0.00103 0.00000
Al5 -0.00154 -0.00074 -0.00037
Al6 -0.00037 0.00525 -0.00103
Al7 -0.00027 -0.00086 0.00008
Al8 0.00006 0.00124 0.00054
Al9 0.00124 0.00191 0.00067
Al10 0.00043 -0.00028 0.00111
Cl1 -0.00041 0.00080 0.00015
Cl2 0.00052 -0.00188 0.00012
Cl3 0.00057 -0.00116 -0.00017
Cl4 -0.00079 0.00015 0.00020
Cl5 -0.00239 -0.00047 0.00609
Cl6 0.00093 -0.00136 -0.00102
Cl7 -0.00012 0.00015 0.00013
Cl8 0.00039 -0.00053 -0.00022
Cl9 0.00065 -0.00248 0.00036
Cl10 -0.00135 -0.00052 0.00030
Cl11 -0.00086 0.00035 0.00004
Cl12 0.00055 -0.00105 -0.00080
Cl13 -0.00018 0.00046 0.00022
Cl14 0.00260 -0.01345 -0.01382
Cl15 0.00084 -0.00072 -0.00028
Cl16 -0.00025 0.00010 0.00092
Cl17 -0.00083 0.00006 0.00051
Cl18 0.00035 -0.00096 -0.00060
Cl19 -0.00003 -0.00066 0.00051
Cl20 0.00064 0.00014 -0.00120
Cl21 0.00111 -0.00028 -0.00050
Cl22 0.00093 0.00000 0.00972
Cl23 -0.00072 0.00057 0.00036
Cl24 0.00018 -0.00095 -0.00089
Cl25 -0.00080 0.00175 0.00039
Cl26 0.00029 -0.00080 -0.00022
Cl27 0.00100 -0.00119 0.00016
Cl28 -0.00066 0.00125 0.00085
Cl29 -0.01157 -0.01407 0.00574
Cl30 0.00878 -0.00491 0.00234
Cl31 -0.00128 0.00144 0.00105
Cl32 0.00061 -0.00189 0.00034
Cl33 0.00004 -0.00090 -0.00017
Cl34 -0.00045 0.00074 0.00033
Cl35 -0.00076 0.00144 0.00032
Cl36 0.00193 -0.00132 -0.00008
Cl37 -0.00025 0.09943 0.00580
Cl38 0.00041 -0.00143 -0.00014
Cl39 0.00131 -0.00229 0.00000
Cl40 -0.00121 0.00060 0.00086
Cl41 -0.00145 0.00222 0.00002
Cl42 0.00139 -0.00079 -0.00113
Bi1 -0.00068 0.00084 -0.00045
Bi2 0.00211 0.00162 -0.00071
Bi3 -0.00051 -0.00243 -0.00158
Bi4 0.00138 -0.01612 -0.02234

Cl37 moved by 0.00010 0.00062 0.01499
Al1 0.00035 0.00016 -0.00166
Al2 0.00029 -0.00007 0.00122
Al3 -0.00056 0.00944 0.01069
Al4 -0.00009 0.00086 -0.00125
Al5 -0.00974 -0.00014 -0.00147
Al6 -0.00017 0.00335 -0.00007
Al7 0.00011 -0.00109 -0.00004
Al8 -0.00008 0.00132 -0.00125
Al9 0.00072 -0.00023 0.00189
Al10 -0.00050 0.00050 -0.00347
Cl1 0.00025 -0.00024 0.00142
Cl2 0.00051 -0.00129 -0.00058
Cl3 0.00048 -0.00108 0.00017
Cl4 -0.00069 0.00027 0.00069
Cl5 -0.00148 -0.00241 0.00134
Cl6 0.00088 -0.00158 -0.00179
Cl7 -0.00025 0.00063 -0.00009
Cl8 0.00048 -0.00133 0.00091
Cl9 0.00070 -0.00215 -0.00065
Cl10 -0.00103 0.00000 0.00011
Cl11 -0.00074 0.00049 0.00052
Cl12 0.00064 -0.00091 -0.00023
Cl13 -0.00016 0.00063 0.00069
Cl14 0.00033 0.00572 -0.00351
Cl15 0.00212 -0.00007 -0.00047
Cl16 -0.00053 0.00030 0.00175
Cl17 -0.00124 0.00078 0.00011
Cl18 0.00061 -0.00109 -0.00110
Cl19 -0.00002 -0.00019 0.00067
Cl20 0.00232 -0.00056 0.00164
Cl21 0.00214 -0.00047 -0.00051
Cl22 0.00378 -0.00868 0.02355
Cl23 -0.00078 0.00064 0.00061
Cl24 0.00027 -0.00080 -0.00043
Cl25 -0.00081 0.00217 -0.00013
Cl26 0.00017 -0.00050 -0.00067
Cl27 -0.00416 -0.00353 -0.00188
Cl28 0.00162 0.00079 0.00102
Cl29 -0.00531 -0.00683 0.00112
Cl30 0.00645 -0.00528 -0.00050
Cl31 -0.00132 0.00140 0.00263
Cl32 0.00056 -0.00211 0.00010
Cl33 0.00003 -0.00133 0.00019
Cl34 -0.00057 0.00098 0.00184
Cl35 -0.00023 0.00160 0.00049
Cl36 0.01076 -0.00107 0.01882
Cl37 0.00817 -0.01047 -0.10312
Cl38 0.00036 -0.00074 0.00027
Cl39 0.00062 -0.00053 -0.00055
Cl40 -0.00113 0.00047 -0.00010
Cl41 -0.00018 0.00178 0.00047
Cl42 -0.00103 0.00024 0.00270
Bi1 -0.00124 -0.00024 0.00001
Bi2 0.00134 0.00307 0.00151
Bi3 -0.00591 -0.00029 -0.00508
Bi4 -0.00712 0.01973 0.05142

Cl37 moved by -0.00010 -0.00062 -0.01499
Al1 0.00022 -0.00013 0.00378
Al2 -0.00075 0.00010 -0.00260
Al3 0.00023 -0.00948 -0.01072
Al4 -0.00008 -0.00010 0.00191
Al5 0.00707 -0.00036 0.00262
Al6 -0.00025 -0.00326 0.00004
Al7 0.00010 0.00087 -0.00048
Al8 0.00013 -0.00064 0.00233
Al9 0.00041 0.00013 -0.00222
Al10 0.00104 -0.00129 0.00495
Cl1 -0.00109 0.00178 -0.00159
Cl2 0.00059 -0.00193 0.00093
Cl3 0.00075 -0.00075 -0.00072
Cl4 -0.00089 0.00023 -0.00081
Cl5 0.00074 0.00298 -0.00076
Cl6 0.00203 -0.00083 0.00023
Cl7 -0.00016 0.00014 0.00076
Cl8 0.00032 0.00016 -0.00196
Cl9 0.00061 -0.00017 0.00065
Cl10 0.00031 0.00123 0.00141
Cl11 -0.00079 0.00079 -0.00051
Cl12 0.00044 -0.00098 -0.00168
Cl13 -0.00026 0.00167 -0.00062
Cl14 0.00120 -0.00854 0.00166
Cl15 -0.00062 -0.00211 -0.00011
Cl16 -0.00021 -0.00003 -0.00006
Cl17 -0.00098 0.00107 0.00079
Cl18 0.00086 0.00007 0.00117
Cl19 0.00001 0.00088 -0.00103
Cl20 -0.00104 0.00034 -0.00422
Cl21 -0.00076 -0.00170 -0.00021
Cl22 -0.00564 0.01143 -0.02166
Cl23 -0.00054 0.00099 -0.00015
Cl24 -0.00015 -0.00097 -0.00141
Cl25 -0.00063 0.00142 0.00192
Cl26 0.00021 -0.00121 0.00094
Cl27 0.00653 0.00069 0.00030
Cl28 -0.00353 0.00152 -0.00034
Cl29 0.00295 0.00811 -0.00061
Cl30 -0.00534 0.00304 -0.00204
Cl31 -0.00130 0.00162 -0.00215
Cl32 0.00070 -0.00106 -0.00039
Cl33 0.00017 -0.00035 -0.00063
Cl34 -0.00069 0.00046 -0.00084
Cl35 -0.00144 0.00084 -0.00016
Cl36 -0.00699 -0.00086 -0.02043
Cl37 -0.00839 0.01071 0.10198
Cl38 0.00048 -0.00046 -0.00052
Cl39 0.00050 -0.00021 0.00004
Cl40 -0.00051 0.00096 0.00197
Cl41 -0.00218 0.00128 0.00020
Cl42 0.00277 -0.00172 -0.00367
Bi1 0.00028 0.00263 -0.00133
Bi2 -0.00247 -0.00269 -0.00048
Bi3 0.00790 -0.00002 0.00552
Bi4 0.00815 -0.01630 -0.04899

Cl38 moved by 0.01500 0.00004 0.00003
Al1 -0.00028 -0.00024 0.00111
Al2 -0.00049 -0.00019 -0.00076
Al3 0.00070 -0.00333 0.00096
Al4 0.00079 -0.00057 -0.00273
Al5 -0.00119 -0.00063 0.00074
Al6 0.00821 -0.00185 -0.00003
Al7 -0.00022 -0.00017 -0.00049
Al8 0.00865 -0.00049 -0.00126
Al9 0.00086 -0.00105 -0.00268
Al10 0.00034 -0.00320 0.00088
Cl1 -0.00045 0.00124 -0.00042
Cl2 0.00051 -0.00156 0.00017
Cl3 0.00153 -0.00056 0.00023
Cl4 -0.00174 0.00031 0.00000
Cl5 -0.00035 0.00044 0.00026
Cl6 0.00162 -0.00115 -0.00069
Cl7 -0.00038 0.00041 0.00037
Cl8 0.00045 -0.00067 -0.00056
Cl9 0.00693 0.01118 -0.00337
Cl10 0.00814 -0.00829 0.00545
Cl11 0.00732 0.00097 -0.00936
Cl12 0.00690 0.00197 0.01175
Cl13 -0.00024 0.00117 0.00010
Cl14 0.00073 -0.00110 -0.00146
Cl15 0.00070 -0.00110 -0.00030
Cl16 -0.00021 0.00018 0.00090
Cl17 -0.00081 0.00118 0.00065
Cl18 -0.00096 -0.00053 0.00078
Cl19 -0.00354 -0.00187 -0.00142
Cl20 0.00060 -0.00005 -0.00129
Cl21 0.00099 -0.00113 -0.00033
Cl22 -0.00074 0.00164 0.00165
Cl23 -0.00053 0.00128 0.00035
Cl24 0.00023 -0.00082 -0.00087
Cl25 -0.00075 0.00162 0.00145
Cl26 0.00019 -0.00085 0.00017
Cl27 0.00126 -0.00146 -0.00076
Cl28 -0.00109 0.00119 0.00020
Cl29 -0.00205 0.00082 0.00024
Cl30 0.00156 -0.00042 -0.00128
Cl31 -0.00125 0.00151 0.00032
Cl32 0.00065 -0.00194 0.00052
Cl33 -0.00149 0.00017 -0.00103
Cl34 -0.00030 0.00099 0.00068
Cl35 -0.00080 0.00122 0.00014
Cl36 0.00164 -0.00092 -0.00116
Cl37 -0.00032 0.00088 0.00117
Cl38 -0.04514 0.00173 0.00044
Cl39 0.00174 0.00018 0.00099
Cl40 -0.00037 0.00073 0.00077
Cl41 0.00025 0.00036 0.00064
Cl42 0.00228 0.00076 -0.00052
Bi1 -0.00061 0.00116 -0.00092
Bi2 -0.00074 0.00012 0.00007
Bi3 0.00034 -0.00012 -0.00010
Bi4 0.00091 0.00087 -0.00035

Cl38 moved by -0.01500 -0.00004 -0.00003
Al1 0.00083 0.00029 0.00103
Al2 0.00002 0.00022 -0.00062
Al3 -0.00101 0.00282 -0.00086
Al4 -0.00098 0.00134 0.00340
Al5 -0.00135 0.00012 0.00040
Al6 -0.00869 0.00227 0.00003
Al7 0.00045 -0.00004 -0.00001
Al8 -0.00867 0.00133 0.00273
Al9 0.00027 0.00095 0.00233
Al10 0.00021 0.00240 0.00063
Cl1 -0.00040 0.00031 0.00024
Cl2 0.00059 -0.00167 0.00020
Cl3 -0.00030 -0.00128 -0.00080
Cl4 0.00016 0.00019 -0.00011
Cl5 -0.00038 0.00017 0.00026
Cl6 0.00130 -0.00125 -0.00085
Cl7 -0.00003 0.00035 0.00029
Cl8 0.00035 -0.00049 -0.00050
Cl9 -0.00573 -0.01372 0.00342
Cl10 -0.00868 0.00930 -0.00385
Cl11 -0.00869 0.00030 0.00915
Cl12 -0.00593 -0.00391 -0.01391
Cl13 -0.00018 0.00113 -0.00002
Cl14 0.00079 -0.00175 -0.00026
Cl15 0.00077 -0.00109 -0.00028
Cl16 -0.00053 0.00009 0.00079
Cl17 -0.00140 0.00068 0.00026
Cl18 0.00243 -0.00048 -0.00075
Cl19 0.00350 0.00275 0.00114
Cl20 0.00066 -0.00016 -0.00133
Cl21 0.00038 -0.00104 -0.00039
Cl22 -0.00108 0.00076 0.00079
Cl23 -0.00078 0.00033 0.00011
Cl24 -0.00011 -0.00095 -0.00097
Cl25 -0.00069 0.00198 0.00036
Cl26 0.00019 -0.00087 0.00010
Cl27 0.00119 -0.00135 -0.00079
Cl28 -0.00087 0.00112 0.00044
Cl29 -0.00024 0.00060 0.00019
Cl30 -0.00058 -0.00176 -0.00138
Cl31 -0.00136 0.00151 0.00013
Cl32 0.00061 -0.00123 -0.00081
Cl33 0.00169 -0.00189 0.00061
Cl34 -0.00097 0.00046 0.00032
Cl35 -0.00089 0.00121 0.00020
Cl36 0.00195 -0.00101 -0.00088
Cl37 -0.00032 0.00084 0.00129
Cl38 0.04605 -0.00322 -0.00087
Cl39 -0.00058 -0.00091 -0.00144
Cl40 -0.00129 0.00070 0.00112
Cl41 -0.00266 0.00276 0.00002
Cl42 -0.00057 -0.00215 -0.00040
Bi1 -0.00034 0.00126 -0.00043
Bi2 -0.00039 0.00024 0.00094
Bi3 0.00164 -0.00018 0.00067
Bi4 0.00064 0.00163 -0.00105

Cl38 moved by 0.00368 0.01454 -0.00003
Al1 0.00025 -0.00001 0.00112
Al2 -0.00022 0.00076 -0.00092
Al3 -0.00021 -0.00511 0.00141
Al4 -0.00013 0.00096 0.00045
Al5 -0.00167 -0.00114 0.00118
Al6 0.00019 0.05611 -0.00593
Al7 -0.00039 -0.00032 -0.00078
Al8 0.00081 0.02218 0.02329
Al9 0.00160 0.00158 0.00173
Al10 -0.00399 -0.00151 0.00204
Cl1 0.00003 0.00115 -0.00077
Cl2 0.00027 -0.00160 -0.00021
Cl3 0.00070 -0.00118 -0.00023
Cl4 -0.00080 -0.00066 0.00015
Cl5 -0.00025 0.00056 0.00020
Cl6 0.00150 -0.00124 -0.00060
Cl7 -0.00021 -0.00002 0.00068
Cl8 0.00037 -0.00016 -0.00051
Cl9 0.01117 0.01301 -0.00453
Cl10 -0.00724 0.00460 -0.00277
Cl11 0.00164 -0.00151 -0.00228
Cl12 0.00278 -0.00191 0.00237
Cl13 -0.00016 0.00098 -0.00003
Cl14 0.00082 -0.00064 -0.00177
Cl15 0.00085 -0.00082 -0.00042
Cl16 -0.00042 0.00016 0.00084
Cl17 -0.00141 0.00025 0.00031
Cl18 -0.00046 0.00084 -0.00684
Cl19 -0.00318 0.02237 0.01772
Cl20 0.00107 0.00084 -0.00179
Cl21 0.00091 0.00018 -0.00055
Cl22 -0.00041 0.00184 0.00202
Cl23 -0.00046 0.00049 0.00015
Cl24 -0.00013 -0.00090 -0.00106
Cl25 -0.00081 0.00202 0.00028
Cl26 0.00017 -0.00080 0.00048
Cl27 0.00120 -0.00126 -0.00080
Cl28 -0.00100 0.00124 0.00011
Cl29 -0.00089 0.00218 -0.00049
Cl30 0.00152 0.00004 -0.00095
Cl31 -0.00132 0.00181 0.00043
Cl32 0.00065 -0.00186 -0.00014
Cl33 0.00355 0.00745 -0.01361
Cl34 -0.00045 0.00071 0.00030
Cl35 -0.00066 0.00156 0.00000
Cl36 0.00178 -0.00084 -0.00153
Cl37 -0.00021 0.00167 0.00105
Cl38 -0.00822 -0.12581 -0.00907
Cl39 0.00136 -0.00120 0.00028
Cl40 -0.00096 0.00069 0.00097
Cl41 -0.00291 0.00307 -0.00002
Cl42 0.00412 0.00078 -0.00068
Bi1 -0.00043 0.00071 0.00003
Bi2 -0.00083 0.00021 0.00037
Bi3 0.00024 -0.00278 -0.00058
Bi4 0.00088 0.00026 -0.00005

Cl38 moved by -0.00368 -0.01454 0.00003
Al1 0.00029 0.00004 0.00103
Al2 -0.00026 -0.00073 -0.00047
Al3 -0.00010 0.00461 -0.00131
Al4 -0.00004 -0.00021 0.00015
Al5 -0.00087 0.00064 -0.00005
Al6 -0.00018 -0.06109 0.00751
Al7 0.00060 0.00012 0.00029
Al8 -0.00064 -0.02133 -0.02236
Al9 -0.00046 -0.00166 -0.00209
Al10 0.00454 0.00075 -0.00050
Cl1 -0.00088 0.00039 0.00059
Cl2 0.00083 -0.00164 0.00058
Cl3 0.00054 -0.00065 -0.00033
Cl4 -0.00079 0.00116 -0.00025
Cl5 -0.00049 0.00005 0.00032
Cl6 0.00142 -0.00116 -0.00093
Cl7 -0.00020 0.00079 -0.00002
Cl8 0.00043 -0.00099 -0.00056
Cl9 -0.01018 -0.01562 0.00464
Cl10 0.00658 -0.00336 0.00429
Cl11 -0.00328 0.00277 0.00237
Cl12 -0.00162 0.00008 -0.00416
Cl13 -0.00026 0.00132 0.00012
Cl14 0.00070 -0.00221 0.00006
Cl15 0.00063 -0.00137 -0.00016
Cl16 -0.00031 0.00012 0.00085
Cl17 -0.00081 0.00159 0.00059
Cl18 0.00193 -0.00184 0.00691
Cl19 0.00327 -0.02218 -0.01858
Cl20 0.00018 -0.00105 -0.00083
Cl21 0.00047 -0.00234 -0.00018
Cl22 -0.00141 0.00056 0.00043
Cl23 -0.00085 0.00115 0.00031
Cl24 0.00025 -0.00087 -0.00077
Cl25 -0.00064 0.00158 0.00152
Cl26 0.00021 -0.00091 -0.00020
Cl27 0.00125 -0.00155 -0.00075
Cl28 -0.00096 0.00107 0.00054
Cl29 -0.00140 -0.00075 0.00092
Cl30 -0.00055 -0.00222 -0.00171
Cl31 -0.00129 0.00121 0.00001
Cl32 0.00062 -0.00132 -0.00013
Cl33 -0.00334 -0.00909 0.01293
Cl34 -0.00083 0.00072 0.00068
Cl35 -0.00103 0.00088 0.00034
Cl36 0.00181 -0.00109 -0.00050
Cl37 -0.00043 0.00006 0.00142
Cl38 0.00866 0.13001 0.00784
Cl39 -0.00022 0.00045 -0.00077
Cl40 -0.00068 0.00074 0.00092
Cl41 0.00052 0.00000 0.00068
Cl42 -0.00235 -0.00217 -0.00026
Bi1 -0.00052 0.00170 -0.00138
Bi2 -0.00031 0.00014 0.00061
Bi3 0.00173 0.00246 0.00116
Bi4 0.00068 0.00224 -0.00136

Cl38 moved by 0.00010 0.00062 0.01499
Al1 -0.00045 -0.00096 0.00087
Al2 -0.00123 -0.00065 -0.00001
Al3 -0.00011 0.00232 0.00040
Al4 -0.00018 -0.00055 -0.00515
Al5 -0.00098 0.00069 -0.00120
Al6 -0.00063 0.00669 0.01410
Al7 0.00050 -0.00031 0.00162
Al8 -0.00207 0.01352 0.05246
Al9 -0.00492 0.00061 -0.00238
Al10 0.00350 0.00288 0.00125
Cl1 -0.00073 0.00014 0.00101
Cl2 0.00139 -0.00217 0.00189
Cl3 0.00141 -0.00032 0.00050
Cl4 -0.00041 0.00073 0.00161
Cl5 -0.00051 0.00032 0.00034
Cl6 0.00175 -0.00091 0.00003
Cl7 -0.00011 0.00073 -0.00053
Cl8 0.00053 -0.00013 -0.00113
Cl9 -0.00297 -0.00712 -0.00002
Cl10 0.00467 -0.00381 0.00051
Cl11 -0.01044 -0.00001 0.00789
Cl12 0.01106 0.00215 0.01319
Cl13 -0.00008 0.00107 0.00130
Cl14 0.00068 -0.00196 -0.00045
Cl15 0.00057 -0.00132 0.00003
Cl16 -0.00013 0.00043 0.00147
Cl17 -0.00076 0.00087 0.00054
Cl18 0.00514 -0.01091 0.01896
Cl19 -0.00149 0.02030 0.00407
Cl20 0.00020 -0.00061 -0.00085
Cl21 0.00054 -0.00112 -0.00059
Cl22 -0.00101 0.00054 0.00018
Cl23 -0.00018 0.00154 0.00052
Cl24 0.00022 -0.00047 -0.00003
Cl25 -0.00006 0.00087 0.00223
Cl26 0.00023 -0.00050 -0.00048
Cl27 0.00120 -0.00150 -0.00063
Cl28 -0.00085 0.00113 0.00097
Cl29 -0.00112 -0.00018 -0.00052
Cl30 -0.00014 -0.00179 -0.00204
Cl31 -0.00121 0.00155 -0.00024
Cl32 0.00087 -0.00216 0.00183
Cl33 -0.00287 -0.01107 0.01068
Cl34 -0.00118 0.00021 -0.00025
Cl35 -0.00121 0.00069 0.00062
Cl36 0.00206 -0.00105 0.00010
Cl37 -0.00039 0.00091 0.00161
Cl38 0.00097 -0.01442 -0.12077
Cl39 0.00349 0.00021 0.00095
Cl40 -0.00153 0.00117 0.00224
Cl41 -0.00094 0.00154 0.00003
Cl42 0.00013 -0.00140 -0.00166
Bi1 -0.00094 0.00220 -0.00390
Bi2 -0.00094 -0.00010 -0.00291
Bi3 0.00109 -0.00009 0.00243
Bi4 0.00058 0.00156 -0.00271

Cl38 moved by -0.00010 -0.00062 -0.01499
Al1 0.00101 0.00101 0.00127
Al2 0.00076 0.00068 -0.00137
Al3 -0.00017 -0.00287 -0.00028
Al4 0.00000 0.00133 0.00583
Al5 -0.00156 -0.00119 0.00234
Al6 0.00022 -0.00686 -0.01408
Al7 -0.00029 0.00009 -0.00213
Al8 0.00245 -0.01414 -0.05715
Al9 0.00601 -0.00069 0.00207
Al10 -0.00296 -0.00370 0.00026
Cl1 -0.00012 0.00141 -0.00119
Cl2 -0.00028 -0.00106 -0.00151
Cl3 -0.00018 -0.00152 -0.00107
Cl4 -0.00117 -0.00024 -0.00171
Cl5 -0.00023 0.00029 0.00018
Cl6 0.00117 -0.00149 -0.00156
Cl7 -0.00030 0.00003 0.00120
Cl8 0.00027 -0.00104 0.00007
Cl9 0.00435 0.00494 -0.00005
Cl10 -0.00545 0.00511 0.00093
Cl11 0.00911 0.00129 -0.00800
Cl12 -0.01027 -0.00409 -0.01535
Cl13 -0.00035 0.00124 -0.00122
Cl14 0.00085 -0.00088 -0.00129
Cl15 0.00091 -0.00088 -0.00061
Cl16 -0.00061 -0.00016 0.00023
Cl17 -0.00145 0.00097 0.00036
Cl18 -0.00360 0.00956 -0.01839
Cl19 0.00149 -0.01982 -0.00439
Cl20 0.00106 0.00041 -0.00177
Cl21 0.00083 -0.00105 -0.00014
Cl22 -0.00081 0.00187 0.00227
Cl23 -0.00114 0.00007 -0.00006
Cl24 -0.00010 -0.00130 -0.00181
Cl25 -0.00138 0.00272 -0.00044
Cl26 0.00015 -0.00120 0.00074
Cl27 0.00125 -0.00131 -0.00093
Cl28 -0.00111 0.00118 -0.00032
Cl29 -0.00117 0.00160 0.00095
Cl30 0.00113 -0.00038 -0.00062
Cl31 -0.00140 0.00147 0.00069
Cl32 0.00039 -0.00101 -0.00212
Cl33 0.00312 0.00964 -0.01139
Cl34 -0.00009 0.00124 0.00125
Cl35 -0.00047 0.00175 -0.00028
Cl36 0.00153 -0.00088 -0.00214
Cl37 -0.00024 0.00080 0.00083
Cl38 -0.00048 0.01493 0.12635
Cl39 -0.00230 -0.00095 -0.00141
Cl40 -0.00014 0.00026 -0.00034
Cl41 -0.00141 0.00151 0.00064
Cl42 0.00152 -0.00005 0.00076
Bi1 -0.00002 0.00022 0.00255
Bi2 -0.00021 0.00044 0.00391
Bi3 0.00089 -0.00021 -0.00189
Bi4 0.00098 0.00093 0.00134

Cl39 moved by 0.01500 0.00004 0.00003
Al1 0.00056 0.00009 0.00120
Al2 0.05934 -0.00401 -0.00042
Al3 -0.00145 -0.00024 -0.00030
Al4 -0.00044 0.00061 0.00004
Al5 -0.00120 -0.00059 0.00078
Al6 -0.00182 -0.00228 -0.00479
Al7 0.00109 -0.00309 0.00283
Al8 0.00006 0.00042 -0.00135
Al9 0.01553 -0.01412 0.00307
Al10 0.00103 -0.00031 0.00075
Cl1 -0.00044 0.00085 -0.00012
Cl2 -0.00133 0.00200 -0.00330
Cl3 0.00070 -0.00111 -0.00021
Cl4 -0.00060 0.00019 0.00003
Cl5 0.00561 -0.00059 -0.00233
Cl6 0.01631 0.00267 0.01333
Cl7 0.00903 0.00073 -0.01087
Cl8 0.00037 -0.00038 -0.00070
Cl9 0.00179 -0.00069 0.00047
Cl10 -0.00204 0.00385 0.00319
Cl11 -0.00111 0.00042 0.00017
Cl12 0.00106 -0.00093 -0.00052
Cl13 -0.00011 0.00079 0.00027
Cl14 0.00124 -0.00137 -0.00098
Cl15 0.00064 -0.00090 -0.00036
Cl16 -0.00077 0.00010 0.00094
Cl17 0.01286 -0.02079 0.00529
Cl18 0.01535 0.01318 0.00120
Cl19 0.00008 0.00051 0.00024
Cl20 0.00053 -0.00001 -0.00138
Cl21 0.00075 -0.00049 -0.00089
Cl22 -0.00050 0.00130 0.00141
Cl23 -0.00052 0.00077 0.00027
Cl24 -0.00029 -0.00081 -0.00124
Cl25 -0.00174 0.00221 0.00075
Cl26 0.00655 0.00808 -0.00356
Cl27 0.00165 -0.00102 -0.00074
Cl28 -0.00089 0.00118 0.00022
Cl29 -0.00068 0.00148 0.00051
Cl30 0.00098 -0.00125 -0.00158
Cl31 -0.00130 0.00156 0.00001
Cl32 0.00078 -0.00172 0.00030
Cl33 -0.00001 -0.00107 -0.00005
Cl34 -0.00123 0.00105 -0.00010
Cl35 -0.00070 0.00214 -0.00019
Cl36 0.00176 -0.00096 -0.00120
Cl37 0.00013 0.00000 0.00132
Cl38 0.00157 -0.00008 0.00271
Cl39 -0.13173 0.01062 -0.00464
Cl40 0.00106 0.00092 0.00151
Cl41 -0.00049 0.00220 -0.00004
Cl42 -0.00014 -0.00045 -0.00070
Bi1 0.00059 -0.00124 0.00005
Bi2 -0.00815 -0.00043 -0.00095
Bi3 0.00047 -0.00100 0.00092
Bi4 0.00019 0.00196 -0.00026

Cl39 moved by -0.01500 -0.00004 -0.00003
Al1 0.00001 -0.00005 0.00095
Al2 -0.05384 0.00421 -0.00098
Al3 0.00116 -0.00027 0.00040
Al4 0.00027 0.00016 0.00063
Al5 -0.00135 0.00008 0.00036
Al6 0.00134 0.00231 0.00479
Al7 -0.00088 0.00286 -0.00333
Al8 -0.00002 0.00024 0.00247
Al9 -0.01450 0.01406 -0.00343
Al10 -0.00049 -0.00049 0.00078
Cl1 -0.00041 0.00070 -0.00007
Cl2 0.00244 -0.00512 0.00354
Cl3 0.00053 -0.00073 -0.00035
Cl4 -0.00099 0.00031 -0.00015
Cl5 -0.00645 0.00124 0.00295
Cl6 -0.01321 -0.00500 -0.01459
Cl7 -0.00928 0.00001 0.01130
Cl8 0.00043 -0.00078 -0.00037
Cl9 -0.00048 -0.00161 -0.00048
Cl10 0.00139 -0.00249 -0.00158
Cl11 -0.00042 0.00087 -0.00016
Cl12 0.00002 -0.00095 -0.00140
Cl13 -0.00032 0.00151 -0.00019
Cl14 0.00028 -0.00147 -0.00073
Cl15 0.00084 -0.00128 -0.00022
Cl16 0.00003 0.00017 0.00075
Cl17 -0.01489 0.02219 -0.00429
Cl18 -0.01416 -0.01455 -0.00108
Cl19 -0.00008 0.00017 -0.00061
Cl20 0.00073 -0.00020 -0.00124
Cl21 0.00062 -0.00168 0.00017
Cl22 -0.00132 0.00110 0.00103
Cl23 -0.00080 0.00085 0.00019
Cl24 0.00040 -0.00096 -0.00061
Cl25 0.00030 0.00140 0.00104
Cl26 -0.00608 -0.00964 0.00379
Cl27 0.00080 -0.00179 -0.00082
Cl28 -0.00107 0.00113 0.00043
Cl29 -0.00161 -0.00007 -0.00008
Cl30 0.00000 -0.00093 -0.00109
Cl31 -0.00131 0.00146 0.00044
Cl32 0.00048 -0.00145 -0.00059
Cl33 0.00022 -0.00061 -0.00040
Cl34 -0.00005 0.00040 0.00110
Cl35 -0.00098 0.00031 0.00052
Cl36 0.00183 -0.00096 -0.00084
Cl37 -0.00077 0.00173 0.00113
Cl38 -0.00075 -0.00114 -0.00304
Cl39 0.12675 -0.01120 0.00400
Cl40 -0.00270 0.00050 0.00037
Cl41 -0.00186 0.00087 0.00071
Cl42 0.00180 -0.00100 -0.00021
Bi1 -0.00153 0.00360 -0.00138
Bi2 0.00702 0.00079 0.00197
Bi3 0.00150 0.00070 -0.00036
Bi4 0.00136 0.00053 -0.00113

Cl39 moved by 0.00368 0.01454 -0.00003
Al1 0.00088 0.00022 0.00160
Al2 -0.00066 0.01434 -0.00270
Al3 -0.00076 -0.00196 -0.00019
Al4 -0.00032 0.00095 0.00018
Al5 -0.00177 -0.00102 0.00003
Al6 -0.00417 -0.00026 -0.00350
Al7 -0.00094 -0.00054 0.00545
Al8 0.00003 0.00136 -0.00006
Al9 0.00096 0.04414 -0.00732
Al10 0.00078 0.00044 0.00238
Cl1 -0.00035 0.00081 -0.00006
Cl2 0.00054 0.00649 -0.01082
Cl3 0.00053 -0.00127 -0.00023
Cl4 -0.00064 0.00009 -0.00005
Cl5 0.00090 0.00081 0.00010
Cl6 0.01137 -0.00117 0.00774
Cl7 0.00218 -0.00199 -0.00267
Cl8 0.00029 -0.00021 -0.00068
Cl9 0.00122 -0.00079 0.00035
Cl10 0.00263 0.01401 0.01083
Cl11 -0.00106 0.00007 0.00002
Cl12 0.00081 -0.00111 -0.00087
Cl13 -0.00008 0.00055 0.00026
Cl14 0.00089 -0.00003 -0.00119
Cl15 0.00110 -0.00022 -0.00045
Cl16 -0.00073 0.00006 0.00052
Cl17 -0.01908 0.00941 -0.00215
Cl18 0.01448 0.00896 0.00068
Cl19 0.00049 -0.00007 0.00063
Cl20 0.00063 0.00021 -0.00190
Cl21 0.00116 0.00023 -0.00133
Cl22 -0.00066 0.00144 0.00142
Cl23 -0.00067 0.00070 0.00023
Cl24 -0.00039 -0.00084 -0.00164
Cl25 -0.00089 0.00361 -0.00009
Cl26 0.01396 0.01210 -0.00705
Cl27 0.00113 -0.00086 -0.00070
Cl28 -0.00106 0.00165 0.00123
Cl29 -0.00035 0.00171 0.00024
Cl30 0.00046 -0.00076 -0.00103
Cl31 -0.00136 0.00176 0.00006
Cl32 0.00067 -0.00187 0.00029
Cl33 -0.00014 -0.00119 -0.00023
Cl34 -0.00059 0.00070 0.00000
Cl35 -0.00023 0.00258 -0.00034
Cl36 0.00177 -0.00085 -0.00084
Cl37 -0.00084 0.00272 0.00101
Cl38 0.00123 -0.00141 0.00117
Cl39 -0.02036 -0.10937 0.01308
Cl40 -0.00007 -0.00025 0.00100
Cl41 -0.00027 0.00208 -0.00041
Cl42 0.00065 -0.00028 -0.00350
Bi1 -0.00002 -0.00348 0.00182
Bi2 -0.00494 0.00059 0.00003
Bi3 0.00017 -0.00195 0.00043
Bi4 0.00149 -0.00106 -0.00076

Cl39 moved by -0.00368 -0.01454 0.00003
Al1 -0.00032 -0.00018 0.00055
Al2 0.00048 -0.01433 0.00133
Al3 0.00048 0.00145 0.00029
Al4 0.00015 -0.00019 0.00049
Al5 -0.00077 0.00052 0.00110
Al6 0.00377 0.00026 0.00350
Al7 0.00116 0.00039 -0.00593
Al8 0.00002 -0.00072 0.00117
Al9 -0.00001 -0.04939 0.00816
Al10 -0.00024 -0.00124 -0.00085
Cl1 -0.00050 0.00073 -0.00012
Cl2 0.00057 -0.00976 0.01134
Cl3 0.00071 -0.00056 -0.00033
Cl4 -0.00095 0.00041 -0.00007
Cl5 -0.00162 -0.00021 0.00040
Cl6 -0.00849 -0.00130 -0.00930
Cl7 -0.00270 0.00272 0.00344
Cl8 0.00051 -0.00096 -0.00039
Cl9 0.00009 -0.00151 -0.00036
Cl10 -0.00336 -0.01311 -0.00960
Cl11 -0.00047 0.00122 -0.00001
Cl12 0.00027 -0.00078 -0.00105
Cl13 -0.00035 0.00176 -0.00017
Cl14 0.00063 -0.00281 -0.00053
Cl15 0.00038 -0.00197 -0.00012
Cl16 -0.00001 0.00021 0.00117
Cl17 0.01704 -0.00751 0.00307
Cl18 -0.01336 -0.01019 -0.00057
Cl19 -0.00051 0.00077 -0.00102
Cl20 0.00062 -0.00042 -0.00072
Cl21 0.00022 -0.00241 0.00060
Cl22 -0.00116 0.00096 0.00102
Cl23 -0.00064 0.00093 0.00023
Cl24 0.00051 -0.00093 -0.00019
Cl25 -0.00054 -0.00001 0.00189
Cl26 -0.01317 -0.01349 0.00716
Cl27 0.00132 -0.00195 -0.00085
Cl28 -0.00090 0.00068 -0.00056
Cl29 -0.00195 -0.00030 0.00019
Cl30 0.00052 -0.00141 -0.00163
Cl31 -0.00125 0.00126 0.00039
Cl32 0.00060 -0.00129 -0.00058
Cl33 0.00034 -0.00048 -0.00022
Cl34 -0.00068 0.00074 0.00100
Cl35 -0.00146 -0.00015 0.00067
Cl36 0.00182 -0.00109 -0.00121
Cl37 0.00017 -0.00098 0.00144
Cl38 -0.00038 0.00024 -0.00144
Cl39 0.02128 0.11402 -0.01462
Cl40 -0.00158 0.00167 0.00088
Cl41 -0.00209 0.00097 0.00108
Cl42 0.00102 -0.00117 0.00255
Bi1 -0.00094 0.00591 -0.00316
Bi2 0.00383 -0.00024 0.00099
Bi3 0.00179 0.00166 0.00012
Bi4 0.00007 0.00356 -0.00062

Cl39 moved by 0.00010 0.00062 0.01499
Al1 -0.00008 0.00013 0.00002
Al2 0.00415 -0.00111 0.00746
Al3 -0.00040 -0.00017 0.00053
Al4 -0.00022 0.00047 -0.00059
Al5 -0.00062 0.00006 0.00025
Al6 -0.00233 0.00041 0.00058
Al7 -0.00001 0.00227 -0.00159
Al8 -0.00007 0.00046 -0.00018
Al9 0.00104 -0.00801 0.00966
Al10 -0.00010 -0.00035 -0.00045
Cl1 -0.00050 0.00068 0.00028
Cl2 0.00035 -0.01302 0.01148
Cl3 0.00068 -0.00099 -0.00010
Cl4 -0.00075 0.00030 0.00035
Cl5 -0.00094 0.00139 0.00157
Cl6 0.01540 0.00174 0.00867
Cl7 -0.01043 0.00045 0.00897
Cl8 0.00041 -0.00072 0.00000
Cl9 0.00067 -0.00119 -0.00015
Cl10 0.00162 0.01030 0.00543
Cl11 -0.00064 0.00059 0.00003
Cl12 0.00058 -0.00090 -0.00053
Cl13 -0.00019 0.00095 0.00035
Cl14 0.00081 -0.00139 -0.00126
Cl15 0.00057 -0.00152 -0.00013
Cl16 -0.00003 0.00025 0.00113
Cl17 0.00234 -0.00201 -0.00286
Cl18 0.00003 -0.00140 -0.00182
Cl19 0.00016 0.00020 0.00014
Cl20 0.00060 -0.00027 -0.00076
Cl21 0.00053 -0.00111 -0.00024
Cl22 -0.00098 0.00121 0.00120
Cl23 -0.00065 0.00078 0.00043
Cl24 0.00042 -0.00102 -0.00043
Cl25 -0.00080 0.00163 0.00013
Cl26 -0.00235 -0.00380 -0.00014
Cl27 0.00137 -0.00115 -0.00088
Cl28 -0.00090 0.00123 0.00027
Cl29 -0.00078 0.00080 0.00009
Cl30 0.00042 -0.00118 -0.00146
Cl31 -0.00127 0.00142 0.00062
Cl32 0.00061 -0.00170 0.00013
Cl33 0.00014 -0.00086 -0.00011
Cl34 -0.00039 0.00065 0.00106
Cl35 -0.00151 0.00022 0.00077
Cl36 0.00175 -0.00104 -0.00108
Cl37 -0.00014 0.00064 0.00093
Cl38 0.00165 -0.00040 0.00106
Cl39 -0.00401 0.01003 -0.05117
Cl40 -0.00114 0.00061 0.00001
Cl41 -0.00165 0.00098 0.00055
Cl42 0.00103 -0.00204 0.00216
Bi1 -0.00115 0.00501 -0.00149
Bi2 -0.00408 0.00033 0.00128
Bi3 0.00153 0.00033 -0.00029
Bi4 0.00027 0.00085 0.00011

Cl39 moved by -0.00010 -0.00062 -0.01499
Al1 0.00063 -0.00009 0.00212
Al2 -0.00498 0.00123 -0.00893
Al3 0.00012 -0.00036 -0.00043
Al4 0.00005 0.00030 0.00126
Al5 -0.00192 -0.00056 0.00089
Al6 0.00190 -0.00040 -0.00060
Al7 0.00023 -0.00249 0.00108
Al8 0.00012 0.00019 0.00129
Al9 -0.00002 0.00809 -0.01021
Al10 0.00065 -0.00045 0.00198
Cl1 -0.00035 0.00087 -0.00046
Cl2 0.00074 0.00951 -0.01085
Cl3 0.00055 -0.00084 -0.00046
Cl4 -0.00083 0.00020 -0.00047
Cl5 0.00014 -0.00075 -0.00101
Cl6 -0.01221 -0.00409 -0.01006
Cl7 0.01026 0.00028 -0.00845
Cl8 0.00039 -0.00044 -0.00107
Cl9 0.00065 -0.00111 0.00014
Cl10 -0.00233 -0.00923 -0.00395
Cl11 -0.00089 0.00071 -0.00002
Cl12 0.00051 -0.00098 -0.00138
Cl13 -0.00023 0.00135 -0.00027
Cl14 0.00071 -0.00145 -0.00046
Cl15 0.00091 -0.00068 -0.00045
Cl16 -0.00070 0.00003 0.00056
Cl17 -0.00470 0.00400 0.00370
Cl18 0.00149 0.00040 0.00190
Cl19 -0.00017 0.00050 -0.00052
Cl20 0.00066 0.00006 -0.00187
Cl21 0.00084 -0.00107 -0.00048
Cl22 -0.00084 0.00119 0.00125
Cl23 -0.00067 0.00084 0.00004
Cl24 -0.00030 -0.00075 -0.00141
Cl25 -0.00064 0.00197 0.00166
Cl26 0.00273 0.00207 0.00044
Cl27 0.00108 -0.00166 -0.00067
Cl28 -0.00106 0.00109 0.00038
Cl29 -0.00152 0.00062 0.00035
Cl30 0.00055 -0.00099 -0.00120
Cl31 -0.00134 0.00160 -0.00017
Cl32 0.00066 -0.00147 -0.00042
Cl33 0.00007 -0.00082 -0.00034
Cl34 -0.00088 0.00079 -0.00006
Cl35 -0.00018 0.00220 -0.00043
Cl36 0.00184 -0.00089 -0.00097
Cl37 -0.00049 0.00108 0.00152
Cl38 -0.00084 -0.00080 -0.00135
Cl39 0.00533 -0.01086 0.05080
Cl40 -0.00051 0.00081 0.00187
Cl41 -0.00070 0.00208 0.00012
Cl42 0.00065 0.00066 -0.00316
Bi1 0.00019 -0.00257 0.00016
Bi2 0.00295 0.00003 -0.00025
Bi3 0.00044 -0.00063 0.00084
Bi4 0.00128 0.00164 -0.00150

Cl40 moved by 0.01500 0.00004 0.00003
Al1 0.00083 0.00027 0.00068
Al2 0.04456 -0.00219 -0.00236
Al3 0.00000 -0.00027 0.00076
Al4 0.00027 0.00296 -0.00173
Al5 -0.00185 0.00015 0.00047
Al6 -0.00140 0.00103 0.00079
Al7 0.00132 0.00220 -0.00490
Al8 -0.00089 0.00039 0.00040
Al9 -0.00611 -0.00031 -0.00016
Al10 -0.00055 -0.00043 -0.00012
Cl1 -0.00031 0.00063 -0.00014
Cl2 0.00098 -0.00136 -0.00055
Cl3 -0.00011 -0.00130 -0.00004
Cl4 -0.00023 0.00016 0.00050
Cl5 0.00030 0.00251 0.00299
Cl6 0.00867 -0.00615 -0.01839
Cl7 0.00764 0.00063 0.01276
Cl8 0.00029 -0.00059 -0.00020
Cl9 0.00063 -0.00226 -0.00047
Cl10 0.00097 0.00065 0.00088
Cl11 -0.00014 0.00076 0.00004
Cl12 0.00074 -0.00134 -0.00018
Cl13 0.00002 0.00086 0.00113
Cl14 0.00082 -0.00088 -0.00147
Cl15 0.00090 -0.00110 -0.00034
Cl16 -0.00063 0.00014 0.00077
Cl17 0.01298 0.01045 -0.00123
Cl18 0.00420 -0.00158 -0.00014
Cl19 0.00020 0.00009 0.00003
Cl20 0.00075 -0.00027 -0.00099
Cl21 0.00004 -0.00164 0.00032
Cl22 -0.00123 0.00109 0.00102
Cl23 -0.00098 0.00049 0.00052
Cl24 -0.00011 -0.00100 -0.00109
Cl25 0.00044 0.00279 0.00018
Cl26 0.00819 -0.01024 0.00550
Cl27 0.00187 0.00101 -0.00118
Cl28 0.00002 0.00110 0.00038
Cl29 -0.00077 0.00056 0.00012
Cl30 0.00011 -0.00101 -0.00130
Cl31 -0.00139 0.00159 0.00051
Cl32 0.00224 -0.00237 0.00713
Cl33 0.00071 -0.00071 -0.00016
Cl34 -0.00058 0.00044 0.00136
Cl35 -0.00086 0.00125 0.00014
Cl36 0.00233 -0.00090 -0.00075
Cl37 -0.00030 0.00125 0.00090
Cl38 0.00089 -0.00086 -0.00083
Cl39 0.00245 -0.00007 -0.00059
Cl40 -0.09632 0.00720 0.00953
Cl41 -0.00255 0.00143 0.00048
Cl42 0.00153 -0.00078 0.00053
Bi1 -0.00019 0.00028 0.00060
Bi2 0.00933 -0.00333 -0.01122
Bi3 0.00201 -0.00007 -0.00029
Bi4 -0.00170 -0.00133 -0.00057

Cl40 moved by -0.01500 -0.00004 -0.00003
Al1 -0.00028 -0.00024 0.00147
Al2 -0.05068 0.00246 0.00075
Al3 -0.00028 -0.00024 -0.00066
Al4 -0.00044 -0.00227 0.00242
Al5 -0.00069 -0.00066 0.00067
Al6 0.00099 -0.00101 -0.00077
Al7 -0.00110 -0.00242 0.00443
Al8 0.00096 0.00026 0.00074
Al9 0.00723 0.00020 -0.00020
Al10 0.00109 -0.00038 0.00165
Cl1 -0.00054 0.00092 -0.00004
Cl2 0.00013 -0.00187 0.00093
Cl3 0.00135 -0.00052 -0.00052
Cl4 -0.00137 0.00034 -0.00063
Cl5 -0.00096 -0.00183 -0.00235
Cl6 -0.00596 0.00383 0.01717
Cl7 -0.00816 0.00011 -0.01233
Cl8 0.00051 -0.00057 -0.00087
Cl9 0.00068 -0.00003 0.00047
Cl10 -0.00168 0.00059 0.00064
Cl11 -0.00139 0.00054 -0.00004
Cl12 0.00033 -0.00053 -0.00176
Cl13 -0.00045 0.00148 -0.00103
Cl14 0.00071 -0.00196 -0.00025
Cl15 0.00058 -0.00110 -0.00024
Cl16 -0.00010 0.00013 0.00092
Cl17 -0.01544 -0.00886 0.00218
Cl18 -0.00263 0.00051 0.00023
Cl19 -0.00021 0.00061 -0.00042
Cl20 0.00051 0.00006 -0.00163
Cl21 0.00134 -0.00053 -0.00104
Cl22 -0.00060 0.00131 0.00142
Cl23 -0.00034 0.00114 -0.00006
Cl24 0.00024 -0.00077 -0.00075
Cl25 -0.00188 0.00078 0.00164
Cl26 -0.00793 0.00873 -0.00531
Cl27 0.00057 -0.00387 -0.00035
Cl28 -0.00198 0.00121 0.00027
Cl29 -0.00152 0.00085 0.00032
Cl30 0.00087 -0.00117 -0.00137
Cl31 -0.00122 0.00142 -0.00007
Cl32 -0.00100 -0.00078 -0.00762
Cl33 -0.00051 -0.00096 -0.00029
Cl34 -0.00069 0.00101 -0.00037
Cl35 -0.00082 0.00118 0.00020
Cl36 0.00126 -0.00103 -0.00129
Cl37 -0.00033 0.00046 0.00156
Cl38 -0.00003 -0.00033 0.00054
Cl39 -0.00132 -0.00067 0.00010
Cl40 0.10071 -0.00584 -0.00729
Cl41 0.00020 0.00162 0.00021
Cl42 0.00013 -0.00067 -0.00145
Bi1 -0.00077 0.00215 -0.00198
Bi2 -0.01031 0.00361 0.01203
Bi3 -0.00004 -0.00023 0.00087
Bi4 0.00329 0.00379 -0.00083

Cl40 moved by 0.00368 0.01454 -0.00003
Al1 0.00055 0.00035 0.00083
Al2 0.00433 0.00961 0.00005
Al3 -0.00010 -0.00113 0.00039
Al4 -0.00023 0.00369 -0.00069
Al5 -0.00141 -0.00029 0.00046
Al6 -0.00047 0.00006 -0.00008
Al7 -0.00018 0.00251 0.00016
Al8 -0.00065 0.00063 -0.00033
Al9 -0.00459 0.00068 0.00014
Al10 -0.00015 -0.00023 0.00042
Cl1 -0.00037 0.00075 0.00002
Cl2 0.00092 -0.00144 -0.00080
Cl3 0.00022 -0.00146 -0.00010
Cl4 -0.00043 0.00003 0.00021
Cl5 0.00039 0.00111 0.00055
Cl6 0.00072 -0.00441 -0.00348
Cl7 0.00417 -0.00173 0.00637
Cl8 0.00033 -0.00065 -0.00021
Cl9 -0.00034 0.00219 0.00207
Cl10 0.00052 0.00075 0.00125
Cl11 -0.00058 0.00049 0.00012
Cl12 0.00087 -0.00138 -0.00011
Cl13 0.00057 -0.00209 -0.00069
Cl14 0.00082 -0.00098 -0.00122
Cl15 0.00087 -0.00096 -0.00036
Cl16 -0.00051 0.00014 0.00074
Cl17 0.01527 0.00905 -0.00121
Cl18 0.00062 -0.00033 -0.00011
Cl19 0.00009 0.00024 0.00023
Cl20 0.00067 -0.00010 -0.00117
Cl21 0.00081 -0.00101 -0.00044
Cl22 -0.00085 0.00142 0.00138
Cl23 -0.00073 0.00068 0.00029
Cl24 -0.00008 -0.00100 -0.00112
Cl25 0.00021 0.00324 -0.00004
Cl26 -0.00622 0.00283 -0.00305
Cl27 0.00192 -0.00020 0.00005
Cl28 -0.00053 0.00112 0.00034
Cl29 -0.00113 0.00095 0.00013
Cl30 0.00049 -0.00095 -0.00110
Cl31 -0.00134 0.00165 0.00048
Cl32 0.00207 -0.00222 0.00769
Cl33 0.00038 -0.00091 -0.00013
Cl34 -0.00055 0.00053 0.00106
Cl35 -0.00088 0.00151 0.00007
Cl36 0.00200 -0.00094 -0.00106
Cl37 -0.00034 0.00107 0.00090
Cl38 0.00055 -0.00068 0.00013
Cl39 0.00124 -0.00130 -0.00038
Cl40 -0.01839 -0.03121 -0.01957
Cl41 -0.00143 0.00224 -0.00163
Cl42 0.00105 -0.00096 -0.00040
Bi1 -0.00035 0.00007 0.00076
Bi2 0.00011 0.00953 0.01269
Bi3 0.00082 -0.00025 -0.00050
Bi4 -0.00076 -0.00028 0.00007

Cl40 moved by -0.00368 -0.01454 0.00003
Al1 0.00001 -0.00031 0.00131
Al2 -0.00480 -0.00952 -0.00150
Al3 -0.00018 0.00064 -0.00029
Al4 0.00006 -0.00296 0.00135
Al5 -0.00113 -0.00021 0.00067
Al6 0.00005 -0.00004 0.00008
Al7 0.00039 -0.00273 -0.00068
Al8 0.00070 0.00002 0.00145
Al9 0.00574 -0.00080 -0.00050
Al10 0.00069 -0.00058 0.00110
Cl1 -0.00048 0.00080 -0.00020
Cl2 0.00018 -0.00178 0.00119
Cl3 0.00101 -0.00037 -0.00046
Cl4 -0.00116 0.00047 -0.00033
Cl5 -0.00113 -0.00048 0.00000
Cl6 0.00225 0.00197 0.00183
Cl7 -0.00456 0.00254 -0.00569
Cl8 0.00047 -0.00052 -0.00085
Cl9 0.00169 -0.00460 -0.00216
Cl10 -0.00123 0.00049 0.00027
Cl11 -0.00095 0.00080 -0.00011
Cl12 0.00021 -0.00050 -0.00181
Cl13 -0.00099 0.00437 0.00081
Cl14 0.00070 -0.00187 -0.00050
Cl15 0.00061 -0.00123 -0.00021
Cl16 -0.00023 0.00014 0.00095
Cl17 -0.01788 -0.00741 0.00216
Cl18 0.00086 -0.00069 0.00020
Cl19 -0.00010 0.00045 -0.00062
Cl20 0.00059 -0.00011 -0.00145
Cl21 0.00056 -0.00116 -0.00027
Cl22 -0.00098 0.00098 0.00107
Cl23 -0.00059 0.00094 0.00018
Cl24 0.00020 -0.00077 -0.00071
Cl25 -0.00166 0.00034 0.00185
Cl26 0.00653 -0.00453 0.00331
Cl27 0.00054 -0.00259 -0.00154
Cl28 -0.00142 0.00119 0.00031
Cl29 -0.00117 0.00047 0.00031
Cl30 0.00049 -0.00123 -0.00156
Cl31 -0.00127 0.00136 -0.00003
Cl32 -0.00081 -0.00093 -0.00801
Cl33 -0.00018 -0.00076 -0.00032
Cl34 -0.00072 0.00091 -0.00006
Cl35 -0.00080 0.00092 0.00027
Cl36 0.00159 -0.00099 -0.00098
Cl37 -0.00029 0.00064 0.00155
Cl38 0.00030 -0.00051 -0.00041
Cl39 -0.00010 0.00058 -0.00012
Cl40 0.01702 0.03304 0.02161
Cl41 -0.00093 0.00083 0.00226
Cl42 0.00061 -0.00048 -0.00051
Bi1 -0.00060 0.00235 -0.00212
Bi2 -0.00118 -0.00933 -0.01167
Bi3 0.00116 -0.00003 0.00106
Bi4 0.00230 0.00278 -0.00146

Cl40 moved by 0.00010 0.00062 0.01499
Al1 0.00090 0.00117 -0.00051
Al2 -0.01823 0.00208 0.01296
Al3 -0.00044 -0.00185 0.00148
Al4 -0.00027 0.00805 -0.00322
Al5 -0.00104 -0.00030 -0.00005
Al6 0.00086 -0.00009 -0.00075
Al7 -0.00075 0.00419 -0.00453
Al8 -0.00175 0.00060 -0.00231
Al9 -0.00083 -0.00042 0.00123
Al10 -0.00083 -0.00022 -0.00143
Cl1 -0.00033 0.00083 0.00056
Cl2 0.00069 -0.00140 -0.00101
Cl3 -0.00032 -0.00235 0.00032
Cl4 0.00034 -0.00014 0.00115
Cl5 0.00192 0.00071 -0.00159
Cl6 -0.00861 0.00081 0.00315
Cl7 0.01264 -0.00001 0.01508
Cl8 0.00022 -0.00141 0.00085
Cl9 -0.00046 0.00261 0.00119
Cl10 -0.00008 0.00069 0.00077
Cl11 -0.00024 0.00054 0.00048
Cl12 0.00140 -0.00201 0.00150
Cl13 0.00048 -0.00137 0.00053
Cl14 0.00087 -0.00060 -0.00204
Cl15 0.00078 -0.00098 -0.00029
Cl16 -0.00062 -0.00001 0.00089
Cl17 0.00096 0.00173 -0.00140
Cl18 0.00052 -0.00069 -0.00029
Cl19 0.00004 0.00016 0.00076
Cl20 0.00067 -0.00015 -0.00060
Cl21 0.00056 -0.00156 0.00003
Cl22 -0.00097 0.00164 0.00149
Cl23 -0.00093 0.00021 0.00068
Cl24 -0.00011 -0.00106 -0.00089
Cl25 -0.00060 0.00260 -0.00010
Cl26 0.00462 -0.00579 0.00065
Cl27 0.00273 0.00389 -0.00361
Cl28 -0.00075 0.00120 0.00017
Cl29 -0.00130 0.00100 0.00009
Cl30 0.00045 -0.00092 -0.00136
Cl31 -0.00139 0.00155 0.00119
Cl32 0.00383 -0.00420 0.01942
Cl33 0.00083 -0.00088 0.00018
Cl34 -0.00030 0.00050 0.00204
Cl35 -0.00113 0.00169 0.00008
Cl36 0.00207 -0.00097 -0.00134
Cl37 -0.00022 0.00093 0.00017
Cl38 0.00026 -0.00052 0.00117
Cl39 0.00117 -0.00049 -0.00118
Cl40 0.00741 -0.02503 -0.10296
Cl41 -0.00179 -0.00240 0.00451
Cl42 0.00168 -0.00099 0.00076
Bi1 -0.00013 -0.00011 0.00069
Bi2 -0.00490 0.01780 0.05510
Bi3 0.00189 0.00234 -0.00191
Bi4 -0.00147 -0.00057 0.00205

Cl40 moved by -0.00010 -0.00062 -0.01499
Al1 -0.00034 -0.00111 0.00266
Al2 0.01763 -0.00204 -0.01451
Al3 0.00015 0.00135 -0.00140
Al4 0.00011 -0.00716 0.00387
Al5 -0.00150 -0.00020 0.00120
Al6 -0.00129 0.00011 0.00072
Al7 0.00097 -0.00442 0.00394
Al8 0.00179 0.00006 0.00339
Al9 0.00185 0.00032 -0.00159
Al10 0.00137 -0.00060 0.00294
Cl1 -0.00052 0.00072 -0.00075
Cl2 0.00042 -0.00182 0.00137
Cl3 0.00154 0.00050 -0.00088
Cl4 -0.00191 0.00063 -0.00126
Cl5 -0.00264 -0.00011 0.00209
Cl6 0.01132 -0.00318 -0.00466
Cl7 -0.01337 0.00074 -0.01465
Cl8 0.00057 0.00025 -0.00192
Cl9 0.00179 -0.00500 -0.00122
Cl10 -0.00061 0.00056 0.00076
Cl11 -0.00129 0.00076 -0.00047
Cl12 -0.00030 0.00011 -0.00338
Cl13 -0.00089 0.00365 -0.00043
Cl14 0.00066 -0.00223 0.00032
Cl15 0.00070 -0.00121 -0.00029
Cl16 -0.00012 0.00028 0.00080
Cl17 -0.00298 0.00022 0.00228
Cl18 0.00096 -0.00032 0.00038
Cl19 -0.00005 0.00054 -0.00114
Cl20 0.00059 -0.00006 -0.00202
Cl21 0.00081 -0.00062 -0.00074
Cl22 -0.00085 0.00076 0.00096
Cl23 -0.00039 0.00141 -0.00021
Cl24 0.00022 -0.00072 -0.00095
Cl25 -0.00083 0.00101 0.00188
Cl26 -0.00416 0.00400 -0.00027
Cl27 -0.00027 -0.00661 0.00200
Cl28 -0.00120 0.00110 0.00047
Cl29 -0.00099 0.00041 0.00035
Cl30 0.00053 -0.00125 -0.00129
Cl31 -0.00122 0.00147 -0.00074
Cl32 -0.00250 0.00099 -0.01929
Cl33 -0.00061 -0.00080 -0.00063
Cl34 -0.00097 0.00094 -0.00104
Cl35 -0.00056 0.00075 0.00025
Cl36 0.00152 -0.00097 -0.00071
Cl37 -0.00042 0.00078 0.00227
Cl38 0.00061 -0.00067 -0.00144
Cl39 -0.00002 -0.00025 0.00069
Cl40 -0.00911 0.02500 0.10149
Cl41 -0.00057 0.00558 -0.00397
Cl42 -0.00001 -0.00045 -0.00165
Bi1 -0.00082 0.00250 -0.00199
Bi2 0.00412 -0.01611 -0.05060
Bi3 0.00009 -0.00265 0.00243
Bi4 0.00299 0.00307 -0.00341

Cl41 moved by 0.01500 0.00004 0.00003
Al1 0.00032 -0.00048 0.00483
Al2 0.00074 -0.00308 0.00385
Al3 -0.00265 -0.00123 -0.00108
Al4 -0.00035 -0.00018 0.00135
Al5 -0.00171 0.00043 0.00004
Al6 -0.00109 0.00129 -0.00047
Al7 0.04783 -0.00316 0.00029
Al8 -0.00133 0.00186 0.00085
Al9 -0.00006 -0.00095 0.00024
Al10 -0.00655 -0.00057 0.00028
Cl1 0.00064 0.00061 0.00078
Cl2 0.00061 -0.00152 -0.00009
Cl3 0.00075 -0.00017 -0.00121
Cl4 -0.00051 0.00019 -0.00015
Cl5 -0.00056 0.00005 0.00033
Cl6 0.00086 -0.00090 -0.00165
Cl7 0.00937 0.01273 -0.00555
Cl8 0.00094 0.00763 -0.00559
Cl9 0.00121 -0.00094 0.00013
Cl10 0.00030 0.00056 0.00081
Cl11 0.00055 0.00096 -0.00006
Cl12 0.00063 -0.00189 -0.00200
Cl13 -0.00021 0.00130 -0.00026
Cl14 0.00108 -0.00141 -0.00044
Cl15 0.00067 -0.00129 -0.00023
Cl16 -0.00064 0.00023 0.00031
Cl17 -0.00106 0.00168 -0.00028
Cl18 0.00112 -0.00046 0.00022
Cl19 0.00022 -0.00007 -0.00028
Cl20 0.00106 -0.00056 -0.00083
Cl21 0.00647 -0.01938 0.00381
Cl22 -0.00178 0.00171 0.00137
Cl23 -0.00031 0.00103 -0.00020
Cl24 -0.00062 -0.00096 -0.00166
Cl25 -0.00071 0.00189 0.00062
Cl26 0.00854 -0.00067 -0.01039
Cl27 0.00105 -0.00155 -0.00072
Cl28 -0.00066 0.00103 0.00026
Cl29 -0.00046 0.00079 0.00028
Cl30 0.00173 -0.00025 0.00074
Cl31 -0.00100 0.00137 -0.00138
Cl32 0.00061 -0.00141 -0.00051
Cl33 0.00292 -0.00125 -0.00075
Cl34 0.01307 0.00325 0.01021
Cl35 -0.00100 0.00094 0.00033
Cl36 0.00233 -0.00108 -0.00075
Cl37 0.00014 0.00102 0.00223
Cl38 0.00191 -0.00276 0.00018
Cl39 0.00125 0.00039 -0.00076
Cl40 -0.00219 0.00081 0.00032
Cl41 -0.09746 0.01228 -0.00095
Cl42 0.00276 -0.00091 0.00008
Bi1 0.00015 0.00155 0.00030
Bi2 0.00048 0.00020 0.00144
Bi3 0.01024 -0.01040 0.00376
Bi4 0.00033 0.00174 -0.00203

Cl41 moved by -0.01500 -0.00004 -0.00003
Al1 0.00025 0.00052 -0.00276
Al2 -0.00122 0.00312 -0.00525
Al3 0.00239 0.00071 0.00117
Al4 0.00020 0.00096 -0.00069
Al5 -0.00083 -0.00094 0.00110
Al6 0.00067 -0.00127 0.00045
Al7 -0.05361 0.00307 -0.00073
Al8 0.00140 -0.00118 0.00027
Al9 0.00118 0.00086 -0.00060
Al10 0.00710 -0.00023 0.00124
Cl1 -0.00149 0.00094 -0.00098
Cl2 0.00049 -0.00171 0.00047
Cl3 0.00047 -0.00168 0.00066
Cl4 -0.00108 0.00030 0.00003
Cl5 -0.00018 0.00056 0.00019
Cl6 0.00206 -0.00151 0.00011
Cl7 -0.00993 -0.01221 0.00630
Cl8 -0.00013 -0.00892 0.00461
Cl9 0.00010 -0.00136 -0.00013
Cl10 -0.00100 0.00068 0.00071
Cl11 -0.00208 0.00032 0.00007
Cl12 0.00043 0.00003 0.00010
Cl13 -0.00022 0.00101 0.00034
Cl14 0.00044 -0.00144 -0.00128
Cl15 0.00081 -0.00090 -0.00035
Cl16 -0.00009 0.00004 0.00139
Cl17 -0.00115 0.00017 0.00119
Cl18 0.00035 -0.00056 -0.00013
Cl19 -0.00023 0.00077 -0.00011
Cl20 0.00020 0.00036 -0.00180
Cl21 -0.00527 0.01750 -0.00459
Cl22 -0.00007 0.00077 0.00106
Cl23 -0.00102 0.00059 0.00067
Cl24 0.00075 -0.00081 -0.00017
Cl25 -0.00073 0.00170 0.00118
Cl26 -0.00830 -0.00102 0.01088
Cl27 0.00140 -0.00126 -0.00083
Cl28 -0.00130 0.00128 0.00038
Cl29 -0.00183 0.00062 0.00016
Cl30 -0.00078 -0.00193 -0.00344
Cl31 -0.00161 0.00166 0.00186
Cl32 0.00065 -0.00176 0.00022
Cl33 -0.00266 -0.00044 0.00026
Cl34 -0.01455 -0.00187 -0.00947
Cl35 -0.00068 0.00150 0.00001
Cl36 0.00126 -0.00085 -0.00129
Cl37 -0.00077 0.00070 0.00024
Cl38 -0.00101 0.00150 -0.00044
Cl39 -0.00012 -0.00114 0.00026
Cl40 0.00055 0.00063 0.00154
Cl41 0.10155 -0.00907 0.00153
Cl42 -0.00109 -0.00053 -0.00099
Bi1 -0.00112 0.00086 -0.00166
Bi2 -0.00162 0.00015 -0.00044
Bi3 -0.00814 0.00992 -0.00315
Bi4 0.00123 0.00076 0.00063

Cl41 moved by 0.00368 0.01454 -0.00003
Al1 -0.00073 -0.00001 0.00949
Al2 -0.00120 -0.00077 0.00519
Al3 -0.00304 -0.00060 -0.00172
Al4 -0.00178 -0.00138 -0.00071
Al5 -0.00144 0.00068 0.00039
Al6 -0.00079 -0.00122 -0.00009
Al7 -0.00679 0.01242 -0.00132
Al8 0.00085 -0.00028 0.00016
Al9 -0.00021 -0.00146 0.00018
Al10 -0.00375 -0.00009 0.00056
Cl1 0.00020 0.00045 0.00087
Cl2 0.00059 -0.00135 -0.00030
Cl3 0.00174 0.00065 -0.00209
Cl4 -0.00106 0.00048 0.00029
Cl5 -0.00065 -0.00013 0.00027
Cl6 0.00137 -0.00119 -0.00150
Cl7 0.01500 0.01493 -0.00794
Cl8 0.00095 0.01752 -0.01192
Cl9 0.00141 -0.00058 0.00001
Cl10 -0.00010 0.00098 0.00097
Cl11 -0.00030 0.00131 -0.00009
Cl12 -0.00032 0.00307 0.00328
Cl13 -0.00010 0.00146 -0.00052
Cl14 0.00121 -0.00160 -0.00016
Cl15 0.00055 -0.00134 -0.00028
Cl16 -0.00058 0.00023 -0.00001
Cl17 -0.00068 0.00208 -0.00049
Cl18 0.00084 -0.00026 0.00015
Cl19 -0.00002 0.00105 -0.00016
Cl20 0.00096 -0.00107 -0.00097
Cl21 -0.00797 0.00045 -0.00118
Cl22 0.00233 -0.00025 0.00282
Cl23 0.00071 0.00199 -0.00034
Cl24 -0.00097 -0.00119 -0.00252
Cl25 -0.00071 0.00213 0.00039
Cl26 0.00238 -0.00265 -0.00295
Cl27 0.00107 -0.00197 -0.00076
Cl28 -0.00085 0.00099 0.00015
Cl29 -0.00092 0.00103 0.00042
Cl30 0.00309 -0.00013 0.00342
Cl31 -0.00102 -0.00031 -0.00466
Cl32 0.00072 -0.00132 -0.00080
Cl33 0.00028 -0.00084 -0.00030
Cl34 0.00883 0.00084 0.00646
Cl35 -0.00109 0.00086 0.00027
Cl36 0.00211 -0.00110 -0.00110
Cl37 0.00005 0.00015 0.00174
Cl38 -0.00038 0.00072 -0.00011
Cl39 0.00138 0.00022 -0.00093
Cl40 -0.00124 0.00146 -0.00310
Cl41 -0.01488 -0.09363 0.01805
Cl42 0.00181 -0.00152 -0.00032
Bi1 0.00038 0.00170 0.00131
Bi2 0.00040 0.00087 0.00321
Bi3 0.00174 0.04515 -0.00973
Bi4 0.00061 0.00240 -0.00097

Cl41 moved by -0.00368 -0.01454 0.00003
Al1 0.00128 0.00007 -0.00721
Al2 0.00072 0.00071 -0.00657
Al3 0.00272 0.00011 0.00181
Al4 0.00159 0.00212 0.00140
Al5 -0.00110 -0.00117 0.00074
Al6 0.00037 0.00123 0.00008
Al7 0.00659 -0.01266 0.00081
Al8 -0.00080 0.00092 0.00093
Al9 0.00134 0.00135 -0.00055
Al10 0.00423 -0.00072 0.00094
Cl1 -0.00104 0.00110 -0.00104
Cl2 0.00052 -0.00187 0.00066
Cl3 -0.00049 -0.00246 0.00150
Cl4 -0.00051 0.00002 -0.00041
Cl5 -0.00009 0.00074 0.00024
Cl6 0.00154 -0.00121 -0.00005
Cl7 -0.01584 -0.01447 0.00877
Cl8 -0.00015 -0.01827 0.01063
Cl9 -0.00009 -0.00172 -0.00002
Cl10 -0.00061 0.00026 0.00056
Cl11 -0.00122 0.00000 0.00010
Cl12 0.00145 -0.00507 -0.00531
Cl13 -0.00032 0.00085 0.00059
Cl14 0.00032 -0.00125 -0.00156
Cl15 0.00093 -0.00086 -0.00030
Cl16 -0.00016 0.00004 0.00169
Cl17 -0.00154 -0.00022 0.00139
Cl18 0.00063 -0.00075 -0.00007
Cl19 0.00001 -0.00035 -0.00022
Cl20 0.00030 0.00085 -0.00164
Cl21 0.00924 -0.00272 0.00046
Cl22 -0.00413 0.00263 -0.00036
Cl23 -0.00201 -0.00036 0.00079
Cl24 0.00108 -0.00059 0.00066
Cl25 -0.00073 0.00146 0.00140
Cl26 -0.00188 0.00098 0.00309
Cl27 0.00138 -0.00084 -0.00079
Cl28 -0.00111 0.00132 0.00049
Cl29 -0.00137 0.00038 0.00002
Cl30 -0.00208 -0.00201 -0.00601
Cl31 -0.00159 0.00328 0.00502
Cl32 0.00055 -0.00184 0.00051
Cl33 -0.00008 -0.00083 -0.00015
Cl34 -0.01003 0.00066 -0.00544
Cl35 -0.00060 0.00157 0.00007
Cl36 0.00148 -0.00083 -0.00095
Cl37 -0.00068 0.00155 0.00071
Cl38 0.00124 -0.00190 -0.00016
Cl39 -0.00025 -0.00094 0.00043
Cl40 -0.00040 -0.00003 0.00502
Cl41 0.01277 0.09375 -0.01629
Cl42 -0.00013 0.00008 -0.00058
Bi1 -0.00132 0.00073 -0.00263
Bi2 -0.00153 -0.00054 -0.00218
Bi3 0.00065 -0.04240 0.00936
Bi4 0.00094 0.00012 -0.00040

Cl41 moved by 0.00010 0.00062 0.01499
Al1 0.00033 -0.00027 -0.00083
Al2 -0.00012 0.00294 -0.00221
Al3 0.00024 -0.00028 0.00055
Al4 0.00033 0.00078 -0.00016
Al5 -0.00141 0.00008 -0.00032
Al6 -0.00014 0.00021 0.00041
Al7 0.00518 -0.00089 0.01023
Al8 -0.00040 0.00051 0.00109
Al9 0.00082 0.00054 -0.00037
Al10 -0.00265 0.00026 0.00168
Cl1 0.00005 0.00059 0.00080
Cl2 0.00056 -0.00180 0.00054
Cl3 0.00031 -0.00118 0.00016
Cl4 -0.00076 0.00020 0.00000
Cl5 -0.00021 0.00040 0.00029
Cl6 0.00169 -0.00132 -0.00013
Cl7 -0.00362 -0.00355 -0.00007
Cl8 0.00030 -0.00445 0.00234
Cl9 0.00061 -0.00121 -0.00006
Cl10 -0.00045 0.00044 0.00055
Cl11 -0.00013 0.00098 -0.00015
Cl12 -0.00023 0.00212 0.00094
Cl13 -0.00021 0.00101 0.00050
Cl14 0.00057 -0.00140 -0.00102
Cl15 0.00076 -0.00108 -0.00018
Cl16 -0.00030 0.00024 0.00119
Cl17 -0.00125 0.00070 0.00060
Cl18 0.00065 -0.00059 -0.00002
Cl19 0.00005 0.00034 -0.00047
Cl20 0.00082 -0.00042 -0.00116
Cl21 0.00226 -0.00203 -0.00294
Cl22 -0.00186 0.00168 0.00091
Cl23 -0.00094 0.00073 0.00047
Cl24 0.00034 -0.00075 -0.00042
Cl25 -0.00070 0.00176 0.00121
Cl26 -0.00948 -0.00104 0.00837
Cl27 0.00134 -0.00127 -0.00074
Cl28 -0.00095 0.00118 0.00074
Cl29 -0.00110 0.00068 0.00011
Cl30 -0.00002 -0.00021 -0.00457
Cl31 -0.00123 0.00120 -0.00118
Cl32 0.00068 -0.00169 0.00037
Cl33 -0.00030 -0.00081 0.00000
Cl34 0.01107 0.00244 0.00591
Cl35 -0.00089 0.00107 0.00034
Cl36 0.00189 -0.00098 -0.00069
Cl37 -0.00029 0.00114 0.00137
Cl38 0.00070 -0.00098 -0.00042
Cl39 0.00022 -0.00102 -0.00003
Cl40 -0.00071 -0.00133 0.00517
Cl41 -0.00266 0.01568 -0.03062
Cl42 0.00084 -0.00082 -0.00153
Bi1 -0.00063 0.00132 -0.00178
Bi2 -0.00137 -0.00006 -0.00153
Bi3 0.00167 -0.01071 0.00804
Bi4 0.00069 0.00090 -0.00122

Cl41 moved by -0.00010 -0.00062 -0.01499
Al1 0.00023 0.00030 0.00294
Al2 -0.00035 -0.00291 0.00084
Al3 -0.00054 -0.00023 -0.00045
Al4 -0.00049 -0.00001 0.00083
Al5 -0.00114 -0.00058 0.00146
Al6 -0.00029 -0.00018 -0.00042
Al7 -0.00466 0.00063 -0.01066
Al8 0.00046 0.00015 0.00003
Al9 0.00030 -0.00063 0.00001
Al10 0.00318 -0.00107 -0.00017
Cl1 -0.00089 0.00096 -0.00098
Cl2 0.00055 -0.00143 -0.00017
Cl3 0.00092 -0.00066 -0.00072
Cl4 -0.00083 0.00029 -0.00012
Cl5 -0.00053 0.00021 0.00023
Cl6 0.00122 -0.00109 -0.00141
Cl7 0.00325 0.00436 0.00067
Cl8 0.00050 0.00323 -0.00337
Cl9 0.00070 -0.00109 0.00005
Cl10 -0.00025 0.00079 0.00097
Cl11 -0.00140 0.00031 0.00016
Cl12 0.00132 -0.00410 -0.00288
Cl13 -0.00022 0.00130 -0.00041
Cl14 0.00095 -0.00145 -0.00069
Cl15 0.00072 -0.00111 -0.00040
Cl16 -0.00044 0.00003 0.00051
Cl17 -0.00097 0.00115 0.00030
Cl18 0.00082 -0.00042 0.00010
Cl19 -0.00006 0.00035 0.00009
Cl20 0.00044 0.00022 -0.00146
Cl21 -0.00084 -0.00024 0.00226
Cl22 0.00002 0.00073 0.00153
Cl23 -0.00038 0.00089 -0.00001
Cl24 -0.00022 -0.00102 -0.00142
Cl25 -0.00074 0.00183 0.00060
Cl26 0.00964 -0.00064 -0.00797
Cl27 0.00112 -0.00153 -0.00081
Cl28 -0.00101 0.00113 -0.00009
Cl29 -0.00119 0.00073 0.00033
Cl30 0.00102 -0.00193 0.00192
Cl31 -0.00138 0.00186 0.00165
Cl32 0.00058 -0.00148 -0.00064
Cl33 0.00052 -0.00086 -0.00046
Cl34 -0.01255 -0.00103 -0.00500
Cl35 -0.00080 0.00136 0.00000
Cl36 0.00170 -0.00095 -0.00135
Cl37 -0.00034 0.00057 0.00109
Cl38 0.00015 -0.00022 0.00015
Cl39 0.00090 0.00028 -0.00047
Cl40 -0.00094 0.00267 -0.00314
Cl41 0.00025 -0.01214 0.03088
Cl42 0.00084 -0.00062 0.00062
Bi1 -0.00033 0.00110 0.00042
Bi2 0.00023 0.00040 0.00252
Bi3 0.00038 0.01022 -0.00731
Bi4 0.00086 0.00161 -0.00017

Cl42 moved by 0.01500 0.00004 0.00003
Al1 0.00018 0.00017 0.00145
Al2 0.00079 0.00132 -0.00439
Al3 -0.00066 0.00036 0.00061
Al4 -0.00141 0.00052 -0.00015
Al5 -0.00063 -0.00075 -0.00156
Al6 0.00022 -0.00159 0.00092
Al7 0.05568 -0.00287 -0.00228
Al8 -0.00197 -0.00489 0.00078
Al9 0.00140 -0.00016 -0.00021
Al10 0.01586 -0.00457 -0.01446
Cl1 -0.00129 0.00092 0.00035
Cl2 0.00041 -0.00153 0.00028
Cl3 0.00087 -0.00124 -0.00024
Cl4 -0.00015 0.00083 0.00043
Cl5 -0.00010 0.00046 0.00025
Cl6 0.00162 -0.00141 -0.00016
Cl7 0.00801 -0.00908 0.00591
Cl8 0.00063 -0.00023 -0.00094
Cl9 0.00113 -0.00092 -0.00019
Cl10 -0.00089 0.00071 0.00064
Cl11 -0.00220 0.00457 0.00208
Cl12 0.00174 -0.00037 -0.00077
Cl13 -0.00003 0.00101 0.00028
Cl14 0.00084 -0.00157 -0.00084
Cl15 0.00035 -0.00140 0.00022
Cl16 -0.00045 0.00008 0.00077
Cl17 -0.00165 0.00057 0.00099
Cl18 0.00047 -0.00048 -0.00025
Cl19 0.00009 0.00087 -0.00030
Cl20 -0.00107 -0.00110 0.00240
Cl21 0.01566 0.01225 -0.00258
Cl22 0.00429 -0.00095 0.00161
Cl23 -0.00025 0.00084 0.00026
Cl24 -0.00013 -0.00081 -0.00082
Cl25 -0.00081 0.00182 0.00104
Cl26 0.00545 -0.00041 0.00918
Cl27 0.00157 -0.00134 -0.00072
Cl28 -0.00106 0.00118 0.00055
Cl29 -0.00112 0.00056 0.00031
Cl30 0.00118 -0.00101 -0.00130
Cl31 -0.00131 0.00161 -0.00033
Cl32 0.00101 -0.00171 0.00031
Cl33 0.01304 0.00528 0.01046
Cl34 0.01483 -0.00607 -0.02147
Cl35 -0.00146 0.00143 0.00035
Cl36 0.00187 -0.00092 -0.00077
Cl37 0.00084 -0.00001 -0.00061
Cl38 0.00182 0.00234 -0.00096
Cl39 -0.00041 -0.00032 -0.00006
Cl40 -0.00012 0.00077 0.00178
Cl41 0.00075 0.00204 0.00030
Cl42 -0.12597 0.00444 0.01324
Bi1 0.00004 0.00106 -0.00113
Bi2 -0.00145 0.00011 -0.00068
Bi3 -0.00661 -0.00154 0.00092
Bi4 0.00055 0.00112 -0.00048

Cl42 moved by -0.01500 -0.00004 -0.00003
Al1 0.00038 -0.00013 0.00070
Al2 -0.00127 -0.00130 0.00299
Al3 0.00037 -0.00087 -0.00053
Al4 0.00124 0.00025 0.00082
Al5 -0.00191 0.00024 0.00263
Al6 -0.00065 0.00161 -0.00092
Al7 -0.04980 0.00255 0.00219
Al8 0.00197 0.00557 0.00034
Al9 -0.00027 0.00007 -0.00016
Al10 -0.01542 0.00377 0.01606
Cl1 0.00044 0.00063 -0.00052
Cl2 0.00069 -0.00171 0.00010
Cl3 0.00036 -0.00060 -0.00032
Cl4 -0.00143 -0.00034 -0.00055
Cl5 -0.00064 0.00015 0.00027
Cl6 0.00130 -0.00100 -0.00138
Cl7 -0.00829 0.00965 -0.00517
Cl8 0.00017 -0.00093 -0.00013
Cl9 0.00018 -0.00138 0.00019
Cl10 0.00018 0.00053 0.00088
Cl11 0.00073 -0.00314 -0.00200
Cl12 -0.00066 -0.00151 -0.00115
Cl13 -0.00039 0.00130 -0.00020
Cl14 0.00069 -0.00128 -0.00088
Cl15 0.00112 -0.00081 -0.00078
Cl16 -0.00029 0.00019 0.00093
Cl17 -0.00056 0.00128 -0.00008
Cl18 0.00100 -0.00054 0.00034
Cl19 -0.00009 -0.00017 -0.00010
Cl20 0.00233 0.00083 -0.00485
Cl21 -0.01407 -0.01413 0.00181
Cl22 -0.00619 0.00345 0.00083
Cl23 -0.00107 0.00078 0.00020
Cl24 0.00025 -0.00096 -0.00101
Cl25 -0.00064 0.00177 0.00077
Cl26 -0.00500 -0.00128 -0.00878
Cl27 0.00089 -0.00147 -0.00084
Cl28 -0.00089 0.00113 0.00010
Cl29 -0.00117 0.00086 0.00012
Cl30 -0.00020 -0.00116 -0.00136
Cl31 -0.00130 0.00141 0.00077
Cl32 0.00025 -0.00146 -0.00060
Cl33 -0.01306 -0.00705 -0.01120
Cl34 -0.01587 0.00737 0.02200
Cl35 -0.00023 0.00100 -0.00001
Cl36 0.00173 -0.00101 -0.00125
Cl37 -0.00150 0.00174 0.00312
Cl38 -0.00102 -0.00362 0.00070
Cl39 0.00153 -0.00042 -0.00045
Cl40 -0.00152 0.00066 0.00010
Cl41 -0.00311 0.00102 0.00037
Cl42 0.12180 -0.00575 -0.01428
Bi1 -0.00099 0.00136 -0.00024
Bi2 0.00031 0.00024 0.00169
Bi3 0.00858 0.00126 -0.00035
Bi4 0.00100 0.00139 -0.00093

Cl42 moved by 0.00368 0.01454 -0.00003
Al1 0.00038 -0.00054 0.00136
Al2 -0.00068 0.00215 0.00025
Al3 -0.00039 -0.00066 -0.00032
Al4 -0.00076 0.00005 0.00000
Al5 -0.00134 0.00112 0.00167
Al6 -0.00012 -0.00098 0.00084
Al7 0.00905 0.00704 0.00118
Al8 -0.00362 -0.00119 0.00144
Al9 0.00051 0.00008 -0.00018
Al10 0.00290 0.00980 0.00813
Cl1 -0.00059 -0.00009 0.00053
Cl2 0.00056 -0.00157 0.00024
Cl3 0.00063 -0.00082 -0.00036
Cl4 -0.00004 0.00051 0.00034
Cl5 -0.00038 0.00021 0.00029
Cl6 0.00161 -0.00136 -0.00041
Cl7 -0.00674 0.00450 -0.00299
Cl8 0.00049 -0.00008 -0.00091
Cl9 0.00080 -0.00077 -0.00018
Cl10 -0.00046 0.00050 0.00069
Cl11 0.00224 0.01364 0.00896
Cl12 0.00089 -0.00075 -0.00095
Cl13 -0.00011 0.00111 0.00033
Cl14 0.00080 -0.00140 -0.00074
Cl15 0.00091 -0.00072 -0.00067
Cl16 -0.00036 0.00025 0.00087
Cl17 -0.00096 0.00096 0.00035
Cl18 0.00066 -0.00043 -0.00002
Cl19 0.00030 0.00092 -0.00072
Cl20 0.00036 0.00117 -0.00989
Cl21 0.01827 0.01107 -0.00286
Cl22 -0.00028 0.00272 0.00148
Cl23 -0.00047 0.00106 0.00020
Cl24 -0.00004 -0.00065 -0.00063
Cl25 -0.00070 0.00190 0.00102
Cl26 0.00376 -0.00230 0.00485
Cl27 0.00128 -0.00154 -0.00070
Cl28 -0.00095 0.00109 0.00047
Cl29 -0.00107 0.00189 0.00049
Cl30 0.00076 -0.00097 -0.00120
Cl31 -0.00138 0.00175 -0.00047
Cl32 0.00076 -0.00165 0.00021
Cl33 0.00581 -0.00007 0.00394
Cl34 -0.00363 -0.00307 0.00043
Cl35 -0.00071 0.00112 0.00011
Cl36 0.00157 -0.00106 -0.00114
Cl37 -0.00066 0.00087 0.00171
Cl38 0.00215 0.00122 -0.00104
Cl39 0.00059 0.00003 -0.00152
Cl40 -0.00070 0.00050 0.00089
Cl41 -0.00090 0.00090 0.00026
Cl42 -0.02448 -0.04991 -0.01457
Bi1 -0.00074 0.00097 -0.00109
Bi2 -0.00090 0.00048 -0.00007
Bi3 -0.00459 -0.00037 0.00102
Bi4 0.00072 0.00139 -0.00092

Cl42 moved by -0.00368 -0.01454 0.00003
Al1 0.00017 0.00057 0.00080
Al2 0.00022 -0.00211 -0.00162
Al3 0.00010 0.00014 0.00041
Al4 0.00060 0.00071 0.00067
Al5 -0.00121 -0.00162 -0.00056
Al6 -0.00030 0.00099 -0.00085
Al7 -0.00886 -0.00737 -0.00156
Al8 0.00369 0.00183 -0.00035
Al9 0.00061 -0.00018 -0.00019
Al10 -0.00243 -0.01046 -0.00664
Cl1 -0.00025 0.00164 -0.00070
Cl2 0.00054 -0.00166 0.00013
Cl3 0.00060 -0.00101 -0.00020
Cl4 -0.00155 -0.00001 -0.00046
Cl5 -0.00036 0.00040 0.00023
Cl6 0.00131 -0.00104 -0.00113
Cl7 0.00641 -0.00374 0.00367
Cl8 0.00032 -0.00108 -0.00016
Cl9 0.00051 -0.00153 0.00017
Cl10 -0.00025 0.00074 0.00083
Cl11 -0.00381 -0.01270 -0.00923
Cl12 0.00019 -0.00113 -0.00096
Cl13 -0.00032 0.00120 -0.00025
Cl14 0.00073 -0.00144 -0.00097
Cl15 0.00057 -0.00148 0.00010
Cl16 -0.00038 0.00002 0.00082
Cl17 -0.00126 0.00089 0.00055
Cl18 0.00081 -0.00058 0.00011
Cl19 -0.00031 -0.00022 0.00034
Cl20 0.00089 -0.00140 0.00721
Cl21 -0.01644 -0.01295 0.00207
Cl22 -0.00154 -0.00030 0.00097
Cl23 -0.00084 0.00056 0.00026
Cl24 0.00016 -0.00112 -0.00121
Cl25 -0.00075 0.00169 0.00078
Cl26 -0.00335 0.00056 -0.00457
Cl27 0.00117 -0.00127 -0.00086
Cl28 -0.00101 0.00122 0.00018
Cl29 -0.00122 -0.00042 -0.00003
Cl30 0.00022 -0.00120 -0.00146
Cl31 -0.00123 0.00127 0.00091
Cl32 0.00050 -0.00152 -0.00049
Cl33 -0.00564 -0.00159 -0.00443
Cl34 0.00218 0.00458 0.00073
Cl35 -0.00098 0.00131 0.00024
Cl36 0.00203 -0.00087 -0.00089
Cl37 0.00003 0.00084 0.00075
Cl38 -0.00137 -0.00247 0.00078
Cl39 0.00053 -0.00077 0.00105
Cl40 -0.00094 0.00093 0.00099
Cl41 -0.00147 0.00215 0.00040
Cl42 0.02609 0.04846 0.01378
Bi1 -0.00021 0.00146 -0.00025
Bi2 -0.00024 -0.00013 0.00107
Bi3 0.00651 0.00010 -0.00046
Bi4 0.00083 0.00111 -0.00049

Cl42 moved by 0.00010 0.00062 0.01499
Al1 0.00017 -0.00054 0.00153
Al2 -0.00121 0.00440 -0.00396
Al3 0.00073 -0.00079 -0.00001
Al4 -0.00031 0.00007 -0.00044
Al5 -0.00147 -0.00109 -0.00510
Al6 -0.00034 -0.00121 0.00167
Al7 -0.01403 0.00211 0.01542
Al8 -0.00265 -0.00204 0.00274
Al9 0.00101 0.00184 -0.00094
Al10 -0.00327 0.01080 0.05359
Cl1 -0.00036 0.00082 0.00172
Cl2 0.00056 -0.00235 0.00130
Cl3 0.00054 -0.00059 -0.00036
Cl4 -0.00018 0.00058 0.00030
Cl5 -0.00022 0.00030 0.00042
Cl6 0.00195 -0.00145 0.00059
Cl7 0.00463 -0.00482 0.00050
Cl8 0.00048 -0.00012 -0.00121
Cl9 0.00062 -0.00094 -0.00016
Cl10 -0.00055 0.00051 0.00042
Cl11 0.00199 0.01067 0.00443
Cl12 0.00072 -0.00068 -0.00110
Cl13 -0.00009 0.00093 0.00080
Cl14 0.00068 -0.00145 -0.00043
Cl15 0.00014 -0.00198 0.00110
Cl16 -0.00053 0.00030 0.00109
Cl17 -0.00109 0.00045 0.00073
Cl18 0.00061 -0.00039 0.00009
Cl19 0.00037 0.00100 -0.00132
Cl20 0.00076 -0.00711 0.01574
Cl21 0.00221 -0.00022 -0.00279
Cl22 -0.00050 0.00082 0.00092
Cl23 -0.00052 0.00098 0.00028
Cl24 -0.00007 -0.00064 -0.00046
Cl25 -0.00069 0.00172 0.00168
Cl26 0.01190 -0.00124 0.01354
Cl27 0.00142 -0.00144 -0.00045
Cl28 -0.00067 0.00118 0.00129
Cl29 -0.00129 0.00191 0.00002
Cl30 0.00043 -0.00114 -0.00171
Cl31 -0.00129 0.00144 -0.00051
Cl32 0.00078 -0.00146 0.00125
Cl33 0.00937 0.00238 0.00478
Cl34 -0.02252 0.00573 0.01235
Cl35 -0.00165 0.00069 0.00098
Cl36 0.00282 -0.00091 0.00077
Cl37 -0.00227 0.00206 0.00444
Cl38 0.00044 -0.00073 -0.00137
Cl39 0.00033 -0.00346 0.00254
Cl40 0.00017 0.00051 0.00214
Cl41 -0.00064 0.00150 -0.00075
Cl42 0.01421 -0.02044 -0.12052
Bi1 0.00037 0.00234 -0.00302
Bi2 -0.00180 0.00038 -0.00270
Bi3 -0.00039 -0.00038 0.00211
Bi4 0.00021 0.00119 -0.00393

Cl42 moved by -0.00010 -0.00062 -0.01499
Al1 0.00038 0.00058 0.00060
Al2 0.00072 -0.00435 0.00262
Al3 -0.00100 0.00027 0.00012
Al4 0.00015 0.00070 0.00111
Al5 -0.00108 0.00062 0.00626
Al6 -0.00008 0.00122 -0.00167
Al7 0.01420 -0.00233 -0.01583
Al8 0.00271 0.00270 -0.00163
Al9 0.00011 -0.00191 0.00059
Al10 0.00361 -0.01319 -0.05762
Cl1 -0.00048 0.00072 -0.00189
Cl2 0.00054 -0.00088 -0.00092
Cl3 0.00069 -0.00124 -0.00020
Cl4 -0.00140 -0.00008 -0.00041
Cl5 -0.00051 0.00031 0.00010
Cl6 0.00097 -0.00096 -0.00213
Cl7 -0.00509 0.00564 0.00007
Cl8 0.00032 -0.00104 0.00015
Cl9 0.00069 -0.00136 0.00015
Cl10 -0.00015 0.00072 0.00109
Cl11 -0.00353 -0.00951 -0.00445
Cl12 0.00036 -0.00121 -0.00081
Cl13 -0.00033 0.00138 -0.00071
Cl14 0.00085 -0.00139 -0.00129
Cl15 0.00135 -0.00021 -0.00169
Cl16 -0.00020 -0.00003 0.00061
Cl17 -0.00111 0.00140 0.00017
Cl18 0.00086 -0.00062 -0.00001
Cl19 -0.00039 -0.00030 0.00094
Cl20 0.00049 0.00714 -0.01876
Cl21 -0.00101 -0.00208 0.00210
Cl22 -0.00134 0.00157 0.00152
Cl23 -0.00080 0.00064 0.00019
Cl24 0.00020 -0.00113 -0.00138
Cl25 -0.00075 0.00188 0.00012
Cl26 -0.01122 -0.00044 -0.01302
Cl27 0.00103 -0.00137 -0.00110
Cl28 -0.00129 0.00112 -0.00065
Cl29 -0.00100 -0.00047 0.00042
Cl30 0.00055 -0.00104 -0.00096
Cl31 -0.00132 0.00157 0.00096
Cl32 0.00049 -0.00171 -0.00154
Cl33 -0.00931 -0.00409 -0.00531
Cl34 0.02166 -0.00438 -0.01149
Cl35 -0.00003 0.00174 -0.00064
Cl36 0.00077 -0.00102 -0.00282
Cl37 0.00156 -0.00031 -0.00192
Cl38 0.00042 -0.00045 0.00110
Cl39 0.00080 0.00262 -0.00293
Cl40 -0.00181 0.00091 -0.00027
Cl41 -0.00173 0.00157 0.00142
Cl42 -0.01261 0.02062 0.12528
Bi1 -0.00134 0.00008 0.00167
Bi2 0.00066 -0.00002 0.00370
Bi3 0.00245 0.00009 -0.00156
Bi4 0.00134 0.00131 0.00254

Bi1 moved by 0.01500 0.00004 0.00003
Al1 0.00347 0.00876 0.03417
Al2 -0.00164 0.00180 -0.00065
Al3 0.00118 -0.00060 0.00014
Al4 0.00584 0.00230 0.00122
Al5 0.00463 0.03397 -0.00848
Al6 0.00061 0.00041 0.00161
Al7 -0.00129 -0.00035 -0.00033
Al8 0.00026 0.00071 -0.00056
Al9 -0.00318 -0.00274 0.00475
Al10 0.00012 0.00420 -0.00113
Cl1 -0.00013 -0.00020 0.00038
Cl2 0.00919 -0.01408 0.00230
Cl3 -0.00167 -0.00464 -0.00245
Cl4 -0.00200 0.00024 0.00082
Cl5 -0.00163 0.00006 0.00021
Cl6 0.00259 -0.00137 -0.00069
Cl7 0.00007 -0.00011 0.00055
Cl8 0.00055 -0.00049 -0.00125
Cl9 0.00006 -0.00130 -0.00012
Cl10 -0.00027 0.00085 -0.00019
Cl11 -0.00049 -0.00004 0.00026
Cl12 -0.00088 -0.00127 -0.00122
Cl13 -0.00169 0.00124 -0.00044
Cl14 0.00009 -0.00063 -0.00078
Cl15 0.05089 -0.01702 -0.00874
Cl16 0.04413 0.00727 -0.00851
Cl17 0.00124 -0.00002 0.00018
Cl18 0.00042 -0.00072 -0.00110
Cl19 -0.00015 0.00025 -0.00045
Cl20 0.00012 -0.00486 0.00230
Cl21 0.00164 -0.00058 -0.00049
Cl22 -0.00148 0.00115 0.00081
Cl23 -0.00717 -0.00094 -0.00311
Cl24 0.01023 -0.00198 -0.00430
Cl25 0.00451 0.00402 0.00677
Cl26 0.00047 -0.00098 -0.00006
Cl27 -0.00375 0.00425 -0.00031
Cl28 -0.00695 -0.00228 -0.00349
Cl29 -0.00155 0.00071 0.00034
Cl30 -0.00046 -0.00168 -0.00318
Cl31 -0.00124 0.00408 -0.00668
Cl32 0.00014 -0.00246 -0.00019
Cl33 -0.00045 -0.00141 0.00014
Cl34 0.00028 0.00037 0.00109
Cl35 0.00913 0.00297 -0.00172
Cl36 -0.00646 -0.00441 -0.00225
Cl37 -0.00063 0.00114 0.00046
Cl38 0.00029 -0.00051 -0.00060
Cl39 0.00163 -0.00016 -0.00094
Cl40 -0.00052 0.00077 0.00128
Cl41 -0.00054 0.00226 0.00015
Cl42 0.00134 -0.00113 0.00041
Bi1 -0.12542 -0.01016 -0.00680
Bi2 -0.00059 -0.00312 0.00151
Bi3 0.00067 -0.00061 0.00654
Bi4 0.01646 -0.00097 0.00285

Bi1 moved by -0.01500 -0.00004 -0.00003
Al1 -0.00298 -0.00861 -0.03164
Al2 0.00114 -0.00178 -0.00074
Al3 -0.00145 0.00010 -0.00007
Al4 -0.00599 -0.00150 -0.00053
Al5 -0.00709 -0.03479 0.00973
Al6 -0.00099 -0.00040 -0.00159
Al7 0.00150 0.00013 -0.00016
Al8 -0.00019 -0.00007 0.00169
Al9 0.00430 0.00248 -0.00496
Al10 0.00044 -0.00503 0.00264
Cl1 -0.00074 0.00174 -0.00055
Cl2 -0.00795 0.01080 -0.00195
Cl3 0.00290 0.00276 0.00185
Cl4 0.00041 0.00024 -0.00096
Cl5 0.00090 0.00057 0.00031
Cl6 0.00034 -0.00103 -0.00085
Cl7 -0.00048 0.00088 0.00012
Cl8 0.00026 -0.00067 0.00018
Cl9 0.00124 -0.00101 0.00011
Cl10 -0.00046 0.00041 0.00167
Cl11 -0.00105 0.00134 -0.00025
Cl12 0.00196 -0.00061 -0.00070
Cl13 0.00127 0.00104 0.00052
Cl14 0.00143 -0.00220 -0.00091
Cl15 -0.05352 0.01484 0.00928
Cl16 -0.04159 -0.00638 0.01050
Cl17 -0.00341 0.00188 0.00073
Cl18 0.00101 -0.00028 0.00117
Cl19 0.00013 0.00045 0.00005
Cl20 0.00112 0.00470 -0.00494
Cl21 -0.00026 -0.00159 -0.00024
Cl22 -0.00034 0.00124 0.00164
Cl23 0.00584 0.00254 0.00356
Cl24 -0.01003 0.00003 0.00208
Cl25 -0.00589 -0.00033 -0.00494
Cl26 -0.00009 -0.00073 0.00033
Cl27 0.00622 -0.00698 -0.00123
Cl28 0.00500 0.00464 0.00415
Cl29 -0.00077 0.00070 0.00010
Cl30 0.00144 -0.00050 0.00051
Cl31 -0.00136 -0.00104 0.00703
Cl32 0.00112 -0.00072 -0.00009
Cl33 0.00064 -0.00026 -0.00060
Cl34 -0.00155 0.00107 -0.00009
Cl35 -0.01084 -0.00043 0.00205
Cl36 0.01003 0.00249 0.00021
Cl37 -0.00001 0.00056 0.00200
Cl38 0.00056 -0.00067 0.00033
Cl39 -0.00049 -0.00056 0.00042
Cl40 -0.00110 0.00066 0.00061
Cl41 -0.00181 0.00081 0.00052
Cl42 0.00032 -0.00032 -0.00133
Bi1 0.12503 0.01219 0.00394
Bi2 -0.00057 0.00346 -0.00051
Bi3 0.00128 0.00033 -0.00594
Bi4 -0.01489 0.00342 -0.00427

Bi1 moved by 0.00368 0.01454 -0.00003
Al1 0.01291 -0.00050 0.01469
Al2 0.00385 0.00510 -0.00111
Al3 -0.00030 -0.00232 0.00069
Al4 0.00200 0.00278 -0.00054
Al5 0.03046 0.00875 -0.00539
Al6 0.00006 -0.00149 -0.00276
Al7 -0.00066 0.00010 -0.00279
Al8 0.00045 0.00224 0.00059
Al9 0.00040 -0.01178 -0.03068
Al10 0.00215 0.00435 -0.00409
Cl1 -0.00385 -0.00392 0.00302
Cl2 -0.00725 0.05025 0.00272
Cl3 -0.00248 -0.00281 -0.00074
Cl4 -0.00023 -0.00023 -0.00022
Cl5 -0.00018 -0.00209 0.00037
Cl6 -0.00018 -0.00260 -0.00254
Cl7 -0.00055 -0.00098 0.00182
Cl8 -0.00110 0.00045 -0.00288
Cl9 0.00123 -0.00041 0.00014
Cl10 -0.00064 0.00209 0.00032
Cl11 -0.00119 -0.00083 0.00079
Cl12 0.00048 -0.00142 -0.00117
Cl13 0.00016 -0.00091 0.00080
Cl14 0.00058 0.00004 -0.00152
Cl15 0.00601 0.00495 -0.00218
Cl16 0.01721 0.00762 -0.00098
Cl17 -0.00361 -0.00074 0.00313
Cl18 0.00274 0.00111 0.00484
Cl19 -0.00008 0.00024 -0.00044
Cl20 -0.00219 -0.00212 0.00312
Cl21 0.00107 -0.00046 -0.00023
Cl22 -0.00121 0.00153 0.00126
Cl23 -0.00346 0.00079 -0.00091
Cl24 -0.00065 0.01579 0.02180
Cl25 0.00136 0.01544 0.00632
Cl26 -0.00013 -0.00184 0.00020
Cl27 0.00465 -0.00573 -0.00118
Cl28 -0.00723 0.00019 -0.00298
Cl29 -0.00089 0.00191 0.00027
Cl30 0.00024 -0.00084 -0.00171
Cl31 -0.00210 0.00579 -0.00140
Cl32 0.00077 -0.00462 -0.00012
Cl33 -0.00075 -0.00229 0.00045
Cl34 -0.00050 0.00066 0.00279
Cl35 -0.00657 0.03502 -0.01549
Cl36 -0.00127 -0.00114 -0.00142
Cl37 -0.00033 0.00128 -0.00037
Cl38 0.00034 -0.00105 0.00074
Cl39 -0.00152 -0.00441 0.00345
Cl40 -0.00165 -0.00019 -0.00020
Cl41 -0.00069 0.00211 0.00038
Cl42 0.00081 -0.00103 0.00087
Bi1 -0.04127 -0.11924 0.00478
Bi2 -0.00142 0.00985 0.00242
Bi3 0.00121 -0.00279 0.00156
Bi4 0.00500 0.00038 0.00174

Bi1 moved by -0.00368 -0.01454 0.00003
Al1 -0.01236 0.00049 -0.01258
Al2 -0.00433 -0.00507 -0.00032
Al3 0.00002 0.00183 -0.00059
Al4 -0.00217 -0.00205 0.00121
Al5 -0.03338 -0.00920 0.00662
Al6 -0.00046 0.00148 0.00276
Al7 0.00089 -0.00031 0.00230
Al8 -0.00039 -0.00160 0.00053
Al9 0.00070 0.01149 0.03018
Al10 -0.00162 -0.00517 0.00565
Cl1 0.00301 0.00547 -0.00323
Cl2 0.00760 -0.05039 -0.00337
Cl3 0.00370 0.00100 0.00017
Cl4 -0.00135 0.00073 0.00009
Cl5 -0.00055 0.00269 0.00015
Cl6 0.00308 0.00020 0.00103
Cl7 0.00014 0.00175 -0.00116
Cl8 0.00191 -0.00162 0.00182
Cl9 0.00008 -0.00188 -0.00014
Cl10 -0.00007 -0.00084 0.00118
Cl11 -0.00033 0.00214 -0.00079
Cl12 0.00060 -0.00046 -0.00075
Cl13 -0.00058 0.00323 -0.00072
Cl14 0.00094 -0.00290 -0.00019
Cl15 -0.00445 -0.00722 0.00162
Cl16 -0.01750 -0.00738 0.00279
Cl17 0.00140 0.00261 -0.00219
Cl18 -0.00128 -0.00210 -0.00472
Cl19 0.00007 0.00046 0.00005
Cl20 0.00349 0.00190 -0.00577
Cl21 0.00031 -0.00172 -0.00050
Cl22 -0.00061 0.00087 0.00118
Cl23 0.00216 0.00084 0.00138
Cl24 0.00079 -0.01753 -0.02307
Cl25 -0.00281 -0.01175 -0.00448
Cl26 0.00051 0.00013 0.00008
Cl27 -0.00224 0.00292 -0.00035
Cl28 0.00536 0.00211 0.00365
Cl29 -0.00142 -0.00049 0.00017
Cl30 0.00075 -0.00133 -0.00095
Cl31 -0.00052 -0.00279 0.00184
Cl32 0.00049 0.00147 -0.00016
Cl33 0.00095 0.00062 -0.00091
Cl34 -0.00077 0.00079 -0.00181
Cl35 0.00462 -0.03502 0.01705
Cl36 0.00485 -0.00082 -0.00063
Cl37 -0.00031 0.00042 0.00283
Cl38 0.00051 -0.00013 -0.00101
Cl39 0.00265 0.00368 -0.00395
Cl40 0.00002 0.00162 0.00208
Cl41 -0.00166 0.00095 0.00029
Cl42 0.00085 -0.00042 -0.00178
Bi1 0.04113 0.12116 -0.00703
Bi2 0.00031 -0.00955 -0.00143
Bi3 0.00077 0.00252 -0.00100
Bi4 -0.00349 0.00218 -0.00312

Bi1 moved by 0.00010 0.00062 0.01499
Al1 0.03514 0.00090 0.00406
Al2 -0.00231 -0.00500 0.00093
Al3 0.00213 0.00068 0.00239
Al4 0.00237 0.00100 -0.00174
Al5 -0.01367 -0.00564 -0.00439
Al6 0.00443 -0.00115 0.00949
Al7 -0.00025 -0.00161 0.00575
Al8 -0.00157 0.00042 0.00506
Al9 0.00246 -0.03184 0.01683
Al10 0.00026 -0.00047 0.00335
Cl1 0.00098 0.00213 -0.00012
Cl2 0.00126 -0.00482 0.00968
Cl3 -0.00505 -0.00340 0.00029
Cl4 0.00047 0.00040 -0.00051
Cl5 -0.00066 0.00065 0.00064
Cl6 0.00234 -0.00011 0.00108
Cl7 0.00023 0.00137 -0.00259
Cl8 -0.00285 0.00121 -0.00809
Cl9 -0.00018 -0.00085 -0.00106
Cl10 -0.00288 0.00274 -0.00632
Cl11 0.00020 -0.00056 -0.00050
Cl12 0.00000 -0.00137 -0.00214
Cl13 -0.00006 -0.00106 0.00372
Cl14 0.00031 -0.00160 -0.00051
Cl15 -0.01249 -0.00025 0.01014
Cl16 0.00295 0.00336 0.01324
Cl17 0.00246 0.00721 -0.00154
Cl18 -0.00350 0.00176 -0.00380
Cl19 -0.00034 0.00036 -0.00371
Cl20 0.00148 0.00133 -0.00254
Cl21 0.00108 -0.00031 -0.00148
Cl22 -0.00216 0.00032 -0.00145
Cl23 -0.00162 0.00064 0.00136
Cl24 -0.01266 0.02173 0.05121
Cl25 0.00550 0.01795 0.04287
Cl26 0.00052 -0.00093 -0.00175
Cl27 0.00427 -0.00541 0.00074
Cl28 0.00026 0.00202 0.00546
Cl29 -0.00388 0.00076 -0.00079
Cl30 0.00030 -0.00232 -0.00560
Cl31 -0.00423 0.00470 -0.00597
Cl32 0.00032 -0.00229 0.00288
Cl33 0.00076 -0.00075 -0.00091
Cl34 -0.00081 0.00053 -0.00125
Cl35 0.00201 -0.01182 0.01186
Cl36 0.00325 0.00003 0.00167
Cl37 -0.00056 0.00070 0.00183
Cl38 0.00018 0.00016 -0.00335
Cl39 0.00119 0.00184 -0.00103
Cl40 0.00042 0.00183 0.00217
Cl41 -0.00018 0.00333 -0.00084
Cl42 0.00039 -0.00106 -0.00273
Bi1 -0.00679 0.00249 -0.14301
Bi2 -0.00056 0.00485 -0.00814
Bi3 0.00226 -0.00400 0.01489
Bi4 -0.00292 -0.00080 -0.00573

Bi1 moved by -0.00010 -0.00062 -0.01499
Al1 -0.03430 -0.00083 -0.00200
Al2 0.00184 0.00507 -0.00230
Al3 -0.00242 -0.00119 -0.00228
Al4 -0.00254 -0.00025 0.00239
Al5 0.01123 0.00523 0.00548
Al6 -0.00488 0.00118 -0.00953
Al7 0.00046 0.00139 -0.00627
Al8 0.00162 0.00024 -0.00398
Al9 -0.00138 0.03220 -0.01728
Al10 0.00030 -0.00032 -0.00187
Cl1 -0.00185 -0.00061 -0.00005
Cl2 -0.00015 0.00151 -0.00938
Cl3 0.00624 0.00157 -0.00083
Cl4 -0.00204 0.00009 0.00039
Cl5 -0.00007 -0.00004 -0.00012
Cl6 0.00058 -0.00230 -0.00264
Cl7 -0.00064 -0.00061 0.00327
Cl8 0.00365 -0.00238 0.00704
Cl9 0.00150 -0.00145 0.00105
Cl10 0.00219 -0.00151 0.00786
Cl11 -0.00173 0.00184 0.00051
Cl12 0.00109 -0.00051 0.00024
Cl13 -0.00037 0.00339 -0.00364
Cl14 0.00121 -0.00124 -0.00123
Cl15 0.01392 -0.00200 -0.01084
Cl16 -0.00375 -0.00307 -0.01154
Cl17 -0.00470 -0.00544 0.00246
Cl18 0.00500 -0.00282 0.00390
Cl19 0.00034 0.00032 0.00334
Cl20 -0.00023 -0.00154 -0.00005
Cl21 0.00030 -0.00185 0.00075
Cl22 0.00034 0.00208 0.00391
Cl23 0.00031 0.00099 -0.00088
Cl24 0.01303 -0.02171 -0.04942
Cl25 -0.00742 -0.01473 -0.04448
Cl26 -0.00013 -0.00077 0.00202
Cl27 -0.00184 0.00263 -0.00232
Cl28 -0.00222 0.00028 -0.00486
Cl29 0.00161 0.00065 0.00124
Cl30 0.00066 0.00015 0.00296
Cl31 0.00157 -0.00168 0.00642
Cl32 0.00094 -0.00088 -0.00317
Cl33 -0.00056 -0.00092 0.00047
Cl34 -0.00046 0.00092 0.00226
Cl35 -0.00382 0.01388 -0.01147
Cl36 0.00032 -0.00199 -0.00373
Cl37 -0.00008 0.00102 0.00060
Cl38 0.00067 -0.00136 0.00309
Cl39 -0.00005 -0.00258 0.00051
Cl40 -0.00207 -0.00042 -0.00030
Cl41 -0.00217 -0.00027 0.00152
Cl42 0.00127 -0.00038 0.00183
Bi1 0.00605 -0.00147 0.14173
Bi2 -0.00058 -0.00452 0.00919
Bi3 -0.00028 0.00370 -0.01435
Bi4 0.00448 0.00331 0.00441

Bi2 moved by 0.01500 0.00004 0.00003
Al1 -0.00112 0.00213 0.00113
Al2 0.00484 0.00952 0.03501
Al3 -0.00099 0.00201 -0.00452
Al4 -0.00502 -0.00209 0.00711
Al5 0.00535 -0.00111 0.00135
Al6 0.00049 0.00053 -0.00148
Al7 0.00013 -0.00012 0.00538
Al8 0.00092 0.00091 0.00310
Al9 0.00789 0.00268 -0.00005
Al10 0.00111 -0.00043 0.00134
Cl1 -0.00078 0.00121 -0.00007
Cl2 -0.00045 -0.00213 0.00066
Cl3 0.00341 -0.00213 -0.00040
Cl4 -0.00102 -0.00019 -0.00171
Cl5 0.05332 -0.01939 -0.00359
Cl6 0.05431 -0.00057 -0.01043
Cl7 -0.00018 0.00024 -0.00103
Cl8 0.00057 -0.00079 -0.00060
Cl9 0.00085 -0.00213 0.00108
Cl10 -0.00213 0.00020 0.00046
Cl11 -0.00143 0.00044 -0.00023
Cl12 0.00069 -0.00076 -0.00209
Cl13 0.00706 -0.01042 0.00213
Cl14 0.00046 -0.00857 0.00553
Cl15 -0.00050 -0.00108 -0.00024
Cl16 0.00056 0.00011 0.00113
Cl17 -0.00408 -0.00346 -0.00165
Cl18 -0.00112 -0.00061 0.00119
Cl19 -0.00021 0.00045 -0.00089
Cl20 -0.00015 0.00024 -0.00168
Cl21 0.00137 -0.00003 -0.00138
Cl22 -0.00011 0.00091 0.00206
Cl23 0.00080 0.00115 -0.00077
Cl24 0.00014 -0.00088 -0.00073
Cl25 -0.00133 0.00091 0.00125
Cl26 0.00013 0.00052 -0.00637
Cl27 0.01161 0.00098 -0.00082
Cl28 -0.00567 0.00023 -0.00046
Cl29 -0.00182 0.00032 0.00086
Cl30 0.00180 -0.00138 -0.00092
Cl31 -0.00106 0.00134 -0.00003
Cl32 0.00587 0.00035 0.00301
Cl33 -0.00051 -0.00091 -0.00031
Cl34 -0.00087 0.00077 -0.00010
Cl35 -0.00275 0.00354 -0.00030
Cl36 -0.00138 -0.00158 -0.00312
Cl37 -0.00036 -0.00189 0.00325
Cl38 0.00025 -0.00082 -0.00049
Cl39 -0.00702 -0.00298 -0.00360
Cl40 0.00894 -0.00100 -0.00326
Cl41 -0.00013 0.00227 -0.00051
Cl42 -0.00005 -0.00084 -0.00168
Bi1 -0.00047 0.00033 -0.00063
Bi2 -0.13575 -0.00653 -0.01355
Bi3 -0.00108 -0.00118 0.00093
Bi4 0.00660 0.04175 -0.00828

Bi2 moved by -0.01500 -0.00004 -0.00003
Al1 0.00169 -0.00209 0.00101
Al2 -0.00525 -0.00959 -0.03678
Al3 0.00069 -0.00250 0.00458
Al4 0.00485 0.00300 -0.00662
Al5 -0.00789 0.00064 -0.00020
Al6 -0.00092 -0.00052 0.00143
Al7 0.00010 -0.00011 -0.00592
Al8 -0.00090 -0.00025 -0.00202
Al9 -0.00678 -0.00282 -0.00033
Al10 -0.00057 -0.00038 0.00020
Cl1 -0.00007 0.00032 -0.00015
Cl2 0.00155 -0.00105 -0.00029
Cl3 -0.00222 0.00029 -0.00016
Cl4 -0.00053 0.00068 0.00161
Cl5 -0.04986 0.02004 0.00359
Cl6 -0.05541 -0.00212 0.00839
Cl7 -0.00025 0.00053 0.00170
Cl8 0.00023 -0.00037 -0.00047
Cl9 0.00047 -0.00018 -0.00107
Cl10 0.00142 0.00105 0.00107
Cl11 -0.00010 0.00086 0.00024
Cl12 0.00041 -0.00114 0.00021
Cl13 -0.00759 0.01276 -0.00202
Cl14 0.00106 0.00567 -0.00720
Cl15 0.00197 -0.00112 -0.00034
Cl16 -0.00131 0.00017 0.00056
Cl17 0.00187 0.00535 0.00260
Cl18 0.00258 -0.00039 -0.00107
Cl19 0.00020 0.00025 0.00052
Cl20 0.00141 -0.00045 -0.00094
Cl21 0.00000 -0.00214 0.00067
Cl22 -0.00171 0.00149 0.00039
Cl23 -0.00213 0.00045 0.00126
Cl24 -0.00003 -0.00090 -0.00111
Cl25 -0.00012 0.00270 0.00054
Cl26 0.00024 -0.00224 0.00671
Cl27 -0.00912 -0.00392 -0.00071
Cl28 0.00378 0.00206 0.00110
Cl29 -0.00047 0.00109 -0.00042
Cl30 -0.00081 -0.00079 -0.00173
Cl31 -0.00155 0.00168 0.00048
Cl32 -0.00463 -0.00361 -0.00337
Cl33 0.00073 -0.00075 -0.00014
Cl34 -0.00041 0.00068 0.00110
Cl35 0.00107 -0.00114 0.00063
Cl36 0.00496 -0.00037 0.00105
Cl37 -0.00027 0.00357 -0.00080
Cl38 0.00060 -0.00037 0.00024
Cl39 0.00814 0.00225 0.00311
Cl40 -0.01066 0.00255 0.00548
Cl41 -0.00223 0.00080 0.00118
Cl42 0.00171 -0.00060 0.00078
Bi1 -0.00044 0.00205 -0.00071
Bi2 0.13458 0.00694 0.01573
Bi3 0.00305 0.00088 -0.00039
Bi4 -0.00513 -0.03889 0.00684

Bi2 moved by 0.00368 0.01454 -0.00003
Al1 0.00479 0.00521 0.00116
Al2 0.01107 -0.00053 0.01032
Al3 0.00105 0.00366 -0.00294
Al4 -0.00014 -0.01519 -0.02894
Al5 -0.00061 0.00133 0.00391
Al6 0.00011 0.00164 0.00018
Al7 0.00083 -0.00174 0.00085
Al8 0.00051 -0.00119 -0.00180
Al9 0.00267 0.00277 -0.00145
Al10 0.00025 -0.00204 0.00193
Cl1 -0.00039 0.00215 -0.00132
Cl2 0.00079 -0.00346 0.00086
Cl3 -0.00168 -0.00209 0.00230
Cl4 0.00102 0.00234 0.00448
Cl5 0.01206 0.00322 -0.00099
Cl6 0.01823 0.00337 -0.00190
Cl7 -0.00137 0.00129 -0.00136
Cl8 -0.00021 -0.00158 0.00046
Cl9 0.00035 -0.00229 0.00077
Cl10 -0.00046 0.00009 0.00061
Cl11 -0.00019 0.00147 0.00013
Cl12 0.00008 0.00063 -0.00182
Cl13 -0.00885 0.05124 0.00085
Cl14 0.00047 -0.00630 0.00197
Cl15 0.00126 -0.00372 -0.00016
Cl16 -0.00200 -0.00226 -0.00163
Cl17 -0.00415 -0.00057 0.00029
Cl18 0.00137 -0.00115 -0.00003
Cl19 -0.00009 0.00001 0.00046
Cl20 0.00056 0.00009 -0.00259
Cl21 0.00087 -0.00069 -0.00060
Cl22 -0.00072 0.00088 0.00242
Cl23 -0.00307 -0.00316 0.00420
Cl24 -0.00072 -0.00199 -0.00231
Cl25 -0.00041 -0.00166 0.00102
Cl26 -0.00087 0.00197 -0.00145
Cl27 -0.01097 0.03782 -0.01096
Cl28 -0.00991 0.00201 -0.00290
Cl29 -0.00161 -0.00060 0.00075
Cl30 0.00058 -0.00128 0.00041
Cl31 -0.00176 0.00025 0.00056
Cl32 0.00255 0.01438 0.00907
Cl33 0.00023 0.00034 -0.00024
Cl34 -0.00086 0.00099 0.00007
Cl35 0.00141 -0.00094 -0.00034
Cl36 -0.00084 -0.00141 -0.00322
Cl37 -0.00088 -0.00114 0.00459
Cl38 0.00033 -0.00060 -0.00048
Cl39 -0.00189 -0.00046 -0.00095
Cl40 -0.00183 0.01060 0.01566
Cl41 -0.00089 0.00241 -0.00012
Cl42 0.00056 -0.00043 -0.00057
Bi1 -0.00372 0.01154 0.00349
Bi2 -0.04030 -0.12224 0.00327
Bi3 -0.00002 -0.00035 -0.00175
Bi4 0.03741 0.01733 -0.00425

Bi2 moved by -0.00368 -0.01454 0.00003
Al1 -0.00423 -0.00516 0.00102
Al2 -0.01147 0.00062 -0.01163
Al3 -0.00133 -0.00414 0.00300
Al4 -0.00001 0.01608 0.02971
Al5 -0.00192 -0.00185 -0.00275
Al6 -0.00053 -0.00162 -0.00020
Al7 -0.00062 0.00150 -0.00133
Al8 -0.00047 0.00185 0.00291
Al9 -0.00154 -0.00282 0.00108
Al10 0.00029 0.00123 -0.00040
Cl1 -0.00046 -0.00059 0.00113
Cl2 0.00031 0.00021 -0.00048
Cl3 0.00291 0.00025 -0.00289
Cl4 -0.00261 -0.00186 -0.00464
Cl5 -0.01276 -0.00259 0.00151
Cl6 -0.01554 -0.00568 0.00026
Cl7 0.00095 -0.00052 0.00200
Cl8 0.00101 0.00042 -0.00153
Cl9 0.00096 -0.00002 -0.00078
Cl10 -0.00025 0.00114 0.00091
Cl11 -0.00135 -0.00018 -0.00013
Cl12 0.00100 -0.00252 -0.00009
Cl13 0.00926 -0.05186 0.00037
Cl14 0.00106 0.00347 -0.00367
Cl15 0.00021 0.00153 -0.00043
Cl16 0.00129 0.00253 0.00330
Cl17 0.00194 0.00238 0.00061
Cl18 0.00010 0.00013 0.00013
Cl19 0.00008 0.00068 -0.00084
Cl20 0.00070 -0.00029 -0.00004
Cl21 0.00051 -0.00148 -0.00013
Cl22 -0.00110 0.00152 0.00003
Cl23 0.00174 0.00477 -0.00373
Cl24 0.00084 0.00022 0.00046
Cl25 -0.00103 0.00523 0.00079
Cl26 0.00125 -0.00366 0.00171
Cl27 0.01327 -0.03755 0.00871
Cl28 0.00789 0.00030 0.00352
Cl29 -0.00069 0.00200 -0.00031
Cl30 0.00040 -0.00090 -0.00305
Cl31 -0.00085 0.00277 -0.00012
Cl32 -0.00129 -0.01763 -0.00948
Cl33 -0.00002 -0.00201 -0.00021
Cl34 -0.00042 0.00046 0.00092
Cl35 -0.00307 0.00336 0.00066
Cl36 0.00441 -0.00052 0.00116
Cl37 0.00024 0.00285 -0.00211
Cl38 0.00052 -0.00059 0.00021
Cl39 0.00299 -0.00030 0.00044
Cl40 0.00016 -0.00910 -0.01400
Cl41 -0.00145 0.00067 0.00079
Cl42 0.00111 -0.00102 -0.00035
Bi1 0.00273 -0.00907 -0.00483
Bi2 0.03830 0.12210 -0.00233
Bi3 0.00199 0.00004 0.00229
Bi4 -0.03542 -0.01478 0.00283

Bi2 moved by 0.00010 0.00062 0.01499
Al1 -0.00212 -0.00572 0.00257
Al2 0.03528 0.00110 0.00436
Al3 0.00033 0.00080 0.00085
Al4 0.00272 -0.03220 0.01957
Al5 -0.00272 -0.00153 -0.00228
Al6 -0.00157 0.00046 0.00451
Al7 0.00155 -0.00293 0.01007
Al8 0.00485 -0.00031 0.01000
Al9 0.00365 0.00116 -0.00209
Al10 0.00186 0.00021 0.00322
Cl1 -0.00050 0.00035 0.00041
Cl2 0.00039 -0.00333 0.00333
Cl3 0.00445 0.00616 -0.00244
Cl4 -0.00515 0.00237 -0.00403
Cl5 -0.01105 0.00016 0.00789
Cl6 0.00320 0.00015 0.00951
Cl7 -0.00346 0.00164 -0.00641
Cl8 0.00099 0.00141 -0.00391
Cl9 0.00160 -0.00258 -0.00019
Cl10 -0.00102 0.00010 -0.00061
Cl11 -0.00159 0.00071 -0.00100
Cl12 -0.00223 0.00106 -0.00792
Cl13 0.00262 -0.00800 0.01167
Cl14 0.00063 -0.00132 -0.00018
Cl15 0.00044 -0.00108 0.00039
Cl16 0.00068 0.00192 0.00321
Cl17 -0.00715 -0.00212 0.00112
Cl18 0.00194 -0.00048 -0.00041
Cl19 -0.00027 0.00106 -0.00339
Cl20 0.00077 -0.00015 -0.00200
Cl21 0.00097 -0.00032 -0.00157
Cl22 -0.00110 0.00048 -0.00028
Cl23 -0.00013 0.00307 -0.00047
Cl24 0.00136 0.00037 0.00056
Cl25 -0.00101 0.00061 0.00365
Cl26 -0.00255 0.00210 -0.00411
Cl27 0.00444 -0.00578 0.00705
Cl28 0.00063 0.00174 0.00298
Cl29 -0.00082 0.00055 -0.00026
Cl30 0.00010 -0.00168 -0.00313
Cl31 -0.00102 0.00113 -0.00215
Cl32 0.00684 0.01969 0.04919
Cl33 -0.00225 -0.00109 -0.00115
Cl34 -0.00051 0.00047 -0.00226
Cl35 0.00029 -0.00057 0.00164
Cl36 0.00105 -0.00071 0.00211
Cl37 -0.00027 0.00200 0.00229
Cl38 -0.00001 -0.00061 -0.00355
Cl39 -0.00098 -0.00049 0.00050
Cl40 -0.01280 0.01612 0.05195
Cl41 -0.00023 0.00409 -0.00181
Cl42 -0.00035 -0.00101 -0.00364
Bi1 0.00042 0.00335 -0.00928
Bi2 -0.01612 0.00175 -0.14281
Bi3 0.00009 -0.00374 0.00792
Bi4 -0.00521 -0.00058 -0.00917

Bi2 moved by -0.00010 -0.00062 -0.01499
Al1 0.00268 0.00570 -0.00045
Al2 -0.03609 -0.00109 -0.00568
Al3 -0.00062 -0.00132 -0.00071
Al4 -0.00283 0.03255 -0.01873
Al5 0.00017 0.00103 0.00336
Al6 0.00115 -0.00046 -0.00450
Al7 -0.00135 0.00272 -0.01056
Al8 -0.00478 0.00096 -0.00888
Al9 -0.00253 -0.00124 0.00175
Al10 -0.00132 -0.00100 -0.00172
Cl1 -0.00034 0.00119 -0.00058
Cl2 0.00072 0.00009 -0.00296
Cl3 -0.00320 -0.00790 0.00187
Cl4 0.00353 -0.00184 0.00389
Cl5 0.01013 0.00050 -0.00723
Cl6 -0.00010 -0.00257 -0.01109
Cl7 0.00305 -0.00087 0.00706
Cl8 -0.00019 -0.00256 0.00283
Cl9 -0.00029 0.00030 0.00018
Cl10 0.00031 0.00114 0.00213
Cl11 0.00005 0.00058 0.00101
Cl12 0.00330 -0.00294 0.00600
Cl13 -0.00303 0.01028 -0.01158
Cl14 0.00090 -0.00149 -0.00158
Cl15 0.00103 -0.00111 -0.00096
Cl16 -0.00142 -0.00164 -0.00149
Cl17 0.00499 0.00397 -0.00023
Cl18 -0.00050 -0.00053 0.00049
Cl19 0.00026 -0.00036 0.00300
Cl20 0.00049 -0.00007 -0.00061
Cl21 0.00040 -0.00186 0.00085
Cl22 -0.00073 0.00192 0.00272
Cl23 -0.00119 -0.00144 0.00094
Cl24 -0.00122 -0.00212 -0.00238
Cl25 -0.00044 0.00300 -0.00185
Cl26 0.00297 -0.00382 0.00438
Cl27 -0.00193 0.00297 -0.00855
Cl28 -0.00255 0.00057 -0.00230
Cl29 -0.00147 0.00087 0.00069
Cl30 0.00088 -0.00050 0.00045
Cl31 -0.00159 0.00187 0.00260
Cl32 -0.00505 -0.02216 -0.04572
Cl33 0.00243 -0.00058 0.00070
Cl34 -0.00075 0.00097 0.00325
Cl35 -0.00196 0.00298 -0.00128
Cl36 0.00253 -0.00123 -0.00413
Cl37 -0.00037 -0.00029 0.00013
Cl38 0.00085 -0.00056 0.00329
Cl39 0.00209 -0.00026 -0.00102
Cl40 0.01085 -0.01601 -0.05392
Cl41 -0.00212 -0.00105 0.00250
Cl42 0.00202 -0.00044 0.00272
Bi1 -0.00135 -0.00094 0.00786
Bi2 0.01499 -0.00030 0.14355
Bi3 0.00189 0.00346 -0.00734
Bi4 0.00661 0.00293 0.00784

Bi3 moved by 0.01500 0.00004 0.00003
Al1 -0.00385 0.00096 -0.00077
Al2 -0.00046 0.00532 -0.00328
Al3 0.00720 0.01172 0.03498
Al4 -0.00039 0.00301 0.00054
Al5 -0.00002 -0.00058 0.00173
Al6 0.00703 0.00220 -0.00053
Al7 0.00718 0.03542 -0.00831
Al8 0.00008 -0.00149 0.00138
Al9 0.00073 0.00031 -0.00219
Al10 0.00825 0.00000 0.00363
Cl1 -0.00113 0.00100 -0.00074
Cl2 0.00045 -0.00153 0.00001
Cl3 0.00132 -0.00166 -0.00021
Cl4 -0.00089 0.00033 -0.00005
Cl5 0.00041 0.00125 -0.00022
Cl6 0.00215 -0.00164 0.00052
Cl7 -0.00027 -0.00108 0.00098
Cl8 0.00569 -0.00441 0.00126
Cl9 -0.00267 -0.00550 -0.00179
Cl10 -0.00213 0.00070 0.00229
Cl11 -0.00264 0.00018 -0.00019
Cl12 0.00091 -0.00098 -0.00146
Cl13 -0.00010 0.00074 0.00042
Cl14 0.00093 -0.00137 -0.00163
Cl15 0.00047 -0.00106 -0.00046
Cl16 0.00012 0.00004 0.00070
Cl17 -0.00073 0.00009 0.00090
Cl18 -0.00088 -0.00079 -0.00008
Cl19 -0.00042 -0.00015 0.00038
Cl20 -0.00001 0.00023 -0.00224
Cl21 0.05200 -0.01317 -0.00081
Cl22 0.05714 -0.00077 -0.01052
Cl23 0.00045 -0.00099 0.00033
Cl24 0.00128 -0.00135 -0.00156
Cl25 -0.00067 0.00164 0.00058
Cl26 -0.00016 -0.00592 0.00453
Cl27 0.00208 -0.00086 -0.00100
Cl28 -0.00158 0.00119 -0.00018
Cl29 -0.00873 -0.00183 -0.00256
Cl30 0.01113 0.00078 0.00066
Cl31 0.00364 0.00221 -0.00435
Cl32 0.00073 -0.00174 -0.00009
Cl33 -0.00174 0.00089 -0.00085
Cl34 -0.00415 -0.00282 -0.00237
Cl35 -0.00104 0.00147 -0.00005
Cl36 0.00082 -0.00098 -0.00312
Cl37 -0.00053 0.00244 -0.00581
Cl38 -0.00023 -0.00121 0.00000
Cl39 0.00004 -0.00107 0.00033
Cl40 0.00020 0.00028 0.00185
Cl41 0.00796 -0.00002 0.00095
Cl42 -0.00676 -0.00453 -0.00166
Bi1 -0.00075 0.00151 0.00063
Bi2 -0.00263 -0.00035 -0.00035
Bi3 -0.13563 -0.01681 -0.00567
Bi4 0.00082 0.00070 0.00552

Bi3 moved by -0.01500 -0.00004 -0.00003
Al1 0.00437 -0.00105 0.00310
Al2 0.00000 -0.00534 0.00189
Al3 -0.00752 -0.01210 -0.03451
Al4 0.00019 -0.00224 0.00013
Al5 -0.00252 0.00008 -0.00064
Al6 -0.00744 -0.00215 0.00054
Al7 -0.00691 -0.03601 0.00790
Al8 -0.00005 0.00214 -0.00029
Al9 0.00041 -0.00041 0.00186
Al10 -0.00771 -0.00085 -0.00214
Cl1 0.00028 0.00055 0.00057
Cl2 0.00065 -0.00170 0.00036
Cl3 -0.00007 -0.00015 -0.00038
Cl4 -0.00068 0.00017 -0.00006
Cl5 -0.00114 -0.00064 0.00073
Cl6 0.00077 -0.00077 -0.00207
Cl7 -0.00016 0.00185 -0.00031
Cl8 -0.00483 0.00303 -0.00231
Cl9 0.00398 0.00316 0.00174
Cl10 0.00143 0.00052 -0.00080
Cl11 0.00110 0.00112 0.00020
Cl12 0.00019 -0.00090 -0.00045
Cl13 -0.00032 0.00157 -0.00034
Cl14 0.00061 -0.00148 -0.00009
Cl15 0.00100 -0.00114 -0.00011
Cl16 -0.00086 0.00025 0.00095
Cl17 -0.00149 0.00177 0.00000
Cl18 0.00235 -0.00022 0.00015
Cl19 0.00041 0.00081 -0.00076
Cl20 0.00127 -0.00043 -0.00034
Cl21 -0.05463 0.01067 0.00047
Cl22 -0.05465 0.00337 0.01324
Cl23 -0.00173 0.00261 0.00013
Cl24 -0.00120 -0.00042 -0.00030
Cl25 -0.00077 0.00196 0.00121
Cl26 0.00053 0.00427 -0.00429
Cl27 0.00038 -0.00195 -0.00055
Cl28 -0.00038 0.00111 0.00082
Cl29 0.00645 0.00323 0.00299
Cl30 -0.01014 -0.00306 -0.00357
Cl31 -0.00632 0.00088 0.00495
Cl32 0.00054 -0.00143 -0.00020
Cl33 0.00194 -0.00252 0.00040
Cl34 0.00288 0.00432 0.00339
Cl35 -0.00066 0.00096 0.00039
Cl36 0.00278 -0.00095 0.00107
Cl37 -0.00009 -0.00073 0.00817
Cl38 0.00108 0.00002 -0.00027
Cl39 0.00107 0.00034 -0.00083
Cl40 -0.00184 0.00115 0.00002
Cl41 -0.01038 0.00333 -0.00034
Cl42 0.00841 0.00309 0.00076
Bi1 -0.00016 0.00091 -0.00194
Bi2 0.00149 0.00070 0.00137
Bi3 0.13737 0.01691 0.00523
Bi4 0.00071 0.00182 -0.00685

Bi3 moved by 0.00368 0.01454 -0.00003
Al1 0.00203 -0.01125 -0.03148
Al2 0.00172 0.00584 -0.00559
Al3 0.01211 0.00015 0.01150
Al4 0.00434 0.00584 0.00085
Al5 -0.00123 -0.00189 0.00218
Al6 0.00178 0.00211 -0.00112
Al7 0.03549 0.01323 -0.00431
Al8 -0.00107 0.00391 0.00210
Al9 0.00105 0.00240 0.00041
Al10 0.00449 0.00112 0.00267
Cl1 -0.00077 0.00076 -0.00166
Cl2 0.00048 -0.00170 0.00067
Cl3 -0.00204 -0.00531 0.00413
Cl4 -0.00088 -0.00055 -0.00072
Cl5 0.00012 0.00104 0.00018
Cl6 0.00162 -0.00160 0.00080
Cl7 -0.00377 -0.00529 0.00353
Cl8 0.00055 0.05529 0.00085
Cl9 -0.00285 -0.00229 -0.00013
Cl10 0.00064 0.00001 0.00040
Cl11 -0.00068 -0.00194 0.00015
Cl12 -0.00046 -0.00193 -0.00310
Cl13 -0.00048 0.00018 0.00135
Cl14 -0.00028 -0.00082 -0.00246
Cl15 0.00112 -0.00016 -0.00043
Cl16 -0.00041 0.00156 0.00042
Cl17 -0.00159 -0.00062 0.00128
Cl18 0.00067 -0.00107 -0.00041
Cl19 0.00004 -0.00061 -0.00019
Cl20 0.00034 0.00098 -0.00275
Cl21 0.00985 0.00434 -0.00170
Cl22 0.01088 0.00532 -0.00152
Cl23 -0.00406 -0.00071 0.00279
Cl24 0.00273 0.00146 0.00418
Cl25 -0.00052 0.00143 0.00165
Cl26 -0.00279 -0.00381 0.00527
Cl27 0.00142 -0.00049 -0.00094
Cl28 -0.00128 0.00143 0.00032
Cl29 -0.00384 0.00096 -0.00047
Cl30 0.00269 0.01107 0.01860
Cl31 0.00042 0.01555 0.00604
Cl32 0.00018 -0.00281 0.00049
Cl33 0.00180 -0.00257 -0.00028
Cl34 -0.00734 -0.00105 -0.00319
Cl35 -0.00053 0.00234 -0.00039
Cl36 0.00138 -0.00074 -0.00171
Cl37 -0.00146 0.00377 -0.00070
Cl38 0.00030 -0.00336 0.00006
Cl39 -0.00039 -0.00213 0.00043
Cl40 -0.00049 0.00049 0.00358
Cl41 -0.00905 0.04571 -0.01102
Cl42 -0.00239 -0.00156 -0.00098
Bi1 -0.00099 -0.00127 -0.00402
Bi2 -0.00206 0.00012 -0.00321
Bi3 -0.04810 -0.12987 0.00653
Bi4 0.00155 -0.00102 0.00108

Bi3 moved by -0.00368 -0.01454 0.00003
Al1 -0.00148 0.01111 0.03340
Al2 -0.00221 -0.00584 0.00424
Al3 -0.01244 -0.00075 -0.01147
Al4 -0.00451 -0.00508 -0.00022
Al5 -0.00131 0.00140 -0.00104
Al6 -0.00220 -0.00215 0.00111
Al7 -0.03568 -0.01347 0.00387
Al8 0.00114 -0.00328 -0.00100
Al9 0.00008 -0.00251 -0.00075
Al10 -0.00398 -0.00189 -0.00115
Cl1 -0.00008 0.00077 0.00149
Cl2 0.00062 -0.00152 -0.00030
Cl3 0.00327 0.00348 -0.00469
Cl4 -0.00071 0.00105 0.00061
Cl5 -0.00086 -0.00044 0.00034
Cl6 0.00130 -0.00081 -0.00235
Cl7 0.00336 0.00605 -0.00289
Cl8 0.00017 -0.05294 -0.00304
Cl9 0.00415 0.00003 0.00012
Cl10 -0.00133 0.00123 0.00110
Cl11 -0.00084 0.00323 -0.00014
Cl12 0.00152 0.00006 0.00122
Cl13 0.00006 0.00213 -0.00126
Cl14 0.00182 -0.00203 0.00076
Cl15 0.00036 -0.00203 -0.00015
Cl16 -0.00033 -0.00127 0.00125
Cl17 -0.00062 0.00248 -0.00038
Cl18 0.00080 0.00006 0.00049
Cl19 -0.00006 0.00132 -0.00019
Cl20 0.00092 -0.00120 0.00013
Cl21 -0.00856 -0.00657 0.00101
Cl22 -0.01260 -0.00295 0.00405
Cl23 0.00273 0.00235 -0.00230
Cl24 -0.00260 -0.00320 -0.00597
Cl25 -0.00092 0.00217 0.00015
Cl26 0.00322 0.00210 -0.00503
Cl27 0.00103 -0.00233 -0.00061
Cl28 -0.00068 0.00087 0.00032
Cl29 0.00158 0.00048 0.00092
Cl30 -0.00165 -0.01331 -0.02092
Cl31 -0.00306 -0.01242 -0.00546
Cl32 0.00108 -0.00036 -0.00077
Cl33 -0.00163 0.00090 -0.00017
Cl34 0.00615 0.00250 0.00420
Cl35 -0.00117 0.00009 0.00072
Cl36 0.00223 -0.00119 -0.00033
Cl37 0.00083 -0.00209 0.00316
Cl38 0.00054 0.00219 -0.00033
Cl39 0.00151 0.00140 -0.00093
Cl40 -0.00114 0.00095 -0.00172
Cl41 0.00633 -0.04599 0.01270
Cl42 0.00405 0.00009 0.00006
Bi1 0.00006 0.00367 0.00267
Bi2 0.00094 0.00025 0.00423
Bi3 0.05081 0.12967 -0.00629
Bi4 0.00000 0.00354 -0.00247

Bi3 moved by 0.00010 0.00062 0.01499
Al1 -0.00124 -0.03322 0.01737
Al2 0.00035 0.00075 0.00043
Al3 0.03574 0.00108 -0.00009
Al4 -0.00203 -0.00376 0.00136
Al5 -0.00054 0.00051 0.00153
Al6 0.00203 0.00062 -0.00199
Al7 -0.00829 -0.00194 -0.00490
Al8 0.00051 0.00227 -0.00414
Al9 -0.00139 0.00022 0.00357
Al10 -0.00115 -0.00162 -0.00170
Cl1 -0.00028 0.00058 0.00010
Cl2 0.00033 -0.00055 -0.00303
Cl3 0.00137 0.00091 -0.00095
Cl4 -0.00025 0.00064 0.00058
Cl5 0.00023 0.00187 -0.00052
Cl6 0.00113 -0.00179 -0.00253
Cl7 0.00047 0.00135 0.00079
Cl8 0.00017 -0.00642 0.00949
Cl9 -0.00454 -0.00385 0.00083
Cl10 0.00096 0.00083 0.00042
Cl11 -0.00094 0.00045 0.00059
Cl12 0.00147 -0.00002 0.00121
Cl13 -0.00021 0.00248 -0.00284
Cl14 -0.00316 -0.00052 -0.00819
Cl15 -0.00032 -0.00128 -0.00057
Cl16 -0.00218 0.00209 -0.00705
Cl17 -0.00007 -0.00084 0.00022
Cl18 0.00022 -0.00081 -0.00080
Cl19 -0.00033 -0.00014 0.00236
Cl20 0.00052 -0.00031 0.00002
Cl21 -0.00363 -0.00265 0.00550
Cl22 -0.00017 0.00350 0.01271
Cl23 0.00321 0.00652 -0.00146
Cl24 -0.00486 0.00064 -0.00655
Cl25 -0.00076 0.00190 -0.00420
Cl26 0.00058 0.00042 0.00003
Cl27 0.00170 -0.00001 -0.00266
Cl28 -0.00201 0.00086 -0.00259
Cl29 -0.00200 0.00084 0.00121
Cl30 -0.00874 0.01765 0.05657
Cl31 -0.00441 0.02043 0.04944
Cl32 0.00058 -0.00207 -0.00250
Cl33 0.00064 -0.00126 0.00039
Cl34 -0.00005 0.00167 0.00326
Cl35 -0.00286 0.00163 -0.00071
Cl36 0.00248 -0.00139 -0.00538
Cl37 -0.00348 0.00367 -0.00423
Cl38 0.00003 -0.00151 0.00207
Cl39 0.00116 -0.00045 -0.00079
Cl40 -0.00138 0.00004 -0.00108
Cl41 0.00189 -0.00723 0.00790
Cl42 0.00134 -0.00015 0.00133
Bi1 0.00570 0.00088 0.01374
Bi2 0.00001 -0.00206 0.00805
Bi3 -0.00628 0.00134 -0.14605
Bi4 0.00270 -0.00280 0.01440

Bi3 moved by -0.00010 -0.00062 -0.01499
Al1 0.00182 0.03370 -0.01535
Al2 -0.00082 -0.00070 -0.00187
Al3 -0.03572 -0.00156 0.00012
Al4 0.00186 0.00455 -0.00067
Al5 -0.00200 -0.00102 -0.00036
Al6 -0.00244 -0.00062 0.00196
Al7 0.00865 0.00188 0.00434
Al8 -0.00046 -0.00163 0.00527
Al9 0.00250 -0.00030 -0.00395
Al10 0.00171 0.00082 0.00327
Cl1 -0.00057 0.00097 -0.00030
Cl2 0.00078 -0.00269 0.00341
Cl3 -0.00014 -0.00274 0.00037
Cl4 -0.00134 -0.00015 -0.00071
Cl5 -0.00097 -0.00125 0.00104
Cl6 0.00179 -0.00062 0.00100
Cl7 -0.00090 -0.00062 -0.00010
Cl8 0.00066 0.00516 -0.01056
Cl9 0.00581 0.00154 -0.00083
Cl10 -0.00165 0.00040 0.00111
Cl11 -0.00060 0.00084 -0.00059
Cl12 -0.00039 -0.00187 -0.00314
Cl13 -0.00021 -0.00018 0.00293
Cl14 0.00469 -0.00233 0.00648
Cl15 0.00180 -0.00091 -0.00001
Cl16 0.00145 -0.00182 0.00876
Cl17 -0.00214 0.00267 0.00068
Cl18 0.00125 -0.00020 0.00090
Cl19 0.00032 0.00084 -0.00274
Cl20 0.00073 0.00011 -0.00266
Cl21 0.00515 0.00043 -0.00629
Cl22 -0.00198 -0.00108 -0.01027
Cl23 -0.00455 -0.00497 0.00193
Cl24 0.00501 -0.00245 0.00474
Cl25 -0.00067 0.00168 0.00600
Cl26 -0.00021 -0.00214 0.00029
Cl27 0.00075 -0.00278 0.00110
Cl28 0.00005 0.00145 0.00324
Cl29 -0.00031 0.00058 -0.00076
Cl30 0.01027 -0.01837 -0.05537
Cl31 0.00207 -0.01786 -0.05300
Cl32 0.00069 -0.00108 0.00222
Cl33 -0.00044 -0.00041 -0.00085
Cl34 -0.00124 -0.00024 -0.00231
Cl35 0.00120 0.00080 0.00105
Cl36 0.00108 -0.00053 0.00335
Cl37 0.00280 -0.00196 0.00667
Cl38 0.00082 0.00031 -0.00233
Cl39 -0.00004 -0.00030 0.00030
Cl40 -0.00025 0.00139 0.00298
Cl41 -0.00431 0.01023 -0.00728
Cl42 0.00030 -0.00132 -0.00225
Bi1 -0.00667 0.00154 -0.01514
Bi2 -0.00117 0.00240 -0.00707
Bi3 0.00730 -0.00291 0.14705
Bi4 -0.00114 0.00531 -0.01579

Bi4 moved by 0.01500 0.00004 0.00003
Al1 0.00070 0.00031 -0.00193
Al2 0.00396 -0.00060 -0.00058
Al3 -0.00424 0.00125 -0.00119
Al4 -0.00072 0.00219 -0.00354
Al5 0.00343 0.00640 0.03684
Al6 -0.00046 0.00154 0.00029
Al7 0.00076 -0.00032 0.00035
Al8 -0.00124 -0.00031 0.00033
Al9 0.00047 -0.00104 0.00022
Al10 0.00040 -0.00022 0.00495
Cl1 -0.00063 0.00184 -0.00560
Cl2 0.00042 -0.00210 0.00044
Cl3 0.00015 -0.00090 0.00041
Cl4 0.00023 0.00018 0.00059
Cl5 0.00731 -0.00063 0.00066
Cl6 -0.00341 -0.00096 -0.00121
Cl7 -0.00067 0.00069 -0.00015
Cl8 0.00033 -0.00063 -0.00063
Cl9 0.00120 -0.00158 0.00007
Cl10 -0.00047 0.00065 0.00068
Cl11 -0.00035 0.00141 -0.00071
Cl12 0.00111 -0.00116 -0.00028
Cl13 0.00208 -0.00581 0.00498
Cl14 0.00509 0.00244 -0.00232
Cl15 -0.00431 -0.00629 -0.00195
Cl16 -0.00387 0.00090 0.00323
Cl17 -0.00205 0.00096 0.00046
Cl18 0.00113 -0.00033 -0.00029
Cl19 0.00014 0.00004 0.00006
Cl20 0.00094 -0.00018 -0.00196
Cl21 0.00036 -0.00117 -0.00042
Cl22 -0.00043 0.00086 0.00148
Cl23 -0.00039 0.00016 0.00118
Cl24 -0.00137 -0.00094 -0.00038
Cl25 -0.00147 0.00204 0.00115
Cl26 -0.00015 -0.00054 0.00001
Cl27 0.03427 -0.01460 0.00528
Cl28 0.05924 -0.01102 -0.00970
Cl29 -0.00055 -0.00042 0.00022
Cl30 0.00197 -0.00167 -0.00258
Cl31 -0.00111 0.00106 -0.00028
Cl32 0.00081 -0.00301 0.00165
Cl33 0.00089 -0.00025 -0.00072
Cl34 -0.00134 0.00065 -0.00033
Cl35 -0.01008 -0.00071 -0.00255
Cl36 0.01173 -0.00163 0.00122
Cl37 0.00620 -0.00135 -0.00613
Cl38 0.00057 -0.00053 -0.00034
Cl39 -0.00002 0.00051 -0.00079
Cl40 -0.00331 -0.00023 -0.00122
Cl41 -0.00163 0.00147 0.00026
Cl42 0.00062 -0.00072 -0.00102
Bi1 0.01520 0.00164 -0.00451
Bi2 0.00534 0.03607 -0.00692
Bi3 0.00107 0.00063 0.00220
Bi4 -0.12387 -0.00403 -0.00894

Bi4 moved by -0.01500 -0.00004 -0.00003
Al1 -0.00014 -0.00028 0.00412
Al2 -0.00445 0.00060 -0.00084
Al3 0.00397 -0.00185 0.00150
Al4 0.00056 -0.00143 0.00424
Al5 -0.00603 -0.00687 -0.03537
Al6 0.00001 -0.00153 -0.00028
Al7 -0.00055 0.00011 -0.00087
Al8 0.00129 0.00097 0.00079
Al9 0.00063 0.00097 -0.00061
Al10 0.00014 -0.00057 -0.00340
Cl1 -0.00021 -0.00030 0.00538
Cl2 0.00069 -0.00114 -0.00006
Cl3 0.00108 -0.00094 -0.00097
Cl4 -0.00182 0.00032 -0.00072
Cl5 -0.00814 0.00156 -0.00015
Cl6 0.00630 -0.00145 -0.00032
Cl7 0.00026 0.00008 0.00083
Cl8 0.00047 -0.00053 -0.00045
Cl9 0.00012 -0.00070 -0.00011
Cl10 -0.00023 0.00059 0.00084
Cl11 -0.00117 -0.00012 0.00071
Cl12 -0.00003 -0.00072 -0.00165
Cl13 -0.00254 0.00818 -0.00494
Cl14 -0.00362 -0.00545 0.00060
Cl15 0.00578 0.00407 0.00133
Cl16 0.00313 -0.00066 -0.00158
Cl17 -0.00017 0.00089 0.00045
Cl18 0.00036 -0.00069 0.00038
Cl19 -0.00015 0.00066 -0.00045
Cl20 0.00033 -0.00003 -0.00066
Cl21 0.00101 -0.00100 -0.00030
Cl22 -0.00142 0.00155 0.00093
Cl23 -0.00093 0.00147 -0.00073
Cl24 0.00148 -0.00083 -0.00147
Cl25 0.00003 0.00152 0.00065
Cl26 0.00053 -0.00116 0.00029
Cl27 -0.03496 0.01179 -0.00688
Cl28 -0.05669 0.01263 0.01091
Cl29 -0.00171 0.00184 0.00020
Cl30 -0.00104 -0.00051 -0.00009
Cl31 -0.00150 0.00196 0.00071
Cl32 0.00044 -0.00015 -0.00195
Cl33 -0.00068 -0.00143 0.00026
Cl34 0.00007 0.00079 0.00132
Cl35 0.00841 0.00313 0.00289
Cl36 -0.00814 -0.00035 -0.00351
Cl37 -0.00695 0.00314 0.00875
Cl38 0.00029 -0.00066 0.00007
Cl39 0.00115 -0.00124 0.00029
Cl40 0.00168 0.00167 0.00312
Cl41 -0.00073 0.00159 0.00042
Cl42 0.00106 -0.00072 0.00011
Bi1 -0.01617 0.00083 0.00318
Bi2 -0.00641 -0.03612 0.00800
Bi3 0.00094 -0.00093 -0.00162
Bi4 0.12435 0.00742 0.00669

Bi4 moved by 0.00368 0.01454 -0.00003
Al1 0.00098 0.00233 0.00333
Al2 0.00099 0.00239 0.00326
Al3 -0.00052 -0.01624 -0.02986
Al4 0.00091 0.00458 -0.00354
Al5 0.00292 -0.00376 0.00665
Al6 0.00427 0.00402 -0.00074
Al7 -0.00013 -0.00142 0.00090
Al8 -0.00043 0.00076 -0.00156
Al9 0.00067 0.00344 0.00163
Al10 0.00065 -0.00114 0.00028
Cl1 -0.00111 0.00237 -0.00028
Cl2 0.00088 -0.00388 0.00021
Cl3 -0.00031 -0.00268 0.00008
Cl4 -0.00053 0.00016 0.00132
Cl5 -0.01767 0.05082 -0.00176
Cl6 -0.00809 -0.00215 -0.00501
Cl7 -0.00034 0.00025 -0.00082
Cl8 0.00032 -0.00067 -0.00012
Cl9 -0.00156 -0.00481 0.00487
Cl10 -0.00071 0.00000 0.00032
Cl11 -0.00077 0.00054 0.00019
Cl12 0.00067 -0.00134 0.00041
Cl13 -0.00042 -0.00336 0.00309
Cl14 0.00563 0.05223 -0.00523
Cl15 -0.00175 -0.00064 -0.00076
Cl16 0.00131 -0.00044 -0.00117
Cl17 -0.00050 -0.00135 0.00054
Cl18 -0.00121 -0.00138 -0.00151
Cl19 -0.00038 -0.00070 0.00113
Cl20 0.00040 0.00067 -0.00153
Cl21 0.00094 -0.00020 -0.00056
Cl22 -0.00103 0.00236 0.00076
Cl23 -0.00122 -0.00038 0.00083
Cl24 0.00059 -0.00117 -0.00116
Cl25 -0.00108 0.00170 0.00065
Cl26 0.00013 -0.00005 -0.00128
Cl27 0.01256 0.00478 -0.00010
Cl28 0.00345 0.00491 -0.00206
Cl29 -0.00410 0.00048 0.00295
Cl30 0.00372 0.00121 0.00311
Cl31 -0.00141 0.00149 0.00116
Cl32 0.00041 -0.00380 0.00340
Cl33 0.00028 -0.00030 -0.00022
Cl34 -0.00068 0.00098 0.00074
Cl35 -0.00291 0.00152 0.00016
Cl36 0.00317 0.00333 0.00371
Cl37 -0.00094 0.01817 0.01613
Cl38 0.00009 -0.00148 0.00017
Cl39 0.00111 -0.00264 -0.00066
Cl40 -0.00389 -0.00043 -0.00131
Cl41 -0.00081 0.00254 -0.00007
Cl42 0.00065 -0.00055 -0.00065
Bi1 0.00123 0.00089 -0.00356
Bi2 0.03973 0.01516 -0.00350
Bi3 0.00046 -0.00211 -0.00314
Bi4 -0.03461 -0.12497 0.01021

Bi4 moved by -0.00368 -0.01454 0.00003
Al1 -0.00042 -0.00231 -0.00116
Al2 -0.00146 -0.00234 -0.00468
Al3 0.00021 0.01560 0.02975
Al4 -0.00109 -0.00384 0.00424
Al5 -0.00565 0.00319 -0.00564
Al6 -0.00469 -0.00400 0.00070
Al7 0.00034 0.00122 -0.00141
Al8 0.00049 -0.00008 0.00267
Al9 0.00045 -0.00357 -0.00199
Al10 -0.00011 0.00037 0.00121
Cl1 0.00027 -0.00086 0.00013
Cl2 0.00022 0.00069 0.00015
Cl3 0.00154 0.00085 -0.00065
Cl4 -0.00106 0.00033 -0.00145
Cl5 0.01700 -0.05431 0.00264
Cl6 0.01108 -0.00025 0.00349
Cl7 -0.00007 0.00051 0.00150
Cl8 0.00048 -0.00048 -0.00095
Cl9 0.00287 0.00251 -0.00487
Cl10 0.00000 0.00124 0.00120
Cl11 -0.00076 0.00075 -0.00017
Cl12 0.00042 -0.00054 -0.00232
Cl13 -0.00001 0.00563 -0.00302
Cl14 -0.00400 -0.05205 0.00214
Cl15 0.00322 -0.00149 0.00016
Cl16 -0.00201 0.00071 0.00283
Cl17 -0.00171 0.00321 0.00037
Cl18 0.00266 0.00038 0.00162
Cl19 0.00037 0.00139 -0.00151
Cl20 0.00089 -0.00089 -0.00106
Cl21 0.00044 -0.00197 -0.00016
Cl22 -0.00079 0.00005 0.00169
Cl23 -0.00010 0.00201 -0.00037
Cl24 -0.00046 -0.00059 -0.00069
Cl25 -0.00037 0.00191 0.00114
Cl26 0.00025 -0.00168 0.00156
Cl27 -0.01022 -0.00760 -0.00146
Cl28 -0.00560 -0.00258 0.00270
Cl29 0.00179 0.00094 -0.00248
Cl30 -0.00270 -0.00336 -0.00572
Cl31 -0.00120 0.00154 -0.00070
Cl32 0.00086 0.00063 -0.00372
Cl33 -0.00009 -0.00139 -0.00022
Cl34 -0.00058 0.00046 0.00027
Cl35 0.00126 0.00094 0.00019
Cl36 0.00050 -0.00531 -0.00583
Cl37 0.00030 -0.01627 -0.01346
Cl38 0.00075 0.00029 -0.00042
Cl39 0.00000 0.00190 0.00017
Cl40 0.00228 0.00185 0.00318
Cl41 -0.00154 0.00052 0.00075
Cl42 0.00102 -0.00090 -0.00026
Bi1 -0.00219 0.00144 0.00222
Bi2 -0.04130 -0.01487 0.00456
Bi3 0.00152 0.00181 0.00367
Bi4 0.03669 0.12865 -0.01053

Bi4 moved by 0.00010 0.00062 0.01499
Al1 -0.00124 0.00109 0.00605
Al2 -0.00140 -0.00080 -0.00335
Al3 0.00123 -0.03149 0.02318
Al4 0.00051 0.00043 0.00086
Al5 0.03516 -0.00156 0.00474
Al6 -0.00218 -0.00530 0.00243
Al7 0.00031 0.00087 0.00201
Al8 -0.00014 -0.00282 0.00574
Al9 0.00022 0.00187 -0.00479
Al10 0.00230 -0.00359 0.01125
Cl1 -0.00350 0.00437 -0.00391
Cl2 0.00062 -0.00274 0.00293
Cl3 0.00089 -0.00095 -0.00091
Cl4 -0.00075 0.00031 -0.00122
Cl5 0.00254 0.00426 0.00647
Cl6 0.00213 -0.00035 0.00150
Cl7 -0.00003 0.00033 0.00000
Cl8 0.00058 0.00033 -0.00369
Cl9 0.00131 0.00111 -0.00106
Cl10 0.00058 0.00097 0.00107
Cl11 -0.00067 0.00149 -0.00138
Cl12 0.00021 -0.00124 -0.00285
Cl13 -0.00022 0.00080 0.00142
Cl14 -0.00061 -0.01374 0.01162
Cl15 -0.00538 -0.00456 0.00132
Cl16 0.00100 -0.00056 -0.00060
Cl17 -0.00136 0.00091 0.00106
Cl18 0.00229 0.00036 0.00157
Cl19 0.00028 0.00127 -0.00282
Cl20 -0.00308 0.00135 -0.00824
Cl21 -0.00061 -0.00161 -0.00068
Cl22 -0.00399 0.00259 -0.00662
Cl23 -0.00027 -0.00052 0.00024
Cl24 -0.00008 -0.00088 -0.00113
Cl25 -0.00047 0.00087 0.00399
Cl26 0.00029 -0.00138 0.00071
Cl27 0.00047 -0.00264 0.00543
Cl28 -0.00079 0.00110 0.01186
Cl29 0.00242 0.00676 -0.00256
Cl30 -0.00568 -0.00012 -0.00821
Cl31 -0.00071 0.00127 -0.00594
Cl32 0.00103 0.00060 0.00118
Cl33 0.00033 0.00108 -0.00174
Cl34 -0.00142 0.00042 -0.00256
Cl35 -0.00264 0.00094 0.00111
Cl36 -0.00820 0.00275 0.05547
Cl37 -0.00636 0.02512 0.04906
Cl38 0.00076 -0.00004 -0.00217
Cl39 0.00102 -0.00064 0.00054
Cl40 -0.00082 0.00143 0.00354
Cl41 -0.00248 0.00161 -0.00020
Cl42 0.00105 -0.00100 -0.00368
Bi1 0.00312 0.00277 -0.00598
Bi2 -0.00632 -0.00099 -0.00807
Bi3 0.00710 0.00007 0.01516
Bi4 -0.00836 0.00805 -0.14915

Bi4 moved by -0.00010 -0.00062 -0.01499
Al1 0.00178 -0.00102 -0.00392
Al2 0.00095 0.00084 0.00201
Al3 -0.00150 0.03136 -0.02325
Al4 -0.00067 0.00034 -0.00025
Al5 -0.03727 0.00104 -0.00363
Al6 0.00175 0.00535 -0.00241
Al7 -0.00009 -0.00110 -0.00248
Al8 0.00019 0.00345 -0.00465
Al9 0.00090 -0.00197 0.00446
Al10 -0.00175 0.00277 -0.00971
Cl1 0.00260 -0.00279 0.00371
Cl2 0.00049 -0.00049 -0.00256
Cl3 0.00034 -0.00089 0.00036
Cl4 -0.00083 0.00019 0.00111
Cl5 -0.00333 -0.00341 -0.00591
Cl6 0.00075 -0.00207 -0.00307
Cl7 -0.00038 0.00044 0.00065
Cl8 0.00022 -0.00149 0.00263
Cl9 0.00001 -0.00341 0.00103
Cl10 -0.00129 0.00026 0.00044
Cl11 -0.00086 -0.00019 0.00138
Cl12 0.00088 -0.00064 0.00095
Cl13 -0.00021 0.00146 -0.00129
Cl14 0.00216 0.01119 -0.01345
Cl15 0.00678 0.00233 -0.00187
Cl16 -0.00171 0.00081 0.00231
Cl17 -0.00086 0.00094 -0.00016
Cl18 -0.00081 -0.00138 -0.00150
Cl19 -0.00030 -0.00058 0.00244
Cl20 0.00433 -0.00156 0.00562
Cl21 0.00198 -0.00056 -0.00005
Cl22 0.00217 -0.00018 0.00906
Cl23 -0.00104 0.00211 0.00023
Cl24 0.00021 -0.00088 -0.00070
Cl25 -0.00098 0.00273 -0.00219
Cl26 0.00008 -0.00032 -0.00046
Cl27 0.00206 -0.00023 -0.00697
Cl28 -0.00149 0.00126 -0.01119
Cl29 -0.00473 -0.00542 0.00301
Cl30 0.00669 -0.00210 0.00558
Cl31 -0.00188 0.00173 0.00637
Cl32 0.00024 -0.00375 -0.00143
Cl33 -0.00012 -0.00274 0.00128
Cl34 0.00014 0.00103 0.00355
Cl35 0.00094 0.00149 -0.00075
Cl36 0.01217 -0.00440 -0.05355
Cl37 0.00618 -0.02438 -0.05079
Cl38 0.00009 -0.00113 0.00190
Cl39 0.00010 -0.00009 -0.00105
Cl40 -0.00082 -0.00001 -0.00168
Cl41 0.00014 0.00145 0.00087
Cl42 0.00060 -0.00044 0.00278
Bi1 -0.00405 -0.00039 0.00456
Bi2 0.00533 0.00152 0.00899
Bi3 -0.00515 -0.00036 -0.01462
Bi4 0.00886 -0.00575 0.14827
```

### The stretched cell

Its vectors, as rows in Å, are:

```
10.1926  -0.0190  -0.0132
 2.6007  10.5066   0.0166
 0.0442   0.5998  13.0926
```

It returned this stress in GPa, positive in tension:

```
 0.1802   0.0011   0.0009
 0.0011   0.1798  -0.0015
 0.0009  -0.0015   0.1812
```

So its pressure is -0.1806 GPa from the relaxed cell's 0.0002, at a volume +1.20% from it. The largest force left on an atom is 2.0 meV/Å. Its displaced cells returned these forces in eV/Å, with the shifts in Å:

```
at rest
Al1 0.00031 0.00002 0.00104
Al2 -0.00021 0.00005 -0.00068
Al3 -0.00015 -0.00026 0.00005
Al4 -0.00010 0.00036 0.00030
Al5 -0.00118 -0.00030 0.00056
Al6 -0.00020 0.00002 -0.00002
Al7 0.00012 -0.00013 -0.00027
Al8 0.00003 0.00030 0.00055
Al9 0.00056 -0.00005 -0.00018
Al10 0.00025 -0.00037 0.00076
Cl1 -0.00035 0.00054 -0.00013
Cl2 0.00049 -0.00151 0.00022
Cl3 0.00050 -0.00065 -0.00028
Cl4 -0.00065 0.00017 -0.00015
Cl5 -0.00022 0.00009 0.00022
Cl6 0.00124 -0.00114 -0.00066
Cl7 -0.00015 0.00016 0.00034
Cl8 0.00034 -0.00033 -0.00059
Cl9 0.00053 -0.00094 -0.00006
Cl10 -0.00024 0.00054 0.00068
Cl11 -0.00064 0.00040 0.00003
Cl12 0.00042 -0.00087 -0.00085
Cl13 -0.00013 0.00096 0.00006
Cl14 0.00067 -0.00118 -0.00082
Cl15 0.00067 -0.00087 -0.00028
Cl16 -0.00018 0.00017 0.00077
Cl17 -0.00095 0.00066 0.00047
Cl18 0.00059 -0.00043 0.00014
Cl19 0.00004 0.00014 -0.00019
Cl20 0.00056 0.00013 -0.00128
Cl21 0.00047 -0.00089 -0.00035
Cl22 -0.00069 0.00109 0.00113
Cl23 -0.00054 0.00057 0.00026
Cl24 -0.00007 -0.00078 -0.00088
Cl25 -0.00072 0.00151 0.00074
Cl26 0.00012 -0.00059 0.00019
Cl27 0.00101 -0.00113 -0.00077
Cl28 -0.00083 0.00107 0.00024
Cl29 -0.00098 0.00049 0.00026
Cl30 0.00041 -0.00098 -0.00119
Cl31 -0.00120 0.00121 0.00012
Cl32 0.00060 -0.00128 -0.00004
Cl33 0.00003 -0.00059 -0.00023
Cl34 -0.00052 0.00062 0.00040
Cl35 -0.00082 0.00105 0.00020
Cl36 0.00164 -0.00088 -0.00081
Cl37 -0.00023 0.00063 0.00118
Cl38 0.00035 -0.00036 -0.00013
Cl39 0.00043 -0.00014 -0.00026
Cl40 -0.00073 0.00061 0.00081
Cl41 -0.00109 0.00124 0.00043
Cl42 0.00068 -0.00063 -0.00038
Bi1 -0.00036 0.00100 -0.00068
Bi2 -0.00060 0.00020 0.00050
Bi3 0.00099 -0.00012 0.00022
Bi4 0.00069 0.00142 -0.00067

Al1 moved by 0.01500 -0.00003 -0.00002
Al1 -0.14660 -0.00779 -0.00084
Al2 -0.00120 -0.00041 -0.00097
Al3 -0.00026 0.00021 0.00115
Al4 0.00449 0.03419 -0.00809
Al5 0.00290 0.00053 -0.00032
Al6 0.00064 -0.00023 0.00191
Al7 0.00008 0.00064 0.00024
Al8 0.00557 0.00130 0.00270
Al9 0.00044 -0.00270 0.00279
Al10 0.00046 -0.00171 0.00119
Cl1 -0.00082 0.00028 0.00012
Cl2 0.00036 -0.00123 -0.00239
Cl3 0.01502 -0.00344 0.00089
Cl4 -0.00620 -0.00293 -0.00075
Cl5 -0.00051 -0.00027 0.00039
Cl6 0.00198 -0.00096 -0.00020
Cl7 -0.00008 0.00019 0.00021
Cl8 0.00944 -0.00283 -0.00493
Cl9 0.00042 -0.00076 -0.00024
Cl10 -0.00091 0.00099 -0.00056
Cl11 -0.00179 0.00104 -0.00041
Cl12 -0.00189 -0.00443 -0.00339
Cl13 0.00068 -0.00324 0.00499
Cl14 0.00069 -0.00145 -0.00083
Cl15 -0.00197 -0.00245 -0.00104
Cl16 0.01491 -0.00039 -0.00329
Cl17 -0.00021 0.00126 0.00014
Cl18 -0.00025 -0.00025 -0.00061
Cl19 -0.00033 0.00021 -0.00129
Cl20 0.00041 0.00022 -0.00082
Cl21 0.00105 -0.00160 -0.00027
Cl22 0.00052 0.00087 0.00013
Cl23 0.05585 -0.01498 0.00841
Cl24 0.04478 -0.01055 -0.01654
Cl25 -0.00157 0.00326 -0.00676
Cl26 0.00024 -0.00082 0.00033
Cl27 0.00100 -0.00319 -0.00052
Cl28 -0.00166 0.00093 0.00010
Cl29 -0.00148 0.00050 0.00005
Cl30 0.00102 -0.00117 -0.00111
Cl31 0.00827 0.00241 0.00030
Cl32 0.00138 -0.00148 0.00033
Cl33 -0.00116 -0.00093 -0.00038
Cl34 -0.00041 0.00062 0.00011
Cl35 -0.00272 -0.00104 0.00067
Cl36 0.00077 -0.00090 0.00027
Cl37 -0.00027 0.00064 0.00121
Cl38 -0.00019 -0.00025 -0.00089
Cl39 0.00070 0.00042 -0.00064
Cl40 -0.00014 0.00077 0.00144
Cl41 -0.00106 0.00020 0.00051
Cl42 0.00056 -0.00052 -0.00049
Bi1 0.00276 0.01301 0.03338
Bi2 -0.00198 0.00522 -0.00217
Bi3 -0.00304 0.00293 -0.00118
Bi4 0.00129 0.00203 -0.00205

Al1 moved by -0.01500 0.00003 0.00002
Al1 0.14693 0.00726 0.00301
Al2 0.00079 0.00052 -0.00039
Al3 -0.00007 -0.00074 -0.00105
Al4 -0.00472 -0.03311 0.00861
Al5 -0.00528 -0.00114 0.00142
Al6 -0.00105 0.00027 -0.00194
Al7 0.00019 -0.00091 -0.00078
Al8 -0.00551 -0.00067 -0.00158
Al9 0.00070 0.00262 -0.00317
Al10 0.00005 0.00097 0.00035
Cl1 0.00011 0.00079 -0.00039
Cl2 0.00061 -0.00177 0.00285
Cl3 -0.01399 0.00159 -0.00136
Cl4 0.00491 0.00326 0.00043
Cl5 0.00007 0.00044 0.00005
Cl6 0.00051 -0.00131 -0.00112
Cl7 -0.00022 0.00013 0.00047
Cl8 -0.00867 0.00202 0.00334
Cl9 0.00064 -0.00112 0.00011
Cl10 0.00042 0.00010 0.00192
Cl11 0.00051 -0.00027 0.00047
Cl12 0.00274 0.00265 0.00167
Cl13 -0.00092 0.00511 -0.00483
Cl14 0.00066 -0.00092 -0.00080
Cl15 0.00326 0.00070 0.00049
Cl16 -0.01541 0.00083 0.00530
Cl17 -0.00170 0.00005 0.00079
Cl18 0.00143 -0.00060 0.00089
Cl19 0.00042 0.00006 0.00090
Cl20 0.00072 0.00006 -0.00175
Cl21 -0.00013 -0.00017 -0.00045
Cl22 -0.00188 0.00132 0.00212
Cl23 -0.05101 0.01614 -0.00743
Cl24 -0.05055 0.00934 0.01448
Cl25 0.00013 -0.00026 0.00830
Cl26 0.00001 -0.00037 0.00006
Cl27 0.00101 0.00090 -0.00102
Cl28 0.00001 0.00120 0.00037
Cl29 -0.00048 0.00048 0.00046
Cl30 -0.00018 -0.00078 -0.00122
Cl31 -0.01065 0.00054 -0.00011
Cl32 -0.00017 -0.00108 -0.00041
Cl33 0.00123 -0.00026 -0.00008
Cl34 -0.00064 0.00062 0.00069
Cl35 0.00108 0.00315 -0.00027
Cl36 0.00251 -0.00085 -0.00188
Cl37 -0.00019 0.00063 0.00115
Cl38 0.00089 -0.00048 0.00062
Cl39 0.00014 -0.00070 0.00012
Cl40 -0.00131 0.00044 0.00018
Cl41 -0.00115 0.00225 0.00036
Cl42 0.00080 -0.00074 -0.00027
Bi1 -0.00345 -0.01111 -0.03502
Bi2 0.00077 -0.00480 0.00317
Bi3 0.00503 -0.00309 0.00149
Bi4 0.00006 0.00082 0.00069

Al1 moved by 0.00360 0.01456 0.00002
Al1 -0.04283 -0.14937 0.00498
Al2 -0.00101 -0.00051 -0.00211
Al3 -0.00291 -0.00142 -0.00075
Al4 0.03421 0.00857 -0.00173
Al5 -0.00075 0.00144 -0.00047
Al6 -0.00035 -0.00128 0.00127
Al7 0.00142 0.00300 0.00066
Al8 0.00366 0.00142 0.00139
Al9 0.00102 -0.00132 0.00051
Al10 -0.00114 0.00167 0.00199
Cl1 -0.00035 -0.00150 0.00009
Cl2 0.00010 -0.00033 -0.00045
Cl3 -0.00897 0.05507 -0.00978
Cl4 -0.00232 0.00018 -0.00036
Cl5 -0.00136 -0.00128 0.00061
Cl6 0.00128 -0.00094 0.00096
Cl7 -0.00012 -0.00009 0.00022
Cl8 0.00190 0.01943 0.00636
Cl9 0.00098 0.00014 -0.00026
Cl10 -0.00052 0.00078 0.00020
Cl11 0.00006 -0.00015 0.00007
Cl12 -0.00476 -0.00194 -0.00333
Cl13 -0.00256 -0.00036 0.00526
Cl14 0.00131 -0.00149 -0.00009
Cl15 -0.00113 -0.00078 0.00036
Cl16 -0.00067 0.00961 0.00797
Cl17 -0.00080 0.00157 0.00027
Cl18 0.00044 -0.00017 0.00003
Cl19 -0.00021 0.00089 -0.00123
Cl20 0.00065 -0.00065 -0.00119
Cl21 -0.00183 -0.00298 0.00007
Cl22 0.00031 0.00166 0.00223
Cl23 0.00830 0.01197 -0.00024
Cl24 0.00847 0.00687 -0.00280
Cl25 -0.00091 0.00230 -0.00081
Cl26 0.00005 -0.00141 0.00099
Cl27 0.00056 -0.00352 -0.00043
Cl28 -0.00088 0.00079 -0.00024
Cl29 -0.00067 0.00118 0.00022
Cl30 0.00377 0.00211 0.00570
Cl31 0.00029 0.04978 0.01190
Cl32 -0.00279 -0.00679 0.00304
Cl33 -0.00008 -0.00223 -0.00024
Cl34 -0.00066 -0.00011 -0.00122
Cl35 -0.00269 0.00062 0.00022
Cl36 0.00264 -0.00112 -0.00107
Cl37 0.00004 0.00013 0.00140
Cl38 -0.00005 -0.00027 -0.00129
Cl39 0.00056 0.00018 -0.00026
Cl40 -0.00031 0.00094 0.00212
Cl41 -0.00158 0.00117 0.00028
Cl42 0.00076 -0.00120 -0.00092
Bi1 0.00897 0.00127 0.00818
Bi2 0.00100 0.00596 -0.00609
Bi3 0.00125 -0.01138 -0.03194
Bi4 0.00118 0.00388 -0.00025

Al1 moved by -0.00360 -0.01456 -0.00002
Al1 0.04278 0.14912 -0.00284
Al2 0.00058 0.00060 0.00074
Al3 0.00262 0.00090 0.00085
Al4 -0.03403 -0.00783 0.00231
Al5 -0.00162 -0.00200 0.00158
Al6 -0.00005 0.00132 -0.00132
Al7 -0.00118 -0.00328 -0.00118
Al8 -0.00359 -0.00084 -0.00030
Al9 0.00011 0.00120 -0.00086
Al10 0.00164 -0.00240 -0.00045
Cl1 -0.00035 0.00256 -0.00036
Cl2 0.00088 -0.00268 0.00089
Cl3 0.01018 -0.05089 0.00806
Cl4 0.00103 0.00018 0.00005
Cl5 0.00091 0.00146 -0.00017
Cl6 0.00121 -0.00133 -0.00227
Cl7 -0.00017 0.00042 0.00045
Cl8 -0.00122 -0.02028 -0.00780
Cl9 0.00007 -0.00203 0.00013
Cl10 0.00003 0.00032 0.00116
Cl11 -0.00133 0.00095 -0.00001
Cl12 0.00556 0.00021 0.00162
Cl13 0.00227 0.00229 -0.00512
Cl14 0.00002 -0.00088 -0.00155
Cl15 0.00243 -0.00099 -0.00091
Cl16 0.00026 -0.00916 -0.00620
Cl17 -0.00110 -0.00025 0.00066
Cl18 0.00074 -0.00068 0.00024
Cl19 0.00029 -0.00060 0.00086
Cl20 0.00047 0.00090 -0.00136
Cl21 0.00278 0.00121 -0.00079
Cl22 -0.00170 0.00051 0.00002
Cl23 -0.00953 -0.01083 0.00074
Cl24 -0.00830 -0.00839 0.00100
Cl25 -0.00053 0.00073 0.00226
Cl26 0.00019 0.00022 -0.00060
Cl27 0.00145 0.00124 -0.00110
Cl28 -0.00078 0.00133 0.00071
Cl29 -0.00129 -0.00020 0.00030
Cl30 -0.00297 -0.00410 -0.00812
Cl31 -0.00268 -0.05268 -0.01064
Cl32 0.00399 0.00422 -0.00311
Cl33 0.00013 0.00106 -0.00022
Cl34 -0.00037 0.00135 0.00201
Cl35 0.00106 0.00145 0.00019
Cl36 0.00062 -0.00064 -0.00054
Cl37 -0.00050 0.00113 0.00095
Cl38 0.00075 -0.00045 0.00102
Cl39 0.00029 -0.00046 -0.00026
Cl40 -0.00115 0.00027 -0.00049
Cl41 -0.00061 0.00131 0.00059
Cl42 0.00060 -0.00005 0.00016
Bi1 -0.00963 0.00082 -0.00952
Bi2 -0.00219 -0.00555 0.00705
Bi3 0.00073 0.01123 0.03257
Bi4 0.00019 -0.00103 -0.00110

Al1 moved by 0.00005 0.00069 0.01498
Al1 -0.00234 -0.00207 -0.13751
Al2 -0.00040 -0.00176 0.00432
Al3 0.00270 -0.00040 0.00716
Al4 -0.00552 0.00187 -0.00633
Al5 -0.00035 0.00300 -0.00183
Al6 0.00053 0.00031 0.00151
Al7 -0.00375 -0.00145 0.00007
Al8 -0.00008 -0.00027 -0.00092
Al9 0.00180 -0.00133 0.00624
Al10 0.00040 0.00119 -0.00233
Cl1 -0.00047 -0.00011 0.00149
Cl2 -0.00035 0.00015 -0.00237
Cl3 0.00340 -0.00764 0.00929
Cl4 -0.00102 0.00019 0.00143
Cl5 -0.00005 0.00010 -0.00001
Cl6 0.00115 -0.00108 -0.00189
Cl7 0.00058 0.00044 -0.00157
Cl8 -0.00249 0.02592 0.04137
Cl9 -0.00086 -0.00090 -0.00081
Cl10 0.00008 0.00037 -0.00135
Cl11 -0.00031 0.00022 0.00043
Cl12 0.00030 -0.00032 0.00093
Cl13 0.00012 0.00172 0.00156
Cl14 0.00050 -0.00172 -0.00421
Cl15 -0.00684 -0.00278 0.00294
Cl16 -0.01935 0.00375 0.04253
Cl17 -0.00098 0.00179 -0.00070
Cl18 0.00016 -0.00075 -0.00198
Cl19 0.00004 0.00000 0.00037
Cl20 0.00046 -0.00049 0.00067
Cl21 0.00227 0.00085 -0.00096
Cl22 -0.00356 0.00099 -0.00139
Cl23 0.00315 -0.00224 0.00925
Cl24 -0.00102 0.00061 0.01139
Cl25 -0.00072 0.00242 -0.00245
Cl26 0.00047 -0.00043 -0.00187
Cl27 0.00179 -0.00349 -0.00150
Cl28 -0.00074 0.00065 -0.00008
Cl29 -0.00128 0.00056 -0.00070
Cl30 -0.00143 -0.00092 -0.00414
Cl31 -0.00067 -0.00075 0.01250
Cl32 0.00107 -0.00049 0.00025
Cl33 -0.00017 -0.00096 0.00019
Cl34 0.00037 0.00106 0.00194
Cl35 -0.00151 -0.00122 0.00148
Cl36 0.00189 -0.00175 -0.00114
Cl37 -0.00044 0.00113 -0.00153
Cl38 0.00036 -0.00033 -0.00035
Cl39 0.00057 0.00040 -0.00134
Cl40 -0.00110 0.00048 -0.00072
Cl41 0.00272 0.00895 -0.00156
Cl42 0.00110 -0.00045 0.00008
Bi1 0.03300 0.00618 0.00179
Bi2 -0.00043 0.00036 0.00190
Bi3 -0.00083 -0.03356 0.01628
Bi4 -0.00194 0.00399 0.00417

Al1 moved by -0.00005 -0.00069 -0.01498
Al1 0.00349 0.00251 0.13964
Al2 -0.00002 0.00187 -0.00566
Al3 -0.00301 -0.00013 -0.00705
Al4 0.00522 -0.00123 0.00698
Al5 -0.00201 -0.00361 0.00296
Al6 -0.00093 -0.00026 -0.00157
Al7 0.00396 0.00118 -0.00062
Al8 0.00012 0.00087 0.00199
Al9 -0.00068 0.00122 -0.00660
Al10 0.00010 -0.00192 0.00384
Cl1 -0.00023 0.00118 -0.00176
Cl2 0.00133 -0.00317 0.00281
Cl3 -0.00239 0.00594 -0.00971
Cl4 -0.00027 0.00017 -0.00174
Cl5 -0.00039 0.00008 0.00045
Cl6 0.00134 -0.00119 0.00056
Cl7 -0.00087 -0.00011 0.00223
Cl8 0.00255 -0.02532 -0.03743
Cl9 0.00191 -0.00099 0.00068
Cl10 -0.00056 0.00072 0.00270
Cl11 -0.00095 0.00057 -0.00037
Cl12 0.00055 -0.00140 -0.00260
Cl13 -0.00037 0.00019 -0.00149
Cl14 0.00084 -0.00064 0.00257
Cl15 0.00821 0.00103 -0.00353
Cl16 0.01936 -0.00472 -0.04630
Cl17 -0.00092 -0.00049 0.00163
Cl18 0.00102 -0.00011 0.00226
Cl19 0.00005 0.00028 -0.00073
Cl20 0.00067 0.00075 -0.00323
Cl21 -0.00134 -0.00262 0.00025
Cl22 0.00217 0.00119 0.00364
Cl23 -0.00474 0.00341 -0.00881
Cl24 0.00139 -0.00222 -0.01318
Cl25 -0.00073 0.00060 0.00392
Cl26 -0.00022 -0.00076 0.00225
Cl27 0.00022 0.00123 -0.00003
Cl28 -0.00092 0.00148 0.00054
Cl29 -0.00068 0.00043 0.00122
Cl30 0.00225 -0.00104 0.00180
Cl31 -0.00173 0.00359 -0.01230
Cl32 0.00014 -0.00205 -0.00035
Cl33 0.00024 -0.00022 -0.00065
Cl34 -0.00141 0.00019 -0.00112
Cl35 -0.00014 0.00333 -0.00110
Cl36 0.00138 0.00000 -0.00048
Cl37 -0.00002 0.00014 0.00388
Cl38 0.00034 -0.00039 0.00010
Cl39 0.00028 -0.00069 0.00082
Cl40 -0.00036 0.00072 0.00233
Cl41 -0.00488 -0.00641 0.00242
Cl42 0.00027 -0.00081 -0.00083
Bi1 -0.03398 -0.00423 -0.00311
Bi2 -0.00076 0.00004 -0.00087
Bi3 0.00277 0.03301 -0.01574
Bi4 0.00332 -0.00117 -0.00551

Al2 moved by 0.01500 -0.00003 -0.00002
Al1 -0.00068 -0.00055 0.00088
Al2 -0.14713 -0.00539 -0.00177
Al3 0.00027 -0.00203 0.00057
Al4 -0.00010 -0.00248 0.00306
Al5 -0.00075 0.00005 0.00011
Al6 0.00530 0.00101 0.00248
Al7 -0.00385 0.00108 0.00026
Al8 0.00090 0.00008 0.00246
Al9 0.00347 0.03339 -0.00764
Al10 0.00030 0.00024 0.00243
Cl1 -0.00045 0.00037 -0.00020
Cl2 0.00111 -0.00575 0.00446
Cl3 0.00121 -0.00002 -0.00056
Cl4 -0.00146 0.00031 -0.00086
Cl5 -0.00266 -0.00065 -0.00032
Cl6 0.01544 -0.00202 -0.00495
Cl7 0.00777 -0.00080 -0.00186
Cl8 0.00052 -0.00074 -0.00055
Cl9 -0.00083 -0.00016 -0.00060
Cl10 -0.00205 -0.00267 -0.00178
Cl11 -0.00070 0.00047 -0.00013
Cl12 -0.00028 -0.00043 -0.00203
Cl13 -0.00054 0.00178 -0.00169
Cl14 0.00057 -0.00145 -0.00039
Cl15 0.00057 -0.00106 -0.00010
Cl16 0.00056 0.00027 0.00106
Cl17 0.01397 -0.00226 0.00154
Cl18 -0.00540 -0.00372 -0.00089
Cl19 -0.00052 0.00028 -0.00091
Cl20 0.00054 0.00013 -0.00170
Cl21 0.00095 -0.00106 -0.00064
Cl22 -0.00074 0.00130 0.00104
Cl23 -0.00028 0.00107 -0.00010
Cl24 0.00052 -0.00072 -0.00028
Cl25 0.00012 0.00124 0.00111
Cl26 0.00924 -0.00142 0.00010
Cl27 -0.00086 -0.00441 -0.00059
Cl28 -0.00174 0.00100 0.00070
Cl29 -0.00216 0.00014 0.00009
Cl30 0.00039 -0.00108 -0.00169
Cl31 -0.00109 0.00104 0.00002
Cl32 -0.00073 -0.00045 -0.00862
Cl33 -0.00051 -0.00061 -0.00049
Cl34 0.00016 0.00032 0.00033
Cl35 -0.00103 -0.00019 0.00080
Cl36 0.00114 -0.00094 -0.00066
Cl37 -0.00048 0.00102 0.00170
Cl38 0.00008 -0.00027 -0.00118
Cl39 0.05289 -0.01498 0.00444
Cl40 0.04937 -0.00690 -0.01711
Cl41 -0.00009 0.00002 0.00057
Cl42 0.00170 -0.00135 -0.00133
Bi1 -0.00163 0.00554 -0.00311
Bi2 0.00400 0.01067 0.03571
Bi3 0.00073 0.00192 0.00068
Bi4 0.00492 0.00181 -0.00187

Al2 moved by -0.01500 0.00003 0.00002
Al1 0.00130 0.00059 0.00121
Al2 0.14691 0.00606 -0.00009
Al3 -0.00058 0.00150 -0.00048
Al4 -0.00011 0.00319 -0.00244
Al5 -0.00161 -0.00066 0.00102
Al6 -0.00571 -0.00099 -0.00254
Al7 0.00408 -0.00143 -0.00067
Al8 -0.00084 0.00052 -0.00137
Al9 -0.00229 -0.03384 0.00736
Al10 0.00023 -0.00098 -0.00090
Cl1 -0.00026 0.00071 -0.00006
Cl2 -0.00016 0.00278 -0.00405
Cl3 -0.00020 -0.00129 -0.00001
Cl4 0.00016 0.00003 0.00055
Cl5 0.00226 0.00083 0.00076
Cl6 -0.01282 -0.00038 0.00311
Cl7 -0.00811 0.00126 0.00304
Cl8 0.00016 0.00007 -0.00063
Cl9 0.00188 -0.00170 0.00047
Cl10 0.00155 0.00380 0.00315
Cl11 -0.00059 0.00032 0.00019
Cl12 0.00114 -0.00131 0.00032
Cl13 0.00028 0.00015 0.00180
Cl14 0.00077 -0.00091 -0.00124
Cl15 0.00076 -0.00069 -0.00046
Cl16 -0.00093 0.00007 0.00048
Cl17 -0.01592 0.00413 -0.00072
Cl18 0.00659 0.00287 0.00117
Cl19 0.00061 0.00000 0.00054
Cl20 0.00059 0.00014 -0.00086
Cl21 0.00000 -0.00069 -0.00009
Cl22 -0.00064 0.00088 0.00122
Cl23 -0.00080 0.00008 0.00063
Cl24 -0.00066 -0.00084 -0.00149
Cl25 -0.00157 0.00178 0.00038
Cl26 -0.00898 -0.00029 0.00041
Cl27 0.00287 0.00212 -0.00095
Cl28 0.00008 0.00113 -0.00024
Cl29 0.00020 0.00085 0.00042
Cl30 0.00044 -0.00088 -0.00068
Cl31 -0.00131 0.00138 0.00023
Cl32 0.00192 -0.00211 0.00848
Cl33 0.00056 -0.00057 0.00003
Cl34 -0.00121 0.00094 0.00045
Cl35 -0.00061 0.00230 -0.00041
Cl36 0.00214 -0.00082 -0.00097
Cl37 0.00002 0.00023 0.00066
Cl38 0.00062 -0.00045 0.00094
Cl39 -0.05805 0.01463 -0.00495
Cl40 -0.04508 0.00784 0.01886
Cl41 -0.00206 0.00246 0.00028
Cl42 -0.00037 0.00010 0.00057
Bi1 0.00092 -0.00356 0.00174
Bi2 -0.00523 -0.01021 -0.03445
Bi3 0.00122 -0.00216 -0.00023
Bi4 -0.00354 0.00103 0.00054

Al2 moved by 0.00360 0.01456 0.00002
Al1 -0.00038 -0.00056 -0.00073
Al2 -0.04095 -0.15053 0.00575
Al3 -0.00174 0.00156 0.00150
Al4 0.00024 -0.00088 0.00086
Al5 -0.00054 0.00100 0.00112
Al6 0.00377 0.00124 0.00080
Al7 0.00084 -0.01507 -0.03063
Al8 0.00015 -0.00095 0.00158
Al9 0.03448 0.00884 -0.00274
Al10 0.00087 -0.00164 -0.00135
Cl1 -0.00054 0.00051 -0.00035
Cl2 -0.00196 -0.00330 0.00513
Cl3 0.00070 0.00007 -0.00037
Cl4 -0.00087 0.00040 -0.00021
Cl5 -0.00308 -0.00064 0.00070
Cl6 -0.00045 0.01001 0.00617
Cl7 0.00120 0.02204 0.01082
Cl8 0.00044 -0.00126 -0.00018
Cl9 0.00121 -0.00139 0.00008
Cl10 -0.00538 -0.00055 -0.00194
Cl11 -0.00053 0.00139 0.00005
Cl12 0.00015 -0.00060 -0.00115
Cl13 -0.00050 0.00219 -0.00048
Cl14 0.00089 -0.00310 -0.00064
Cl15 -0.00014 -0.00197 0.00013
Cl16 -0.00011 0.00026 0.00227
Cl17 -0.01168 0.05015 -0.00738
Cl18 -0.00103 -0.00036 -0.00019
Cl19 -0.00044 0.00012 -0.00129
Cl20 0.00045 -0.00013 -0.00064
Cl21 -0.00211 -0.00506 0.00420
Cl22 -0.00151 0.00065 0.00031
Cl23 -0.00039 0.00085 0.00031
Cl24 0.00028 -0.00049 0.00033
Cl25 -0.00394 -0.00397 0.00353
Cl26 0.00088 0.05699 0.00474
Cl27 -0.00032 -0.00232 -0.00120
Cl28 -0.00093 0.00076 -0.00046
Cl29 -0.00134 -0.00110 0.00036
Cl30 0.00019 -0.00212 -0.00312
Cl31 -0.00116 0.00055 0.00049
Cl32 0.00031 -0.00069 -0.00201
Cl33 0.00047 0.00014 -0.00006
Cl34 -0.00095 0.00202 -0.00059
Cl35 -0.00151 -0.00058 0.00078
Cl36 0.00183 -0.00109 -0.00091
Cl37 0.00000 0.00001 0.00124
Cl38 0.00007 0.00044 -0.00109
Cl39 0.00996 0.01183 -0.00085
Cl40 0.00813 0.00916 -0.00181
Cl41 -0.00384 0.00101 0.00334
Cl42 0.00222 0.00104 0.00359
Bi1 0.00103 0.00656 -0.00658
Bi2 0.01004 -0.00036 0.00984
Bi3 0.00619 0.00498 0.00065
Bi4 0.00129 0.00394 -0.00174

Al2 moved by -0.00360 -0.01456 -0.00002
Al1 0.00101 0.00060 0.00282
Al2 0.04127 0.15129 -0.00695
Al3 0.00144 -0.00210 -0.00140
Al4 -0.00044 0.00163 -0.00027
Al5 -0.00183 -0.00161 0.00000
Al6 -0.00420 -0.00117 -0.00083
Al7 -0.00061 0.01467 0.02987
Al8 -0.00011 0.00156 -0.00048
Al9 -0.03372 -0.00896 0.00241
Al10 -0.00036 0.00089 0.00285
Cl1 -0.00017 0.00056 0.00009
Cl2 0.00297 0.00028 -0.00471
Cl3 0.00031 -0.00139 -0.00019
Cl4 -0.00043 -0.00006 -0.00010
Cl5 0.00267 0.00085 -0.00027
Cl6 0.00298 -0.01241 -0.00769
Cl7 -0.00148 -0.02153 -0.00986
Cl8 0.00024 0.00059 -0.00100
Cl9 -0.00016 -0.00050 -0.00021
Cl10 0.00494 0.00163 0.00330
Cl11 -0.00075 -0.00060 0.00002
Cl12 0.00070 -0.00114 -0.00055
Cl13 0.00024 -0.00027 0.00059
Cl14 0.00044 0.00075 -0.00100
Cl15 0.00148 0.00022 -0.00069
Cl16 -0.00025 0.00008 -0.00074
Cl17 0.00969 -0.05424 0.00953
Cl18 0.00221 -0.00052 0.00045
Cl19 0.00053 0.00016 0.00093
Cl20 0.00067 0.00040 -0.00192
Cl21 0.00304 0.00328 -0.00490
Cl22 0.00013 0.00152 0.00194
Cl23 -0.00070 0.00030 0.00022
Cl24 -0.00041 -0.00108 -0.00211
Cl25 0.00250 0.00699 -0.00206
Cl26 -0.00084 -0.05326 -0.00573
Cl27 0.00231 0.00007 -0.00035
Cl28 -0.00072 0.00138 0.00092
Cl29 -0.00061 0.00208 0.00016
Cl30 0.00061 0.00017 0.00076
Cl31 -0.00124 0.00186 -0.00024
Cl32 0.00088 -0.00188 0.00197
Cl33 -0.00041 -0.00131 -0.00040
Cl34 -0.00009 -0.00077 0.00139
Cl35 -0.00014 0.00268 -0.00039
Cl36 0.00146 -0.00066 -0.00072
Cl37 -0.00047 0.00127 0.00111
Cl38 0.00063 -0.00118 0.00083
Cl39 -0.00898 -0.01208 0.00034
Cl40 -0.00986 -0.00800 0.00346
Cl41 0.00164 0.00148 -0.00245
Cl42 -0.00084 -0.00228 -0.00431
Bi1 -0.00175 -0.00458 0.00525
Bi2 -0.01131 0.00068 -0.00890
Bi3 -0.00421 -0.00522 -0.00023
Bi4 0.00009 -0.00114 0.00041

Al2 moved by 0.00005 0.00069 0.01498
Al1 0.00000 -0.00141 0.00601
Al2 -0.00214 -0.00041 -0.15234
Al3 0.00024 0.00090 -0.00360
Al4 0.00108 -0.00053 0.00635
Al5 -0.00220 0.00038 0.00495
Al6 -0.00006 -0.00065 -0.00153
Al7 -0.00043 -0.03099 0.01441
Al8 0.00139 0.00088 0.00192
Al9 -0.00472 -0.00021 -0.00608
Al10 0.00404 -0.00111 0.00872
Cl1 -0.00068 0.00050 -0.00319
Cl2 0.00062 -0.00028 0.00099
Cl3 0.00053 0.00047 -0.00153
Cl4 -0.00126 -0.00021 -0.00225
Cl5 -0.00915 -0.00270 0.00198
Cl6 -0.01961 0.00908 0.04864
Cl7 -0.00096 0.02339 0.04594
Cl8 0.00056 0.00067 -0.00320
Cl9 0.00078 -0.00106 0.00057
Cl10 -0.00053 0.00127 0.00271
Cl11 -0.00239 0.00028 -0.00060
Cl12 0.00054 -0.00102 -0.00253
Cl13 -0.00080 0.00283 -0.00285
Cl14 0.00063 -0.00218 0.00150
Cl15 0.00084 -0.00096 -0.00087
Cl16 -0.00013 0.00021 -0.00043
Cl17 0.00181 -0.00720 0.01069
Cl18 0.00043 -0.00018 0.00165
Cl19 0.00000 0.00005 -0.00041
Cl20 0.00037 0.00072 -0.00384
Cl21 0.00110 0.00042 -0.00040
Cl22 -0.00008 0.00116 0.00192
Cl23 -0.00038 0.00110 -0.00081
Cl24 -0.00046 -0.00092 -0.00214
Cl25 -0.00025 0.00220 0.00125
Cl26 0.00033 -0.00464 0.01496
Cl27 0.00010 -0.00359 -0.00047
Cl28 -0.00017 0.00059 -0.00054
Cl29 -0.00127 0.00019 0.00078
Cl30 0.00099 -0.00058 0.00028
Cl31 -0.00113 0.00132 -0.00145
Cl32 0.00053 -0.00052 -0.00254
Cl33 -0.00051 -0.00054 -0.00106
Cl34 -0.00265 0.00232 -0.00522
Cl35 -0.00019 0.00040 -0.00064
Cl36 0.00162 -0.00096 -0.00150
Cl37 -0.00033 0.00010 0.00311
Cl38 0.00027 -0.00057 0.00051
Cl39 0.00079 -0.00159 0.00808
Cl40 -0.00242 0.00230 0.01468
Cl41 0.00332 0.00621 -0.00118
Cl42 -0.00295 0.00133 -0.00353
Bi1 -0.00022 0.00062 0.00086
Bi2 0.03562 0.00193 0.00522
Bi3 -0.00148 -0.00451 0.00156
Bi4 0.00104 0.00571 -0.00354

Al2 moved by -0.00005 -0.00069 -0.01498
Al1 0.00062 0.00144 -0.00394
Al2 0.00142 -0.00017 0.15121
Al3 -0.00055 -0.00144 0.00370
Al4 -0.00127 0.00126 -0.00576
Al5 -0.00017 -0.00096 -0.00383
Al6 -0.00034 0.00069 0.00151
Al7 0.00067 0.03108 -0.01505
Al8 -0.00135 -0.00029 -0.00080
Al9 0.00594 0.00021 0.00568
Al10 -0.00355 0.00038 -0.00721
Cl1 -0.00002 0.00057 0.00292
Cl2 0.00035 -0.00273 -0.00051
Cl3 0.00047 -0.00177 0.00096
Cl4 -0.00004 0.00055 0.00194
Cl5 0.00866 0.00287 -0.00152
Cl6 0.02182 -0.00991 -0.04449
Cl7 0.00095 -0.02436 -0.05082
Cl8 0.00012 -0.00133 0.00202
Cl9 0.00027 -0.00082 -0.00071
Cl10 0.00004 -0.00019 -0.00139
Cl11 0.00113 0.00051 0.00067
Cl12 0.00031 -0.00072 0.00083
Cl13 0.00054 -0.00089 0.00296
Cl14 0.00071 -0.00019 -0.00313
Cl15 0.00049 -0.00079 0.00031
Cl16 -0.00024 0.00014 0.00197
Cl17 -0.00372 0.00888 -0.00993
Cl18 0.00074 -0.00069 -0.00138
Cl19 0.00008 0.00024 0.00003
Cl20 0.00076 -0.00046 0.00128
Cl21 -0.00016 -0.00219 -0.00033
Cl22 -0.00130 0.00102 0.00033
Cl23 -0.00070 0.00006 0.00134
Cl24 0.00033 -0.00064 0.00038
Cl25 -0.00121 0.00079 0.00024
Cl26 -0.00007 0.00322 -0.01450
Cl27 0.00191 0.00131 -0.00106
Cl28 -0.00146 0.00152 0.00101
Cl29 -0.00069 0.00079 -0.00027
Cl30 -0.00018 -0.00138 -0.00266
Cl31 -0.00127 0.00110 0.00169
Cl32 0.00067 -0.00204 0.00247
Cl33 0.00057 -0.00064 0.00059
Cl34 0.00161 -0.00107 0.00603
Cl35 -0.00145 0.00169 0.00103
Cl36 0.00167 -0.00080 -0.00011
Cl37 -0.00013 0.00117 -0.00075
Cl38 0.00044 -0.00016 -0.00078
Cl39 0.00062 0.00129 -0.00860
Cl40 0.00043 -0.00105 -0.01301
Cl41 -0.00554 -0.00377 0.00204
Cl42 0.00434 -0.00261 0.00278
Bi1 -0.00050 0.00138 -0.00227
Bi2 -0.03656 -0.00152 -0.00424
Bi3 0.00345 0.00428 -0.00109
Bi4 0.00032 -0.00286 0.00217

Al3 moved by 0.01500 -0.00003 -0.00002
Al1 0.00022 -0.00280 0.00401
Al2 0.00022 -0.00169 -0.00020
Al3 -0.15542 -0.00716 0.00112
Al4 -0.00130 -0.00022 0.00001
Al5 -0.00098 -0.00001 0.00139
Al6 0.00147 0.03424 -0.00869
Al7 0.00401 -0.00018 -0.00093
Al8 -0.00049 0.00426 -0.00089
Al9 0.00634 0.00067 0.00262
Al10 0.00041 0.00021 -0.00032
Cl1 -0.00039 0.00042 -0.00026
Cl2 -0.00008 -0.00119 -0.00046
Cl3 0.00083 -0.00014 -0.00073
Cl4 -0.00009 -0.00015 0.00074
Cl5 0.00022 0.00010 -0.00014
Cl6 0.00126 -0.00087 -0.00064
Cl7 -0.00061 -0.00012 0.00067
Cl8 0.00039 0.00041 -0.00287
Cl9 0.01665 -0.00508 0.00141
Cl10 -0.00610 -0.00271 -0.00023
Cl11 -0.00105 -0.00024 0.00037
Cl12 0.00126 -0.00107 -0.00032
Cl13 0.00014 0.00070 0.00003
Cl14 0.00965 -0.00122 -0.00186
Cl15 0.00057 -0.00087 -0.00032
Cl16 -0.00059 0.00064 -0.00040
Cl17 -0.00228 0.00152 -0.00010
Cl18 -0.00106 -0.00362 -0.00250
Cl19 0.00025 -0.00414 0.00325
Cl20 0.00053 -0.00009 -0.00151
Cl21 -0.00295 -0.00130 0.00003
Cl22 0.01242 0.00061 -0.00130
Cl23 0.00032 0.00127 -0.00006
Cl24 -0.00109 -0.00085 -0.00204
Cl25 -0.00205 0.00186 -0.00068
Cl26 -0.00014 -0.00042 0.00061
Cl27 0.00179 -0.00222 -0.00016
Cl28 -0.00030 0.00085 -0.00044
Cl29 0.06226 -0.01431 0.00221
Cl30 0.04535 -0.00788 -0.02112
Cl31 -0.00034 0.00292 -0.00837
Cl32 0.00074 -0.00149 -0.00008
Cl33 0.00026 -0.00099 -0.00001
Cl34 -0.00142 0.00055 0.00040
Cl35 -0.00117 0.00128 0.00002
Cl36 0.00185 -0.00098 -0.00156
Cl37 0.00975 -0.00107 0.00067
Cl38 0.00123 -0.00067 -0.00009
Cl39 -0.00090 -0.00049 -0.00050
Cl40 -0.00060 0.00060 0.00054
Cl41 -0.00360 -0.00115 0.00097
Cl42 0.00015 -0.00075 0.00042
Bi1 0.00095 0.00054 0.00169
Bi2 -0.00141 0.00160 0.00089
Bi3 0.00828 0.01081 0.03499
Bi4 -0.00336 0.00210 0.00074

Al3 moved by -0.01500 0.00003 0.00002
Al1 0.00042 0.00285 -0.00194
Al2 -0.00063 0.00181 -0.00115
Al3 0.15484 0.00635 -0.00068
Al4 0.00110 0.00095 0.00059
Al5 -0.00141 -0.00058 -0.00028
Al6 -0.00192 -0.03386 0.00855
Al7 -0.00379 -0.00010 0.00038
Al8 0.00053 -0.00362 0.00199
Al9 -0.00521 -0.00075 -0.00297
Al10 0.00008 -0.00094 0.00184
Cl1 -0.00031 0.00065 0.00000
Cl2 0.00105 -0.00182 0.00090
Cl3 0.00017 -0.00117 0.00016
Cl4 -0.00120 0.00048 -0.00104
Cl5 -0.00069 0.00003 0.00059
Cl6 0.00122 -0.00141 -0.00069
Cl7 0.00032 0.00044 0.00000
Cl8 0.00028 -0.00107 0.00170
Cl9 -0.01553 0.00263 -0.00137
Cl10 0.00561 0.00380 0.00158
Cl11 -0.00022 0.00103 -0.00030
Cl12 -0.00040 -0.00068 -0.00138
Cl13 -0.00040 0.00123 0.00008
Cl14 -0.00831 -0.00135 -0.00023
Cl15 0.00078 -0.00087 -0.00024
Cl16 0.00022 -0.00030 0.00195
Cl17 0.00038 -0.00023 0.00103
Cl18 0.00225 0.00272 0.00276
Cl19 -0.00015 0.00437 -0.00359
Cl20 0.00060 0.00035 -0.00105
Cl21 0.00386 -0.00047 -0.00074
Cl22 -0.01388 0.00174 0.00405
Cl23 -0.00141 -0.00012 0.00059
Cl24 0.00095 -0.00072 0.00027
Cl25 0.00060 0.00115 0.00214
Cl26 0.00039 -0.00076 -0.00022
Cl27 0.00020 -0.00004 -0.00140
Cl28 -0.00134 0.00129 0.00091
Cl29 -0.05797 0.01536 -0.00205
Cl30 -0.05041 0.00597 0.01906
Cl31 -0.00207 -0.00051 0.00868
Cl32 0.00045 -0.00107 0.00001
Cl33 -0.00020 -0.00019 -0.00045
Cl34 0.00039 0.00069 0.00041
Cl35 -0.00047 0.00082 0.00038
Cl36 0.00145 -0.00077 -0.00002
Cl37 -0.01026 0.00286 0.00158
Cl38 -0.00051 -0.00006 -0.00017
Cl39 0.00176 0.00020 -0.00002
Cl40 -0.00087 0.00061 0.00107
Cl41 0.00142 0.00365 -0.00011
Cl42 0.00122 -0.00050 -0.00117
Bi1 -0.00168 0.00145 -0.00304
Bi2 0.00025 -0.00121 0.00011
Bi3 -0.00630 -0.01115 -0.03482
Bi4 0.00476 0.00082 -0.00222

Al3 moved by 0.00360 0.01456 0.00002
Al1 0.00075 -0.00195 0.00170
Al2 -0.00182 0.00189 0.00047
Al3 -0.04452 -0.14759 0.00686
Al4 -0.00102 -0.00067 -0.00197
Al5 -0.00383 -0.00091 -0.00001
Al6 0.03306 0.00907 -0.00344
Al7 0.00032 0.00194 -0.00126
Al8 0.00198 0.00458 -0.00380
Al9 0.00485 0.00094 0.00087
Al10 0.00065 0.00204 0.00099
Cl1 -0.00018 -0.00019 0.00037
Cl2 -0.00008 -0.00108 -0.00116
Cl3 0.00072 -0.00038 -0.00028
Cl4 -0.00072 -0.00002 0.00092
Cl5 -0.00127 0.00178 0.00181
Cl6 0.00106 -0.00148 -0.00128
Cl7 -0.00015 -0.00166 0.00053
Cl8 0.00021 0.00164 -0.00104
Cl9 -0.01014 0.05274 -0.01538
Cl10 -0.00211 0.00060 0.00034
Cl11 -0.00148 -0.00101 0.00059
Cl12 0.00049 -0.00071 0.00123
Cl13 0.00012 0.00034 0.00021
Cl14 0.00348 0.02245 0.00797
Cl15 0.00113 0.00020 -0.00055
Cl16 -0.00020 0.00045 0.00026
Cl17 -0.00029 0.00032 0.00051
Cl18 -0.00453 -0.00119 -0.00261
Cl19 -0.00274 -0.00127 0.00407
Cl20 0.00105 -0.00026 -0.00121
Cl21 -0.00295 -0.00145 0.00033
Cl22 -0.00301 0.01306 0.01264
Cl23 -0.00013 0.00163 0.00013
Cl24 -0.00032 -0.00061 -0.00114
Cl25 -0.00141 0.00245 -0.00032
Cl26 0.00028 -0.00147 0.00025
Cl27 -0.00093 -0.00270 -0.00006
Cl28 -0.00028 0.00133 0.00149
Cl29 0.00934 0.01144 -0.00146
Cl30 0.01129 0.00689 -0.00505
Cl31 -0.00134 0.00239 -0.00209
Cl32 0.00065 -0.00205 0.00026
Cl33 -0.00048 -0.00216 0.00045
Cl34 -0.00031 0.00016 0.00014
Cl35 -0.00034 0.00177 0.00014
Cl36 0.00439 -0.00085 0.00595
Cl37 -0.00144 0.04862 0.00920
Cl38 -0.00241 -0.00452 0.00270
Cl39 0.00005 -0.00191 -0.00017
Cl40 -0.00070 -0.00028 -0.00071
Cl41 -0.00261 0.00053 0.00053
Cl42 0.00111 -0.00124 -0.00069
Bi1 -0.00039 -0.00106 0.00097
Bi2 0.00139 0.00392 0.00138
Bi3 0.01431 0.00003 0.00973
Bi4 0.00146 -0.01454 -0.03031

Al3 moved by -0.00360 -0.01456 -0.00002
Al1 -0.00013 0.00196 0.00039
Al2 0.00139 -0.00178 -0.00183
Al3 0.04356 0.14646 -0.00649
Al4 0.00082 0.00139 0.00256
Al5 0.00148 0.00032 0.00114
Al6 -0.03312 -0.00902 0.00335
Al7 -0.00007 -0.00218 0.00071
Al8 -0.00192 -0.00396 0.00488
Al9 -0.00370 -0.00106 -0.00124
Al10 -0.00015 -0.00277 0.00054
Cl1 -0.00052 0.00126 -0.00064
Cl2 0.00105 -0.00193 0.00159
Cl3 0.00029 -0.00092 -0.00029
Cl4 -0.00058 0.00036 -0.00123
Cl5 0.00082 -0.00162 -0.00136
Cl6 0.00143 -0.00079 -0.00005
Cl7 -0.00014 0.00198 0.00014
Cl8 0.00047 -0.00229 -0.00015
Cl9 0.01118 -0.04962 0.01360
Cl10 0.00162 0.00050 0.00102
Cl11 0.00021 0.00180 -0.00052
Cl12 0.00036 -0.00103 -0.00292
Cl13 -0.00038 0.00159 -0.00010
Cl14 -0.00218 -0.02494 -0.00948
Cl15 0.00020 -0.00195 -0.00001
Cl16 -0.00018 -0.00011 0.00128
Cl17 -0.00160 0.00100 0.00042
Cl18 0.00566 0.00035 0.00288
Cl19 0.00280 0.00155 -0.00442
Cl20 0.00007 0.00052 -0.00135
Cl21 0.00385 -0.00034 -0.00104
Cl22 0.00161 -0.01081 -0.01055
Cl23 -0.00095 -0.00047 0.00040
Cl24 0.00018 -0.00095 -0.00063
Cl25 -0.00002 0.00058 0.00180
Cl26 -0.00003 0.00027 0.00014
Cl27 0.00296 0.00044 -0.00148
Cl28 -0.00137 0.00080 -0.00102
Cl29 -0.01144 -0.01049 0.00196
Cl30 -0.01029 -0.00878 0.00262
Cl31 -0.00106 0.00004 0.00230
Cl32 0.00054 -0.00051 -0.00034
Cl33 0.00054 0.00098 -0.00091
Cl34 -0.00074 0.00108 0.00067
Cl35 -0.00130 0.00032 0.00025
Cl36 -0.00113 -0.00091 -0.00762
Cl37 0.00133 -0.05193 -0.00546
Cl38 0.00311 0.00379 -0.00295
Cl39 0.00080 0.00163 -0.00036
Cl40 -0.00075 0.00148 0.00231
Cl41 0.00044 0.00194 0.00034
Cl42 0.00025 -0.00002 -0.00006
Bi1 -0.00032 0.00305 -0.00234
Bi2 -0.00258 -0.00353 -0.00036
Bi3 -0.01229 -0.00021 -0.00924
Bi4 -0.00008 0.01749 0.02913

Al3 moved by 0.00005 0.00069 0.01498
Al1 0.00143 -0.00116 0.00820
Al2 0.00023 0.00152 -0.00435
Al3 -0.00011 -0.00014 -0.13965
Al4 -0.00024 -0.00133 0.00568
Al5 0.00102 -0.00093 0.00761
Al6 -0.00925 -0.00197 -0.00555
Al7 0.00055 0.00325 -0.00246
Al8 0.00023 0.00006 0.00208
Al9 0.00044 -0.00114 -0.00188
Al10 -0.00083 0.00068 0.00376
Cl1 -0.00044 0.00075 -0.00241
Cl2 0.00047 -0.00119 0.00013
Cl3 0.00067 -0.00009 -0.00152
Cl4 -0.00102 -0.00011 -0.00188
Cl5 0.00268 0.00852 -0.00042
Cl6 0.00217 -0.00101 0.00040
Cl7 -0.00027 -0.00040 0.00203
Cl8 -0.00015 0.00157 -0.00348
Cl9 0.00496 -0.01224 0.01139
Cl10 0.00004 0.00099 0.00237
Cl11 -0.00024 0.00045 -0.00046
Cl12 0.00033 -0.00092 -0.00184
Cl13 0.00017 0.00140 -0.00278
Cl14 0.00249 0.02697 0.03720
Cl15 -0.00021 -0.00079 -0.00114
Cl16 0.00021 -0.00025 -0.00198
Cl17 -0.00059 0.00066 0.00098
Cl18 0.00074 0.00069 0.00299
Cl19 0.00039 0.00133 -0.00030
Cl20 0.00032 -0.00023 -0.00424
Cl21 -0.00742 -0.00409 0.00130
Cl22 -0.01895 0.01081 0.04301
Cl23 -0.00056 0.00190 -0.00096
Cl24 -0.00061 -0.00109 -0.00284
Cl25 -0.00070 0.00145 0.00138
Cl26 -0.00001 -0.00125 0.00232
Cl27 0.00410 0.00022 -0.00135
Cl28 -0.00328 0.00128 -0.00250
Cl29 -0.00317 -0.00093 0.00825
Cl30 -0.00355 0.00056 0.01359
Cl31 -0.00186 0.00203 -0.00177
Cl32 0.00059 -0.00107 -0.00162
Cl33 0.00050 -0.00173 -0.00045
Cl34 -0.00074 0.00012 -0.00039
Cl35 -0.00101 0.00121 -0.00101
Cl36 -0.00039 -0.00146 -0.00546
Cl37 0.00065 -0.00491 0.01256
Cl38 0.00109 0.00059 0.00023
Cl39 0.00009 -0.00036 0.00024
Cl40 0.00001 0.00072 0.00214
Cl41 -0.00230 -0.00029 0.00095
Cl42 0.00119 -0.00120 -0.00050
Bi1 0.00008 0.00158 0.00166
Bi2 -0.00512 -0.00176 0.00144
Bi3 0.03591 0.00265 -0.00036
Bi4 -0.00073 -0.02995 0.02166

Al3 moved by -0.00005 -0.00069 -0.01498
Al1 -0.00082 0.00119 -0.00612
Al2 -0.00065 -0.00141 0.00298
Al3 0.00014 -0.00003 0.13951
Al4 0.00005 0.00207 -0.00507
Al5 -0.00339 0.00033 -0.00650
Al6 0.00876 0.00191 0.00555
Al7 -0.00030 -0.00353 0.00193
Al8 -0.00019 0.00054 -0.00095
Al9 0.00068 0.00103 0.00149
Al10 0.00134 -0.00143 -0.00223
Cl1 -0.00027 0.00032 0.00215
Cl2 0.00051 -0.00182 0.00032
Cl3 0.00033 -0.00123 0.00095
Cl4 -0.00028 0.00045 0.00157
Cl5 -0.00312 -0.00829 0.00087
Cl6 0.00032 -0.00127 -0.00171
Cl7 -0.00003 0.00073 -0.00136
Cl8 0.00084 -0.00224 0.00229
Cl9 -0.00389 0.01024 -0.01134
Cl10 -0.00051 0.00012 -0.00100
Cl11 -0.00103 0.00035 0.00052
Cl12 0.00052 -0.00082 0.00013
Cl13 -0.00043 0.00052 0.00289
Cl14 -0.00117 -0.02758 -0.03402
Cl15 0.00154 -0.00096 0.00058
Cl16 -0.00057 0.00059 0.00352
Cl17 -0.00131 0.00065 -0.00004
Cl18 0.00043 -0.00153 -0.00268
Cl19 -0.00030 -0.00105 -0.00010
Cl20 0.00081 0.00050 0.00168
Cl21 0.00841 0.00233 -0.00203
Cl22 0.01754 -0.01045 -0.04563
Cl23 -0.00052 -0.00076 0.00149
Cl24 0.00048 -0.00047 0.00108
Cl25 -0.00074 0.00157 0.00011
Cl26 0.00026 0.00006 -0.00194
Cl27 -0.00207 -0.00248 -0.00019
Cl28 0.00162 0.00086 0.00297
Cl29 0.00065 0.00193 -0.00769
Cl30 0.00490 -0.00255 -0.01609
Cl31 -0.00055 0.00039 0.00199
Cl32 0.00060 -0.00149 0.00154
Cl33 -0.00044 0.00056 -0.00002
Cl34 -0.00030 0.00112 0.00119
Cl35 -0.00063 0.00088 0.00141
Cl36 0.00368 -0.00031 0.00385
Cl37 -0.00114 0.00634 -0.01026
Cl38 -0.00038 -0.00130 -0.00051
Cl39 0.00076 0.00008 -0.00076
Cl40 -0.00146 0.00049 -0.00052
Cl41 0.00012 0.00278 -0.00009
Cl42 0.00017 -0.00004 -0.00026
Bi1 -0.00080 0.00042 -0.00305
Bi2 0.00392 0.00216 -0.00045
Bi3 -0.03420 -0.00293 0.00088
Bi4 0.00209 0.03251 -0.02284

Al4 moved by 0.01500 -0.00003 -0.00002
Al1 0.00494 0.03385 -0.00587
Al2 -0.00019 0.00040 0.00048
Al3 -0.00136 -0.00091 -0.00006
Al4 -0.15246 -0.00440 -0.00670
Al5 -0.00122 -0.00031 0.00044
Al6 -0.00033 0.00066 0.00411
Al7 0.00093 -0.00005 -0.00158
Al8 0.00158 0.01000 0.03463
Al9 0.00098 -0.00029 0.00038
Al10 0.00576 0.00246 0.00035
Cl1 -0.00072 -0.00017 0.00044
Cl2 0.00024 -0.00093 0.00005
Cl3 0.04829 -0.01627 0.00322
Cl4 0.05732 -0.00499 -0.01432
Cl5 0.00074 -0.00054 0.00030
Cl6 0.00205 -0.00121 -0.00175
Cl7 -0.00030 -0.00002 0.00030
Cl8 -0.00013 -0.00484 0.00363
Cl9 0.00130 -0.00050 -0.00055
Cl10 -0.00095 0.00046 -0.00023
Cl11 -0.00632 -0.00231 -0.00254
Cl12 0.01692 -0.00186 -0.00457
Cl13 0.01010 -0.00230 -0.00193
Cl14 0.00085 -0.00128 -0.00088
Cl15 -0.00097 -0.00027 -0.00016
Cl16 -0.00232 -0.00377 -0.00251
Cl17 -0.00128 0.00065 0.00036
Cl18 0.00038 -0.00043 -0.00028
Cl19 0.00028 0.00125 -0.00578
Cl20 0.00011 -0.00032 -0.00109
Cl21 0.00027 -0.00082 -0.00016
Cl22 0.00004 0.00119 0.00146
Cl23 0.01491 -0.00130 0.00122
Cl24 -0.00614 -0.00437 -0.00206
Cl25 -0.00085 0.00193 -0.00017
Cl26 0.00004 -0.00055 -0.00014
Cl27 0.00115 -0.00222 -0.00084
Cl28 -0.00075 0.00120 0.00046
Cl29 -0.00061 0.00118 -0.00045
Cl30 0.00096 -0.00089 -0.00063
Cl31 -0.00059 0.00105 0.00041
Cl32 0.01037 -0.00291 0.00000
Cl33 -0.00161 -0.00439 -0.00201
Cl34 -0.00185 0.00047 0.00140
Cl35 -0.00149 0.00071 0.00033
Cl36 0.00207 -0.00097 -0.00101
Cl37 -0.00008 0.00052 0.00118
Cl38 0.00123 -0.00064 -0.00027
Cl39 0.00008 -0.00028 -0.00039
Cl40 -0.00041 0.00036 0.00055
Cl41 -0.00141 -0.00043 0.00086
Cl42 -0.00065 -0.00102 -0.00063
Bi1 0.00558 0.00174 0.00183
Bi2 -0.00531 0.00160 0.00327
Bi3 0.00073 0.00453 -0.00193
Bi4 0.00009 0.00255 -0.00020

Al4 moved by -0.01500 0.00003 0.00002
Al1 -0.00428 -0.03416 0.00802
Al2 -0.00020 -0.00030 -0.00183
Al3 0.00105 0.00038 0.00016
Al4 0.15206 0.00549 0.00696
Al5 -0.00116 -0.00028 0.00066
Al6 -0.00009 -0.00060 -0.00412
Al7 -0.00068 -0.00022 0.00106
Al8 -0.00158 -0.00930 -0.03320
Al9 0.00014 0.00019 -0.00076
Al10 -0.00525 -0.00318 0.00119
Cl1 0.00001 0.00122 -0.00071
Cl2 0.00073 -0.00208 0.00040
Cl3 -0.05306 0.01500 -0.00392
Cl4 -0.05265 0.00521 0.01419
Cl5 -0.00117 0.00072 0.00014
Cl6 0.00041 -0.00107 0.00044
Cl7 0.00000 0.00035 0.00037
Cl8 0.00080 0.00423 -0.00486
Cl9 -0.00024 -0.00139 0.00042
Cl10 0.00046 0.00063 0.00158
Cl11 0.00505 0.00310 0.00260
Cl12 -0.01601 -0.00003 0.00231
Cl13 -0.01043 0.00440 0.00251
Cl14 0.00049 -0.00108 -0.00076
Cl15 0.00230 -0.00147 -0.00040
Cl16 0.00195 0.00416 0.00407
Cl17 -0.00062 0.00066 0.00058
Cl18 0.00081 -0.00043 0.00055
Cl19 -0.00018 -0.00097 0.00535
Cl20 0.00102 0.00058 -0.00147
Cl21 0.00066 -0.00095 -0.00055
Cl22 -0.00143 0.00099 0.00079
Cl23 -0.01602 0.00295 -0.00081
Cl24 0.00601 0.00282 0.00030
Cl25 -0.00059 0.00109 0.00166
Cl26 0.00020 -0.00063 0.00053
Cl27 0.00087 -0.00001 -0.00071
Cl28 -0.00090 0.00093 0.00002
Cl29 -0.00134 -0.00019 0.00096
Cl30 -0.00014 -0.00107 -0.00175
Cl31 -0.00183 0.00137 -0.00016
Cl32 -0.00916 -0.00020 0.00000
Cl33 0.00167 0.00318 0.00152
Cl34 0.00080 0.00076 -0.00062
Cl35 -0.00016 0.00139 0.00007
Cl36 0.00122 -0.00079 -0.00060
Cl37 -0.00039 0.00075 0.00117
Cl38 -0.00052 -0.00010 0.00001
Cl39 0.00077 -0.00001 -0.00013
Cl40 -0.00107 0.00084 0.00103
Cl41 -0.00077 0.00293 -0.00001
Cl42 0.00202 -0.00024 -0.00014
Bi1 -0.00630 0.00023 -0.00322
Bi2 0.00417 -0.00128 -0.00214
Bi3 0.00125 -0.00482 0.00238
Bi4 0.00127 0.00029 -0.00114

Al4 moved by 0.00360 0.01456 0.00002
Al1 0.03391 0.00830 0.00076
Al2 -0.00296 -0.00044 -0.00123
Al3 -0.00101 -0.00130 -0.00158
Al4 -0.04124 -0.14270 -0.00014
Al5 -0.00234 0.00241 0.00134
Al6 0.00050 -0.00143 0.00044
Al7 0.00057 0.00153 -0.00036
Al8 0.00897 -0.00112 0.00881
Al9 0.00041 -0.00120 0.00032
Al10 0.00223 0.00123 -0.00024
Cl1 -0.00039 0.00014 -0.00007
Cl2 0.00048 -0.00114 -0.00033
Cl3 0.00849 0.01059 -0.00123
Cl4 0.01084 0.00790 -0.00177
Cl5 -0.00234 -0.00123 0.00117
Cl6 0.00270 -0.00107 -0.00049
Cl7 0.00020 -0.00005 0.00072
Cl8 -0.00289 -0.00240 0.00409
Cl9 0.00076 0.00019 -0.00032
Cl10 -0.00042 0.00084 0.00075
Cl11 -0.00192 0.00058 -0.00025
Cl12 0.00069 0.00941 0.01141
Cl13 -0.00105 0.02173 0.00887
Cl14 0.00082 -0.00179 -0.00063
Cl15 0.00041 -0.00215 0.00010
Cl16 -0.00476 -0.00152 -0.00292
Cl17 -0.00051 0.00155 0.00032
Cl18 0.00035 -0.00023 -0.00012
Cl19 -0.00093 0.00245 -0.00124
Cl20 0.00033 -0.00158 -0.00113
Cl21 -0.00037 -0.00193 -0.00003
Cl22 -0.00083 0.00134 0.00274
Cl23 -0.01046 0.04563 -0.01059
Cl24 -0.00166 -0.00088 -0.00146
Cl25 -0.00070 0.00188 -0.00016
Cl26 0.00027 -0.00105 0.00059
Cl27 0.00083 -0.00090 -0.00025
Cl28 -0.00109 0.00066 -0.00021
Cl29 -0.00089 0.00085 0.00023
Cl30 0.00081 -0.00069 -0.00003
Cl31 -0.00451 -0.00379 0.00250
Cl32 0.00404 0.05379 0.00853
Cl33 -0.00235 -0.00130 -0.00027
Cl34 -0.00005 0.00028 0.00053
Cl35 0.00015 -0.00075 0.00059
Cl36 0.00092 -0.00168 -0.00181
Cl37 -0.00014 -0.00007 0.00172
Cl38 -0.00040 0.00042 -0.00114
Cl39 0.00059 0.00036 -0.00024
Cl40 0.00194 0.00321 0.00801
Cl41 -0.00173 -0.00084 0.00095
Cl42 0.00046 -0.00108 -0.00071
Bi1 0.00314 0.00301 0.00051
Bi2 -0.00367 -0.01512 -0.02952
Bi3 0.00344 0.00574 -0.00476
Bi4 0.00240 0.00543 -0.00082

Al4 moved by -0.00360 -0.01456 -0.00002
Al1 -0.03364 -0.00827 0.00133
Al2 0.00253 0.00054 -0.00013
Al3 0.00071 0.00078 0.00168
Al4 0.04200 0.14368 0.00068
Al5 -0.00002 -0.00302 -0.00022
Al6 -0.00091 0.00149 -0.00050
Al7 -0.00033 -0.00180 -0.00018
Al8 -0.00899 0.00166 -0.00777
Al9 0.00071 0.00110 -0.00069
Al10 -0.00173 -0.00199 0.00177
Cl1 -0.00031 0.00094 -0.00020
Cl2 0.00050 -0.00189 0.00077
Cl3 -0.00732 -0.01188 0.00067
Cl4 -0.01235 -0.00766 0.00148
Cl5 0.00190 0.00141 -0.00073
Cl6 -0.00020 -0.00120 -0.00084
Cl7 -0.00049 0.00037 -0.00004
Cl8 0.00361 0.00174 -0.00530
Cl9 0.00029 -0.00207 0.00019
Cl10 -0.00007 0.00025 0.00061
Cl11 0.00066 0.00023 0.00032
Cl12 0.00016 -0.01131 -0.01319
Cl13 0.00081 -0.01962 -0.00865
Cl14 0.00052 -0.00058 -0.00101
Cl15 0.00091 0.00040 -0.00066
Cl16 0.00443 0.00185 0.00448
Cl17 -0.00138 -0.00024 0.00061
Cl18 0.00083 -0.00062 0.00040
Cl19 0.00101 -0.00219 0.00087
Cl20 0.00080 0.00185 -0.00143
Cl21 0.00131 0.00016 -0.00068
Cl22 -0.00055 0.00084 -0.00050
Cl23 0.00914 -0.04954 0.01244
Cl24 0.00152 -0.00070 -0.00031
Cl25 -0.00073 0.00114 0.00164
Cl26 -0.00002 -0.00014 -0.00021
Cl27 0.00118 -0.00135 -0.00130
Cl28 -0.00056 0.00148 0.00068
Cl29 -0.00107 0.00013 0.00028
Cl30 0.00001 -0.00127 -0.00235
Cl31 0.00211 0.00620 -0.00226
Cl32 -0.00318 -0.05131 -0.00983
Cl33 0.00240 0.00016 -0.00019
Cl34 -0.00099 0.00096 0.00027
Cl35 -0.00179 0.00283 -0.00019
Cl36 0.00235 -0.00007 0.00020
Cl37 -0.00033 0.00133 0.00063
Cl38 0.00111 -0.00116 0.00091
Cl39 0.00027 -0.00064 -0.00028
Cl40 -0.00338 -0.00198 -0.00635
Cl41 -0.00045 0.00333 -0.00009
Cl42 0.00091 -0.00017 -0.00005
Bi1 -0.00386 -0.00099 -0.00188
Bi2 0.00244 0.01539 0.03038
Bi3 -0.00148 -0.00601 0.00523
Bi4 -0.00102 -0.00259 -0.00055

Al4 moved by 0.00005 0.00069 0.01498
Al1 -0.00643 0.00019 -0.00555
Al2 0.00242 -0.00009 0.00534
Al3 -0.00047 -0.00259 0.00545
Al4 -0.00824 -0.00507 -0.15243
Al5 -0.00060 0.00147 -0.00320
Al6 0.00154 -0.00292 0.00782
Al7 -0.00150 0.00026 0.00238
Al8 0.03428 0.00087 0.00107
Al9 0.00112 0.00019 0.00245
Al10 0.00266 0.00017 -0.00079
Cl1 -0.00066 -0.00009 0.00184
Cl2 0.00051 -0.00176 0.00009
Cl3 0.00310 -0.00214 0.00979
Cl4 -0.00425 0.00239 0.01529
Cl5 0.00198 0.00325 -0.00060
Cl6 -0.00142 -0.00163 -0.00300
Cl7 -0.00041 0.00005 -0.00204
Cl8 0.00076 0.00034 0.00024
Cl9 0.00065 0.00101 -0.00154
Cl10 -0.00102 0.00043 -0.00161
Cl11 -0.00114 0.00055 0.00102
Cl12 -0.01462 0.01264 0.05825
Cl13 -0.00624 0.02687 0.03677
Cl14 0.00084 -0.00060 -0.00405
Cl15 0.00038 -0.00136 0.00030
Cl16 -0.00060 0.00083 0.00364
Cl17 -0.00185 0.00050 -0.00020
Cl18 0.00044 -0.00060 -0.00224
Cl19 -0.00253 0.00281 -0.00260
Cl20 0.00020 -0.00082 0.00048
Cl21 0.00075 -0.00101 -0.00061
Cl22 -0.00075 0.00116 0.00021
Cl23 0.00324 -0.00701 0.01072
Cl24 -0.00008 -0.00038 0.00050
Cl25 -0.00084 0.00178 0.00039
Cl26 0.00005 -0.00025 -0.00203
Cl27 0.00339 0.00761 -0.00198
Cl28 0.00014 0.00105 0.00112
Cl29 -0.00085 0.00133 -0.00094
Cl30 0.00011 -0.00104 -0.00260
Cl31 -0.00043 0.00224 0.00066
Cl32 0.00109 -0.00577 0.01245
Cl33 -0.00478 -0.00322 0.00056
Cl34 0.00031 0.00075 0.00048
Cl35 -0.00129 0.00080 0.00081
Cl36 0.00225 -0.00080 0.00062
Cl37 -0.00014 0.00097 -0.00042
Cl38 -0.00274 0.00066 -0.00566
Cl39 0.00008 -0.00023 -0.00117
Cl40 -0.00271 0.00012 -0.00246
Cl41 -0.00012 -0.00004 0.00001
Cl42 0.00016 -0.00087 -0.00115
Bi1 0.00048 0.00005 -0.00263
Bi2 0.00576 -0.03197 0.01944
Bi3 0.00130 0.00048 0.00115
Bi4 -0.00331 -0.00159 0.00016

Al4 moved by -0.00005 -0.00069 -0.01498
Al1 0.00715 -0.00005 0.00761
Al2 -0.00283 0.00019 -0.00670
Al3 0.00016 0.00204 -0.00536
Al4 0.00728 0.00541 0.15280
Al5 -0.00176 -0.00207 0.00433
Al6 -0.00193 0.00296 -0.00785
Al7 0.00173 -0.00053 -0.00294
Al8 -0.03390 -0.00026 -0.00003
Al9 0.00001 -0.00030 -0.00281
Al10 -0.00215 -0.00093 0.00230
Cl1 -0.00005 0.00117 -0.00210
Cl2 0.00046 -0.00126 0.00035
Cl3 -0.00158 0.00081 -0.01032
Cl4 0.00238 -0.00202 -0.01556
Cl5 -0.00243 -0.00309 0.00105
Cl6 0.00392 -0.00064 0.00168
Cl7 0.00011 0.00027 0.00272
Cl8 -0.00009 -0.00100 -0.00139
Cl9 0.00040 -0.00288 0.00140
Cl10 0.00053 0.00066 0.00296
Cl11 -0.00014 0.00025 -0.00095
Cl12 0.01559 -0.01272 -0.05436
Cl13 0.00639 -0.02649 -0.04179
Cl14 0.00050 -0.00176 0.00242
Cl15 0.00095 -0.00039 -0.00086
Cl16 0.00024 -0.00050 -0.00213
Cl17 -0.00005 0.00082 0.00114
Cl18 0.00074 -0.00025 0.00251
Cl19 0.00259 -0.00252 0.00223
Cl20 0.00092 0.00108 -0.00303
Cl21 0.00018 -0.00077 -0.00010
Cl22 -0.00064 0.00103 0.00205
Cl23 -0.00433 0.00844 -0.01035
Cl24 -0.00007 -0.00121 -0.00228
Cl25 -0.00060 0.00125 0.00108
Cl26 0.00020 -0.00094 0.00242
Cl27 -0.00139 -0.00993 0.00044
Cl28 -0.00180 0.00108 -0.00066
Cl29 -0.00111 -0.00034 0.00146
Cl30 0.00071 -0.00092 0.00024
Cl31 -0.00199 0.00015 -0.00040
Cl32 0.00011 0.00288 -0.01246
Cl33 0.00479 0.00204 -0.00102
Cl34 -0.00133 0.00049 0.00033
Cl35 -0.00035 0.00130 -0.00042
Cl36 0.00103 -0.00096 -0.00226
Cl37 -0.00033 0.00030 0.00277
Cl38 0.00344 -0.00139 0.00539
Cl39 0.00078 -0.00005 0.00065
Cl40 0.00125 0.00109 0.00405
Cl41 -0.00206 0.00251 0.00085
Cl42 0.00121 -0.00038 0.00040
Bi1 -0.00120 0.00195 0.00130
Bi2 -0.00700 0.03267 -0.01858
Bi3 0.00068 -0.00071 -0.00074
Bi4 0.00470 0.00443 -0.00148

Al5 moved by 0.01500 -0.00003 -0.00002
Al1 0.00440 -0.00054 0.00189
Al2 0.00022 0.00061 -0.00174
Al3 0.00006 -0.00304 0.00237
Al4 -0.00012 -0.00083 0.00094
Al5 -0.15710 -0.00116 0.00164
Al6 -0.00102 -0.00031 -0.00030
Al7 0.00003 0.00060 0.00107
Al8 -0.00011 0.00207 0.00088
Al9 0.00028 0.00106 -0.00398
Al10 -0.00364 0.00043 -0.00003
Cl1 0.00736 0.00129 0.00014
Cl2 0.00246 -0.00846 0.00472
Cl3 -0.00046 -0.00071 -0.00039
Cl4 -0.00050 0.00023 -0.00048
Cl5 -0.00262 -0.00298 -0.00005
Cl6 0.00010 -0.00119 0.00015
Cl7 -0.00020 0.00007 0.00009
Cl8 -0.00010 -0.00002 -0.00115
Cl9 0.00076 -0.00059 -0.00037
Cl10 0.00019 0.00040 0.00119
Cl11 -0.00015 -0.00004 -0.00002
Cl12 0.00030 -0.00083 -0.00098
Cl13 -0.00024 0.00071 0.00022
Cl14 0.00071 0.00082 -0.00197
Cl15 0.01347 -0.00412 -0.00014
Cl16 -0.00388 0.00066 0.00010
Cl17 -0.00139 0.00045 0.00089
Cl18 0.00140 -0.00044 0.00081
Cl19 0.00014 0.00011 -0.00036
Cl20 0.00795 -0.00025 -0.00384
Cl21 0.00044 -0.00094 -0.00034
Cl22 -0.00116 0.00146 0.00018
Cl23 -0.00110 0.00135 -0.00029
Cl24 -0.00209 -0.00196 -0.00264
Cl25 -0.00041 0.00150 0.00329
Cl26 0.00009 -0.00081 0.00026
Cl27 -0.00329 -0.00093 0.00010
Cl28 0.01288 0.00026 -0.00336
Cl29 -0.00028 0.00113 -0.00005
Cl30 -0.00040 -0.00083 -0.00165
Cl31 -0.00223 0.00153 -0.00028
Cl32 0.00009 -0.00102 0.00008
Cl33 0.00085 -0.00173 -0.00033
Cl34 0.00068 -0.00002 -0.00036
Cl35 0.05805 -0.01690 0.00895
Cl36 0.05238 -0.00368 -0.02017
Cl37 0.00087 0.00082 -0.00724
Cl38 0.00044 -0.00079 0.00018
Cl39 0.00044 -0.00070 0.00043
Cl40 -0.00133 0.00058 0.00097
Cl41 -0.00152 0.00119 0.00030
Cl42 0.00134 -0.00090 -0.00049
Bi1 0.00487 0.03277 -0.01447
Bi2 0.00557 -0.00033 -0.00070
Bi3 0.00229 -0.00039 0.00120
Bi4 0.00424 0.00538 0.03516

Al5 moved by -0.01500 0.00003 0.00002
Al1 -0.00378 0.00059 0.00020
Al2 -0.00064 -0.00050 0.00036
Al3 -0.00036 0.00253 -0.00229
Al4 -0.00006 0.00156 -0.00034
Al5 0.15449 0.00032 0.00002
Al6 0.00062 0.00035 0.00025
Al7 0.00019 -0.00086 -0.00161
Al8 0.00018 -0.00147 0.00021
Al9 0.00084 -0.00116 0.00360
Al10 0.00414 -0.00108 0.00143
Cl1 -0.00805 0.00031 -0.00051
Cl2 -0.00146 0.00541 -0.00426
Cl3 0.00147 -0.00060 -0.00018
Cl4 -0.00081 0.00011 0.00017
Cl5 0.00218 0.00318 0.00049
Cl6 0.00239 -0.00108 -0.00146
Cl7 -0.00010 0.00025 0.00058
Cl8 0.00077 -0.00065 -0.00004
Cl9 0.00029 -0.00130 0.00024
Cl10 -0.00067 0.00068 0.00017
Cl11 -0.00114 0.00082 0.00010
Cl12 0.00054 -0.00091 -0.00073
Cl13 -0.00002 0.00123 -0.00011
Cl14 0.00063 -0.00320 0.00034
Cl15 -0.01206 0.00188 -0.00034
Cl16 0.00353 -0.00032 0.00144
Cl17 -0.00051 0.00086 0.00004
Cl18 -0.00022 -0.00041 -0.00054
Cl19 -0.00006 0.00017 -0.00001
Cl20 -0.00678 0.00038 0.00076
Cl21 0.00050 -0.00083 -0.00037
Cl22 -0.00022 0.00072 0.00208
Cl23 0.00001 -0.00022 0.00082
Cl24 0.00196 0.00039 0.00086
Cl25 -0.00102 0.00152 -0.00179
Cl26 0.00016 -0.00038 0.00013
Cl27 0.00528 -0.00134 -0.00165
Cl28 -0.01463 0.00198 0.00429
Cl29 -0.00168 -0.00014 0.00057
Cl30 0.00122 -0.00113 -0.00072
Cl31 -0.00017 0.00088 0.00052
Cl32 0.00110 -0.00152 -0.00015
Cl33 -0.00082 0.00056 -0.00012
Cl34 -0.00169 0.00126 0.00117
Cl35 -0.05332 0.01864 -0.00862
Cl36 -0.05527 0.00227 0.01855
Cl37 -0.00135 0.00044 0.00965
Cl38 0.00026 0.00006 -0.00043
Cl39 0.00041 0.00041 -0.00095
Cl40 -0.00012 0.00063 0.00065
Cl41 -0.00066 0.00130 0.00056
Cl42 0.00003 -0.00037 -0.00024
Bi1 -0.00561 -0.03054 0.01299
Bi2 -0.00677 0.00071 0.00168
Bi3 -0.00033 0.00014 -0.00073
Bi4 -0.00283 -0.00255 -0.03677

Al5 moved by 0.00360 0.01456 0.00002
Al1 0.00211 0.00138 0.00439
Al2 0.00024 0.00141 -0.00033
Al3 0.00017 -0.00163 0.00004
Al4 -0.00012 0.00280 0.00204
Al5 -0.03967 -0.13488 0.00934
Al6 -0.00046 0.00052 -0.00133
Al7 0.00054 -0.00135 -0.00255
Al8 0.00417 0.00388 0.00023
Al9 0.00102 0.00226 -0.00361
Al10 0.00046 -0.01458 -0.03010
Cl1 0.00284 0.05290 0.00706
Cl2 -0.00012 -0.00388 0.00277
Cl3 0.00079 -0.00250 -0.00032
Cl4 -0.00203 -0.00056 -0.00151
Cl5 -0.00167 -0.00015 0.00002
Cl6 0.00121 -0.00132 -0.00124
Cl7 -0.00022 -0.00014 0.00103
Cl8 0.00012 -0.00015 -0.00189
Cl9 0.00051 -0.00105 0.00006
Cl10 -0.00010 0.00029 0.00159
Cl11 -0.00303 -0.00333 0.00409
Cl12 0.00010 -0.00134 -0.00127
Cl13 0.00017 -0.00113 0.00008
Cl14 0.00068 0.00061 -0.00064
Cl15 -0.01344 0.04325 -0.00225
Cl16 -0.00799 -0.00137 -0.00248
Cl17 -0.00151 -0.00033 0.00092
Cl18 0.00095 -0.00045 0.00115
Cl19 -0.00030 -0.00072 0.00000
Cl20 0.00244 0.02156 0.00924
Cl21 0.00066 0.00005 -0.00031
Cl22 -0.00080 0.00129 0.00088
Cl23 -0.00004 -0.00071 0.00007
Cl24 -0.00332 -0.00149 -0.00236
Cl25 -0.00046 0.00060 0.00372
Cl26 0.00005 -0.00059 0.00002
Cl27 -0.00221 -0.00141 -0.00017
Cl28 -0.00175 0.01224 0.00484
Cl29 -0.00075 0.00081 0.00033
Cl30 0.00019 -0.00085 -0.00123
Cl31 -0.00149 0.00223 -0.00071
Cl32 0.00042 -0.00134 -0.00025
Cl33 -0.00274 -0.00061 0.00213
Cl34 0.00128 0.00239 0.00431
Cl35 0.00829 0.01091 0.00015
Cl36 0.01156 0.00711 -0.00445
Cl37 -0.00026 0.00127 -0.00080
Cl38 0.00001 -0.00128 0.00091
Cl39 0.00011 -0.00100 0.00025
Cl40 -0.00053 0.00045 0.00081
Cl41 -0.00049 0.00203 0.00069
Cl42 0.00035 0.00081 -0.00127
Bi1 0.03443 0.00953 -0.00952
Bi2 0.00022 0.00202 -0.00104
Bi3 0.00097 -0.00178 0.00136
Bi4 0.00846 -0.00267 0.00711

Al5 moved by -0.00360 -0.01456 -0.00002
Al1 -0.00149 -0.00137 -0.00228
Al2 -0.00066 -0.00130 -0.00103
Al3 -0.00048 0.00108 0.00006
Al4 -0.00009 -0.00205 -0.00145
Al5 0.03703 0.13435 -0.00847
Al6 0.00005 -0.00049 0.00129
Al7 -0.00031 0.00110 0.00203
Al8 -0.00413 -0.00328 0.00090
Al9 0.00011 -0.00235 0.00324
Al10 0.00006 0.01398 0.03188
Cl1 -0.00352 -0.05687 -0.00605
Cl2 0.00109 0.00089 -0.00234
Cl3 0.00021 0.00119 -0.00025
Cl4 0.00075 0.00090 0.00119
Cl5 0.00123 0.00031 0.00043
Cl6 0.00127 -0.00096 -0.00008
Cl7 -0.00008 0.00047 -0.00036
Cl8 0.00055 -0.00051 0.00070
Cl9 0.00055 -0.00083 -0.00019
Cl10 -0.00039 0.00080 -0.00024
Cl11 0.00176 0.00414 -0.00404
Cl12 0.00076 -0.00040 -0.00044
Cl13 -0.00042 0.00304 0.00004
Cl14 0.00066 -0.00296 -0.00099
Cl15 0.01476 -0.04018 0.00064
Cl16 0.00757 0.00171 0.00401
Cl17 -0.00039 0.00164 0.00001
Cl18 0.00023 -0.00040 -0.00087
Cl19 0.00039 0.00100 -0.00038
Cl20 -0.00134 -0.02149 -0.01211
Cl21 0.00028 -0.00182 -0.00040
Cl22 -0.00059 0.00089 0.00137
Cl23 -0.00104 0.00186 0.00046
Cl24 0.00316 -0.00006 0.00060
Cl25 -0.00097 0.00242 -0.00222
Cl26 0.00020 -0.00061 0.00036
Cl27 0.00419 -0.00088 -0.00137
Cl28 0.00005 -0.00999 -0.00413
Cl29 -0.00121 0.00018 0.00018
Cl30 0.00063 -0.00110 -0.00114
Cl31 -0.00091 0.00020 0.00096
Cl32 0.00077 -0.00123 0.00018
Cl33 0.00282 -0.00057 -0.00263
Cl34 -0.00233 -0.00116 -0.00355
Cl35 -0.01027 -0.00882 0.00022
Cl36 -0.00794 -0.00880 0.00278
Cl37 -0.00020 0.00001 0.00312
Cl38 0.00069 0.00056 -0.00118
Cl39 0.00074 0.00071 -0.00077
Cl40 -0.00093 0.00076 0.00081
Cl41 -0.00170 0.00045 0.00017
Cl42 0.00102 -0.00207 0.00051
Bi1 -0.03486 -0.00752 0.00806
Bi2 -0.00141 -0.00158 0.00202
Bi3 0.00101 0.00152 -0.00091
Bi4 -0.00699 0.00553 -0.00837

Al5 moved by 0.00005 0.00069 0.01498
Al1 -0.00051 -0.00076 -0.00118
Al2 -0.00064 0.00079 0.00370
Al3 0.00070 -0.00112 0.00712
Al4 -0.00021 0.00133 -0.00344
Al5 -0.00094 0.00263 -0.14696
Al6 -0.00015 -0.00131 0.00388
Al7 0.00391 -0.00106 0.00750
Al8 -0.00121 -0.00325 0.00105
Al9 0.00095 -0.00068 0.00105
Al10 -0.00031 -0.03286 0.01466
Cl1 -0.00055 -0.00198 0.01470
Cl2 0.00051 -0.00183 0.00084
Cl3 0.00035 -0.00067 0.00024
Cl4 0.00026 0.00086 0.00136
Cl5 -0.00257 -0.00158 0.00045
Cl6 0.00164 -0.00159 -0.00173
Cl7 -0.00044 0.00068 -0.00212
Cl8 0.00049 -0.00051 -0.00018
Cl9 0.00070 -0.00062 -0.00114
Cl10 -0.00057 0.00036 -0.00085
Cl11 -0.00028 0.00157 0.00028
Cl12 0.00118 -0.00049 -0.00022
Cl13 0.00007 -0.00005 0.00219
Cl14 0.00043 0.00037 -0.00388
Cl15 0.00276 -0.00608 0.00992
Cl16 0.00090 0.00082 0.00256
Cl17 -0.00085 0.00070 -0.00011
Cl18 0.00049 -0.00044 -0.00097
Cl19 0.00026 0.00013 -0.00128
Cl20 0.00018 0.02500 0.05264
Cl21 -0.00148 -0.00106 -0.00131
Cl22 -0.00068 0.00061 -0.00143
Cl23 -0.00034 0.00054 0.00094
Cl24 0.00032 -0.00005 0.00097
Cl25 -0.00053 0.00327 0.00103
Cl26 -0.00019 -0.00065 -0.00287
Cl27 -0.00748 -0.00362 0.00045
Cl28 -0.01989 0.01127 0.03626
Cl29 -0.00077 0.00112 -0.00061
Cl30 -0.00008 -0.00124 -0.00307
Cl31 -0.00123 0.00114 0.00116
Cl32 0.00076 -0.00181 0.00191
Cl33 0.00323 0.00429 -0.00149
Cl34 -0.00429 0.00273 -0.00247
Cl35 -0.00190 -0.00017 0.01007
Cl36 0.00025 -0.00012 0.01321
Cl37 -0.00105 0.00185 -0.00103
Cl38 0.00051 0.00024 -0.00187
Cl39 0.00061 -0.00069 -0.00056
Cl40 -0.00085 0.00051 0.00013
Cl41 -0.00166 0.00118 -0.00040
Cl42 -0.00150 0.00113 -0.00615
Bi1 -0.00777 -0.00253 -0.00561
Bi2 0.00026 0.00373 -0.00240
Bi3 0.00237 0.00125 0.00121
Bi4 0.03682 -0.00131 0.00384

Al5 moved by -0.00005 -0.00069 -0.01498
Al1 0.00113 0.00078 0.00323
Al2 0.00022 -0.00069 -0.00506
Al3 -0.00101 0.00059 -0.00702
Al4 0.00002 -0.00059 0.00402
Al5 -0.00108 -0.00303 0.14729
Al6 -0.00025 0.00136 -0.00392
Al7 -0.00366 0.00078 -0.00803
Al8 0.00127 0.00384 0.00003
Al9 0.00018 0.00058 -0.00138
Al10 0.00080 0.03175 -0.01305
Cl1 -0.00015 0.00333 -0.01502
Cl2 0.00047 -0.00115 -0.00044
Cl3 0.00066 -0.00064 -0.00081
Cl4 -0.00156 -0.00052 -0.00166
Cl5 0.00214 0.00177 -0.00001
Cl6 0.00083 -0.00067 0.00041
Cl7 0.00014 -0.00035 0.00279
Cl8 0.00019 -0.00016 -0.00100
Cl9 0.00036 -0.00126 0.00101
Cl10 0.00008 0.00072 0.00220
Cl11 -0.00100 -0.00078 -0.00020
Cl12 -0.00033 -0.00124 -0.00148
Cl13 -0.00033 0.00198 -0.00208
Cl14 0.00091 -0.00274 0.00225
Cl15 -0.00139 0.00400 -0.01036
Cl16 -0.00124 -0.00048 -0.00100
Cl17 -0.00105 0.00062 0.00104
Cl18 0.00069 -0.00042 0.00124
Cl19 -0.00018 0.00014 0.00091
Cl20 0.00070 -0.02350 -0.04949
Cl21 0.00239 -0.00071 0.00059
Cl22 -0.00069 0.00156 0.00367
Cl23 -0.00074 0.00061 -0.00041
Cl24 -0.00045 -0.00151 -0.00273
Cl25 -0.00091 -0.00027 0.00042
Cl26 0.00044 -0.00054 0.00325
Cl27 0.00955 0.00136 -0.00201
Cl28 0.01840 -0.01024 -0.04081
Cl29 -0.00119 -0.00014 0.00113
Cl30 0.00090 -0.00072 0.00071
Cl31 -0.00117 0.00127 -0.00089
Cl32 0.00043 -0.00076 -0.00199
Cl33 -0.00315 -0.00541 0.00102
Cl34 0.00322 -0.00145 0.00326
Cl35 -0.00033 0.00234 -0.00970
Cl36 0.00363 -0.00167 -0.01491
Cl37 0.00057 -0.00058 0.00336
Cl38 0.00019 -0.00097 0.00161
Cl39 0.00025 0.00042 0.00003
Cl40 -0.00061 0.00070 0.00148
Cl41 -0.00053 0.00130 0.00126
Cl42 0.00286 -0.00239 0.00539
Bi1 0.00697 0.00446 0.00435
Bi2 -0.00145 -0.00335 0.00344
Bi3 -0.00039 -0.00149 -0.00079
Bi4 -0.03574 0.00417 -0.00518

Al6 moved by 0.01500 -0.00003 -0.00002
Al1 0.00116 -0.00035 0.00177
Al2 0.00530 0.00281 -0.00068
Al3 0.00157 0.03324 -0.01046
Al4 -0.00021 0.00112 0.00200
Al5 -0.00200 -0.00036 0.00062
Al6 -0.15019 -0.00529 -0.00364
Al7 0.00032 0.00004 -0.00035
Al8 -0.00454 0.00251 0.00133
Al9 0.00138 0.00781 0.03368
Al10 -0.00033 0.00155 0.00083
Cl1 -0.00023 0.00012 0.00011
Cl2 0.00128 -0.00155 0.00017
Cl3 0.00010 -0.00079 -0.00046
Cl4 0.00010 -0.00025 -0.00002
Cl5 -0.00063 -0.00185 0.00039
Cl6 0.00002 -0.00159 -0.00121
Cl7 -0.00049 -0.00071 0.00088
Cl8 -0.00012 0.00005 -0.00100
Cl9 0.04938 -0.01609 0.00487
Cl10 0.05722 -0.00286 -0.01333
Cl11 0.00047 -0.00087 -0.00019
Cl12 0.00165 -0.00166 -0.00179
Cl13 -0.00012 0.00076 0.00000
Cl14 0.00073 -0.00505 0.00413
Cl15 0.00117 -0.00055 -0.00043
Cl16 -0.00085 0.00018 0.00052
Cl17 -0.00617 -0.00155 -0.00237
Cl18 0.01661 -0.00223 -0.00383
Cl19 0.00891 -0.00162 -0.00224
Cl20 0.00072 0.00006 -0.00143
Cl21 -0.00101 -0.00022 -0.00044
Cl22 -0.00313 -0.00293 -0.00144
Cl23 -0.00064 0.00061 0.00020
Cl24 -0.00085 -0.00141 -0.00252
Cl25 -0.00087 0.00419 -0.00529
Cl26 -0.00036 -0.00108 0.00033
Cl27 0.00047 -0.00101 -0.00066
Cl28 -0.00016 0.00108 0.00049
Cl29 0.01427 -0.00295 0.00082
Cl30 -0.00561 -0.00461 -0.00151
Cl31 -0.00129 0.00160 -0.00081
Cl32 0.00060 -0.00119 -0.00012
Cl33 0.00081 -0.00086 -0.00060
Cl34 -0.00066 0.00057 0.00050
Cl35 -0.00052 0.00156 0.00007
Cl36 0.00214 -0.00076 -0.00035
Cl37 0.00055 0.00059 0.00124
Cl38 0.00901 -0.00286 -0.00052
Cl39 -0.00113 -0.00388 -0.00222
Cl40 -0.00200 0.00062 0.00179
Cl41 -0.00202 0.00084 0.00054
Cl42 0.00111 -0.00067 -0.00047
Bi1 0.00030 0.00105 0.00407
Bi2 0.00023 0.00038 -0.00072
Bi3 0.00810 0.00020 0.00256
Bi4 0.00047 0.00610 -0.00284

Al6 moved by -0.01500 0.00003 0.00002
Al1 -0.00053 0.00038 0.00029
Al2 -0.00571 -0.00268 -0.00067
Al3 -0.00182 -0.03410 0.01065
Al4 0.00003 -0.00039 -0.00140
Al5 -0.00037 -0.00024 0.00051
Al6 0.14963 0.00579 0.00298
Al7 -0.00010 -0.00029 -0.00020
Al8 0.00460 -0.00198 -0.00009
Al9 -0.00032 -0.00783 -0.03371
Al10 0.00081 -0.00229 0.00070
Cl1 -0.00048 0.00095 -0.00038
Cl2 -0.00029 -0.00147 0.00028
Cl3 0.00090 -0.00053 -0.00011
Cl4 -0.00141 0.00060 -0.00032
Cl5 0.00018 0.00204 0.00005
Cl6 0.00247 -0.00069 -0.00012
Cl7 0.00019 0.00101 -0.00021
Cl8 0.00080 -0.00070 -0.00017
Cl9 -0.05415 0.01408 -0.00498
Cl10 -0.05172 0.00384 0.01488
Cl11 -0.00171 0.00167 0.00024
Cl12 -0.00083 -0.00007 0.00009
Cl13 -0.00015 0.00118 0.00010
Cl14 0.00060 0.00273 -0.00582
Cl15 0.00017 -0.00121 -0.00013
Cl16 0.00048 0.00016 0.00102
Cl17 0.00427 0.00285 0.00330
Cl18 -0.01536 0.00121 0.00358
Cl19 -0.00887 0.00204 0.00240
Cl20 0.00041 0.00020 -0.00113
Cl21 0.00195 -0.00153 -0.00027
Cl22 0.00174 0.00516 0.00371
Cl23 -0.00045 0.00054 0.00033
Cl24 0.00072 -0.00016 0.00075
Cl25 -0.00055 -0.00115 0.00670
Cl26 0.00061 -0.00011 0.00005
Cl27 0.00153 -0.00125 -0.00088
Cl28 -0.00149 0.00105 -0.00002
Cl29 -0.01628 0.00451 -0.00044
Cl30 0.00643 0.00266 -0.00085
Cl31 -0.00111 0.00081 0.00106
Cl32 0.00059 -0.00137 0.00003
Cl33 -0.00073 -0.00030 0.00011
Cl34 -0.00037 0.00067 0.00031
Cl35 -0.00112 0.00053 0.00032
Cl36 0.00114 -0.00099 -0.00127
Cl37 -0.00104 0.00067 0.00112
Cl38 -0.00828 0.00159 0.00038
Cl39 0.00199 0.00357 0.00167
Cl40 0.00054 0.00057 -0.00019
Cl41 -0.00016 0.00165 0.00032
Cl42 0.00027 -0.00059 -0.00028
Bi1 -0.00102 0.00096 -0.00541
Bi2 -0.00140 0.00001 0.00174
Bi3 -0.00613 -0.00047 -0.00213
Bi4 0.00091 -0.00329 0.00150

Al6 moved by 0.00360 0.01456 0.00002
Al1 0.00027 -0.00130 0.00155
Al2 0.00210 0.00166 -0.00138
Al3 0.03313 0.00868 -0.00451
Al4 0.00049 -0.00107 -0.00207
Al5 -0.00170 0.00028 -0.00075
Al6 -0.04142 -0.15366 0.00580
Al7 -0.00007 0.00316 0.00070
Al8 0.00076 -0.01491 -0.03001
Al9 0.01016 -0.00274 0.00837
Al10 0.00421 0.00315 0.00015
Cl1 -0.00067 -0.00043 0.00093
Cl2 -0.00062 -0.00060 -0.00130
Cl3 0.00096 0.00003 -0.00008
Cl4 -0.00115 0.00166 -0.00113
Cl5 -0.00087 -0.00206 0.00058
Cl6 0.00074 -0.00151 -0.00122
Cl7 -0.00026 -0.00012 0.00028
Cl8 0.00028 0.00012 -0.00108
Cl9 0.00970 0.01037 -0.00068
Cl10 0.01123 0.00885 -0.00063
Cl11 -0.00313 0.00052 0.00234
Cl12 0.00242 0.00101 0.00324
Cl13 -0.00016 0.00074 0.00012
Cl14 -0.00204 -0.00240 0.00465
Cl15 0.00075 -0.00058 -0.00020
Cl16 -0.00045 0.00039 0.00083
Cl17 -0.00228 0.00110 -0.00006
Cl18 -0.00040 0.01110 0.01072
Cl19 0.00102 0.02244 0.01116
Cl20 0.00031 -0.00079 -0.00101
Cl21 0.00024 -0.00285 -0.00009
Cl22 -0.00591 -0.00082 -0.00214
Cl23 -0.00046 0.00161 0.00032
Cl24 -0.00020 -0.00056 -0.00097
Cl25 -0.00142 0.00455 -0.00010
Cl26 -0.00011 -0.00248 0.00031
Cl27 0.00017 -0.00196 -0.00049
Cl28 -0.00062 0.00109 0.00135
Cl29 -0.01214 0.05063 -0.00924
Cl30 -0.00137 -0.00109 -0.00163
Cl31 -0.00125 0.00145 -0.00083
Cl32 0.00060 -0.00149 0.00047
Cl33 -0.00227 -0.00437 0.00374
Cl34 -0.00080 0.00006 0.00013
Cl35 -0.00064 0.00121 0.00025
Cl36 0.00212 -0.00088 0.00068
Cl37 -0.00349 -0.00375 0.00469
Cl38 0.00002 0.05959 0.00364
Cl39 -0.00218 -0.00071 -0.00034
Cl40 -0.00008 0.00041 0.00093
Cl41 -0.00019 -0.00038 0.00065
Cl42 -0.00080 -0.00123 -0.00147
Bi1 0.00019 -0.00060 -0.00049
Bi2 0.00015 0.00173 0.00051
Bi3 0.00502 0.00154 0.00144
Bi4 0.00213 0.00621 -0.00664

Al6 moved by -0.00360 -0.01456 -0.00002
Al1 0.00035 0.00134 0.00053
Al2 -0.00251 -0.00158 0.00002
Al3 -0.03379 -0.00922 0.00465
Al4 -0.00067 0.00179 0.00265
Al5 -0.00066 -0.00087 0.00186
Al6 0.04184 0.15426 -0.00604
Al7 0.00031 -0.00345 -0.00124
Al8 -0.00072 0.01537 0.03090
Al9 -0.00909 0.00258 -0.00880
Al10 -0.00370 -0.00389 0.00136
Cl1 -0.00003 0.00150 -0.00120
Cl2 0.00161 -0.00242 0.00176
Cl3 0.00005 -0.00133 -0.00049
Cl4 -0.00015 -0.00131 0.00082
Cl5 0.00043 0.00225 -0.00014
Cl6 0.00175 -0.00076 -0.00010
Cl7 -0.00004 0.00046 0.00039
Cl8 0.00040 -0.00080 -0.00010
Cl9 -0.00857 -0.01223 0.00057
Cl10 -0.01192 -0.00787 0.00202
Cl11 0.00184 0.00028 -0.00225
Cl12 -0.00155 -0.00273 -0.00489
Cl13 -0.00010 0.00119 0.00000
Cl14 0.00341 0.00003 -0.00631
Cl15 0.00058 -0.00118 -0.00036
Cl16 0.00009 -0.00005 0.00071
Cl17 0.00039 0.00023 0.00101
Cl18 0.00158 -0.01208 -0.01048
Cl19 -0.00091 -0.02196 -0.01125
Cl20 0.00082 0.00105 -0.00154
Cl21 0.00068 0.00108 -0.00062
Cl22 0.00458 0.00300 0.00441
Cl23 -0.00063 -0.00046 0.00020
Cl24 0.00006 -0.00100 -0.00079
Cl25 -0.00002 -0.00156 0.00157
Cl26 0.00036 0.00130 0.00007
Cl27 0.00185 -0.00031 -0.00105
Cl28 -0.00104 0.00104 -0.00088
Cl29 0.01017 -0.05497 0.01119
Cl30 0.00218 -0.00089 -0.00074
Cl31 -0.00115 0.00096 0.00108
Cl32 0.00059 -0.00107 -0.00055
Cl33 0.00232 0.00319 -0.00420
Cl34 -0.00024 0.00118 0.00067
Cl35 -0.00100 0.00088 0.00015
Cl36 0.00116 -0.00088 -0.00230
Cl37 0.00302 0.00502 -0.00234
Cl38 0.00033 -0.05534 -0.00530
Cl39 0.00303 0.00046 -0.00018
Cl40 -0.00137 0.00080 0.00068
Cl41 -0.00199 0.00286 0.00021
Cl42 0.00215 -0.00002 0.00072
Bi1 -0.00091 0.00262 -0.00089
Bi2 -0.00133 -0.00134 0.00049
Bi3 -0.00306 -0.00176 -0.00098
Bi4 -0.00076 -0.00338 0.00532

Al6 moved by 0.00005 0.00069 0.01498
Al1 0.00223 0.00080 0.00256
Al2 0.00237 0.00032 -0.00226
Al3 -0.00717 -0.00141 -0.00557
Al4 0.00404 -0.00025 0.00801
Al5 -0.00148 -0.00156 0.00445
Al6 -0.00482 -0.00041 -0.15986
Al7 0.00029 0.00123 -0.00393
Al8 0.00105 -0.03159 0.01551
Al9 0.03469 -0.00098 0.00098
Al10 -0.00098 -0.00428 0.00155
Cl1 -0.00010 0.00132 -0.00214
Cl2 -0.00293 0.00049 -0.00575
Cl3 -0.00004 -0.00056 -0.00113
Cl4 -0.00304 0.00190 -0.00587
Cl5 0.00064 -0.00070 -0.00013
Cl6 0.00095 -0.00137 -0.00122
Cl7 -0.00048 -0.00035 0.00235
Cl8 0.00011 -0.00050 -0.00016
Cl9 0.00223 -0.00225 0.00968
Cl10 -0.00319 0.00311 0.01645
Cl11 0.00251 0.00558 -0.00144
Cl12 -0.00343 0.00106 -0.00388
Cl13 -0.00058 0.00093 -0.00304
Cl14 0.00123 0.00032 -0.00004
Cl15 0.00109 -0.00032 -0.00111
Cl16 -0.00093 -0.00039 -0.00105
Cl17 -0.00128 0.00089 0.00147
Cl18 -0.01429 0.01379 0.05375
Cl19 -0.00229 0.02439 0.04856
Cl20 0.00071 0.00015 -0.00237
Cl21 0.00044 -0.00123 0.00018
Cl22 -0.00028 0.00192 0.00333
Cl23 -0.00251 0.00043 -0.00051
Cl24 -0.00021 -0.00181 -0.00363
Cl25 -0.00377 0.00460 -0.00255
Cl26 -0.00028 -0.00151 0.00199
Cl27 0.00116 -0.00083 -0.00099
Cl28 -0.00116 0.00107 -0.00096
Cl29 0.00174 -0.00876 0.01143
Cl30 0.00051 -0.00079 0.00028
Cl31 -0.00138 0.00094 0.00033
Cl32 -0.00005 -0.00037 -0.00293
Cl33 0.00031 0.00071 -0.00011
Cl34 0.00026 0.00108 0.00089
Cl35 -0.00001 0.00246 -0.00092
Cl36 0.00116 -0.00091 -0.00241
Cl37 0.00023 0.00128 0.00124
Cl38 0.00025 -0.00447 0.01460
Cl39 -0.00453 -0.00259 0.00049
Cl40 0.00002 0.00028 0.00009
Cl41 -0.00148 0.00121 0.00085
Cl42 0.00156 -0.00002 0.00115
Bi1 0.00123 -0.00243 0.00897
Bi2 -0.00193 0.00070 0.00496
Bi3 0.00058 -0.00103 -0.00171
Bi4 0.00100 0.00070 0.00152

Al6 moved by -0.00005 -0.00069 -0.01498
Al1 -0.00161 -0.00078 -0.00047
Al2 -0.00278 -0.00023 0.00089
Al3 0.00695 0.00097 0.00560
Al4 -0.00425 0.00099 -0.00743
Al5 -0.00089 0.00096 -0.00334
Al6 0.00372 -0.00024 0.16049
Al7 -0.00006 -0.00151 0.00340
Al8 -0.00101 0.03256 -0.01450
Al9 -0.03323 0.00088 -0.00139
Al10 0.00147 0.00357 -0.00001
Cl1 -0.00061 -0.00025 0.00187
Cl2 0.00390 -0.00351 0.00618
Cl3 0.00105 -0.00075 0.00056
Cl4 0.00174 -0.00155 0.00556
Cl5 -0.00107 0.00087 0.00057
Cl6 0.00154 -0.00091 -0.00010
Cl7 0.00018 0.00068 -0.00167
Cl8 0.00057 -0.00016 -0.00104
Cl9 -0.00065 0.00035 -0.00979
Cl10 0.00214 -0.00200 -0.01508
Cl11 -0.00380 -0.00484 0.00150
Cl12 0.00431 -0.00282 0.00219
Cl13 0.00033 0.00099 0.00316
Cl14 0.00011 -0.00267 -0.00156
Cl15 0.00025 -0.00143 0.00055
Cl16 0.00056 0.00073 0.00259
Cl17 -0.00062 0.00043 -0.00053
Cl18 0.01553 -0.01298 -0.04818
Cl19 0.00273 -0.02549 -0.05469
Cl20 0.00042 0.00012 -0.00019
Cl21 0.00049 -0.00054 -0.00089
Cl22 -0.00111 0.00024 -0.00110
Cl23 0.00144 0.00073 0.00104
Cl24 0.00006 0.00025 0.00187
Cl25 0.00230 -0.00156 0.00403
Cl26 0.00053 0.00032 -0.00160
Cl27 0.00085 -0.00144 -0.00054
Cl28 -0.00050 0.00106 0.00144
Cl29 -0.00372 0.01003 -0.01110
Cl30 0.00028 -0.00119 -0.00266
Cl31 -0.00102 0.00148 -0.00010
Cl32 0.00124 -0.00220 0.00286
Cl33 -0.00024 -0.00188 -0.00037
Cl34 -0.00131 0.00015 -0.00010
Cl35 -0.00163 -0.00036 0.00131
Cl36 0.00213 -0.00085 0.00079
Cl37 -0.00071 -0.00004 0.00114
Cl38 0.00047 0.00349 -0.01478
Cl39 0.00533 0.00230 -0.00100
Cl40 -0.00146 0.00093 0.00153
Cl41 -0.00071 0.00128 0.00000
Cl42 -0.00019 -0.00123 -0.00191
Bi1 -0.00194 0.00441 -0.01033
Bi2 0.00072 -0.00030 -0.00398
Bi3 0.00141 0.00078 0.00219
Bi4 0.00038 0.00214 -0.00289

Al7 moved by 0.01500 -0.00003 -0.00002
Al1 0.00025 0.00137 -0.00289
Al2 -0.00417 0.00189 -0.00132
Al3 0.00375 -0.00103 0.00050
Al4 0.00070 0.00063 -0.00135
Al5 -0.00126 0.00015 0.00431
Al6 0.00001 -0.00024 0.00017
Al7 -0.14545 -0.00307 -0.00356
Al8 0.00569 0.00294 0.00017
Al9 0.00026 0.00189 -0.00015
Al10 0.00158 0.00851 0.03390
Cl1 0.00034 0.00029 -0.00032
Cl2 0.00055 -0.00176 0.00049
Cl3 0.00042 -0.00135 0.00062
Cl4 -0.00204 -0.00019 -0.00026
Cl5 -0.00042 0.00010 0.00017
Cl6 0.00171 -0.00142 -0.00038
Cl7 0.00753 -0.00086 0.00034
Cl8 0.00014 -0.00823 0.00442
Cl9 -0.00050 -0.00117 -0.00004
Cl10 0.00006 0.00058 0.00052
Cl11 -0.00235 -0.00323 -0.00180
Cl12 -0.00100 -0.00101 0.00018
Cl13 -0.00028 0.00093 0.00002
Cl14 0.00017 -0.00088 -0.00132
Cl15 0.00120 -0.00018 -0.00106
Cl16 0.00029 0.00001 0.00152
Cl17 -0.00030 0.00026 0.00039
Cl18 0.00040 -0.00048 0.00016
Cl19 -0.00043 -0.00027 -0.00001
Cl20 0.00099 0.00139 -0.00652
Cl21 0.01399 -0.00389 0.00012
Cl22 -0.00338 0.00112 0.00085
Cl23 -0.00110 0.00039 0.00075
Cl24 0.00082 -0.00083 -0.00020
Cl25 -0.00063 0.00140 0.00077
Cl26 0.00928 -0.00168 -0.00152
Cl27 0.00088 -0.00124 -0.00083
Cl28 -0.00101 0.00110 -0.00005
Cl29 -0.00135 0.00104 -0.00026
Cl30 -0.00219 -0.00186 -0.00338
Cl31 -0.00142 0.00036 0.00212
Cl32 0.00049 -0.00148 -0.00043
Cl33 -0.00598 -0.00301 -0.00271
Cl34 0.01529 -0.00039 -0.00274
Cl35 -0.00002 0.00136 -0.00037
Cl36 0.00092 -0.00087 -0.00139
Cl37 -0.00075 0.00115 0.00107
Cl38 0.00002 -0.00090 0.00030
Cl39 0.00141 -0.00146 -0.00033
Cl40 0.00049 0.00002 -0.00004
Cl41 0.05126 -0.01857 0.00494
Cl42 0.04859 -0.00461 -0.01506
Bi1 -0.00180 0.00050 -0.00104
Bi2 -0.00060 0.00093 0.00192
Bi3 0.00756 0.03486 -0.00907
Bi4 0.00139 0.00101 -0.00030

Al7 moved by -0.01500 0.00003 0.00002
Al1 0.00037 -0.00133 0.00495
Al2 0.00375 -0.00171 -0.00017
Al3 -0.00405 0.00051 -0.00039
Al4 -0.00091 0.00010 0.00193
Al5 -0.00110 -0.00077 -0.00322
Al6 -0.00040 0.00027 -0.00021
Al7 0.14522 0.00264 0.00370
Al8 -0.00564 -0.00236 0.00093
Al9 0.00089 -0.00199 -0.00022
Al10 -0.00102 -0.00933 -0.03270
Cl1 -0.00106 0.00079 0.00006
Cl2 0.00042 -0.00125 -0.00005
Cl3 0.00060 0.00004 -0.00118
Cl4 0.00074 0.00053 -0.00004
Cl5 -0.00002 0.00008 0.00027
Cl6 0.00079 -0.00086 -0.00092
Cl7 -0.00784 0.00171 0.00023
Cl8 0.00054 0.00751 -0.00558
Cl9 0.00156 -0.00071 -0.00009
Cl10 -0.00056 0.00051 0.00084
Cl11 0.00107 0.00406 0.00189
Cl12 0.00185 -0.00072 -0.00186
Cl13 0.00002 0.00099 0.00010
Cl14 0.00116 -0.00148 -0.00032
Cl15 0.00013 -0.00157 0.00050
Cl16 -0.00066 0.00033 0.00003
Cl17 -0.00162 0.00104 0.00057
Cl18 0.00078 -0.00037 0.00011
Cl19 0.00052 0.00056 -0.00036
Cl20 0.00013 -0.00113 0.00401
Cl21 -0.01295 0.00157 -0.00072
Cl22 0.00202 0.00107 0.00140
Cl23 0.00002 0.00076 -0.00022
Cl24 -0.00095 -0.00073 -0.00156
Cl25 -0.00081 0.00163 0.00072
Cl26 -0.00899 0.00037 0.00145
Cl27 0.00113 -0.00103 -0.00071
Cl28 -0.00065 0.00104 0.00052
Cl29 -0.00061 -0.00006 0.00077
Cl30 0.00300 -0.00011 0.00100
Cl31 -0.00097 0.00205 -0.00187
Cl32 0.00070 -0.00108 0.00036
Cl33 0.00604 0.00184 0.00225
Cl34 -0.01639 0.00179 0.00408
Cl35 -0.00163 0.00074 0.00076
Cl36 0.00236 -0.00088 -0.00023
Cl37 0.00029 0.00011 0.00127
Cl38 0.00068 0.00019 -0.00057
Cl39 -0.00059 0.00117 -0.00019
Cl40 -0.00191 0.00119 0.00166
Cl41 -0.04744 0.02089 -0.00419
Cl42 -0.05288 0.00349 0.01406
Bi1 0.00108 0.00149 -0.00034
Bi2 -0.00061 -0.00053 -0.00093
Bi3 -0.00561 -0.03486 0.00945
Bi4 -0.00001 0.00182 -0.00102

Al7 moved by 0.00360 0.01456 0.00002
Al1 0.00106 0.00331 -0.00132
Al2 0.00000 -0.01462 -0.03016
Al3 0.00075 0.00160 0.00336
Al4 0.00017 0.00208 0.00022
Al5 -0.00050 -0.00160 0.00065
Al6 0.00001 0.00324 0.00119
Al7 -0.03794 -0.14252 0.00254
Al8 0.00224 0.00218 -0.00058
Al9 0.00449 0.00370 -0.00057
Al10 0.00975 -0.00251 0.00934
Cl1 -0.00117 0.00152 -0.00130
Cl2 0.00016 -0.00217 0.00113
Cl3 0.00032 -0.00159 0.00029
Cl4 -0.00093 -0.00025 -0.00038
Cl5 0.00000 0.00086 0.00021
Cl6 0.00100 0.00022 -0.00176
Cl7 0.00181 0.05184 0.00614
Cl8 -0.00004 -0.00363 0.00127
Cl9 0.00092 -0.00277 0.00010
Cl10 -0.00163 -0.00022 -0.00059
Cl11 -0.00317 -0.00030 0.00005
Cl12 0.00086 -0.00113 -0.00053
Cl13 -0.00016 0.00081 0.00021
Cl14 0.00050 -0.00119 -0.00206
Cl15 0.00071 -0.00076 -0.00033
Cl16 -0.00005 -0.00018 0.00178
Cl17 -0.00304 -0.00298 0.00452
Cl18 0.00023 -0.00104 -0.00027
Cl19 -0.00018 -0.00197 -0.00003
Cl20 -0.00038 0.00288 -0.00222
Cl21 -0.01528 0.04669 -0.00741
Cl22 -0.00963 -0.00005 -0.00173
Cl23 -0.00096 -0.00043 0.00067
Cl24 0.00010 -0.00089 0.00014
Cl25 -0.00113 0.00042 0.00101
Cl26 0.00174 0.02051 0.00960
Cl27 0.00115 -0.00036 -0.00103
Cl28 -0.00099 0.00123 0.00000
Cl29 -0.00035 -0.00125 -0.00003
Cl30 -0.00179 -0.00199 -0.00320
Cl31 -0.00149 -0.00053 0.00334
Cl32 0.00075 -0.00147 0.00072
Cl33 -0.00146 -0.00028 -0.00060
Cl34 -0.00093 0.01220 0.01124
Cl35 -0.00066 0.00166 -0.00010
Cl36 0.00139 -0.00071 -0.00082
Cl37 -0.00038 0.00151 0.00013
Cl38 0.00021 -0.00076 -0.00021
Cl39 -0.00221 -0.00019 0.00206
Cl40 0.00182 0.00253 0.00473
Cl41 0.00773 0.01008 0.00044
Cl42 0.01037 0.00651 -0.00199
Bi1 -0.00098 0.00113 -0.00236
Bi2 -0.00063 -0.00127 -0.00190
Bi3 0.03717 0.01289 -0.00414
Bi4 0.00064 0.00002 0.00049

Al7 moved by -0.00360 -0.01456 -0.00002
Al1 -0.00043 -0.00326 0.00339
Al2 -0.00040 0.01486 0.02902
Al3 -0.00107 -0.00215 -0.00325
Al4 -0.00038 -0.00134 0.00038
Al5 -0.00187 0.00099 0.00047
Al6 -0.00042 -0.00317 -0.00125
Al7 0.03788 0.14169 -0.00320
Al8 -0.00219 -0.00155 0.00168
Al9 -0.00337 -0.00381 0.00022
Al10 -0.00919 0.00182 -0.00775
Cl1 0.00046 -0.00044 0.00101
Cl2 0.00081 -0.00084 -0.00070
Cl3 0.00069 0.00028 -0.00086
Cl4 -0.00036 0.00058 0.00007
Cl5 -0.00044 -0.00068 0.00023
Cl6 0.00149 -0.00250 0.00044
Cl7 -0.00193 -0.05636 -0.00409
Cl8 0.00072 0.00299 -0.00246
Cl9 0.00013 0.00088 -0.00023
Cl10 0.00115 0.00131 0.00193
Cl11 0.00190 0.00106 0.00001
Cl12 -0.00001 -0.00061 -0.00117
Cl13 -0.00010 0.00112 -0.00010
Cl14 0.00084 -0.00117 0.00041
Cl15 0.00063 -0.00098 -0.00024
Cl16 -0.00032 0.00052 -0.00024
Cl17 0.00114 0.00430 -0.00359
Cl18 0.00095 0.00018 0.00054
Cl19 0.00027 0.00224 -0.00034
Cl20 0.00151 -0.00260 -0.00035
Cl21 0.01610 -0.04331 0.00556
Cl22 0.00820 0.00223 0.00397
Cl23 -0.00012 0.00157 -0.00014
Cl24 -0.00024 -0.00068 -0.00190
Cl25 -0.00030 0.00261 0.00046
Cl26 -0.00150 -0.02187 -0.00948
Cl27 0.00086 -0.00190 -0.00051
Cl28 -0.00067 0.00090 0.00047
Cl29 -0.00159 0.00223 0.00054
Cl30 0.00260 0.00003 0.00083
Cl31 -0.00091 0.00294 -0.00308
Cl32 0.00044 -0.00110 -0.00081
Cl33 0.00150 -0.00092 0.00012
Cl34 -0.00011 -0.01082 -0.01040
Cl35 -0.00098 0.00044 0.00049
Cl36 0.00189 -0.00104 -0.00080
Cl37 -0.00009 -0.00023 0.00223
Cl38 0.00049 0.00002 -0.00004
Cl39 0.00309 -0.00010 -0.00261
Cl40 -0.00330 -0.00134 -0.00316
Cl41 -0.01016 -0.00758 0.00041
Cl42 -0.00879 -0.00769 0.00121
Bi1 0.00026 0.00085 0.00099
Bi2 -0.00058 0.00168 0.00291
Bi3 -0.03493 -0.01311 0.00455
Bi4 0.00074 0.00281 -0.00183

Al7 moved by 0.00005 0.00069 0.01498
Al1 0.00086 0.00098 0.00128
Al2 0.00025 -0.03209 0.01414
Al3 -0.00080 -0.00102 -0.00197
Al4 -0.00140 0.00066 0.00297
Al5 0.00019 -0.00306 0.00841
Al6 -0.00028 0.00120 -0.00368
Al7 -0.00398 -0.00230 -0.15301
Al8 0.00264 0.00061 -0.00080
Al9 -0.00064 -0.00369 0.00075
Al10 0.03398 -0.00105 0.00192
Cl1 -0.00314 0.00176 -0.00552
Cl2 0.00039 -0.00002 -0.00211
Cl3 0.00122 -0.00193 -0.00038
Cl4 -0.00125 -0.00012 -0.00098
Cl5 -0.00138 -0.00042 0.00003
Cl6 -0.00106 0.00061 -0.00684
Cl7 -0.00065 -0.00356 0.01485
Cl8 0.00017 -0.00039 0.00012
Cl9 0.00041 -0.00099 0.00037
Cl10 0.00059 0.00130 0.00226
Cl11 -0.00568 -0.00198 0.00079
Cl12 0.00118 -0.00052 -0.00100
Cl13 -0.00030 0.00172 -0.00216
Cl14 0.00081 -0.00115 -0.00069
Cl15 0.00087 -0.00036 -0.00128
Cl16 -0.00025 -0.00036 -0.00041
Cl17 -0.00067 0.00180 0.00053
Cl18 0.00138 0.00005 0.00073
Cl19 -0.00032 -0.00074 0.00146
Cl20 -0.00186 0.00302 -0.00376
Cl21 0.00351 -0.00658 0.01092
Cl22 0.00069 0.00175 0.00270
Cl23 -0.00022 0.00042 -0.00002
Cl24 -0.00036 -0.00123 -0.00207
Cl25 -0.00071 0.00120 -0.00086
Cl26 -0.00212 0.02313 0.04601
Cl27 -0.00019 -0.00138 -0.00150
Cl28 -0.00124 0.00100 -0.00237
Cl29 -0.00096 0.00040 0.00081
Cl30 0.00039 -0.00045 0.00050
Cl31 -0.00122 0.00215 0.00046
Cl32 0.00040 -0.00135 -0.00381
Cl33 -0.00049 -0.00030 0.00072
Cl34 -0.01564 0.01289 0.04983
Cl35 -0.00025 0.00318 -0.00180
Cl36 0.00070 -0.00069 -0.00308
Cl37 -0.00002 0.00025 0.00130
Cl38 0.00010 -0.00088 0.00176
Cl39 0.00338 0.00501 -0.00177
Cl40 -0.00530 0.00236 -0.00329
Cl41 -0.00131 0.00091 0.01094
Cl42 -0.00143 0.00179 0.01543
Bi1 -0.00052 -0.00178 0.00525
Bi2 0.00516 -0.00014 0.01056
Bi3 -0.00514 -0.00208 -0.00427
Bi4 0.00150 0.00246 0.00164

Al7 moved by -0.00005 -0.00069 -0.01498
Al1 -0.00024 -0.00095 0.00083
Al2 -0.00068 0.03184 -0.01540
Al3 0.00049 0.00048 0.00203
Al4 0.00121 0.00005 -0.00236
Al5 -0.00256 0.00247 -0.00730
Al6 -0.00013 -0.00115 0.00362
Al7 0.00491 0.00292 0.15237
Al8 -0.00261 0.00000 0.00192
Al9 0.00177 0.00357 -0.00113
Al10 -0.03381 0.00032 -0.00034
Cl1 0.00244 -0.00068 0.00526
Cl2 0.00059 -0.00299 0.00255
Cl3 -0.00021 0.00064 -0.00020
Cl4 -0.00005 0.00046 0.00067
Cl5 0.00093 0.00059 0.00041
Cl6 0.00354 -0.00289 0.00551
Cl7 0.00034 0.00411 -0.01424
Cl8 0.00051 -0.00024 -0.00134
Cl9 0.00065 -0.00089 -0.00049
Cl10 -0.00108 -0.00021 -0.00089
Cl11 0.00446 0.00279 -0.00074
Cl12 -0.00034 -0.00122 -0.00071
Cl13 0.00005 0.00021 0.00227
Cl14 0.00053 -0.00122 -0.00093
Cl15 0.00047 -0.00139 0.00072
Cl16 -0.00012 0.00070 0.00195
Cl17 -0.00124 -0.00049 0.00042
Cl18 -0.00019 -0.00090 -0.00045
Cl19 0.00041 0.00103 -0.00184
Cl20 0.00301 -0.00278 0.00120
Cl21 -0.00253 0.00445 -0.01148
Cl22 -0.00205 0.00043 -0.00042
Cl23 -0.00086 0.00074 0.00054
Cl24 0.00022 -0.00033 0.00029
Cl25 -0.00072 0.00181 0.00234
Cl26 0.00208 -0.02310 -0.04037
Cl27 0.00219 -0.00089 -0.00005
Cl28 -0.00041 0.00113 0.00284
Cl29 -0.00100 0.00058 -0.00029
Cl30 0.00042 -0.00151 -0.00285
Cl31 -0.00118 0.00025 -0.00024
Cl32 0.00078 -0.00120 0.00373
Cl33 0.00055 -0.00088 -0.00120
Cl34 0.01451 -0.01329 -0.05441
Cl35 -0.00139 -0.00110 0.00221
Cl36 0.00258 -0.00107 0.00146
Cl37 -0.00044 0.00101 0.00107
Cl38 0.00060 0.00015 -0.00202
Cl39 -0.00251 -0.00523 0.00125
Cl40 0.00382 -0.00112 0.00489
Cl41 -0.00142 0.00163 -0.01009
Cl42 0.00332 -0.00307 -0.01621
Bi1 -0.00019 0.00379 -0.00661
Bi2 -0.00634 0.00053 -0.00954
Bi3 0.00702 0.00172 0.00478
Bi4 -0.00012 0.00039 -0.00301

Al8 moved by 0.01500 -0.00003 -0.00002
Al1 0.00585 0.00237 0.00081
Al2 0.00066 -0.00003 0.00070
Al3 -0.00066 0.00186 0.00016
Al4 0.00151 0.00912 0.03385
Al5 -0.00133 0.00402 -0.00087
Al6 -0.00477 0.00202 0.00091
Al7 0.00578 0.00075 0.00231
Al8 -0.15092 -0.00582 -0.00203
Al9 0.00040 0.00065 0.00154
Al10 0.00293 0.03409 -0.00588
Cl1 -0.00032 -0.00403 0.00357
Cl2 0.00056 -0.00180 0.00018
Cl3 -0.00471 -0.00267 -0.00302
Cl4 0.01529 -0.00083 -0.00327
Cl5 0.00035 0.00044 0.00007
Cl6 0.00071 -0.00115 -0.00095
Cl7 -0.00048 0.00031 -0.00069
Cl8 -0.00035 -0.00024 -0.00006
Cl9 0.00180 -0.00232 -0.00025
Cl10 0.00091 -0.00022 -0.00027
Cl11 0.05630 -0.01520 0.00225
Cl12 0.05026 -0.00531 -0.01593
Cl13 0.00065 0.00103 0.00010
Cl14 0.00072 -0.00154 -0.00055
Cl15 0.00069 -0.00130 -0.00007
Cl16 -0.00127 -0.00025 0.00033
Cl17 -0.00131 0.00058 0.00021
Cl18 0.00128 -0.00082 0.00025
Cl19 0.00910 -0.00184 -0.00082
Cl20 0.00124 -0.00039 -0.00123
Cl21 -0.00064 -0.00147 -0.00052
Cl22 -0.00050 0.00085 0.00081
Cl23 -0.00271 -0.00335 -0.00159
Cl24 -0.00111 -0.00075 0.00003
Cl25 -0.00071 0.00160 0.00065
Cl26 -0.00043 -0.00049 -0.00037
Cl27 0.00135 -0.00045 -0.00100
Cl28 -0.00030 0.00062 0.00112
Cl29 -0.00020 0.00025 -0.00007
Cl30 0.00027 -0.00111 -0.00116
Cl31 -0.00173 0.00070 0.00031
Cl32 0.00016 0.00074 -0.00609
Cl33 0.01636 -0.00380 -0.00001
Cl34 -0.00651 -0.00284 -0.00079
Cl35 -0.00155 0.00038 0.00059
Cl36 0.00256 -0.00137 -0.00035
Cl37 -0.00013 0.00057 0.00109
Cl38 0.00919 -0.00197 -0.00266
Cl39 0.00047 -0.00014 -0.00038
Cl40 -0.00169 0.00014 -0.00095
Cl41 -0.00251 0.00229 0.00000
Cl42 -0.00124 -0.00394 -0.00291
Bi1 -0.00007 0.00144 -0.00218
Bi2 0.00023 0.00045 0.00537
Bi3 0.00120 -0.00105 0.00059
Bi4 -0.00065 0.00123 -0.00086

Al8 moved by -0.01500 0.00003 0.00002
Al1 -0.00523 -0.00235 0.00126
Al2 -0.00108 0.00013 -0.00204
Al3 0.00037 -0.00240 -0.00007
Al4 -0.00165 -0.00848 -0.03358
Al5 -0.00104 -0.00459 0.00199
Al6 0.00437 -0.00190 -0.00108
Al7 -0.00554 -0.00100 -0.00283
Al8 0.15090 0.00605 0.00391
Al9 0.00071 -0.00075 -0.00191
Al10 -0.00248 -0.03450 0.00734
Cl1 -0.00038 0.00505 -0.00381
Cl2 0.00042 -0.00122 0.00027
Cl3 0.00571 0.00136 0.00245
Cl4 -0.01663 0.00133 0.00352
Cl5 -0.00080 -0.00025 0.00037
Cl6 0.00178 -0.00112 -0.00037
Cl7 0.00018 0.00001 0.00134
Cl8 0.00103 -0.00040 -0.00112
Cl9 -0.00078 0.00043 0.00013
Cl10 -0.00137 0.00131 0.00163
Cl11 -0.05164 0.01606 -0.00240
Cl12 -0.05529 0.00363 0.01406
Cl13 -0.00092 0.00090 0.00001
Cl14 0.00062 -0.00083 -0.00109
Cl15 0.00065 -0.00045 -0.00049
Cl16 0.00090 0.00059 0.00122
Cl17 -0.00059 0.00074 0.00072
Cl18 -0.00008 -0.00004 0.00005
Cl19 -0.00905 0.00262 0.00034
Cl20 -0.00010 0.00065 -0.00133
Cl21 0.00158 -0.00032 -0.00019
Cl22 -0.00089 0.00133 0.00144
Cl23 0.00162 0.00453 0.00214
Cl24 0.00097 -0.00079 -0.00178
Cl25 -0.00072 0.00142 0.00084
Cl26 0.00068 -0.00070 0.00075
Cl27 0.00066 -0.00182 -0.00054
Cl28 -0.00135 0.00151 -0.00065
Cl29 -0.00177 0.00072 0.00060
Cl30 0.00054 -0.00085 -0.00122
Cl31 -0.00067 0.00172 -0.00006
Cl32 0.00102 -0.00331 0.00608
Cl33 -0.01626 0.00211 -0.00035
Cl34 0.00548 0.00408 0.00159
Cl35 -0.00009 0.00170 -0.00020
Cl36 0.00072 -0.00039 -0.00128
Cl37 -0.00034 0.00069 0.00127
Cl38 -0.00845 0.00110 0.00186
Cl39 0.00039 -0.00014 -0.00015
Cl40 0.00023 0.00107 0.00257
Cl41 0.00033 0.00017 0.00085
Cl42 0.00261 0.00265 0.00214
Bi1 -0.00067 0.00056 0.00079
Bi2 -0.00141 -0.00007 -0.00440
Bi3 0.00079 0.00080 -0.00013
Bi4 0.00203 0.00161 -0.00049

Al8 moved by 0.00360 0.01456 0.00002
Al1 0.00260 0.00149 0.00038
Al2 -0.00021 -0.00118 0.00028
Al3 0.00355 0.00356 -0.00031
Al4 0.00974 -0.00120 0.00912
Al5 0.00051 0.00390 -0.00339
Al6 0.00082 -0.01512 -0.03012
Al7 0.00406 0.00129 0.00057
Al8 -0.04264 -0.14330 0.00013
Al9 0.00115 -0.00142 -0.00253
Al10 0.03419 0.00782 -0.00222
Cl1 -0.00304 -0.00110 0.00408
Cl2 0.00050 -0.00187 0.00022
Cl3 -0.00089 -0.00027 -0.00078
Cl4 -0.00093 0.01214 0.01138
Cl5 -0.00013 0.00040 0.00018
Cl6 0.00101 -0.00098 -0.00068
Cl7 -0.00041 0.00112 -0.00062
Cl8 0.00015 -0.00076 -0.00025
Cl9 -0.00202 -0.00113 0.00222
Cl10 0.00161 0.00233 0.00487
Cl11 0.00868 0.01191 -0.00061
Cl12 0.01189 0.00718 -0.00252
Cl13 -0.00116 0.00167 -0.00145
Cl14 0.00026 -0.00205 0.00026
Cl15 0.00021 -0.00211 0.00037
Cl16 -0.00053 -0.00024 0.00031
Cl17 -0.00042 0.00136 0.00065
Cl18 0.00001 0.00101 -0.00091
Cl19 0.00017 0.05002 0.00635
Cl20 -0.00236 -0.00414 0.00149
Cl21 0.00008 -0.00305 -0.00008
Cl22 -0.00158 -0.00013 -0.00041
Cl23 -0.00326 0.00002 0.00014
Cl24 0.00052 -0.00112 -0.00085
Cl25 -0.00070 0.00130 0.00131
Cl26 -0.00030 -0.00063 -0.00088
Cl27 0.00136 -0.00070 -0.00086
Cl28 -0.00069 0.00069 0.00125
Cl29 -0.00314 -0.00289 0.00417
Cl30 0.00007 -0.00152 -0.00176
Cl31 -0.00135 -0.00071 0.00008
Cl32 -0.00037 0.00142 -0.00124
Cl33 -0.01010 0.04935 -0.00921
Cl34 -0.00225 0.00059 0.00012
Cl35 -0.00184 -0.00018 0.00102
Cl36 0.00199 -0.00132 0.00148
Cl37 -0.00071 -0.00021 0.00217
Cl38 0.00146 0.02135 0.01129
Cl39 0.00053 0.00088 -0.00021
Cl40 -0.00091 0.00077 0.00059
Cl41 -0.00005 0.00049 0.00048
Cl42 -0.00495 -0.00168 -0.00329
Bi1 0.00015 0.00293 -0.00110
Bi2 0.00018 -0.00146 0.00121
Bi3 -0.00030 0.00357 0.00198
Bi4 -0.00025 0.00190 -0.00384

Al8 moved by -0.00360 -0.01456 -0.00002
Al1 -0.00198 -0.00143 0.00170
Al2 -0.00021 0.00128 -0.00164
Al3 -0.00387 -0.00409 0.00043
Al4 -0.00988 0.00200 -0.00846
Al5 -0.00286 -0.00449 0.00449
Al6 -0.00121 0.01530 0.03029
Al7 -0.00380 -0.00158 -0.00112
Al8 0.04184 0.14323 0.00094
Al9 -0.00003 0.00133 0.00218
Al10 -0.03333 -0.00856 0.00372
Cl1 0.00230 0.00218 -0.00433
Cl2 0.00048 -0.00115 0.00022
Cl3 0.00188 -0.00106 0.00020
Cl4 -0.00037 -0.01167 -0.01164
Cl5 -0.00031 -0.00021 0.00026
Cl6 0.00147 -0.00129 -0.00064
Cl7 0.00011 -0.00078 0.00130
Cl8 0.00052 0.00009 -0.00093
Cl9 0.00310 -0.00076 -0.00238
Cl10 -0.00211 -0.00126 -0.00356
Cl11 -0.01007 -0.01114 0.00067
Cl12 -0.01086 -0.00882 0.00078
Cl13 0.00089 0.00026 0.00154
Cl14 0.00108 -0.00031 -0.00190
Cl15 0.00112 0.00036 -0.00093
Cl16 0.00016 0.00058 0.00124
Cl17 -0.00149 -0.00005 0.00028
Cl18 0.00117 -0.00188 0.00119
Cl19 0.00027 -0.05442 -0.00543
Cl20 0.00348 0.00440 -0.00404
Cl21 0.00085 0.00128 -0.00063
Cl22 0.00021 0.00231 0.00265
Cl23 0.00218 0.00110 0.00039
Cl24 -0.00066 -0.00045 -0.00092
Cl25 -0.00074 0.00172 0.00017
Cl26 0.00055 -0.00055 0.00126
Cl27 0.00066 -0.00157 -0.00068
Cl28 -0.00096 0.00144 -0.00077
Cl29 0.00118 0.00389 -0.00366
Cl30 0.00075 -0.00044 -0.00062
Cl31 -0.00105 0.00311 0.00017
Cl32 0.00157 -0.00396 0.00116
Cl33 0.01027 -0.04536 0.00765
Cl34 0.00121 0.00067 0.00069
Cl35 0.00019 0.00227 -0.00062
Cl36 0.00129 -0.00045 -0.00309
Cl37 0.00024 0.00148 0.00018
Cl38 -0.00078 -0.02228 -0.01186
Cl39 0.00032 -0.00117 -0.00032
Cl40 -0.00055 0.00044 0.00102
Cl41 -0.00212 0.00200 0.00038
Cl42 0.00626 0.00044 0.00253
Bi1 -0.00086 -0.00093 -0.00027
Bi2 -0.00137 0.00183 -0.00020
Bi3 0.00226 -0.00381 -0.00153
Bi4 0.00162 0.00093 0.00249

Al8 moved by 0.00005 0.00069 0.01498
Al1 0.00251 0.00042 -0.00046
Al2 0.00170 0.00059 0.00067
Al3 -0.00141 -0.00422 0.00173
Al4 0.03406 0.00036 0.00090
Al5 -0.00077 -0.00057 0.00092
Al6 0.00056 -0.03242 0.01504
Al7 -0.00013 -0.00114 -0.00157
Al8 -0.00357 -0.00544 -0.16394
Al9 0.00463 -0.00102 0.00741
Al10 -0.00499 -0.00174 -0.00429
Cl1 -0.00027 0.00187 0.00056
Cl2 0.00004 -0.00135 -0.00276
Cl3 0.00006 -0.00059 0.00073
Cl4 -0.01545 0.01236 0.05227
Cl5 0.00013 0.00136 -0.00056
Cl6 0.00025 -0.00161 -0.00255
Cl7 -0.00036 -0.00003 0.00090
Cl8 -0.00012 -0.00123 0.00164
Cl9 0.00378 0.00427 -0.00179
Cl10 -0.00413 0.00275 -0.00230
Cl11 -0.00137 0.00011 0.00934
Cl12 -0.00237 0.00158 0.01498
Cl13 -0.00384 0.00251 -0.00614
Cl14 0.00096 -0.00014 -0.00309
Cl15 0.00129 -0.00200 -0.00036
Cl16 -0.00041 -0.00015 0.00030
Cl17 -0.00157 0.00077 -0.00038
Cl18 -0.00178 0.00132 -0.00566
Cl19 -0.00013 -0.00260 0.01454
Cl20 0.00077 0.00081 -0.00052
Cl21 0.00026 -0.00087 -0.00013
Cl22 -0.00008 0.00209 0.00238
Cl23 -0.00510 -0.00164 0.00085
Cl24 0.00068 -0.00119 -0.00165
Cl25 -0.00132 0.00256 -0.00213
Cl26 0.00006 -0.00066 -0.00007
Cl27 0.00148 0.00031 -0.00131
Cl28 -0.00109 0.00081 -0.00097
Cl29 -0.00060 0.00184 0.00024
Cl30 0.00139 -0.00010 -0.00048
Cl31 -0.00163 0.00030 0.00204
Cl32 -0.00259 0.00149 -0.00359
Cl33 0.00193 -0.00651 0.01048
Cl34 -0.00031 0.00112 0.00183
Cl35 -0.00038 0.00144 -0.00010
Cl36 0.00118 -0.00104 -0.00204
Cl37 0.00009 0.00060 -0.00055
Cl38 -0.00194 0.02530 0.05605
Cl39 -0.00150 -0.00028 -0.00097
Cl40 -0.00093 -0.00027 -0.00197
Cl41 -0.00076 0.00073 0.00092
Cl42 0.00067 0.00023 0.00169
Bi1 -0.00140 0.00128 0.00382
Bi2 0.00191 -0.00301 0.01002
Bi3 0.00157 0.00137 -0.00434
Bi4 0.00036 -0.00073 0.00439

Al8 moved by -0.00005 -0.00069 -0.01498
Al1 -0.00189 -0.00037 0.00256
Al2 -0.00211 -0.00048 -0.00205
Al3 0.00111 0.00367 -0.00165
Al4 -0.03459 0.00036 -0.00025
Al5 -0.00160 -0.00004 0.00022
Al6 -0.00096 0.03210 -0.01499
Al7 0.00036 0.00087 0.00101
Al8 0.00437 0.00687 0.16449
Al9 -0.00350 0.00091 -0.00776
Al10 0.00540 0.00090 0.00586
Cl1 -0.00043 -0.00081 -0.00086
Cl2 0.00093 -0.00166 0.00320
Cl3 0.00095 -0.00073 -0.00131
Cl4 0.01403 -0.01371 -0.05812
Cl5 -0.00057 -0.00118 0.00100
Cl6 0.00224 -0.00067 0.00122
Cl7 0.00006 0.00035 -0.00021
Cl8 0.00080 0.00055 -0.00283
Cl9 -0.00271 -0.00610 0.00165
Cl10 0.00362 -0.00163 0.00365
Cl11 -0.00044 0.00070 -0.00927
Cl12 0.00377 -0.00334 -0.01672
Cl13 0.00358 -0.00058 0.00626
Cl14 0.00038 -0.00223 0.00145
Cl15 0.00005 0.00026 -0.00021
Cl16 0.00004 0.00049 0.00124
Cl17 -0.00034 0.00054 0.00131
Cl18 0.00296 -0.00218 0.00593
Cl19 0.00020 0.00313 -0.01497
Cl20 0.00038 -0.00053 -0.00206
Cl21 0.00068 -0.00091 -0.00057
Cl22 -0.00131 0.00010 -0.00012
Cl23 0.00406 0.00279 -0.00033
Cl24 -0.00083 -0.00037 -0.00012
Cl25 -0.00011 0.00047 0.00360
Cl26 0.00019 -0.00053 0.00047
Cl27 0.00053 -0.00258 -0.00023
Cl28 -0.00056 0.00133 0.00143
Cl29 -0.00137 -0.00085 0.00030
Cl30 -0.00057 -0.00185 -0.00188
Cl31 -0.00077 0.00212 -0.00179
Cl32 0.00381 -0.00407 0.00351
Cl33 -0.00185 0.00498 -0.01078
Cl34 -0.00071 0.00014 -0.00102
Cl35 -0.00126 0.00066 0.00048
Cl36 0.00210 -0.00072 0.00041
Cl37 -0.00055 0.00066 0.00290
Cl38 0.00232 -0.02466 -0.05045
Cl39 0.00234 0.00000 0.00044
Cl40 -0.00052 0.00148 0.00358
Cl41 -0.00142 0.00175 -0.00005
Cl42 0.00070 -0.00147 -0.00242
Bi1 0.00069 0.00070 -0.00518
Bi2 -0.00311 0.00341 -0.00903
Bi3 0.00041 -0.00162 0.00477
Bi4 0.00102 0.00358 -0.00572

Al9 moved by 0.01500 -0.00003 -0.00002
Al1 0.00018 0.00052 0.00225
Al2 0.00265 0.03464 -0.00763
Al3 0.00562 0.00270 -0.00023
Al4 0.00032 0.00010 0.00086
Al5 -0.00145 0.00024 0.00092
Al6 0.00068 0.00962 0.03336
Al7 -0.00020 0.00400 -0.00166
Al8 -0.00012 0.00094 0.00457
Al9 -0.15701 -0.00415 -0.00589
Al10 -0.00104 -0.00085 0.00059
Cl1 -0.00024 0.00055 -0.00033
Cl2 0.01060 -0.00404 -0.00198
Cl3 0.00019 -0.00064 -0.00040
Cl4 -0.00083 0.00016 -0.00056
Cl5 -0.00210 0.00046 0.00035
Cl6 -0.00109 -0.00496 -0.00384
Cl7 -0.00012 -0.00423 0.00370
Cl8 0.00036 -0.00065 -0.00069
Cl9 -0.00491 -0.00345 -0.00257
Cl10 0.01614 -0.00077 -0.00312
Cl11 0.00015 0.00079 -0.00042
Cl12 -0.00022 -0.00099 -0.00175
Cl13 -0.00043 0.00168 -0.00009
Cl14 -0.00037 -0.00202 -0.00027
Cl15 0.00130 -0.00123 -0.00037
Cl16 0.00056 0.00004 -0.00037
Cl17 0.05638 -0.01431 0.00355
Cl18 0.05499 -0.00647 -0.01327
Cl19 0.00096 -0.00011 -0.00024
Cl20 0.00071 -0.00003 -0.00119
Cl21 0.00055 -0.00137 -0.00021
Cl22 -0.00184 0.00060 0.00084
Cl23 -0.00089 0.00041 0.00011
Cl24 0.00035 -0.00111 -0.00086
Cl25 0.00923 0.00103 0.00068
Cl26 0.00084 -0.00094 0.00018
Cl27 0.00065 -0.00159 -0.00072
Cl28 -0.00030 0.00103 0.00007
Cl29 -0.00254 -0.00339 -0.00125
Cl30 -0.00093 -0.00087 -0.00003
Cl31 -0.00125 0.00125 0.00026
Cl32 0.00038 -0.00097 -0.00104
Cl33 0.00047 0.00013 -0.00094
Cl34 -0.00003 0.00027 0.00126
Cl35 -0.00073 0.00042 0.00034
Cl36 0.00172 -0.00082 -0.00065
Cl37 -0.00080 0.00008 0.00138
Cl38 0.00063 0.00063 -0.00565
Cl39 0.01576 -0.00390 0.00036
Cl40 -0.00733 -0.00312 -0.00042
Cl41 -0.00173 0.00056 0.00072
Cl42 0.00154 -0.00088 0.00010
Bi1 -0.00403 0.00217 0.00113
Bi2 0.00666 0.00069 0.00375
Bi3 0.00124 0.00038 -0.00157
Bi4 0.00074 0.00180 -0.00115

Al9 moved by -0.01500 0.00003 0.00002
Al1 0.00042 -0.00048 -0.00017
Al2 -0.00311 -0.03419 0.00620
Al3 -0.00593 -0.00325 0.00031
Al4 -0.00051 0.00062 -0.00025
Al5 -0.00090 -0.00084 0.00020
Al6 -0.00103 -0.00967 -0.03374
Al7 0.00043 -0.00424 0.00112
Al8 0.00019 -0.00035 -0.00350
Al9 0.15826 0.00327 0.00616
Al10 0.00155 0.00011 0.00093
Cl1 -0.00047 0.00052 0.00006
Cl2 -0.00957 0.00088 0.00197
Cl3 0.00083 -0.00066 -0.00017
Cl4 -0.00047 0.00019 0.00025
Cl5 0.00165 -0.00029 0.00008
Cl6 0.00357 0.00264 0.00250
Cl7 -0.00016 0.00451 -0.00300
Cl8 0.00032 -0.00002 -0.00049
Cl9 0.00597 0.00158 0.00245
Cl10 -0.01669 0.00198 0.00498
Cl11 -0.00143 0.00001 0.00048
Cl12 0.00107 -0.00074 0.00006
Cl13 0.00017 0.00024 0.00019
Cl14 0.00172 -0.00031 -0.00137
Cl15 0.00002 -0.00052 -0.00019
Cl16 -0.00090 0.00030 0.00190
Cl17 -0.05230 0.01571 -0.00264
Cl18 -0.05991 0.00601 0.01323
Cl19 -0.00089 0.00040 -0.00013
Cl20 0.00041 0.00029 -0.00137
Cl21 0.00039 -0.00040 -0.00050
Cl22 0.00047 0.00158 0.00142
Cl23 -0.00020 0.00074 0.00042
Cl24 -0.00046 -0.00044 -0.00087
Cl25 -0.01068 0.00259 0.00073
Cl26 -0.00058 -0.00026 0.00020
Cl27 0.00137 -0.00069 -0.00082
Cl28 -0.00136 0.00110 0.00039
Cl29 0.00058 0.00441 0.00179
Cl30 0.00175 -0.00107 -0.00232
Cl31 -0.00115 0.00116 0.00000
Cl32 0.00081 -0.00159 0.00096
Cl33 -0.00041 -0.00131 0.00048
Cl34 -0.00101 0.00097 -0.00044
Cl35 -0.00093 0.00165 0.00007
Cl36 0.00155 -0.00094 -0.00098
Cl37 0.00034 0.00120 0.00097
Cl38 0.00006 -0.00136 0.00545
Cl39 -0.01487 0.00307 -0.00078
Cl40 0.00588 0.00432 0.00203
Cl41 -0.00046 0.00192 0.00014
Cl42 -0.00017 -0.00037 -0.00086
Bi1 0.00326 -0.00010 -0.00263
Bi2 -0.00785 -0.00027 -0.00273
Bi3 0.00071 -0.00062 0.00199
Bi4 0.00065 0.00102 -0.00018

Al9 moved by 0.00360 0.01456 0.00002
Al1 -0.00229 -0.00048 0.00014
Al2 0.03329 0.00915 -0.00271
Al3 0.00192 0.00130 -0.00111
Al4 -0.00023 -0.00079 0.00073
Al5 -0.00018 0.00187 -0.00006
Al6 0.00769 -0.00216 0.00735
Al7 0.00194 0.00415 -0.00430
Al8 0.00067 -0.00110 0.00067
Al9 -0.04163 -0.14916 0.00409
Al10 -0.00055 -0.00122 -0.00155
Cl1 -0.00040 0.00025 -0.00004
Cl2 0.00067 0.01752 0.00709
Cl3 0.00094 0.00018 -0.00038
Cl4 -0.00089 0.00037 -0.00034
Cl5 -0.00082 -0.00158 0.00039
Cl6 -0.00397 -0.00256 -0.00480
Cl7 -0.00294 -0.00145 0.00453
Cl8 0.00083 -0.00094 0.00008
Cl9 -0.00066 -0.00050 -0.00036
Cl10 0.00014 0.00993 0.00980
Cl11 -0.00040 0.00145 -0.00008
Cl12 0.00031 -0.00058 -0.00075
Cl13 -0.00008 0.00136 -0.00040
Cl14 0.00041 -0.00157 -0.00042
Cl15 -0.00128 -0.00196 0.00049
Cl16 0.00179 0.00053 0.00098
Cl17 0.00875 0.01165 -0.00068
Cl18 0.01057 0.00688 -0.00072
Cl19 -0.00060 0.00096 -0.00101
Cl20 0.00049 -0.00065 -0.00039
Cl21 0.00000 -0.00237 0.00025
Cl22 -0.00107 0.00067 0.00073
Cl23 -0.00036 0.00102 0.00028
Cl24 0.00207 0.00300 0.00578
Cl25 0.00300 0.05654 0.01063
Cl26 -0.00291 -0.00497 0.00282
Cl27 0.00236 -0.00386 -0.00057
Cl28 -0.00153 0.00041 -0.00022
Cl29 -0.00339 0.00034 0.00044
Cl30 0.00128 -0.00107 -0.00103
Cl31 -0.00102 0.00080 0.00048
Cl32 0.00059 -0.00101 -0.00109
Cl33 0.00016 -0.00028 -0.00017
Cl34 -0.00050 0.00040 0.00150
Cl35 -0.00117 0.00026 -0.00025
Cl36 0.00124 -0.00124 -0.00128
Cl37 -0.00031 -0.00140 0.00114
Cl38 -0.00056 0.00177 -0.00095
Cl39 -0.00980 0.05058 -0.01030
Cl40 -0.00257 0.00052 0.00009
Cl41 -0.00216 -0.00014 0.00113
Cl42 0.00079 -0.00052 0.00158
Bi1 -0.00309 -0.01035 -0.03045
Bi2 0.00405 0.00233 0.00246
Bi3 0.00146 0.00245 -0.00011
Bi4 -0.00007 0.00528 0.00088

Al9 moved by -0.00360 -0.01456 -0.00002
Al1 0.00293 0.00052 0.00194
Al2 -0.03336 -0.00903 0.00133
Al3 -0.00224 -0.00180 0.00121
Al4 0.00004 0.00152 -0.00013
Al5 -0.00219 -0.00247 0.00119
Al6 -0.00802 0.00228 -0.00734
Al7 -0.00169 -0.00441 0.00374
Al8 -0.00062 0.00169 0.00044
Al9 0.04180 0.14932 -0.00444
Al10 0.00105 0.00047 0.00307
Cl1 -0.00030 0.00082 -0.00023
Cl2 0.00030 -0.02072 -0.00691
Cl3 0.00007 -0.00149 -0.00019
Cl4 -0.00041 -0.00003 0.00003
Cl5 0.00038 0.00175 0.00005
Cl6 0.00641 0.00029 0.00345
Cl7 0.00261 0.00178 -0.00383
Cl8 -0.00016 0.00027 -0.00127
Cl9 0.00170 -0.00140 0.00022
Cl10 -0.00063 -0.00871 -0.00828
Cl11 -0.00087 -0.00066 0.00014
Cl12 0.00053 -0.00115 -0.00095
Cl13 -0.00018 0.00058 0.00051
Cl14 0.00093 -0.00080 -0.00121
Cl15 0.00262 0.00020 -0.00105
Cl16 -0.00217 -0.00019 0.00057
Cl17 -0.01076 -0.01037 0.00160
Cl18 -0.00905 -0.00765 0.00098
Cl19 0.00067 -0.00068 0.00062
Cl20 0.00064 0.00092 -0.00217
Cl21 0.00093 0.00060 -0.00096
Cl22 -0.00032 0.00151 0.00152
Cl23 -0.00072 0.00012 0.00025
Cl24 -0.00221 -0.00459 -0.00758
Cl25 -0.00414 -0.05913 -0.00799
Cl26 0.00316 0.00378 -0.00242
Cl27 -0.00036 0.00161 -0.00097
Cl28 -0.00012 0.00172 0.00068
Cl29 0.00144 0.00061 0.00008
Cl30 -0.00048 -0.00089 -0.00134
Cl31 -0.00138 0.00161 -0.00023
Cl32 0.00060 -0.00155 0.00101
Cl33 -0.00010 -0.00089 -0.00030
Cl34 -0.00054 0.00084 -0.00069
Cl35 -0.00047 0.00184 0.00066
Cl36 0.00204 -0.00052 -0.00034
Cl37 -0.00016 0.00266 0.00122
Cl38 0.00126 -0.00247 0.00068
Cl39 0.01074 -0.04568 0.00863
Cl40 0.00112 0.00071 0.00153
Cl41 -0.00003 0.00263 -0.00027
Cl42 0.00057 -0.00073 -0.00232
Bi1 0.00240 0.01244 0.02922
Bi2 -0.00522 -0.00195 -0.00147
Bi3 0.00051 -0.00269 0.00055
Bi4 0.00143 -0.00242 -0.00222

Al9 moved by 0.00005 0.00069 0.01498
Al1 0.00318 -0.00005 0.00740
Al2 -0.00621 -0.00063 -0.00652
Al3 0.00268 0.00019 -0.00171
Al4 0.00047 0.00069 0.00292
Al5 -0.00493 -0.00280 0.00186
Al6 0.03365 0.00034 0.00113
Al7 0.00024 -0.00038 0.00053
Al8 0.00178 -0.00263 0.00823
Al9 -0.00601 -0.00077 -0.14169
Al10 -0.00020 -0.00310 0.00520
Cl1 0.00042 0.00127 -0.00215
Cl2 -0.00477 0.02441 0.04090
Cl3 -0.00042 -0.00077 -0.00104
Cl4 -0.00077 0.00006 -0.00250
Cl5 -0.00026 -0.00081 0.00057
Cl6 0.00131 -0.00047 0.00205
Cl7 -0.00003 0.00146 0.00089
Cl8 0.00025 -0.00060 -0.00357
Cl9 -0.00017 -0.00092 0.00096
Cl10 -0.01507 0.00864 0.04716
Cl11 -0.00047 0.00209 -0.00111
Cl12 -0.00034 -0.00101 -0.00304
Cl13 -0.00021 0.00068 -0.00014
Cl14 0.00025 -0.00225 0.00161
Cl15 0.00208 0.00191 -0.00147
Cl16 -0.00289 -0.00006 -0.00155
Cl17 0.00006 -0.00063 0.01011
Cl18 -0.00106 0.00198 0.01521
Cl19 -0.00315 0.00123 -0.00575
Cl20 0.00100 0.00063 -0.00331
Cl21 0.00098 -0.00210 -0.00032
Cl22 -0.00093 0.00077 0.00074
Cl23 -0.00083 0.00054 -0.00063
Cl24 -0.00221 -0.00035 -0.00375
Cl25 -0.00039 -0.00240 0.01337
Cl26 0.00051 0.00018 0.00103
Cl27 0.00034 -0.00055 -0.00050
Cl28 0.00001 0.00149 0.00130
Cl29 -0.00561 -0.00208 0.00145
Cl30 0.00087 -0.00121 -0.00161
Cl31 -0.00145 0.00180 -0.00233
Cl32 0.00051 -0.00116 -0.00016
Cl33 0.00015 0.00023 -0.00127
Cl34 -0.00066 0.00045 -0.00113
Cl35 0.00266 0.00796 -0.00324
Cl36 0.00254 -0.00033 -0.00013
Cl37 -0.00075 -0.00023 0.00326
Cl38 -0.00219 0.00232 -0.00247
Cl39 0.00313 -0.00648 0.00967
Cl40 -0.00069 0.00097 0.00217
Cl41 -0.00070 0.00148 0.00024
Cl42 0.00067 -0.00059 -0.00108
Bi1 0.00401 -0.03183 0.01691
Bi2 -0.00042 -0.00095 -0.00135
Bi3 -0.00087 0.00100 0.00391
Bi4 0.00090 0.00334 -0.00528

Al9 moved by -0.00005 -0.00069 -0.01498
Al1 -0.00256 0.00009 -0.00531
Al2 0.00570 0.00063 0.00520
Al3 -0.00300 -0.00070 0.00182
Al4 -0.00066 0.00005 -0.00233
Al5 0.00254 0.00219 -0.00076
Al6 -0.03440 -0.00030 -0.00112
Al7 -0.00001 0.00011 -0.00104
Al8 -0.00174 0.00324 -0.00714
Al9 0.00778 0.00109 0.14124
Al10 0.00070 0.00237 -0.00366
Cl1 -0.00111 -0.00020 0.00188
Cl2 0.00540 -0.02626 -0.03529
Cl3 0.00142 -0.00054 0.00047
Cl4 -0.00052 0.00028 0.00219
Cl5 -0.00017 0.00097 -0.00013
Cl6 0.00117 -0.00179 -0.00334
Cl7 -0.00026 -0.00114 -0.00026
Cl8 0.00042 -0.00006 0.00239
Cl9 0.00122 -0.00097 -0.00110
Cl10 0.01457 -0.00891 -0.05108
Cl11 -0.00080 -0.00131 0.00118
Cl12 0.00119 -0.00073 0.00134
Cl13 -0.00005 0.00124 0.00027
Cl14 0.00109 -0.00013 -0.00324
Cl15 -0.00075 -0.00365 0.00091
Cl16 0.00251 0.00040 0.00309
Cl17 -0.00251 0.00196 -0.00920
Cl18 0.00280 -0.00288 -0.01496
Cl19 0.00324 -0.00095 0.00538
Cl20 0.00013 -0.00037 0.00075
Cl21 -0.00005 0.00034 -0.00039
Cl22 -0.00045 0.00141 0.00151
Cl23 -0.00025 0.00061 0.00115
Cl24 0.00208 -0.00121 0.00202
Cl25 -0.00106 0.00587 -0.01196
Cl26 -0.00025 -0.00135 -0.00066
Cl27 0.00167 -0.00172 -0.00104
Cl28 -0.00166 0.00065 -0.00082
Cl29 0.00370 0.00308 -0.00095
Cl30 -0.00007 -0.00075 -0.00078
Cl31 -0.00095 0.00062 0.00257
Cl32 0.00068 -0.00141 0.00009
Cl33 -0.00009 -0.00141 0.00080
Cl34 -0.00038 0.00079 0.00193
Cl35 -0.00427 -0.00582 0.00362
Cl36 0.00074 -0.00143 -0.00148
Cl37 0.00028 0.00150 -0.00090
Cl38 0.00292 -0.00306 0.00221
Cl39 -0.00226 0.00585 -0.01004
Cl40 -0.00074 0.00026 -0.00055
Cl41 -0.00148 0.00101 0.00062
Cl42 0.00069 -0.00067 0.00032
Bi1 -0.00470 0.03353 -0.01818
Bi2 -0.00079 0.00135 0.00231
Bi3 0.00285 -0.00126 -0.00345
Bi4 0.00047 -0.00049 0.00391

Al10 moved by 0.01500 -0.00003 -0.00002
Al1 0.00051 -0.00147 0.00125
Al2 -0.00018 0.00068 0.00310
Al3 0.00002 0.00010 -0.00105
Al4 0.00540 0.00103 0.00265
Al5 -0.00508 0.00090 0.00007
Al6 -0.00077 0.00422 -0.00144
Al7 0.00139 0.00928 0.03339
Al8 0.00275 0.03424 -0.00618
Al9 -0.00073 -0.00054 -0.00060
Al10 -0.14161 -0.00692 -0.00344
Cl1 0.00867 0.00002 -0.00041
Cl2 0.00079 -0.00204 0.00042
Cl3 -0.00076 0.00018 -0.00071
Cl4 -0.00250 -0.00298 -0.00239
Cl5 -0.00026 -0.00002 0.00021
Cl6 0.00100 -0.00116 -0.00097
Cl7 0.00003 0.00104 -0.00502
Cl8 0.00027 -0.00115 -0.00008
Cl9 0.00009 -0.00155 0.00031
Cl10 0.00067 0.00025 0.00113
Cl11 0.01470 -0.00155 0.00013
Cl12 -0.00528 -0.00422 -0.00186
Cl13 -0.00074 0.00119 -0.00048
Cl14 0.00062 -0.00119 -0.00089
Cl15 0.00117 -0.00111 -0.00046
Cl16 -0.00029 0.00043 0.00083
Cl17 -0.00057 0.00128 -0.00020
Cl18 0.00115 -0.00078 0.00110
Cl19 0.00078 -0.00028 -0.00025
Cl20 0.00937 0.00018 -0.00160
Cl21 -0.00179 -0.00523 -0.00218
Cl22 -0.00240 0.00131 0.00191
Cl23 -0.00179 0.00023 0.00001
Cl24 0.00008 -0.00081 -0.00122
Cl25 -0.00057 0.00145 0.00081
Cl26 0.00086 -0.00082 0.00014
Cl27 0.00075 -0.00091 -0.00078
Cl28 -0.00036 0.00086 0.00029
Cl29 -0.00068 0.00014 0.00045
Cl30 -0.00038 -0.00117 -0.00125
Cl31 -0.00144 0.00131 0.00068
Cl32 -0.00026 -0.00103 -0.00120
Cl33 0.04316 -0.01608 0.00278
Cl34 0.05361 -0.00615 -0.01365
Cl35 0.00013 -0.00021 0.00064
Cl36 0.00273 -0.00128 -0.00181
Cl37 -0.00014 0.00047 0.00045
Cl38 0.00044 -0.00480 0.00333
Cl39 0.00120 0.00020 -0.00066
Cl40 -0.00157 0.00037 -0.00032
Cl41 -0.00787 -0.00129 -0.00234
Cl42 0.01661 -0.00193 -0.00409
Bi1 -0.00056 0.00299 -0.00081
Bi2 0.00025 -0.00003 0.00224
Bi3 0.00862 0.00255 -0.00128
Bi4 0.00074 0.00180 0.00131

Al10 moved by -0.01500 0.00003 0.00002
Al1 0.00010 0.00150 0.00082
Al2 -0.00025 -0.00056 -0.00443
Al3 -0.00031 -0.00063 0.00117
Al4 -0.00560 -0.00032 -0.00207
Al5 0.00270 -0.00158 0.00118
Al6 0.00037 -0.00421 0.00139
Al7 -0.00121 -0.00946 -0.03361
Al8 -0.00265 -0.03397 0.00735
Al9 0.00186 0.00044 0.00024
Al10 0.14185 0.00673 0.00422
Cl1 -0.00939 0.00119 0.00063
Cl2 0.00019 -0.00098 0.00002
Cl3 0.00176 -0.00147 0.00014
Cl4 0.00119 0.00336 0.00210
Cl5 -0.00018 0.00020 0.00023
Cl6 0.00149 -0.00111 -0.00035
Cl7 -0.00031 -0.00072 0.00564
Cl8 0.00041 0.00048 -0.00110
Cl9 0.00096 -0.00033 -0.00044
Cl10 -0.00116 0.00084 0.00022
Cl11 -0.01601 0.00291 -0.00017
Cl12 0.00613 0.00250 0.00017
Cl13 0.00048 0.00074 0.00060
Cl14 0.00072 -0.00117 -0.00075
Cl15 0.00018 -0.00062 -0.00012
Cl16 -0.00008 -0.00008 0.00072
Cl17 -0.00133 0.00004 0.00113
Cl18 0.00002 -0.00007 -0.00083
Cl19 -0.00071 0.00056 -0.00012
Cl20 -0.00825 -0.00047 -0.00085
Cl21 0.00273 0.00342 0.00144
Cl22 0.00101 0.00086 0.00033
Cl23 0.00070 0.00093 0.00052
Cl24 -0.00021 -0.00076 -0.00055
Cl25 -0.00086 0.00157 0.00067
Cl26 -0.00060 -0.00038 0.00025
Cl27 0.00125 -0.00136 -0.00076
Cl28 -0.00131 0.00128 0.00016
Cl29 -0.00128 0.00085 0.00006
Cl30 0.00119 -0.00079 -0.00113
Cl31 -0.00096 0.00109 -0.00042
Cl32 0.00146 -0.00152 0.00114
Cl33 -0.04855 0.01489 -0.00310
Cl34 -0.04892 0.00710 0.01473
Cl35 -0.00173 0.00230 -0.00025
Cl36 0.00051 -0.00047 0.00018
Cl37 -0.00033 0.00080 0.00190
Cl38 0.00025 0.00412 -0.00362
Cl39 -0.00034 -0.00049 0.00014
Cl40 0.00012 0.00084 0.00193
Cl41 0.00568 0.00377 0.00320
Cl42 -0.01518 0.00053 0.00278
Bi1 -0.00018 -0.00099 -0.00056
Bi2 -0.00145 0.00043 -0.00126
Bi3 -0.00664 -0.00277 0.00174
Bi4 0.00065 0.00103 -0.00265

Al10 moved by 0.00360 0.01456 0.00002
Al1 -0.00093 0.00202 0.00250
Al2 0.00039 -0.00120 -0.00043
Al3 0.00045 0.00209 0.00071
Al4 0.00395 0.00147 0.00135
Al5 -0.00146 -0.01453 -0.03041
Al6 0.00152 0.00409 -0.00432
Al7 0.00911 -0.00222 0.00725
Al8 0.03379 0.00845 -0.00246
Al9 -0.00022 -0.00089 -0.00290
Al10 -0.04030 -0.15582 0.00552
Cl1 0.00161 0.02223 0.00979
Cl2 0.00062 -0.00243 0.00078
Cl3 0.00119 -0.00130 -0.00018
Cl4 -0.00616 -0.00098 -0.00298
Cl5 0.00003 0.00082 0.00010
Cl6 0.00111 -0.00095 -0.00079
Cl7 -0.00120 0.00232 -0.00057
Cl8 0.00051 -0.00239 -0.00053
Cl9 -0.00036 -0.00230 0.00054
Cl10 -0.00010 0.00063 0.00262
Cl11 -0.01101 0.05312 -0.00854
Cl12 -0.00137 -0.00089 -0.00120
Cl13 -0.00071 0.00109 -0.00137
Cl14 0.00061 -0.00163 -0.00053
Cl15 -0.00175 -0.00445 0.00421
Cl16 -0.00088 -0.00034 -0.00005
Cl17 -0.00080 0.00087 0.00058
Cl18 0.00064 -0.00060 0.00130
Cl19 -0.00284 -0.00432 0.00270
Cl20 0.00235 0.06014 0.00348
Cl21 -0.00196 -0.00148 -0.00064
Cl22 -0.00076 0.00066 0.00044
Cl23 -0.00080 -0.00097 0.00035
Cl24 -0.00047 -0.00168 -0.00245
Cl25 -0.00063 0.00094 0.00134
Cl26 -0.00061 0.00024 -0.00082
Cl27 0.00104 -0.00042 -0.00073
Cl28 -0.00103 0.00240 -0.00065
Cl29 -0.00146 -0.00078 0.00093
Cl30 0.00063 -0.00134 -0.00142
Cl31 -0.00115 0.00061 0.00029
Cl32 0.00007 -0.00032 -0.00105
Cl33 0.00725 0.01201 -0.00072
Cl34 0.00886 0.00871 -0.00067
Cl35 -0.00356 0.00110 0.00348
Cl36 0.00432 0.00052 0.00348
Cl37 -0.00041 0.00049 0.00193
Cl38 -0.00232 -0.00188 0.00397
Cl39 0.00070 0.00076 -0.00033
Cl40 -0.00097 0.00073 0.00070
Cl41 -0.00285 0.00103 0.00039
Cl42 0.00037 0.01037 0.01003
Bi1 0.00411 0.00519 -0.00110
Bi2 -0.00043 -0.00146 0.00164
Bi3 0.00335 0.00191 -0.00125
Bi4 0.00089 0.00062 -0.00333

Al10 moved by -0.00360 -0.01456 -0.00002
Al1 0.00156 -0.00198 -0.00042
Al2 -0.00081 0.00133 -0.00094
Al3 -0.00076 -0.00262 -0.00061
Al4 -0.00417 -0.00072 -0.00074
Al5 -0.00092 0.01380 0.03130
Al6 -0.00194 -0.00406 0.00429
Al7 -0.00894 0.00189 -0.00785
Al8 -0.03409 -0.00785 0.00360
Al9 0.00135 0.00080 0.00254
Al10 0.04156 0.15576 -0.00381
Cl1 -0.00230 -0.02098 -0.00976
Cl2 0.00036 -0.00059 -0.00033
Cl3 -0.00019 -0.00001 -0.00039
Cl4 0.00492 0.00132 0.00268
Cl5 -0.00047 -0.00063 0.00033
Cl6 0.00138 -0.00133 -0.00053
Cl7 0.00090 -0.00202 0.00126
Cl8 0.00017 0.00174 -0.00066
Cl9 0.00142 0.00042 -0.00067
Cl10 -0.00038 0.00047 -0.00129
Cl11 0.00956 -0.05797 0.00977
Cl12 0.00222 -0.00086 -0.00051
Cl13 0.00045 0.00084 0.00149
Cl14 0.00073 -0.00073 -0.00110
Cl15 0.00308 0.00269 -0.00476
Cl16 0.00051 0.00068 0.00159
Cl17 -0.00111 0.00044 0.00035
Cl18 0.00055 -0.00025 -0.00103
Cl19 0.00292 0.00460 -0.00308
Cl20 -0.00132 -0.05470 -0.00742
Cl21 0.00289 -0.00026 -0.00008
Cl22 -0.00062 0.00152 0.00181
Cl23 -0.00028 0.00212 0.00017
Cl24 0.00032 0.00013 0.00070
Cl25 -0.00081 0.00208 0.00014
Cl26 0.00087 -0.00143 0.00122
Cl27 0.00097 -0.00185 -0.00081
Cl28 -0.00062 -0.00026 0.00112
Cl29 -0.00049 0.00177 -0.00041
Cl30 0.00018 -0.00062 -0.00095
Cl31 -0.00126 0.00181 -0.00004
Cl32 0.00112 -0.00225 0.00097
Cl33 -0.00707 -0.01320 0.00026
Cl34 -0.01018 -0.00753 0.00149
Cl35 0.00189 0.00100 -0.00305
Cl36 -0.00101 -0.00226 -0.00504
Cl37 -0.00006 0.00078 0.00044
Cl38 0.00305 0.00115 -0.00426
Cl39 0.00015 -0.00105 -0.00020
Cl40 -0.00048 0.00048 0.00091
Cl41 0.00069 0.00148 0.00049
Cl42 0.00100 -0.01177 -0.01092
Bi1 -0.00482 -0.00319 -0.00029
Bi2 -0.00076 0.00186 -0.00065
Bi3 -0.00139 -0.00219 0.00171
Bi4 0.00049 0.00220 0.00197

Al10 moved by 0.00005 0.00069 0.01498
Al1 0.00067 0.00128 -0.00203
Al2 0.00149 -0.00260 0.00739
Al3 -0.00120 0.00034 0.00306
Al4 -0.00037 -0.00051 -0.00116
Al5 -0.00193 -0.03252 0.01438
Al6 -0.00005 -0.00046 0.00058
Al7 0.03396 0.00025 0.00079
Al8 -0.00496 -0.00095 -0.00454
Al9 0.00037 -0.00244 0.00422
Al10 -0.00484 -0.00213 -0.15513
Cl1 -0.00077 0.02324 0.04249
Cl2 0.00034 -0.00002 -0.00234
Cl3 0.00093 -0.00087 0.00024
Cl4 -0.00070 0.00095 0.00193
Cl5 -0.00129 0.00020 -0.00027
Cl6 0.00096 -0.00133 -0.00349
Cl7 -0.00280 0.00301 -0.00230
Cl8 0.00020 -0.00099 0.00122
Cl9 0.00088 -0.00083 -0.00053
Cl10 -0.00022 0.00063 0.00006
Cl11 0.00125 -0.00625 0.01004
Cl12 0.00052 -0.00046 0.00058
Cl13 -0.00006 0.00101 -0.00008
Cl14 0.00076 -0.00042 -0.00286
Cl15 0.00126 0.00018 -0.00031
Cl16 0.00022 0.00015 0.00140
Cl17 -0.00094 0.00135 -0.00066
Cl18 0.00044 -0.00055 -0.00118
Cl19 0.00022 0.00070 0.00056
Cl20 0.00019 -0.00361 0.01319
Cl21 -0.00426 -0.00458 0.00085
Cl22 -0.00091 0.00098 0.00045
Cl23 -0.00070 0.00031 0.00067
Cl24 0.00054 -0.00058 0.00002
Cl25 -0.00077 0.00178 -0.00096
Cl26 -0.00284 0.00041 -0.00526
Cl27 0.00011 -0.00154 -0.00111
Cl28 -0.00295 0.00318 -0.00520
Cl29 -0.00063 -0.00020 0.00026
Cl30 0.00044 -0.00100 -0.00137
Cl31 -0.00123 0.00082 0.00220
Cl32 0.00067 -0.00143 0.00012
Cl33 0.00036 -0.00082 0.00902
Cl34 -0.00306 0.00294 0.01613
Cl35 0.00356 0.00610 -0.00203
Cl36 -0.00296 0.00178 -0.00531
Cl37 0.00014 0.00025 -0.00289
Cl38 0.00034 0.00087 0.00049
Cl39 0.00043 0.00159 -0.00155
Cl40 -0.00168 0.00048 -0.00137
Cl41 -0.00159 0.00116 0.00139
Cl42 -0.01474 0.01217 0.05780
Bi1 -0.00207 -0.00350 0.00213
Bi2 0.00023 0.00124 0.00300
Bi3 0.00408 0.00130 -0.00233
Bi4 0.00497 -0.00004 0.00963

Al10 moved by -0.00005 -0.00069 -0.01498
Al1 -0.00005 -0.00125 0.00412
Al2 -0.00190 0.00270 -0.00874
Al3 0.00089 -0.00086 -0.00297
Al4 0.00018 0.00125 0.00178
Al5 -0.00042 0.03228 -0.01334
Al6 -0.00036 0.00051 -0.00065
Al7 -0.03340 -0.00051 -0.00138
Al8 0.00511 0.00165 0.00560
Al9 0.00076 0.00232 -0.00460
Al10 0.00479 0.00052 0.15665
Cl1 0.00023 -0.02335 -0.04819
Cl2 0.00064 -0.00299 0.00278
Cl3 0.00007 -0.00043 -0.00081
Cl4 -0.00059 -0.00063 -0.00226
Cl5 0.00086 -0.00002 0.00072
Cl6 0.00152 -0.00094 0.00217
Cl7 0.00248 -0.00267 0.00297
Cl8 0.00047 0.00032 -0.00241
Cl9 0.00018 -0.00106 0.00041
Cl10 -0.00027 0.00047 0.00130
Cl11 -0.00253 0.00746 -0.01016
Cl12 0.00032 -0.00129 -0.00229
Cl13 -0.00020 0.00092 0.00018
Cl14 0.00058 -0.00195 0.00123
Cl15 0.00008 -0.00193 -0.00026
Cl16 -0.00058 0.00019 0.00013
Cl17 -0.00096 -0.00003 0.00159
Cl18 0.00075 -0.00031 0.00146
Cl19 -0.00015 -0.00044 -0.00091
Cl20 0.00095 0.00358 -0.01566
Cl21 0.00514 0.00278 -0.00154
Cl22 -0.00046 0.00119 0.00181
Cl23 -0.00039 0.00084 -0.00015
Cl24 -0.00068 -0.00098 -0.00180
Cl25 -0.00066 0.00124 0.00244
Cl26 0.00309 -0.00160 0.00565
Cl27 0.00191 -0.00072 -0.00043
Cl28 0.00130 -0.00106 0.00568
Cl29 -0.00133 0.00118 0.00026
Cl30 0.00038 -0.00096 -0.00100
Cl31 -0.00117 0.00160 -0.00195
Cl32 0.00052 -0.00113 -0.00021
Cl33 0.00018 -0.00038 -0.00948
Cl34 0.00150 -0.00165 -0.01530
Cl35 -0.00524 -0.00406 0.00243
Cl36 0.00626 -0.00357 0.00370
Cl37 -0.00060 0.00101 0.00525
Cl38 0.00035 -0.00159 -0.00072
Cl39 0.00042 -0.00186 0.00102
Cl40 0.00022 0.00073 0.00298
Cl41 -0.00060 0.00134 -0.00052
Cl42 0.01619 -0.01186 -0.05289
Bi1 0.00135 0.00551 -0.00348
Bi2 -0.00142 -0.00085 -0.00199
Bi3 -0.00210 -0.00156 0.00276
Bi4 -0.00360 0.00288 -0.01098

Cl1 moved by 0.01500 -0.00003 -0.00002
Al1 -0.00016 0.00014 0.00091
Al2 -0.00030 -0.00011 -0.00100
Al3 -0.00020 -0.00008 -0.00004
Al4 -0.00046 0.00041 -0.00001
Al5 0.00651 0.00079 0.00024
Al6 -0.00008 -0.00034 0.00025
Al7 0.00082 -0.00115 -0.00301
Al8 0.00005 -0.00246 0.00075
Al9 0.00068 -0.00013 0.00060
Al10 0.00929 -0.00073 0.00000
Cl1 -0.04498 -0.00222 0.00359
Cl2 0.00017 -0.00011 -0.00067
Cl3 0.00118 -0.00124 -0.00012
Cl4 0.00048 0.00139 -0.00024
Cl5 -0.00001 0.00047 0.00033
Cl6 0.00144 -0.00117 -0.00088
Cl7 -0.00016 0.00000 0.00086
Cl8 0.00041 -0.00027 -0.00059
Cl9 0.00055 -0.00092 -0.00008
Cl10 -0.00038 0.00059 0.00052
Cl11 -0.00211 0.00142 -0.00089
Cl12 0.00075 -0.00062 -0.00069
Cl13 -0.00010 0.00096 0.00011
Cl14 0.00067 -0.00131 -0.00071
Cl15 0.00000 -0.00098 -0.00014
Cl16 0.00037 0.00006 0.00092
Cl17 -0.00089 0.00067 0.00047
Cl18 0.00043 -0.00040 -0.00009
Cl19 0.00001 0.00021 -0.00018
Cl20 -0.00327 -0.00081 -0.00167
Cl21 0.00059 -0.00047 -0.00027
Cl22 -0.00053 0.00104 0.00114
Cl23 -0.00031 0.00053 0.00035
Cl24 0.00018 -0.00064 -0.00058
Cl25 -0.00078 0.00144 0.00027
Cl26 0.00011 -0.00055 0.00024
Cl27 0.00139 -0.00120 -0.00083
Cl28 -0.00188 0.00115 0.00028
Cl29 -0.00107 0.00046 0.00026
Cl30 0.00054 -0.00098 -0.00115
Cl31 -0.00110 0.00115 0.00013
Cl32 0.00046 -0.00130 0.00006
Cl33 0.00800 -0.00030 -0.00947
Cl34 0.00455 0.00279 0.01115
Cl35 0.00964 0.01518 -0.00456
Cl36 0.01000 -0.01082 0.00401
Cl37 -0.00030 0.00062 0.00184
Cl38 0.00032 0.00012 -0.00047
Cl39 0.00041 -0.00006 -0.00035
Cl40 -0.00061 0.00064 0.00091
Cl41 -0.00003 0.00164 0.00088
Cl42 -0.00021 -0.00058 -0.00033
Bi1 -0.00003 -0.00256 0.00085
Bi2 -0.00096 0.00027 0.00039
Bi3 0.00030 -0.00035 0.00035
Bi4 0.00059 0.00070 -0.00366

Cl1 moved by -0.01500 0.00003 0.00002
Al1 0.00077 -0.00010 0.00116
Al2 -0.00012 0.00022 -0.00035
Al3 -0.00011 -0.00045 0.00014
Al4 0.00026 0.00032 0.00061
Al5 -0.00890 -0.00173 0.00084
Al6 -0.00033 0.00038 -0.00029
Al7 -0.00057 0.00087 0.00247
Al8 0.00000 0.00306 0.00035
Al9 0.00044 0.00003 -0.00094
Al10 -0.00877 -0.00019 0.00124
Cl1 0.04427 0.00347 -0.00370
Cl2 0.00080 -0.00289 0.00109
Cl3 -0.00015 -0.00010 -0.00045
Cl4 -0.00181 -0.00109 -0.00006
Cl5 -0.00043 -0.00029 0.00011
Cl6 0.00105 -0.00110 -0.00045
Cl7 -0.00014 0.00032 -0.00018
Cl8 0.00027 -0.00040 -0.00060
Cl9 0.00051 -0.00097 -0.00005
Cl10 -0.00011 0.00050 0.00083
Cl11 0.00084 -0.00058 0.00093
Cl12 0.00010 -0.00111 -0.00101
Cl13 -0.00016 0.00097 0.00000
Cl14 0.00067 -0.00106 -0.00093
Cl15 0.00133 -0.00078 -0.00041
Cl16 -0.00074 0.00028 0.00062
Cl17 -0.00101 0.00064 0.00046
Cl18 0.00075 -0.00045 0.00036
Cl19 0.00007 0.00007 -0.00019
Cl20 0.00441 0.00088 -0.00101
Cl21 0.00035 -0.00130 -0.00044
Cl22 -0.00085 0.00114 0.00111
Cl23 -0.00077 0.00062 0.00017
Cl24 -0.00031 -0.00093 -0.00119
Cl25 -0.00065 0.00158 0.00120
Cl26 0.00014 -0.00063 0.00014
Cl27 0.00062 -0.00107 -0.00071
Cl28 0.00022 0.00097 0.00023
Cl29 -0.00089 0.00052 0.00026
Cl30 0.00028 -0.00098 -0.00122
Cl31 -0.00130 0.00126 0.00012
Cl32 0.00073 -0.00125 -0.00014
Cl33 -0.00809 -0.00085 0.00923
Cl34 -0.00550 -0.00151 -0.01015
Cl35 -0.01110 -0.01279 0.00486
Cl36 -0.00685 0.00929 -0.00569
Cl37 -0.00016 0.00064 0.00052
Cl38 0.00038 -0.00085 0.00021
Cl39 0.00044 -0.00022 -0.00018
Cl40 -0.00084 0.00057 0.00071
Cl41 -0.00215 0.00086 -0.00002
Cl42 0.00157 -0.00067 -0.00043
Bi1 -0.00067 0.00456 -0.00222
Bi2 -0.00024 0.00012 0.00060
Bi3 0.00167 0.00010 0.00010
Bi4 0.00078 0.00214 0.00231

Cl1 moved by 0.00360 0.01456 0.00002
Al1 -0.00005 -0.00191 0.00047
Al2 -0.00040 0.00003 -0.00078
Al3 -0.00027 -0.00092 0.00026
Al4 -0.00085 0.00014 -0.00038
Al5 0.00118 0.05727 -0.00532
Al6 -0.00058 -0.00093 0.00085
Al7 0.00005 0.00067 0.00023
Al8 -0.00437 -0.00093 0.00193
Al9 0.00061 -0.00036 0.00074
Al10 0.00186 0.02120 0.02245
Cl1 -0.01407 -0.12672 -0.00913
Cl2 0.00013 0.00023 -0.00065
Cl3 -0.00040 0.00043 -0.00045
Cl4 0.00218 0.00146 -0.00037
Cl5 -0.00029 -0.00063 0.00040
Cl6 0.00116 -0.00111 -0.00041
Cl7 -0.00009 -0.00001 0.00015
Cl8 0.00040 0.00014 -0.00058
Cl9 0.00069 -0.00060 -0.00024
Cl10 -0.00025 0.00061 0.00013
Cl11 0.00279 0.00831 -0.01286
Cl12 0.00072 -0.00087 -0.00099
Cl13 -0.00005 0.00089 0.00066
Cl14 0.00067 -0.00104 -0.00104
Cl15 0.00109 0.00040 -0.00097
Cl16 0.00018 0.00058 0.00136
Cl17 -0.00088 0.00085 0.00036
Cl18 0.00058 -0.00036 -0.00016
Cl19 0.00049 0.00109 -0.00074
Cl20 -0.00115 0.02274 0.01769
Cl21 0.00062 -0.00135 -0.00033
Cl22 -0.00085 0.00119 0.00119
Cl23 -0.00050 0.00157 0.00018
Cl24 0.00030 -0.00048 -0.00021
Cl25 -0.00078 0.00186 0.00018
Cl26 0.00015 -0.00085 0.00016
Cl27 0.00085 -0.00187 -0.00088
Cl28 -0.00152 0.00249 -0.00493
Cl29 -0.00087 0.00081 0.00009
Cl30 0.00032 -0.00087 -0.00114
Cl31 -0.00116 0.00151 0.00056
Cl32 0.00064 -0.00170 0.00039
Cl33 0.00254 -0.00281 -0.00258
Cl34 0.00066 -0.00065 0.00205
Cl35 0.01411 0.01554 -0.00566
Cl36 -0.00671 0.00471 -0.00496
Cl37 -0.00019 0.00062 0.00036
Cl38 0.00079 0.00003 -0.00087
Cl39 0.00050 -0.00009 -0.00039
Cl40 -0.00082 0.00062 0.00088
Cl41 -0.00103 0.00103 0.00036
Cl42 0.00063 -0.00154 -0.00030
Bi1 -0.00125 -0.00429 0.00120
Bi2 -0.00028 0.00141 -0.00004
Bi3 0.00105 -0.00020 0.00008
Bi4 0.00170 0.00267 0.00198

Cl1 moved by -0.00360 -0.01456 -0.00002
Al1 0.00067 0.00196 0.00160
Al2 -0.00002 0.00008 -0.00055
Al3 -0.00003 0.00039 -0.00016
Al4 0.00067 0.00058 0.00097
Al5 -0.00365 -0.05291 0.00499
Al6 0.00018 0.00097 -0.00089
Al7 0.00019 -0.00092 -0.00071
Al8 0.00442 0.00148 -0.00085
Al9 0.00052 0.00026 -0.00108
Al10 -0.00147 -0.02211 -0.02070
Cl1 0.01338 0.12238 0.00967
Cl2 0.00084 -0.00324 0.00108
Cl3 0.00143 -0.00174 -0.00012
Cl4 -0.00357 -0.00117 0.00009
Cl5 -0.00016 0.00082 0.00004
Cl6 0.00133 -0.00117 -0.00092
Cl7 -0.00021 0.00034 0.00051
Cl8 0.00028 -0.00081 -0.00060
Cl9 0.00037 -0.00129 0.00011
Cl10 -0.00024 0.00048 0.00122
Cl11 -0.00406 -0.00755 0.01313
Cl12 0.00013 -0.00086 -0.00070
Cl13 -0.00021 0.00104 -0.00056
Cl14 0.00067 -0.00132 -0.00059
Cl15 0.00024 -0.00217 0.00042
Cl16 -0.00055 -0.00024 0.00018
Cl17 -0.00102 0.00046 0.00057
Cl18 0.00060 -0.00050 0.00043
Cl19 -0.00040 -0.00080 0.00036
Cl20 0.00220 -0.02196 -0.01974
Cl21 0.00031 -0.00044 -0.00039
Cl22 -0.00054 0.00099 0.00106
Cl23 -0.00058 -0.00043 0.00035
Cl24 -0.00043 -0.00108 -0.00155
Cl25 -0.00066 0.00116 0.00129
Cl26 0.00010 -0.00033 0.00022
Cl27 0.00116 -0.00039 -0.00066
Cl28 -0.00012 -0.00037 0.00540
Cl29 -0.00109 0.00017 0.00043
Cl30 0.00050 -0.00109 -0.00124
Cl31 -0.00125 0.00090 -0.00031
Cl32 0.00055 -0.00086 -0.00046
Cl33 -0.00237 0.00167 0.00203
Cl34 -0.00177 0.00184 -0.00136
Cl35 -0.01538 -0.01317 0.00593
Cl36 0.00992 -0.00646 0.00333
Cl37 -0.00028 0.00065 0.00199
Cl38 -0.00010 -0.00075 0.00060
Cl39 0.00036 -0.00019 -0.00014
Cl40 -0.00063 0.00059 0.00073
Cl41 -0.00117 0.00144 0.00049
Cl42 0.00074 0.00029 -0.00047
Bi1 0.00055 0.00629 -0.00256
Bi2 -0.00091 -0.00103 0.00104
Bi3 0.00093 -0.00002 0.00037
Bi4 -0.00034 0.00015 -0.00333

Cl1 moved by 0.00005 0.00069 0.01498
Al1 0.00055 0.00009 0.00264
Al2 -0.00029 -0.00015 -0.00372
Al3 -0.00029 0.00026 -0.00224
Al4 0.00045 0.00028 0.00224
Al5 -0.00078 0.00900 0.01485
Al6 0.00002 0.00102 -0.00204
Al7 -0.00008 -0.00123 -0.00558
Al8 0.00352 0.00368 0.00116
Al9 0.00037 0.00009 -0.00217
Al10 -0.00027 0.01131 0.04933
Cl1 0.00292 -0.01639 -0.10990
Cl2 0.00063 -0.00223 0.00096
Cl3 0.00048 -0.00064 -0.00056
Cl4 -0.00131 -0.00047 -0.00146
Cl5 0.00074 0.00028 0.00055
Cl6 0.00094 -0.00087 0.00089
Cl7 -0.00012 -0.00018 0.00185
Cl8 0.00033 -0.00020 -0.00118
Cl9 0.00035 -0.00119 0.00039
Cl10 -0.00012 0.00058 0.00163
Cl11 -0.00381 -0.00976 0.01108
Cl12 -0.00013 -0.00135 -0.00166
Cl13 -0.00027 0.00129 -0.00066
Cl14 0.00077 -0.00186 0.00031
Cl15 0.00068 -0.00159 -0.00112
Cl16 -0.00033 -0.00004 0.00007
Cl17 -0.00099 0.00062 0.00093
Cl18 0.00071 -0.00041 0.00093
Cl19 -0.00049 -0.00044 0.00033
Cl20 0.00032 0.02152 0.00371
Cl21 0.00096 -0.00019 -0.00009
Cl22 -0.00056 0.00119 0.00186
Cl23 -0.00073 0.00050 -0.00005
Cl24 -0.00028 -0.00109 -0.00170
Cl25 -0.00071 0.00119 0.00127
Cl26 0.00020 -0.00066 0.00153
Cl27 0.00223 -0.00058 -0.00081
Cl28 0.00199 -0.00734 0.01375
Cl29 -0.00113 0.00022 0.00063
Cl30 0.00060 -0.00093 -0.00064
Cl31 -0.00122 0.00133 -0.00066
Cl32 0.00047 -0.00092 -0.00083
Cl33 -0.01035 -0.00121 0.00804
Cl34 0.00824 0.00295 0.01265
Cl35 -0.00617 -0.00542 0.00008
Cl36 0.00661 -0.00576 -0.00064
Cl37 -0.00015 0.00034 0.00266
Cl38 0.00005 -0.00098 0.00096
Cl39 0.00039 -0.00012 0.00011
Cl40 -0.00073 0.00073 0.00145
Cl41 -0.00015 0.00204 0.00128
Cl42 0.00111 -0.00014 0.00138
Bi1 0.00009 0.00391 -0.00079
Bi2 -0.00068 -0.00107 0.00097
Bi3 0.00027 -0.00160 0.00045
Bi4 -0.00485 0.00256 -0.00441

Cl1 moved by -0.00005 -0.00069 -0.01498
Al1 0.00007 -0.00005 -0.00055
Al2 -0.00012 0.00026 0.00237
Al3 -0.00001 -0.00079 0.00234
Al4 -0.00064 0.00046 -0.00164
Al5 -0.00159 -0.00947 -0.01378
Al6 -0.00043 -0.00097 0.00199
Al7 0.00033 0.00095 0.00502
Al8 -0.00346 -0.00307 -0.00006
Al9 0.00076 -0.00019 0.00180
Al10 0.00061 -0.01097 -0.04247
Cl1 -0.00346 0.01609 0.10409
Cl2 0.00035 -0.00081 -0.00050
Cl3 0.00052 -0.00067 -0.00001
Cl4 0.00002 0.00081 0.00115
Cl5 -0.00120 -0.00009 -0.00013
Cl6 0.00157 -0.00141 -0.00225
Cl7 -0.00018 0.00050 -0.00117
Cl8 0.00035 -0.00047 -0.00001
Cl9 0.00070 -0.00069 -0.00052
Cl10 -0.00037 0.00051 -0.00027
Cl11 0.00249 0.01032 -0.01078
Cl12 0.00098 -0.00039 -0.00005
Cl13 0.00001 0.00063 0.00077
Cl14 0.00057 -0.00050 -0.00195
Cl15 0.00065 -0.00017 0.00057
Cl16 -0.00005 0.00038 0.00147
Cl17 -0.00092 0.00068 0.00000
Cl18 0.00048 -0.00044 -0.00065
Cl19 0.00058 0.00071 -0.00070
Cl20 0.00080 -0.02100 -0.00630
Cl21 -0.00002 -0.00158 -0.00062
Cl22 -0.00082 0.00098 0.00039
Cl23 -0.00036 0.00065 0.00058
Cl24 0.00014 -0.00047 -0.00007
Cl25 -0.00072 0.00183 0.00022
Cl26 0.00005 -0.00053 -0.00114
Cl27 -0.00023 -0.00168 -0.00073
Cl28 -0.00367 0.00971 -0.01360
Cl29 -0.00083 0.00077 -0.00011
Cl30 0.00022 -0.00104 -0.00173
Cl31 -0.00118 0.00109 0.00090
Cl32 0.00072 -0.00164 0.00075
Cl33 0.01020 0.00005 -0.00838
Cl34 -0.00905 -0.00166 -0.01164
Cl35 0.00442 0.00740 0.00039
Cl36 -0.00324 0.00393 -0.00088
Cl37 -0.00032 0.00093 -0.00030
Cl38 0.00065 0.00026 -0.00122
Cl39 0.00046 -0.00016 -0.00063
Cl40 -0.00072 0.00048 0.00017
Cl41 -0.00202 0.00046 -0.00041
Cl42 0.00025 -0.00111 -0.00214
Bi1 -0.00081 -0.00186 -0.00060
Bi2 -0.00051 0.00146 0.00002
Bi3 0.00170 0.00134 0.00001
Bi4 0.00628 0.00026 0.00302

Cl2 moved by 0.01500 -0.00003 -0.00002
Al1 0.00018 -0.00035 0.00022
Al2 0.00043 -0.00264 -0.00044
Al3 -0.00072 -0.00071 0.00005
Al4 -0.00034 0.00041 0.00033
Al5 0.00076 -0.00140 0.00062
Al6 0.00057 -0.00130 -0.00338
Al7 0.00018 -0.00049 -0.00036
Al8 0.00010 0.00029 0.00010
Al9 0.01059 -0.00234 -0.00518
Al10 0.00055 -0.00031 0.00061
Cl1 -0.00066 0.00025 0.00002
Cl2 -0.03033 0.01075 0.00245
Cl3 0.00057 -0.00054 -0.00034
Cl4 -0.00052 0.00012 -0.00029
Cl5 0.00093 -0.00145 0.00046
Cl6 0.00359 0.00138 -0.00117
Cl7 -0.00023 0.00060 0.00016
Cl8 0.00035 -0.00029 -0.00052
Cl9 0.00150 -0.00045 0.00042
Cl10 -0.00119 0.00072 0.00080
Cl11 -0.00077 0.00033 0.00010
Cl12 0.00058 -0.00085 -0.00075
Cl13 -0.00012 0.00075 0.00006
Cl14 0.00073 -0.00121 -0.00082
Cl15 -0.00068 0.00279 -0.00111
Cl16 0.00010 -0.00113 0.00165
Cl17 0.00714 0.00137 -0.00925
Cl18 0.00655 0.00193 0.01284
Cl19 0.00000 0.00019 -0.00006
Cl20 0.00041 0.00028 -0.00130
Cl21 0.00045 -0.00086 -0.00034
Cl22 -0.00055 0.00117 0.00122
Cl23 -0.00041 0.00071 0.00030
Cl24 -0.00019 -0.00064 -0.00038
Cl25 -0.00350 0.00115 0.00028
Cl26 0.00004 -0.00063 0.00025
Cl27 0.00130 -0.00140 -0.00081
Cl28 -0.00102 0.00114 0.00013
Cl29 -0.00088 0.00101 0.00037
Cl30 0.00059 -0.00093 -0.00116
Cl31 -0.00121 0.00119 0.00039
Cl32 0.00065 -0.00141 0.00000
Cl33 -0.00005 -0.00071 -0.00012
Cl34 -0.00062 0.00067 0.00046
Cl35 -0.00256 -0.00224 0.00191
Cl36 0.00193 -0.00074 -0.00082
Cl37 -0.00017 0.00066 0.00114
Cl38 0.00031 -0.00064 0.00070
Cl39 -0.00145 0.00036 -0.00052
Cl40 -0.00030 0.00089 0.00095
Cl41 -0.00103 0.00127 0.00043
Cl42 0.00054 -0.00058 -0.00037
Bi1 0.00799 -0.00828 0.00040
Bi2 -0.00155 0.00062 0.00029
Bi3 0.00087 -0.00018 0.00000
Bi4 0.00060 0.00173 -0.00061

Cl2 moved by -0.01500 0.00003 0.00002
Al1 0.00044 0.00038 0.00186
Al2 -0.00083 0.00275 -0.00094
Al3 0.00041 0.00018 0.00004
Al4 0.00016 0.00031 0.00027
Al5 -0.00317 0.00082 0.00050
Al6 -0.00098 0.00136 0.00334
Al7 0.00006 0.00022 -0.00019
Al8 -0.00005 0.00031 0.00099
Al9 -0.00957 0.00235 0.00504
Al10 -0.00005 -0.00043 0.00091
Cl1 -0.00003 0.00083 -0.00029
Cl2 0.03151 -0.01422 -0.00190
Cl3 0.00044 -0.00077 -0.00023
Cl4 -0.00079 0.00022 -0.00001
Cl5 -0.00140 0.00168 -0.00003
Cl6 -0.00106 -0.00358 -0.00017
Cl7 -0.00007 -0.00027 0.00051
Cl8 0.00032 -0.00037 -0.00066
Cl9 -0.00045 -0.00144 -0.00056
Cl10 0.00071 0.00037 0.00057
Cl11 -0.00050 0.00046 -0.00004
Cl12 0.00027 -0.00088 -0.00095
Cl13 -0.00015 0.00118 0.00005
Cl14 0.00061 -0.00115 -0.00082
Cl15 0.00199 -0.00462 0.00059
Cl16 -0.00045 0.00141 -0.00009
Cl17 -0.00888 -0.00008 0.00996
Cl18 -0.00545 -0.00282 -0.01280
Cl19 0.00009 0.00009 -0.00031
Cl20 0.00072 -0.00002 -0.00126
Cl21 0.00048 -0.00091 -0.00037
Cl22 -0.00083 0.00100 0.00103
Cl23 -0.00068 0.00044 0.00023
Cl24 0.00007 -0.00094 -0.00139
Cl25 0.00205 0.00198 0.00124
Cl26 0.00021 -0.00056 0.00015
Cl27 0.00071 -0.00086 -0.00072
Cl28 -0.00063 0.00099 0.00034
Cl29 -0.00107 -0.00003 0.00015
Cl30 0.00023 -0.00103 -0.00121
Cl31 -0.00119 0.00122 -0.00014
Cl32 0.00054 -0.00114 -0.00008
Cl33 0.00011 -0.00046 -0.00035
Cl34 -0.00041 0.00057 0.00034
Cl35 0.00097 0.00439 -0.00155
Cl36 0.00135 -0.00102 -0.00080
Cl37 -0.00029 0.00061 0.00122
Cl38 0.00039 -0.00009 -0.00097
Cl39 0.00229 -0.00070 0.00005
Cl40 -0.00116 0.00032 0.00067
Cl41 -0.00116 0.00122 0.00043
Cl42 0.00083 -0.00067 -0.00038
Bi1 -0.00890 0.01056 -0.00173
Bi2 0.00037 -0.00023 0.00071
Bi3 0.00110 -0.00007 0.00044
Bi4 0.00078 0.00110 -0.00073

Cl2 moved by 0.00360 0.01456 0.00002
Al1 0.00055 0.00104 0.00239
Al2 -0.00418 -0.00132 0.00063
Al3 0.00001 -0.00004 0.00034
Al4 0.00040 0.00062 0.00005
Al5 -0.00741 -0.00129 0.00030
Al6 -0.00005 0.00060 0.00102
Al7 -0.00012 -0.00082 0.00117
Al8 -0.00024 0.00001 0.00059
Al9 0.00072 0.01917 0.02223
Al10 -0.00019 -0.00114 0.00219
Cl1 0.00091 0.00187 -0.00085
Cl2 0.00447 -0.09992 -0.00633
Cl3 0.00039 -0.00113 -0.00040
Cl4 -0.00074 0.00031 0.00005
Cl5 -0.00134 0.00276 -0.00010
Cl6 0.00583 0.00195 -0.00105
Cl7 0.00028 0.00061 -0.00055
Cl8 0.00033 -0.00036 -0.00086
Cl9 0.00043 -0.00122 -0.00014
Cl10 -0.00027 -0.00017 0.00053
Cl11 -0.00045 0.00055 -0.00015
Cl12 0.00022 -0.00089 -0.00084
Cl13 -0.00033 0.00090 0.00047
Cl14 0.00064 -0.00098 -0.00094
Cl15 0.00232 0.00078 -0.00127
Cl16 -0.00362 -0.00226 -0.00010
Cl17 0.00174 -0.00101 -0.00181
Cl18 0.00207 -0.00175 0.00196
Cl19 0.00006 -0.00001 -0.00032
Cl20 0.00112 0.00071 -0.00224
Cl21 0.00052 -0.00070 -0.00053
Cl22 -0.00076 0.00103 0.00098
Cl23 -0.00078 0.00013 0.00018
Cl24 0.00000 -0.00303 -0.00186
Cl25 -0.00304 0.01337 0.01061
Cl26 0.00054 0.00024 -0.00037
Cl27 0.00038 0.00030 -0.00061
Cl28 0.00024 0.00123 0.00124
Cl29 -0.00092 0.00004 0.00014
Cl30 0.00014 -0.00112 -0.00150
Cl31 -0.00123 0.00110 -0.00051
Cl32 0.00049 -0.00088 0.00051
Cl33 0.00023 -0.00029 -0.00041
Cl34 -0.00047 0.00062 -0.00035
Cl35 0.00588 0.01288 -0.00555
Cl36 0.00227 -0.00060 -0.00025
Cl37 -0.00027 0.00090 0.00146
Cl38 0.00039 -0.00043 -0.00046
Cl39 0.00346 0.00713 -0.01165
Cl40 -0.00037 0.00076 0.00102
Cl41 -0.00098 0.00149 0.00023
Cl42 0.00073 -0.00059 -0.00110
Bi1 -0.00963 0.05099 -0.00561
Bi2 -0.00144 -0.00122 -0.00113
Bi3 0.00104 -0.00025 0.00122
Bi4 0.00002 -0.00066 -0.00168

Cl2 moved by -0.00360 -0.01456 -0.00002
Al1 0.00008 -0.00100 -0.00033
Al2 0.00378 0.00149 -0.00197
Al3 -0.00033 -0.00052 -0.00024
Al4 -0.00060 0.00012 0.00055
Al5 0.00510 0.00067 0.00082
Al6 -0.00036 -0.00058 -0.00115
Al7 0.00035 0.00056 -0.00172
Al8 0.00029 0.00059 0.00048
Al9 0.00053 -0.01906 -0.02290
Al10 0.00070 0.00041 -0.00069
Cl1 -0.00163 -0.00080 0.00060
Cl2 -0.00454 0.09974 0.00614
Cl3 0.00062 -0.00019 -0.00017
Cl4 -0.00056 0.00003 -0.00036
Cl5 0.00086 -0.00253 0.00053
Cl6 -0.00319 -0.00412 -0.00032
Cl7 -0.00058 -0.00030 0.00123
Cl8 0.00034 -0.00030 -0.00032
Cl9 0.00064 -0.00065 0.00002
Cl10 -0.00023 0.00127 0.00085
Cl11 -0.00082 0.00024 0.00022
Cl12 0.00063 -0.00085 -0.00085
Cl13 0.00007 0.00101 -0.00036
Cl14 0.00070 -0.00137 -0.00071
Cl15 -0.00103 -0.00259 0.00075
Cl16 0.00330 0.00264 0.00164
Cl17 -0.00376 0.00228 0.00284
Cl18 -0.00081 0.00095 -0.00153
Cl19 0.00002 0.00029 -0.00004
Cl20 0.00000 -0.00045 -0.00030
Cl21 0.00042 -0.00107 -0.00017
Cl22 -0.00062 0.00115 0.00128
Cl23 -0.00030 0.00102 0.00035
Cl24 -0.00015 0.00149 0.00008
Cl25 0.00168 -0.01064 -0.00944
Cl26 -0.00030 -0.00143 0.00075
Cl27 0.00163 -0.00258 -0.00093
Cl28 -0.00190 0.00090 -0.00078
Cl29 -0.00104 0.00096 0.00038
Cl30 0.00068 -0.00083 -0.00086
Cl31 -0.00118 0.00132 0.00077
Cl32 0.00070 -0.00168 -0.00059
Cl33 -0.00018 -0.00089 -0.00004
Cl34 -0.00057 0.00062 0.00117
Cl35 -0.00763 -0.01097 0.00602
Cl36 0.00101 -0.00116 -0.00138
Cl37 -0.00020 0.00037 0.00089
Cl38 0.00031 -0.00031 0.00022
Cl39 -0.00260 -0.00739 0.01095
Cl40 -0.00109 0.00043 0.00058
Cl41 -0.00120 0.00099 0.00063
Cl42 0.00064 -0.00066 0.00035
Bi1 0.00975 -0.05176 0.00536
Bi2 0.00024 0.00165 0.00214
Bi3 0.00093 0.00000 -0.00079
Bi4 0.00135 0.00346 0.00036

Cl2 moved by 0.00005 0.00069 0.01498
Al1 -0.00232 0.00003 -0.00146
Al2 0.00385 0.00401 -0.00008
Al3 -0.00082 -0.00149 0.00003
Al4 -0.00025 -0.00015 0.00019
Al5 0.00296 0.00118 0.00110
Al6 -0.00027 -0.00148 -0.00582
Al7 0.00037 0.00072 -0.00257
Al8 -0.00004 0.00030 -0.00242
Al9 -0.00126 0.00795 0.03613
Al10 0.00042 0.00012 -0.00174
Cl1 -0.00116 -0.00006 0.00059
Cl2 0.00285 -0.01249 -0.08835
Cl3 0.00116 -0.00032 -0.00017
Cl4 -0.00106 0.00036 0.00090
Cl5 0.00002 -0.00026 0.00007
Cl6 0.00029 -0.00207 -0.00251
Cl7 -0.00056 -0.00057 0.00162
Cl8 0.00063 -0.00059 0.00083
Cl9 0.00154 -0.00017 0.00064
Cl10 -0.00001 0.00136 0.00229
Cl11 -0.00081 0.00029 0.00042
Cl12 0.00047 -0.00061 0.00002
Cl13 -0.00011 0.00145 -0.00064
Cl14 0.00080 -0.00054 -0.00157
Cl15 -0.00019 -0.00345 0.00039
Cl16 0.00245 0.00053 0.00162
Cl17 -0.01168 -0.00016 0.00875
Cl18 0.01069 0.00215 0.01476
Cl19 0.00012 0.00008 0.00107
Cl20 0.00016 -0.00023 -0.00012
Cl21 0.00037 -0.00102 -0.00005
Cl22 -0.00044 0.00144 0.00173
Cl23 -0.00031 0.00070 0.00046
Cl24 0.00224 -0.00425 0.00208
Cl25 -0.00276 0.01993 0.00279
Cl26 -0.00044 -0.00119 0.00066
Cl27 0.00124 -0.00151 -0.00110
Cl28 -0.00153 0.00072 -0.00118
Cl29 -0.00053 0.00129 0.00045
Cl30 0.00060 -0.00056 -0.00029
Cl31 -0.00093 0.00066 0.00161
Cl32 0.00059 -0.00122 -0.00087
Cl33 -0.00016 -0.00075 0.00029
Cl34 -0.00042 0.00067 0.00151
Cl35 -0.00501 -0.00677 0.00436
Cl36 0.00085 -0.00133 -0.00170
Cl37 -0.00011 0.00070 0.00044
Cl38 0.00035 -0.00077 0.00159
Cl39 -0.00291 -0.01033 0.01091
Cl40 -0.00148 -0.00023 -0.00032
Cl41 -0.00137 0.00082 0.00079
Cl42 0.00077 -0.00059 0.00071
Bi1 0.00134 0.00543 0.00853
Bi2 -0.00005 0.00059 0.00356
Bi3 0.00080 0.00040 -0.00296
Bi4 0.00106 0.00129 0.00201

Cl2 moved by -0.00005 -0.00069 -0.01498
Al1 0.00290 0.00001 0.00356
Al2 -0.00428 -0.00392 -0.00130
Al3 0.00052 0.00097 0.00006
Al4 0.00005 0.00088 0.00042
Al5 -0.00539 -0.00177 0.00001
Al6 -0.00014 0.00154 0.00581
Al7 -0.00014 -0.00099 0.00203
Al8 0.00009 0.00029 0.00353
Al9 0.00272 -0.00917 -0.04158
Al10 0.00008 -0.00086 0.00329
Cl1 0.00047 0.00115 -0.00087
Cl2 -0.00216 0.01073 0.09426
Cl3 -0.00014 -0.00099 -0.00040
Cl4 -0.00025 -0.00001 -0.00119
Cl5 -0.00046 0.00043 0.00037
Cl6 0.00217 -0.00021 0.00120
Cl7 0.00026 0.00090 -0.00095
Cl8 0.00006 -0.00008 -0.00200
Cl9 -0.00050 -0.00173 -0.00078
Cl10 -0.00048 -0.00027 -0.00093
Cl11 -0.00046 0.00051 -0.00036
Cl12 0.00037 -0.00113 -0.00172
Cl13 -0.00015 0.00048 0.00074
Cl14 0.00053 -0.00183 -0.00006
Cl15 0.00152 0.00167 -0.00095
Cl16 -0.00284 -0.00021 -0.00010
Cl17 0.00999 0.00146 -0.00792
Cl18 -0.00979 -0.00304 -0.01474
Cl19 -0.00003 0.00021 -0.00145
Cl20 0.00097 0.00050 -0.00245
Cl21 0.00057 -0.00076 -0.00066
Cl22 -0.00094 0.00074 0.00052
Cl23 -0.00077 0.00045 0.00006
Cl24 -0.00230 0.00255 -0.00368
Cl25 0.00133 -0.01712 -0.00136
Cl26 0.00069 0.00000 -0.00027
Cl27 0.00077 -0.00076 -0.00044
Cl28 -0.00011 0.00141 0.00166
Cl29 -0.00143 -0.00032 0.00007
Cl30 0.00022 -0.00140 -0.00208
Cl31 -0.00147 0.00175 -0.00137
Cl32 0.00060 -0.00133 0.00079
Cl33 0.00022 -0.00042 -0.00075
Cl34 -0.00062 0.00057 -0.00071
Cl35 0.00343 0.00897 -0.00401
Cl36 0.00243 -0.00043 0.00008
Cl37 -0.00035 0.00057 0.00192
Cl38 0.00036 0.00005 -0.00185
Cl39 0.00381 0.01029 -0.01169
Cl40 0.00003 0.00145 0.00194
Cl41 -0.00081 0.00166 0.00007
Cl42 0.00059 -0.00066 -0.00147
Bi1 -0.00206 -0.00347 -0.00980
Bi2 -0.00114 -0.00021 -0.00257
Bi3 0.00117 -0.00064 0.00341
Bi4 0.00031 0.00155 -0.00337

Cl3 moved by 0.01500 -0.00003 -0.00002
Al1 0.01476 -0.01349 0.00451
Al2 0.00050 0.00008 -0.00065
Al3 0.00018 -0.00012 0.00021
Al4 0.05343 -0.00399 0.00273
Al5 -0.00214 0.00023 0.00039
Al6 -0.00060 0.00059 -0.00059
Al7 0.00002 -0.00030 0.00045
Al8 -0.00518 0.00017 0.00013
Al9 0.00024 0.00048 -0.00112
Al10 -0.00101 0.00065 0.00115
Cl1 0.00030 -0.00055 -0.00011
Cl2 0.00055 -0.00165 0.00088
Cl3 -0.11857 0.01027 -0.00098
Cl4 0.00124 0.00037 0.00023
Cl5 0.00004 0.00058 0.00007
Cl6 0.00041 -0.00123 -0.00041
Cl7 -0.00017 0.00024 0.00012
Cl8 -0.00084 0.00438 -0.00537
Cl9 0.00047 -0.00120 -0.00001
Cl10 0.00014 0.00038 0.00086
Cl11 0.00105 0.00028 -0.00006
Cl12 0.01080 0.00139 0.00613
Cl13 0.00877 0.00062 -0.01156
Cl14 0.00063 -0.00107 -0.00099
Cl15 0.00181 -0.00048 -0.00020
Cl16 -0.00169 0.00341 0.00300
Cl17 -0.00112 0.00044 0.00057
Cl18 0.00099 -0.00055 0.00031
Cl19 0.00036 -0.00021 0.00018
Cl20 0.00071 -0.00013 -0.00143
Cl21 0.00037 -0.00085 -0.00048
Cl22 -0.00126 0.00108 0.00116
Cl23 0.01243 -0.02131 0.00563
Cl24 0.01337 0.01229 0.00080
Cl25 -0.00056 0.00125 0.00209
Cl26 0.00007 -0.00052 0.00012
Cl27 0.00119 0.00046 -0.00101
Cl28 -0.00046 0.00108 0.00043
Cl29 -0.00086 0.00038 0.00029
Cl30 0.00001 -0.00095 -0.00151
Cl31 -0.00212 0.00162 0.00004
Cl32 0.00814 0.01055 -0.00460
Cl33 0.00109 -0.00036 -0.00028
Cl34 -0.00041 0.00000 -0.00038
Cl35 -0.00047 0.00159 0.00016
Cl36 0.00215 -0.00095 -0.00095
Cl37 -0.00025 0.00070 0.00104
Cl38 0.00125 -0.00053 0.00069
Cl39 0.00050 -0.00027 -0.00019
Cl40 -0.00146 0.00038 -0.00011
Cl41 -0.00093 0.00237 0.00011
Cl42 0.00095 -0.00067 -0.00045
Bi1 -0.00272 -0.00159 -0.00623
Bi2 0.00209 -0.00285 0.00445
Bi3 0.00168 -0.00309 0.00110
Bi4 0.00013 0.00061 -0.00035

Cl3 moved by -0.01500 0.00003 0.00002
Al1 -0.01421 0.01360 -0.00243
Al2 -0.00091 0.00003 -0.00070
Al3 -0.00048 -0.00041 -0.00011
Al4 -0.04797 0.00482 -0.00201
Al5 -0.00022 -0.00084 0.00074
Al6 0.00019 -0.00054 0.00055
Al7 0.00020 0.00003 -0.00100
Al8 0.00523 0.00044 0.00098
Al9 0.00088 -0.00058 0.00076
Al10 0.00151 -0.00140 0.00038
Cl1 -0.00102 0.00166 -0.00016
Cl2 0.00042 -0.00137 -0.00044
Cl3 0.11367 -0.01145 0.00026
Cl4 -0.00255 -0.00004 -0.00054
Cl5 -0.00049 -0.00040 0.00037
Cl6 0.00208 -0.00105 -0.00091
Cl7 -0.00013 0.00008 0.00055
Cl8 0.00156 -0.00494 0.00405
Cl9 0.00058 -0.00068 -0.00012
Cl10 -0.00062 0.00071 0.00049
Cl11 -0.00237 0.00052 0.00015
Cl12 -0.00980 -0.00308 -0.00766
Cl13 -0.00886 0.00126 0.01143
Cl14 0.00071 -0.00130 -0.00065
Cl15 -0.00047 -0.00126 -0.00037
Cl16 0.00137 -0.00294 -0.00135
Cl17 -0.00078 0.00087 0.00036
Cl18 0.00020 -0.00031 -0.00003
Cl19 -0.00028 0.00048 -0.00056
Cl20 0.00042 0.00040 -0.00112
Cl21 0.00057 -0.00092 -0.00023
Cl22 -0.00013 0.00110 0.00109
Cl23 -0.01336 0.02205 -0.00500
Cl24 -0.01376 -0.01417 -0.00256
Cl25 -0.00087 0.00177 -0.00062
Cl26 0.00018 -0.00067 0.00027
Cl27 0.00082 -0.00272 -0.00053
Cl28 -0.00120 0.00106 0.00004
Cl29 -0.00110 0.00060 0.00023
Cl30 0.00080 -0.00101 -0.00087
Cl31 -0.00028 0.00080 0.00020
Cl32 -0.00683 -0.01292 0.00448
Cl33 -0.00103 -0.00082 -0.00018
Cl34 -0.00062 0.00124 0.00118
Cl35 -0.00117 0.00051 0.00023
Cl36 0.00113 -0.00080 -0.00067
Cl37 -0.00022 0.00057 0.00132
Cl38 -0.00054 -0.00020 -0.00094
Cl39 0.00035 -0.00002 -0.00033
Cl40 0.00001 0.00084 0.00173
Cl41 -0.00125 0.00013 0.00075
Cl42 0.00042 -0.00058 -0.00030
Bi1 0.00194 0.00360 0.00490
Bi2 -0.00328 0.00324 -0.00346
Bi3 0.00029 0.00278 -0.00063
Bi4 0.00125 0.00222 -0.00099

Cl3 moved by 0.00360 0.01456 0.00002
Al1 0.00129 0.04767 -0.00658
Al2 0.00058 0.00064 0.00039
Al3 0.00042 -0.00008 0.00063
Al4 -0.00295 0.01429 -0.00118
Al5 -0.00147 -0.00200 0.00059
Al6 -0.00042 0.00087 -0.00010
Al7 -0.00058 -0.00094 -0.00131
Al8 -0.00317 0.00115 0.00049
Al9 0.00050 0.00091 -0.00056
Al10 0.00075 -0.00097 0.00068
Cl1 -0.00075 0.00149 -0.00017
Cl2 0.00061 -0.00204 0.00072
Cl3 -0.01715 -0.11650 0.01397
Cl4 0.00023 -0.00067 -0.00012
Cl5 0.00063 0.00081 -0.00013
Cl6 0.00096 -0.00119 -0.00188
Cl7 -0.00014 0.00019 0.00028
Cl8 0.00200 0.00843 -0.01305
Cl9 0.00036 -0.00131 -0.00003
Cl10 -0.00002 0.00032 0.00067
Cl11 -0.00045 0.00012 0.00005
Cl12 0.00788 -0.00080 0.00329
Cl13 0.00187 -0.00107 -0.00249
Cl14 0.00057 -0.00085 -0.00097
Cl15 0.00172 -0.00013 -0.00039
Cl16 0.00229 0.01377 0.01153
Cl17 -0.00121 0.00011 0.00052
Cl18 0.00080 -0.00061 0.00017
Cl19 0.00034 -0.00070 -0.00008
Cl20 0.00058 0.00091 -0.00142
Cl21 0.00093 -0.00004 -0.00040
Cl22 -0.00101 0.00098 0.00075
Cl23 -0.01816 0.00942 -0.00315
Cl24 0.01179 0.00778 0.00000
Cl25 -0.00062 0.00110 0.00182
Cl26 0.00011 -0.00033 -0.00022
Cl27 0.00116 0.00066 -0.00095
Cl28 -0.00069 0.00129 0.00040
Cl29 -0.00099 0.00039 0.00023
Cl30 -0.00002 -0.00096 -0.00184
Cl31 -0.00117 0.00285 -0.00069
Cl32 0.01700 0.01589 -0.00785
Cl33 0.00065 -0.00030 -0.00027
Cl34 -0.00127 0.00311 0.00302
Cl35 -0.00063 0.00179 0.00002
Cl36 0.00186 -0.00052 -0.00073
Cl37 -0.00030 0.00091 0.00095
Cl38 0.00092 -0.00077 0.00068
Cl39 0.00027 -0.00048 -0.00029
Cl40 -0.00131 0.00009 -0.00078
Cl41 -0.00033 0.00289 0.00007
Cl42 0.00048 -0.00045 -0.00010
Bi1 -0.00457 -0.00053 -0.00438
Bi2 -0.00108 -0.00117 0.00829
Bi3 0.00045 -0.00497 0.00241
Bi4 0.00043 -0.00047 -0.00049

Cl3 moved by -0.00360 -0.01456 -0.00002
Al1 -0.00097 -0.05298 0.00984
Al2 -0.00100 -0.00053 -0.00174
Al3 -0.00073 -0.00045 -0.00053
Al4 0.00303 -0.01358 0.00178
Al5 -0.00090 0.00141 0.00053
Al6 0.00002 -0.00083 0.00006
Al7 0.00081 0.00067 0.00076
Al8 0.00325 -0.00055 0.00062
Al9 0.00063 -0.00102 0.00019
Al10 -0.00024 0.00023 0.00085
Cl1 0.00004 -0.00042 -0.00010
Cl2 0.00036 -0.00098 -0.00028
Cl3 0.01794 0.12058 -0.01575
Cl4 -0.00154 0.00100 -0.00019
Cl5 -0.00108 -0.00064 0.00057
Cl6 0.00153 -0.00108 0.00055
Cl7 -0.00016 0.00014 0.00040
Cl8 -0.00133 -0.00915 0.01204
Cl9 0.00069 -0.00058 -0.00010
Cl10 -0.00047 0.00077 0.00069
Cl11 -0.00083 0.00067 0.00001
Cl12 -0.00707 -0.00097 -0.00500
Cl13 -0.00223 0.00298 0.00272
Cl14 0.00077 -0.00152 -0.00066
Cl15 -0.00040 -0.00162 -0.00017
Cl16 -0.00266 -0.01374 -0.01027
Cl17 -0.00070 0.00120 0.00041
Cl18 0.00038 -0.00024 0.00011
Cl19 -0.00026 0.00098 -0.00029
Cl20 0.00054 -0.00065 -0.00114
Cl21 0.00001 -0.00173 -0.00031
Cl22 -0.00037 0.00120 0.00150
Cl23 0.01727 -0.00824 0.00371
Cl24 -0.01221 -0.00953 -0.00175
Cl25 -0.00081 0.00193 -0.00035
Cl26 0.00014 -0.00086 0.00061
Cl27 0.00085 -0.00295 -0.00059
Cl28 -0.00096 0.00084 0.00007
Cl29 -0.00097 0.00060 0.00029
Cl30 0.00083 -0.00100 -0.00053
Cl31 -0.00122 -0.00043 0.00093
Cl32 -0.01531 -0.01803 0.00763
Cl33 -0.00060 -0.00088 -0.00019
Cl34 0.00021 -0.00179 -0.00213
Cl35 -0.00101 0.00030 0.00037
Cl36 0.00142 -0.00124 -0.00089
Cl37 -0.00017 0.00035 0.00141
Cl38 -0.00023 0.00004 -0.00095
Cl39 0.00059 0.00020 -0.00023
Cl40 -0.00015 0.00112 0.00239
Cl41 -0.00185 -0.00041 0.00079
Cl42 0.00089 -0.00080 -0.00065
Bi1 0.00388 0.00252 0.00303
Bi2 -0.00013 0.00164 -0.00727
Bi3 0.00152 0.00474 -0.00196
Bi4 0.00094 0.00331 -0.00084

Cl3 moved by 0.00005 0.00069 0.01498
Al1 0.00133 -0.00687 0.01047
Al2 -0.00045 0.00006 -0.00186
Al3 -0.00058 -0.00014 -0.00116
Al4 0.00278 -0.00077 0.01029
Al5 -0.00130 -0.00041 0.00109
Al6 -0.00039 0.00031 -0.00088
Al7 0.00099 0.00020 -0.00044
Al8 -0.00281 0.00052 0.00157
Al9 0.00044 -0.00007 -0.00094
Al10 -0.00014 -0.00019 0.00127
Cl1 -0.00021 0.00039 -0.00040
Cl2 0.00044 -0.00164 0.00036
Cl3 0.00005 0.00919 -0.04565
Cl4 -0.00050 0.00010 -0.00114
Cl5 -0.00049 -0.00028 0.00032
Cl6 0.00153 -0.00132 0.00050
Cl7 -0.00024 0.00005 0.00062
Cl8 -0.00201 -0.01347 0.01288
Cl9 0.00063 -0.00103 0.00009
Cl10 -0.00023 0.00058 0.00106
Cl11 -0.00066 0.00041 0.00013
Cl12 0.01018 0.00066 0.00343
Cl13 -0.00996 0.00204 0.00784
Cl14 0.00069 -0.00124 -0.00021
Cl15 0.00120 -0.00075 -0.00057
Cl16 0.00135 0.01029 0.00579
Cl17 -0.00086 0.00065 0.00058
Cl18 0.00061 -0.00037 0.00058
Cl19 0.00024 -0.00007 -0.00010
Cl20 0.00061 0.00013 -0.00161
Cl21 0.00023 -0.00106 -0.00025
Cl22 -0.00024 0.00124 0.00145
Cl23 0.00405 -0.00395 -0.00261
Cl24 -0.00048 -0.00121 -0.00247
Cl25 -0.00071 0.00145 0.00093
Cl26 0.00007 -0.00072 0.00070
Cl27 0.00073 -0.00152 -0.00053
Cl28 -0.00093 0.00107 0.00019
Cl29 -0.00095 0.00046 0.00045
Cl30 0.00072 -0.00106 -0.00068
Cl31 -0.00127 0.00103 -0.00068
Cl32 -0.00208 -0.00426 -0.00091
Cl33 0.00051 -0.00031 -0.00038
Cl34 -0.00097 0.00231 0.00121
Cl35 -0.00072 0.00117 0.00008
Cl36 0.00155 -0.00089 -0.00091
Cl37 -0.00020 0.00052 0.00162
Cl38 0.00087 -0.00047 0.00067
Cl39 0.00049 -0.00013 -0.00009
Cl40 -0.00050 0.00071 0.00135
Cl41 -0.00200 -0.00034 0.00088
Cl42 0.00071 -0.00071 -0.00044
Bi1 -0.00270 0.00102 -0.00025
Bi2 -0.00078 0.00284 -0.00147
Bi3 0.00102 0.00421 -0.00048
Bi4 0.00135 0.00161 -0.00131

Cl3 moved by -0.00005 -0.00069 -0.01498
Al1 -0.00079 0.00709 -0.00857
Al2 0.00004 0.00005 0.00052
Al3 0.00027 -0.00039 0.00126
Al4 -0.00329 0.00161 -0.00978
Al5 -0.00107 -0.00021 0.00003
Al6 -0.00002 -0.00027 0.00084
Al7 -0.00074 -0.00046 -0.00011
Al8 0.00287 0.00010 -0.00046
Al9 0.00068 -0.00003 0.00058
Al10 0.00064 -0.00055 0.00025
Cl1 -0.00049 0.00070 0.00014
Cl2 0.00054 -0.00138 0.00008
Cl3 0.00115 -0.01049 0.04516
Cl4 -0.00080 0.00023 0.00083
Cl5 0.00004 0.00046 0.00012
Cl6 0.00095 -0.00094 -0.00187
Cl7 -0.00005 0.00027 0.00005
Cl8 0.00262 0.01249 -0.01376
Cl9 0.00042 -0.00085 -0.00022
Cl10 -0.00026 0.00051 0.00030
Cl11 -0.00063 0.00038 -0.00006
Cl12 -0.00916 -0.00237 -0.00505
Cl13 0.00993 -0.00017 -0.00784
Cl14 0.00065 -0.00113 -0.00142
Cl15 0.00014 -0.00099 0.00001
Cl16 -0.00171 -0.01012 -0.00429
Cl17 -0.00104 0.00066 0.00035
Cl18 0.00057 -0.00049 -0.00031
Cl19 -0.00015 0.00034 -0.00028
Cl20 0.00051 0.00014 -0.00095
Cl21 0.00071 -0.00071 -0.00046
Cl22 -0.00114 0.00094 0.00080
Cl23 -0.00527 0.00524 0.00306
Cl24 0.00040 -0.00033 0.00070
Cl25 -0.00073 0.00157 0.00055
Cl26 0.00017 -0.00047 -0.00032
Cl27 0.00128 -0.00075 -0.00101
Cl28 -0.00072 0.00106 0.00028
Cl29 -0.00101 0.00053 0.00006
Cl30 0.00010 -0.00090 -0.00169
Cl31 -0.00112 0.00140 0.00092
Cl32 0.00327 0.00165 0.00087
Cl33 -0.00045 -0.00086 -0.00009
Cl34 -0.00008 -0.00102 -0.00039
Cl35 -0.00092 0.00093 0.00031
Cl36 0.00173 -0.00086 -0.00070
Cl37 -0.00027 0.00075 0.00074
Cl38 -0.00017 -0.00026 -0.00093
Cl39 0.00037 -0.00016 -0.00044
Cl40 -0.00095 0.00050 0.00027
Cl41 -0.00019 0.00280 -0.00002
Cl42 0.00065 -0.00055 -0.00032
Bi1 0.00197 0.00097 -0.00113
Bi2 -0.00042 -0.00245 0.00246
Bi3 0.00094 -0.00443 0.00094
Bi4 0.00003 0.00122 -0.00004

Cl4 moved by 0.01500 -0.00003 -0.00002
Al1 -0.00524 -0.00034 0.00069
Al2 -0.00102 0.00002 -0.00128
Al3 0.00039 -0.00048 -0.00031
Al4 0.05199 -0.00126 -0.00331
Al5 -0.00102 -0.00177 0.00153
Al6 0.00055 -0.00067 -0.00235
Al7 -0.00127 -0.00008 -0.00087
Al8 0.01601 -0.00395 -0.01420
Al9 0.00038 -0.00025 -0.00028
Al10 -0.00157 -0.00562 0.00094
Cl1 0.00081 0.00324 -0.00092
Cl2 0.00062 -0.00164 -0.00019
Cl3 0.00240 -0.00021 -0.00016
Cl4 -0.12068 0.00584 0.01098
Cl5 -0.00094 -0.00008 0.00034
Cl6 0.00167 -0.00109 -0.00037
Cl7 0.00007 0.00007 0.00065
Cl8 0.00080 -0.00029 -0.00108
Cl9 -0.00015 -0.00073 0.00021
Cl10 -0.00012 0.00072 0.00118
Cl11 0.01237 0.00717 0.01097
Cl12 0.01550 -0.00750 -0.02272
Cl13 0.00655 0.00195 0.01120
Cl14 0.00059 -0.00108 -0.00064
Cl15 0.00097 -0.00126 -0.00045
Cl16 0.00088 0.00034 0.00103
Cl17 -0.00056 0.00077 0.00049
Cl18 0.00042 -0.00036 0.00032
Cl19 -0.00159 -0.00079 0.00433
Cl20 0.00067 0.00061 -0.00134
Cl21 0.00083 -0.00084 -0.00031
Cl22 -0.00085 0.00114 0.00115
Cl23 0.01045 0.00790 -0.00069
Cl24 0.00288 -0.00173 -0.00114
Cl25 -0.00070 0.00141 0.00059
Cl26 0.00031 -0.00071 0.00047
Cl27 0.00055 -0.00209 -0.00050
Cl28 -0.00117 0.00108 -0.00019
Cl29 -0.00142 0.00019 0.00076
Cl30 0.00032 -0.00102 -0.00127
Cl31 -0.00017 0.00179 -0.00025
Cl32 0.00892 -0.01025 0.00522
Cl33 -0.00150 0.00275 0.00148
Cl34 0.00076 0.00124 0.00062
Cl35 -0.00014 0.00114 0.00003
Cl36 0.00111 -0.00074 -0.00102
Cl37 -0.00032 0.00065 0.00127
Cl38 -0.00062 -0.00012 0.00025
Cl39 0.00063 -0.00004 -0.00022
Cl40 -0.00015 0.00085 0.00192
Cl41 -0.00079 0.00094 0.00048
Cl42 0.00133 0.00001 0.00022
Bi1 -0.00161 0.00183 0.00048
Bi2 -0.00073 0.00211 -0.00394
Bi3 0.00084 -0.00021 0.00081
Bi4 0.00177 0.00146 -0.00062

Cl4 moved by -0.01500 0.00003 0.00002
Al1 0.00586 0.00036 0.00138
Al2 0.00060 0.00008 -0.00007
Al3 -0.00071 -0.00006 0.00041
Al4 -0.05802 0.00206 0.00358
Al5 -0.00133 0.00117 -0.00042
Al6 -0.00096 0.00073 0.00237
Al7 0.00151 -0.00019 0.00033
Al8 -0.01586 0.00454 0.01523
Al9 0.00075 0.00015 -0.00006
Al10 0.00213 0.00486 0.00057
Cl1 -0.00148 -0.00211 0.00065
Cl2 0.00035 -0.00138 0.00062
Cl3 -0.00138 -0.00110 -0.00041
Cl4 0.12542 -0.00572 -0.01127
Cl5 0.00050 0.00026 0.00010
Cl6 0.00082 -0.00118 -0.00096
Cl7 -0.00037 0.00025 0.00002
Cl8 -0.00012 -0.00037 -0.00010
Cl9 0.00121 -0.00115 -0.00034
Cl10 -0.00038 0.00036 0.00016
Cl11 -0.01342 -0.00626 -0.01062
Cl12 -0.01486 0.00590 0.02148
Cl13 -0.00689 -0.00006 -0.01123
Cl14 0.00075 -0.00129 -0.00100
Cl15 0.00037 -0.00049 -0.00011
Cl16 -0.00125 0.00000 0.00051
Cl17 -0.00134 0.00054 0.00044
Cl18 0.00076 -0.00049 -0.00005
Cl19 0.00166 0.00113 -0.00487
Cl20 0.00045 -0.00035 -0.00120
Cl21 0.00011 -0.00093 -0.00040
Cl22 -0.00053 0.00104 0.00110
Cl23 -0.01172 -0.00694 0.00125
Cl24 -0.00293 0.00012 -0.00063
Cl25 -0.00074 0.00161 0.00088
Cl26 -0.00006 -0.00048 -0.00008
Cl27 0.00146 -0.00018 -0.00104
Cl28 -0.00049 0.00105 0.00066
Cl29 -0.00054 0.00081 -0.00026
Cl30 0.00050 -0.00094 -0.00110
Cl31 -0.00223 0.00061 0.00051
Cl32 -0.00786 0.00789 -0.00537
Cl33 0.00150 -0.00404 -0.00200
Cl34 -0.00180 0.00000 0.00019
Cl35 -0.00150 0.00096 0.00036
Cl36 0.00217 -0.00102 -0.00060
Cl37 -0.00014 0.00062 0.00108
Cl38 0.00132 -0.00062 -0.00052
Cl39 0.00022 -0.00025 -0.00030
Cl40 -0.00130 0.00036 -0.00031
Cl41 -0.00139 0.00155 0.00038
Cl42 0.00003 -0.00126 -0.00097
Bi1 0.00089 0.00018 -0.00183
Bi2 -0.00046 -0.00171 0.00495
Bi3 0.00113 -0.00003 -0.00038
Bi4 -0.00039 0.00137 -0.00071

Cl4 moved by 0.00360 0.01456 0.00002
Al1 -0.00402 0.00067 0.00095
Al2 -0.00027 0.00025 -0.00121
Al3 -0.00033 -0.00043 -0.00031
Al4 0.00816 0.00902 0.00119
Al5 -0.00109 -0.00140 0.00150
Al6 -0.00042 0.00144 0.00102
Al7 -0.00057 -0.00045 -0.00068
Al8 0.00288 0.01138 0.00928
Al9 0.00051 0.00010 -0.00032
Al10 -0.00329 -0.00202 0.00161
Cl1 0.00116 0.00222 -0.00100
Cl2 0.00047 -0.00139 0.00029
Cl3 0.00116 -0.00143 -0.00028
Cl4 -0.02469 -0.04352 -0.01883
Cl5 -0.00014 -0.00002 0.00021
Cl6 0.00137 -0.00116 -0.00056
Cl7 -0.00008 0.00009 0.00067
Cl8 0.00076 -0.00031 -0.00130
Cl9 0.00067 -0.00101 -0.00005
Cl10 -0.00048 0.00044 0.00050
Cl11 0.00552 0.00148 0.00461
Cl12 -0.00257 -0.00500 -0.00108
Cl13 0.00496 -0.00048 0.00687
Cl14 0.00067 -0.00111 -0.00069
Cl15 0.00065 0.00085 0.00016
Cl16 0.00044 0.00030 0.00115
Cl17 -0.00095 0.00053 0.00053
Cl18 0.00060 -0.00049 0.00030
Cl19 -0.00047 0.00122 -0.00866
Cl20 0.00088 0.00066 -0.00178
Cl21 0.00066 -0.00062 -0.00037
Cl22 -0.00071 0.00123 0.00133
Cl23 0.01242 0.00675 -0.00083
Cl24 -0.00024 -0.00059 -0.00112
Cl25 -0.00072 0.00150 0.00075
Cl26 0.00020 -0.00059 0.00046
Cl27 0.00091 -0.00160 -0.00072
Cl28 -0.00089 0.00122 0.00016
Cl29 -0.00081 0.00083 -0.00007
Cl30 0.00037 -0.00098 -0.00120
Cl31 -0.00036 0.00234 -0.00045
Cl32 -0.00587 0.00245 -0.00301
Cl33 0.00270 0.01140 0.00758
Cl34 -0.00014 0.00087 0.00043
Cl35 -0.00072 0.00145 -0.00005
Cl36 0.00152 -0.00088 -0.00097
Cl37 -0.00021 0.00073 0.00121
Cl38 0.00018 -0.00125 0.00048
Cl39 0.00042 -0.00027 -0.00020
Cl40 -0.00067 0.00047 0.00073
Cl41 -0.00106 0.00142 0.00040
Cl42 0.00143 -0.00035 0.00008
Bi1 -0.00068 0.00072 -0.00027
Bi2 -0.00109 0.00289 0.00133
Bi3 0.00098 -0.00095 0.00081
Bi4 0.00089 0.00137 -0.00058

Cl4 moved by -0.00360 -0.01456 -0.00002
Al1 0.00466 -0.00066 0.00114
Al2 -0.00015 -0.00014 -0.00015
Al3 0.00002 -0.00011 0.00040
Al4 -0.00832 -0.00820 -0.00070
Al5 -0.00127 0.00081 -0.00038
Al6 0.00003 -0.00139 -0.00104
Al7 0.00080 0.00018 0.00014
Al8 -0.00275 -0.01091 -0.00805
Al9 0.00062 -0.00021 -0.00003
Al10 0.00377 0.00129 -0.00008
Cl1 -0.00180 -0.00109 0.00073
Cl2 0.00051 -0.00163 0.00014
Cl3 -0.00015 0.00013 -0.00029
Cl4 0.02337 0.04379 0.01835
Cl5 -0.00031 0.00020 0.00023
Cl6 0.00112 -0.00111 -0.00077
Cl7 -0.00022 0.00024 0.00000
Cl8 -0.00009 -0.00035 0.00013
Cl9 0.00039 -0.00087 -0.00009
Cl10 -0.00001 0.00065 0.00085
Cl11 -0.00675 -0.00070 -0.00450
Cl12 0.00360 0.00320 -0.00079
Cl13 -0.00526 0.00245 -0.00678
Cl14 0.00067 -0.00125 -0.00094
Cl15 0.00069 -0.00267 -0.00076
Cl16 -0.00082 0.00004 0.00039
Cl17 -0.00095 0.00078 0.00040
Cl18 0.00058 -0.00036 -0.00003
Cl19 0.00057 -0.00092 0.00834
Cl20 0.00025 -0.00040 -0.00078
Cl21 0.00028 -0.00115 -0.00034
Cl22 -0.00067 0.00095 0.00092
Cl23 -0.01383 -0.00577 0.00140
Cl24 0.00011 -0.00097 -0.00065
Cl25 -0.00072 0.00152 0.00072
Cl26 0.00005 -0.00060 -0.00007
Cl27 0.00110 -0.00067 -0.00081
Cl28 -0.00077 0.00091 0.00030
Cl29 -0.00114 0.00016 0.00058
Cl30 0.00045 -0.00098 -0.00117
Cl31 -0.00205 0.00006 0.00070
Cl32 0.00699 -0.00501 0.00293
Cl33 -0.00261 -0.01225 -0.00780
Cl34 -0.00090 0.00037 0.00037
Cl35 -0.00092 0.00064 0.00044
Cl36 0.00176 -0.00089 -0.00065
Cl37 -0.00025 0.00054 0.00115
Cl38 0.00052 0.00051 -0.00075
Cl39 0.00044 -0.00002 -0.00033
Cl40 -0.00078 0.00074 0.00089
Cl41 -0.00112 0.00106 0.00046
Cl42 -0.00005 -0.00090 -0.00084
Bi1 -0.00004 0.00129 -0.00109
Bi2 -0.00011 -0.00251 -0.00035
Bi3 0.00100 0.00070 -0.00038
Bi4 0.00049 0.00147 -0.00076

Cl4 moved by 0.00005 0.00069 0.01498
Al1 -0.00048 -0.00002 0.00262
Al2 -0.00091 0.00018 -0.00280
Al3 0.00073 0.00062 -0.00173
Al4 -0.01434 0.00262 0.01570
Al5 -0.00151 -0.00165 0.00216
Al6 -0.00007 -0.00095 -0.00563
Al7 -0.00002 -0.00035 -0.00110
Al8 -0.00312 0.01432 0.05840
Al9 0.00016 -0.00013 -0.00252
Al10 -0.00215 -0.00277 0.00301
Cl1 -0.00039 0.00038 -0.00146
Cl2 0.00035 -0.00126 0.00125
Cl3 0.00091 -0.00076 -0.00127
Cl4 0.01017 -0.02440 -0.12397
Cl5 -0.00052 -0.00090 0.00069
Cl6 0.00194 -0.00106 0.00011
Cl7 -0.00003 0.00025 0.00123
Cl8 0.00052 -0.00041 -0.00153
Cl9 -0.00010 -0.00139 0.00055
Cl10 0.00043 0.00076 0.00204
Cl11 0.00839 0.00391 0.00483
Cl12 -0.02253 0.00429 0.01222
Cl13 0.01376 0.00111 0.01577
Cl14 0.00054 -0.00149 0.00033
Cl15 0.00036 0.00090 -0.00023
Cl16 -0.00010 0.00015 0.00036
Cl17 -0.00076 0.00064 0.00089
Cl18 0.00077 -0.00032 0.00115
Cl19 0.00099 -0.00694 0.01748
Cl20 0.00093 0.00073 -0.00238
Cl21 0.00055 -0.00082 -0.00029
Cl22 -0.00090 0.00107 0.00137
Cl23 0.00067 0.00095 -0.00113
Cl24 -0.00035 -0.00084 -0.00120
Cl25 -0.00062 0.00139 0.00141
Cl26 0.00019 -0.00068 0.00096
Cl27 0.00057 -0.00269 -0.00044
Cl28 -0.00089 0.00134 0.00036
Cl29 -0.00154 -0.00045 0.00159
Cl30 0.00034 -0.00105 -0.00095
Cl31 -0.00105 0.00166 -0.00064
Cl32 0.00504 -0.00548 0.00007
Cl33 0.00247 0.00805 0.00319
Cl34 -0.00032 0.00098 0.00019
Cl35 -0.00074 0.00126 -0.00003
Cl36 0.00160 -0.00073 -0.00095
Cl37 -0.00038 0.00039 0.00193
Cl38 0.00040 -0.00022 0.00153
Cl39 0.00053 -0.00015 0.00014
Cl40 -0.00015 0.00075 0.00200
Cl41 -0.00117 0.00163 0.00048
Cl42 0.00122 -0.00032 -0.00002
Bi1 0.00047 0.00059 -0.00111
Bi2 -0.00222 0.00541 -0.00368
Bi3 0.00096 -0.00082 0.00091
Bi4 0.00141 0.00272 -0.00189

Cl4 moved by -0.00005 -0.00069 -0.01498
Al1 0.00102 0.00005 -0.00055
Al2 0.00049 -0.00008 0.00144
Al3 -0.00102 -0.00115 0.00183
Al4 0.01420 -0.00186 -0.01521
Al5 -0.00086 0.00105 -0.00105
Al6 -0.00032 0.00096 0.00557
Al7 0.00025 0.00008 0.00056
Al8 0.00345 -0.01199 -0.05190
Al9 0.00097 0.00003 0.00216
Al10 0.00265 0.00203 -0.00149
Cl1 -0.00032 0.00069 0.00120
Cl2 0.00063 -0.00176 -0.00083
Cl3 0.00012 -0.00056 0.00070
Cl4 -0.01136 0.02313 0.11801
Cl5 0.00007 0.00110 -0.00027
Cl6 0.00055 -0.00121 -0.00143
Cl7 -0.00027 0.00008 -0.00056
Cl8 0.00016 -0.00025 0.00033
Cl9 0.00115 -0.00049 -0.00068
Cl10 -0.00092 0.00033 -0.00069
Cl11 -0.00954 -0.00308 -0.00470
Cl12 0.02294 -0.00594 -0.01377
Cl13 -0.01436 0.00076 -0.01593
Cl14 0.00080 -0.00088 -0.00196
Cl15 0.00097 -0.00268 -0.00033
Cl16 -0.00026 0.00019 0.00119
Cl17 -0.00114 0.00067 0.00004
Cl18 0.00041 -0.00053 -0.00087
Cl19 -0.00087 0.00697 -0.01744
Cl20 0.00020 -0.00047 -0.00018
Cl21 0.00038 -0.00095 -0.00042
Cl22 -0.00048 0.00111 0.00088
Cl23 -0.00161 0.00028 0.00165
Cl24 0.00022 -0.00071 -0.00057
Cl25 -0.00081 0.00162 0.00007
Cl26 0.00006 -0.00051 -0.00057
Cl27 0.00144 0.00043 -0.00109
Cl28 -0.00076 0.00079 0.00010
Cl29 -0.00042 0.00143 -0.00107
Cl30 0.00047 -0.00091 -0.00142
Cl31 -0.00133 0.00077 0.00088
Cl32 -0.00378 0.00285 -0.00006
Cl33 -0.00240 -0.00912 -0.00364
Cl34 -0.00071 0.00026 0.00062
Cl35 -0.00090 0.00083 0.00043
Cl36 0.00168 -0.00103 -0.00067
Cl37 -0.00009 0.00088 0.00042
Cl38 0.00029 -0.00051 -0.00181
Cl39 0.00033 -0.00014 -0.00067
Cl40 -0.00130 0.00046 -0.00038
Cl41 -0.00101 0.00086 0.00038
Cl42 0.00015 -0.00093 -0.00074
Bi1 -0.00121 0.00142 -0.00026
Bi2 0.00104 -0.00505 0.00464
Bi3 0.00101 0.00057 -0.00044
Bi4 -0.00003 0.00011 0.00054

Cl5 moved by 0.01500 -0.00003 -0.00002
Al1 0.00002 -0.00107 0.00126
Al2 -0.00269 -0.00226 -0.00941
Al3 0.00030 -0.00147 0.00293
Al4 0.00085 -0.00205 0.00260
Al5 -0.00354 -0.00120 -0.00176
Al6 -0.00059 -0.00054 0.00086
Al7 -0.00008 0.00014 -0.00143
Al8 0.00060 0.00025 0.00089
Al9 -0.00129 -0.00019 -0.00021
Al10 0.00022 -0.00010 -0.00033
Cl1 -0.00014 0.00043 0.00085
Cl2 0.00166 -0.00296 0.00053
Cl3 0.00077 0.00015 -0.00059
Cl4 -0.00137 0.00044 -0.00045
Cl5 -0.08015 0.01123 0.00981
Cl6 0.02081 0.00118 0.00952
Cl7 0.00033 0.00011 0.00077
Cl8 0.00038 -0.00017 -0.00082
Cl9 0.00056 -0.00037 -0.00079
Cl10 0.00017 0.00065 0.00068
Cl11 -0.00066 0.00029 0.00010
Cl12 -0.00006 -0.00058 -0.00144
Cl13 -0.00126 0.00477 -0.00208
Cl14 0.00145 0.00382 -0.00509
Cl15 0.00126 -0.00024 -0.00016
Cl16 0.00015 0.00037 0.00087
Cl17 0.00018 0.00165 0.00093
Cl18 0.00111 -0.00041 -0.00025
Cl19 0.00004 0.00029 -0.00038
Cl20 0.00082 0.00010 -0.00088
Cl21 0.00031 -0.00121 -0.00012
Cl22 -0.00111 0.00123 0.00041
Cl23 -0.00059 0.00111 -0.00005
Cl24 0.00016 -0.00063 -0.00080
Cl25 -0.00043 0.00159 0.00071
Cl26 0.00032 -0.00110 0.00165
Cl27 -0.00179 -0.00772 0.00014
Cl28 0.00269 0.00648 0.00134
Cl29 -0.00060 0.00082 -0.00014
Cl30 -0.00043 -0.00090 -0.00168
Cl31 -0.00120 0.00131 -0.00003
Cl32 -0.00134 -0.00076 -0.00575
Cl33 -0.00024 -0.00079 -0.00018
Cl34 -0.00017 0.00055 0.00064
Cl35 0.00002 0.00074 0.00059
Cl36 0.00251 -0.00017 0.00114
Cl37 -0.00041 0.00273 0.00003
Cl38 0.00036 -0.00024 -0.00028
Cl39 0.00584 -0.00014 -0.00044
Cl40 -0.00018 0.00125 0.00309
Cl41 -0.00129 0.00099 0.00061
Cl42 0.00096 -0.00070 -0.00021
Bi1 -0.00164 0.00136 -0.00099
Bi2 0.04780 0.00020 -0.00979
Bi3 0.00179 0.00020 0.00082
Bi4 0.00883 -0.01842 0.00271

Cl5 moved by -0.01500 0.00003 0.00002
Al1 0.00060 0.00112 0.00081
Al2 0.00225 0.00240 0.00818
Al3 -0.00062 0.00093 -0.00295
Al4 -0.00106 0.00280 -0.00202
Al5 0.00124 0.00059 0.00285
Al6 0.00021 0.00060 -0.00091
Al7 0.00032 -0.00042 0.00091
Al8 -0.00055 0.00035 0.00020
Al9 0.00246 0.00012 -0.00015
Al10 0.00030 -0.00064 0.00185
Cl1 -0.00056 0.00066 -0.00110
Cl2 -0.00067 -0.00011 -0.00008
Cl3 0.00024 -0.00147 0.00002
Cl4 0.00007 -0.00010 0.00015
Cl5 0.08357 -0.01073 -0.00996
Cl6 -0.01875 -0.00349 -0.01105
Cl7 -0.00062 0.00021 -0.00012
Cl8 0.00029 -0.00050 -0.00036
Cl9 0.00048 -0.00153 0.00069
Cl10 -0.00067 0.00043 0.00067
Cl11 -0.00062 0.00050 -0.00003
Cl12 0.00091 -0.00116 -0.00025
Cl13 0.00101 -0.00292 0.00222
Cl14 -0.00012 -0.00638 0.00364
Cl15 0.00006 -0.00150 -0.00039
Cl16 -0.00051 -0.00003 0.00067
Cl17 -0.00208 -0.00036 0.00000
Cl18 0.00005 -0.00044 0.00053
Cl19 0.00005 -0.00001 0.00001
Cl20 0.00030 0.00017 -0.00168
Cl21 0.00063 -0.00056 -0.00059
Cl22 -0.00026 0.00095 0.00186
Cl23 -0.00049 0.00003 0.00058
Cl24 -0.00029 -0.00093 -0.00097
Cl25 -0.00101 0.00143 0.00076
Cl26 -0.00007 -0.00008 -0.00129
Cl27 0.00377 0.00557 -0.00169
Cl28 -0.00424 -0.00415 -0.00084
Cl29 -0.00138 0.00016 0.00067
Cl30 0.00126 -0.00105 -0.00067
Cl31 -0.00120 0.00110 0.00029
Cl32 0.00257 -0.00181 0.00576
Cl33 0.00030 -0.00038 -0.00029
Cl34 -0.00087 0.00069 0.00017
Cl35 -0.00167 0.00136 -0.00020
Cl36 0.00072 -0.00159 -0.00283
Cl37 -0.00006 -0.00148 0.00234
Cl38 0.00034 -0.00049 0.00002
Cl39 -0.00493 -0.00021 -0.00019
Cl40 -0.00130 -0.00006 -0.00153
Cl41 -0.00089 0.00150 0.00024
Cl42 0.00040 -0.00055 -0.00055
Bi1 0.00093 0.00064 -0.00039
Bi2 -0.05277 0.00000 0.01148
Bi3 0.00017 -0.00046 -0.00040
Bi4 -0.00724 0.02125 -0.00410

Cl5 moved by 0.00360 0.01456 0.00002
Al1 -0.00010 -0.00154 0.00116
Al2 -0.00152 -0.00108 -0.00551
Al3 0.00001 0.00115 0.00891
Al4 -0.00048 -0.00142 0.00399
Al5 -0.00477 0.00001 -0.00164
Al6 -0.00221 -0.00181 -0.00048
Al7 0.00008 0.00071 -0.00108
Al8 0.00050 0.00051 0.00186
Al9 0.00046 -0.00186 -0.00098
Al10 0.00014 0.00045 0.00058
Cl1 0.00007 -0.00031 0.00032
Cl2 -0.00073 0.00116 -0.00018
Cl3 0.00105 0.00016 -0.00074
Cl4 -0.00099 0.00016 -0.00120
Cl5 -0.00930 -0.08130 0.00741
Cl6 0.01244 0.00063 0.00483
Cl7 0.00008 -0.00003 0.00119
Cl8 0.00039 -0.00007 -0.00099
Cl9 0.00155 0.00064 -0.00235
Cl10 -0.00015 0.00090 0.00100
Cl11 -0.00073 0.00024 -0.00002
Cl12 0.00030 -0.00069 -0.00165
Cl13 0.00411 0.00401 -0.00321
Cl14 0.00165 0.01597 -0.01647
Cl15 0.00155 -0.00017 -0.00031
Cl16 -0.00006 0.00058 0.00113
Cl17 -0.00065 0.00183 0.00064
Cl18 0.00105 0.00181 0.00250
Cl19 0.00019 0.00062 -0.00085
Cl20 0.00101 -0.00029 -0.00078
Cl21 0.00019 -0.00133 -0.00017
Cl22 -0.00117 0.00112 0.00014
Cl23 -0.00029 0.00154 -0.00033
Cl24 -0.00008 -0.00054 -0.00079
Cl25 -0.00066 0.00232 0.00087
Cl26 0.00026 -0.00142 0.00126
Cl27 -0.00609 -0.00616 0.00037
Cl28 0.00430 0.00217 0.00186
Cl29 0.00037 0.00151 -0.00056
Cl30 -0.00104 -0.00130 -0.00271
Cl31 -0.00117 0.00149 -0.00038
Cl32 -0.00035 -0.00116 -0.00375
Cl33 -0.00019 -0.00109 -0.00023
Cl34 -0.00033 0.00042 0.00038
Cl35 -0.00007 0.00136 0.00035
Cl36 0.00414 -0.00106 0.00499
Cl37 -0.00007 0.00165 -0.00176
Cl38 0.00048 -0.00010 -0.00017
Cl39 0.00104 0.00065 0.00063
Cl40 0.00148 0.00103 0.00173
Cl41 -0.00140 0.00079 0.00060
Cl42 0.00090 -0.00078 -0.00032
Bi1 -0.00104 -0.00125 -0.00028
Bi2 -0.00782 0.00847 -0.00228
Bi3 0.00214 0.00050 0.00191
Bi4 0.00151 0.05023 0.00157

Cl5 moved by -0.00360 -0.01456 -0.00002
Al1 0.00073 0.00156 0.00091
Al2 0.00112 0.00116 0.00406
Al3 -0.00031 -0.00163 -0.00869
Al4 0.00028 0.00209 -0.00340
Al5 0.00237 -0.00058 0.00275
Al6 0.00178 0.00183 0.00046
Al7 0.00016 -0.00096 0.00053
Al8 -0.00045 0.00009 -0.00075
Al9 0.00064 0.00172 0.00060
Al10 0.00036 -0.00118 0.00096
Cl1 -0.00077 0.00137 -0.00059
Cl2 0.00174 -0.00419 0.00062
Cl3 -0.00004 -0.00145 0.00017
Cl4 -0.00031 0.00018 0.00088
Cl5 0.00893 0.07758 -0.00661
Cl6 -0.00978 -0.00289 -0.00606
Cl7 -0.00038 0.00035 -0.00051
Cl8 0.00029 -0.00060 -0.00020
Cl9 -0.00049 -0.00251 0.00219
Cl10 -0.00033 0.00019 0.00035
Cl11 -0.00054 0.00056 0.00008
Cl12 0.00055 -0.00104 -0.00007
Cl13 -0.00457 -0.00218 0.00344
Cl14 -0.00029 -0.01798 0.01453
Cl15 -0.00021 -0.00158 -0.00025
Cl16 -0.00031 -0.00024 0.00041
Cl17 -0.00125 -0.00050 0.00030
Cl18 0.00016 -0.00273 -0.00229
Cl19 -0.00010 -0.00033 0.00047
Cl20 0.00012 0.00054 -0.00178
Cl21 0.00074 -0.00046 -0.00054
Cl22 -0.00022 0.00106 0.00211
Cl23 -0.00080 -0.00039 0.00086
Cl24 -0.00006 -0.00102 -0.00098
Cl25 -0.00077 0.00070 0.00061
Cl26 -0.00001 0.00022 -0.00085
Cl27 0.00804 0.00386 -0.00191
Cl28 -0.00583 0.00003 -0.00137
Cl29 -0.00232 -0.00052 0.00106
Cl30 0.00184 -0.00066 0.00032
Cl31 -0.00124 0.00092 0.00062
Cl32 0.00154 -0.00138 0.00363
Cl33 0.00025 -0.00009 -0.00024
Cl34 -0.00071 0.00082 0.00042
Cl35 -0.00156 0.00073 0.00004
Cl36 -0.00083 -0.00069 -0.00652
Cl37 -0.00039 -0.00037 0.00404
Cl38 0.00022 -0.00062 -0.00009
Cl39 -0.00019 -0.00090 -0.00113
Cl40 -0.00297 0.00019 -0.00010
Cl41 -0.00079 0.00169 0.00027
Cl42 0.00047 -0.00047 -0.00043
Bi1 0.00032 0.00324 -0.00109
Bi2 0.00641 -0.00814 0.00325
Bi3 -0.00015 -0.00074 -0.00144
Bi4 -0.00010 -0.04368 -0.00310

Cl5 moved by 0.00005 0.00069 0.01498
Al1 0.00047 0.00031 0.00080
Al2 -0.00078 0.00064 0.00086
Al3 -0.00051 0.00150 -0.00031
Al4 -0.00004 0.00126 -0.00042
Al5 -0.00160 -0.00043 0.00072
Al6 -0.00012 0.00027 -0.00041
Al7 0.00007 -0.00010 -0.00049
Al8 -0.00011 0.00031 -0.00017
Al9 0.00071 0.00001 0.00013
Al10 0.00024 -0.00045 0.00027
Cl1 -0.00022 0.00065 0.00022
Cl2 0.00066 -0.00175 0.00007
Cl3 0.00037 -0.00095 -0.00019
Cl4 -0.00054 0.00012 0.00029
Cl5 0.00967 0.00125 -0.01389
Cl6 -0.00173 -0.00154 -0.00195
Cl7 -0.00010 0.00010 0.00063
Cl8 0.00031 -0.00045 -0.00037
Cl9 0.00050 -0.00109 0.00002
Cl10 -0.00034 0.00048 0.00068
Cl11 -0.00063 0.00038 0.00012
Cl12 0.00053 -0.00084 -0.00062
Cl13 -0.00132 -0.00014 0.00045
Cl14 0.00068 -0.00142 -0.00051
Cl15 0.00077 -0.00087 -0.00035
Cl16 -0.00027 0.00008 0.00073
Cl17 -0.00085 0.00072 0.00031
Cl18 0.00034 0.00076 0.00088
Cl19 0.00005 0.00007 0.00009
Cl20 0.00050 0.00015 -0.00120
Cl21 0.00056 -0.00082 -0.00035
Cl22 -0.00040 0.00099 0.00179
Cl23 -0.00060 0.00049 0.00034
Cl24 -0.00011 -0.00084 -0.00092
Cl25 -0.00075 0.00156 0.00055
Cl26 0.00018 -0.00061 0.00005
Cl27 0.00189 -0.00088 -0.00149
Cl28 -0.00085 0.00140 -0.00027
Cl29 -0.00123 0.00012 0.00044
Cl30 0.00074 -0.00105 -0.00095
Cl31 -0.00121 0.00116 0.00037
Cl32 -0.00187 -0.00195 0.00037
Cl33 0.00006 -0.00057 -0.00020
Cl34 -0.00050 0.00066 0.00063
Cl35 -0.00084 0.00112 0.00012
Cl36 0.00190 0.00162 -0.00195
Cl37 -0.00037 -0.00484 0.00199
Cl38 0.00036 -0.00041 -0.00004
Cl39 -0.00172 0.00027 0.00072
Cl40 0.00194 0.00019 -0.00107
Cl41 -0.00103 0.00123 0.00046
Cl42 0.00068 -0.00059 -0.00023
Bi1 -0.00040 0.00100 -0.00032
Bi2 -0.00467 0.00019 0.00815
Bi3 0.00057 -0.00006 -0.00044
Bi4 0.00096 0.00159 0.00589

Cl5 moved by -0.00005 -0.00069 -0.01498
Al1 0.00016 -0.00028 0.00129
Al2 0.00038 -0.00055 -0.00227
Al3 0.00021 -0.00209 0.00036
Al4 -0.00015 -0.00053 0.00101
Al5 -0.00077 -0.00017 0.00040
Al6 -0.00028 -0.00023 0.00037
Al7 0.00017 -0.00017 -0.00006
Al8 0.00016 0.00030 0.00127
Al9 0.00041 -0.00011 -0.00048
Al10 0.00027 -0.00029 0.00126
Cl1 -0.00047 0.00042 -0.00047
Cl2 0.00031 -0.00127 0.00037
Cl3 0.00063 -0.00036 -0.00038
Cl4 -0.00076 0.00021 -0.00058
Cl5 -0.01049 -0.00067 0.01447
Cl6 0.00430 -0.00072 0.00068
Cl7 -0.00020 0.00022 0.00004
Cl8 0.00036 -0.00022 -0.00081
Cl9 0.00055 -0.00080 -0.00014
Cl10 -0.00014 0.00061 0.00068
Cl11 -0.00065 0.00041 -0.00005
Cl12 0.00032 -0.00090 -0.00108
Cl13 0.00103 0.00206 -0.00034
Cl14 0.00065 -0.00102 -0.00104
Cl15 0.00057 -0.00088 -0.00021
Cl16 -0.00010 0.00026 0.00080
Cl17 -0.00105 0.00059 0.00063
Cl18 0.00085 -0.00165 -0.00062
Cl19 0.00004 0.00021 -0.00046
Cl20 0.00062 0.00012 -0.00136
Cl21 0.00038 -0.00095 -0.00035
Cl22 -0.00098 0.00120 0.00046
Cl23 -0.00049 0.00066 0.00018
Cl24 -0.00003 -0.00073 -0.00085
Cl25 -0.00069 0.00146 0.00093
Cl26 0.00007 -0.00058 0.00035
Cl27 0.00013 -0.00139 -0.00005
Cl28 -0.00082 0.00074 0.00074
Cl29 -0.00073 0.00087 0.00007
Cl30 0.00007 -0.00090 -0.00141
Cl31 -0.00119 0.00125 -0.00012
Cl32 0.00297 -0.00062 -0.00041
Cl33 0.00000 -0.00061 -0.00027
Cl34 -0.00054 0.00058 0.00017
Cl35 -0.00081 0.00097 0.00028
Cl36 0.00139 -0.00330 0.00035
Cl37 -0.00008 0.00627 0.00027
Cl38 0.00034 -0.00032 -0.00022
Cl39 0.00264 -0.00056 -0.00127
Cl40 -0.00347 0.00100 0.00266
Cl41 -0.00115 0.00126 0.00040
Cl42 0.00069 -0.00066 -0.00052
Bi1 -0.00032 0.00102 -0.00105
Bi2 0.00382 0.00017 -0.00728
Bi3 0.00141 -0.00019 0.00089
Bi4 0.00044 0.00084 -0.00724

Cl6 moved by 0.01500 -0.00003 -0.00002
Al1 0.00105 -0.00013 0.00094
Al2 0.01377 -0.00523 -0.02139
Al3 -0.00013 -0.00047 0.00099
Al4 0.00072 0.00166 -0.00245
Al5 -0.00234 -0.00005 0.00095
Al6 -0.00143 -0.00019 -0.00030
Al7 0.00058 -0.00051 -0.00260
Al8 -0.00051 0.00020 -0.00044
Al9 -0.00181 -0.00481 0.00012
Al10 0.00000 -0.00045 0.00047
Cl1 -0.00016 0.00041 -0.00044
Cl2 0.00279 0.00250 -0.00091
Cl3 -0.00033 -0.00074 0.00001
Cl4 -0.00022 0.00019 0.00054
Cl5 0.01976 0.00668 -0.00321
Cl6 -0.10884 -0.00002 0.00857
Cl7 -0.00084 0.00030 0.00077
Cl8 0.00022 -0.00029 -0.00049
Cl9 0.00076 -0.00102 -0.00019
Cl10 0.00043 0.00116 0.00115
Cl11 -0.00039 0.00046 0.00011
Cl12 0.00062 -0.00105 -0.00023
Cl13 -0.00063 -0.00307 0.00308
Cl14 0.00080 0.00035 -0.00224
Cl15 0.00085 -0.00086 -0.00046
Cl16 -0.00072 0.00022 0.00071
Cl17 -0.00231 0.00399 0.00202
Cl18 0.00185 0.00011 0.00012
Cl19 0.00020 0.00006 0.00013
Cl20 0.00070 0.00001 -0.00112
Cl21 0.00008 -0.00130 0.00015
Cl22 -0.00091 0.00110 0.00094
Cl23 -0.00100 0.00031 0.00071
Cl24 -0.00030 -0.00083 -0.00108
Cl25 -0.00066 0.00210 0.00052
Cl26 -0.00132 -0.00138 0.00361
Cl27 0.00107 0.00377 -0.00150
Cl28 0.00575 -0.00340 0.00007
Cl29 -0.00057 0.00062 0.00015
Cl30 0.00008 -0.00086 -0.00121
Cl31 -0.00130 0.00126 0.00025
Cl32 -0.00123 -0.00180 0.00512
Cl33 0.00038 -0.00052 -0.00018
Cl34 -0.00060 0.00065 0.00064
Cl35 -0.00052 0.00117 0.00019
Cl36 0.00260 -0.00076 -0.00043
Cl37 -0.00022 0.00118 0.00055
Cl38 0.00051 -0.00036 0.00018
Cl39 0.01487 0.00663 0.01279
Cl40 0.00664 -0.00228 -0.00925
Cl41 -0.00173 0.00129 0.00069
Cl42 0.00086 -0.00051 0.00014
Bi1 0.00062 -0.00092 0.00041
Bi2 0.05466 0.00273 0.00201
Bi3 0.00173 -0.00008 -0.00009
Bi4 -0.00395 -0.00722 0.00040

Cl6 moved by -0.01500 0.00003 0.00002
Al1 -0.00042 0.00017 0.00113
Al2 -0.01442 0.00528 0.01985
Al3 -0.00017 -0.00007 -0.00087
Al4 -0.00091 -0.00092 0.00302
Al5 -0.00004 -0.00055 0.00015
Al6 0.00102 0.00024 0.00026
Al7 -0.00034 0.00022 0.00197
Al8 0.00056 0.00041 0.00153
Al9 0.00284 0.00471 -0.00047
Al10 0.00049 -0.00029 0.00102
Cl1 -0.00055 0.00067 0.00019
Cl2 -0.00187 -0.00563 0.00135
Cl3 0.00133 -0.00057 -0.00058
Cl4 -0.00107 0.00015 -0.00084
Cl5 -0.01978 -0.00640 0.00356
Cl6 0.10767 -0.00246 -0.01012
Cl7 0.00054 0.00003 -0.00007
Cl8 0.00045 -0.00038 -0.00069
Cl9 0.00029 -0.00087 0.00006
Cl10 -0.00090 -0.00007 0.00020
Cl11 -0.00089 0.00033 -0.00004
Cl12 0.00023 -0.00068 -0.00146
Cl13 0.00037 0.00493 -0.00293
Cl14 0.00054 -0.00269 0.00058
Cl15 0.00050 -0.00088 -0.00009
Cl16 0.00035 0.00013 0.00083
Cl17 0.00049 -0.00252 -0.00099
Cl18 -0.00067 -0.00096 0.00015
Cl19 -0.00012 0.00022 -0.00050
Cl20 0.00043 0.00025 -0.00143
Cl21 0.00085 -0.00049 -0.00084
Cl22 -0.00048 0.00108 0.00131
Cl23 -0.00009 0.00084 -0.00018
Cl24 0.00017 -0.00074 -0.00069
Cl25 -0.00077 0.00093 0.00094
Cl26 0.00157 0.00014 -0.00302
Cl27 0.00092 -0.00597 -0.00005
Cl28 -0.00747 0.00569 0.00043
Cl29 -0.00139 0.00037 0.00036
Cl30 0.00073 -0.00109 -0.00116
Cl31 -0.00110 0.00116 0.00001
Cl32 0.00239 -0.00077 -0.00513
Cl33 -0.00032 -0.00065 -0.00028
Cl34 -0.00044 0.00059 0.00017
Cl35 -0.00112 0.00093 0.00021
Cl36 0.00069 -0.00100 -0.00119
Cl37 -0.00025 0.00010 0.00179
Cl38 0.00019 -0.00037 -0.00044
Cl39 -0.01420 -0.00702 -0.01364
Cl40 -0.00798 0.00342 0.01060
Cl41 -0.00047 0.00119 0.00018
Cl42 0.00052 -0.00074 -0.00088
Bi1 -0.00136 0.00292 -0.00177
Bi2 -0.05216 -0.00204 -0.00034
Bi3 0.00026 -0.00016 0.00052
Bi4 0.00534 0.00992 -0.00170

Cl6 moved by 0.00360 0.01456 0.00002
Al1 0.00066 0.00014 0.00106
Al2 0.00240 0.01024 0.00312
Al3 0.00011 -0.00073 0.00042
Al4 0.00002 0.00076 -0.00085
Al5 -0.00151 -0.00041 0.00022
Al6 -0.00093 -0.00030 -0.00030
Al7 -0.00004 0.00120 0.00079
Al8 -0.00012 0.00043 -0.00016
Al9 -0.00368 -0.00173 0.00057
Al10 0.00017 -0.00019 0.00049
Cl1 -0.00034 0.00054 0.00006
Cl2 0.00339 0.00185 -0.00107
Cl3 0.00021 -0.00071 -0.00039
Cl4 -0.00050 0.00014 0.00009
Cl5 0.00679 0.00286 -0.00105
Cl6 -0.02343 -0.03389 -0.01736
Cl7 -0.00037 -0.00073 0.00093
Cl8 0.00028 -0.00030 -0.00045
Cl9 0.00052 -0.00085 -0.00017
Cl10 0.00058 0.00082 0.00108
Cl11 -0.00062 0.00029 0.00012
Cl12 0.00053 -0.00090 -0.00057
Cl13 -0.00063 -0.00230 0.00185
Cl14 0.00067 -0.00034 -0.00152
Cl15 0.00089 -0.00060 -0.00038
Cl16 -0.00033 0.00006 0.00066
Cl17 0.00185 0.01443 0.00998
Cl18 0.00106 -0.00022 0.00010
Cl19 0.00014 0.00014 0.00013
Cl20 0.00059 0.00012 -0.00114
Cl21 0.00066 -0.00047 -0.00072
Cl22 -0.00071 0.00119 0.00118
Cl23 -0.00072 0.00040 0.00054
Cl24 -0.00014 -0.00084 -0.00105
Cl25 -0.00033 0.00225 0.00011
Cl26 -0.00009 0.00037 -0.00773
Cl27 0.00263 -0.00096 -0.00048
Cl28 -0.00374 0.00471 0.00077
Cl29 -0.00079 0.00073 0.00020
Cl30 0.00019 -0.00067 -0.00082
Cl31 -0.00125 0.00127 0.00028
Cl32 0.00002 -0.00127 0.00107
Cl33 0.00004 -0.00069 -0.00016
Cl34 -0.00049 0.00056 0.00059
Cl35 -0.00078 0.00207 0.00054
Cl36 0.00182 -0.00082 -0.00058
Cl37 -0.00025 0.00092 0.00066
Cl38 0.00044 -0.00042 0.00023
Cl39 0.00780 0.00074 0.00585
Cl40 -0.00407 -0.00199 0.00059
Cl41 -0.00095 0.00118 0.00038
Cl42 0.00052 -0.00071 -0.00049
Bi1 -0.00031 -0.00077 0.00070
Bi2 0.01174 0.00532 0.00206
Bi3 0.00074 -0.00040 -0.00036
Bi4 -0.00035 -0.00155 0.00042

Cl6 moved by -0.00360 -0.01456 -0.00002
Al1 -0.00004 -0.00010 0.00102
Al2 -0.00283 -0.01005 -0.00453
Al3 -0.00042 0.00019 -0.00032
Al4 -0.00022 -0.00003 0.00144
Al5 -0.00085 -0.00019 0.00091
Al6 0.00053 0.00034 0.00025
Al7 0.00027 -0.00147 -0.00136
Al8 0.00017 0.00017 0.00125
Al9 0.00483 0.00160 -0.00094
Al10 0.00033 -0.00055 0.00103
Cl1 -0.00037 0.00053 -0.00032
Cl2 -0.00255 -0.00498 0.00153
Cl3 0.00079 -0.00060 -0.00017
Cl4 -0.00079 0.00020 -0.00040
Cl5 -0.00728 -0.00269 0.00150
Cl6 0.02634 0.03200 0.01629
Cl7 0.00007 0.00106 -0.00024
Cl8 0.00040 -0.00037 -0.00073
Cl9 0.00053 -0.00104 0.00005
Cl10 -0.00107 0.00027 0.00028
Cl11 -0.00066 0.00051 -0.00005
Cl12 0.00032 -0.00084 -0.00113
Cl13 0.00038 0.00421 -0.00172
Cl14 0.00067 -0.00202 -0.00011
Cl15 0.00045 -0.00115 -0.00018
Cl16 -0.00004 0.00029 0.00088
Cl17 -0.00376 -0.01348 -0.00933
Cl18 0.00012 -0.00063 0.00018
Cl19 -0.00005 0.00014 -0.00050
Cl20 0.00054 0.00014 -0.00142
Cl21 0.00028 -0.00130 0.00002
Cl22 -0.00067 0.00099 0.00107
Cl23 -0.00036 0.00075 -0.00001
Cl24 0.00000 -0.00073 -0.00071
Cl25 -0.00110 0.00077 0.00137
Cl26 0.00033 -0.00158 0.00808
Cl27 -0.00052 -0.00130 -0.00105
Cl28 0.00199 -0.00251 -0.00030
Cl29 -0.00117 0.00026 0.00031
Cl30 0.00063 -0.00129 -0.00155
Cl31 -0.00115 0.00114 -0.00003
Cl32 0.00118 -0.00128 -0.00117
Cl33 0.00002 -0.00049 -0.00030
Cl34 -0.00055 0.00068 0.00022
Cl35 -0.00087 0.00005 -0.00013
Cl36 0.00146 -0.00094 -0.00104
Cl37 -0.00021 0.00034 0.00170
Cl38 0.00026 -0.00031 -0.00049
Cl39 -0.00696 -0.00098 -0.00640
Cl40 0.00250 0.00322 0.00106
Cl41 -0.00124 0.00130 0.00049
Cl42 0.00085 -0.00054 -0.00026
Bi1 -0.00042 0.00276 -0.00207
Bi2 -0.01303 -0.00504 -0.00098
Bi3 0.00124 0.00016 0.00080
Bi4 0.00171 0.00443 -0.00176

Cl6 moved by 0.00005 0.00069 0.01498
Al1 0.00079 0.00158 -0.00025
Al2 -0.00403 0.00790 0.04317
Al3 -0.00011 -0.00092 0.00113
Al4 -0.00121 0.00084 -0.00208
Al5 -0.00038 -0.00110 -0.00049
Al6 -0.00077 -0.00043 -0.00058
Al7 0.00037 -0.00124 -0.00630
Al8 -0.00027 0.00037 -0.00136
Al9 -0.00279 -0.00355 0.00271
Al10 -0.00006 -0.00041 -0.00208
Cl1 -0.00057 0.00085 0.00145
Cl2 0.00011 -0.00162 -0.00168
Cl3 0.00076 -0.00199 0.00097
Cl4 -0.00035 0.00020 0.00062
Cl5 0.01016 0.00320 -0.00129
Cl6 0.01015 -0.02140 -0.08849
Cl7 -0.00051 0.00041 0.00195
Cl8 0.00019 -0.00094 0.00041
Cl9 0.00054 -0.00066 -0.00028
Cl10 0.00043 0.00103 0.00104
Cl11 -0.00059 0.00033 0.00042
Cl12 0.00075 -0.00075 -0.00008
Cl13 0.00020 -0.00024 0.00138
Cl14 0.00072 0.00000 -0.00222
Cl15 0.00066 -0.00061 -0.00028
Cl16 -0.00038 0.00002 0.00087
Cl17 0.00143 0.01207 0.00519
Cl18 0.00111 0.00009 -0.00023
Cl19 0.00012 0.00011 0.00047
Cl20 0.00050 0.00018 -0.00042
Cl21 -0.00024 -0.00203 0.00107
Cl22 -0.00098 0.00123 0.00114
Cl23 -0.00049 0.00013 0.00066
Cl24 -0.00016 -0.00089 -0.00091
Cl25 -0.00034 0.00238 -0.00058
Cl26 -0.00009 -0.00682 0.01669
Cl27 0.00076 0.00118 -0.00108
Cl28 -0.00138 0.00200 -0.00031
Cl29 -0.00072 0.00070 0.00018
Cl30 0.00008 -0.00072 -0.00090
Cl31 -0.00128 0.00105 0.00094
Cl32 0.00027 -0.00178 -0.00105
Cl33 0.00005 -0.00063 0.00024
Cl34 -0.00029 0.00073 0.00143
Cl35 -0.00110 0.00296 0.00067
Cl36 0.00172 -0.00080 -0.00076
Cl37 -0.00019 0.00091 0.00013
Cl38 0.00044 -0.00023 0.00065
Cl39 0.01424 0.00524 0.00865
Cl40 -0.01862 0.00249 0.00475
Cl41 -0.00198 0.00071 0.00109
Cl42 0.00130 -0.00041 0.00097
Bi1 -0.00031 -0.00078 0.00121
Bi2 -0.01015 0.00183 0.01119
Bi3 0.00232 0.00119 -0.00154
Bi4 0.00015 -0.00294 0.00179

Cl6 moved by -0.00005 -0.00069 -0.01498
Al1 -0.00016 -0.00153 0.00234
Al2 0.00385 -0.00926 -0.04993
Al3 -0.00019 0.00040 -0.00105
Al4 0.00099 -0.00010 0.00270
Al5 -0.00197 0.00050 0.00163
Al6 0.00037 0.00048 0.00053
Al7 -0.00013 0.00099 0.00579
Al8 0.00032 0.00024 0.00247
Al9 0.00392 0.00345 -0.00308
Al10 0.00057 -0.00033 0.00360
Cl1 -0.00015 0.00023 -0.00168
Cl2 0.00087 -0.00138 0.00211
Cl3 0.00027 0.00065 -0.00151
Cl4 -0.00095 0.00014 -0.00093
Cl5 -0.01074 -0.00307 0.00176
Cl6 -0.00761 0.02065 0.09307
Cl7 0.00021 -0.00009 -0.00128
Cl8 0.00049 0.00027 -0.00159
Cl9 0.00051 -0.00122 0.00016
Cl10 -0.00092 0.00006 0.00031
Cl11 -0.00068 0.00046 -0.00035
Cl12 0.00010 -0.00098 -0.00162
Cl13 -0.00045 0.00221 -0.00130
Cl14 0.00062 -0.00238 0.00060
Cl15 0.00067 -0.00114 -0.00028
Cl16 0.00002 0.00032 0.00066
Cl17 -0.00334 -0.01092 -0.00428
Cl18 0.00007 -0.00094 0.00051
Cl19 -0.00003 0.00017 -0.00084
Cl20 0.00062 0.00009 -0.00214
Cl21 0.00118 0.00027 -0.00180
Cl22 -0.00040 0.00095 0.00112
Cl23 -0.00058 0.00102 -0.00014
Cl24 0.00003 -0.00067 -0.00086
Cl25 -0.00110 0.00064 0.00206
Cl26 0.00034 0.00586 -0.01668
Cl27 0.00125 -0.00347 -0.00045
Cl28 -0.00026 0.00009 0.00077
Cl29 -0.00124 0.00028 0.00034
Cl30 0.00074 -0.00124 -0.00146
Cl31 -0.00112 0.00137 -0.00070
Cl32 0.00097 -0.00078 0.00091
Cl33 0.00001 -0.00055 -0.00070
Cl34 -0.00075 0.00051 -0.00063
Cl35 -0.00054 -0.00083 -0.00027
Cl36 0.00155 -0.00096 -0.00087
Cl37 -0.00027 0.00035 0.00224
Cl38 0.00026 -0.00050 -0.00091
Cl39 -0.01366 -0.00560 -0.00932
Cl40 0.01742 -0.00136 -0.00327
Cl41 -0.00020 0.00178 -0.00024
Cl42 0.00006 -0.00085 -0.00173
Bi1 -0.00041 0.00277 -0.00256
Bi2 0.00874 -0.00147 -0.01008
Bi3 -0.00036 -0.00144 0.00198
Bi4 0.00124 0.00583 -0.00314

Cl7 moved by 0.01500 -0.00003 -0.00002
Al1 0.00039 0.00003 0.00178
Al2 0.00776 -0.00067 -0.00188
Al3 -0.00062 -0.00015 -0.00008
Al4 -0.00025 0.00076 0.00002
Al5 -0.00123 -0.00036 0.00028
Al6 -0.00054 -0.00001 -0.00035
Al7 0.00782 -0.00039 -0.00081
Al8 -0.00031 0.00011 0.00035
Al9 0.00058 -0.00292 0.00007
Al10 0.00042 -0.00149 -0.00183
Cl1 -0.00036 0.00060 -0.00011
Cl2 0.00040 -0.00105 -0.00021
Cl3 0.00049 -0.00064 -0.00038
Cl4 -0.00043 0.00019 -0.00004
Cl5 0.00025 0.00022 0.00026
Cl6 0.00055 -0.00119 -0.00103
Cl7 -0.04692 -0.00070 0.00252
Cl8 0.00040 0.00106 -0.00153
Cl9 0.00118 -0.00141 0.00009
Cl10 0.00141 0.00223 0.00060
Cl11 0.00029 0.00086 0.00101
Cl12 0.00078 -0.00093 -0.00087
Cl13 -0.00007 0.00090 0.00014
Cl14 0.00075 -0.00115 -0.00083
Cl15 0.00063 -0.00092 -0.00023
Cl16 -0.00031 0.00016 0.00062
Cl17 -0.00227 0.00166 -0.00040
Cl18 0.00094 -0.00015 0.00032
Cl19 0.00005 0.00014 -0.00010
Cl20 0.00051 0.00006 -0.00074
Cl21 -0.00026 -0.00115 -0.00021
Cl22 -0.00026 0.00108 0.00123
Cl23 -0.00045 0.00058 0.00024
Cl24 -0.00025 -0.00082 -0.00110
Cl25 -0.00075 0.00158 0.00065
Cl26 -0.00374 -0.00250 -0.00090
Cl27 0.00120 -0.00071 -0.00093
Cl28 -0.00071 0.00106 0.00021
Cl29 -0.00075 0.00051 0.00033
Cl30 0.00073 -0.00091 -0.00077
Cl31 -0.00118 0.00121 -0.00010
Cl32 0.00086 -0.00142 0.00138
Cl33 0.00044 -0.00031 -0.00005
Cl34 -0.00202 0.00067 0.00099
Cl35 -0.00088 0.00117 0.00018
Cl36 0.00176 -0.00088 -0.00080
Cl37 -0.00018 0.00054 0.00114
Cl38 0.00019 -0.00032 -0.00003
Cl39 0.00933 0.00014 -0.01043
Cl40 0.00712 0.00311 0.01368
Cl41 0.00829 0.01452 -0.00359
Cl42 0.00867 -0.00918 0.00471
Bi1 -0.00009 0.00058 -0.00021
Bi2 -0.00051 -0.00103 -0.00270
Bi3 0.00096 -0.00375 0.00095
Bi4 0.00021 0.00138 -0.00050

Cl7 moved by -0.01500 0.00003 0.00002
Al1 0.00024 0.00001 0.00033
Al2 -0.00813 0.00060 0.00023
Al3 0.00031 -0.00038 0.00017
Al4 0.00005 -0.00003 0.00058
Al5 -0.00114 -0.00024 0.00085
Al6 0.00013 0.00004 0.00031
Al7 -0.00756 -0.00023 0.00025
Al8 0.00035 0.00049 0.00075
Al9 0.00054 0.00281 -0.00042
Al10 0.00008 0.00076 0.00335
Cl1 -0.00034 0.00047 -0.00016
Cl2 0.00057 -0.00197 0.00065
Cl3 0.00052 -0.00067 -0.00019
Cl4 -0.00087 0.00015 -0.00027
Cl5 -0.00070 -0.00003 0.00018
Cl6 0.00193 -0.00108 -0.00032
Cl7 0.04663 0.00126 -0.00174
Cl8 0.00028 -0.00171 0.00033
Cl9 -0.00010 -0.00050 -0.00021
Cl10 -0.00195 -0.00120 0.00077
Cl11 -0.00159 -0.00008 -0.00098
Cl12 0.00009 -0.00081 -0.00084
Cl13 -0.00019 0.00103 -0.00003
Cl14 0.00059 -0.00122 -0.00080
Cl15 0.00071 -0.00083 -0.00033
Cl16 -0.00006 0.00018 0.00092
Cl17 0.00038 -0.00031 0.00131
Cl18 0.00024 -0.00070 -0.00005
Cl19 0.00003 0.00014 -0.00027
Cl20 0.00061 0.00020 -0.00182
Cl21 0.00119 -0.00064 -0.00049
Cl22 -0.00113 0.00110 0.00102
Cl23 -0.00063 0.00057 0.00029
Cl24 0.00011 -0.00075 -0.00068
Cl25 -0.00069 0.00144 0.00082
Cl26 0.00401 0.00112 0.00117
Cl27 0.00081 -0.00155 -0.00062
Cl28 -0.00094 0.00107 0.00026
Cl29 -0.00120 0.00047 0.00019
Cl30 0.00009 -0.00105 -0.00160
Cl31 -0.00122 0.00120 0.00034
Cl32 0.00034 -0.00114 -0.00144
Cl33 -0.00038 -0.00086 -0.00041
Cl34 0.00098 0.00056 -0.00014
Cl35 -0.00076 0.00093 0.00021
Cl36 0.00152 -0.00088 -0.00082
Cl37 -0.00028 0.00073 0.00122
Cl38 0.00051 -0.00041 -0.00022
Cl39 -0.00865 -0.00039 0.01016
Cl40 -0.00846 -0.00185 -0.01183
Cl41 -0.01033 -0.01177 0.00437
Cl42 -0.00746 0.00814 -0.00554
Bi1 -0.00063 0.00142 -0.00114
Bi2 -0.00066 0.00142 0.00369
Bi3 0.00103 0.00350 -0.00051
Bi4 0.00117 0.00146 -0.00084

Cl7 moved by 0.00360 0.01456 0.00002
Al1 0.00036 -0.00024 0.00150
Al2 0.00071 0.02182 0.02145
Al3 -0.00054 -0.00198 -0.00045
Al4 -0.00032 0.00029 0.00014
Al5 -0.00128 -0.00060 0.00100
Al6 -0.00111 -0.00008 -0.00059
Al7 0.00068 0.05667 -0.00739
Al8 0.00010 0.00117 0.00027
Al9 -0.00367 -0.00133 0.00117
Al10 0.00113 0.00131 0.00280
Cl1 -0.00051 0.00042 -0.00045
Cl2 0.00088 -0.00104 -0.00062
Cl3 0.00058 -0.00065 -0.00042
Cl4 -0.00069 0.00012 -0.00004
Cl5 -0.00016 -0.00006 0.00018
Cl6 0.00121 -0.00207 -0.00047
Cl7 -0.01246 -0.12602 -0.00902
Cl8 0.00036 0.00239 -0.00082
Cl9 -0.00026 0.00001 -0.00027
Cl10 0.00335 0.00228 0.00037
Cl11 -0.00009 -0.00040 0.00041
Cl12 0.00038 -0.00085 -0.00079
Cl13 -0.00008 0.00087 -0.00003
Cl14 0.00072 -0.00074 -0.00083
Cl15 0.00085 -0.00057 -0.00045
Cl16 -0.00016 0.00021 0.00036
Cl17 0.00226 0.00824 -0.01211
Cl18 0.00083 -0.00044 -0.00002
Cl19 0.00005 0.00018 0.00019
Cl20 0.00056 0.00029 -0.00188
Cl21 0.00085 0.00049 -0.00101
Cl22 -0.00025 0.00154 0.00167
Cl23 -0.00048 0.00070 0.00020
Cl24 -0.00012 -0.00079 -0.00113
Cl25 -0.00026 0.00264 0.00023
Cl26 -0.00236 0.02281 0.01966
Cl27 0.00115 -0.00133 -0.00066
Cl28 -0.00090 0.00113 0.00032
Cl29 -0.00085 0.00152 0.00014
Cl30 0.00083 -0.00073 -0.00043
Cl31 -0.00117 0.00171 -0.00021
Cl32 0.00059 -0.00144 -0.00029
Cl33 -0.00025 -0.00135 -0.00042
Cl34 -0.00155 0.00173 -0.00575
Cl35 -0.00062 0.00149 -0.00006
Cl36 0.00152 -0.00083 -0.00087
Cl37 -0.00022 0.00084 0.00139
Cl38 0.00035 -0.00074 0.00026
Cl39 0.00307 -0.00251 -0.00267
Cl40 0.00129 -0.00108 0.00344
Cl41 0.01312 0.01597 -0.00496
Cl42 -0.00633 0.00351 -0.00436
Bi1 -0.00075 -0.00032 0.00051
Bi2 -0.00072 0.00088 0.00100
Bi3 -0.00049 -0.00628 0.00148
Bi4 0.00086 0.00125 -0.00070

Cl7 moved by -0.00360 -0.01456 -0.00002
Al1 0.00026 0.00027 0.00061
Al2 -0.00123 -0.02190 -0.02260
Al3 0.00023 0.00147 0.00053
Al4 0.00012 0.00043 0.00048
Al5 -0.00108 0.00000 0.00012
Al6 0.00072 0.00010 0.00054
Al7 -0.00070 -0.05216 0.00528
Al8 -0.00004 -0.00057 0.00083
Al9 0.00479 0.00117 -0.00155
Al10 -0.00065 -0.00207 -0.00128
Cl1 -0.00019 0.00066 0.00018
Cl2 0.00009 -0.00196 0.00105
Cl3 0.00043 -0.00066 -0.00015
Cl4 -0.00062 0.00022 -0.00028
Cl5 -0.00029 0.00023 0.00026
Cl6 0.00128 -0.00020 -0.00087
Cl7 0.01239 0.12116 0.01065
Cl8 0.00032 -0.00309 -0.00041
Cl9 0.00134 -0.00190 0.00015
Cl10 -0.00397 -0.00126 0.00102
Cl11 -0.00120 0.00120 -0.00035
Cl12 0.00048 -0.00089 -0.00092
Cl13 -0.00018 0.00107 0.00014
Cl14 0.00062 -0.00163 -0.00079
Cl15 0.00048 -0.00118 -0.00011
Cl16 -0.00021 0.00013 0.00118
Cl17 -0.00416 -0.00695 0.01324
Cl18 0.00035 -0.00040 0.00031
Cl19 0.00003 0.00011 -0.00056
Cl20 0.00057 -0.00003 -0.00068
Cl21 0.00007 -0.00228 0.00030
Cl22 -0.00114 0.00064 0.00059
Cl23 -0.00060 0.00045 0.00032
Cl24 -0.00002 -0.00078 -0.00065
Cl25 -0.00117 0.00038 0.00125
Cl26 0.00251 -0.02345 -0.01875
Cl27 0.00086 -0.00095 -0.00088
Cl28 -0.00075 0.00100 0.00014
Cl29 -0.00111 -0.00055 0.00038
Cl30 -0.00001 -0.00123 -0.00194
Cl31 -0.00123 0.00069 0.00045
Cl32 0.00060 -0.00111 0.00018
Cl33 0.00031 0.00018 -0.00004
Cl34 0.00052 -0.00050 0.00657
Cl35 -0.00102 0.00061 0.00046
Cl36 0.00176 -0.00092 -0.00075
Cl37 -0.00025 0.00042 0.00097
Cl38 0.00035 0.00002 -0.00052
Cl39 -0.00211 0.00227 0.00206
Cl40 -0.00285 0.00222 -0.00195
Cl41 -0.01495 -0.01320 0.00569
Cl42 0.00764 -0.00476 0.00359
Bi1 0.00004 0.00232 -0.00187
Bi2 -0.00046 -0.00046 0.00008
Bi3 0.00248 0.00603 -0.00103
Bi4 0.00052 0.00160 -0.00065

Cl7 moved by 0.00005 0.00069 0.01498
Al1 0.00018 -0.00008 -0.00085
Al2 -0.00273 0.01284 0.05097
Al3 0.00017 -0.00023 0.00172
Al4 -0.00014 0.00077 -0.00211
Al5 -0.00143 0.00047 -0.00191
Al6 0.00030 -0.00017 0.00197
Al7 0.00017 0.00778 0.01371
Al8 -0.00098 -0.00040 0.00112
Al9 0.00372 0.00338 0.00029
Al10 -0.00501 0.00009 -0.00178
Cl1 0.00016 0.00021 0.00137
Cl2 0.00033 -0.00236 0.00151
Cl3 0.00029 -0.00067 0.00000
Cl4 -0.00034 0.00043 0.00073
Cl5 0.00023 0.00085 0.00047
Cl6 0.00167 -0.00068 0.00093
Cl7 0.00176 -0.01691 -0.11876
Cl8 0.00032 -0.00042 0.00071
Cl9 0.00050 -0.00096 -0.00033
Cl10 -0.00088 -0.00018 -0.00061
Cl11 0.00189 0.00098 0.00097
Cl12 -0.00004 -0.00086 -0.00008
Cl13 -0.00001 0.00063 0.00116
Cl14 0.00062 -0.00116 -0.00133
Cl15 0.00051 -0.00111 0.00011
Cl16 -0.00015 0.00032 0.00154
Cl17 -0.00372 -0.00889 0.01127
Cl18 0.00008 -0.00099 -0.00069
Cl19 0.00006 0.00046 -0.00075
Cl20 0.00104 -0.00065 -0.00020
Cl21 0.00047 -0.00169 -0.00121
Cl22 -0.00096 0.00080 0.00043
Cl23 -0.00064 0.00057 0.00063
Cl24 0.00020 -0.00057 -0.00003
Cl25 -0.00118 0.00099 0.00141
Cl26 -0.00080 0.02033 0.00468
Cl27 0.00138 -0.00059 -0.00078
Cl28 -0.00066 0.00111 0.00097
Cl29 -0.00114 0.00048 -0.00005
Cl30 0.00017 -0.00121 -0.00218
Cl31 -0.00121 0.00113 0.00051
Cl32 0.00094 -0.00156 0.00264
Cl33 0.00046 -0.00055 -0.00013
Cl34 0.00327 -0.00864 0.01726
Cl35 -0.00114 0.00021 0.00099
Cl36 0.00193 -0.00091 -0.00012
Cl37 -0.00028 0.00086 0.00077
Cl38 0.00040 -0.00002 -0.00099
Cl39 -0.01058 -0.00066 0.00851
Cl40 0.01189 0.00354 0.01550
Cl41 -0.00648 -0.00546 0.00025
Cl42 0.00582 -0.00515 -0.00020
Bi1 -0.00017 0.00247 -0.00361
Bi2 -0.00199 -0.00117 -0.00611
Bi3 0.00160 0.00290 0.00061
Bi4 0.00015 0.00032 -0.00096

Cl7 moved by -0.00005 -0.00069 -0.01498
Al1 0.00044 0.00012 0.00291
Al2 0.00204 -0.01157 -0.04687
Al3 -0.00047 -0.00029 -0.00161
Al4 -0.00005 -0.00003 0.00270
Al5 -0.00093 -0.00107 0.00303
Al6 -0.00071 0.00022 -0.00201
Al7 0.00007 -0.00784 -0.01431
Al8 0.00104 0.00099 -0.00003
Al9 -0.00258 -0.00348 -0.00065
Al10 0.00555 -0.00085 0.00325
Cl1 -0.00087 0.00086 -0.00164
Cl2 0.00064 -0.00065 -0.00107
Cl3 0.00071 -0.00065 -0.00056
Cl4 -0.00096 -0.00009 -0.00104
Cl5 -0.00067 -0.00066 -0.00003
Cl6 0.00081 -0.00159 -0.00227
Cl7 -0.00174 0.01564 0.11390
Cl8 0.00036 -0.00028 -0.00189
Cl9 0.00055 -0.00092 0.00020
Cl10 0.00040 0.00128 0.00195
Cl11 -0.00322 -0.00019 -0.00094
Cl12 0.00091 -0.00088 -0.00164
Cl13 -0.00025 0.00130 -0.00105
Cl14 0.00072 -0.00121 -0.00031
Cl15 0.00083 -0.00064 -0.00067
Cl16 -0.00022 0.00002 0.00000
Cl17 0.00177 0.00997 -0.01009
Cl18 0.00110 0.00013 0.00096
Cl19 0.00002 -0.00018 0.00038
Cl20 0.00008 0.00092 -0.00235
Cl21 0.00047 -0.00009 0.00050
Cl22 -0.00043 0.00137 0.00182
Cl23 -0.00044 0.00058 -0.00011
Cl24 -0.00033 -0.00100 -0.00173
Cl25 -0.00026 0.00203 0.00007
Cl26 0.00104 -0.02128 -0.00435
Cl27 0.00063 -0.00168 -0.00076
Cl28 -0.00100 0.00102 -0.00050
Cl29 -0.00082 0.00050 0.00056
Cl30 0.00064 -0.00075 -0.00020
Cl31 -0.00119 0.00128 -0.00026
Cl32 0.00025 -0.00100 -0.00271
Cl33 -0.00040 -0.00062 -0.00033
Cl34 -0.00437 0.01018 -0.01690
Cl35 -0.00050 0.00189 -0.00060
Cl36 0.00135 -0.00084 -0.00150
Cl37 -0.00018 0.00040 0.00158
Cl38 0.00030 -0.00070 0.00073
Cl39 0.01122 0.00039 -0.00891
Cl40 -0.01305 -0.00227 -0.01365
Cl41 0.00420 0.00783 0.00068
Cl42 -0.00439 0.00385 -0.00047
Bi1 -0.00055 -0.00047 0.00224
Bi2 0.00081 0.00155 0.00708
Bi3 0.00039 -0.00310 -0.00017
Bi4 0.00123 0.00251 -0.00038

Cl8 moved by 0.01500 -0.00003 -0.00002
Al1 0.00933 -0.00061 -0.00148
Al2 -0.00003 0.00011 -0.00046
Al3 -0.00010 -0.00042 -0.00044
Al4 -0.00056 -0.00287 0.00087
Al5 -0.00162 -0.00041 0.00072
Al6 -0.00066 0.00007 -0.00025
Al7 -0.00010 -0.00047 -0.00043
Al8 -0.00066 0.00028 0.00009
Al9 0.00058 0.00045 -0.00029
Al10 0.00018 -0.00017 0.00062
Cl1 -0.00029 0.00058 -0.00014
Cl2 0.00050 -0.00152 0.00050
Cl3 -0.00071 0.00134 -0.00266
Cl4 -0.00019 0.00049 0.00001
Cl5 -0.00018 0.00013 0.00019
Cl6 0.00113 -0.00117 -0.00081
Cl7 -0.00009 0.00017 0.00031
Cl8 -0.03003 0.00379 0.00259
Cl9 0.00121 -0.00082 0.00045
Cl10 0.00030 0.00033 0.00025
Cl11 0.00057 -0.00086 0.00032
Cl12 0.00172 0.00011 -0.00067
Cl13 -0.00023 0.00150 -0.00056
Cl14 0.00067 -0.00115 -0.00087
Cl15 0.00124 -0.00063 -0.00026
Cl16 -0.00094 -0.00001 0.00042
Cl17 -0.00106 0.00054 0.00049
Cl18 0.00086 -0.00047 0.00018
Cl19 -0.00009 0.00008 -0.00001
Cl20 0.00058 0.00011 -0.00132
Cl21 -0.00156 -0.00001 -0.00046
Cl22 -0.00112 -0.00161 0.00225
Cl23 0.01020 0.00087 -0.01034
Cl24 0.00726 0.00221 0.01330
Cl25 -0.00056 0.00118 0.00196
Cl26 0.00013 -0.00051 0.00005
Cl27 0.00098 -0.00082 -0.00082
Cl28 -0.00074 0.00107 0.00022
Cl29 -0.00092 0.00050 0.00021
Cl30 0.00031 -0.00108 -0.00114
Cl31 -0.00338 -0.00069 -0.00016
Cl32 0.00063 -0.00115 -0.00019
Cl33 0.00033 -0.00061 -0.00018
Cl34 -0.00045 0.00068 0.00053
Cl35 -0.00062 0.00136 -0.00003
Cl36 0.00174 -0.00086 -0.00090
Cl37 -0.00027 0.00066 0.00127
Cl38 0.00040 -0.00041 0.00000
Cl39 0.00040 -0.00025 -0.00025
Cl40 -0.00084 0.00056 0.00063
Cl41 -0.00053 0.00173 0.00031
Cl42 0.00090 -0.00060 -0.00030
Bi1 -0.00018 -0.00055 -0.00387
Bi2 -0.00043 -0.00046 0.00112
Bi3 0.00640 -0.00107 -0.00009
Bi4 0.00059 0.00135 -0.00051

Cl8 moved by -0.01500 0.00003 0.00002
Al1 -0.00880 0.00075 0.00374
Al2 -0.00039 -0.00001 -0.00090
Al3 -0.00021 -0.00011 0.00054
Al4 0.00038 0.00359 -0.00028
Al5 -0.00075 -0.00018 0.00040
Al6 0.00027 -0.00003 0.00021
Al7 0.00028 0.00021 -0.00011
Al8 0.00072 0.00032 0.00101
Al9 0.00054 -0.00056 -0.00008
Al10 0.00032 -0.00057 0.00091
Cl1 -0.00042 0.00049 -0.00012
Cl2 0.00047 -0.00150 -0.00006
Cl3 0.00169 -0.00270 0.00214
Cl4 -0.00111 -0.00016 -0.00032
Cl5 -0.00027 0.00005 0.00025
Cl6 0.00136 -0.00110 -0.00051
Cl7 -0.00020 0.00017 0.00036
Cl8 0.03069 -0.00500 -0.00353
Cl9 -0.00014 -0.00106 -0.00056
Cl10 -0.00080 0.00077 0.00112
Cl11 -0.00188 0.00171 -0.00026
Cl12 -0.00083 -0.00181 -0.00104
Cl13 -0.00003 0.00043 0.00068
Cl14 0.00067 -0.00121 -0.00077
Cl15 0.00009 -0.00112 -0.00030
Cl16 0.00057 0.00035 0.00114
Cl17 -0.00084 0.00077 0.00044
Cl18 0.00032 -0.00038 0.00010
Cl19 0.00018 0.00021 -0.00037
Cl20 0.00055 0.00015 -0.00124
Cl21 0.00250 -0.00182 -0.00024
Cl22 -0.00022 0.00371 0.00004
Cl23 -0.01105 0.00024 0.01060
Cl24 -0.00747 -0.00382 -0.01531
Cl25 -0.00088 0.00185 -0.00049
Cl26 0.00013 -0.00068 0.00033
Cl27 0.00103 -0.00145 -0.00072
Cl28 -0.00092 0.00106 0.00025
Cl29 -0.00104 0.00048 0.00031
Cl30 0.00051 -0.00090 -0.00124
Cl31 0.00097 0.00319 0.00043
Cl32 0.00056 -0.00141 0.00012
Cl33 -0.00028 -0.00056 -0.00029
Cl34 -0.00059 0.00056 0.00027
Cl35 -0.00103 0.00073 0.00043
Cl36 0.00154 -0.00090 -0.00072
Cl37 -0.00019 0.00061 0.00109
Cl38 0.00030 -0.00032 -0.00026
Cl39 0.00046 -0.00004 -0.00028
Cl40 -0.00061 0.00065 0.00098
Cl41 -0.00159 0.00086 0.00052
Cl42 0.00046 -0.00066 -0.00046
Bi1 -0.00055 0.00256 0.00250
Bi2 -0.00076 0.00086 -0.00013
Bi3 -0.00450 0.00124 0.00052
Bi4 0.00078 0.00149 -0.00084

Cl8 moved by 0.00360 0.01456 0.00002
Al1 0.00025 0.02036 0.02426
Al2 -0.00056 -0.00076 0.00036
Al3 0.00058 0.00148 0.00169
Al4 -0.00460 -0.00135 0.00115
Al5 -0.00099 -0.00023 0.00043
Al6 0.00005 0.00041 -0.00026
Al7 -0.00751 -0.00165 -0.00028
Al8 -0.00007 -0.00013 -0.00039
Al9 0.00026 -0.00044 -0.00046
Al10 -0.00056 -0.00220 0.00020
Cl1 -0.00027 0.00101 -0.00003
Cl2 0.00053 -0.00155 0.00006
Cl3 0.00474 0.00752 -0.01393
Cl4 -0.00050 0.00025 -0.00020
Cl5 -0.00005 0.00033 0.00009
Cl6 0.00126 -0.00112 -0.00128
Cl7 0.00120 0.00258 0.00017
Cl8 -0.00308 -0.09969 -0.00675
Cl9 0.00101 -0.00166 0.00009
Cl10 -0.00046 0.00069 0.00089
Cl11 -0.00211 0.00212 -0.00015
Cl12 0.00285 0.00012 -0.00041
Cl13 0.00027 0.00139 -0.00096
Cl14 0.00055 -0.00130 -0.00116
Cl15 0.00058 -0.00122 -0.00027
Cl16 -0.00037 -0.00072 0.00072
Cl17 -0.00077 0.00074 0.00030
Cl18 0.00046 -0.00040 0.00029
Cl19 -0.00004 -0.00003 0.00027
Cl20 0.00059 0.00020 -0.00093
Cl21 0.00287 -0.00158 -0.00019
Cl22 -0.00540 -0.00079 -0.00030
Cl23 0.00249 -0.00138 -0.00211
Cl24 0.00221 -0.00251 0.00257
Cl25 -0.00073 0.00144 0.00034
Cl26 0.00069 0.00019 -0.00074
Cl27 0.00113 -0.00079 -0.00090
Cl28 -0.00091 0.00104 0.00012
Cl29 -0.00126 -0.00025 0.00011
Cl30 -0.00022 -0.00402 -0.00303
Cl31 -0.00250 0.01061 0.00837
Cl32 0.00112 -0.00016 -0.00074
Cl33 -0.00032 0.00056 -0.00026
Cl34 0.00072 0.00093 0.00149
Cl35 -0.00070 0.00079 0.00028
Cl36 0.00136 -0.00092 -0.00099
Cl37 -0.00030 0.00061 0.00048
Cl38 0.00029 0.00004 0.00031
Cl39 0.00062 0.00017 -0.00041
Cl40 -0.00078 0.00053 -0.00002
Cl41 0.00687 0.01683 -0.00342
Cl42 0.00108 -0.00021 0.00006
Bi1 -0.00019 0.00162 0.00024
Bi2 -0.00074 -0.00091 0.00262
Bi3 -0.00126 0.05212 -0.00764
Bi4 0.00061 0.00129 0.00026

Cl8 moved by -0.00360 -0.01456 -0.00002
Al1 0.00049 -0.02013 -0.02255
Al2 0.00015 0.00088 -0.00176
Al3 -0.00088 -0.00201 -0.00161
Al4 0.00441 0.00216 -0.00054
Al5 -0.00139 -0.00039 0.00070
Al6 -0.00046 -0.00036 0.00021
Al7 0.00785 0.00135 -0.00025
Al8 0.00011 0.00076 0.00151
Al9 0.00087 0.00036 0.00007
Al10 0.00106 0.00145 0.00135
Cl1 -0.00043 0.00007 -0.00025
Cl2 0.00045 -0.00147 0.00040
Cl3 -0.00372 -0.00880 0.01314
Cl4 -0.00080 0.00008 -0.00012
Cl5 -0.00039 -0.00015 0.00035
Cl6 0.00123 -0.00115 -0.00003
Cl7 -0.00152 -0.00223 0.00055
Cl8 0.00335 0.10232 0.00484
Cl9 0.00005 -0.00023 -0.00022
Cl10 -0.00003 0.00040 0.00046
Cl11 0.00080 -0.00132 0.00021
Cl12 -0.00193 -0.00184 -0.00132
Cl13 -0.00053 0.00053 0.00109
Cl14 0.00079 -0.00107 -0.00047
Cl15 0.00077 -0.00052 -0.00028
Cl16 0.00000 0.00106 0.00084
Cl17 -0.00114 0.00056 0.00064
Cl18 0.00072 -0.00045 -0.00001
Cl19 0.00013 0.00031 -0.00065
Cl20 0.00054 0.00008 -0.00164
Cl21 -0.00196 -0.00018 -0.00053
Cl22 0.00408 0.00300 0.00255
Cl23 -0.00372 0.00248 0.00275
Cl24 -0.00223 0.00104 -0.00417
Cl25 -0.00070 0.00157 0.00118
Cl26 -0.00045 -0.00137 0.00114
Cl27 0.00087 -0.00148 -0.00063
Cl28 -0.00074 0.00109 0.00035
Cl29 -0.00069 0.00123 0.00040
Cl30 0.00103 0.00210 0.00067
Cl31 0.00016 -0.00844 -0.00837
Cl32 0.00007 -0.00240 0.00066
Cl33 0.00038 -0.00172 -0.00021
Cl34 -0.00177 0.00031 -0.00069
Cl35 -0.00094 0.00132 0.00011
Cl36 0.00192 -0.00083 -0.00062
Cl37 -0.00016 0.00066 0.00189
Cl38 0.00041 -0.00077 -0.00057
Cl39 0.00023 -0.00046 -0.00010
Cl40 -0.00067 0.00068 0.00165
Cl41 -0.00919 -0.01463 0.00433
Cl42 0.00028 -0.00104 -0.00082
Bi1 -0.00054 0.00034 -0.00172
Bi2 -0.00046 0.00131 -0.00165
Bi3 0.00348 -0.05557 0.00934
Bi4 0.00077 0.00154 -0.00162

Cl8 moved by 0.00005 0.00069 0.01498
Al1 -0.00353 0.00861 0.03865
Al2 -0.00019 0.00043 -0.00325
Al3 -0.00242 -0.00007 -0.00274
Al4 0.00394 0.00409 0.00096
Al5 -0.00173 -0.00148 0.00101
Al6 -0.00060 -0.00036 0.00044
Al7 0.00473 0.00048 0.00041
Al8 0.00056 0.00050 0.00273
Al9 0.00044 0.00065 -0.00321
Al10 0.00072 -0.00052 0.00255
Cl1 -0.00035 0.00056 -0.00071
Cl2 0.00056 -0.00180 0.00164
Cl3 -0.00395 -0.01191 0.01282
Cl4 -0.00114 -0.00044 -0.00106
Cl5 -0.00044 -0.00025 0.00045
Cl6 0.00135 -0.00102 0.00030
Cl7 -0.00101 0.00031 0.00163
Cl8 0.00309 -0.01111 -0.09098
Cl9 0.00216 -0.00058 0.00055
Cl10 -0.00126 0.00071 0.00220
Cl11 -0.00052 0.00013 -0.00021
Cl12 -0.00027 -0.00161 -0.00232
Cl13 -0.00037 0.00027 0.00137
Cl14 0.00082 -0.00140 0.00045
Cl15 0.00126 0.00001 -0.00005
Cl16 -0.00001 0.00105 0.00216
Cl17 -0.00116 0.00048 0.00083
Cl18 0.00073 -0.00019 0.00117
Cl19 0.00006 0.00037 -0.00110
Cl20 0.00063 0.00047 -0.00209
Cl21 -0.00086 -0.00113 -0.00013
Cl22 0.00252 0.00101 0.00200
Cl23 -0.01201 0.00000 0.00782
Cl24 0.01369 0.00348 0.01725
Cl25 -0.00043 0.00082 0.00359
Cl26 -0.00023 -0.00071 0.00132
Cl27 0.00075 -0.00144 -0.00039
Cl28 -0.00058 0.00128 0.00084
Cl29 -0.00068 0.00053 0.00052
Cl30 0.00150 -0.00338 0.00050
Cl31 -0.00179 0.01735 0.00043
Cl32 -0.00003 -0.00200 0.00079
Cl33 0.00000 -0.00074 -0.00051
Cl34 -0.00130 0.00027 -0.00083
Cl35 -0.00039 0.00158 -0.00003
Cl36 0.00177 -0.00064 -0.00003
Cl37 0.00002 0.00023 0.00259
Cl38 0.00032 -0.00031 -0.00070
Cl39 0.00026 -0.00025 0.00027
Cl40 -0.00040 0.00085 0.00212
Cl41 -0.00586 -0.00847 0.00324
Cl42 0.00027 -0.00089 -0.00102
Bi1 -0.00113 -0.00116 -0.00806
Bi2 -0.00068 0.00121 -0.00278
Bi3 0.00255 0.00421 0.01036
Bi4 0.00058 0.00190 -0.00378

Cl8 moved by -0.00005 -0.00069 -0.01498
Al1 0.00478 -0.00981 -0.04165
Al2 -0.00023 -0.00033 0.00191
Al3 0.00209 -0.00045 0.00286
Al4 -0.00415 -0.00336 -0.00038
Al5 -0.00064 0.00090 0.00010
Al6 0.00019 0.00041 -0.00047
Al7 -0.00455 -0.00075 -0.00095
Al8 -0.00051 0.00010 -0.00163
Al9 0.00068 -0.00076 0.00284
Al10 -0.00022 -0.00022 -0.00103
Cl1 -0.00036 0.00051 0.00045
Cl2 0.00042 -0.00121 -0.00120
Cl3 0.00504 0.01089 -0.01369
Cl4 -0.00016 0.00078 0.00075
Cl5 0.00000 0.00043 -0.00001
Cl6 0.00114 -0.00125 -0.00163
Cl7 0.00072 0.00005 -0.00096
Cl8 -0.00296 0.01163 0.09539
Cl9 -0.00107 -0.00130 -0.00066
Cl10 0.00073 0.00038 -0.00083
Cl11 -0.00074 0.00065 0.00027
Cl12 0.00111 -0.00013 0.00062
Cl13 0.00011 0.00166 -0.00125
Cl14 0.00052 -0.00097 -0.00208
Cl15 0.00007 -0.00177 -0.00051
Cl16 -0.00036 -0.00071 -0.00061
Cl17 -0.00074 0.00083 0.00009
Cl18 0.00045 -0.00066 -0.00090
Cl19 0.00002 -0.00009 0.00072
Cl20 0.00050 -0.00021 -0.00047
Cl21 0.00181 -0.00066 -0.00058
Cl22 -0.00393 0.00115 0.00023
Cl23 0.01111 0.00113 -0.00737
Cl24 -0.01417 -0.00512 -0.01934
Cl25 -0.00101 0.00220 -0.00212
Cl26 0.00048 -0.00048 -0.00094
Cl27 0.00126 -0.00083 -0.00115
Cl28 -0.00107 0.00084 -0.00037
Cl29 -0.00128 0.00045 -0.00001
Cl30 -0.00065 0.00129 -0.00277
Cl31 -0.00060 -0.01510 -0.00023
Cl32 0.00123 -0.00056 -0.00087
Cl33 0.00006 -0.00044 0.00005
Cl34 0.00027 0.00097 0.00164
Cl35 -0.00126 0.00051 0.00043
Cl36 0.00150 -0.00112 -0.00158
Cl37 -0.00048 0.00103 -0.00024
Cl38 0.00038 -0.00042 0.00044
Cl39 0.00060 -0.00003 -0.00080
Cl40 -0.00106 0.00037 -0.00051
Cl41 0.00372 0.01106 -0.00239
Cl42 0.00109 -0.00037 0.00027
Bi1 0.00040 0.00317 0.00672
Bi2 -0.00052 -0.00082 0.00379
Bi3 -0.00059 -0.00443 -0.00986
Bi4 0.00079 0.00094 0.00244

Cl9 moved by 0.01500 -0.00003 -0.00002
Al1 0.00020 0.00052 -0.00036
Al2 -0.00156 0.00109 -0.00047
Al3 0.01586 -0.01527 0.00511
Al4 0.00067 0.00042 0.00043
Al5 -0.00095 -0.00038 0.00073
Al6 0.05442 -0.00326 0.00137
Al7 -0.00091 0.00052 -0.00041
Al8 0.00132 -0.00267 0.00392
Al9 -0.00487 0.00008 -0.00086
Al10 -0.00019 -0.00118 0.00115
Cl1 -0.00033 0.00070 -0.00032
Cl2 0.00146 -0.00186 0.00126
Cl3 0.00045 -0.00081 -0.00017
Cl4 -0.00133 0.00049 -0.00079
Cl5 -0.00018 0.00115 0.00015
Cl6 0.00148 -0.00120 -0.00064
Cl7 0.00048 -0.00080 0.00035
Cl8 0.00101 -0.00002 0.00099
Cl9 -0.11917 0.01355 -0.00306
Cl10 0.00176 0.00071 0.00114
Cl11 -0.00010 0.00112 -0.00035
Cl12 -0.00075 -0.00070 -0.00103
Cl13 -0.00024 0.00114 -0.00013
Cl14 -0.00131 0.00163 -0.00443
Cl15 0.00064 -0.00100 -0.00028
Cl16 0.00013 0.00004 0.00089
Cl17 0.00051 0.00058 0.00057
Cl18 0.01205 0.00220 0.00844
Cl19 0.00894 0.00076 -0.01105
Cl20 0.00059 0.00022 -0.00130
Cl21 0.00172 -0.00064 -0.00047
Cl22 -0.00180 0.00484 0.00336
Cl23 -0.00085 0.00031 0.00036
Cl24 0.00051 -0.00076 -0.00041
Cl25 -0.00021 0.00104 0.00128
Cl26 0.00034 -0.00087 0.00006
Cl27 0.00107 -0.00097 -0.00093
Cl28 -0.00116 0.00112 0.00017
Cl29 0.01387 -0.02201 0.00604
Cl30 0.01254 0.01101 -0.00196
Cl31 -0.00126 0.00099 0.00153
Cl32 0.00046 -0.00118 -0.00035
Cl33 0.00002 0.00005 -0.00079
Cl34 -0.00013 0.00069 0.00051
Cl35 -0.00080 0.00085 0.00024
Cl36 0.00136 -0.00090 -0.00102
Cl37 -0.00126 0.00090 0.00122
Cl38 0.00648 0.00891 -0.00427
Cl39 0.00157 0.00018 -0.00027
Cl40 -0.00068 -0.00031 -0.00015
Cl41 -0.00052 0.00188 0.00036
Cl42 0.00115 -0.00058 -0.00041
Bi1 -0.00092 0.00175 -0.00162
Bi2 -0.00045 -0.00016 0.00142
Bi3 -0.00234 -0.00289 -0.00486
Bi4 0.00122 -0.00103 0.00009

Cl9 moved by -0.01500 0.00003 0.00002
Al1 0.00042 -0.00048 0.00246
Al2 0.00114 -0.00099 -0.00089
Al3 -0.01628 0.01482 -0.00503
Al4 -0.00087 0.00032 0.00018
Al5 -0.00141 -0.00022 0.00039
Al6 -0.04913 0.00356 -0.00146
Al7 0.00115 -0.00081 -0.00012
Al8 -0.00127 0.00326 -0.00282
Al9 0.00600 -0.00018 0.00051
Al10 0.00069 0.00043 0.00038
Cl1 -0.00038 0.00038 0.00005
Cl2 -0.00048 -0.00116 -0.00080
Cl3 0.00056 -0.00050 -0.00040
Cl4 0.00003 -0.00014 0.00048
Cl5 -0.00026 -0.00094 0.00029
Cl6 0.00101 -0.00107 -0.00068
Cl7 -0.00080 0.00116 0.00031
Cl8 -0.00035 -0.00067 -0.00222
Cl9 0.11426 -0.01544 0.00295
Cl10 -0.00226 0.00037 0.00021
Cl11 -0.00118 -0.00032 0.00041
Cl12 0.00160 -0.00105 -0.00066
Cl13 -0.00001 0.00078 0.00024
Cl14 0.00267 -0.00388 0.00261
Cl15 0.00070 -0.00075 -0.00028
Cl16 -0.00050 0.00029 0.00065
Cl17 -0.00245 0.00073 0.00038
Cl18 -0.01070 -0.00299 -0.00797
Cl19 -0.00869 -0.00051 0.01045
Cl20 0.00054 0.00004 -0.00126
Cl21 -0.00078 -0.00113 -0.00024
Cl22 0.00049 -0.00252 -0.00103
Cl23 -0.00023 0.00083 0.00016
Cl24 -0.00065 -0.00080 -0.00137
Cl25 -0.00123 0.00197 0.00020
Cl26 -0.00009 -0.00031 0.00033
Cl27 0.00094 -0.00130 -0.00061
Cl28 -0.00050 0.00101 0.00030
Cl29 -0.01562 0.02253 -0.00540
Cl30 -0.01191 -0.01323 -0.00034
Cl31 -0.00113 0.00142 -0.00129
Cl32 0.00073 -0.00138 0.00027
Cl33 0.00004 -0.00122 0.00032
Cl34 -0.00091 0.00055 0.00029
Cl35 -0.00084 0.00125 0.00015
Cl36 0.00192 -0.00086 -0.00060
Cl37 0.00080 0.00037 0.00114
Cl38 -0.00570 -0.00950 0.00396
Cl39 -0.00072 -0.00046 -0.00025
Cl40 -0.00077 0.00151 0.00176
Cl41 -0.00166 0.00060 0.00050
Cl42 0.00021 -0.00067 -0.00035
Bi1 0.00021 0.00026 0.00025
Bi2 -0.00076 0.00055 -0.00044
Bi3 0.00426 0.00266 0.00533
Bi4 0.00015 0.00380 -0.00141

Cl9 moved by 0.00360 0.01456 0.00002
Al1 0.00046 0.00117 0.00070
Al2 0.00022 -0.00033 -0.00072
Al3 0.00001 0.04577 -0.01118
Al4 0.00052 0.00140 0.00217
Al5 -0.00079 -0.00051 0.00092
Al6 -0.00224 0.01412 -0.00156
Al7 -0.00035 -0.00174 -0.00027
Al8 -0.00100 -0.00023 0.00640
Al9 -0.00318 0.00103 -0.00036
Al10 -0.00045 -0.00177 0.00103
Cl1 -0.00032 0.00091 -0.00043
Cl2 0.00120 -0.00200 0.00124
Cl3 0.00024 -0.00099 -0.00033
Cl4 -0.00061 0.00012 -0.00073
Cl5 0.00035 0.00178 -0.00001
Cl6 0.00123 -0.00104 -0.00039
Cl7 -0.00044 0.00099 0.00027
Cl8 0.00062 -0.00100 0.00017
Cl9 -0.01383 -0.11208 0.02226
Cl10 0.00074 -0.00032 0.00077
Cl11 0.00014 0.00093 -0.00058
Cl12 0.00017 -0.00034 -0.00432
Cl13 -0.00016 0.00102 -0.00017
Cl14 0.00085 0.00485 -0.01342
Cl15 0.00057 -0.00105 -0.00031
Cl16 -0.00001 -0.00005 0.00070
Cl17 -0.00069 0.00036 0.00055
Cl18 0.00943 -0.00036 0.00548
Cl19 0.00240 -0.00204 -0.00321
Cl20 0.00057 0.00047 -0.00124
Cl21 0.00152 0.00001 -0.00042
Cl22 0.00275 0.01616 0.01041
Cl23 -0.00090 0.00002 0.00022
Cl24 0.00016 -0.00100 -0.00093
Cl25 -0.00042 0.00050 0.00067
Cl26 0.00014 0.00015 0.00001
Cl27 0.00150 -0.00050 -0.00096
Cl28 -0.00112 0.00108 -0.00013
Cl29 -0.01814 0.00798 -0.00238
Cl30 0.01140 0.00720 -0.00204
Cl31 -0.00119 0.00069 0.00135
Cl32 0.00053 -0.00098 -0.00026
Cl33 0.00046 0.00073 -0.00112
Cl34 -0.00036 0.00090 0.00053
Cl35 -0.00092 0.00092 0.00022
Cl36 0.00133 -0.00090 -0.00140
Cl37 -0.00035 0.00199 0.00016
Cl38 0.01391 0.01317 -0.00777
Cl39 0.00116 0.00019 -0.00032
Cl40 -0.00172 0.00345 0.00353
Cl41 -0.00074 0.00194 0.00034
Cl42 0.00105 -0.00029 -0.00019
Bi1 -0.00062 0.00198 -0.00071
Bi2 -0.00148 -0.00083 -0.00049
Bi3 -0.00400 -0.00091 -0.00361
Bi4 0.00037 -0.00272 0.00186

Cl9 moved by -0.00360 -0.01456 -0.00002
Al1 0.00016 -0.00114 0.00139
Al2 -0.00063 0.00044 -0.00064
Al3 -0.00038 -0.05120 0.01298
Al4 -0.00072 -0.00066 -0.00157
Al5 -0.00158 -0.00008 0.00020
Al6 0.00216 -0.01408 0.00152
Al7 0.00059 0.00148 -0.00027
Al8 0.00104 0.00091 -0.00528
Al9 0.00433 -0.00114 0.00000
Al10 0.00094 0.00104 0.00051
Cl1 -0.00038 0.00016 0.00017
Cl2 -0.00023 -0.00102 -0.00080
Cl3 0.00077 -0.00032 -0.00024
Cl4 -0.00068 0.00021 0.00043
Cl5 -0.00079 -0.00159 0.00045
Cl6 0.00126 -0.00123 -0.00093
Cl7 0.00013 -0.00067 0.00040
Cl8 0.00005 0.00034 -0.00137
Cl9 0.01445 0.11518 -0.02401
Cl10 -0.00124 0.00141 0.00058
Cl11 -0.00141 -0.00014 0.00064
Cl12 0.00068 -0.00140 0.00256
Cl13 -0.00010 0.00091 0.00029
Cl14 0.00051 -0.00719 0.01188
Cl15 0.00077 -0.00070 -0.00025
Cl16 -0.00036 0.00039 0.00084
Cl17 -0.00121 0.00095 0.00038
Cl18 -0.00825 -0.00053 -0.00519
Cl19 -0.00242 0.00228 0.00294
Cl20 0.00056 -0.00021 -0.00132
Cl21 -0.00060 -0.00178 -0.00029
Cl22 -0.00416 -0.01439 -0.00843
Cl23 -0.00018 0.00113 0.00031
Cl24 -0.00030 -0.00056 -0.00084
Cl25 -0.00102 0.00252 0.00081
Cl26 0.00011 -0.00134 0.00038
Cl27 0.00052 -0.00177 -0.00057
Cl28 -0.00053 0.00105 0.00060
Cl29 0.01634 -0.00693 0.00291
Cl30 -0.01085 -0.00934 -0.00027
Cl31 -0.00121 0.00173 -0.00111
Cl32 0.00066 -0.00158 0.00019
Cl33 -0.00040 -0.00191 0.00065
Cl34 -0.00068 0.00034 0.00027
Cl35 -0.00072 0.00117 0.00017
Cl36 0.00196 -0.00086 -0.00022
Cl37 -0.00011 -0.00072 0.00220
Cl38 -0.01281 -0.01356 0.00734
Cl39 -0.00032 -0.00048 -0.00021
Cl40 0.00023 -0.00215 -0.00183
Cl41 -0.00145 0.00054 0.00052
Cl42 0.00032 -0.00097 -0.00056
Bi1 -0.00010 0.00001 -0.00066
Bi2 0.00027 0.00123 0.00147
Bi3 0.00601 0.00065 0.00408
Bi4 0.00100 0.00555 -0.00320

Cl9 moved by 0.00005 0.00069 0.01498
Al1 0.00015 -0.00009 0.00030
Al2 -0.00071 0.00030 -0.00006
Al3 0.00105 -0.01314 0.01139
Al4 -0.00056 0.00028 -0.00107
Al5 -0.00147 -0.00010 -0.00051
Al6 0.00405 -0.00112 0.00965
Al7 0.00013 -0.00007 0.00016
Al8 -0.00022 0.00272 -0.00104
Al9 -0.00207 0.00033 0.00085
Al10 0.00060 0.00010 0.00028
Cl1 -0.00037 0.00038 0.00032
Cl2 0.00100 -0.00173 0.00098
Cl3 0.00055 -0.00065 -0.00013
Cl4 -0.00036 0.00012 0.00044
Cl5 -0.00095 -0.00201 0.00039
Cl6 0.00111 -0.00121 -0.00087
Cl7 -0.00002 -0.00004 0.00008
Cl8 0.00084 -0.00034 0.00002
Cl9 -0.00214 0.01828 -0.05327
Cl10 -0.00023 0.00049 -0.00032
Cl11 -0.00100 -0.00016 0.00028
Cl12 0.00060 -0.00248 0.00218
Cl13 -0.00012 0.00084 0.00055
Cl14 -0.00004 -0.01397 0.01667
Cl15 0.00075 -0.00089 -0.00013
Cl16 -0.00021 0.00029 0.00120
Cl17 -0.00087 0.00066 0.00048
Cl18 0.01052 0.00119 0.00472
Cl19 -0.00976 -0.00005 0.00810
Cl20 0.00058 0.00008 -0.00091
Cl21 0.00093 -0.00081 -0.00052
Cl22 0.00108 0.01009 0.00414
Cl23 -0.00038 0.00055 0.00026
Cl24 -0.00005 -0.00063 -0.00041
Cl25 -0.00053 0.00136 0.00089
Cl26 0.00018 -0.00062 -0.00014
Cl27 0.00051 -0.00130 -0.00067
Cl28 -0.00042 0.00110 0.00062
Cl29 0.00327 -0.00288 -0.00295
Cl30 -0.00165 -0.00271 -0.00232
Cl31 -0.00116 0.00118 0.00015
Cl32 0.00067 -0.00146 0.00045
Cl33 -0.00009 -0.00068 -0.00007
Cl34 -0.00059 0.00058 0.00046
Cl35 -0.00086 0.00091 0.00042
Cl36 0.00193 -0.00076 -0.00027
Cl37 -0.00021 0.00034 0.00049
Cl38 -0.00246 -0.00373 -0.00017
Cl39 0.00093 0.00012 -0.00042
Cl40 -0.00117 0.00254 0.00173
Cl41 -0.00095 0.00125 0.00037
Cl42 0.00050 -0.00074 -0.00051
Bi1 -0.00052 0.00122 -0.00172
Bi2 0.00044 0.00069 0.00024
Bi3 -0.00098 0.00018 0.00096
Bi4 0.00079 0.00622 -0.00175

Cl9 moved by -0.00005 -0.00069 -0.01498
Al1 0.00048 0.00012 0.00178
Al2 0.00030 -0.00020 -0.00131
Al3 -0.00146 0.01254 -0.01151
Al4 0.00037 0.00046 0.00168
Al5 -0.00090 -0.00050 0.00162
Al6 -0.00478 0.00125 -0.00979
Al7 0.00011 -0.00023 -0.00070
Al8 0.00027 -0.00211 0.00213
Al9 0.00321 -0.00042 -0.00120
Al10 -0.00009 -0.00084 0.00125
Cl1 -0.00033 0.00069 -0.00059
Cl2 -0.00003 -0.00129 -0.00054
Cl3 0.00046 -0.00066 -0.00044
Cl4 -0.00093 0.00022 -0.00075
Cl5 0.00050 0.00216 0.00005
Cl6 0.00137 -0.00106 -0.00046
Cl7 -0.00028 0.00037 0.00060
Cl8 -0.00018 -0.00033 -0.00123
Cl9 0.00339 -0.02002 0.05316
Cl10 -0.00027 0.00060 0.00167
Cl11 -0.00028 0.00095 -0.00021
Cl12 0.00026 0.00082 -0.00399
Cl13 -0.00013 0.00109 -0.00044
Cl14 0.00136 0.01126 -0.01784
Cl15 0.00059 -0.00086 -0.00043
Cl16 -0.00016 0.00005 0.00034
Cl17 -0.00105 0.00065 0.00046
Cl18 -0.00916 -0.00201 -0.00436
Cl19 0.01008 0.00031 -0.00862
Cl20 0.00055 0.00018 -0.00164
Cl21 0.00000 -0.00096 -0.00018
Cl22 -0.00246 -0.00801 -0.00188
Cl23 -0.00070 0.00060 0.00027
Cl24 -0.00009 -0.00093 -0.00136
Cl25 -0.00090 0.00165 0.00058
Cl26 0.00007 -0.00056 0.00054
Cl27 0.00149 -0.00096 -0.00087
Cl28 -0.00123 0.00104 -0.00015
Cl29 -0.00536 0.00401 0.00340
Cl30 0.00250 0.00076 -0.00006
Cl31 -0.00124 0.00123 0.00010
Cl32 0.00052 -0.00110 -0.00053
Cl33 0.00015 -0.00049 -0.00039
Cl34 -0.00045 0.00067 0.00034
Cl35 -0.00078 0.00119 -0.00002
Cl36 0.00135 -0.00099 -0.00135
Cl37 -0.00025 0.00094 0.00185
Cl38 0.00316 0.00298 -0.00005
Cl39 -0.00007 -0.00041 -0.00010
Cl40 -0.00029 -0.00128 -0.00010
Cl41 -0.00124 0.00124 0.00049
Cl42 0.00086 -0.00051 -0.00024
Bi1 -0.00019 0.00078 0.00037
Bi2 -0.00162 -0.00029 0.00076
Bi3 0.00294 -0.00043 -0.00051
Bi4 0.00059 -0.00334 0.00042

Cl10 moved by 0.01500 -0.00003 -0.00002
Al1 -0.00034 -0.00010 0.00138
Al2 -0.00198 -0.00482 -0.00075
Al3 -0.00600 -0.00075 0.00036
Al4 -0.00080 0.00036 -0.00047
Al5 -0.00076 -0.00026 0.00024
Al6 0.05135 -0.00151 -0.00298
Al7 0.00044 -0.00165 0.00062
Al8 0.00117 0.00194 -0.00340
Al9 0.01701 -0.00373 -0.01500
Al10 0.00116 -0.00046 0.00079
Cl1 -0.00049 0.00057 -0.00002
Cl2 -0.00047 -0.00129 0.00044
Cl3 0.00089 -0.00052 -0.00028
Cl4 -0.00052 -0.00010 0.00053
Cl5 0.00020 0.00008 0.00012
Cl6 0.00190 -0.00045 -0.00002
Cl7 0.00156 0.00356 -0.00046
Cl8 0.00089 -0.00069 -0.00159
Cl9 0.00255 -0.00042 -0.00007
Cl10 -0.11807 0.00343 0.01203
Cl11 -0.00168 0.00035 0.00029
Cl12 0.00108 -0.00086 -0.00005
Cl13 0.00005 0.00069 0.00012
Cl14 0.00114 -0.00097 -0.00137
Cl15 0.00030 -0.00091 -0.00015
Cl16 0.00004 0.00026 0.00104
Cl17 0.01028 0.00620 0.01101
Cl18 0.01491 -0.00689 -0.02083
Cl19 0.00632 0.00076 0.01042
Cl20 0.00043 0.00015 -0.00122
Cl21 0.00071 -0.00132 -0.00045
Cl22 0.00057 0.00136 0.00156
Cl23 0.00005 0.00073 0.00026
Cl24 0.00006 -0.00040 -0.00013
Cl25 -0.00285 -0.00043 0.00531
Cl26 0.00020 -0.00015 0.00022
Cl27 0.00132 -0.00127 -0.00076
Cl28 -0.00108 0.00106 0.00023
Cl29 0.01180 0.00965 -0.00169
Cl30 0.00251 -0.00125 -0.00142
Cl31 -0.00110 0.00108 -0.00007
Cl32 0.00073 -0.00147 0.00034
Cl33 -0.00059 -0.00100 0.00030
Cl34 -0.00078 0.00062 0.00010
Cl35 -0.00108 0.00086 0.00028
Cl36 0.00150 -0.00093 -0.00097
Cl37 0.00089 0.00140 0.00045
Cl38 0.00846 -0.00921 0.00516
Cl39 -0.00133 0.00330 0.00152
Cl40 0.00061 0.00119 0.00105
Cl41 -0.00047 0.00136 0.00031
Cl42 0.00015 -0.00060 -0.00058
Bi1 -0.00019 0.00066 -0.00324
Bi2 -0.00238 0.00048 -0.00023
Bi3 -0.00081 0.00127 0.00140
Bi4 0.00055 0.00103 0.00031

Cl10 moved by -0.01500 0.00003 0.00002
Al1 0.00098 0.00014 0.00072
Al2 0.00162 0.00491 -0.00063
Al3 0.00569 0.00020 -0.00027
Al4 0.00060 0.00037 0.00107
Al5 -0.00161 -0.00034 0.00089
Al6 -0.05762 0.00160 0.00261
Al7 -0.00019 0.00137 -0.00117
Al8 -0.00112 -0.00132 0.00451
Al9 -0.01578 0.00361 0.01461
Al10 -0.00066 -0.00029 0.00074
Cl1 -0.00021 0.00050 -0.00026
Cl2 0.00144 -0.00173 -0.00001
Cl3 0.00012 -0.00079 -0.00030
Cl4 -0.00078 0.00044 -0.00084
Cl5 -0.00064 0.00010 0.00032
Cl6 0.00058 -0.00182 -0.00130
Cl7 -0.00181 -0.00314 0.00113
Cl8 -0.00020 0.00002 0.00037
Cl9 -0.00148 -0.00146 -0.00005
Cl10 0.12370 -0.00255 -0.01060
Cl11 0.00040 0.00044 -0.00022
Cl12 -0.00022 -0.00088 -0.00165
Cl13 -0.00030 0.00124 -0.00001
Cl14 0.00020 -0.00139 -0.00026
Cl15 0.00104 -0.00083 -0.00041
Cl16 -0.00042 0.00008 0.00050
Cl17 -0.01199 -0.00480 -0.00982
Cl18 -0.01394 0.00616 0.02155
Cl19 -0.00631 -0.00051 -0.01094
Cl20 0.00070 0.00012 -0.00134
Cl21 0.00022 -0.00046 -0.00025
Cl22 -0.00195 0.00082 0.00069
Cl23 -0.00113 0.00042 0.00027
Cl24 -0.00020 -0.00117 -0.00167
Cl25 0.00139 0.00356 -0.00404
Cl26 0.00004 -0.00104 0.00019
Cl27 0.00069 -0.00100 -0.00077
Cl28 -0.00057 0.00108 0.00024
Cl29 -0.01397 -0.00890 0.00226
Cl30 -0.00165 -0.00073 -0.00095
Cl31 -0.00130 0.00133 0.00031
Cl32 0.00046 -0.00109 -0.00042
Cl33 0.00065 -0.00018 -0.00077
Cl34 -0.00026 0.00063 0.00070
Cl35 -0.00056 0.00124 0.00011
Cl36 0.00179 -0.00083 -0.00065
Cl37 -0.00136 -0.00015 0.00192
Cl38 -0.00790 0.00868 -0.00550
Cl39 0.00212 -0.00372 -0.00212
Cl40 -0.00206 0.00002 0.00056
Cl41 -0.00171 0.00113 0.00055
Cl42 0.00122 -0.00066 -0.00017
Bi1 -0.00051 0.00135 0.00194
Bi2 0.00119 -0.00009 0.00122
Bi3 0.00277 -0.00151 -0.00093
Bi4 0.00082 0.00181 -0.00167

Cl10 moved by 0.00360 0.01456 0.00002
Al1 0.00058 0.00011 0.00095
Al2 -0.00380 -0.00143 0.00005
Al3 -0.00471 0.00044 0.00052
Al4 -0.00036 0.00068 -0.00001
Al5 -0.00122 -0.00051 0.00031
Al6 0.00963 0.00887 0.00135
Al7 0.00023 -0.00127 0.00072
Al8 -0.00044 0.00267 0.00162
Al9 0.00323 0.00867 0.00443
Al10 0.00019 -0.00023 0.00084
Cl1 -0.00034 0.00060 -0.00007
Cl2 0.00043 -0.00222 0.00110
Cl3 0.00044 -0.00080 -0.00024
Cl4 -0.00044 -0.00004 0.00023
Cl5 -0.00001 0.00042 0.00012
Cl6 0.00201 -0.00085 -0.00004
Cl7 0.00197 0.00237 -0.00064
Cl8 0.00026 -0.00022 -0.00068
Cl9 0.00118 -0.00172 -0.00008
Cl10 -0.02643 -0.04697 -0.01005
Cl11 -0.00066 0.00067 -0.00118
Cl12 0.00056 -0.00114 -0.00101
Cl13 -0.00008 0.00088 0.00032
Cl14 0.00098 -0.00129 -0.00152
Cl15 0.00082 -0.00077 -0.00024
Cl16 -0.00041 0.00017 0.00094
Cl17 0.00423 0.00144 0.00467
Cl18 -0.00238 -0.00377 0.00035
Cl19 0.00432 -0.00157 0.00527
Cl20 0.00056 0.00026 -0.00130
Cl21 0.00055 0.00059 -0.00016
Cl22 0.00008 0.00127 0.00154
Cl23 -0.00043 0.00044 0.00033
Cl24 -0.00037 -0.00121 -0.00169
Cl25 -0.00181 0.00488 -0.01020
Cl26 0.00044 -0.00007 -0.00032
Cl27 0.00104 -0.00087 -0.00078
Cl28 -0.00084 0.00114 0.00038
Cl29 0.01393 0.00814 -0.00199
Cl30 0.00057 -0.00094 -0.00146
Cl31 -0.00119 0.00126 0.00009
Cl32 0.00064 -0.00136 0.00026
Cl33 0.00020 -0.00058 -0.00035
Cl34 -0.00059 0.00071 0.00032
Cl35 -0.00079 0.00114 0.00030
Cl36 0.00162 -0.00084 -0.00085
Cl37 0.00065 0.00180 0.00035
Cl38 -0.00598 0.00336 -0.00331
Cl39 0.00306 0.01353 0.00907
Cl40 -0.00036 0.00087 0.00093
Cl41 -0.00097 0.00164 0.00023
Cl42 0.00064 -0.00076 -0.00053
Bi1 -0.00019 0.00231 0.00063
Bi2 -0.00147 -0.00014 -0.00016
Bi3 0.00062 -0.00044 0.00069
Bi4 0.00065 0.00069 -0.00004

Cl10 moved by -0.00360 -0.01456 -0.00002
Al1 0.00004 -0.00008 0.00115
Al2 0.00336 0.00154 -0.00140
Al3 0.00442 -0.00099 -0.00043
Al4 0.00016 0.00005 0.00062
Al5 -0.00115 -0.00009 0.00081
Al6 -0.01000 -0.00872 -0.00151
Al7 0.00002 0.00100 -0.00126
Al8 0.00049 -0.00208 -0.00054
Al9 -0.00202 -0.00889 -0.00478
Al10 0.00032 -0.00050 0.00069
Cl1 -0.00037 0.00048 -0.00020
Cl2 0.00054 -0.00080 -0.00067
Cl3 0.00057 -0.00050 -0.00033
Cl4 -0.00086 0.00038 -0.00054
Cl5 -0.00043 -0.00024 0.00032
Cl6 0.00049 -0.00143 -0.00128
Cl7 -0.00218 -0.00196 0.00130
Cl8 0.00042 -0.00045 -0.00052
Cl9 -0.00011 -0.00016 -0.00005
Cl10 0.02599 0.04793 0.01125
Cl11 -0.00062 0.00012 0.00122
Cl12 0.00029 -0.00059 -0.00069
Cl13 -0.00017 0.00105 -0.00021
Cl14 0.00035 -0.00106 -0.00011
Cl15 0.00052 -0.00098 -0.00032
Cl16 0.00004 0.00017 0.00060
Cl17 -0.00611 -0.00014 -0.00370
Cl18 0.00372 0.00285 -0.00023
Cl19 -0.00427 0.00189 -0.00566
Cl20 0.00056 0.00000 -0.00126
Cl21 0.00038 -0.00242 -0.00057
Cl22 -0.00147 0.00091 0.00071
Cl23 -0.00065 0.00071 0.00020
Cl24 0.00024 -0.00035 -0.00008
Cl25 0.00039 -0.00184 0.01177
Cl26 -0.00019 -0.00112 0.00071
Cl27 0.00096 -0.00140 -0.00076
Cl28 -0.00081 0.00099 0.00010
Cl29 -0.01628 -0.00736 0.00258
Cl30 0.00025 -0.00102 -0.00091
Cl31 -0.00121 0.00115 0.00016
Cl32 0.00055 -0.00121 -0.00034
Cl33 -0.00014 -0.00060 -0.00011
Cl34 -0.00045 0.00053 0.00048
Cl35 -0.00085 0.00095 0.00009
Cl36 0.00166 -0.00092 -0.00077
Cl37 -0.00112 -0.00055 0.00202
Cl38 0.00661 -0.00408 0.00304
Cl39 -0.00218 -0.01345 -0.00931
Cl40 -0.00109 0.00034 0.00069
Cl41 -0.00121 0.00085 0.00063
Cl42 0.00072 -0.00050 -0.00022
Bi1 -0.00052 -0.00032 -0.00197
Bi2 0.00027 0.00054 0.00116
Bi3 0.00135 0.00021 -0.00024
Bi4 0.00073 0.00215 -0.00132

Cl10 moved by 0.00005 0.00069 0.01498
Al1 -0.00091 -0.00016 -0.00098
Al2 -0.00283 -0.00207 0.00150
Al3 -0.00126 -0.00036 0.00176
Al4 -0.00101 0.00068 -0.00201
Al5 -0.00068 0.00051 -0.00102
Al6 -0.01421 0.00256 0.01573
Al7 -0.00004 -0.00144 0.00140
Al8 -0.00094 0.00496 -0.00257
Al9 -0.00333 0.01131 0.05140
Al10 0.00070 0.00153 0.00005
Cl1 -0.00050 0.00002 0.00084
Cl2 0.00060 -0.00174 0.00187
Cl3 0.00068 -0.00072 0.00010
Cl4 -0.00013 -0.00015 0.00124
Cl5 -0.00021 0.00044 0.00020
Cl6 0.00175 -0.00083 -0.00029
Cl7 -0.00016 -0.00007 -0.00097
Cl8 -0.00009 0.00000 0.00090
Cl9 0.00101 -0.00100 -0.00106
Cl10 0.01069 -0.01593 -0.12049
Cl11 -0.00086 -0.00245 0.00250
Cl12 0.00124 -0.00124 0.00000
Cl13 0.00000 0.00092 0.00104
Cl14 0.00077 -0.00151 -0.00179
Cl15 0.00016 -0.00124 0.00007
Cl16 0.00050 0.00036 0.00155
Cl17 0.00730 0.00352 0.00552
Cl18 -0.02064 0.00491 0.01227
Cl19 0.01310 -0.00015 0.01422
Cl20 0.00047 -0.00002 -0.00072
Cl21 0.00018 0.00073 -0.00050
Cl22 -0.00076 0.00105 0.00080
Cl23 -0.00016 0.00055 0.00075
Cl24 0.00067 0.00018 0.00151
Cl25 0.00086 -0.01054 0.02139
Cl26 0.00052 0.00000 -0.00099
Cl27 0.00130 -0.00136 -0.00074
Cl28 -0.00101 0.00100 0.00063
Cl29 0.00029 0.00081 -0.00161
Cl30 0.00016 -0.00106 -0.00155
Cl31 -0.00110 0.00115 0.00064
Cl32 0.00076 -0.00151 0.00083
Cl33 0.00004 -0.00111 -0.00001
Cl34 -0.00063 0.00074 0.00052
Cl35 -0.00131 0.00027 0.00062
Cl36 0.00164 -0.00096 -0.00046
Cl37 -0.00003 0.00113 0.00047
Cl38 0.00464 -0.00490 -0.00029
Cl39 0.00290 0.01028 0.00429
Cl40 -0.00056 0.00110 0.00080
Cl41 -0.00104 0.00146 0.00022
Cl42 0.00054 -0.00069 -0.00070
Bi1 -0.00114 0.00088 -0.00766
Bi2 -0.00096 0.00009 -0.00088
Bi3 0.00241 -0.00088 -0.00007
Bi4 0.00061 0.00095 -0.00028

Cl10 moved by -0.00005 -0.00069 -0.01498
Al1 0.00153 0.00020 0.00306
Al2 0.00241 0.00217 -0.00287
Al3 0.00088 -0.00017 -0.00167
Al4 0.00082 0.00005 0.00261
Al5 -0.00169 -0.00111 0.00214
Al6 0.01386 -0.00249 -0.01587
Al7 0.00028 0.00116 -0.00195
Al8 0.00101 -0.00438 0.00362
Al9 0.00461 -0.01002 -0.04660
Al10 -0.00019 -0.00229 0.00147
Cl1 -0.00020 0.00106 -0.00111
Cl2 0.00036 -0.00127 -0.00144
Cl3 0.00033 -0.00059 -0.00067
Cl4 -0.00117 0.00049 -0.00154
Cl5 -0.00023 -0.00026 0.00024
Cl6 0.00074 -0.00144 -0.00104
Cl7 -0.00015 0.00039 0.00164
Cl8 0.00079 -0.00067 -0.00211
Cl9 0.00006 -0.00089 0.00093
Cl10 -0.01101 0.01567 0.11648
Cl11 -0.00043 0.00333 -0.00254
Cl12 -0.00038 -0.00049 -0.00169
Cl13 -0.00026 0.00100 -0.00093
Cl14 0.00057 -0.00085 0.00014
Cl15 0.00118 -0.00051 -0.00063
Cl16 -0.00087 -0.00003 -0.00001
Cl17 -0.00908 -0.00218 -0.00451
Cl18 0.02141 -0.00567 -0.01186
Cl19 -0.01335 0.00040 -0.01485
Cl20 0.00066 0.00029 -0.00184
Cl21 0.00075 -0.00253 -0.00021
Cl22 -0.00061 0.00113 0.00146
Cl23 -0.00093 0.00060 -0.00022
Cl24 -0.00081 -0.00173 -0.00326
Cl25 -0.00226 0.01323 -0.01947
Cl26 -0.00027 -0.00118 0.00138
Cl27 0.00072 -0.00091 -0.00080
Cl28 -0.00065 0.00113 -0.00016
Cl29 -0.00209 0.00027 0.00210
Cl30 0.00067 -0.00090 -0.00082
Cl31 -0.00130 0.00126 -0.00039
Cl32 0.00043 -0.00105 -0.00091
Cl33 0.00001 -0.00006 -0.00045
Cl34 -0.00041 0.00050 0.00028
Cl35 -0.00034 0.00182 -0.00023
Cl36 0.00164 -0.00080 -0.00116
Cl37 -0.00042 0.00015 0.00188
Cl38 -0.00388 0.00411 0.00011
Cl39 -0.00204 -0.01043 -0.00479
Cl40 -0.00089 0.00012 0.00082
Cl41 -0.00114 0.00103 0.00064
Cl42 0.00082 -0.00056 -0.00005
Bi1 0.00042 0.00109 0.00626
Bi2 -0.00023 0.00030 0.00188
Bi3 -0.00045 0.00065 0.00052
Bi4 0.00077 0.00188 -0.00104

Cl11 moved by 0.01500 -0.00003 -0.00002
Al1 -0.00084 0.00102 0.00132
Al2 -0.00026 0.00017 -0.00245
Al3 -0.00057 -0.00103 0.00048
Al4 -0.00577 0.00044 -0.00019
Al5 -0.00069 -0.00286 0.00102
Al6 0.00089 -0.00281 0.00325
Al7 -0.00156 -0.00232 -0.00525
Al8 0.05112 -0.00351 0.00018
Al9 0.00135 -0.00001 -0.00002
Al10 0.01563 -0.01490 0.00328
Cl1 -0.00183 0.00437 -0.00339
Cl2 0.00035 -0.00129 0.00004
Cl3 0.00223 -0.00089 -0.00030
Cl4 0.01213 0.00324 0.00850
Cl5 -0.00024 0.00000 0.00023
Cl6 0.00149 -0.00118 -0.00061
Cl7 0.00081 0.00051 0.00290
Cl8 0.00158 -0.00216 -0.00040
Cl9 0.00107 -0.00028 -0.00046
Cl10 -0.00129 0.00079 0.00045
Cl11 -0.11970 0.01340 -0.00179
Cl12 0.00240 -0.00066 -0.00045
Cl13 0.00102 0.00066 0.00119
Cl14 0.00073 -0.00105 -0.00097
Cl15 0.00047 -0.00060 -0.00035
Cl16 -0.00001 0.00008 0.00072
Cl17 -0.00105 0.00046 0.00062
Cl18 -0.00004 -0.00011 -0.00051
Cl19 0.00598 0.00920 -0.00430
Cl20 -0.00033 0.00074 -0.00127
Cl21 0.00112 0.00013 -0.00003
Cl22 -0.00002 0.00114 0.00104
Cl23 0.00059 0.00085 0.00028
Cl24 -0.00009 -0.00147 -0.00162
Cl25 -0.00084 0.00162 0.00045
Cl26 0.00023 -0.00046 0.00061
Cl27 0.00097 -0.00144 -0.00073
Cl28 -0.00117 0.00139 -0.00033
Cl29 -0.00099 0.00103 -0.00026
Cl30 0.00076 -0.00084 -0.00110
Cl31 -0.00100 0.00102 0.00001
Cl32 0.00108 -0.00173 0.00048
Cl33 0.01467 -0.02367 0.00334
Cl34 0.01314 0.01362 0.00196
Cl35 -0.00068 0.00152 -0.00003
Cl36 0.00100 -0.00056 -0.00082
Cl37 -0.00020 0.00073 0.00119
Cl38 0.00806 0.00022 -0.00971
Cl39 0.00008 -0.00036 -0.00012
Cl40 -0.00010 0.00064 0.00134
Cl41 0.00025 0.00144 0.00103
Cl42 -0.00082 0.00274 0.00215
Bi1 -0.00010 0.00048 0.00029
Bi2 -0.00124 0.00096 -0.00041
Bi3 -0.00087 0.00028 0.00006
Bi4 0.00113 0.00131 -0.00057

Cl11 moved by -0.01500 0.00003 0.00002
Al1 0.00146 -0.00098 0.00076
Al2 -0.00015 -0.00008 0.00108
Al3 0.00026 0.00051 -0.00039
Al4 0.00558 0.00029 0.00078
Al5 -0.00167 0.00232 0.00008
Al6 -0.00129 0.00287 -0.00330
Al7 0.00186 0.00204 0.00469
Al8 -0.05686 0.00389 0.00116
Al9 -0.00022 -0.00010 -0.00035
Al10 -0.01504 0.01409 -0.00173
Cl1 0.00111 -0.00343 0.00325
Cl2 0.00062 -0.00173 0.00041
Cl3 -0.00118 -0.00043 -0.00029
Cl4 -0.01364 -0.00298 -0.00904
Cl5 -0.00020 0.00018 0.00021
Cl6 0.00099 -0.00109 -0.00071
Cl7 -0.00108 -0.00016 -0.00217
Cl8 -0.00087 0.00144 -0.00078
Cl9 -0.00001 -0.00161 0.00033
Cl10 0.00080 0.00031 0.00089
Cl11 0.12443 -0.01268 0.00163
Cl12 -0.00154 -0.00107 -0.00125
Cl13 -0.00128 0.00127 -0.00110
Cl14 0.00061 -0.00132 -0.00066
Cl15 0.00086 -0.00116 -0.00021
Cl16 -0.00036 0.00026 0.00082
Cl17 -0.00085 0.00085 0.00031
Cl18 0.00123 -0.00074 0.00079
Cl19 -0.00597 -0.00906 0.00398
Cl20 0.00145 -0.00049 -0.00128
Cl21 -0.00020 -0.00191 -0.00067
Cl22 -0.00136 0.00104 0.00121
Cl23 -0.00167 0.00029 0.00024
Cl24 -0.00006 -0.00009 -0.00014
Cl25 -0.00060 0.00140 0.00102
Cl26 0.00001 -0.00072 -0.00022
Cl27 0.00104 -0.00082 -0.00081
Cl28 -0.00048 0.00074 0.00081
Cl29 -0.00097 -0.00004 0.00078
Cl30 0.00005 -0.00112 -0.00127
Cl31 -0.00140 0.00139 0.00024
Cl32 0.00011 -0.00082 -0.00056
Cl33 -0.01480 0.02298 -0.00388
Cl34 -0.01392 -0.01206 -0.00117
Cl35 -0.00097 0.00057 0.00043
Cl36 0.00228 -0.00120 -0.00080
Cl37 -0.00026 0.00054 0.00117
Cl38 -0.00750 -0.00093 0.00965
Cl39 0.00077 0.00008 -0.00040
Cl40 -0.00135 0.00057 0.00028
Cl41 -0.00243 0.00104 -0.00017
Cl42 0.00212 -0.00411 -0.00299
Bi1 -0.00061 0.00153 -0.00165
Bi2 0.00005 -0.00058 0.00141
Bi3 0.00285 -0.00052 0.00037
Bi4 0.00024 0.00153 -0.00078

Cl11 moved by 0.00360 0.01456 0.00002
Al1 0.00067 -0.00045 0.00097
Al2 -0.00015 0.00106 -0.00126
Al3 -0.00087 -0.00171 0.00026
Al4 -0.00411 0.00121 0.00030
Al5 -0.00149 -0.00455 0.00198
Al6 -0.00117 -0.00027 0.00580
Al7 -0.00385 -0.00046 -0.00379
Al8 -0.00232 0.01470 -0.00048
Al9 0.00114 0.00091 0.00146
Al10 0.00200 0.05498 -0.00846
Cl1 0.00026 0.00918 -0.01111
Cl2 0.00039 -0.00128 0.00007
Cl3 0.00080 -0.00095 -0.00026
Cl4 0.00900 0.00041 0.00535
Cl5 -0.00033 -0.00007 0.00021
Cl6 0.00137 -0.00127 -0.00070
Cl7 0.00054 -0.00067 0.00156
Cl8 -0.00060 0.00126 -0.00089
Cl9 0.00136 -0.00042 -0.00072
Cl10 -0.00054 0.00089 -0.00217
Cl11 -0.01740 -0.12282 0.01556
Cl12 0.00143 -0.00171 -0.00089
Cl13 0.00070 0.00055 0.00124
Cl14 0.00075 -0.00081 -0.00110
Cl15 0.00094 -0.00017 -0.00060
Cl16 -0.00026 0.00030 0.00097
Cl17 -0.00123 0.00030 0.00045
Cl18 0.00061 -0.00047 -0.00039
Cl19 0.01314 0.01343 -0.00807
Cl20 0.00052 0.00173 -0.00217
Cl21 0.00138 0.00037 -0.00034
Cl22 -0.00020 0.00148 0.00146
Cl23 0.00019 0.00088 0.00024
Cl24 -0.00080 0.00181 0.00160
Cl25 -0.00078 0.00175 0.00056
Cl26 0.00056 -0.00097 0.00096
Cl27 0.00076 -0.00140 -0.00072
Cl28 -0.00120 0.00166 -0.00080
Cl29 -0.00051 0.00158 -0.00065
Cl30 0.00054 -0.00073 -0.00100
Cl31 -0.00123 0.00205 0.00000
Cl32 0.00097 -0.00225 0.00007
Cl33 -0.01901 0.00830 -0.00199
Cl34 0.01173 0.00924 0.00119
Cl35 -0.00008 0.00210 -0.00026
Cl36 0.00105 -0.00054 -0.00138
Cl37 -0.00017 0.00095 0.00100
Cl38 0.00264 -0.00244 -0.00307
Cl39 0.00012 -0.00072 -0.00026
Cl40 -0.00047 0.00044 0.00085
Cl41 -0.00043 0.00188 0.00089
Cl42 0.00400 0.01224 0.00936
Bi1 -0.00095 -0.00047 -0.00141
Bi2 -0.00094 0.00129 0.00026
Bi3 0.00001 -0.00244 0.00011
Bi4 0.00155 0.00113 0.00021

Cl11 moved by -0.00360 -0.01456 -0.00002
Al1 -0.00005 0.00048 0.00111
Al2 -0.00027 -0.00095 -0.00010
Al3 0.00057 0.00117 -0.00016
Al4 0.00388 -0.00048 0.00029
Al5 -0.00088 0.00395 -0.00087
Al6 0.00076 0.00024 -0.00587
Al7 0.00406 0.00020 0.00323
Al8 0.00206 -0.01408 0.00158
Al9 -0.00001 -0.00103 -0.00183
Al10 -0.00122 -0.05022 0.00878
Cl1 -0.00097 -0.00806 0.01068
Cl2 0.00058 -0.00173 0.00038
Cl3 0.00021 -0.00036 -0.00030
Cl4 -0.01029 -0.00003 -0.00568
Cl5 -0.00011 0.00025 0.00023
Cl6 0.00112 -0.00100 -0.00062
Cl7 -0.00083 0.00099 -0.00088
Cl8 0.00130 -0.00193 -0.00030
Cl9 -0.00030 -0.00146 0.00059
Cl10 0.00005 0.00020 0.00357
Cl11 0.01632 0.11800 -0.01435
Cl12 -0.00056 -0.00002 -0.00081
Cl13 -0.00095 0.00137 -0.00112
Cl14 0.00058 -0.00155 -0.00053
Cl15 0.00040 -0.00158 0.00004
Cl16 -0.00010 0.00004 0.00056
Cl17 -0.00067 0.00101 0.00048
Cl18 0.00057 -0.00037 0.00066
Cl19 -0.01345 -0.01349 0.00788
Cl20 0.00060 -0.00148 -0.00038
Cl21 -0.00045 -0.00214 -0.00037
Cl22 -0.00119 0.00070 0.00079
Cl23 -0.00127 0.00028 0.00029
Cl24 0.00069 -0.00345 -0.00345
Cl25 -0.00065 0.00127 0.00091
Cl26 -0.00030 -0.00022 -0.00057
Cl27 0.00125 -0.00088 -0.00082
Cl28 -0.00046 0.00047 0.00127
Cl29 -0.00145 -0.00060 0.00117
Cl30 0.00027 -0.00122 -0.00138
Cl31 -0.00117 0.00037 0.00025
Cl32 0.00022 -0.00031 -0.00014
Cl33 0.01887 -0.00952 0.00151
Cl34 -0.01248 -0.00781 -0.00039
Cl35 -0.00157 0.00000 0.00065
Cl36 0.00223 -0.00121 -0.00024
Cl37 -0.00030 0.00031 0.00136
Cl38 -0.00185 0.00175 0.00271
Cl39 0.00073 0.00043 -0.00026
Cl40 -0.00098 0.00077 0.00076
Cl41 -0.00174 0.00061 -0.00003
Cl42 -0.00260 -0.01318 -0.00984
Bi1 0.00024 0.00247 0.00006
Bi2 -0.00025 -0.00089 0.00073
Bi3 0.00196 0.00219 0.00034
Bi4 -0.00017 0.00171 -0.00156

Cl11 moved by 0.00005 0.00069 0.01498
Al1 -0.00010 0.00014 0.00144
Al2 -0.00036 0.00016 -0.00133
Al3 0.00015 0.00016 -0.00045
Al4 -0.00281 0.00074 0.00127
Al5 -0.00125 0.00371 0.00066
Al6 -0.00047 0.00245 -0.00135
Al7 -0.00189 0.00034 0.00035
Al8 0.00201 -0.00029 0.00987
Al9 0.00013 -0.00001 -0.00125
Al10 0.00040 -0.00736 0.01096
Cl1 -0.00122 -0.01210 0.01078
Cl2 0.00056 -0.00171 0.00061
Cl3 0.00041 -0.00062 -0.00020
Cl4 0.01040 0.00214 0.00464
Cl5 -0.00016 0.00001 0.00031
Cl6 0.00132 -0.00107 -0.00028
Cl7 0.00089 0.00027 0.00134
Cl8 0.00057 -0.00051 -0.00084
Cl9 0.00018 -0.00146 0.00018
Cl10 0.00000 -0.00078 0.00317
Cl11 -0.00233 0.01059 -0.04661
Cl12 0.00042 -0.00098 -0.00183
Cl13 0.00045 0.00083 0.00097
Cl14 0.00063 -0.00137 -0.00040
Cl15 0.00055 -0.00102 -0.00028
Cl16 -0.00017 0.00014 0.00068
Cl17 -0.00089 0.00065 0.00057
Cl18 0.00087 -0.00052 0.00065
Cl19 -0.00254 -0.00319 -0.00030
Cl20 0.00060 -0.00041 -0.00213
Cl21 0.00083 -0.00077 -0.00048
Cl22 -0.00076 0.00094 0.00105
Cl23 -0.00009 0.00086 0.00014
Cl24 -0.00037 0.00099 0.00016
Cl25 -0.00064 0.00133 0.00122
Cl26 0.00028 -0.00073 0.00050
Cl27 0.00111 -0.00122 -0.00070
Cl28 -0.00043 0.00056 0.00141
Cl29 -0.00107 0.00039 0.00037
Cl30 0.00030 -0.00107 -0.00122
Cl31 -0.00115 0.00121 -0.00021
Cl32 0.00081 -0.00150 0.00019
Cl33 0.00294 -0.00297 -0.00408
Cl34 -0.00119 -0.00028 -0.00134
Cl35 -0.00150 0.00034 0.00043
Cl36 0.00227 -0.00117 -0.00041
Cl37 -0.00029 0.00062 0.00168
Cl38 -0.00880 -0.00056 0.00778
Cl39 0.00058 -0.00020 -0.00024
Cl40 -0.00067 0.00070 0.00126
Cl41 -0.00114 0.00119 0.00030
Cl42 0.00284 0.00861 0.00399
Bi1 -0.00013 0.00167 -0.00125
Bi2 -0.00086 0.00043 -0.00052
Bi3 0.00077 -0.00005 0.00079
Bi4 0.00003 0.00176 -0.00201

Cl11 moved by -0.00005 -0.00069 -0.01498
Al1 0.00073 -0.00009 0.00066
Al2 -0.00005 -0.00005 -0.00003
Al3 -0.00046 -0.00069 0.00055
Al4 0.00260 -0.00002 -0.00069
Al5 -0.00111 -0.00433 0.00043
Al6 0.00006 -0.00241 0.00131
Al7 0.00214 -0.00061 -0.00090
Al8 -0.00160 0.00079 -0.00874
Al9 0.00099 -0.00010 0.00088
Al10 0.00020 0.00637 -0.00925
Cl1 0.00054 0.01348 -0.01132
Cl2 0.00042 -0.00131 -0.00017
Cl3 0.00061 -0.00069 -0.00038
Cl4 -0.01189 -0.00184 -0.00502
Cl5 -0.00028 0.00017 0.00013
Cl6 0.00116 -0.00120 -0.00104
Cl7 -0.00115 0.00007 -0.00063
Cl8 0.00010 -0.00017 -0.00035
Cl9 0.00087 -0.00043 -0.00031
Cl10 -0.00050 0.00180 -0.00172
Cl11 0.00080 -0.00961 0.04654
Cl12 0.00044 -0.00075 0.00013
Cl13 -0.00070 0.00110 -0.00086
Cl14 0.00071 -0.00099 -0.00123
Cl15 0.00078 -0.00073 -0.00028
Cl16 -0.00020 0.00020 0.00086
Cl17 -0.00101 0.00067 0.00036
Cl18 0.00031 -0.00033 -0.00038
Cl19 0.00263 0.00349 -0.00009
Cl20 0.00052 0.00067 -0.00042
Cl21 0.00010 -0.00100 -0.00023
Cl22 -0.00062 0.00124 0.00120
Cl23 -0.00099 0.00029 0.00039
Cl24 0.00024 -0.00261 -0.00195
Cl25 -0.00080 0.00169 0.00027
Cl26 -0.00003 -0.00046 -0.00011
Cl27 0.00090 -0.00105 -0.00084
Cl28 -0.00123 0.00157 -0.00095
Cl29 -0.00088 0.00060 0.00014
Cl30 0.00052 -0.00089 -0.00115
Cl31 -0.00125 0.00119 0.00045
Cl32 0.00038 -0.00106 -0.00026
Cl33 -0.00272 0.00163 0.00367
Cl34 0.00012 0.00151 0.00215
Cl35 -0.00013 0.00176 -0.00004
Cl36 0.00100 -0.00059 -0.00121
Cl37 -0.00018 0.00065 0.00068
Cl38 0.00928 -0.00014 -0.00790
Cl39 0.00027 -0.00009 -0.00029
Cl40 -0.00078 0.00051 0.00035
Cl41 -0.00105 0.00129 0.00056
Cl42 -0.00146 -0.00971 -0.00470
Bi1 -0.00059 0.00032 -0.00012
Bi2 -0.00034 -0.00004 0.00151
Bi3 0.00120 -0.00016 -0.00034
Bi4 0.00136 0.00108 0.00067

Cl12 moved by 0.01500 -0.00003 -0.00002
Al1 -0.00203 -0.00470 0.00114
Al2 -0.00092 -0.00005 -0.00056
Al3 0.00068 -0.00040 -0.00005
Al4 0.01629 -0.00343 -0.01476
Al5 -0.00130 -0.00061 0.00133
Al6 0.00103 0.00175 -0.00398
Al7 -0.00131 0.00066 0.00045
Al8 0.05569 -0.00104 -0.00251
Al9 -0.00009 0.00000 -0.00095
Al10 -0.00545 -0.00080 0.00090
Cl1 -0.00003 0.00076 -0.00070
Cl2 0.00064 -0.00176 0.00028
Cl3 0.01072 0.00443 0.00900
Cl4 0.01464 -0.00679 -0.02292
Cl5 -0.00071 0.00008 0.00032
Cl6 0.00144 -0.00107 -0.00034
Cl7 0.00019 0.00003 -0.00013
Cl8 0.00160 0.00178 -0.00139
Cl9 -0.00064 -0.00090 0.00010
Cl10 0.00041 0.00052 0.00149
Cl11 0.00133 0.00093 -0.00001
Cl12 -0.11987 0.00518 0.01254
Cl13 -0.00116 0.00122 0.00026
Cl14 0.00055 -0.00114 -0.00072
Cl15 0.00103 -0.00102 -0.00039
Cl16 0.00048 0.00089 0.00144
Cl17 -0.00057 0.00076 0.00051
Cl18 0.00071 -0.00070 0.00084
Cl19 0.00811 -0.00870 0.00505
Cl20 0.00151 0.00074 -0.00181
Cl21 0.00077 -0.00109 -0.00039
Cl22 -0.00114 0.00108 0.00105
Cl23 -0.00192 0.00513 0.00252
Cl24 0.00119 -0.00020 -0.00066
Cl25 -0.00060 0.00127 0.00111
Cl26 0.00032 -0.00074 0.00029
Cl27 0.00077 -0.00133 -0.00061
Cl28 -0.00094 0.00106 0.00012
Cl29 -0.00155 0.00012 0.00076
Cl30 0.00013 -0.00109 -0.00144
Cl31 -0.00102 0.00156 -0.00004
Cl32 -0.00120 -0.00331 0.00528
Cl33 0.01143 0.00779 -0.00128
Cl34 0.00185 0.00011 0.00029
Cl35 -0.00046 0.00103 0.00011
Cl36 0.00135 -0.00078 -0.00087
Cl37 -0.00035 0.00065 0.00128
Cl38 0.00662 0.00022 0.01033
Cl39 0.00094 0.00000 -0.00023
Cl40 -0.00049 0.00090 0.00169
Cl41 -0.00092 0.00046 -0.00020
Cl42 0.00189 -0.00056 -0.00017
Bi1 -0.00181 0.00125 -0.00126
Bi2 -0.00043 -0.00035 -0.00235
Bi3 0.00131 -0.00124 0.00122
Bi4 0.00129 0.00143 -0.00098

Cl12 moved by -0.01500 0.00003 0.00002
Al1 0.00260 0.00476 0.00095
Al2 0.00050 0.00016 -0.00081
Al3 -0.00098 -0.00012 0.00014
Al4 -0.01660 0.00419 0.01544
Al5 -0.00106 0.00001 -0.00020
Al6 -0.00144 -0.00172 0.00393
Al7 0.00155 -0.00093 -0.00101
Al8 -0.04990 0.00163 0.00391
Al9 0.00121 -0.00010 0.00058
Al10 0.00596 0.00007 0.00063
Cl1 -0.00068 0.00031 0.00043
Cl2 0.00034 -0.00126 0.00016
Cl3 -0.00989 -0.00583 -0.00980
Cl4 -0.01572 0.00699 0.02213
Cl5 0.00026 0.00009 0.00012
Cl6 0.00105 -0.00120 -0.00098
Cl7 -0.00050 0.00030 0.00082
Cl8 -0.00096 -0.00250 0.00020
Cl9 0.00170 -0.00097 -0.00024
Cl10 -0.00090 0.00057 -0.00013
Cl11 -0.00261 -0.00014 0.00007
Cl12 0.11472 -0.00680 -0.01433
Cl13 0.00090 0.00071 -0.00013
Cl14 0.00079 -0.00122 -0.00091
Cl15 0.00031 -0.00073 -0.00017
Cl16 -0.00084 -0.00056 0.00010
Cl17 -0.00133 0.00055 0.00043
Cl18 0.00047 -0.00015 -0.00056
Cl19 -0.00788 0.00878 -0.00535
Cl20 -0.00038 -0.00047 -0.00076
Cl21 0.00016 -0.00068 -0.00032
Cl22 -0.00024 0.00109 0.00121
Cl23 0.00091 -0.00385 -0.00192
Cl24 -0.00133 -0.00136 -0.00111
Cl25 -0.00083 0.00175 0.00038
Cl26 -0.00007 -0.00044 0.00011
Cl27 0.00124 -0.00095 -0.00093
Cl28 -0.00071 0.00107 0.00035
Cl29 -0.00041 0.00086 -0.00024
Cl30 0.00069 -0.00087 -0.00093
Cl31 -0.00137 0.00086 0.00027
Cl32 0.00243 0.00066 -0.00516
Cl33 -0.01119 -0.00876 0.00079
Cl34 -0.00296 0.00117 0.00051
Cl35 -0.00118 0.00106 0.00028
Cl36 0.00192 -0.00098 -0.00075
Cl37 -0.00011 0.00062 0.00109
Cl38 -0.00584 -0.00092 -0.01044
Cl39 -0.00009 -0.00028 -0.00029
Cl40 -0.00095 0.00032 -0.00005
Cl41 -0.00127 0.00201 0.00105
Cl42 -0.00053 -0.00070 -0.00058
Bi1 0.00109 0.00076 -0.00010
Bi2 -0.00078 0.00074 0.00327
Bi3 0.00065 0.00099 -0.00076
Bi4 0.00010 0.00141 -0.00038

Cl12 moved by 0.00360 0.01456 0.00002
Al1 -0.00367 -0.00136 0.00161
Al2 0.00005 0.00020 -0.00081
Al3 -0.00014 -0.00009 -0.00003
Al4 0.00296 0.01010 0.00855
Al5 -0.00117 -0.00086 0.00114
Al6 -0.00067 0.00251 0.00083
Al7 -0.00036 -0.00018 0.00025
Al8 0.00834 0.00901 0.00186
Al9 0.00029 0.00028 -0.00052
Al10 -0.00440 0.00033 0.00118
Cl1 -0.00003 0.00053 -0.00074
Cl2 0.00054 -0.00159 0.00049
Cl3 0.00515 0.00013 0.00345
Cl4 -0.00363 -0.00395 -0.00035
Cl5 -0.00006 0.00019 0.00027
Cl6 0.00111 -0.00111 -0.00047
Cl7 -0.00013 0.00017 0.00023
Cl8 0.00155 0.00092 -0.00154
Cl9 0.00042 -0.00045 -0.00163
Cl10 -0.00008 0.00026 0.00052
Cl11 0.00003 -0.00037 -0.00006
Cl12 -0.02202 -0.04938 -0.01744
Cl13 -0.00020 0.00033 0.00099
Cl14 0.00066 -0.00112 -0.00076
Cl15 0.00082 -0.00068 -0.00044
Cl16 0.00053 0.00054 0.00140
Cl17 -0.00101 0.00050 0.00052
Cl18 0.00081 -0.00065 0.00056
Cl19 -0.00582 0.00350 -0.00310
Cl20 0.00139 0.00110 -0.00199
Cl21 0.00057 -0.00065 -0.00049
Cl22 -0.00079 0.00098 0.00106
Cl23 0.00303 0.01504 0.00954
Cl24 0.00030 -0.00051 -0.00076
Cl25 -0.00068 0.00141 0.00102
Cl26 0.00015 -0.00056 0.00029
Cl27 0.00100 -0.00109 -0.00077
Cl28 -0.00080 0.00115 0.00030
Cl29 -0.00085 0.00046 0.00018
Cl30 0.00027 -0.00105 -0.00137
Cl31 -0.00073 0.00184 -0.00047
Cl32 -0.00076 0.00123 -0.01020
Cl33 0.01385 0.00668 -0.00163
Cl34 -0.00033 0.00078 0.00014
Cl35 -0.00070 0.00125 0.00009
Cl36 0.00154 -0.00069 -0.00067
Cl37 -0.00025 0.00074 0.00122
Cl38 0.00468 -0.00202 0.00541
Cl39 0.00056 -0.00028 -0.00020
Cl40 -0.00106 0.00034 0.00004
Cl41 -0.00186 0.00468 0.00255
Cl42 0.00154 -0.00055 -0.00006
Bi1 -0.00106 0.00066 -0.00122
Bi2 -0.00045 0.00160 0.00162
Bi3 0.00098 -0.00138 0.00139
Bi4 0.00062 0.00110 -0.00098

Cl12 moved by -0.00360 -0.01456 -0.00002
Al1 0.00432 0.00138 0.00046
Al2 -0.00046 -0.00009 -0.00056
Al3 -0.00017 -0.00045 0.00013
Al4 -0.00323 -0.00922 -0.00805
Al5 -0.00120 0.00026 -0.00001
Al6 0.00027 -0.00245 -0.00085
Al7 0.00060 -0.00010 -0.00079
Al8 -0.00830 -0.00849 -0.00064
Al9 0.00084 -0.00038 0.00015
Al10 0.00487 -0.00104 0.00035
Cl1 -0.00067 0.00054 0.00046
Cl2 0.00043 -0.00143 -0.00005
Cl3 -0.00417 -0.00143 -0.00405
Cl4 0.00217 0.00435 0.00021
Cl5 -0.00038 -0.00001 0.00017
Cl6 0.00138 -0.00117 -0.00085
Cl7 -0.00017 0.00016 0.00045
Cl8 -0.00092 -0.00162 0.00036
Cl9 0.00064 -0.00144 0.00153
Cl10 -0.00041 0.00083 0.00083
Cl11 -0.00132 0.00115 0.00012
Cl12 0.02287 0.04770 0.01586
Cl13 -0.00006 0.00160 -0.00087
Cl14 0.00068 -0.00125 -0.00088
Cl15 0.00052 -0.00107 -0.00012
Cl16 -0.00091 -0.00020 0.00014
Cl17 -0.00089 0.00081 0.00042
Cl18 0.00037 -0.00021 -0.00029
Cl19 0.00597 -0.00322 0.00273
Cl20 -0.00025 -0.00083 -0.00058
Cl21 0.00037 -0.00113 -0.00022
Cl22 -0.00059 0.00120 0.00119
Cl23 -0.00417 -0.01430 -0.00931
Cl24 -0.00044 -0.00105 -0.00100
Cl25 -0.00076 0.00161 0.00046
Cl26 0.00010 -0.00063 0.00010
Cl27 0.00101 -0.00118 -0.00077
Cl28 -0.00085 0.00099 0.00017
Cl29 -0.00111 0.00053 0.00033
Cl30 0.00054 -0.00091 -0.00100
Cl31 -0.00167 0.00057 0.00072
Cl32 0.00194 -0.00382 0.01005
Cl33 -0.01344 -0.00766 0.00113
Cl34 -0.00071 0.00046 0.00066
Cl35 -0.00094 0.00085 0.00030
Cl36 0.00174 -0.00107 -0.00096
Cl37 -0.00022 0.00052 0.00114
Cl38 -0.00395 0.00125 -0.00565
Cl39 0.00030 -0.00001 -0.00032
Cl40 -0.00039 0.00087 0.00157
Cl41 -0.00036 -0.00208 -0.00160
Cl42 -0.00017 -0.00070 -0.00069
Bi1 0.00035 0.00133 -0.00015
Bi2 -0.00075 -0.00120 -0.00065
Bi3 0.00098 0.00112 -0.00094
Bi4 0.00076 0.00174 -0.00036

Cl12 moved by 0.00005 0.00069 0.01498
Al1 -0.00239 -0.00193 0.00293
Al2 -0.00136 0.00004 -0.00236
Al3 0.00037 0.00176 -0.00103
Al4 -0.00355 0.01342 0.05377
Al5 -0.00131 -0.00072 0.00122
Al6 -0.00118 0.00456 -0.00316
Al7 0.00114 -0.00006 -0.00040
Al8 -0.01498 0.00269 0.01651
Al9 -0.00035 0.00030 -0.00240
Al10 -0.00090 -0.00044 0.00223
Cl1 -0.00018 0.00035 -0.00095
Cl2 0.00059 -0.00153 0.00111
Cl3 0.00748 0.00188 0.00388
Cl4 -0.02274 0.00527 0.01276
Cl5 -0.00080 -0.00057 0.00048
Cl6 0.00185 -0.00100 0.00011
Cl7 -0.00017 0.00024 0.00111
Cl8 0.00057 0.00014 -0.00213
Cl9 0.00035 -0.00448 0.00316
Cl10 0.00056 0.00016 0.00152
Cl11 -0.00023 0.00022 -0.00095
Cl12 0.01347 -0.02263 -0.12500
Cl13 0.00001 0.00089 0.00163
Cl14 0.00055 -0.00181 0.00043
Cl15 0.00069 -0.00061 -0.00040
Cl16 0.00026 0.00053 0.00110
Cl17 -0.00074 0.00063 0.00080
Cl18 0.00109 -0.00074 0.00151
Cl19 0.00423 -0.00429 -0.00034
Cl20 0.00081 0.00055 -0.00207
Cl21 0.00039 -0.00071 -0.00045
Cl22 -0.00079 0.00087 0.00098
Cl23 0.00245 0.01084 0.00426
Cl24 0.00004 -0.00031 -0.00085
Cl25 -0.00056 0.00125 0.00158
Cl26 0.00009 -0.00069 0.00083
Cl27 0.00063 -0.00186 -0.00033
Cl28 -0.00088 0.00115 0.00046
Cl29 -0.00093 -0.00004 0.00053
Cl30 0.00015 -0.00118 -0.00127
Cl31 -0.00075 0.00190 -0.00106
Cl32 0.00267 -0.01164 0.02009
Cl33 0.00180 0.00002 -0.00184
Cl34 -0.00070 0.00042 -0.00004
Cl35 -0.00063 0.00104 0.00015
Cl36 0.00151 -0.00071 -0.00047
Cl37 -0.00034 0.00049 0.00190
Cl38 0.01325 -0.00046 0.01413
Cl39 0.00088 -0.00016 0.00016
Cl40 0.00005 0.00127 0.00315
Cl41 -0.00207 0.00535 0.00189
Cl42 0.00091 -0.00066 -0.00051
Bi1 -0.00066 0.00082 -0.00188
Bi2 -0.00162 -0.00031 -0.00633
Bi3 0.00052 -0.00216 0.00240
Bi4 0.00141 0.00264 -0.00256

Cl12 moved by -0.00005 -0.00069 -0.01498
Al1 0.00301 0.00197 -0.00084
Al2 0.00095 0.00006 0.00100
Al3 -0.00068 -0.00227 0.00113
Al4 0.00308 -0.01438 -0.05865
Al5 -0.00106 0.00012 -0.00012
Al6 0.00076 -0.00449 0.00316
Al7 -0.00088 -0.00021 -0.00014
Al8 0.01499 -0.00212 -0.01528
Al9 0.00148 -0.00039 0.00203
Al10 0.00147 -0.00030 -0.00070
Cl1 -0.00053 0.00072 0.00069
Cl2 0.00038 -0.00149 -0.00066
Cl3 -0.00658 -0.00322 -0.00452
Cl4 0.02188 -0.00502 -0.01322
Cl5 0.00037 0.00075 -0.00004
Cl6 0.00063 -0.00127 -0.00143
Cl7 -0.00014 0.00009 -0.00043
Cl8 0.00011 -0.00080 0.00093
Cl9 0.00072 0.00248 -0.00318
Cl10 -0.00105 0.00092 -0.00017
Cl11 -0.00106 0.00057 0.00101
Cl12 -0.01271 0.02249 0.12893
Cl13 -0.00026 0.00104 -0.00150
Cl14 0.00079 -0.00056 -0.00205
Cl15 0.00065 -0.00114 -0.00016
Cl16 -0.00063 -0.00018 0.00044
Cl17 -0.00117 0.00068 0.00013
Cl18 0.00009 -0.00011 -0.00124
Cl19 -0.00421 0.00463 -0.00012
Cl20 0.00030 -0.00029 -0.00048
Cl21 0.00054 -0.00106 -0.00026
Cl22 -0.00059 0.00130 0.00127
Cl23 -0.00354 -0.00981 -0.00374
Cl24 -0.00018 -0.00125 -0.00092
Cl25 -0.00087 0.00177 -0.00010
Cl26 0.00015 -0.00050 -0.00044
Cl27 0.00139 -0.00040 -0.00121
Cl28 -0.00077 0.00098 0.00002
Cl29 -0.00102 0.00103 -0.00002
Cl30 0.00066 -0.00079 -0.00111
Cl31 -0.00165 0.00051 0.00130
Cl32 -0.00153 0.00939 -0.02062
Cl33 -0.00189 -0.00128 0.00139
Cl34 -0.00035 0.00082 0.00085
Cl35 -0.00102 0.00105 0.00025
Cl36 0.00177 -0.00104 -0.00114
Cl37 -0.00013 0.00077 0.00046
Cl38 -0.01222 -0.00022 -0.01415
Cl39 -0.00002 -0.00013 -0.00068
Cl40 -0.00151 -0.00006 -0.00154
Cl41 -0.00013 -0.00277 -0.00100
Cl42 0.00044 -0.00059 -0.00026
Bi1 -0.00006 0.00118 0.00051
Bi2 0.00043 0.00074 0.00735
Bi3 0.00144 0.00190 -0.00193
Bi4 -0.00005 0.00020 0.00121

Cl13 moved by 0.01500 -0.00003 -0.00002
Al1 0.00109 -0.00267 0.00141
Al2 -0.00062 -0.00023 -0.00134
Al3 0.00012 -0.00007 0.00035
Al4 0.01022 -0.00323 -0.00609
Al5 -0.00130 0.00004 0.00074
Al6 -0.00019 -0.00001 -0.00046
Al7 -0.00003 -0.00013 -0.00044
Al8 0.00081 -0.00094 -0.00311
Al9 0.00026 0.00008 -0.00027
Al10 -0.00036 -0.00082 0.00086
Cl1 -0.00032 0.00061 -0.00028
Cl2 0.00051 -0.00172 0.00025
Cl3 0.00923 -0.00068 -0.01016
Cl4 0.00613 0.00377 0.01384
Cl5 -0.00133 0.00489 -0.00119
Cl6 0.00075 -0.00151 -0.00032
Cl7 -0.00009 0.00020 0.00046
Cl8 0.00024 0.00010 -0.00086
Cl9 0.00041 -0.00095 -0.00006
Cl10 -0.00007 0.00055 0.00080
Cl11 0.00052 0.00096 0.00058
Cl12 -0.00061 -0.00069 -0.00073
Cl13 -0.03417 0.01185 0.00312
Cl14 0.00068 -0.00110 -0.00115
Cl15 0.00178 -0.00221 -0.00006
Cl16 0.00417 0.00417 0.00002
Cl17 -0.00087 0.00076 0.00041
Cl18 0.00076 -0.00049 0.00005
Cl19 0.00002 -0.00014 0.00062
Cl20 0.00063 0.00012 -0.00131
Cl21 0.00048 -0.00094 -0.00033
Cl22 -0.00082 0.00108 0.00113
Cl23 -0.00278 0.00138 -0.00050
Cl24 0.00029 -0.00055 -0.00081
Cl25 -0.00063 0.00127 0.00083
Cl26 0.00016 -0.00060 0.00046
Cl27 -0.00020 -0.00665 -0.00001
Cl28 -0.00112 0.00110 0.00002
Cl29 -0.00099 0.00038 0.00032
Cl30 0.00024 -0.00100 -0.00119
Cl31 -0.00131 0.00110 0.00013
Cl32 -0.00145 -0.00166 -0.00060
Cl33 0.00018 -0.00001 -0.00006
Cl34 -0.00034 0.00065 0.00034
Cl35 -0.00051 0.00086 0.00017
Cl36 0.00160 -0.00095 -0.00083
Cl37 -0.00028 0.00062 0.00124
Cl38 0.00032 -0.00031 0.00001
Cl39 0.00053 -0.00004 -0.00025
Cl40 -0.00048 0.00136 0.00146
Cl41 -0.00108 0.00136 0.00043
Cl42 0.00087 -0.00056 -0.00026
Bi1 -0.00176 0.00165 -0.00064
Bi2 0.00668 -0.01029 0.00368
Bi3 0.00109 -0.00044 0.00025
Bi4 0.00295 0.00064 -0.00070

Cl13 moved by -0.01500 0.00003 0.00002
Al1 -0.00050 0.00270 0.00069
Al2 0.00020 0.00033 -0.00002
Al3 -0.00042 -0.00046 -0.00024
Al4 -0.01029 0.00385 0.00648
Al5 -0.00107 -0.00063 0.00037
Al6 -0.00022 0.00006 0.00043
Al7 0.00027 -0.00014 -0.00010
Al8 -0.00075 0.00154 0.00420
Al9 0.00086 -0.00018 -0.00010
Al10 0.00086 0.00008 0.00067
Cl1 -0.00038 0.00046 0.00001
Cl2 0.00048 -0.00130 0.00019
Cl3 -0.00840 -0.00059 0.00983
Cl4 -0.00733 -0.00337 -0.01390
Cl5 0.00093 -0.00461 0.00159
Cl6 0.00175 -0.00072 -0.00101
Cl7 -0.00021 0.00013 0.00022
Cl8 0.00044 -0.00077 -0.00033
Cl9 0.00064 -0.00094 -0.00007
Cl10 -0.00042 0.00054 0.00055
Cl11 -0.00179 -0.00016 -0.00051
Cl12 0.00145 -0.00105 -0.00098
Cl13 0.03370 -0.00951 -0.00319
Cl14 0.00066 -0.00126 -0.00050
Cl15 -0.00042 0.00042 -0.00049
Cl16 -0.00465 -0.00397 0.00155
Cl17 -0.00103 0.00055 0.00053
Cl18 0.00043 -0.00037 0.00022
Cl19 0.00007 0.00042 -0.00099
Cl20 0.00050 0.00014 -0.00125
Cl21 0.00046 -0.00083 -0.00038
Cl22 -0.00056 0.00109 0.00112
Cl23 0.00171 -0.00017 0.00096
Cl24 -0.00042 -0.00101 -0.00096
Cl25 -0.00080 0.00174 0.00065
Cl26 0.00009 -0.00059 -0.00008
Cl27 0.00217 0.00430 -0.00152
Cl28 -0.00054 0.00104 0.00045
Cl29 -0.00097 0.00060 0.00019
Cl30 0.00057 -0.00096 -0.00118
Cl31 -0.00109 0.00132 0.00011
Cl32 0.00267 -0.00099 0.00050
Cl33 -0.00013 -0.00116 -0.00041
Cl34 -0.00070 0.00059 0.00046
Cl35 -0.00113 0.00123 0.00022
Cl36 0.00168 -0.00081 -0.00079
Cl37 -0.00018 0.00065 0.00112
Cl38 0.00038 -0.00042 -0.00027
Cl39 0.00033 -0.00025 -0.00027
Cl40 -0.00099 -0.00013 0.00017
Cl41 -0.00110 0.00113 0.00042
Cl42 0.00050 -0.00069 -0.00049
Bi1 0.00102 0.00035 -0.00073
Bi2 -0.00769 0.01045 -0.00271
Bi3 0.00088 0.00019 0.00021
Bi4 -0.00153 0.00218 -0.00065

Cl13 moved by 0.00360 0.01456 0.00002
Al1 -0.00355 -0.00098 0.00189
Al2 0.00048 0.00102 0.00092
Al3 -0.00035 -0.00078 0.00058
Al4 -0.00089 0.02086 0.02403
Al5 -0.00147 -0.00222 -0.00030
Al6 -0.00040 -0.00017 -0.00014
Al7 0.00005 -0.00028 0.00043
Al8 0.00028 0.00070 0.00117
Al9 0.00119 0.00020 -0.00048
Al10 0.00033 -0.00040 0.00083
Cl1 -0.00035 0.00047 0.00016
Cl2 0.00028 -0.00155 0.00070
Cl3 0.00235 -0.00260 -0.00156
Cl4 0.00193 -0.00070 0.00339
Cl5 0.00328 0.00344 -0.00133
Cl6 -0.00278 -0.00354 -0.00165
Cl7 -0.00020 0.00009 0.00004
Cl8 0.00084 0.00008 -0.00135
Cl9 0.00068 -0.00093 -0.00019
Cl10 -0.00047 0.00052 0.00067
Cl11 -0.00067 0.00019 0.00005
Cl12 0.00042 -0.00152 -0.00087
Cl13 0.00247 -0.10362 -0.00311
Cl14 0.00091 0.00059 -0.00083
Cl15 0.00007 0.00147 -0.00080
Cl16 0.00659 0.00482 0.00062
Cl17 -0.00114 0.00012 0.00038
Cl18 0.00045 -0.00024 0.00036
Cl19 0.00007 0.00001 -0.00039
Cl20 0.00062 0.00049 -0.00126
Cl21 0.00061 -0.00067 -0.00049
Cl22 -0.00063 0.00110 0.00058
Cl23 0.00299 0.00755 -0.01211
Cl24 0.00015 -0.00063 -0.00069
Cl25 -0.00095 0.00200 0.00128
Cl26 0.00008 -0.00061 -0.00038
Cl27 0.00564 0.01436 -0.00275
Cl28 0.00063 0.00128 0.00122
Cl29 -0.00090 0.00072 0.00017
Cl30 0.00043 -0.00103 -0.00173
Cl31 -0.00080 0.00212 -0.00047
Cl32 -0.00175 0.00986 0.00752
Cl33 0.00005 -0.00092 -0.00032
Cl34 -0.00061 0.00064 0.00030
Cl35 -0.00140 0.00195 0.00024
Cl36 0.00221 -0.00073 -0.00009
Cl37 -0.00017 0.00128 0.00063
Cl38 0.00036 -0.00053 -0.00019
Cl39 0.00009 -0.00066 -0.00044
Cl40 -0.00104 -0.00247 -0.00150
Cl41 -0.00094 0.00156 0.00028
Cl42 0.00058 -0.00062 -0.00057
Bi1 -0.00080 -0.00073 -0.00256
Bi2 -0.00978 0.05216 -0.01078
Bi3 0.00062 -0.00109 0.00161
Bi4 -0.00568 -0.00141 -0.00076

Cl13 moved by -0.00360 -0.01456 -0.00002
Al1 0.00416 0.00094 0.00017
Al2 -0.00090 -0.00091 -0.00226
Al3 0.00004 0.00025 -0.00046
Al4 0.00055 -0.02033 -0.02299
Al5 -0.00089 0.00166 0.00139
Al6 0.00000 0.00020 0.00012
Al7 0.00018 0.00001 -0.00096
Al8 -0.00023 -0.00007 0.00002
Al9 -0.00006 -0.00031 0.00012
Al10 0.00019 -0.00032 0.00070
Cl1 -0.00036 0.00059 -0.00042
Cl2 0.00070 -0.00145 -0.00026
Cl3 -0.00122 0.00132 0.00089
Cl4 -0.00329 0.00097 -0.00382
Cl5 -0.00365 -0.00317 0.00170
Cl6 0.00522 0.00123 0.00033
Cl7 -0.00010 0.00024 0.00062
Cl8 -0.00016 -0.00073 0.00015
Cl9 0.00038 -0.00095 0.00005
Cl10 -0.00002 0.00056 0.00068
Cl11 -0.00062 0.00059 0.00001
Cl12 0.00043 -0.00022 -0.00085
Cl13 -0.00160 0.10295 0.00385
Cl14 0.00043 -0.00298 -0.00084
Cl15 0.00129 -0.00326 0.00026
Cl16 -0.00720 -0.00461 0.00097
Cl17 -0.00076 0.00120 0.00055
Cl18 0.00073 -0.00061 -0.00009
Cl19 0.00001 0.00028 -0.00001
Cl20 0.00051 -0.00023 -0.00129
Cl21 0.00033 -0.00111 -0.00022
Cl22 -0.00075 0.00108 0.00166
Cl23 -0.00407 -0.00640 0.01281
Cl24 -0.00027 -0.00091 -0.00106
Cl25 -0.00048 0.00103 0.00020
Cl26 0.00017 -0.00058 0.00076
Cl27 -0.00358 -0.01642 0.00120
Cl28 -0.00227 0.00085 -0.00075
Cl29 -0.00106 0.00028 0.00034
Cl30 0.00039 -0.00093 -0.00065
Cl31 -0.00160 0.00030 0.00071
Cl32 0.00287 -0.01212 -0.00736
Cl33 0.00000 -0.00027 -0.00015
Cl34 -0.00043 0.00060 0.00050
Cl35 -0.00024 0.00014 0.00016
Cl36 0.00108 -0.00103 -0.00152
Cl37 -0.00029 -0.00002 0.00172
Cl38 0.00034 -0.00020 -0.00008
Cl39 0.00076 0.00037 -0.00009
Cl40 -0.00041 0.00365 0.00309
Cl41 -0.00124 0.00093 0.00058
Cl42 0.00078 -0.00064 -0.00019
Bi1 0.00011 0.00269 0.00118
Bi2 0.00776 -0.04924 0.01056
Bi3 0.00136 0.00083 -0.00115
Bi4 0.00701 0.00428 -0.00060

Cl13 moved by 0.00005 0.00069 0.01498
Al1 0.00504 0.00412 0.00241
Al2 -0.00191 -0.00002 -0.00350
Al3 -0.00019 -0.00012 -0.00278
Al4 -0.00257 0.01164 0.04284
Al5 -0.00103 -0.00042 0.00266
Al6 -0.00026 0.00009 -0.00313
Al7 0.00007 0.00003 -0.00246
Al8 0.00007 -0.00121 -0.00553
Al9 0.00046 -0.00047 -0.00039
Al10 -0.00029 -0.00171 0.00070
Cl1 -0.00030 0.00115 -0.00086
Cl2 0.00049 -0.00109 -0.00046
Cl3 -0.01105 -0.00058 0.00765
Cl4 0.01080 0.00436 0.01565
Cl5 -0.00220 -0.00267 0.00069
Cl6 0.00408 -0.00015 0.00057
Cl7 -0.00007 0.00005 0.00143
Cl8 -0.00026 -0.00122 0.00073
Cl9 0.00035 -0.00113 0.00044
Cl10 -0.00019 0.00080 0.00164
Cl11 0.00051 0.00131 0.00090
Cl12 0.00063 0.00000 0.00066
Cl13 0.00343 -0.00898 -0.09427
Cl14 0.00056 -0.00107 0.00126
Cl15 0.00099 -0.00140 -0.00049
Cl16 -0.00081 -0.00096 -0.00170
Cl17 -0.00040 0.00094 0.00057
Cl18 0.00027 -0.00023 0.00118
Cl19 0.00004 -0.00030 0.00153
Cl20 0.00055 0.00026 -0.00167
Cl21 0.00032 -0.00101 -0.00006
Cl22 -0.00063 0.00122 0.00214
Cl23 -0.00532 -0.01167 0.01517
Cl24 -0.00069 -0.00168 -0.00213
Cl25 -0.00064 0.00139 0.00005
Cl26 0.00033 -0.00090 0.00133
Cl27 -0.00250 -0.01351 0.00107
Cl28 -0.00212 0.00092 -0.00101
Cl29 -0.00117 0.00033 0.00083
Cl30 0.00078 -0.00074 0.00004
Cl31 -0.00187 0.00054 0.00070
Cl32 -0.00165 0.01416 -0.00093
Cl33 0.00045 0.00036 0.00004
Cl34 -0.00047 0.00081 0.00092
Cl35 -0.00063 0.00112 -0.00029
Cl36 0.00126 -0.00095 -0.00215
Cl37 -0.00026 0.00045 0.00185
Cl38 0.00041 -0.00046 0.00113
Cl39 0.00068 0.00002 0.00004
Cl40 0.00027 -0.00033 0.00113
Cl41 -0.00139 0.00076 0.00088
Cl42 0.00093 -0.00039 0.00036
Bi1 -0.00068 0.00170 0.00278
Bi2 0.00084 0.00255 0.01203
Bi3 0.00133 0.00110 -0.00264
Bi4 0.00563 0.00321 0.00044

Cl13 moved by -0.00005 -0.00069 -0.01498
Al1 -0.00440 -0.00408 -0.00030
Al2 0.00152 0.00012 0.00212
Al3 -0.00011 -0.00041 0.00287
Al4 0.00198 -0.00937 -0.03717
Al5 -0.00134 -0.00019 -0.00153
Al6 -0.00014 -0.00005 0.00308
Al7 0.00016 -0.00031 0.00192
Al8 -0.00001 0.00181 0.00661
Al9 0.00067 0.00037 0.00001
Al10 0.00078 0.00096 0.00083
Cl1 -0.00041 -0.00007 0.00059
Cl2 0.00049 -0.00193 0.00091
Cl3 0.01186 -0.00070 -0.00814
Cl4 -0.01180 -0.00394 -0.01570
Cl5 0.00175 0.00288 -0.00025
Cl6 -0.00157 -0.00211 -0.00189
Cl7 -0.00023 0.00028 -0.00076
Cl8 0.00093 0.00056 -0.00192
Cl9 0.00070 -0.00075 -0.00056
Cl10 -0.00030 0.00029 -0.00029
Cl11 -0.00177 -0.00051 -0.00083
Cl12 0.00022 -0.00174 -0.00237
Cl13 -0.00337 0.00937 0.08875
Cl14 0.00077 -0.00133 -0.00292
Cl15 0.00035 -0.00034 -0.00008
Cl16 0.00049 0.00133 0.00322
Cl17 -0.00151 0.00037 0.00036
Cl18 0.00093 -0.00063 -0.00092
Cl19 0.00005 0.00058 -0.00190
Cl20 0.00058 0.00001 -0.00090
Cl21 0.00061 -0.00076 -0.00065
Cl22 -0.00075 0.00096 0.00012
Cl23 0.00416 0.01250 -0.01428
Cl24 0.00055 0.00012 0.00035
Cl25 -0.00079 0.00163 0.00143
Cl26 -0.00008 -0.00029 -0.00094
Cl27 0.00449 0.01116 -0.00262
Cl28 0.00046 0.00122 0.00148
Cl29 -0.00079 0.00066 -0.00031
Cl30 0.00004 -0.00122 -0.00241
Cl31 -0.00054 0.00187 -0.00045
Cl32 0.00284 -0.01659 0.00088
Cl33 -0.00038 -0.00153 -0.00050
Cl34 -0.00057 0.00044 -0.00011
Cl35 -0.00101 0.00098 0.00068
Cl36 0.00202 -0.00081 0.00053
Cl37 -0.00021 0.00082 0.00051
Cl38 0.00029 -0.00027 -0.00138
Cl39 0.00018 -0.00030 -0.00056
Cl40 -0.00175 0.00164 0.00045
Cl41 -0.00079 0.00173 -0.00002
Cl42 0.00044 -0.00087 -0.00111
Bi1 -0.00005 0.00031 -0.00414
Bi2 -0.00207 -0.00211 -0.01109
Bi3 0.00064 -0.00135 0.00308
Bi4 -0.00421 -0.00037 -0.00179

Cl14 moved by 0.01500 -0.00003 -0.00002
Al1 0.00033 0.00067 0.00085
Al2 -0.00030 0.00031 -0.00073
Al3 0.00883 0.00044 0.00184
Al4 0.00008 0.00047 0.00046
Al5 -0.00114 -0.00030 0.00032
Al6 -0.00013 -0.00281 0.00066
Al7 -0.00037 -0.00018 -0.00013
Al8 0.00008 -0.00013 0.00086
Al9 -0.00048 -0.00006 -0.00060
Al10 0.00020 -0.00042 0.00085
Cl1 -0.00035 0.00054 -0.00004
Cl2 0.00054 -0.00155 0.00036
Cl3 0.00047 -0.00075 -0.00026
Cl4 -0.00073 0.00019 -0.00029
Cl5 0.00058 0.00094 0.00019
Cl6 0.00137 -0.00117 -0.00061
Cl7 -0.00007 0.00020 0.00029
Cl8 0.00034 -0.00045 -0.00044
Cl9 -0.00147 -0.00030 -0.00075
Cl10 0.00022 0.00075 0.00077
Cl11 -0.00058 0.00047 -0.00001
Cl12 0.00030 -0.00085 -0.00097
Cl13 -0.00012 0.00121 -0.00006
Cl14 -0.02897 -0.00947 0.00053
Cl15 0.00094 -0.00090 -0.00010
Cl16 0.00032 -0.00006 0.00030
Cl17 0.00019 -0.00007 0.00074
Cl18 0.00492 0.00344 -0.00109
Cl19 0.00001 0.00062 -0.00055
Cl20 0.00057 0.00014 -0.00127
Cl21 0.00104 -0.00083 -0.00046
Cl22 -0.00147 0.00093 0.00091
Cl23 -0.00068 0.00046 0.00027
Cl24 0.00019 -0.00079 -0.00073
Cl25 -0.00081 0.00151 0.00095
Cl26 0.00017 -0.00060 0.00011
Cl27 -0.00090 -0.00033 -0.00105
Cl28 -0.00296 -0.00001 0.00069
Cl29 0.00698 0.00008 -0.01008
Cl30 0.01047 0.00350 0.01303
Cl31 -0.00133 0.00083 0.00185
Cl32 0.00058 -0.00125 -0.00004
Cl33 0.00000 -0.00054 -0.00027
Cl34 -0.00040 0.00063 0.00040
Cl35 -0.00079 0.00100 0.00014
Cl36 0.00174 -0.00106 -0.00117
Cl37 -0.00245 -0.00081 0.00079
Cl38 0.00032 -0.00029 -0.00022
Cl39 0.00087 -0.00009 -0.00022
Cl40 -0.00067 0.00066 0.00091
Cl41 -0.00076 0.00164 0.00022
Cl42 0.00076 -0.00061 -0.00046
Bi1 -0.00102 0.00100 -0.00113
Bi2 -0.00095 -0.00005 0.00039
Bi3 0.00116 -0.00129 -0.00364
Bi4 0.00534 0.00538 -0.00232

Cl14 moved by -0.01500 0.00003 0.00002
Al1 0.00030 -0.00065 0.00123
Al2 -0.00011 -0.00021 -0.00063
Al3 -0.00913 -0.00083 -0.00151
Al4 -0.00028 0.00025 0.00012
Al5 -0.00122 -0.00029 0.00079
Al6 -0.00025 0.00285 -0.00072
Al7 0.00062 -0.00009 -0.00041
Al8 -0.00002 0.00073 0.00024
Al9 0.00161 -0.00004 0.00023
Al10 0.00030 -0.00032 0.00067
Cl1 -0.00035 0.00053 -0.00023
Cl2 0.00043 -0.00146 0.00008
Cl3 0.00054 -0.00056 -0.00031
Cl4 -0.00057 0.00015 -0.00002
Cl5 -0.00099 -0.00065 0.00024
Cl6 0.00112 -0.00110 -0.00071
Cl7 -0.00023 0.00013 0.00039
Cl8 0.00034 -0.00021 -0.00074
Cl9 0.00251 -0.00165 0.00070
Cl10 -0.00071 0.00033 0.00059
Cl11 -0.00070 0.00032 0.00007
Cl12 0.00055 -0.00088 -0.00073
Cl13 -0.00014 0.00072 0.00018
Cl14 0.03022 0.00647 -0.00187
Cl15 0.00040 -0.00085 -0.00045
Cl16 -0.00070 0.00041 0.00126
Cl17 -0.00214 0.00142 0.00018
Cl18 -0.00363 -0.00415 0.00131
Cl19 0.00008 -0.00033 0.00018
Cl20 0.00055 0.00013 -0.00129
Cl21 -0.00010 -0.00094 -0.00025
Cl22 0.00009 0.00125 0.00136
Cl23 -0.00040 0.00069 0.00025
Cl24 -0.00033 -0.00077 -0.00104
Cl25 -0.00062 0.00151 0.00053
Cl26 0.00008 -0.00059 0.00028
Cl27 0.00292 -0.00199 -0.00047
Cl28 0.00131 0.00210 -0.00020
Cl29 -0.00880 0.00086 0.01038
Cl30 -0.00982 -0.00556 -0.01569
Cl31 -0.00107 0.00159 -0.00162
Cl32 0.00061 -0.00131 -0.00004
Cl33 0.00006 -0.00064 -0.00020
Cl34 -0.00064 0.00061 0.00040
Cl35 -0.00085 0.00109 0.00025
Cl36 0.00153 -0.00071 -0.00049
Cl37 0.00197 0.00217 0.00157
Cl38 0.00037 -0.00044 -0.00004
Cl39 -0.00001 -0.00018 -0.00030
Cl40 -0.00078 0.00056 0.00070
Cl41 -0.00142 0.00084 0.00065
Cl42 0.00060 -0.00064 -0.00030
Bi1 0.00031 0.00100 -0.00023
Bi2 -0.00029 0.00043 0.00062
Bi3 0.00079 0.00105 0.00411
Bi4 -0.00390 -0.00214 0.00090

Cl14 moved by 0.00360 0.01456 0.00002
Al1 0.00006 -0.00005 0.00047
Al2 -0.00050 -0.00175 -0.00156
Al3 0.00219 0.02358 0.02555
Al4 -0.00015 -0.00019 0.00090
Al5 0.00077 0.00100 0.00194
Al6 -0.00394 -0.00089 0.00163
Al7 0.00028 -0.00024 -0.00020
Al8 -0.00031 -0.00058 0.00167
Al9 -0.00053 -0.00021 -0.00130
Al10 0.00023 -0.00083 0.00154
Cl1 -0.00047 0.00071 -0.00077
Cl2 0.00047 -0.00133 0.00087
Cl3 0.00060 -0.00037 -0.00034
Cl4 -0.00056 0.00022 -0.00048
Cl5 0.00491 0.01588 -0.00072
Cl6 0.00274 -0.00067 0.00047
Cl7 -0.00009 0.00061 0.00032
Cl8 0.00037 -0.00049 -0.00075
Cl9 0.00270 0.00456 -0.01278
Cl10 0.00007 0.00042 0.00038
Cl11 -0.00049 0.00075 -0.00018
Cl12 0.00044 -0.00081 -0.00148
Cl13 -0.00005 0.00280 0.00010
Cl14 -0.01450 -0.10548 -0.00463
Cl15 0.00057 -0.00182 -0.00001
Cl16 -0.00054 0.00026 0.00130
Cl17 -0.00215 0.00174 0.00034
Cl18 0.00749 0.00336 -0.00117
Cl19 0.00046 0.00048 -0.00096
Cl20 0.00020 0.00008 -0.00181
Cl21 0.00050 -0.00113 -0.00036
Cl22 -0.00088 0.00034 0.00125
Cl23 -0.00045 0.00058 0.00018
Cl24 -0.00025 -0.00075 -0.00072
Cl25 -0.00062 0.00108 0.00125
Cl26 0.00014 -0.00044 0.00046
Cl27 0.00463 -0.00150 -0.00059
Cl28 -0.00481 0.00004 -0.00085
Cl29 0.00037 -0.00157 -0.00093
Cl30 0.00508 -0.00129 0.00447
Cl31 -0.00115 0.00088 0.00016
Cl32 0.00061 -0.00056 -0.00055
Cl33 0.00015 -0.00027 -0.00043
Cl34 -0.00068 0.00066 0.00021
Cl35 -0.00109 0.00047 -0.00004
Cl36 -0.00058 -0.00354 -0.00630
Cl37 -0.00079 0.01247 0.00767
Cl38 0.00066 0.00036 -0.00073
Cl39 0.00063 0.00118 -0.00027
Cl40 -0.00018 0.00092 0.00161
Cl41 -0.00101 0.00115 0.00042
Cl42 0.00057 -0.00057 -0.00042
Bi1 0.00015 0.00217 -0.00110
Bi2 -0.00759 -0.00292 0.00076
Bi3 0.00109 0.00021 0.00019
Bi4 0.00523 0.05127 -0.01370

Cl14 moved by -0.00360 -0.01456 -0.00002
Al1 0.00057 0.00010 0.00159
Al2 0.00008 0.00184 0.00022
Al3 -0.00240 -0.02401 -0.02621
Al4 -0.00004 0.00093 -0.00034
Al5 -0.00315 -0.00159 -0.00083
Al6 0.00356 0.00102 -0.00166
Al7 -0.00006 -0.00005 -0.00034
Al8 0.00036 0.00120 -0.00058
Al9 0.00164 0.00014 0.00094
Al10 0.00027 0.00009 -0.00002
Cl1 -0.00023 0.00037 0.00051
Cl2 0.00051 -0.00170 -0.00042
Cl3 0.00040 -0.00094 -0.00022
Cl4 -0.00073 0.00012 0.00018
Cl5 -0.00541 -0.01594 0.00115
Cl6 -0.00027 -0.00160 -0.00181
Cl7 -0.00020 -0.00028 0.00034
Cl8 0.00031 -0.00019 -0.00042
Cl9 -0.00167 -0.00649 0.01253
Cl10 -0.00056 0.00065 0.00096
Cl11 -0.00078 0.00004 0.00024
Cl12 0.00042 -0.00093 -0.00021
Cl13 -0.00022 -0.00084 0.00006
Cl14 0.01560 0.10616 0.00243
Cl15 0.00077 0.00006 -0.00055
Cl16 0.00018 0.00008 0.00024
Cl17 0.00023 -0.00044 0.00059
Cl18 -0.00608 -0.00409 0.00136
Cl19 -0.00038 -0.00021 0.00059
Cl20 0.00093 0.00018 -0.00074
Cl21 0.00045 -0.00063 -0.00035
Cl22 -0.00050 0.00185 0.00102
Cl23 -0.00063 0.00056 0.00035
Cl24 0.00011 -0.00082 -0.00105
Cl25 -0.00082 0.00193 0.00022
Cl26 0.00011 -0.00074 -0.00008
Cl27 -0.00265 -0.00075 -0.00096
Cl28 0.00321 0.00211 0.00132
Cl29 -0.00245 0.00253 0.00157
Cl30 -0.00419 -0.00059 -0.00675
Cl31 -0.00125 0.00152 0.00013
Cl32 0.00058 -0.00200 0.00048
Cl33 -0.00009 -0.00091 -0.00003
Cl34 -0.00036 0.00059 0.00060
Cl35 -0.00055 0.00162 0.00044
Cl36 0.00389 0.00182 0.00477
Cl37 0.00037 -0.01156 -0.00555
Cl38 0.00003 -0.00109 0.00047
Cl39 0.00024 -0.00146 -0.00026
Cl40 -0.00128 0.00030 0.00000
Cl41 -0.00117 0.00135 0.00044
Cl42 0.00080 -0.00068 -0.00033
Bi1 -0.00088 -0.00017 -0.00027
Bi2 0.00647 0.00329 0.00024
Bi3 0.00087 -0.00048 0.00016
Bi4 -0.00392 -0.05125 0.01384

Cl14 moved by 0.00005 0.00069 0.01498
Al1 0.00028 0.00076 -0.00241
Al2 0.00021 0.00005 0.00158
Al3 -0.00086 0.00910 0.03405
Al4 -0.00017 0.00055 -0.00291
Al5 -0.00225 0.00024 -0.00246
Al6 0.00459 0.00440 0.00058
Al7 -0.00037 -0.00128 -0.00010
Al8 0.00028 0.00131 -0.00172
Al9 0.00107 0.00021 0.00218
Al10 0.00018 -0.00008 -0.00126
Cl1 -0.00024 0.00028 0.00097
Cl2 0.00048 -0.00161 -0.00050
Cl3 0.00034 -0.00076 0.00032
Cl4 -0.00046 0.00025 0.00097
Cl5 -0.00437 -0.01403 0.00114
Cl6 -0.00010 -0.00149 -0.00200
Cl7 -0.00016 0.00017 -0.00017
Cl8 0.00029 -0.00068 0.00068
Cl9 -0.00285 -0.01270 0.01695
Cl10 -0.00079 -0.00005 -0.00027
Cl11 -0.00079 0.00015 0.00045
Cl12 0.00052 -0.00083 0.00036
Cl13 -0.00045 0.00115 0.00216
Cl14 0.00130 -0.00901 -0.08659
Cl15 0.00158 -0.00083 0.00033
Cl16 -0.00129 0.00052 0.00338
Cl17 -0.00087 0.00039 0.00020
Cl18 -0.00108 -0.00181 -0.00178
Cl19 -0.00041 -0.00064 0.00115
Cl20 0.00062 -0.00005 -0.00020
Cl21 0.00074 -0.00009 -0.00029
Cl22 -0.00033 0.00212 0.00240
Cl23 -0.00067 0.00034 0.00078
Cl24 -0.00006 -0.00071 -0.00015
Cl25 -0.00080 0.00182 -0.00034
Cl26 0.00014 -0.00020 -0.00062
Cl27 -0.00206 -0.00090 -0.00067
Cl28 0.00193 0.00114 0.00157
Cl29 -0.01204 0.00093 0.00971
Cl30 0.01508 0.00442 0.01345
Cl31 -0.00134 0.00053 0.00331
Cl32 0.00058 -0.00144 0.00082
Cl33 -0.00012 -0.00072 0.00012
Cl34 -0.00029 0.00084 0.00107
Cl35 -0.00050 0.00109 0.00068
Cl36 0.00226 0.00019 -0.00032
Cl37 -0.00015 0.01510 -0.00144
Cl38 -0.00023 -0.00114 0.00032
Cl39 0.00029 -0.00038 -0.00065
Cl40 -0.00131 0.00040 -0.00033
Cl41 -0.00065 0.00187 0.00023
Cl42 0.00070 -0.00051 0.00005
Bi1 -0.00051 0.00031 -0.00033
Bi2 0.00541 0.00142 0.00105
Bi3 0.00014 -0.00165 -0.00693
Bi4 -0.00044 0.00151 0.01138

Cl14 moved by -0.00005 -0.00069 -0.01498
Al1 0.00034 -0.00074 0.00448
Al2 -0.00062 0.00007 -0.00295
Al3 0.00057 -0.01140 -0.03875
Al4 -0.00003 0.00017 0.00352
Al5 -0.00011 -0.00083 0.00358
Al6 -0.00501 -0.00437 -0.00065
Al7 0.00061 0.00102 -0.00045
Al8 -0.00023 -0.00071 0.00282
Al9 0.00006 -0.00032 -0.00255
Al10 0.00032 -0.00066 0.00279
Cl1 -0.00046 0.00079 -0.00124
Cl2 0.00049 -0.00140 0.00094
Cl3 0.00067 -0.00055 -0.00089
Cl4 -0.00083 0.00009 -0.00128
Cl5 0.00394 0.01421 -0.00069
Cl6 0.00259 -0.00078 0.00068
Cl7 -0.00014 0.00016 0.00085
Cl8 0.00039 0.00002 -0.00187
Cl9 0.00395 0.01114 -0.01752
Cl10 0.00030 0.00114 0.00163
Cl11 -0.00049 0.00064 -0.00039
Cl12 0.00033 -0.00091 -0.00206
Cl13 0.00019 0.00082 -0.00202
Cl14 0.00009 0.00842 0.09035
Cl15 -0.00023 -0.00092 -0.00088
Cl16 0.00087 -0.00016 -0.00179
Cl17 -0.00102 0.00092 0.00073
Cl18 0.00223 0.00094 0.00208
Cl19 0.00050 0.00092 -0.00152
Cl20 0.00050 0.00031 -0.00237
Cl21 0.00019 -0.00169 -0.00042
Cl22 -0.00105 0.00006 -0.00015
Cl23 -0.00041 0.00081 -0.00025
Cl24 -0.00009 -0.00085 -0.00162
Cl25 -0.00063 0.00120 0.00181
Cl26 0.00011 -0.00100 0.00101
Cl27 0.00409 -0.00137 -0.00087
Cl28 -0.00359 0.00098 -0.00110
Cl29 0.01031 0.00002 -0.00933
Cl30 -0.01454 -0.00647 -0.01598
Cl31 -0.00106 0.00189 -0.00307
Cl32 0.00061 -0.00112 -0.00091
Cl33 0.00018 -0.00045 -0.00058
Cl34 -0.00075 0.00040 -0.00027
Cl35 -0.00114 0.00100 -0.00028
Cl36 0.00100 -0.00199 -0.00137
Cl37 -0.00030 -0.01392 0.00377
Cl38 0.00093 0.00041 -0.00058
Cl39 0.00057 0.00010 0.00013
Cl40 -0.00014 0.00081 0.00194
Cl41 -0.00153 0.00061 0.00063
Cl42 0.00067 -0.00074 -0.00080
Bi1 -0.00020 0.00169 -0.00102
Bi2 -0.00662 -0.00103 -0.00004
Bi3 0.00182 0.00140 0.00740
Bi4 0.00182 0.00123 -0.01263

Cl15 moved by 0.01500 -0.00003 -0.00002
Al1 -0.00230 -0.00116 -0.00647
Al2 -0.00031 -0.00076 -0.00046
Al3 -0.00026 0.00024 -0.00085
Al4 -0.00175 0.00050 0.00001
Al5 0.01147 -0.01815 0.00340
Al6 0.00030 -0.00001 0.00040
Al7 0.00066 -0.00023 -0.00006
Al8 0.00004 -0.00017 0.00119
Al9 0.00121 -0.00223 0.00133
Al10 0.00074 -0.00302 0.00148
Cl1 -0.00101 0.00115 -0.00014
Cl2 -0.00086 0.00056 -0.00072
Cl3 0.00165 0.00016 0.00020
Cl4 -0.00035 0.00007 -0.00046
Cl5 0.00038 0.00085 0.00028
Cl6 0.00142 -0.00095 -0.00067
Cl7 -0.00019 0.00036 0.00017
Cl8 0.00091 -0.00057 0.00002
Cl9 0.00050 -0.00104 0.00002
Cl10 -0.00062 0.00079 0.00015
Cl11 -0.00083 0.00073 -0.00010
Cl12 0.00079 -0.00080 -0.00083
Cl13 0.00096 0.00008 0.00041
Cl14 0.00094 -0.00136 0.00009
Cl15 -0.10332 0.01113 0.01431
Cl16 0.01641 0.00433 0.00881
Cl17 -0.00079 0.00129 0.00022
Cl18 0.00003 -0.00017 -0.00015
Cl19 0.00004 0.00018 -0.00032
Cl20 -0.00041 0.00374 -0.00390
Cl21 0.00027 -0.00104 -0.00037
Cl22 -0.00045 0.00096 0.00122
Cl23 0.00435 0.00011 0.00010
Cl24 0.00379 0.00063 0.00165
Cl25 -0.00322 0.00240 -0.00395
Cl26 0.00009 -0.00052 0.00013
Cl27 0.00287 -0.00210 -0.00096
Cl28 -0.00208 0.00394 0.00296
Cl29 -0.00132 0.00033 0.00027
Cl30 0.00098 -0.00091 -0.00074
Cl31 -0.00101 0.00037 0.00145
Cl32 0.00096 -0.00115 -0.00002
Cl33 0.00013 -0.00011 -0.00042
Cl34 -0.00113 0.00091 0.00028
Cl35 0.00474 -0.00940 0.00145
Cl36 0.01793 0.01340 -0.00065
Cl37 -0.00031 0.00052 0.00260
Cl38 0.00031 -0.00024 -0.00031
Cl39 0.00034 0.00026 -0.00044
Cl40 -0.00054 0.00071 0.00085
Cl41 -0.00117 0.00105 0.00046
Cl42 0.00028 -0.00035 -0.00102
Bi1 0.05376 -0.00639 -0.01448
Bi2 -0.00182 0.00076 0.00024
Bi3 0.00073 0.00036 -0.00096
Bi4 -0.00394 -0.00003 -0.00672

Cl15 moved by -0.01500 0.00003 0.00002
Al1 0.00295 0.00119 0.00846
Al2 -0.00011 0.00085 -0.00089
Al3 -0.00005 -0.00076 0.00095
Al4 0.00153 0.00020 0.00058
Al5 -0.01401 0.01738 -0.00229
Al6 -0.00070 0.00006 -0.00044
Al7 -0.00041 -0.00004 -0.00047
Al8 0.00000 0.00077 -0.00009
Al9 -0.00007 0.00210 -0.00169
Al10 -0.00024 0.00220 0.00007
Cl1 0.00031 -0.00005 -0.00013
Cl2 0.00182 -0.00356 0.00116
Cl3 -0.00064 -0.00145 -0.00077
Cl4 -0.00094 0.00026 0.00015
Cl5 -0.00082 -0.00067 0.00015
Cl6 0.00106 -0.00132 -0.00065
Cl7 -0.00011 -0.00003 0.00050
Cl8 -0.00024 -0.00010 -0.00118
Cl9 0.00056 -0.00085 -0.00015
Cl10 0.00013 0.00030 0.00119
Cl11 -0.00044 0.00007 0.00016
Cl12 0.00007 -0.00093 -0.00087
Cl13 -0.00123 0.00189 -0.00031
Cl14 0.00039 -0.00102 -0.00174
Cl15 0.10094 -0.01274 -0.01398
Cl16 -0.01644 -0.00391 -0.00712
Cl17 -0.00112 0.00002 0.00071
Cl18 0.00115 -0.00068 0.00043
Cl19 0.00005 0.00010 -0.00005
Cl20 0.00156 -0.00333 0.00121
Cl21 0.00066 -0.00073 -0.00034
Cl22 -0.00093 0.00121 0.00103
Cl23 -0.00552 0.00110 0.00052
Cl24 -0.00381 -0.00214 -0.00334
Cl25 0.00173 0.00063 0.00535
Cl26 0.00016 -0.00067 0.00025
Cl27 -0.00083 -0.00017 -0.00058
Cl28 0.00051 -0.00166 -0.00236
Cl29 -0.00064 0.00066 0.00024
Cl30 -0.00016 -0.00105 -0.00163
Cl31 -0.00140 0.00203 -0.00118
Cl32 0.00024 -0.00141 -0.00006
Cl33 -0.00006 -0.00105 -0.00005
Cl34 0.00008 0.00034 0.00052
Cl35 -0.00632 0.01128 -0.00102
Cl36 -0.01489 -0.01552 -0.00088
Cl37 -0.00016 0.00074 -0.00024
Cl38 0.00039 -0.00049 0.00005
Cl39 0.00051 -0.00053 -0.00008
Cl40 -0.00091 0.00050 0.00076
Cl41 -0.00102 0.00143 0.00040
Cl42 0.00108 -0.00090 0.00024
Bi1 -0.05076 0.00849 0.01193
Bi2 0.00063 -0.00038 0.00077
Bi3 0.00125 -0.00059 0.00139
Bi4 0.00522 0.00291 0.00538

Cl15 moved by 0.00360 0.01456 0.00002
Al1 -0.00186 0.00023 -0.00258
Al2 -0.00042 -0.00119 -0.00066
Al3 -0.00018 0.00093 -0.00014
Al4 0.00009 -0.00100 -0.00017
Al5 -0.00096 0.03550 -0.00503
Al6 0.00024 0.00024 0.00061
Al7 0.00092 -0.00022 0.00028
Al8 -0.00039 -0.00094 -0.00035
Al9 0.00038 -0.00155 0.00295
Al10 0.00013 -0.00450 0.00212
Cl1 -0.00061 0.00199 -0.00089
Cl2 0.00383 -0.00018 -0.00259
Cl3 0.00116 0.00019 -0.00008
Cl4 -0.00095 0.00203 0.00145
Cl5 0.00054 0.00083 0.00021
Cl6 0.00130 -0.00082 -0.00042
Cl7 -0.00020 0.00053 0.00005
Cl8 0.00072 -0.00080 0.00043
Cl9 0.00040 -0.00111 -0.00005
Cl10 -0.00037 0.00072 0.00019
Cl11 -0.00041 0.00111 -0.00017
Cl12 0.00037 -0.00063 -0.00060
Cl13 -0.00115 0.00343 -0.00050
Cl14 0.00071 -0.00215 -0.00051
Cl15 -0.01232 -0.09012 0.00907
Cl16 0.00793 0.00235 0.00436
Cl17 -0.00046 0.00133 0.00004
Cl18 0.00021 -0.00046 -0.00046
Cl19 0.00005 0.00019 -0.00008
Cl20 0.00113 0.00797 -0.01034
Cl21 0.00018 -0.00116 -0.00038
Cl22 -0.00053 0.00089 0.00114
Cl23 -0.00014 0.00064 0.00097
Cl24 0.00489 -0.00057 0.00012
Cl25 -0.00158 0.00197 -0.00219
Cl26 0.00008 -0.00038 0.00021
Cl27 0.00285 -0.00071 -0.00085
Cl28 0.00251 0.01584 0.01314
Cl29 -0.00128 0.00010 0.00029
Cl30 0.00070 -0.00112 -0.00113
Cl31 -0.00101 0.00000 0.00071
Cl32 0.00057 -0.00010 -0.00008
Cl33 0.00058 0.00053 -0.00036
Cl34 -0.00106 0.00084 0.00000
Cl35 -0.01525 0.00618 0.00058
Cl36 0.01793 0.01011 -0.00082
Cl37 -0.00021 0.00019 0.00257
Cl38 0.00033 -0.00005 -0.00040
Cl39 0.00059 0.00075 -0.00073
Cl40 -0.00067 0.00077 0.00093
Cl41 -0.00130 0.00099 0.00045
Cl42 0.00028 -0.00011 -0.00142
Bi1 -0.00294 0.00924 -0.00352
Bi2 -0.00095 -0.00230 0.00063
Bi3 0.00097 0.00093 -0.00033
Bi4 -0.00537 0.00260 -0.00568

Cl15 moved by -0.00360 -0.01456 -0.00002
Al1 0.00246 -0.00019 0.00473
Al2 -0.00001 0.00130 -0.00069
Al3 -0.00013 -0.00146 0.00023
Al4 -0.00028 0.00175 0.00078
Al5 -0.00140 -0.04085 0.00727
Al6 -0.00064 -0.00019 -0.00065
Al7 -0.00069 -0.00005 -0.00082
Al8 0.00044 0.00155 0.00144
Al9 0.00075 0.00149 -0.00328
Al10 0.00037 0.00377 -0.00059
Cl1 -0.00010 -0.00092 0.00062
Cl2 -0.00272 -0.00276 0.00293
Cl3 -0.00015 -0.00150 -0.00049
Cl4 -0.00036 -0.00162 -0.00171
Cl5 -0.00098 -0.00064 0.00023
Cl6 0.00119 -0.00145 -0.00090
Cl7 -0.00009 -0.00020 0.00062
Cl8 -0.00004 0.00013 -0.00162
Cl9 0.00065 -0.00078 -0.00008
Cl10 -0.00012 0.00037 0.00116
Cl11 -0.00086 -0.00032 0.00024
Cl12 0.00048 -0.00111 -0.00110
Cl13 0.00086 -0.00149 0.00060
Cl14 0.00063 -0.00020 -0.00112
Cl15 0.01383 0.09355 -0.01066
Cl16 -0.00841 -0.00203 -0.00288
Cl17 -0.00144 -0.00002 0.00089
Cl18 0.00097 -0.00040 0.00074
Cl19 0.00003 0.00009 -0.00029
Cl20 0.00000 -0.00774 0.00791
Cl21 0.00076 -0.00061 -0.00033
Cl22 -0.00085 0.00129 0.00111
Cl23 -0.00093 0.00049 -0.00047
Cl24 -0.00493 -0.00100 -0.00187
Cl25 0.00015 0.00104 0.00369
Cl26 0.00017 -0.00081 0.00018
Cl27 -0.00084 -0.00156 -0.00069
Cl28 -0.00417 -0.01406 -0.01301
Cl29 -0.00068 0.00088 0.00023
Cl30 0.00012 -0.00084 -0.00124
Cl31 -0.00139 0.00242 -0.00047
Cl32 0.00062 -0.00246 0.00000
Cl33 -0.00052 -0.00170 -0.00010
Cl34 0.00003 0.00041 0.00081
Cl35 0.01373 -0.00413 -0.00015
Cl36 -0.01506 -0.01211 -0.00073
Cl37 -0.00025 0.00108 -0.00021
Cl38 0.00037 -0.00068 0.00014
Cl39 0.00026 -0.00103 0.00020
Cl40 -0.00078 0.00044 0.00069
Cl41 -0.00088 0.00149 0.00040
Cl42 0.00108 -0.00115 0.00067
Bi1 0.00222 -0.00716 0.00217
Bi2 -0.00025 0.00269 0.00037
Bi3 0.00100 -0.00118 0.00078
Bi4 0.00676 0.00020 0.00433

Cl15 moved by 0.00005 0.00069 0.01498
Al1 -0.00053 0.00088 0.00414
Al2 -0.00004 0.00038 -0.00129
Al3 -0.00020 -0.00048 -0.00080
Al4 0.00005 0.00065 0.00084
Al5 -0.00120 0.00018 0.01043
Al6 -0.00033 0.00015 -0.00083
Al7 -0.00063 0.00001 -0.00125
Al8 0.00022 0.00087 0.00040
Al9 0.00046 0.00071 -0.00127
Al10 0.00008 0.00413 0.00059
Cl1 -0.00023 -0.00014 -0.00098
Cl2 -0.00018 -0.00229 0.00080
Cl3 0.00061 -0.00075 -0.00056
Cl4 -0.00083 0.00078 -0.00005
Cl5 -0.00008 0.00007 0.00015
Cl6 0.00106 -0.00118 -0.00065
Cl7 -0.00010 -0.00001 0.00073
Cl8 0.00038 -0.00036 -0.00032
Cl9 0.00052 -0.00098 0.00009
Cl10 -0.00012 0.00056 0.00101
Cl11 -0.00070 0.00012 0.00004
Cl12 0.00031 -0.00099 -0.00095
Cl13 0.00003 0.00050 -0.00015
Cl14 0.00084 -0.00099 -0.00022
Cl15 0.01507 0.00145 -0.03253
Cl16 -0.00618 -0.00145 -0.00216
Cl17 -0.00109 0.00036 0.00066
Cl18 0.00078 -0.00038 0.00038
Cl19 0.00003 0.00006 -0.00013
Cl20 -0.00033 -0.01216 0.00877
Cl21 0.00072 -0.00082 -0.00027
Cl22 -0.00068 0.00119 0.00141
Cl23 -0.00299 0.00099 0.00082
Cl24 0.00469 -0.00087 -0.00208
Cl25 -0.00122 0.00113 0.00105
Cl26 0.00019 -0.00065 0.00059
Cl27 0.00122 -0.00075 -0.00084
Cl28 0.00115 0.01239 0.00543
Cl29 -0.00093 0.00049 0.00035
Cl30 0.00041 -0.00091 -0.00091
Cl31 -0.00115 0.00142 -0.00021
Cl32 0.00058 -0.00145 -0.00034
Cl33 -0.00051 -0.00135 -0.00007
Cl34 0.00008 0.00033 0.00068
Cl35 0.00329 -0.00125 -0.00231
Cl36 -0.00165 -0.00324 -0.00334
Cl37 -0.00016 0.00060 0.00104
Cl38 0.00034 -0.00049 0.00018
Cl39 0.00037 -0.00027 -0.00012
Cl40 -0.00078 0.00055 0.00082
Cl41 -0.00103 0.00124 0.00053
Cl42 0.00118 -0.00113 0.00098
Bi1 -0.00977 0.00170 0.00993
Bi2 -0.00053 0.00020 0.00112
Bi3 0.00079 -0.00020 -0.00001
Bi4 -0.00127 0.00144 0.00074

Cl15 moved by -0.00005 -0.00069 -0.01498
Al1 0.00115 -0.00083 -0.00203
Al2 -0.00038 -0.00028 -0.00007
Al3 -0.00011 -0.00005 0.00090
Al4 -0.00024 0.00007 -0.00025
Al5 -0.00124 -0.00067 -0.00937
Al6 -0.00007 -0.00011 0.00079
Al7 0.00086 -0.00028 0.00070
Al8 -0.00016 -0.00026 0.00070
Al9 0.00066 -0.00081 0.00091
Al10 0.00042 -0.00484 0.00095
Cl1 -0.00047 0.00122 0.00070
Cl2 0.00119 -0.00072 -0.00037
Cl3 0.00040 -0.00056 -0.00001
Cl4 -0.00047 -0.00043 -0.00025
Cl5 -0.00037 0.00012 0.00029
Cl6 0.00143 -0.00109 -0.00068
Cl7 -0.00019 0.00033 -0.00005
Cl8 0.00030 -0.00031 -0.00086
Cl9 0.00053 -0.00091 -0.00021
Cl10 -0.00037 0.00053 0.00034
Cl11 -0.00058 0.00067 0.00002
Cl12 0.00054 -0.00074 -0.00075
Cl13 -0.00029 0.00144 0.00027
Cl14 0.00049 -0.00137 -0.00142
Cl15 -0.01349 -0.00312 0.03172
Cl16 0.00576 0.00178 0.00366
Cl17 -0.00081 0.00095 0.00027
Cl18 0.00040 -0.00048 -0.00010
Cl19 0.00006 0.00021 -0.00024
Cl20 0.00143 0.01214 -0.01108
Cl21 0.00022 -0.00095 -0.00044
Cl22 -0.00070 0.00099 0.00084
Cl23 0.00183 0.00018 -0.00027
Cl24 -0.00475 -0.00067 0.00034
Cl25 -0.00016 0.00189 0.00044
Cl26 0.00006 -0.00054 -0.00020
Cl27 0.00079 -0.00150 -0.00070
Cl28 -0.00280 -0.01046 -0.00499
Cl29 -0.00103 0.00049 0.00017
Cl30 0.00041 -0.00105 -0.00146
Cl31 -0.00125 0.00099 0.00045
Cl32 0.00061 -0.00110 0.00026
Cl33 0.00056 0.00017 -0.00039
Cl34 -0.00111 0.00091 0.00012
Cl35 -0.00502 0.00340 0.00269
Cl36 0.00499 0.00152 0.00170
Cl37 -0.00031 0.00067 0.00132
Cl38 0.00036 -0.00024 -0.00044
Cl39 0.00048 -0.00001 -0.00041
Cl40 -0.00068 0.00066 0.00079
Cl41 -0.00116 0.00124 0.00033
Cl42 0.00019 -0.00013 -0.00172
Bi1 0.00891 0.00042 -0.01118
Bi2 -0.00066 0.00017 -0.00012
Bi3 0.00118 -0.00004 0.00047
Bi4 0.00263 0.00138 -0.00210

Cl16 moved by 0.01500 -0.00003 -0.00002
Al1 0.01554 -0.00419 -0.01816
Al2 0.00053 -0.00006 -0.00061
Al3 -0.00055 -0.00018 0.00045
Al4 -0.00218 -0.00384 0.00006
Al5 -0.00490 -0.00734 0.00195
Al6 -0.00087 -0.00009 -0.00075
Al7 0.00059 -0.00012 -0.00033
Al8 -0.00105 0.00022 0.00033
Al9 0.00129 0.00180 -0.00296
Al10 0.00014 -0.00105 0.00119
Cl1 0.00020 0.00077 -0.00028
Cl2 0.00075 -0.00511 0.00302
Cl3 -0.00106 0.00215 0.00105
Cl4 0.00042 0.00055 -0.00010
Cl5 0.00011 0.00014 0.00013
Cl6 0.00070 -0.00115 -0.00086
Cl7 -0.00028 0.00022 0.00036
Cl8 -0.00042 -0.00034 -0.00043
Cl9 0.00084 -0.00084 -0.00010
Cl10 -0.00001 0.00025 0.00137
Cl11 -0.00046 0.00027 0.00005
Cl12 0.00108 -0.00029 -0.00044
Cl13 0.00435 0.00707 -0.00089
Cl14 0.00118 -0.00168 -0.00190
Cl15 0.01691 0.00345 -0.00643
Cl16 -0.09114 -0.00812 0.01333
Cl17 -0.00182 0.00049 0.00077
Cl18 0.00112 -0.00047 0.00080
Cl19 0.00023 0.00010 0.00003
Cl20 0.00088 0.00107 -0.00205
Cl21 0.00007 -0.00090 -0.00032
Cl22 -0.00065 0.00115 0.00132
Cl23 0.01057 0.00575 0.01135
Cl24 0.00866 -0.00309 -0.01098
Cl25 -0.00247 0.00008 0.00638
Cl26 0.00000 -0.00054 0.00024
Cl27 0.00117 -0.00091 -0.00074
Cl28 0.00057 0.00173 0.00112
Cl29 -0.00053 0.00056 0.00017
Cl30 0.00055 -0.00074 -0.00053
Cl31 -0.00354 0.00033 0.00198
Cl32 0.00065 -0.00078 -0.00010
Cl33 0.00042 -0.00046 -0.00029
Cl34 -0.00077 0.00070 0.00024
Cl35 -0.00134 0.00549 -0.00211
Cl36 0.00598 -0.00108 -0.00036
Cl37 -0.00014 0.00049 0.00111
Cl38 0.00051 -0.00046 0.00013
Cl39 0.00000 -0.00043 0.00011
Cl40 -0.00100 0.00052 0.00054
Cl41 -0.00138 0.00108 0.00051
Cl42 0.00059 -0.00059 -0.00055
Bi1 0.04092 0.00691 0.00201
Bi2 0.00024 -0.00171 0.00170
Bi3 0.00148 -0.00032 -0.00174
Bi4 -0.00265 0.00352 0.00022

Cl16 moved by -0.01500 0.00003 0.00002
Al1 -0.01473 0.00424 0.02043
Al2 -0.00095 0.00017 -0.00074
Al3 0.00026 -0.00035 -0.00033
Al4 0.00208 0.00457 0.00052
Al5 0.00253 0.00684 -0.00086
Al6 0.00047 0.00013 0.00072
Al7 -0.00036 -0.00015 -0.00020
Al8 0.00111 0.00038 0.00077
Al9 -0.00017 -0.00192 0.00261
Al10 0.00035 0.00033 0.00033
Cl1 -0.00090 0.00029 0.00002
Cl2 0.00021 0.00215 -0.00260
Cl3 0.00200 -0.00362 -0.00172
Cl4 -0.00172 -0.00021 -0.00021
Cl5 -0.00056 0.00004 0.00030
Cl6 0.00178 -0.00112 -0.00046
Cl7 -0.00002 0.00010 0.00031
Cl8 0.00109 -0.00033 -0.00078
Cl9 0.00021 -0.00105 -0.00003
Cl10 -0.00048 0.00084 -0.00002
Cl11 -0.00081 0.00052 0.00001
Cl12 -0.00025 -0.00144 -0.00127
Cl13 -0.00448 -0.00494 0.00098
Cl14 0.00016 -0.00069 0.00023
Cl15 -0.01591 -0.00526 0.00601
Cl16 0.09386 0.00878 -0.01171
Cl17 -0.00007 0.00082 0.00017
Cl18 0.00006 -0.00039 -0.00054
Cl19 -0.00015 0.00019 -0.00040
Cl20 0.00025 -0.00082 -0.00049
Cl21 0.00088 -0.00087 -0.00039
Cl22 -0.00074 0.00103 0.00092
Cl23 -0.01154 -0.00453 -0.01059
Cl24 -0.00896 0.00161 0.00950
Cl25 0.00107 0.00296 -0.00499
Cl26 0.00025 -0.00065 0.00015
Cl27 0.00084 -0.00135 -0.00079
Cl28 -0.00223 0.00039 -0.00066
Cl29 -0.00143 0.00043 0.00034
Cl30 0.00024 -0.00123 -0.00188
Cl31 0.00116 0.00221 -0.00197
Cl32 0.00053 -0.00180 0.00004
Cl33 -0.00036 -0.00072 -0.00017
Cl34 -0.00026 0.00054 0.00056
Cl35 -0.00028 -0.00346 0.00255
Cl36 -0.00266 -0.00075 -0.00124
Cl37 -0.00033 0.00078 0.00124
Cl38 0.00019 -0.00027 -0.00039
Cl39 0.00085 0.00015 -0.00063
Cl40 -0.00046 0.00069 0.00107
Cl41 -0.00079 0.00142 0.00035
Cl42 0.00078 -0.00066 -0.00021
Bi1 -0.04475 -0.00553 -0.00392
Bi2 -0.00140 0.00210 -0.00071
Bi3 0.00050 0.00008 0.00230
Bi4 0.00405 -0.00066 -0.00152

Cl16 moved by 0.00360 0.01456 0.00002
Al1 0.00339 0.00853 0.00017
Al2 0.00006 0.00009 -0.00063
Al3 0.00020 -0.00007 -0.00028
Al4 -0.00447 -0.00137 0.00094
Al5 -0.00160 -0.00367 0.00160
Al6 -0.00035 0.00021 -0.00076
Al7 0.00007 -0.00044 -0.00079
Al8 -0.00065 -0.00003 0.00020
Al9 0.00061 0.00079 -0.00109
Al10 0.00047 -0.00111 0.00087
Cl1 -0.00033 0.00103 -0.00039
Cl2 -0.00069 -0.00451 0.00135
Cl3 0.00327 0.01320 0.00951
Cl4 -0.00023 0.00035 -0.00017
Cl5 0.00005 0.00047 0.00009
Cl6 0.00116 -0.00127 -0.00085
Cl7 -0.00019 0.00022 0.00049
Cl8 -0.00002 -0.00119 0.00034
Cl9 0.00048 -0.00111 0.00005
Cl10 -0.00010 0.00045 0.00104
Cl11 -0.00069 0.00052 0.00000
Cl12 0.00129 -0.00054 -0.00042
Cl13 0.00499 0.00623 -0.00148
Cl14 0.00057 -0.00116 -0.00075
Cl15 0.00862 0.00138 -0.00342
Cl16 -0.03074 -0.03639 -0.00921
Cl17 -0.00126 0.00056 0.00031
Cl18 0.00073 -0.00050 0.00032
Cl19 0.00013 0.00008 0.00023
Cl20 0.00060 0.00065 -0.00177
Cl21 0.00070 -0.00067 -0.00025
Cl22 -0.00075 0.00109 0.00129
Cl23 0.00553 0.00139 0.00556
Cl24 -0.00397 -0.00312 -0.00044
Cl25 -0.00150 0.00110 0.00272
Cl26 0.00010 -0.00048 0.00024
Cl27 0.00126 0.00305 0.00106
Cl28 -0.00055 0.00142 0.00053
Cl29 -0.00095 0.00037 0.00035
Cl30 -0.00006 -0.00133 -0.00195
Cl31 -0.00135 0.00458 -0.01144
Cl32 0.00098 -0.00052 -0.00081
Cl33 0.00018 -0.00031 -0.00025
Cl34 -0.00067 0.00083 0.00071
Cl35 -0.00146 0.00132 0.00000
Cl36 0.00156 0.00032 -0.00105
Cl37 -0.00027 0.00066 0.00131
Cl38 0.00044 -0.00038 0.00021
Cl39 0.00029 -0.00029 -0.00005
Cl40 -0.00080 0.00056 0.00060
Cl41 -0.00108 0.00127 0.00053
Cl42 0.00062 -0.00049 -0.00028
Bi1 0.01529 0.00825 0.00276
Bi2 -0.00045 -0.00247 0.00253
Bi3 0.00097 0.00129 0.00159
Bi4 0.00053 0.00116 -0.00104

Cl16 moved by -0.00360 -0.01456 -0.00002
Al1 -0.00273 -0.00852 0.00195
Al2 -0.00048 0.00001 -0.00072
Al3 -0.00051 -0.00045 0.00039
Al4 0.00426 0.00213 -0.00035
Al5 -0.00076 0.00306 -0.00049
Al6 -0.00005 -0.00017 0.00072
Al7 0.00016 0.00017 0.00025
Al8 0.00070 0.00063 0.00090
Al9 0.00051 -0.00089 0.00074
Al10 0.00003 0.00037 0.00066
Cl1 -0.00038 0.00004 0.00013
Cl2 0.00165 0.00153 -0.00093
Cl3 -0.00224 -0.01417 -0.00980
Cl4 -0.00107 -0.00001 -0.00014
Cl5 -0.00049 -0.00028 0.00034
Cl6 0.00133 -0.00101 -0.00048
Cl7 -0.00011 0.00011 0.00018
Cl8 0.00069 0.00052 -0.00154
Cl9 0.00057 -0.00077 -0.00018
Cl10 -0.00039 0.00064 0.00032
Cl11 -0.00059 0.00027 0.00006
Cl12 -0.00044 -0.00121 -0.00129
Cl13 -0.00504 -0.00415 0.00158
Cl14 0.00077 -0.00121 -0.00090
Cl15 -0.00730 -0.00314 0.00287
Cl16 0.03021 0.03627 0.01057
Cl17 -0.00065 0.00075 0.00061
Cl18 0.00045 -0.00035 -0.00005
Cl19 -0.00005 0.00020 -0.00061
Cl20 0.00052 -0.00038 -0.00079
Cl21 0.00024 -0.00110 -0.00046
Cl22 -0.00063 0.00108 0.00096
Cl23 -0.00662 -0.00029 -0.00501
Cl24 0.00395 0.00154 -0.00138
Cl25 0.00006 0.00191 -0.00123
Cl26 0.00015 -0.00071 0.00014
Cl27 0.00074 -0.00544 -0.00267
Cl28 -0.00110 0.00072 -0.00005
Cl29 -0.00101 0.00061 0.00017
Cl30 0.00088 -0.00063 -0.00043
Cl31 -0.00104 -0.00215 0.01178
Cl32 0.00021 -0.00204 0.00073
Cl33 -0.00012 -0.00087 -0.00022
Cl34 -0.00037 0.00041 0.00009
Cl35 -0.00019 0.00081 0.00037
Cl36 0.00174 -0.00209 -0.00055
Cl37 -0.00019 0.00061 0.00105
Cl38 0.00026 -0.00035 -0.00048
Cl39 0.00056 0.00001 -0.00048
Cl40 -0.00065 0.00064 0.00102
Cl41 -0.00111 0.00122 0.00033
Cl42 0.00075 -0.00076 -0.00048
Bi1 -0.01620 -0.00616 -0.00424
Bi2 -0.00074 0.00288 -0.00154
Bi3 0.00100 -0.00154 -0.00110
Bi4 0.00084 0.00168 -0.00033

Cl16 moved by 0.00005 0.00069 0.01498
Al1 -0.00406 0.00941 0.04782
Al2 0.00009 0.00152 -0.00195
Al3 -0.00132 -0.00048 -0.00270
Al4 -0.00358 -0.00268 0.00336
Al5 -0.00186 -0.00361 0.00253
Al6 -0.00046 0.00016 -0.00188
Al7 0.00086 0.00071 -0.00151
Al8 -0.00044 -0.00008 0.00008
Al9 -0.00057 0.00048 -0.00255
Al10 0.00032 -0.00126 0.00144
Cl1 -0.00021 0.00113 -0.00087
Cl2 0.00129 -0.00274 0.00117
Cl3 0.00285 0.01070 0.00472
Cl4 -0.00038 0.00050 -0.00059
Cl5 -0.00011 0.00045 0.00016
Cl6 0.00118 -0.00124 -0.00056
Cl7 -0.00030 -0.00022 0.00113
Cl8 -0.00003 -0.00034 0.00083
Cl9 0.00065 -0.00105 0.00037
Cl10 0.00003 0.00065 0.00146
Cl11 -0.00069 0.00063 -0.00007
Cl12 0.00113 -0.00038 -0.00053
Cl13 -0.00071 0.00116 -0.00246
Cl14 0.00021 -0.00052 0.00173
Cl15 0.00892 0.00097 -0.00342
Cl16 0.01159 -0.01521 -0.09474
Cl17 -0.00066 -0.00062 0.00169
Cl18 0.00084 -0.00040 0.00089
Cl19 0.00013 0.00026 0.00057
Cl20 0.00061 0.00055 -0.00222
Cl21 -0.00021 -0.00138 -0.00015
Cl22 -0.00020 0.00126 0.00199
Cl23 0.01093 0.00492 0.00835
Cl24 -0.01708 0.00068 0.00389
Cl25 -0.00109 0.00125 0.00026
Cl26 0.00002 -0.00078 0.00088
Cl27 0.00083 0.00387 0.00044
Cl28 -0.00095 0.00140 0.00018
Cl29 -0.00104 0.00044 0.00079
Cl30 0.00168 -0.00014 0.00155
Cl31 -0.00234 -0.01128 0.02178
Cl32 0.00099 -0.00053 -0.00146
Cl33 0.00029 -0.00039 -0.00028
Cl34 -0.00087 0.00067 0.00055
Cl35 -0.00071 0.00373 -0.00116
Cl36 0.00202 -0.00027 -0.00109
Cl37 -0.00017 0.00053 0.00209
Cl38 0.00041 -0.00038 0.00050
Cl39 0.00050 -0.00053 0.00007
Cl40 -0.00081 0.00049 0.00086
Cl41 -0.00165 0.00050 0.00080
Cl42 0.00059 -0.00058 -0.00016
Bi1 -0.00981 0.00178 0.01221
Bi2 -0.00035 -0.00233 0.00286
Bi3 0.00094 -0.00055 -0.00755
Bi4 0.00274 -0.00085 -0.00211

Cl16 moved by -0.00005 -0.00069 -0.01498
Al1 0.00434 -0.00803 -0.04050
Al2 -0.00050 -0.00143 0.00059
Al3 0.00100 -0.00005 0.00281
Al4 0.00338 0.00341 -0.00276
Al5 -0.00053 0.00295 -0.00140
Al6 0.00005 -0.00012 0.00183
Al7 -0.00062 -0.00098 0.00098
Al8 0.00049 0.00068 0.00102
Al9 0.00171 -0.00057 0.00217
Al10 0.00019 0.00051 0.00010
Cl1 -0.00050 -0.00005 0.00060
Cl2 -0.00033 -0.00030 -0.00070
Cl3 -0.00183 -0.01186 -0.00526
Cl4 -0.00092 -0.00016 0.00028
Cl5 -0.00033 -0.00027 0.00028
Cl6 0.00130 -0.00103 -0.00076
Cl7 0.00000 0.00055 -0.00046
Cl8 0.00071 -0.00032 -0.00203
Cl9 0.00041 -0.00083 -0.00050
Cl10 -0.00052 0.00044 -0.00010
Cl11 -0.00058 0.00017 0.00013
Cl12 -0.00028 -0.00136 -0.00117
Cl13 0.00043 0.00073 0.00259
Cl14 0.00117 -0.00186 -0.00341
Cl15 -0.00747 -0.00269 0.00281
Cl16 -0.01176 0.01430 0.09053
Cl17 -0.00126 0.00197 -0.00079
Cl18 0.00035 -0.00045 -0.00061
Cl19 -0.00005 0.00002 -0.00094
Cl20 0.00052 -0.00028 -0.00035
Cl21 0.00114 -0.00040 -0.00056
Cl22 -0.00118 0.00092 0.00026
Cl23 -0.01178 -0.00371 -0.00768
Cl24 0.01669 -0.00217 -0.00555
Cl25 -0.00039 0.00175 0.00129
Cl26 0.00023 -0.00041 -0.00049
Cl27 0.00118 -0.00622 -0.00198
Cl28 -0.00070 0.00074 0.00030
Cl29 -0.00092 0.00055 -0.00028
Cl30 -0.00086 -0.00182 -0.00391
Cl31 -0.00009 0.01335 -0.02110
Cl32 0.00020 -0.00203 0.00139
Cl33 -0.00022 -0.00078 -0.00019
Cl34 -0.00017 0.00057 0.00025
Cl35 -0.00093 -0.00162 0.00153
Cl36 0.00126 -0.00147 -0.00052
Cl37 -0.00030 0.00074 0.00028
Cl38 0.00029 -0.00034 -0.00076
Cl39 0.00035 0.00024 -0.00059
Cl40 -0.00064 0.00072 0.00076
Cl41 -0.00054 0.00199 0.00006
Cl42 0.00077 -0.00068 -0.00059
Bi1 0.00923 0.00027 -0.01366
Bi2 -0.00084 0.00274 -0.00188
Bi3 0.00103 0.00028 0.00797
Bi4 -0.00140 0.00371 0.00073

Cl17 moved by 0.01500 -0.00003 -0.00002
Al1 0.00105 -0.00001 0.00100
Al2 0.01476 -0.01478 0.00272
Al3 -0.00148 0.00074 0.00037
Al4 -0.00043 0.00089 -0.00063
Al5 -0.00163 -0.00077 0.00069
Al6 -0.00541 -0.00006 -0.00034
Al7 0.00078 -0.00242 0.00011
Al8 -0.00034 0.00094 -0.00009
Al9 0.05200 -0.00358 0.00108
Al10 0.00062 -0.00030 0.00077
Cl1 -0.00029 0.00059 -0.00017
Cl2 0.00842 -0.00062 -0.01059
Cl3 0.00033 -0.00087 -0.00018
Cl4 -0.00026 0.00007 0.00004
Cl5 0.00090 0.00011 0.00031
Cl6 -0.00019 0.00199 0.00151
Cl7 -0.00148 0.00374 -0.00251
Cl8 0.00023 -0.00011 -0.00081
Cl9 0.00203 -0.00105 0.00002
Cl10 0.01080 0.00307 0.00861
Cl11 -0.00074 0.00014 0.00010
Cl12 0.00081 -0.00102 -0.00063
Cl13 -0.00005 0.00075 0.00062
Cl14 0.00185 -0.00273 -0.00067
Cl15 0.00083 -0.00041 -0.00044
Cl16 -0.00106 0.00007 0.00108
Cl17 -0.11817 0.01376 -0.00102
Cl18 0.00247 -0.00031 0.00051
Cl19 0.00099 -0.00007 0.00072
Cl20 0.00057 0.00024 -0.00136
Cl21 0.00025 -0.00061 -0.00041
Cl22 -0.00052 0.00103 0.00109
Cl23 -0.00047 0.00047 0.00037
Cl24 -0.00079 -0.00097 -0.00171
Cl25 0.00557 0.01157 -0.00309
Cl26 -0.00080 -0.00009 0.00023
Cl27 0.00126 -0.00021 -0.00075
Cl28 -0.00041 0.00118 0.00024
Cl29 0.00006 0.00073 0.00015
Cl30 0.00041 -0.00253 -0.00235
Cl31 -0.00125 0.00130 -0.00013
Cl32 0.00084 -0.00144 0.00147
Cl33 0.00013 -0.00070 -0.00017
Cl34 -0.00094 0.00088 -0.00015
Cl35 -0.00051 0.00211 -0.00020
Cl36 0.00192 -0.00079 -0.00073
Cl37 -0.00002 0.00034 0.00106
Cl38 0.00065 -0.00075 0.00025
Cl39 0.01456 -0.02238 0.00409
Cl40 0.01370 0.01440 0.00211
Cl41 -0.00105 0.00169 0.00028
Cl42 0.00013 -0.00034 -0.00037
Bi1 0.00183 -0.00210 0.00310
Bi2 -0.00349 -0.00224 -0.00553
Bi3 0.00134 -0.00071 0.00125
Bi4 -0.00034 0.00213 -0.00091

Cl17 moved by -0.01500 0.00003 0.00002
Al1 -0.00043 0.00004 0.00107
Al2 -0.01509 0.01482 -0.00406
Al3 0.00117 -0.00126 -0.00027
Al4 0.00023 -0.00017 0.00122
Al5 -0.00074 0.00018 0.00043
Al6 0.00501 0.00010 0.00028
Al7 -0.00054 0.00221 -0.00066
Al8 0.00039 -0.00034 0.00120
Al9 -0.05672 0.00324 -0.00142
Al10 -0.00013 -0.00044 0.00075
Cl1 -0.00041 0.00048 -0.00009
Cl2 -0.00760 -0.00237 0.01126
Cl3 0.00068 -0.00043 -0.00038
Cl4 -0.00104 0.00027 -0.00034
Cl5 -0.00135 0.00006 0.00013
Cl6 0.00261 -0.00440 -0.00294
Cl7 0.00116 -0.00354 0.00330
Cl8 0.00045 -0.00055 -0.00037
Cl9 -0.00094 -0.00084 -0.00016
Cl10 -0.01145 -0.00204 -0.00746
Cl11 -0.00053 0.00066 -0.00004
Cl12 0.00004 -0.00071 -0.00107
Cl13 -0.00021 0.00118 -0.00051
Cl14 -0.00047 0.00031 -0.00095
Cl15 0.00050 -0.00134 -0.00012
Cl16 0.00069 0.00027 0.00046
Cl17 0.12234 -0.01249 0.00200
Cl18 -0.00128 -0.00054 -0.00024
Cl19 -0.00091 0.00035 -0.00110
Cl20 0.00056 0.00002 -0.00120
Cl21 0.00069 -0.00117 -0.00030
Cl22 -0.00087 0.00115 0.00116
Cl23 -0.00061 0.00068 0.00016
Cl24 0.00065 -0.00059 -0.00005
Cl25 -0.00710 -0.00871 0.00460
Cl26 0.00105 -0.00111 0.00016
Cl27 0.00075 -0.00206 -0.00079
Cl28 -0.00124 0.00095 0.00023
Cl29 -0.00201 0.00025 0.00037
Cl30 0.00039 0.00059 -0.00003
Cl31 -0.00115 0.00111 0.00038
Cl32 0.00035 -0.00112 -0.00154
Cl33 -0.00007 -0.00047 -0.00029
Cl34 -0.00009 0.00036 0.00097
Cl35 -0.00114 -0.00002 0.00060
Cl36 0.00136 -0.00097 -0.00089
Cl37 -0.00045 0.00093 0.00130
Cl38 0.00005 0.00002 -0.00051
Cl39 -0.01390 0.02255 -0.00471
Cl40 -0.01490 -0.01287 -0.00053
Cl41 -0.00115 0.00079 0.00058
Cl42 0.00124 -0.00092 -0.00038
Bi1 -0.00255 0.00411 -0.00447
Bi2 0.00236 0.00262 0.00650
Bi3 0.00064 0.00047 -0.00079
Bi4 0.00171 0.00073 -0.00045

Cl17 moved by 0.00360 0.01456 0.00002
Al1 0.00108 0.00077 0.00210
Al2 0.00045 0.05210 -0.01072
Al3 0.00037 -0.00058 0.00015
Al4 -0.00018 0.00139 -0.00012
Al5 -0.00149 -0.00135 0.00067
Al6 -0.00361 0.00096 0.00009
Al7 -0.00010 -0.00423 0.00110
Al8 -0.00014 0.00118 0.00048
Al9 -0.00110 0.01376 -0.00174
Al10 0.00095 -0.00029 0.00143
Cl1 -0.00032 0.00074 -0.00018
Cl2 0.00314 -0.00310 -0.00314
Cl3 0.00025 -0.00120 -0.00024
Cl4 -0.00044 -0.00001 -0.00012
Cl5 0.00103 0.00102 0.00026
Cl6 0.00411 0.01297 0.01059
Cl7 0.00049 0.00841 -0.00992
Cl8 0.00020 -0.00016 -0.00082
Cl9 0.00081 -0.00125 -0.00003
Cl10 0.00781 0.00064 0.00539
Cl11 -0.00085 0.00002 0.00005
Cl12 0.00062 -0.00108 -0.00081
Cl13 -0.00001 0.00035 0.00050
Cl14 0.00023 -0.00027 -0.00110
Cl15 0.00132 -0.00024 -0.00063
Cl16 -0.00056 0.00010 -0.00040
Cl17 -0.01715 -0.12137 0.01368
Cl18 0.00147 -0.00134 0.00013
Cl19 0.00067 -0.00030 0.00067
Cl20 0.00054 0.00049 -0.00157
Cl21 0.00076 -0.00010 -0.00066
Cl22 -0.00077 0.00120 0.00139
Cl23 -0.00071 0.00024 0.00026
Cl24 -0.00054 -0.00137 -0.00225
Cl25 0.01325 0.01671 -0.00591
Cl26 0.00007 0.00098 -0.00062
Cl27 0.00116 0.00002 -0.00079
Cl28 -0.00059 0.00138 0.00033
Cl29 -0.00028 0.00067 0.00017
Cl30 -0.00124 0.00411 0.00258
Cl31 -0.00130 0.00143 0.00018
Cl32 0.00076 -0.00161 0.00125
Cl33 -0.00001 -0.00068 -0.00026
Cl34 -0.00091 0.00114 -0.00068
Cl35 -0.00047 0.00233 -0.00013
Cl36 0.00176 -0.00070 -0.00066
Cl37 -0.00032 0.00144 0.00098
Cl38 0.00067 -0.00120 -0.00004
Cl39 -0.01743 0.00818 -0.00256
Cl40 0.01236 0.00990 0.00153
Cl41 -0.00036 0.00231 0.00012
Cl42 0.00020 -0.00044 -0.00085
Bi1 -0.00076 -0.00099 0.00643
Bi2 -0.00556 -0.00072 -0.00393
Bi3 0.00029 -0.00170 -0.00097
Bi4 0.00039 -0.00067 -0.00066

Cl17 moved by -0.00360 -0.01456 -0.00002
Al1 -0.00046 -0.00074 -0.00002
Al2 -0.00070 -0.04672 0.00810
Al3 -0.00069 0.00004 -0.00006
Al4 -0.00002 -0.00065 0.00072
Al5 -0.00087 0.00075 0.00044
Al6 0.00318 -0.00092 -0.00014
Al7 0.00035 0.00396 -0.00164
Al8 0.00019 -0.00057 0.00062
Al9 0.00191 -0.01383 0.00138
Al10 -0.00044 -0.00045 0.00010
Cl1 -0.00038 0.00033 -0.00009
Cl2 -0.00208 0.00012 0.00348
Cl3 0.00076 -0.00011 -0.00033
Cl4 -0.00085 0.00035 -0.00019
Cl5 -0.00147 -0.00084 0.00018
Cl6 -0.00162 -0.01491 -0.01162
Cl7 -0.00079 -0.00805 0.01044
Cl8 0.00048 -0.00050 -0.00037
Cl9 0.00025 -0.00064 -0.00010
Cl10 -0.00827 0.00049 -0.00404
Cl11 -0.00043 0.00077 0.00001
Cl12 0.00023 -0.00065 -0.00089
Cl13 -0.00025 0.00158 -0.00038
Cl14 0.00111 -0.00208 -0.00054
Cl15 0.00001 -0.00151 0.00007
Cl16 0.00019 0.00024 0.00195
Cl17 0.01553 0.11737 -0.01145
Cl18 -0.00027 0.00049 0.00015
Cl19 -0.00058 0.00058 -0.00104
Cl20 0.00059 -0.00022 -0.00099
Cl21 0.00017 -0.00167 -0.00005
Cl22 -0.00061 0.00098 0.00085
Cl23 -0.00037 0.00091 0.00027
Cl24 0.00040 -0.00019 0.00049
Cl25 -0.01512 -0.01407 0.00751
Cl26 0.00017 -0.00217 0.00101
Cl27 0.00085 -0.00229 -0.00076
Cl28 -0.00107 0.00075 0.00014
Cl29 -0.00167 0.00032 0.00034
Cl30 0.00212 -0.00624 -0.00508
Cl31 -0.00110 0.00099 0.00006
Cl32 0.00043 -0.00095 -0.00132
Cl33 0.00008 -0.00050 -0.00020
Cl34 -0.00013 0.00011 0.00148
Cl35 -0.00117 -0.00022 0.00052
Cl36 0.00152 -0.00106 -0.00096
Cl37 -0.00014 -0.00017 0.00138
Cl38 0.00003 0.00047 -0.00022
Cl39 0.01811 -0.00852 0.00202
Cl40 -0.01350 -0.00848 0.00006
Cl41 -0.00183 0.00017 0.00074
Cl42 0.00116 -0.00081 0.00010
Bi1 0.00005 0.00293 -0.00782
Bi2 0.00434 0.00112 0.00491
Bi3 0.00170 0.00144 0.00144
Bi4 0.00098 0.00350 -0.00068

Cl17 moved by 0.00005 0.00069 0.01498
Al1 0.00002 -0.00007 -0.00007
Al2 0.00088 -0.00657 0.00965
Al3 -0.00068 -0.00010 0.00056
Al4 -0.00021 0.00029 -0.00038
Al5 -0.00077 0.00002 -0.00003
Al6 -0.00315 0.00021 0.00098
Al7 0.00003 0.00387 -0.00036
Al8 -0.00023 0.00059 -0.00030
Al9 0.00333 -0.00138 0.00950
Al10 -0.00038 -0.00008 -0.00034
Cl1 -0.00035 0.00044 0.00033
Cl2 -0.00916 -0.00161 0.00859
Cl3 0.00059 -0.00065 -0.00017
Cl4 -0.00061 0.00022 0.00027
Cl5 0.00030 0.00019 0.00005
Cl6 0.00291 0.00913 0.00415
Cl7 -0.00096 -0.01218 0.01101
Cl8 0.00035 -0.00050 -0.00022
Cl9 0.00063 -0.00089 -0.00006
Cl10 0.01036 0.00224 0.00569
Cl11 -0.00049 0.00033 0.00014
Cl12 0.00047 -0.00084 -0.00052
Cl13 -0.00018 0.00087 0.00018
Cl14 0.00092 -0.00134 -0.00109
Cl15 0.00045 -0.00123 -0.00009
Cl16 0.00011 -0.00007 0.00198
Cl17 -0.00240 0.00831 -0.04464
Cl18 0.00072 -0.00047 -0.00082
Cl19 0.00061 0.00006 0.00069
Cl20 0.00057 -0.00004 -0.00084
Cl21 0.00033 -0.00107 -0.00035
Cl22 -0.00070 0.00104 0.00102
Cl23 -0.00048 0.00060 0.00042
Cl24 0.00019 -0.00072 -0.00044
Cl25 -0.00300 -0.00100 -0.00001
Cl26 0.00010 -0.00122 -0.00064
Cl27 0.00117 -0.00109 -0.00082
Cl28 -0.00102 0.00102 0.00020
Cl29 -0.00051 0.00083 0.00005
Cl30 -0.00026 0.00206 -0.00017
Cl31 -0.00118 0.00109 0.00049
Cl32 0.00060 -0.00133 0.00003
Cl33 0.00007 -0.00065 -0.00007
Cl34 -0.00009 0.00017 0.00170
Cl35 -0.00117 0.00053 0.00058
Cl36 0.00156 -0.00094 -0.00081
Cl37 -0.00016 0.00061 0.00084
Cl38 0.00056 -0.00059 -0.00003
Cl39 0.00436 -0.00353 -0.00365
Cl40 -0.00197 -0.00041 -0.00098
Cl41 -0.00179 0.00050 0.00060
Cl42 0.00119 -0.00086 -0.00011
Bi1 -0.00064 0.00374 -0.00258
Bi2 -0.00289 0.00053 0.00102
Bi3 0.00140 0.00055 -0.00008
Bi4 0.00068 0.00138 -0.00007

Cl17 moved by -0.00005 -0.00069 -0.01498
Al1 0.00061 0.00010 0.00214
Al2 -0.00119 0.00650 -0.01084
Al3 0.00038 -0.00043 -0.00045
Al4 0.00001 0.00044 0.00097
Al5 -0.00160 -0.00062 0.00115
Al6 0.00274 -0.00018 -0.00104
Al7 0.00022 -0.00416 -0.00020
Al8 0.00028 0.00001 0.00140
Al9 -0.00186 0.00118 -0.00980
Al10 0.00089 -0.00065 0.00186
Cl1 -0.00035 0.00063 -0.00060
Cl2 0.00990 -0.00138 -0.00801
Cl3 0.00041 -0.00066 -0.00040
Cl4 -0.00068 0.00012 -0.00058
Cl5 -0.00074 -0.00002 0.00039
Cl6 -0.00043 -0.01123 -0.00545
Cl7 0.00068 0.01280 -0.01061
Cl8 0.00032 -0.00016 -0.00096
Cl9 0.00044 -0.00100 -0.00008
Cl10 -0.01104 -0.00118 -0.00443
Cl11 -0.00078 0.00046 -0.00008
Cl12 0.00038 -0.00090 -0.00118
Cl13 -0.00008 0.00106 -0.00007
Cl14 0.00042 -0.00105 -0.00055
Cl15 0.00088 -0.00053 -0.00047
Cl16 -0.00047 0.00040 -0.00040
Cl17 0.00031 -0.00696 0.04550
Cl18 0.00047 -0.00037 0.00110
Cl19 -0.00053 0.00022 -0.00107
Cl20 0.00056 0.00030 -0.00171
Cl21 0.00060 -0.00071 -0.00036
Cl22 -0.00068 0.00114 0.00123
Cl23 -0.00060 0.00055 0.00011
Cl24 -0.00032 -0.00085 -0.00133
Cl25 0.00157 0.00406 0.00145
Cl26 0.00015 0.00003 0.00104
Cl27 0.00084 -0.00118 -0.00071
Cl28 -0.00063 0.00111 0.00027
Cl29 -0.00145 0.00015 0.00046
Cl30 0.00108 -0.00408 -0.00221
Cl31 -0.00122 0.00132 -0.00024
Cl32 0.00059 -0.00123 -0.00011
Cl33 -0.00001 -0.00053 -0.00039
Cl34 -0.00095 0.00107 -0.00091
Cl35 -0.00048 0.00157 -0.00019
Cl36 0.00173 -0.00082 -0.00081
Cl37 -0.00030 0.00065 0.00152
Cl38 0.00014 -0.00013 -0.00023
Cl39 -0.00335 0.00309 0.00319
Cl40 0.00047 0.00161 0.00260
Cl41 -0.00039 0.00200 0.00026
Cl42 0.00017 -0.00039 -0.00064
Bi1 -0.00007 -0.00174 0.00121
Bi2 0.00171 -0.00013 -0.00002
Bi3 0.00058 -0.00080 0.00054
Bi4 0.00069 0.00148 -0.00127

Cl18 moved by 0.01500 -0.00003 -0.00002
Al1 -0.00053 0.00007 0.00061
Al2 -0.00619 -0.00012 -0.00081
Al3 -0.00184 -0.00509 0.00043
Al4 -0.00031 0.00017 0.00015
Al5 -0.00038 -0.00013 0.00044
Al6 0.01571 -0.00496 -0.01484
Al7 -0.00007 -0.00046 0.00054
Al8 0.00071 -0.00047 -0.00182
Al9 0.06102 -0.00435 -0.00191
Al10 0.00082 -0.00046 0.00061
Cl1 -0.00051 0.00057 -0.00002
Cl2 0.00651 -0.00151 0.01049
Cl3 0.00090 -0.00054 -0.00027
Cl4 -0.00082 0.00023 0.00002
Cl5 0.00031 0.00040 -0.00006
Cl6 0.00250 -0.00096 -0.00016
Cl7 0.00020 0.00032 -0.00019
Cl8 0.00061 -0.00053 -0.00045
Cl9 0.01181 0.00527 0.00933
Cl10 0.01429 -0.00620 -0.02036
Cl11 -0.00128 0.00057 0.00031
Cl12 0.00055 -0.00067 -0.00036
Cl13 0.00004 0.00078 -0.00026
Cl14 0.00489 0.00466 -0.00274
Cl15 0.00011 -0.00113 -0.00008
Cl16 0.00034 0.00018 0.00102
Cl17 0.00092 0.00109 0.00056
Cl18 -0.12940 0.00260 0.01218
Cl19 -0.00092 0.00047 0.00016
Cl20 0.00042 0.00012 -0.00116
Cl21 0.00079 -0.00097 -0.00044
Cl22 0.00000 0.00181 0.00166
Cl23 -0.00030 0.00067 0.00027
Cl24 0.00047 -0.00053 0.00020
Cl25 0.00683 -0.00756 0.00551
Cl26 0.00124 0.00011 -0.00040
Cl27 0.00158 -0.00158 -0.00077
Cl28 -0.00139 0.00101 0.00007
Cl29 -0.00265 0.00417 0.00186
Cl30 0.00165 -0.00043 -0.00101
Cl31 -0.00111 0.00100 0.00046
Cl32 0.00062 -0.00136 -0.00020
Cl33 -0.00044 -0.00095 0.00028
Cl34 -0.00054 0.00064 0.00037
Cl35 -0.00130 0.00032 0.00049
Cl36 0.00129 -0.00103 -0.00120
Cl37 -0.00011 0.00101 0.00102
Cl38 -0.00130 -0.00120 0.00446
Cl39 0.01503 0.01052 -0.00155
Cl40 0.00208 -0.00007 0.00058
Cl41 -0.00070 0.00126 0.00033
Cl42 0.00041 -0.00064 -0.00051
Bi1 -0.00050 0.00310 -0.00508
Bi2 -0.00247 0.00125 0.00158
Bi3 -0.00065 0.00017 -0.00034
Bi4 0.00105 -0.00066 0.00095

Cl18 moved by -0.01500 0.00003 0.00002
Al1 0.00115 -0.00003 0.00146
Al2 0.00578 0.00024 -0.00055
Al3 0.00147 0.00458 -0.00032
Al4 0.00011 0.00056 0.00043
Al5 -0.00199 -0.00046 0.00066
Al6 -0.01622 0.00501 0.01485
Al7 0.00031 0.00019 -0.00106
Al8 -0.00065 0.00106 0.00285
Al9 -0.05392 0.00389 0.00200
Al10 -0.00031 -0.00027 0.00091
Cl1 -0.00020 0.00050 -0.00024
Cl2 -0.00547 -0.00148 -0.00992
Cl3 0.00011 -0.00078 -0.00030
Cl4 -0.00048 0.00012 -0.00032
Cl5 -0.00075 -0.00024 0.00049
Cl6 -0.00002 -0.00131 -0.00116
Cl7 -0.00050 0.00000 0.00085
Cl8 0.00007 -0.00013 -0.00074
Cl9 -0.01095 -0.00726 -0.00970
Cl10 -0.01457 0.00715 0.02127
Cl11 -0.00001 0.00022 -0.00024
Cl12 0.00031 -0.00106 -0.00133
Cl13 -0.00030 0.00115 0.00038
Cl14 -0.00366 -0.00720 0.00114
Cl15 0.00123 -0.00062 -0.00048
Cl16 -0.00071 0.00016 0.00053
Cl17 -0.00283 0.00022 0.00037
Cl18 0.12444 -0.00297 -0.01211
Cl19 0.00101 -0.00018 -0.00052
Cl20 0.00071 0.00014 -0.00139
Cl21 0.00014 -0.00080 -0.00027
Cl22 -0.00137 0.00036 0.00060
Cl23 -0.00078 0.00048 0.00026
Cl24 -0.00061 -0.00103 -0.00196
Cl25 -0.00816 0.01040 -0.00398
Cl26 -0.00099 -0.00128 0.00078
Cl27 0.00044 -0.00069 -0.00077
Cl28 -0.00026 0.00112 0.00040
Cl29 0.00075 -0.00303 -0.00127
Cl30 -0.00083 -0.00153 -0.00136
Cl31 -0.00129 0.00141 -0.00021
Cl32 0.00057 -0.00120 0.00013
Cl33 0.00049 -0.00024 -0.00073
Cl34 -0.00050 0.00060 0.00043
Cl35 -0.00034 0.00178 -0.00010
Cl36 0.00199 -0.00072 -0.00042
Cl37 -0.00034 0.00027 0.00132
Cl38 0.00201 0.00041 -0.00455
Cl39 -0.01393 -0.01052 0.00099
Cl40 -0.00361 0.00132 0.00103
Cl41 -0.00148 0.00122 0.00052
Cl42 0.00095 -0.00061 -0.00024
Bi1 -0.00022 -0.00111 0.00370
Bi2 0.00129 -0.00086 -0.00061
Bi3 0.00262 -0.00042 0.00079
Bi4 0.00031 0.00351 -0.00230

Cl18 moved by 0.00360 0.01456 0.00002
Al1 0.00028 0.00025 0.00061
Al2 -0.00486 0.00089 -0.00049
Al3 -0.00363 -0.00145 0.00123
Al4 -0.00015 0.00052 0.00008
Al5 -0.00100 -0.00028 0.00052
Al6 0.00196 0.01090 0.00888
Al7 0.00002 -0.00081 0.00042
Al8 -0.00019 0.00165 0.00160
Al9 0.00822 0.00769 0.00140
Al10 0.00004 -0.00048 0.00062
Cl1 -0.00036 0.00060 -0.00009
Cl2 0.00427 -0.00346 0.00530
Cl3 0.00048 -0.00078 -0.00021
Cl4 -0.00063 0.00011 0.00000
Cl5 -0.00008 0.00248 0.00125
Cl6 0.00207 -0.00102 -0.00004
Cl7 0.00020 0.00011 -0.00033
Cl8 0.00036 -0.00034 -0.00033
Cl9 0.00578 0.00004 0.00378
Cl10 -0.00323 -0.00277 0.00102
Cl11 -0.00049 0.00031 0.00002
Cl12 0.00019 -0.00098 -0.00103
Cl13 -0.00014 0.00112 0.00017
Cl14 0.00530 0.00299 -0.00275
Cl15 0.00078 -0.00103 -0.00018
Cl16 -0.00010 0.00010 0.00086
Cl17 -0.00040 -0.00019 0.00048
Cl18 -0.02722 -0.05139 -0.01818
Cl19 -0.00009 -0.00070 0.00042
Cl20 0.00056 0.00022 -0.00121
Cl21 0.00060 -0.00056 -0.00052
Cl22 0.00003 0.00142 0.00156
Cl23 -0.00056 0.00043 0.00033
Cl24 -0.00001 -0.00103 -0.00098
Cl25 -0.00696 0.00575 -0.00209
Cl26 0.00103 0.00058 -0.00060
Cl27 0.00097 -0.00074 -0.00087
Cl28 -0.00099 0.00103 0.00015
Cl29 0.00177 0.01471 0.00871
Cl30 0.00066 -0.00079 -0.00114
Cl31 -0.00119 0.00115 0.00040
Cl32 0.00059 -0.00127 0.00001
Cl33 0.00020 -0.00020 -0.00057
Cl34 -0.00051 0.00071 0.00043
Cl35 -0.00094 0.00078 0.00036
Cl36 0.00155 -0.00088 -0.00100
Cl37 0.00011 0.00111 0.00055
Cl38 -0.00009 0.00067 -0.00877
Cl39 0.01749 0.00866 -0.00183
Cl40 -0.00076 0.00074 0.00060
Cl41 -0.00094 0.00149 0.00032
Cl42 0.00065 -0.00058 -0.00033
Bi1 -0.00066 0.00322 0.00035
Bi2 -0.00118 -0.00015 0.00076
Bi3 0.00029 -0.00055 -0.00019
Bi4 0.00091 0.00000 0.00057

Cl18 moved by -0.00360 -0.01456 -0.00002
Al1 0.00035 -0.00021 0.00146
Al2 0.00442 -0.00076 -0.00087
Al3 0.00333 0.00090 -0.00115
Al4 -0.00005 0.00021 0.00051
Al5 -0.00137 -0.00032 0.00060
Al6 -0.00243 -0.01071 -0.00907
Al7 0.00021 0.00054 -0.00095
Al8 0.00023 -0.00105 -0.00052
Al9 -0.00725 -0.00786 -0.00167
Al10 0.00046 -0.00026 0.00091
Cl1 -0.00034 0.00047 -0.00017
Cl2 -0.00328 0.00040 -0.00486
Cl3 0.00053 -0.00053 -0.00035
Cl4 -0.00067 0.00023 -0.00030
Cl5 -0.00037 -0.00222 -0.00075
Cl6 0.00042 -0.00126 -0.00127
Cl7 -0.00050 0.00021 0.00100
Cl8 0.00032 -0.00032 -0.00085
Cl9 -0.00476 -0.00191 -0.00395
Cl10 0.00258 0.00392 0.00048
Cl11 -0.00079 0.00048 0.00005
Cl12 0.00066 -0.00076 -0.00067
Cl13 -0.00011 0.00081 -0.00005
Cl14 -0.00414 -0.00548 0.00115
Cl15 0.00055 -0.00072 -0.00038
Cl16 -0.00027 0.00023 0.00068
Cl17 -0.00152 0.00149 0.00045
Cl18 0.02853 0.05070 0.01869
Cl19 0.00018 0.00099 -0.00078
Cl20 0.00057 0.00004 -0.00134
Cl21 0.00034 -0.00121 -0.00019
Cl22 -0.00142 0.00076 0.00070
Cl23 -0.00052 0.00071 0.00020
Cl24 -0.00012 -0.00054 -0.00079
Cl25 0.00560 -0.00275 0.00357
Cl26 -0.00077 -0.00175 0.00098
Cl27 0.00104 -0.00152 -0.00067
Cl28 -0.00066 0.00111 0.00032
Cl29 -0.00376 -0.01413 -0.00847
Cl30 0.00016 -0.00117 -0.00123
Cl31 -0.00121 0.00126 -0.00015
Cl32 0.00060 -0.00129 -0.00008
Cl33 -0.00014 -0.00098 0.00011
Cl34 -0.00053 0.00053 0.00037
Cl35 -0.00070 0.00131 0.00004
Cl36 0.00174 -0.00088 -0.00061
Cl37 -0.00058 0.00016 0.00180
Cl38 0.00078 -0.00142 0.00846
Cl39 -0.01620 -0.00871 0.00126
Cl40 -0.00070 0.00047 0.00101
Cl41 -0.00124 0.00100 0.00054
Cl42 0.00071 -0.00068 -0.00043
Bi1 -0.00005 -0.00121 -0.00170
Bi2 -0.00001 0.00053 0.00023
Bi3 0.00169 0.00030 0.00064
Bi4 0.00046 0.00283 -0.00191

Cl18 moved by 0.00005 0.00069 0.01498
Al1 -0.00043 0.00011 -0.00110
Al2 -0.00136 0.00001 0.00086
Al3 -0.00293 -0.00246 0.00305
Al4 -0.00051 0.00021 -0.00208
Al5 -0.00051 0.00058 -0.00059
Al6 -0.00394 0.01148 0.04837
Al7 0.00015 -0.00059 0.00036
Al8 0.00010 -0.00071 -0.00512
Al9 -0.01278 0.00271 0.01498
Al10 0.00120 0.00059 -0.00062
Cl1 -0.00058 0.00029 0.00067
Cl2 0.01360 -0.00299 0.01529
Cl3 0.00067 -0.00068 0.00016
Cl4 -0.00046 0.00028 0.00086
Cl5 -0.00060 0.00278 0.00091
Cl6 0.00125 -0.00117 -0.00101
Cl7 0.00005 -0.00006 -0.00050
Cl8 0.00038 -0.00019 0.00045
Cl9 0.00883 0.00248 0.00436
Cl10 -0.02143 0.00591 0.01267
Cl11 -0.00127 0.00001 0.00057
Cl12 0.00111 -0.00062 0.00049
Cl13 -0.00022 0.00123 0.00112
Cl14 -0.00034 -0.00202 -0.00279
Cl15 0.00039 -0.00143 -0.00001
Cl16 0.00049 0.00019 0.00152
Cl17 -0.00058 0.00051 -0.00049
Cl18 0.01218 -0.02383 -0.11209
Cl19 0.00008 0.00031 0.00151
Cl20 0.00039 -0.00012 -0.00055
Cl21 0.00046 -0.00055 -0.00048
Cl22 -0.00017 0.00148 0.00135
Cl23 -0.00045 0.00055 0.00068
Cl24 0.00050 -0.00076 0.00030
Cl25 0.00321 -0.00245 0.00046
Cl26 0.00037 -0.00013 -0.00068
Cl27 0.00116 -0.00116 -0.00082
Cl28 -0.00088 0.00099 0.00028
Cl29 0.00155 0.01105 0.00399
Cl30 0.00058 -0.00059 -0.00148
Cl31 -0.00113 0.00104 0.00085
Cl32 0.00067 -0.00138 0.00061
Cl33 -0.00060 -0.00165 0.00111
Cl34 -0.00057 0.00068 0.00074
Cl35 -0.00143 -0.00022 0.00091
Cl36 0.00154 -0.00095 -0.00066
Cl37 0.00019 0.00121 -0.00001
Cl38 0.00115 -0.00719 0.01774
Cl39 0.00220 0.00049 -0.00219
Cl40 -0.00096 0.00053 0.00049
Cl41 -0.00092 0.00132 0.00036
Cl42 0.00039 -0.00063 -0.00033
Bi1 -0.00146 0.00634 -0.00481
Bi2 0.00046 -0.00019 0.00007
Bi3 0.00082 -0.00059 -0.00062
Bi4 0.00039 -0.00008 0.00092

Cl18 moved by -0.00005 -0.00069 -0.01498
Al1 0.00106 -0.00007 0.00317
Al2 0.00103 0.00009 -0.00221
Al3 0.00262 0.00193 -0.00294
Al4 0.00032 0.00052 0.00267
Al5 -0.00186 -0.00117 0.00171
Al6 0.00333 -0.01312 -0.05359
Al7 0.00009 0.00032 -0.00092
Al8 -0.00005 0.00134 0.00624
Al9 0.01384 -0.00284 -0.01524
Al10 -0.00071 -0.00133 0.00214
Cl1 -0.00013 0.00078 -0.00094
Cl2 -0.01230 -0.00001 -0.01457
Cl3 0.00034 -0.00063 -0.00073
Cl4 -0.00084 0.00006 -0.00117
Cl5 0.00015 -0.00255 -0.00046
Cl6 0.00122 -0.00111 -0.00033
Cl7 -0.00035 0.00038 0.00118
Cl8 0.00029 -0.00047 -0.00163
Cl9 -0.00790 -0.00441 -0.00456
Cl10 0.02135 -0.00491 -0.01146
Cl11 0.00000 0.00078 -0.00050
Cl12 -0.00027 -0.00112 -0.00220
Cl13 -0.00005 0.00071 -0.00098
Cl14 0.00169 -0.00033 0.00113
Cl15 0.00095 -0.00032 -0.00055
Cl16 -0.00085 0.00015 0.00002
Cl17 -0.00134 0.00080 0.00142
Cl18 -0.01110 0.02457 0.11780
Cl19 0.00001 -0.00003 -0.00187
Cl20 0.00074 0.00039 -0.00201
Cl21 0.00047 -0.00122 -0.00022
Cl22 -0.00121 0.00070 0.00091
Cl23 -0.00064 0.00060 -0.00015
Cl24 -0.00064 -0.00081 -0.00207
Cl25 -0.00471 0.00554 0.00094
Cl26 -0.00013 -0.00107 0.00108
Cl27 0.00084 -0.00111 -0.00072
Cl28 -0.00077 0.00114 0.00019
Cl29 -0.00351 -0.01018 -0.00348
Cl30 0.00023 -0.00137 -0.00089
Cl31 -0.00127 0.00137 -0.00060
Cl32 0.00052 -0.00118 -0.00069
Cl33 0.00067 0.00049 -0.00158
Cl34 -0.00047 0.00057 0.00007
Cl35 -0.00021 0.00231 -0.00052
Cl36 0.00174 -0.00080 -0.00096
Cl37 -0.00065 0.00005 0.00236
Cl38 -0.00048 0.00672 -0.01844
Cl39 -0.00153 -0.00088 0.00168
Cl40 -0.00051 0.00067 0.00113
Cl41 -0.00127 0.00116 0.00050
Cl42 0.00098 -0.00062 -0.00042
Bi1 0.00074 -0.00431 0.00348
Bi2 -0.00163 0.00057 0.00093
Bi3 0.00116 0.00034 0.00107
Bi4 0.00098 0.00291 -0.00225

Cl19 moved by 0.01500 -0.00003 -0.00002
Al1 -0.00007 -0.00015 0.00104
Al2 -0.00077 -0.00031 -0.00070
Al3 0.00004 -0.00317 0.00053
Al4 0.00013 -0.00069 -0.00222
Al5 -0.00108 -0.00067 0.00080
Al6 0.00873 -0.00133 -0.00278
Al7 -0.00036 -0.00024 -0.00063
Al8 0.00913 -0.00226 0.00044
Al9 0.00149 -0.00093 -0.00334
Al10 0.00100 -0.00351 0.00108
Cl1 -0.00038 0.00100 -0.00069
Cl2 0.00044 -0.00148 0.00029
Cl3 0.00083 -0.00042 -0.00010
Cl4 -0.00228 0.00004 0.00081
Cl5 -0.00023 0.00024 0.00021
Cl6 0.00140 -0.00108 -0.00059
Cl7 -0.00014 0.00017 0.00036
Cl8 0.00020 -0.00038 -0.00057
Cl9 0.00925 -0.00060 -0.00993
Cl10 0.00613 0.00341 0.01387
Cl11 0.00539 0.01271 -0.00316
Cl12 0.00834 -0.00883 0.00369
Cl13 -0.00015 0.00100 0.00005
Cl14 0.00063 -0.00074 -0.00129
Cl15 0.00066 -0.00086 -0.00029
Cl16 0.00001 0.00022 0.00086
Cl17 0.00000 0.00107 0.00101
Cl18 -0.00038 -0.00033 0.00017
Cl19 -0.04468 0.00335 0.00182
Cl20 0.00054 0.00019 -0.00130
Cl21 0.00082 -0.00130 -0.00020
Cl22 0.00013 0.00211 0.00118
Cl23 0.00072 0.00110 0.00133
Cl24 0.00031 -0.00076 -0.00107
Cl25 -0.00073 0.00109 0.00139
Cl26 0.00022 -0.00057 0.00022
Cl27 0.00103 -0.00121 -0.00076
Cl28 -0.00095 0.00111 0.00010
Cl29 -0.00236 0.00130 -0.00038
Cl30 0.00084 -0.00062 -0.00106
Cl31 -0.00119 0.00120 0.00022
Cl32 0.00059 -0.00141 0.00051
Cl33 -0.00095 -0.00050 -0.00017
Cl34 0.00052 0.00124 0.00063
Cl35 -0.00076 0.00107 0.00016
Cl36 0.00148 -0.00086 -0.00094
Cl37 -0.00026 0.00066 0.00116
Cl38 -0.00328 -0.00302 -0.00166
Cl39 0.00050 0.00035 -0.00012
Cl40 -0.00051 0.00066 0.00086
Cl41 -0.00086 0.00118 0.00048
Cl42 0.00076 -0.00033 -0.00002
Bi1 -0.00049 0.00095 -0.00103
Bi2 -0.00080 0.00016 0.00021
Bi3 0.00055 0.00001 -0.00010
Bi4 0.00084 0.00100 -0.00037

Cl19 moved by -0.01500 0.00003 0.00002
Al1 0.00069 0.00018 0.00103
Al2 0.00036 0.00041 -0.00066
Al3 -0.00036 0.00264 -0.00043
Al4 -0.00033 0.00142 0.00281
Al5 -0.00128 0.00008 0.00033
Al6 -0.00906 0.00119 0.00241
Al7 0.00060 -0.00002 0.00008
Al8 -0.00901 0.00253 0.00064
Al9 -0.00034 0.00082 0.00297
Al10 -0.00048 0.00278 0.00044
Cl1 -0.00032 0.00007 0.00042
Cl2 0.00053 -0.00154 0.00015
Cl3 0.00018 -0.00089 -0.00047
Cl4 0.00098 0.00029 -0.00106
Cl5 -0.00022 -0.00006 0.00022
Cl6 0.00108 -0.00119 -0.00073
Cl7 -0.00016 0.00016 0.00032
Cl8 0.00047 -0.00028 -0.00062
Cl9 -0.00838 -0.00125 0.01004
Cl10 -0.00651 -0.00226 -0.01227
Cl11 -0.00657 -0.01169 0.00316
Cl12 -0.00765 0.00730 -0.00547
Cl13 -0.00010 0.00093 0.00007
Cl14 0.00071 -0.00163 -0.00034
Cl15 0.00068 -0.00089 -0.00027
Cl16 -0.00038 0.00012 0.00068
Cl17 -0.00190 0.00025 -0.00008
Cl18 0.00155 -0.00052 0.00010
Cl19 0.04474 -0.00285 -0.00206
Cl20 0.00058 0.00006 -0.00126
Cl21 0.00013 -0.00050 -0.00051
Cl22 -0.00153 0.00004 0.00109
Cl23 -0.00184 0.00005 -0.00085
Cl24 -0.00044 -0.00080 -0.00071
Cl25 -0.00070 0.00192 0.00009
Cl26 0.00003 -0.00062 0.00017
Cl27 0.00098 -0.00106 -0.00077
Cl28 -0.00070 0.00103 0.00037
Cl29 0.00040 -0.00028 0.00087
Cl30 -0.00002 -0.00133 -0.00131
Cl31 -0.00121 0.00121 0.00003
Cl32 0.00060 -0.00115 -0.00059
Cl33 0.00100 -0.00069 -0.00029
Cl34 -0.00155 0.00001 0.00018
Cl35 -0.00088 0.00103 0.00023
Cl36 0.00179 -0.00090 -0.00069
Cl37 -0.00021 0.00060 0.00119
Cl38 0.00402 0.00210 0.00128
Cl39 0.00035 -0.00063 -0.00041
Cl40 -0.00094 0.00055 0.00075
Cl41 -0.00132 0.00130 0.00038
Cl42 0.00060 -0.00092 -0.00073
Bi1 -0.00023 0.00105 -0.00033
Bi2 -0.00039 0.00024 0.00079
Bi3 0.00141 -0.00026 0.00055
Bi4 0.00054 0.00184 -0.00097

Cl19 moved by 0.00360 0.01456 0.00002
Al1 0.00030 0.00070 0.00087
Al2 -0.00021 -0.00008 -0.00078
Al3 -0.00423 -0.00138 0.00135
Al4 0.00102 0.00215 0.00218
Al5 -0.00119 -0.00124 0.00066
Al6 0.00016 0.02224 0.02274
Al7 -0.00040 -0.00215 -0.00113
Al8 -0.00010 0.05480 -0.00539
Al9 0.00054 0.00062 0.00011
Al10 0.00002 -0.00548 0.00159
Cl1 -0.00029 0.00157 -0.00087
Cl2 0.00052 -0.00166 0.00018
Cl3 0.00025 -0.00135 -0.00041
Cl4 -0.00196 0.00143 -0.00671
Cl5 -0.00007 0.00056 0.00013
Cl6 0.00120 -0.00111 -0.00068
Cl7 -0.00014 0.00019 0.00065
Cl8 0.00024 -0.00050 -0.00035
Cl9 0.00329 -0.00316 -0.00256
Cl10 0.00187 -0.00068 0.00360
Cl11 0.00983 0.01474 -0.00458
Cl12 -0.00615 0.00266 -0.00431
Cl13 -0.00041 0.00090 -0.00036
Cl14 0.00112 -0.00084 -0.00170
Cl15 0.00071 -0.00083 -0.00036
Cl16 -0.00018 0.00013 0.00091
Cl17 -0.00093 0.00036 0.00054
Cl18 0.00068 -0.00133 0.00034
Cl19 -0.00771 -0.12194 -0.01197
Cl20 0.00065 0.00113 -0.00134
Cl21 0.00032 0.00103 -0.00069
Cl22 0.00153 0.00237 0.00099
Cl23 0.00029 -0.00024 0.00078
Cl24 -0.00024 -0.00076 -0.00079
Cl25 -0.00074 0.00121 0.00068
Cl26 0.00017 -0.00015 0.00017
Cl27 0.00114 -0.00084 -0.00085
Cl28 -0.00086 0.00115 -0.00009
Cl29 0.00203 0.00696 -0.01116
Cl30 0.00065 -0.00090 -0.00117
Cl31 -0.00123 0.00129 0.00040
Cl32 0.00048 -0.00108 -0.00066
Cl33 0.00029 0.00094 -0.00082
Cl34 0.00048 0.00177 0.00089
Cl35 -0.00076 0.00127 0.00012
Cl36 0.00155 -0.00080 -0.00109
Cl37 0.00025 0.00152 0.00058
Cl38 -0.00299 0.02273 0.01877
Cl39 0.00061 -0.00051 -0.00035
Cl40 -0.00092 0.00057 0.00065
Cl41 -0.00140 0.00202 0.00043
Cl42 0.00122 -0.00011 0.00031
Bi1 -0.00049 0.00090 -0.00071
Bi2 -0.00056 -0.00016 0.00115
Bi3 0.00032 -0.00098 -0.00030
Bi4 0.00042 0.00032 0.00040

Cl19 moved by -0.00360 -0.01456 -0.00002
Al1 0.00034 -0.00067 0.00120
Al2 -0.00021 0.00021 -0.00058
Al3 0.00392 0.00079 -0.00126
Al4 -0.00123 -0.00145 -0.00158
Al5 -0.00118 0.00065 0.00048
Al6 -0.00069 -0.02239 -0.02260
Al7 0.00064 0.00191 0.00057
Al8 -0.00030 -0.04959 0.00503
Al9 0.00059 -0.00071 -0.00040
Al10 0.00050 0.00475 -0.00007
Cl1 -0.00042 -0.00050 0.00060
Cl2 0.00045 -0.00136 0.00025
Cl3 0.00076 0.00005 -0.00017
Cl4 0.00067 -0.00111 0.00641
Cl5 -0.00037 -0.00038 0.00031
Cl6 0.00128 -0.00117 -0.00065
Cl7 -0.00015 0.00012 0.00003
Cl8 0.00043 -0.00016 -0.00083
Cl9 -0.00213 0.00131 0.00234
Cl10 -0.00243 0.00171 -0.00237
Cl11 -0.01079 -0.01364 0.00452
Cl12 0.00695 -0.00439 0.00261
Cl13 0.00015 0.00103 0.00048
Cl14 0.00022 -0.00151 0.00006
Cl15 0.00063 -0.00092 -0.00020
Cl16 -0.00019 0.00021 0.00062
Cl17 -0.00098 0.00094 0.00038
Cl18 0.00051 0.00047 -0.00009
Cl19 0.00820 0.11719 0.01248
Cl20 0.00048 -0.00089 -0.00123
Cl21 0.00063 -0.00283 -0.00001
Cl22 -0.00299 -0.00023 0.00129
Cl23 -0.00139 0.00140 -0.00026
Cl24 0.00010 -0.00080 -0.00098
Cl25 -0.00070 0.00182 0.00078
Cl26 0.00007 -0.00105 0.00022
Cl27 0.00087 -0.00143 -0.00069
Cl28 -0.00080 0.00098 0.00055
Cl29 -0.00398 -0.00599 0.01183
Cl30 0.00017 -0.00104 -0.00120
Cl31 -0.00117 0.00112 -0.00015
Cl32 0.00071 -0.00148 0.00058
Cl33 -0.00024 -0.00213 0.00036
Cl34 -0.00151 -0.00052 -0.00008
Cl35 -0.00088 0.00082 0.00027
Cl36 0.00173 -0.00096 -0.00053
Cl37 -0.00072 -0.00025 0.00177
Cl38 0.00357 -0.02293 -0.01854
Cl39 0.00024 0.00021 -0.00018
Cl40 -0.00053 0.00064 0.00097
Cl41 -0.00078 0.00046 0.00043
Cl42 0.00014 -0.00114 -0.00106
Bi1 -0.00023 0.00109 -0.00063
Bi2 -0.00063 0.00056 -0.00014
Bi3 0.00166 0.00071 0.00074
Bi4 0.00096 0.00251 -0.00174

Cl19 moved by 0.00005 0.00069 0.01498
Al1 -0.00077 -0.00076 0.00162
Al2 -0.00093 -0.00092 -0.00086
Al3 0.00308 0.00323 -0.00016
Al4 -0.00559 0.00074 -0.00203
Al5 -0.00136 -0.00009 -0.00055
Al6 -0.00266 0.01373 0.05496
Al7 0.00028 -0.00011 0.00134
Al8 -0.00060 0.00908 0.01475
Al9 0.00050 -0.00083 -0.00568
Al10 0.00017 0.00243 0.00139
Cl1 -0.00035 0.00001 0.00038
Cl2 0.00062 -0.00169 0.00149
Cl3 0.00086 -0.00067 -0.00020
Cl4 0.00386 -0.00953 0.01720
Cl5 -0.00041 -0.00052 0.00051
Cl6 0.00156 -0.00089 -0.00002
Cl7 -0.00006 0.00053 -0.00024
Cl8 0.00051 0.00009 -0.00151
Cl9 -0.01025 -0.00156 0.00838
Cl10 0.01064 0.00345 0.01520
Cl11 -0.00438 -0.00626 0.00011
Cl12 0.00527 -0.00494 -0.00094
Cl13 0.00066 0.00056 0.00176
Cl14 0.00033 -0.00188 0.00052
Cl15 0.00054 -0.00074 -0.00023
Cl16 0.00003 0.00055 0.00151
Cl17 -0.00004 0.00129 0.00131
Cl18 0.00095 0.00006 0.00181
Cl19 0.00198 -0.01924 -0.12230
Cl20 0.00061 0.00021 -0.00129
Cl21 0.00048 -0.00116 -0.00044
Cl22 -0.00144 0.00023 0.00005
Cl23 0.00221 0.00116 0.00121
Cl24 -0.00062 -0.00021 0.00040
Cl25 -0.00054 0.00082 0.00271
Cl26 0.00016 -0.00055 -0.00001
Cl27 0.00077 -0.00158 -0.00054
Cl28 -0.00069 0.00113 0.00093
Cl29 -0.00367 -0.00801 0.01047
Cl30 -0.00028 -0.00171 -0.00194
Cl31 -0.00108 0.00165 -0.00073
Cl32 0.00130 -0.00210 0.00139
Cl33 0.00019 -0.00148 -0.00109
Cl34 -0.00118 -0.00004 -0.00037
Cl35 -0.00099 0.00083 0.00044
Cl36 0.00194 -0.00083 0.00002
Cl37 -0.00084 0.00008 0.00203
Cl38 -0.00119 0.02033 0.00421
Cl39 0.00087 0.00059 0.00002
Cl40 -0.00051 0.00100 0.00172
Cl41 -0.00119 0.00132 0.00016
Cl42 0.00061 -0.00114 -0.00145
Bi1 -0.00059 0.00086 -0.00416
Bi2 -0.00127 0.00105 -0.00270
Bi3 0.00157 -0.00029 0.00272
Bi4 0.00094 0.00269 -0.00328

Cl19 moved by -0.00005 -0.00069 -0.01498
Al1 0.00140 0.00078 0.00045
Al2 0.00051 0.00102 -0.00049
Al3 -0.00337 -0.00375 0.00026
Al4 0.00543 -0.00003 0.00257
Al5 -0.00100 -0.00050 0.00166
Al6 0.00191 -0.01244 -0.04936
Al7 -0.00004 -0.00015 -0.00187
Al8 0.00063 -0.00827 -0.01371
Al9 0.00064 0.00072 0.00530
Al10 0.00033 -0.00312 0.00013
Cl1 -0.00036 0.00105 -0.00064
Cl2 0.00036 -0.00132 -0.00104
Cl3 0.00015 -0.00063 -0.00036
Cl4 -0.00524 0.01018 -0.01796
Cl5 -0.00003 0.00070 -0.00008
Cl6 0.00093 -0.00139 -0.00130
Cl7 -0.00023 -0.00020 0.00090
Cl8 0.00016 -0.00075 0.00032
Cl9 0.01109 -0.00030 -0.00839
Cl10 -0.01085 -0.00230 -0.01360
Cl11 0.00304 0.00695 0.00001
Cl12 -0.00435 0.00316 -0.00068
Cl13 -0.00092 0.00137 -0.00165
Cl14 0.00101 -0.00048 -0.00215
Cl15 0.00080 -0.00101 -0.00032
Cl16 -0.00040 -0.00021 0.00002
Cl17 -0.00185 0.00003 -0.00038
Cl18 0.00023 -0.00091 -0.00155
Cl19 -0.00151 0.01780 0.11624
Cl20 0.00052 0.00004 -0.00126
Cl21 0.00046 -0.00062 -0.00027
Cl22 0.00006 0.00195 0.00220
Cl23 -0.00335 -0.00002 -0.00071
Cl24 0.00050 -0.00136 -0.00218
Cl25 -0.00090 0.00220 -0.00123
Cl26 0.00009 -0.00064 0.00040
Cl27 0.00124 -0.00069 -0.00099
Cl28 -0.00097 0.00100 -0.00045
Cl29 0.00168 0.00880 -0.00972
Cl30 0.00110 -0.00025 -0.00043
Cl31 -0.00132 0.00076 0.00098
Cl32 -0.00012 -0.00046 -0.00146
Cl33 -0.00013 0.00029 0.00064
Cl34 0.00013 0.00127 0.00117
Cl35 -0.00065 0.00126 -0.00005
Cl36 0.00135 -0.00093 -0.00164
Cl37 0.00037 0.00119 0.00033
Cl38 0.00187 -0.02083 -0.00453
Cl39 -0.00002 -0.00087 -0.00055
Cl40 -0.00094 0.00022 -0.00011
Cl41 -0.00099 0.00116 0.00070
Cl42 0.00076 -0.00012 0.00069
Bi1 -0.00012 0.00114 0.00279
Bi2 0.00009 -0.00066 0.00370
Bi3 0.00041 0.00005 -0.00227
Bi4 0.00044 0.00015 0.00194

Cl20 moved by 0.01500 -0.00003 -0.00002
Al1 0.00016 0.00015 0.00093
Al2 -0.00023 -0.00005 -0.00087
Al3 -0.00018 0.00024 -0.00022
Al4 -0.00055 0.00024 -0.00005
Al5 0.00617 -0.00014 0.00032
Al6 -0.00005 -0.00028 0.00013
Al7 0.00055 -0.00122 -0.00266
Al8 0.00069 -0.00287 0.00089
Al9 0.00071 -0.00016 0.00026
Al10 0.00905 -0.00058 0.00037
Cl1 -0.00419 -0.00021 -0.00030
Cl2 0.00033 -0.00089 -0.00021
Cl3 0.00065 -0.00067 -0.00023
Cl4 -0.00054 0.00047 0.00020
Cl5 0.00004 0.00048 0.00014
Cl6 0.00138 -0.00115 -0.00072
Cl7 -0.00020 0.00017 0.00082
Cl8 0.00035 -0.00031 -0.00053
Cl9 0.00055 -0.00094 -0.00005
Cl10 -0.00038 0.00058 0.00058
Cl11 -0.00152 0.00058 0.00006
Cl12 0.00136 -0.00026 -0.00063
Cl13 -0.00006 0.00100 0.00004
Cl14 0.00068 -0.00156 -0.00074
Cl15 -0.00032 -0.00006 -0.00117
Cl16 0.00013 0.00013 0.00082
Cl17 -0.00094 0.00063 0.00047
Cl18 0.00045 -0.00039 -0.00004
Cl19 0.00002 0.00023 -0.00015
Cl20 -0.04441 0.00203 -0.00365
Cl21 0.00245 -0.00024 0.00204
Cl22 0.00041 0.00051 -0.00020
Cl23 -0.00032 0.00046 0.00037
Cl24 0.00004 -0.00071 -0.00060
Cl25 -0.00075 0.00155 0.00050
Cl26 0.00007 -0.00054 0.00016
Cl27 0.00173 -0.00116 -0.00097
Cl28 -0.00149 0.00105 -0.00003
Cl29 -0.00108 0.00042 0.00030
Cl30 0.00070 -0.00099 -0.00112
Cl31 -0.00136 0.00118 0.00020
Cl32 0.00065 -0.00137 0.00002
Cl33 0.00577 0.01003 -0.00285
Cl34 0.00723 -0.00810 0.00525
Cl35 0.00815 0.00059 -0.01055
Cl36 0.01085 0.00078 0.01376
Cl37 -0.00039 0.00062 0.00282
Cl38 0.00032 0.00010 -0.00059
Cl39 0.00033 -0.00011 -0.00029
Cl40 -0.00060 0.00062 0.00085
Cl41 -0.00066 0.00148 0.00061
Cl42 -0.00105 -0.00047 -0.00022
Bi1 -0.00081 -0.00188 0.00029
Bi2 -0.00132 0.00026 0.00060
Bi3 0.00036 -0.00028 0.00013
Bi4 0.00108 0.00100 -0.00429

Cl20 moved by -0.01500 0.00003 0.00002
Al1 0.00047 -0.00012 0.00115
Al2 -0.00018 0.00016 -0.00049
Al3 -0.00012 -0.00078 0.00031
Al4 0.00036 0.00049 0.00066
Al5 -0.00857 -0.00028 0.00111
Al6 -0.00036 0.00032 -0.00019
Al7 -0.00031 0.00094 0.00213
Al8 -0.00065 0.00347 0.00022
Al9 0.00041 0.00006 -0.00063
Al10 -0.00856 0.00023 0.00118
Cl1 0.00348 0.00147 0.00016
Cl2 0.00064 -0.00212 0.00066
Cl3 0.00036 -0.00064 -0.00034
Cl4 -0.00076 -0.00013 -0.00051
Cl5 -0.00048 -0.00030 0.00030
Cl6 0.00110 -0.00113 -0.00060
Cl7 -0.00010 0.00016 -0.00014
Cl8 0.00033 -0.00036 -0.00066
Cl9 0.00050 -0.00094 -0.00008
Cl10 -0.00011 0.00051 0.00077
Cl11 0.00026 0.00022 -0.00001
Cl12 -0.00052 -0.00148 -0.00108
Cl13 -0.00019 0.00092 0.00007
Cl14 0.00066 -0.00080 -0.00089
Cl15 0.00165 -0.00172 0.00064
Cl16 -0.00050 0.00021 0.00072
Cl17 -0.00096 0.00068 0.00046
Cl18 0.00074 -0.00046 0.00032
Cl19 0.00006 0.00005 -0.00023
Cl20 0.04555 -0.00203 0.00091
Cl21 -0.00147 -0.00153 -0.00268
Cl22 -0.00183 0.00169 0.00250
Cl23 -0.00077 0.00070 0.00016
Cl24 -0.00017 -0.00085 -0.00117
Cl25 -0.00068 0.00147 0.00099
Cl26 0.00018 -0.00065 0.00023
Cl27 0.00028 -0.00111 -0.00057
Cl28 -0.00016 0.00108 0.00051
Cl29 -0.00088 0.00057 0.00022
Cl30 0.00012 -0.00097 -0.00125
Cl31 -0.00104 0.00123 0.00005
Cl32 0.00054 -0.00119 -0.00010
Cl33 -0.00582 -0.01142 0.00244
Cl34 -0.00814 0.00913 -0.00437
Cl35 -0.00963 0.00145 0.01071
Cl36 -0.00772 -0.00258 -0.01567
Cl37 -0.00007 0.00065 -0.00048
Cl38 0.00039 -0.00083 0.00033
Cl39 0.00052 -0.00017 -0.00023
Cl40 -0.00085 0.00059 0.00076
Cl41 -0.00152 0.00100 0.00025
Cl42 0.00241 -0.00078 -0.00058
Bi1 0.00009 0.00387 -0.00167
Bi2 0.00013 0.00014 0.00039
Bi3 0.00162 0.00003 0.00034
Bi4 0.00028 0.00185 0.00295

Cl20 moved by 0.00360 0.01456 0.00002
Al1 0.00035 -0.00074 0.00045
Al2 -0.00022 -0.00023 -0.00015
Al3 -0.00037 -0.00047 -0.00037
Al4 -0.00065 -0.00128 -0.00062
Al5 0.00039 0.02139 0.02304
Al6 -0.00024 -0.00095 0.00006
Al7 0.00145 0.00205 0.00185
Al8 -0.00034 -0.00460 0.00148
Al9 0.00045 -0.00082 0.00044
Al10 0.00287 0.05435 -0.00468
Cl1 -0.00199 0.02263 0.01920
Cl2 0.00060 -0.00082 -0.00026
Cl3 0.00028 0.00019 -0.00032
Cl4 -0.00016 0.00066 0.00049
Cl5 -0.00019 -0.00022 0.00023
Cl6 0.00116 -0.00112 -0.00063
Cl7 -0.00023 0.00034 -0.00032
Cl8 0.00032 -0.00026 -0.00026
Cl9 0.00062 -0.00063 -0.00012
Cl10 -0.00026 0.00068 0.00050
Cl11 -0.00025 0.00190 -0.00056
Cl12 0.00123 0.00010 -0.00043
Cl13 -0.00012 0.00134 0.00015
Cl14 0.00068 -0.00133 -0.00097
Cl15 0.00386 0.00635 -0.01272
Cl16 0.00081 0.00044 0.00116
Cl17 -0.00084 0.00098 0.00029
Cl18 0.00054 -0.00033 -0.00015
Cl19 0.00010 0.00117 -0.00013
Cl20 -0.00858 -0.11829 -0.01535
Cl21 0.00173 -0.00198 0.00109
Cl22 -0.00109 0.00121 0.00173
Cl23 -0.00088 0.00169 0.00011
Cl24 0.00051 -0.00063 -0.00068
Cl25 -0.00070 0.00187 0.00015
Cl26 -0.00012 -0.00081 -0.00013
Cl27 0.00119 -0.00139 -0.00087
Cl28 -0.00088 0.00017 0.00037
Cl29 -0.00094 0.00058 0.00021
Cl30 0.00030 -0.00092 -0.00103
Cl31 -0.00124 0.00108 0.00037
Cl32 0.00068 -0.00129 0.00034
Cl33 0.00900 0.01094 -0.00379
Cl34 -0.00783 0.00519 -0.00359
Cl35 0.00131 -0.00131 -0.00229
Cl36 0.00376 -0.00280 0.00200
Cl37 -0.00018 0.00038 0.00113
Cl38 0.00040 0.00066 -0.00080
Cl39 0.00050 0.00016 -0.00045
Cl40 -0.00085 0.00065 0.00076
Cl41 -0.00145 0.00044 0.00020
Cl42 -0.00069 0.00093 -0.00735
Bi1 -0.00516 -0.00059 0.00101
Bi2 -0.00044 0.00030 0.00047
Bi3 0.00115 0.00082 -0.00009
Bi4 0.00067 0.00215 -0.00015

Cl20 moved by -0.00360 -0.01456 -0.00002
Al1 0.00028 0.00078 0.00164
Al2 -0.00020 0.00034 -0.00121
Al3 0.00007 -0.00005 0.00044
Al4 0.00045 0.00199 0.00124
Al5 -0.00266 -0.02179 -0.02209
Al6 -0.00017 0.00099 -0.00012
Al7 -0.00119 -0.00229 -0.00240
Al8 0.00037 0.00520 -0.00037
Al9 0.00068 0.00072 -0.00081
Al10 -0.00219 -0.06018 0.00775
Cl1 0.00136 -0.02208 -0.01998
Cl2 0.00038 -0.00220 0.00071
Cl3 0.00072 -0.00149 -0.00026
Cl4 -0.00114 -0.00032 -0.00080
Cl5 -0.00025 0.00041 0.00021
Cl6 0.00133 -0.00116 -0.00069
Cl7 -0.00007 -0.00002 0.00099
Cl8 0.00036 -0.00040 -0.00093
Cl9 0.00043 -0.00126 0.00000
Cl10 -0.00023 0.00041 0.00086
Cl11 -0.00102 -0.00110 0.00062
Cl12 -0.00039 -0.00184 -0.00128
Cl13 -0.00014 0.00060 -0.00005
Cl14 0.00066 -0.00105 -0.00066
Cl15 -0.00252 -0.00807 0.01197
Cl16 -0.00118 -0.00011 0.00037
Cl17 -0.00106 0.00033 0.00064
Cl18 0.00064 -0.00053 0.00043
Cl19 -0.00002 -0.00086 -0.00023
Cl20 0.00958 0.12406 0.01180
Cl21 -0.00078 0.00019 -0.00179
Cl22 -0.00029 0.00097 0.00053
Cl23 -0.00022 -0.00053 0.00041
Cl24 -0.00064 -0.00093 -0.00110
Cl25 -0.00073 0.00115 0.00133
Cl26 0.00036 -0.00038 0.00052
Cl27 0.00082 -0.00087 -0.00067
Cl28 -0.00078 0.00196 0.00012
Cl29 -0.00102 0.00040 0.00031
Cl30 0.00052 -0.00104 -0.00134
Cl31 -0.00116 0.00133 -0.00013
Cl32 0.00051 -0.00126 -0.00042
Cl33 -0.00920 -0.01235 0.00341
Cl34 0.00686 -0.00396 0.00441
Cl35 -0.00308 0.00338 0.00279
Cl36 -0.00035 0.00109 -0.00346
Cl37 -0.00029 0.00088 0.00126
Cl38 0.00030 -0.00139 0.00055
Cl39 0.00035 -0.00044 -0.00007
Cl40 -0.00060 0.00056 0.00086
Cl41 -0.00073 0.00205 0.00066
Cl42 0.00204 -0.00217 0.00660
Bi1 0.00442 0.00264 -0.00237
Bi2 -0.00076 0.00007 0.00053
Bi3 0.00082 -0.00107 0.00054
Bi4 0.00071 0.00068 -0.00128

Cl20 moved by 0.00005 0.00069 0.01498
Al1 0.00078 -0.00006 0.00296
Al2 -0.00064 0.00081 -0.00324
Al3 -0.00040 -0.00015 -0.00294
Al4 0.00007 0.00039 0.00200
Al5 -0.00326 0.01163 0.04937
Al6 -0.00035 0.00029 -0.00112
Al7 -0.00510 0.00033 -0.00261
Al8 0.00006 0.00290 0.00124
Al9 0.00065 0.00081 -0.00223
Al10 -0.00004 0.00794 0.01466
Cl1 -0.00069 0.02079 0.00494
Cl2 0.00047 -0.00247 0.00142
Cl3 0.00034 -0.00072 -0.00061
Cl4 -0.00070 -0.00030 -0.00120
Cl5 0.00018 0.00048 0.00028
Cl6 0.00139 -0.00103 0.00020
Cl7 0.00039 -0.00058 0.00140
Cl8 0.00030 0.00005 -0.00141
Cl9 0.00052 -0.00088 0.00030
Cl10 -0.00018 0.00051 0.00123
Cl11 -0.00061 -0.00045 -0.00081
Cl12 -0.00007 -0.00142 -0.00160
Cl13 -0.00016 0.00101 -0.00032
Cl14 0.00068 -0.00174 0.00029
Cl15 -0.00172 -0.00922 0.00937
Cl16 -0.00092 -0.00012 -0.00013
Cl17 -0.00103 0.00039 0.00091
Cl18 0.00070 -0.00038 0.00085
Cl19 0.00002 0.00014 -0.00020
Cl20 -0.00206 -0.01804 -0.12052
Cl21 0.00457 0.00010 0.00218
Cl22 -0.00218 0.00189 0.00404
Cl23 -0.00052 0.00048 0.00001
Cl24 -0.00056 -0.00104 -0.00166
Cl25 -0.00070 0.00125 0.00158
Cl26 0.00069 -0.00088 0.00169
Cl27 0.00113 -0.00060 -0.00043
Cl28 -0.00044 0.00131 0.00174
Cl29 -0.00104 0.00052 0.00042
Cl30 0.00032 -0.00087 -0.00057
Cl31 -0.00126 0.00149 -0.00105
Cl32 0.00053 -0.00092 -0.00045
Cl33 -0.00324 -0.00612 -0.00032
Cl34 0.00431 -0.00370 0.00030
Cl35 -0.01169 0.00110 0.00931
Cl36 0.01573 0.00090 0.01497
Cl37 -0.00039 0.00050 0.00406
Cl38 0.00037 -0.00084 0.00032
Cl39 0.00036 -0.00073 0.00031
Cl40 -0.00041 0.00066 0.00151
Cl41 -0.00062 0.00145 0.00055
Cl42 0.00444 -0.01044 0.01713
Bi1 0.00304 0.00468 -0.00202
Bi2 -0.00105 -0.00099 -0.00011
Bi3 -0.00007 -0.00135 0.00150
Bi4 0.00005 0.00126 -0.00750

Cl20 moved by -0.00005 -0.00069 -0.01498
Al1 -0.00016 0.00008 -0.00088
Al2 0.00021 -0.00070 0.00189
Al3 0.00009 -0.00039 0.00303
Al4 -0.00027 0.00033 -0.00142
Al5 0.00114 -0.01334 -0.05385
Al6 -0.00005 -0.00025 0.00108
Al7 0.00531 -0.00058 0.00212
Al8 -0.00001 -0.00235 -0.00012
Al9 0.00048 -0.00091 0.00186
Al10 0.00055 -0.00884 -0.01309
Cl1 -0.00002 -0.01997 -0.00516
Cl2 0.00050 -0.00054 -0.00098
Cl3 0.00067 -0.00059 0.00004
Cl4 -0.00060 0.00065 0.00090
Cl5 -0.00062 -0.00031 0.00016
Cl6 0.00109 -0.00124 -0.00152
Cl7 -0.00068 0.00090 -0.00074
Cl8 0.00038 -0.00071 0.00022
Cl9 0.00054 -0.00100 -0.00043
Cl10 -0.00031 0.00057 0.00012
Cl11 -0.00066 0.00125 0.00087
Cl12 0.00093 -0.00031 -0.00010
Cl13 -0.00010 0.00092 0.00044
Cl14 0.00065 -0.00062 -0.00192
Cl15 0.00308 0.00767 -0.01015
Cl16 0.00055 0.00047 0.00167
Cl17 -0.00087 0.00092 0.00003
Cl18 0.00048 -0.00047 -0.00058
Cl19 0.00006 0.00014 -0.00018
Cl20 0.00299 0.01982 0.12357
Cl21 -0.00353 -0.00186 -0.00281
Cl22 0.00073 0.00032 -0.00173
Cl23 -0.00057 0.00068 0.00051
Cl24 0.00043 -0.00052 -0.00010
Cl25 -0.00073 0.00177 -0.00011
Cl26 -0.00043 -0.00031 -0.00130
Cl27 0.00088 -0.00167 -0.00111
Cl28 -0.00121 0.00081 -0.00126
Cl29 -0.00092 0.00047 0.00010
Cl30 0.00049 -0.00108 -0.00180
Cl31 -0.00114 0.00092 0.00129
Cl32 0.00066 -0.00164 0.00037
Cl33 0.00336 0.00504 -0.00018
Cl34 -0.00542 0.00500 0.00042
Cl35 0.01026 0.00096 -0.00904
Cl36 -0.01277 -0.00270 -0.01685
Cl37 -0.00008 0.00077 -0.00171
Cl38 0.00033 0.00012 -0.00060
Cl39 0.00050 0.00044 -0.00083
Cl40 -0.00105 0.00055 0.00011
Cl41 -0.00157 0.00103 0.00031
Cl42 -0.00303 0.00888 -0.01746
Bi1 -0.00377 -0.00270 0.00065
Bi2 -0.00014 0.00140 0.00110
Bi3 0.00204 0.00112 -0.00104
Bi4 0.00131 0.00159 0.00618

Cl21 moved by 0.01500 -0.00003 -0.00002
Al1 0.00091 -0.00252 0.00297
Al2 0.00027 -0.00276 0.00009
Al3 -0.00356 -0.00293 -0.00780
Al4 -0.00030 -0.00046 0.00063
Al5 -0.00122 -0.00009 -0.00138
Al6 -0.00170 0.00015 -0.00005
Al7 0.01345 -0.01979 0.00361
Al8 -0.00108 0.00018 0.00036
Al9 0.00064 -0.00055 0.00035
Al10 -0.00206 -0.00229 -0.00384
Cl1 -0.00023 0.00066 0.00035
Cl2 0.00047 -0.00146 0.00012
Cl3 0.00040 -0.00015 -0.00055
Cl4 -0.00029 0.00028 -0.00008
Cl5 -0.00039 -0.00016 0.00032
Cl6 0.00086 -0.00084 -0.00139
Cl7 -0.00087 0.00076 0.00031
Cl8 -0.00171 0.00268 -0.00206
Cl9 0.00178 -0.00015 0.00036
Cl10 0.00001 0.00057 0.00039
Cl11 0.00003 0.00118 0.00036
Cl12 0.00073 -0.00084 -0.00093
Cl13 -0.00012 0.00111 -0.00010
Cl14 0.00124 -0.00130 -0.00053
Cl15 0.00047 -0.00112 -0.00002
Cl16 -0.00059 0.00051 0.00008
Cl17 -0.00117 0.00102 0.00031
Cl18 0.00092 -0.00037 0.00013
Cl19 0.00039 -0.00010 -0.00017
Cl20 0.00250 0.00091 0.00267
Cl21 -0.10536 0.01060 0.00245
Cl22 0.01880 0.00398 0.00810
Cl23 -0.00028 0.00131 -0.00005
Cl24 -0.00080 -0.00059 -0.00119
Cl25 -0.00073 0.00159 0.00066
Cl26 -0.00126 0.00305 -0.00296
Cl27 0.00087 -0.00131 -0.00074
Cl28 -0.00060 0.00100 0.00034
Cl29 0.00566 -0.00072 -0.00141
Cl30 0.00016 0.00023 0.00231
Cl31 -0.00249 0.00238 -0.00550
Cl32 0.00060 -0.00122 -0.00008
Cl33 0.00126 -0.00039 0.00026
Cl34 -0.00164 0.00351 0.00272
Cl35 -0.00116 0.00084 0.00041
Cl36 0.00241 -0.00091 -0.00003
Cl37 0.00005 0.00009 0.00269
Cl38 0.00065 -0.00018 -0.00030
Cl39 0.00051 0.00035 -0.00044
Cl40 -0.00140 0.00090 0.00066
Cl41 0.00505 -0.00942 0.00234
Cl42 0.01511 0.01320 0.00070
Bi1 0.00060 0.00119 -0.00035
Bi2 0.00012 0.00021 0.00079
Bi3 0.05369 -0.00365 -0.00384
Bi4 0.00038 0.00181 -0.00208

Cl21 moved by -0.01500 0.00003 0.00002
Al1 -0.00028 0.00252 -0.00087
Al2 -0.00068 0.00278 -0.00142
Al3 0.00327 0.00236 0.00777
Al4 0.00011 0.00118 -0.00003
Al5 -0.00116 -0.00049 0.00251
Al6 0.00127 -0.00014 0.00000
Al7 -0.01342 0.01936 -0.00413
Al8 0.00113 0.00041 0.00075
Al9 0.00047 0.00044 -0.00072
Al10 0.00247 0.00157 0.00537
Cl1 -0.00047 0.00040 -0.00061
Cl2 0.00050 -0.00156 0.00032
Cl3 0.00060 -0.00115 -0.00002
Cl4 -0.00101 0.00007 -0.00023
Cl5 -0.00006 0.00033 0.00012
Cl6 0.00162 -0.00142 0.00005
Cl7 0.00058 -0.00040 0.00036
Cl8 0.00235 -0.00331 0.00087
Cl9 -0.00072 -0.00171 -0.00049
Cl10 -0.00048 0.00052 0.00097
Cl11 -0.00128 -0.00038 -0.00030
Cl12 0.00012 -0.00089 -0.00078
Cl13 -0.00014 0.00082 0.00021
Cl14 0.00010 -0.00107 -0.00109
Cl15 0.00086 -0.00063 -0.00054
Cl16 0.00022 -0.00017 0.00146
Cl17 -0.00073 0.00030 0.00062
Cl18 0.00027 -0.00048 0.00015
Cl19 -0.00031 0.00040 -0.00021
Cl20 -0.00142 -0.00069 -0.00533
Cl21 0.10281 -0.01249 -0.00286
Cl22 -0.01975 -0.00176 -0.00570
Cl23 -0.00081 -0.00016 0.00057
Cl24 0.00066 -0.00097 -0.00058
Cl25 -0.00071 0.00143 0.00082
Cl26 0.00153 -0.00409 0.00320
Cl27 0.00113 -0.00097 -0.00080
Cl28 -0.00105 0.00113 0.00014
Cl29 -0.00772 0.00180 0.00206
Cl30 0.00064 -0.00218 -0.00464
Cl31 0.00007 0.00004 0.00565
Cl32 0.00059 -0.00134 0.00000
Cl33 -0.00120 -0.00079 -0.00073
Cl34 0.00068 -0.00213 -0.00181
Cl35 -0.00048 0.00125 -0.00002
Cl36 0.00087 -0.00085 -0.00159
Cl37 -0.00051 0.00116 -0.00031
Cl38 0.00006 -0.00055 0.00003
Cl39 0.00036 -0.00062 -0.00009
Cl40 -0.00007 0.00031 0.00095
Cl41 -0.00716 0.01166 -0.00143
Cl42 -0.01395 -0.01479 -0.00143
Bi1 -0.00131 0.00082 -0.00101
Bi2 -0.00129 0.00018 0.00022
Bi3 -0.04814 0.00385 0.00389
Bi4 0.00100 0.00105 0.00072

Cl21 moved by 0.00360 0.01456 0.00002
Al1 -0.00024 -0.00250 0.00328
Al2 -0.00028 -0.00473 0.00096
Al3 -0.00139 -0.00134 -0.00490
Al4 -0.00009 -0.00089 0.00031
Al5 -0.00125 0.00070 -0.00013
Al6 0.00008 -0.00205 -0.00027
Al7 0.00084 0.03826 -0.00619
Al8 -0.00080 -0.00175 0.00062
Al9 0.00011 -0.00153 -0.00119
Al10 -0.00449 -0.00041 -0.00392
Cl1 0.00008 0.00001 0.00068
Cl2 0.00051 -0.00132 0.00006
Cl3 0.00052 0.00030 -0.00056
Cl4 -0.00052 0.00045 -0.00008
Cl5 -0.00058 -0.00032 0.00032
Cl6 0.00076 -0.00055 -0.00197
Cl7 -0.00057 0.00175 -0.00051
Cl8 0.00077 -0.00053 -0.00114
Cl9 0.00107 0.00008 0.00007
Cl10 -0.00061 0.00219 0.00214
Cl11 0.00051 0.00159 0.00017
Cl12 0.00030 -0.00057 -0.00071
Cl13 -0.00018 0.00123 -0.00011
Cl14 0.00086 -0.00148 0.00004
Cl15 0.00047 -0.00117 -0.00014
Cl16 -0.00030 0.00047 0.00012
Cl17 -0.00073 0.00146 0.00022
Cl18 0.00059 -0.00008 0.00045
Cl19 -0.00027 0.00212 -0.00054
Cl20 0.00166 -0.00090 0.00069
Cl21 -0.01344 -0.08645 0.01187
Cl22 0.01196 0.00327 0.00542
Cl23 -0.00017 0.00141 -0.00011
Cl24 -0.00032 -0.00069 -0.00163
Cl25 -0.00066 0.00162 0.00075
Cl26 0.00029 0.00815 -0.01069
Cl27 0.00080 -0.00149 -0.00078
Cl28 -0.00067 0.00092 0.00025
Cl29 -0.00114 0.00101 0.00165
Cl30 0.00112 -0.00038 0.00002
Cl31 -0.00170 0.00210 -0.00391
Cl32 0.00058 -0.00110 -0.00013
Cl33 0.00083 -0.00033 0.00033
Cl34 0.00253 0.01320 0.00961
Cl35 -0.00113 0.00059 0.00033
Cl36 0.00209 -0.00102 -0.00051
Cl37 -0.00006 -0.00033 0.00221
Cl38 0.00039 0.00092 -0.00027
Cl39 0.00103 0.00115 -0.00041
Cl40 -0.00144 0.00090 0.00028
Cl41 -0.01774 0.00483 -0.00008
Cl42 0.01664 0.01134 0.00043
Bi1 0.00040 0.00155 0.00015
Bi2 0.00064 0.00034 0.00133
Bi3 0.00179 0.00760 -0.00230
Bi4 0.00056 0.00244 -0.00162

Cl21 moved by -0.00360 -0.01456 -0.00002
Al1 0.00086 0.00256 -0.00119
Al2 -0.00014 0.00484 -0.00232
Al3 0.00107 0.00082 0.00503
Al4 -0.00011 0.00162 0.00029
Al5 -0.00112 -0.00130 0.00123
Al6 -0.00047 0.00212 0.00023
Al7 -0.00046 -0.04365 0.00683
Al8 0.00086 0.00236 0.00048
Al9 0.00102 0.00144 0.00081
Al10 0.00501 -0.00036 0.00546
Cl1 -0.00079 0.00107 -0.00095
Cl2 0.00047 -0.00170 0.00038
Cl3 0.00049 -0.00162 -0.00002
Cl4 -0.00078 -0.00011 -0.00023
Cl5 0.00014 0.00051 0.00012
Cl6 0.00173 -0.00172 0.00065
Cl7 0.00027 -0.00142 0.00119
Cl8 -0.00001 -0.00015 -0.00006
Cl9 -0.00001 -0.00197 -0.00020
Cl10 0.00011 -0.00104 -0.00075
Cl11 -0.00179 -0.00080 -0.00011
Cl12 0.00055 -0.00116 -0.00099
Cl13 -0.00008 0.00070 0.00022
Cl14 0.00048 -0.00089 -0.00167
Cl15 0.00086 -0.00058 -0.00042
Cl16 -0.00007 -0.00013 0.00142
Cl17 -0.00117 -0.00015 0.00071
Cl18 0.00059 -0.00078 -0.00017
Cl19 0.00033 -0.00182 0.00016
Cl20 -0.00054 0.00119 -0.00325
Cl21 0.01441 0.09029 -0.01371
Cl22 -0.01339 -0.00109 -0.00319
Cl23 -0.00091 -0.00027 0.00063
Cl24 0.00019 -0.00087 -0.00015
Cl25 -0.00078 0.00139 0.00072
Cl26 -0.00004 -0.00936 0.01123
Cl27 0.00121 -0.00078 -0.00076
Cl28 -0.00099 0.00121 0.00022
Cl29 -0.00080 -0.00005 -0.00116
Cl30 -0.00027 -0.00159 -0.00242
Cl31 -0.00070 0.00031 0.00416
Cl32 0.00061 -0.00146 0.00005
Cl33 -0.00078 -0.00084 -0.00079
Cl34 -0.00359 -0.01225 -0.00905
Cl35 -0.00051 0.00150 0.00006
Cl36 0.00119 -0.00074 -0.00110
Cl37 -0.00041 0.00160 0.00014
Cl38 0.00030 -0.00165 0.00001
Cl39 -0.00017 -0.00143 -0.00011
Cl40 -0.00001 0.00032 0.00133
Cl41 0.01565 -0.00240 0.00098
Cl42 -0.01569 -0.01286 -0.00115
Bi1 -0.00111 0.00046 -0.00151
Bi2 -0.00184 0.00005 -0.00034
Bi3 0.00027 -0.00777 0.00273
Bi4 0.00082 0.00039 0.00028

Cl21 moved by 0.00005 0.00069 0.01498
Al1 0.00037 0.00034 0.00051
Al2 -0.00048 0.00461 -0.00085
Al3 0.00020 0.00032 0.00153
Al4 0.00010 0.00060 0.00002
Al5 -0.00117 -0.00021 -0.00041
Al6 -0.00025 0.00021 0.00049
Al7 0.00044 -0.00476 0.01083
Al8 -0.00017 0.00052 0.00076
Al9 0.00069 0.00047 -0.00023
Al10 -0.00176 -0.00021 0.00176
Cl1 -0.00025 0.00052 0.00016
Cl2 0.00050 -0.00169 0.00053
Cl3 0.00038 -0.00063 -0.00019
Cl4 -0.00060 0.00016 -0.00008
Cl5 0.00000 0.00020 0.00022
Cl6 0.00172 -0.00162 0.00075
Cl7 -0.00003 -0.00047 -0.00053
Cl8 0.00028 -0.00017 -0.00039
Cl9 0.00043 -0.00094 -0.00023
Cl10 -0.00036 0.00086 0.00059
Cl11 -0.00027 0.00039 -0.00009
Cl12 0.00038 -0.00098 -0.00093
Cl13 -0.00010 0.00083 0.00035
Cl14 0.00057 -0.00118 -0.00071
Cl15 0.00065 -0.00091 -0.00019
Cl16 -0.00015 0.00027 0.00095
Cl17 -0.00099 0.00039 0.00048
Cl18 0.00050 -0.00056 0.00003
Cl19 0.00018 -0.00014 -0.00027
Cl20 0.00292 0.00095 0.00119
Cl21 0.00362 0.00744 -0.02880
Cl22 -0.00372 0.00064 0.00035
Cl23 -0.00067 0.00038 0.00036
Cl24 0.00003 -0.00071 -0.00050
Cl25 -0.00070 0.00146 0.00086
Cl26 -0.00043 -0.01346 0.01142
Cl27 0.00115 -0.00105 -0.00071
Cl28 -0.00079 0.00110 0.00052
Cl29 -0.00457 0.00177 0.00207
Cl30 0.00127 -0.00189 -0.00388
Cl31 -0.00208 0.00080 -0.00095
Cl32 0.00062 -0.00131 0.00035
Cl33 -0.00002 -0.00062 -0.00040
Cl34 0.00147 0.00900 0.00389
Cl35 -0.00085 0.00087 0.00025
Cl36 0.00175 -0.00086 -0.00041
Cl37 -0.00027 0.00075 0.00106
Cl38 0.00038 -0.00048 -0.00035
Cl39 -0.00008 -0.00096 -0.00010
Cl40 -0.00006 0.00035 0.00118
Cl41 0.00195 -0.00022 -0.00227
Cl42 -0.00065 -0.00203 -0.00270
Bi1 -0.00044 0.00122 -0.00176
Bi2 -0.00159 0.00022 -0.00066
Bi3 0.00041 -0.00081 0.00609
Bi4 0.00060 0.00124 -0.00098

Cl21 moved by -0.00005 -0.00069 -0.01498
Al1 0.00025 -0.00031 0.00157
Al2 0.00006 -0.00448 -0.00049
Al3 -0.00051 -0.00083 -0.00139
Al4 -0.00029 0.00013 0.00057
Al5 -0.00120 -0.00038 0.00153
Al6 -0.00014 -0.00017 -0.00054
Al7 -0.00025 0.00463 -0.01151
Al8 0.00022 0.00007 0.00034
Al9 0.00044 -0.00057 -0.00014
Al10 0.00226 -0.00054 -0.00025
Cl1 -0.00046 0.00055 -0.00043
Cl2 0.00047 -0.00133 -0.00009
Cl3 0.00063 -0.00068 -0.00038
Cl4 -0.00070 0.00018 -0.00023
Cl5 -0.00044 -0.00002 0.00022
Cl6 0.00077 -0.00066 -0.00206
Cl7 -0.00027 0.00080 0.00119
Cl8 0.00042 -0.00051 -0.00079
Cl9 0.00062 -0.00094 0.00010
Cl10 -0.00013 0.00024 0.00077
Cl11 -0.00101 0.00041 0.00015
Cl12 0.00047 -0.00075 -0.00077
Cl13 -0.00015 0.00110 -0.00024
Cl14 0.00077 -0.00119 -0.00092
Cl15 0.00069 -0.00084 -0.00037
Cl16 -0.00022 0.00006 0.00059
Cl17 -0.00091 0.00092 0.00046
Cl18 0.00068 -0.00030 0.00025
Cl19 -0.00009 0.00044 -0.00010
Cl20 -0.00188 -0.00072 -0.00382
Cl21 -0.00199 -0.00913 0.02800
Cl22 0.00225 0.00152 0.00186
Cl23 -0.00041 0.00077 0.00016
Cl24 -0.00017 -0.00085 -0.00128
Cl25 -0.00074 0.00156 0.00061
Cl26 0.00066 0.01197 -0.01076
Cl27 0.00086 -0.00122 -0.00083
Cl28 -0.00086 0.00103 -0.00005
Cl29 0.00251 -0.00075 -0.00152
Cl30 -0.00041 -0.00007 0.00151
Cl31 -0.00027 0.00162 0.00121
Cl32 0.00057 -0.00125 -0.00043
Cl33 0.00008 -0.00055 -0.00006
Cl34 -0.00251 -0.00788 -0.00310
Cl35 -0.00079 0.00122 0.00015
Cl36 0.00153 -0.00090 -0.00121
Cl37 -0.00020 0.00052 0.00129
Cl38 0.00032 -0.00024 0.00009
Cl39 0.00093 0.00067 -0.00042
Cl40 -0.00138 0.00086 0.00044
Cl41 -0.00422 0.00275 0.00311
Cl42 0.00209 0.00083 0.00194
Bi1 -0.00028 0.00078 0.00040
Bi2 0.00039 0.00017 0.00165
Bi3 0.00116 0.00064 -0.00562
Bi4 0.00077 0.00160 -0.00035

Cl22 moved by 0.01500 -0.00003 -0.00002
Al1 0.00150 0.00076 -0.00185
Al2 -0.00026 -0.00077 -0.00004
Al3 0.01306 -0.00588 -0.01800
Al4 0.00064 0.00004 0.00026
Al5 -0.00165 -0.00029 0.00059
Al6 -0.00259 -0.00478 0.00061
Al7 -0.00261 -0.00858 0.00148
Al8 0.00023 -0.00066 0.00120
Al9 -0.00059 -0.00015 -0.00042
Al10 -0.00145 -0.00001 0.00054
Cl1 -0.00020 0.00034 0.00000
Cl2 0.00063 -0.00161 0.00047
Cl3 -0.00005 -0.00084 0.00017
Cl4 -0.00081 0.00019 -0.00037
Cl5 -0.00064 -0.00029 0.00053
Cl6 0.00103 -0.00111 -0.00095
Cl7 0.00029 0.00051 0.00006
Cl8 -0.00012 -0.00506 0.00283
Cl9 -0.00066 0.00277 0.00148
Cl10 0.00101 0.00103 0.00058
Cl11 0.00003 0.00074 -0.00006
Cl12 -0.00003 -0.00085 -0.00095
Cl13 -0.00026 0.00106 0.00011
Cl14 -0.00011 -0.00119 -0.00047
Cl15 0.00090 -0.00077 -0.00028
Cl16 -0.00014 0.00009 0.00126
Cl17 -0.00078 0.00053 0.00046
Cl18 0.00127 0.00015 0.00063
Cl19 0.00088 0.00229 -0.00104
Cl20 0.00169 -0.00057 -0.00274
Cl21 0.01953 0.00732 -0.00374
Cl22 -0.10300 0.00521 0.00999
Cl23 -0.00147 0.00071 0.00052
Cl24 0.00038 -0.00064 0.00000
Cl25 -0.00028 0.00142 0.00131
Cl26 0.00034 0.00045 -0.00091
Cl27 0.00050 -0.00109 -0.00080
Cl28 -0.00069 0.00110 0.00053
Cl29 0.01404 0.00841 0.01233
Cl30 0.00525 -0.00390 -0.01046
Cl31 -0.00332 0.00086 0.00336
Cl32 0.00050 -0.00125 0.00006
Cl33 0.00025 -0.00089 -0.00009
Cl34 0.00064 0.00137 0.00097
Cl35 -0.00043 0.00101 0.00019
Cl36 0.00197 -0.00082 0.00037
Cl37 -0.00233 -0.00084 0.00618
Cl38 0.00051 0.00013 -0.00027
Cl39 0.00085 0.00004 -0.00034
Cl40 -0.00105 0.00074 0.00072
Cl41 -0.00193 0.00474 -0.00053
Cl42 0.00531 -0.00079 -0.00005
Bi1 -0.00094 0.00085 -0.00197
Bi2 0.00022 0.00022 0.00032
Bi3 0.05372 -0.00259 0.00004
Bi4 0.00121 0.00118 -0.00385

Cl22 moved by -0.01500 0.00003 0.00002
Al1 -0.00089 -0.00072 0.00395
Al2 -0.00016 0.00090 -0.00133
Al3 -0.01317 0.00539 0.01825
Al4 -0.00084 0.00069 0.00034
Al5 -0.00071 -0.00031 0.00056
Al6 0.00228 0.00481 -0.00067
Al7 0.00283 0.00844 -0.00206
Al8 -0.00016 0.00126 -0.00011
Al9 0.00172 0.00005 0.00004
Al10 0.00197 -0.00072 0.00101
Cl1 -0.00051 0.00073 -0.00028
Cl2 0.00035 -0.00140 -0.00003
Cl3 0.00107 -0.00046 -0.00075
Cl4 -0.00049 0.00015 0.00005
Cl5 0.00021 0.00048 -0.00009
Cl6 0.00146 -0.00117 -0.00037
Cl7 -0.00058 -0.00020 0.00062
Cl8 0.00079 0.00449 -0.00406
Cl9 0.00163 -0.00482 -0.00169
Cl10 -0.00150 0.00006 0.00078
Cl11 -0.00131 0.00006 0.00012
Cl12 0.00087 -0.00088 -0.00076
Cl13 0.00000 0.00087 0.00000
Cl14 0.00145 -0.00118 -0.00119
Cl15 0.00043 -0.00098 -0.00029
Cl16 -0.00023 0.00024 0.00027
Cl17 -0.00112 0.00078 0.00047
Cl18 -0.00010 -0.00100 -0.00035
Cl19 -0.00078 -0.00196 0.00066
Cl20 -0.00054 0.00081 0.00012
Cl21 -0.01902 -0.00925 0.00312
Cl22 0.10556 -0.00302 -0.00768
Cl23 0.00039 0.00043 0.00001
Cl24 -0.00051 -0.00093 -0.00178
Cl25 -0.00116 0.00160 0.00017
Cl26 -0.00009 -0.00165 0.00132
Cl27 0.00152 -0.00117 -0.00074
Cl28 -0.00097 0.00103 -0.00007
Cl29 -0.01577 -0.00727 -0.01150
Cl30 -0.00449 0.00201 0.00830
Cl31 0.00095 0.00155 -0.00314
Cl32 0.00069 -0.00131 -0.00014
Cl33 -0.00019 -0.00029 -0.00037
Cl34 -0.00169 -0.00014 -0.00018
Cl35 -0.00121 0.00109 0.00019
Cl36 0.00130 -0.00093 -0.00203
Cl37 0.00185 0.00219 -0.00407
Cl38 0.00017 -0.00086 0.00002
Cl39 0.00000 -0.00032 -0.00018
Cl40 -0.00039 0.00046 0.00089
Cl41 -0.00022 -0.00230 0.00140
Cl42 -0.00390 -0.00056 -0.00071
Bi1 0.00022 0.00115 0.00061
Bi2 -0.00143 0.00017 0.00068
Bi3 -0.05570 0.00223 -0.00003
Bi4 0.00016 0.00166 0.00261

Cl22 moved by 0.00360 0.01456 0.00002
Al1 0.00038 0.00082 0.00021
Al2 -0.00001 -0.00064 -0.00043
Al3 0.00249 0.01045 0.00572
Al4 0.00018 0.00051 0.00034
Al5 -0.00094 -0.00019 0.00009
Al6 -0.00473 -0.00206 0.00101
Al7 -0.00051 -0.00335 0.00085
Al8 -0.00016 -0.00109 0.00173
Al9 -0.00019 -0.00038 -0.00053
Al10 0.00005 -0.00077 0.00062
Cl1 -0.00037 0.00060 0.00000
Cl2 0.00060 -0.00162 0.00062
Cl3 0.00036 -0.00081 -0.00003
Cl4 -0.00064 0.00030 -0.00023
Cl5 -0.00019 -0.00001 0.00019
Cl6 0.00120 -0.00103 -0.00060
Cl7 -0.00006 0.00070 -0.00003
Cl8 -0.00236 -0.00272 0.00022
Cl9 0.00388 0.01458 0.00858
Cl10 0.00032 0.00078 0.00060
Cl11 -0.00043 0.00086 -0.00015
Cl12 0.00031 -0.00098 -0.00108
Cl13 -0.00016 0.00100 0.00020
Cl14 0.00033 -0.00190 0.00030
Cl15 0.00060 -0.00102 -0.00017
Cl16 -0.00011 0.00014 0.00106
Cl17 -0.00097 0.00075 0.00041
Cl18 0.00146 -0.00014 0.00062
Cl19 0.00127 0.00173 -0.00128
Cl20 0.00025 0.00023 -0.00087
Cl21 0.00793 0.00261 -0.00169
Cl22 -0.02199 -0.03266 -0.01589
Cl23 -0.00082 0.00084 -0.00042
Cl24 0.00015 -0.00082 -0.00054
Cl25 -0.00053 0.00146 0.00138
Cl26 0.00019 -0.00013 -0.00040
Cl27 0.00117 -0.00104 -0.00069
Cl28 -0.00079 0.00106 0.00037
Cl29 0.00769 0.00258 0.00660
Cl30 -0.00427 -0.00319 -0.00077
Cl31 -0.00132 0.00096 0.00104
Cl32 0.00058 -0.00120 0.00015
Cl33 -0.00009 0.00118 0.00031
Cl34 -0.00017 0.00096 0.00068
Cl35 -0.00085 0.00086 0.00034
Cl36 0.00139 -0.00087 -0.00121
Cl37 -0.00122 0.00162 -0.00751
Cl38 0.00081 0.00029 -0.00084
Cl39 0.00063 0.00013 -0.00028
Cl40 -0.00091 0.00087 0.00117
Cl41 -0.00081 0.00055 0.00066
Cl42 0.00022 0.00097 -0.00061
Bi1 -0.00054 0.00131 -0.00186
Bi2 -0.00067 -0.00005 -0.00018
Bi3 0.01192 0.00431 0.00230
Bi4 0.00045 0.00261 -0.00011

Cl22 moved by -0.00360 -0.01456 -0.00002
Al1 0.00024 -0.00080 0.00187
Al2 -0.00040 0.00074 -0.00093
Al3 -0.00277 -0.01100 -0.00525
Al4 -0.00037 0.00022 0.00026
Al5 -0.00143 -0.00041 0.00104
Al6 0.00430 0.00213 -0.00105
Al7 0.00076 0.00304 -0.00139
Al8 0.00022 0.00170 -0.00063
Al9 0.00131 0.00028 0.00017
Al10 0.00044 0.00004 0.00089
Cl1 -0.00034 0.00047 -0.00027
Cl2 0.00037 -0.00140 -0.00018
Cl3 0.00065 -0.00050 -0.00054
Cl4 -0.00066 0.00004 -0.00008
Cl5 -0.00025 0.00019 0.00025
Cl6 0.00129 -0.00124 -0.00072
Cl7 -0.00024 -0.00038 0.00070
Cl8 0.00302 0.00209 -0.00143
Cl9 -0.00279 -0.01603 -0.00844
Cl10 -0.00081 0.00031 0.00075
Cl11 -0.00084 -0.00007 0.00022
Cl12 0.00054 -0.00076 -0.00062
Cl13 -0.00009 0.00093 -0.00009
Cl14 0.00101 -0.00047 -0.00194
Cl15 0.00073 -0.00073 -0.00039
Cl16 -0.00025 0.00020 0.00048
Cl17 -0.00093 0.00056 0.00052
Cl18 -0.00028 -0.00072 -0.00035
Cl19 -0.00113 -0.00140 0.00090
Cl20 0.00087 0.00003 -0.00169
Cl21 -0.00694 -0.00436 0.00097
Cl22 0.02024 0.03433 0.01762
Cl23 -0.00026 0.00030 0.00093
Cl24 -0.00029 -0.00075 -0.00123
Cl25 -0.00090 0.00156 0.00010
Cl26 0.00006 -0.00106 0.00079
Cl27 0.00084 -0.00122 -0.00086
Cl28 -0.00087 0.00107 0.00009
Cl29 -0.00959 -0.00163 -0.00602
Cl30 0.00518 0.00120 -0.00164
Cl31 -0.00111 0.00146 -0.00079
Cl32 0.00061 -0.00136 -0.00023
Cl33 0.00016 -0.00242 -0.00081
Cl34 -0.00087 0.00028 0.00012
Cl35 -0.00079 0.00123 0.00005
Cl36 0.00189 -0.00089 -0.00042
Cl37 0.00077 -0.00031 0.00987
Cl38 -0.00011 -0.00102 0.00058
Cl39 0.00022 -0.00041 -0.00024
Cl40 -0.00055 0.00034 0.00045
Cl41 -0.00143 0.00197 0.00019
Cl42 0.00119 -0.00223 -0.00014
Bi1 -0.00017 0.00069 0.00050
Bi2 -0.00053 0.00044 0.00118
Bi3 -0.00984 -0.00451 -0.00194
Bi4 0.00093 0.00023 -0.00120

Cl22 moved by 0.00005 0.00069 0.01498
Al1 -0.00068 0.00142 -0.00156
Al2 -0.00029 -0.00080 0.00017
Al3 -0.00267 0.01375 0.04659
Al4 0.00025 0.00195 -0.00069
Al5 -0.00212 -0.00031 -0.00201
Al6 -0.00297 -0.00278 0.00237
Al7 -0.00017 -0.00312 0.00147
Al8 -0.00030 -0.00125 0.00192
Al9 0.00025 -0.00040 -0.00056
Al10 0.00103 -0.00129 0.00010
Cl1 -0.00034 0.00060 0.00061
Cl2 0.00059 -0.00169 0.00085
Cl3 0.00053 -0.00105 0.00007
Cl4 -0.00063 0.00038 0.00008
Cl5 -0.00094 -0.00075 0.00093
Cl6 0.00106 -0.00103 -0.00066
Cl7 -0.00004 0.00072 -0.00040
Cl8 0.00130 -0.00216 0.00040
Cl9 0.00291 0.00893 0.00290
Cl10 0.00021 0.00087 0.00033
Cl11 -0.00071 0.00078 -0.00007
Cl12 0.00034 -0.00092 -0.00100
Cl13 -0.00013 0.00041 0.00110
Cl14 0.00044 -0.00104 0.00050
Cl15 0.00076 -0.00089 0.00001
Cl16 0.00002 0.00029 0.00164
Cl17 -0.00099 0.00095 0.00034
Cl18 0.00115 -0.00011 0.00036
Cl19 0.00014 0.00003 -0.00129
Cl20 -0.00077 0.00107 0.00157
Cl21 0.00765 0.00198 -0.00131
Cl22 0.00762 -0.02067 -0.09606
Cl23 -0.00058 -0.00142 0.00199
Cl24 0.00046 -0.00068 0.00012
Cl25 -0.00064 0.00165 0.00193
Cl26 0.00020 -0.00024 -0.00079
Cl27 0.00027 -0.00170 -0.00055
Cl28 -0.00043 0.00114 0.00116
Cl29 0.01095 0.00562 0.00678
Cl30 -0.01618 0.00148 0.00441
Cl31 0.00110 0.00061 0.00032
Cl32 0.00060 -0.00142 0.00064
Cl33 -0.00025 0.00144 -0.00007
Cl34 -0.00038 0.00094 0.00056
Cl35 -0.00088 0.00084 0.00077
Cl36 0.00267 -0.00085 0.00179
Cl37 0.00077 -0.00868 0.02417
Cl38 0.00079 0.00036 -0.00123
Cl39 0.00063 0.00004 -0.00030
Cl40 -0.00094 0.00081 0.00104
Cl41 -0.00086 0.00272 0.00013
Cl42 0.00090 -0.00026 -0.00064
Bi1 -0.00084 0.00116 -0.00338
Bi2 0.00026 0.00125 -0.00102
Bi3 -0.01114 0.00038 0.01195
Bi4 0.00104 0.00093 -0.00846

Cl22 moved by -0.00005 -0.00069 -0.01498
Al1 0.00132 -0.00141 0.00362
Al2 -0.00013 0.00089 -0.00151
Al3 0.00246 -0.01241 -0.04171
Al4 -0.00044 -0.00124 0.00128
Al5 -0.00025 -0.00029 0.00313
Al6 0.00257 0.00282 -0.00242
Al7 0.00040 0.00278 -0.00199
Al8 0.00035 0.00186 -0.00083
Al9 0.00088 0.00030 0.00020
Al10 -0.00055 0.00055 0.00140
Cl1 -0.00036 0.00047 -0.00087
Cl2 0.00039 -0.00132 -0.00041
Cl3 0.00047 -0.00026 -0.00063
Cl4 -0.00067 -0.00004 -0.00039
Cl5 0.00049 0.00092 -0.00048
Cl6 0.00143 -0.00125 -0.00067
Cl7 -0.00025 -0.00039 0.00107
Cl8 -0.00065 0.00147 -0.00155
Cl9 -0.00185 -0.01073 -0.00305
Cl10 -0.00069 0.00022 0.00102
Cl11 -0.00055 0.00001 0.00014
Cl12 0.00051 -0.00081 -0.00070
Cl13 -0.00013 0.00152 -0.00099
Cl14 0.00090 -0.00132 -0.00214
Cl15 0.00058 -0.00086 -0.00057
Cl16 -0.00039 0.00006 -0.00010
Cl17 -0.00092 0.00036 0.00059
Cl18 0.00003 -0.00075 -0.00009
Cl19 -0.00005 0.00024 0.00093
Cl20 0.00196 -0.00084 -0.00418
Cl21 -0.00654 -0.00368 0.00056
Cl22 -0.00940 0.02107 0.09307
Cl23 -0.00051 0.00263 -0.00152
Cl24 -0.00060 -0.00087 -0.00189
Cl25 -0.00080 0.00137 -0.00045
Cl26 0.00005 -0.00093 0.00116
Cl27 0.00173 -0.00057 -0.00100
Cl28 -0.00123 0.00099 -0.00069
Cl29 -0.01270 -0.00457 -0.00617
Cl30 0.01672 -0.00335 -0.00662
Cl31 -0.00363 0.00182 -0.00011
Cl32 0.00059 -0.00114 -0.00072
Cl33 0.00031 -0.00265 -0.00039
Cl34 -0.00065 0.00031 0.00026
Cl35 -0.00076 0.00125 -0.00038
Cl36 0.00062 -0.00091 -0.00339
Cl37 -0.00120 0.00964 -0.02126
Cl38 -0.00008 -0.00109 0.00097
Cl39 0.00023 -0.00032 -0.00022
Cl40 -0.00052 0.00040 0.00057
Cl41 -0.00133 -0.00021 0.00072
Cl42 0.00047 -0.00097 -0.00010
Bi1 0.00013 0.00083 0.00201
Bi2 -0.00144 -0.00085 0.00203
Bi3 0.01335 -0.00064 -0.01162
Bi4 0.00034 0.00188 0.00708

Cl23 moved by 0.01500 -0.00003 -0.00002
Al1 0.05086 -0.00411 0.00477
Al2 0.00005 0.00015 -0.00052
Al3 0.00071 -0.00006 0.00001
Al4 0.01540 -0.01365 0.00467
Al5 -0.00174 0.00036 0.00073
Al6 -0.00030 0.00013 -0.00201
Al7 -0.00044 -0.00043 0.00007
Al8 -0.00211 -0.00196 -0.00393
Al9 0.00022 0.00022 -0.00048
Al10 -0.00099 -0.00032 0.00061
Cl1 -0.00012 0.00052 -0.00032
Cl2 0.00062 -0.00179 0.00046
Cl3 0.01332 -0.02190 0.00527
Cl4 0.01054 0.01106 0.00045
Cl5 -0.00027 0.00036 0.00015
Cl6 0.00079 -0.00121 -0.00061
Cl7 -0.00006 0.00020 0.00023
Cl8 0.01085 0.00028 -0.01211
Cl9 0.00022 -0.00123 0.00011
Cl10 0.00035 0.00051 0.00106
Cl11 0.00049 0.00087 0.00046
Cl12 -0.00103 0.00308 0.00190
Cl13 -0.00238 0.00511 -0.00479
Cl14 0.00053 -0.00105 -0.00095
Cl15 0.00565 -0.00171 -0.00271
Cl16 0.01081 0.00365 0.01182
Cl17 -0.00088 0.00046 0.00054
Cl18 0.00083 -0.00050 0.00023
Cl19 0.00134 0.00070 0.00260
Cl20 0.00079 -0.00027 -0.00123
Cl21 0.00073 -0.00058 -0.00050
Cl22 -0.00162 0.00103 0.00109
Cl23 -0.11719 0.01397 -0.00729
Cl24 0.00175 -0.00050 -0.00021
Cl25 -0.00066 0.00134 0.00119
Cl26 0.00015 -0.00054 0.00008
Cl27 0.00108 0.00036 -0.00089
Cl28 -0.00078 0.00097 0.00019
Cl29 -0.00105 0.00025 0.00043
Cl30 -0.00037 -0.00117 -0.00204
Cl31 0.00547 0.01036 -0.00289
Cl32 -0.00048 -0.00091 -0.00016
Cl33 0.00058 0.00013 0.00006
Cl34 -0.00007 0.00060 0.00028
Cl35 -0.00021 0.00120 0.00010
Cl36 0.00160 -0.00105 -0.00111
Cl37 -0.00032 0.00072 0.00105
Cl38 0.00047 -0.00019 0.00035
Cl39 0.00056 -0.00020 -0.00025
Cl40 -0.00105 0.00060 0.00054
Cl41 -0.00072 0.00253 0.00012
Cl42 0.00110 -0.00053 -0.00024
Bi1 -0.00675 -0.00018 -0.00155
Bi2 0.00081 -0.00267 0.00116
Bi3 0.00206 -0.00383 0.00425
Bi4 0.00086 0.00082 -0.00025

Cl23 moved by -0.01500 0.00003 0.00002
Al1 -0.05604 0.00400 -0.00314
Al2 -0.00047 -0.00004 -0.00084
Al3 -0.00102 -0.00048 0.00008
Al4 -0.01550 0.01436 -0.00408
Al5 -0.00063 -0.00095 0.00038
Al6 -0.00010 -0.00010 0.00195
Al7 0.00067 0.00016 -0.00061
Al8 0.00222 0.00255 0.00502
Al9 0.00091 -0.00032 0.00012
Al10 0.00150 -0.00041 0.00091
Cl1 -0.00058 0.00055 0.00005
Cl2 0.00035 -0.00122 -0.00002
Cl3 -0.01246 0.02101 -0.00595
Cl4 -0.01164 -0.01046 -0.00078
Cl5 -0.00018 -0.00019 0.00029
Cl6 0.00170 -0.00106 -0.00071
Cl7 -0.00024 0.00013 0.00044
Cl8 -0.01039 -0.00091 0.01118
Cl9 0.00084 -0.00065 -0.00024
Cl10 -0.00084 0.00058 0.00030
Cl11 -0.00176 -0.00007 -0.00040
Cl12 0.00180 -0.00495 -0.00368
Cl13 0.00210 -0.00330 0.00506
Cl14 0.00081 -0.00131 -0.00068
Cl15 -0.00421 -0.00008 0.00207
Cl16 -0.01129 -0.00335 -0.01048
Cl17 -0.00102 0.00085 0.00040
Cl18 0.00035 -0.00035 0.00004
Cl19 -0.00122 -0.00039 -0.00290
Cl20 0.00034 0.00052 -0.00132
Cl21 0.00020 -0.00120 -0.00021
Cl22 0.00024 0.00115 0.00115
Cl23 0.12209 -0.01293 0.00830
Cl24 -0.00187 -0.00106 -0.00156
Cl25 -0.00078 0.00168 0.00028
Cl26 0.00010 -0.00065 0.00031
Cl27 0.00093 -0.00265 -0.00065
Cl28 -0.00088 0.00116 0.00028
Cl29 -0.00091 0.00073 0.00009
Cl30 0.00118 -0.00079 -0.00033
Cl31 -0.00797 -0.00811 0.00316
Cl32 0.00167 -0.00167 0.00009
Cl33 -0.00053 -0.00131 -0.00052
Cl34 -0.00096 0.00064 0.00053
Cl35 -0.00143 0.00089 0.00030
Cl36 0.00168 -0.00070 -0.00051
Cl37 -0.00015 0.00055 0.00131
Cl38 0.00023 -0.00053 -0.00062
Cl39 0.00030 -0.00009 -0.00027
Cl40 -0.00040 0.00061 0.00108
Cl41 -0.00146 -0.00005 0.00074
Cl42 0.00027 -0.00072 -0.00051
Bi1 0.00601 0.00217 0.00017
Bi2 -0.00202 0.00312 -0.00019
Bi3 -0.00008 0.00360 -0.00380
Bi4 0.00052 0.00203 -0.00109

Cl23 moved by 0.00360 0.01456 0.00002
Al1 -0.00208 0.01419 -0.00139
Al2 0.00033 0.00023 -0.00015
Al3 0.00073 0.00066 0.00129
Al4 0.00179 0.04755 -0.00903
Al5 -0.00056 -0.00162 0.00063
Al6 -0.00019 0.00108 -0.00070
Al7 -0.00020 -0.00116 -0.00030
Al8 -0.00434 0.00018 -0.00269
Al9 0.00032 0.00051 -0.00031
Al10 -0.00040 -0.00182 0.00054
Cl1 -0.00034 0.00154 -0.00030
Cl2 0.00065 -0.00206 0.00043
Cl3 -0.01752 0.00821 -0.00400
Cl4 0.00935 0.00731 0.00008
Cl5 0.00029 0.00099 0.00008
Cl6 0.00088 -0.00126 -0.00107
Cl7 -0.00012 0.00029 0.00030
Cl8 0.00323 -0.00217 -0.00389
Cl9 0.00020 -0.00151 -0.00002
Cl10 0.00005 0.00037 0.00075
Cl11 -0.00009 0.00074 0.00040
Cl12 0.00451 0.01387 0.00938
Cl13 0.00008 0.00877 -0.01324
Cl14 0.00053 -0.00111 -0.00108
Cl15 0.00137 -0.00087 -0.00046
Cl16 0.00751 0.00064 0.00767
Cl17 -0.00104 0.00030 0.00052
Cl18 0.00075 -0.00061 0.00014
Cl19 0.00086 -0.00068 0.00110
Cl20 0.00051 0.00117 -0.00142
Cl21 0.00124 -0.00015 -0.00061
Cl22 -0.00078 0.00131 -0.00084
Cl23 -0.01635 -0.11120 0.01654
Cl24 0.00064 -0.00166 -0.00073
Cl25 -0.00069 0.00121 0.00111
Cl26 0.00010 -0.00032 -0.00007
Cl27 0.00146 0.00080 -0.00102
Cl28 -0.00079 0.00119 0.00048
Cl29 -0.00116 0.00013 0.00028
Cl30 -0.00020 -0.00149 -0.00259
Cl31 0.01214 0.01447 -0.00508
Cl32 0.00040 0.00040 -0.00109
Cl33 0.00090 0.00045 -0.00014
Cl34 -0.00047 0.00086 0.00067
Cl35 -0.00046 0.00142 0.00014
Cl36 0.00117 0.00134 0.00089
Cl37 -0.00035 0.00092 0.00093
Cl38 0.00084 -0.00079 0.00072
Cl39 0.00042 -0.00027 -0.00028
Cl40 -0.00113 0.00054 0.00015
Cl41 -0.00077 0.00264 0.00021
Cl42 0.00083 -0.00035 -0.00019
Bi1 -0.00372 0.00115 -0.00104
Bi2 0.00007 -0.00450 0.00306
Bi3 -0.00047 -0.00201 0.00687
Bi4 0.00007 0.00018 -0.00163

Cl23 moved by -0.00360 -0.01456 -0.00002
Al1 0.00242 -0.01414 0.00345
Al2 -0.00075 -0.00012 -0.00121
Al3 -0.00104 -0.00120 -0.00119
Al4 -0.00167 -0.04190 0.00827
Al5 -0.00182 0.00102 0.00048
Al6 -0.00022 -0.00103 0.00064
Al7 0.00043 0.00089 -0.00024
Al8 0.00437 0.00044 0.00377
Al9 0.00080 -0.00060 -0.00006
Al10 0.00089 0.00108 0.00099
Cl1 -0.00036 -0.00047 0.00003
Cl2 0.00033 -0.00096 0.00002
Cl3 0.01833 -0.00955 0.00340
Cl4 -0.01041 -0.00681 -0.00041
Cl5 -0.00073 -0.00081 0.00036
Cl6 0.00161 -0.00101 -0.00025
Cl7 -0.00017 0.00003 0.00037
Cl8 -0.00244 0.00155 0.00259
Cl9 0.00085 -0.00038 -0.00011
Cl10 -0.00054 0.00072 0.00060
Cl11 -0.00118 0.00005 -0.00034
Cl12 -0.00361 -0.01523 -0.01079
Cl13 -0.00034 -0.00683 0.01320
Cl14 0.00081 -0.00125 -0.00056
Cl15 -0.00004 -0.00087 -0.00009
Cl16 -0.00783 -0.00025 -0.00611
Cl17 -0.00086 0.00101 0.00041
Cl18 0.00044 -0.00025 0.00013
Cl19 -0.00077 0.00095 -0.00146
Cl20 0.00063 -0.00092 -0.00114
Cl21 -0.00031 -0.00162 -0.00010
Cl22 -0.00061 0.00086 0.00312
Cl23 0.01540 0.10730 -0.01469
Cl24 -0.00076 0.00011 -0.00104
Cl25 -0.00075 0.00181 0.00037
Cl26 0.00015 -0.00087 0.00046
Cl27 0.00055 -0.00307 -0.00052
Cl28 -0.00087 0.00094 -0.00001
Cl29 -0.00080 0.00085 0.00023
Cl30 0.00101 -0.00046 0.00023
Cl31 -0.01493 -0.01238 0.00541
Cl32 0.00078 -0.00297 0.00101
Cl33 -0.00084 -0.00162 -0.00032
Cl34 -0.00057 0.00038 0.00013
Cl35 -0.00118 0.00068 0.00026
Cl36 0.00212 -0.00319 -0.00257
Cl37 -0.00011 0.00035 0.00142
Cl38 -0.00013 0.00005 -0.00097
Cl39 0.00043 -0.00002 -0.00024
Cl40 -0.00033 0.00067 0.00146
Cl41 -0.00142 -0.00013 0.00064
Cl42 0.00053 -0.00090 -0.00057
Bi1 0.00297 0.00084 -0.00033
Bi2 -0.00126 0.00489 -0.00207
Bi3 0.00245 0.00169 -0.00644
Bi4 0.00131 0.00264 0.00030

Cl23 moved by 0.00005 0.00069 0.01498
Al1 0.00785 -0.00181 0.01009
Al2 -0.00055 0.00020 -0.00174
Al3 -0.00044 -0.00029 -0.00112
Al4 0.00092 -0.00955 0.01105
Al5 -0.00171 -0.00042 0.00124
Al6 -0.00027 0.00015 -0.00082
Al7 0.00059 0.00012 -0.00056
Al8 -0.00202 0.00065 0.00102
Al9 0.00040 0.00003 -0.00108
Al10 -0.00003 -0.00027 0.00116
Cl1 -0.00026 0.00047 -0.00045
Cl2 0.00053 -0.00163 0.00044
Cl3 0.00491 -0.00497 -0.00310
Cl4 -0.00126 -0.00049 -0.00150
Cl5 -0.00051 -0.00040 0.00032
Cl6 0.00167 -0.00097 -0.00029
Cl7 -0.00017 0.00011 0.00071
Cl8 -0.01016 -0.00034 0.00702
Cl9 0.00061 -0.00104 -0.00007
Cl10 -0.00024 0.00060 0.00116
Cl11 -0.00060 0.00037 -0.00008
Cl12 0.00287 0.00899 0.00319
Cl13 -0.00081 -0.01121 0.01460
Cl14 0.00068 -0.00127 -0.00031
Cl15 0.00047 -0.00009 0.00023
Cl16 0.01095 0.00285 0.00878
Cl17 -0.00085 0.00061 0.00062
Cl18 0.00060 -0.00037 0.00055
Cl19 0.00118 0.00037 0.00081
Cl20 0.00066 0.00000 -0.00153
Cl21 0.00019 -0.00116 -0.00025
Cl22 -0.00044 0.00032 0.00286
Cl23 -0.00826 0.01334 -0.05118
Cl24 -0.00012 -0.00085 -0.00166
Cl25 -0.00072 0.00138 0.00104
Cl26 0.00011 -0.00069 0.00063
Cl27 0.00039 -0.00259 -0.00048
Cl28 -0.00094 0.00104 0.00006
Cl29 -0.00096 0.00047 0.00040
Cl30 0.00065 -0.00090 -0.00070
Cl31 -0.00296 -0.00056 -0.00057
Cl32 0.00046 -0.00153 -0.00078
Cl33 0.00045 -0.00047 -0.00032
Cl34 -0.00061 0.00050 0.00022
Cl35 -0.00070 0.00138 -0.00006
Cl36 0.00165 0.00003 -0.00079
Cl37 -0.00020 0.00050 0.00156
Cl38 0.00049 -0.00049 0.00019
Cl39 0.00047 -0.00016 -0.00007
Cl40 -0.00045 0.00060 0.00123
Cl41 -0.00151 0.00079 0.00066
Cl42 0.00071 -0.00065 -0.00032
Bi1 -0.00375 0.00070 0.00044
Bi2 -0.00157 0.00438 -0.00030
Bi3 0.00100 0.00243 -0.00134
Bi4 0.00161 0.00178 -0.00079

Cl23 moved by -0.00005 -0.00069 -0.01498
Al1 -0.00692 0.00175 -0.00785
Al2 0.00013 -0.00009 0.00038
Al3 0.00014 -0.00025 0.00121
Al4 -0.00102 0.01021 -0.01024
Al5 -0.00066 -0.00016 -0.00011
Al6 -0.00013 -0.00011 0.00077
Al7 -0.00036 -0.00038 0.00003
Al8 0.00208 -0.00004 0.00009
Al9 0.00073 -0.00013 0.00071
Al10 0.00053 -0.00044 0.00037
Cl1 -0.00044 0.00060 0.00018
Cl2 0.00044 -0.00138 0.00001
Cl3 -0.00378 0.00353 0.00260
Cl4 -0.00007 0.00082 0.00118
Cl5 0.00007 0.00059 0.00012
Cl6 0.00081 -0.00130 -0.00103
Cl7 -0.00012 0.00021 -0.00004
Cl8 0.01063 -0.00030 -0.00811
Cl9 0.00044 -0.00085 -0.00006
Cl10 -0.00025 0.00049 0.00020
Cl11 -0.00067 0.00042 0.00014
Cl12 -0.00201 -0.01059 -0.00487
Cl13 0.00060 0.01346 -0.01485
Cl14 0.00066 -0.00109 -0.00133
Cl15 0.00090 -0.00168 -0.00081
Cl16 -0.01155 -0.00256 -0.00740
Cl17 -0.00105 0.00070 0.00031
Cl18 0.00058 -0.00048 -0.00028
Cl19 -0.00106 -0.00007 -0.00116
Cl20 0.00047 0.00025 -0.00103
Cl21 0.00074 -0.00062 -0.00046
Cl22 -0.00095 0.00182 -0.00054
Cl23 0.00695 -0.01228 0.05166
Cl24 0.00000 -0.00071 -0.00010
Cl25 -0.00071 0.00164 0.00044
Cl26 0.00014 -0.00050 -0.00024
Cl27 0.00162 0.00034 -0.00106
Cl28 -0.00072 0.00109 0.00042
Cl29 -0.00100 0.00052 0.00011
Cl30 0.00016 -0.00106 -0.00167
Cl31 0.00057 0.00301 0.00079
Cl32 0.00073 -0.00105 0.00071
Cl33 -0.00039 -0.00071 -0.00014
Cl34 -0.00043 0.00073 0.00059
Cl35 -0.00094 0.00072 0.00046
Cl36 0.00163 -0.00181 -0.00083
Cl37 -0.00026 0.00077 0.00080
Cl38 0.00021 -0.00023 -0.00046
Cl39 0.00039 -0.00013 -0.00046
Cl40 -0.00100 0.00061 0.00039
Cl41 -0.00067 0.00170 0.00020
Cl42 0.00066 -0.00060 -0.00043
Bi1 0.00303 0.00129 -0.00183
Bi2 0.00039 -0.00401 0.00127
Bi3 0.00097 -0.00268 0.00179
Bi4 -0.00024 0.00104 -0.00056

Cl24 moved by 0.01500 -0.00003 -0.00002
Al1 0.05077 -0.00330 0.00000
Al2 0.00038 0.00027 -0.00109
Al3 -0.00117 -0.00027 -0.00049
Al4 -0.00617 0.00023 0.00032
Al5 -0.00323 -0.00311 0.00107
Al6 -0.00100 0.00008 -0.00017
Al7 0.00100 -0.00017 -0.00057
Al8 -0.00102 0.00117 0.00126
Al9 0.00097 0.00208 -0.00244
Al10 0.00039 -0.00081 0.00139
Cl1 -0.00010 0.00085 -0.00036
Cl2 0.00036 -0.00140 0.00249
Cl3 0.01418 0.00846 -0.00119
Cl4 0.00221 -0.00070 -0.00041
Cl5 0.00000 0.00002 0.00018
Cl6 0.00100 -0.00115 -0.00076
Cl7 -0.00033 0.00015 0.00061
Cl8 0.00775 0.00013 0.01339
Cl9 0.00111 -0.00085 -0.00005
Cl10 -0.00011 0.00019 0.00144
Cl11 -0.00065 -0.00038 -0.00025
Cl12 0.00168 -0.00080 -0.00074
Cl13 0.00022 0.00110 -0.00058
Cl14 0.00093 -0.00143 -0.00079
Cl15 0.00439 0.00317 0.00417
Cl16 0.00873 -0.00611 -0.01605
Cl17 -0.00167 0.00035 0.00074
Cl18 0.00113 -0.00051 0.00071
Cl19 0.00041 -0.00012 -0.00073
Cl20 0.00067 0.00069 -0.00180
Cl21 -0.00026 -0.00097 -0.00025
Cl22 -0.00025 0.00120 0.00165
Cl23 0.00127 0.00085 0.00019
Cl24 -0.10501 0.00726 0.00248
Cl25 0.00026 0.00003 0.00668
Cl26 -0.00002 -0.00052 0.00042
Cl27 0.00096 -0.00094 -0.00084
Cl28 -0.00016 0.00145 0.00066
Cl29 -0.00045 0.00059 0.00029
Cl30 0.00097 -0.00072 0.00011
Cl31 0.00675 -0.00970 0.00575
Cl32 0.00174 -0.00030 -0.00083
Cl33 0.00046 -0.00068 -0.00034
Cl34 -0.00095 0.00063 0.00028
Cl35 -0.00024 0.00308 -0.00008
Cl36 0.00281 -0.00051 -0.00087
Cl37 -0.00011 0.00048 0.00142
Cl38 0.00053 -0.00060 0.00005
Cl39 0.00008 -0.00052 0.00011
Cl40 -0.00092 0.00050 0.00063
Cl41 -0.00180 0.00035 0.00074
Cl42 0.00049 -0.00068 -0.00051
Bi1 0.01003 -0.00207 -0.01317
Bi2 -0.00053 -0.00058 0.00184
Bi3 0.00225 0.00234 -0.00480
Bi4 -0.00075 0.00218 -0.00091

Cl24 moved by -0.01500 0.00003 0.00002
Al1 -0.04463 0.00303 0.00247
Al2 -0.00080 -0.00015 -0.00027
Al3 0.00086 -0.00026 0.00059
Al4 0.00597 0.00051 0.00028
Al5 0.00083 0.00256 0.00004
Al6 0.00057 -0.00004 0.00010
Al7 -0.00076 -0.00009 0.00002
Al8 0.00106 -0.00057 -0.00018
Al9 0.00016 -0.00210 0.00205
Al10 0.00010 0.00007 0.00014
Cl1 -0.00060 0.00022 0.00009
Cl2 0.00062 -0.00163 -0.00205
Cl3 -0.01293 -0.00952 0.00059
Cl4 -0.00360 0.00109 0.00010
Cl5 -0.00044 0.00016 0.00026
Cl6 0.00148 -0.00112 -0.00057
Cl7 0.00003 0.00017 0.00007
Cl8 -0.00697 -0.00076 -0.01435
Cl9 -0.00005 -0.00104 -0.00007
Cl10 -0.00037 0.00088 -0.00006
Cl11 -0.00062 0.00116 0.00030
Cl12 -0.00083 -0.00093 -0.00095
Cl13 -0.00048 0.00084 0.00068
Cl14 0.00041 -0.00093 -0.00084
Cl15 -0.00323 -0.00505 -0.00489
Cl16 -0.00887 0.00635 0.01727
Cl17 -0.00024 0.00095 0.00020
Cl18 0.00006 -0.00035 -0.00043
Cl19 -0.00033 0.00041 0.00038
Cl20 0.00046 -0.00044 -0.00076
Cl21 0.00120 -0.00081 -0.00046
Cl22 -0.00113 0.00098 0.00061
Cl23 -0.00236 0.00030 0.00034
Cl24 0.09905 -0.00861 -0.00473
Cl25 -0.00169 0.00294 -0.00501
Cl26 0.00027 -0.00067 -0.00003
Cl27 0.00104 -0.00132 -0.00070
Cl28 -0.00149 0.00067 -0.00020
Cl29 -0.00150 0.00040 0.00023
Cl30 -0.00015 -0.00124 -0.00247
Cl31 -0.00904 0.01190 -0.00543
Cl32 -0.00055 -0.00225 0.00073
Cl33 -0.00040 -0.00050 -0.00012
Cl34 -0.00009 0.00061 0.00052
Cl35 -0.00137 -0.00096 0.00045
Cl36 0.00046 -0.00126 -0.00075
Cl37 -0.00036 0.00078 0.00093
Cl38 0.00017 -0.00013 -0.00030
Cl39 0.00077 0.00023 -0.00063
Cl40 -0.00054 0.00071 0.00098
Cl41 -0.00038 0.00214 0.00013
Cl42 0.00088 -0.00057 -0.00024
Bi1 -0.01087 0.00418 0.01198
Bi2 -0.00066 0.00096 -0.00082
Bi3 -0.00027 -0.00259 0.00523
Bi4 0.00213 0.00066 -0.00041

Cl24 moved by 0.00360 0.01456 0.00002
Al1 0.00208 0.00927 0.00174
Al2 0.00000 0.00039 -0.00093
Al3 -0.00046 -0.00008 -0.00039
Al4 -0.00506 0.00111 0.00069
Al5 -0.00281 -0.00142 0.00142
Al6 -0.00100 0.00041 -0.00108
Al7 0.00028 -0.00024 -0.00078
Al8 -0.00020 0.00017 0.00034
Al9 0.00034 0.00435 -0.00048
Al10 0.00026 -0.00139 0.00115
Cl1 -0.00015 0.00088 -0.00050
Cl2 0.00059 -0.00376 -0.00244
Cl3 0.01681 0.00708 -0.00124
Cl4 -0.00085 0.00037 -0.00029
Cl5 -0.00002 0.00028 0.00015
Cl6 0.00114 -0.00118 -0.00079
Cl7 -0.00023 0.00016 0.00061
Cl8 0.00506 -0.00276 0.00705
Cl9 0.00069 -0.00115 0.00009
Cl10 0.00017 -0.00007 0.00182
Cl11 -0.00132 0.00305 0.00163
Cl12 0.00129 -0.00072 -0.00037
Cl13 0.00018 0.00108 -0.00098
Cl14 0.00073 -0.00120 -0.00074
Cl15 0.00292 -0.00002 0.00068
Cl16 -0.00041 -0.00307 -0.00169
Cl17 -0.00131 0.00004 0.00062
Cl18 0.00097 -0.00075 0.00032
Cl19 0.00015 0.00009 0.00024
Cl20 0.00066 0.00040 -0.00166
Cl21 0.00047 -0.00086 -0.00027
Cl22 -0.00045 0.00105 0.00135
Cl23 0.00016 -0.00032 0.00022
Cl24 -0.01706 -0.04017 -0.03116
Cl25 0.00044 -0.00104 0.00987
Cl26 0.00009 -0.00046 0.00038
Cl27 0.00081 -0.00043 -0.00082
Cl28 -0.00045 0.00116 0.00030
Cl29 -0.00061 0.00035 0.00039
Cl30 0.00033 -0.00111 -0.00101
Cl31 -0.00834 0.00602 -0.00301
Cl32 0.00153 0.00024 -0.00111
Cl33 0.00004 -0.00028 -0.00030
Cl34 -0.00058 0.00067 0.00049
Cl35 0.00033 0.00345 0.00096
Cl36 0.00189 -0.00075 -0.00092
Cl37 -0.00020 0.00066 0.00132
Cl38 0.00046 -0.00046 0.00032
Cl39 0.00041 -0.00022 -0.00030
Cl40 -0.00090 0.00048 0.00059
Cl41 -0.00133 0.00074 0.00063
Cl42 0.00070 -0.00044 -0.00020
Bi1 0.00131 0.01721 0.01635
Bi2 -0.00058 -0.00101 0.00207
Bi3 0.00084 0.00289 0.00040
Bi4 0.00023 0.00130 -0.00073

Cl24 moved by -0.00360 -0.01456 -0.00002
Al1 -0.00149 -0.00925 0.00039
Al2 -0.00041 -0.00028 -0.00042
Al3 0.00016 -0.00045 0.00049
Al4 0.00484 -0.00036 -0.00009
Al5 0.00045 0.00082 -0.00031
Al6 0.00060 -0.00036 0.00102
Al7 -0.00005 -0.00004 0.00024
Al8 0.00026 0.00043 0.00076
Al9 0.00078 -0.00444 0.00012
Al10 0.00024 0.00064 0.00038
Cl1 -0.00055 0.00020 0.00024
Cl2 0.00038 0.00077 0.00285
Cl3 -0.01542 -0.00820 0.00064
Cl4 -0.00045 -0.00003 -0.00001
Cl5 -0.00042 -0.00010 0.00029
Cl6 0.00134 -0.00109 -0.00054
Cl7 -0.00007 0.00016 0.00006
Cl8 -0.00439 0.00204 -0.00825
Cl9 0.00036 -0.00074 -0.00022
Cl10 -0.00065 0.00115 -0.00046
Cl11 0.00002 -0.00217 -0.00149
Cl12 -0.00044 -0.00102 -0.00132
Cl13 -0.00043 0.00085 0.00108
Cl14 0.00061 -0.00116 -0.00089
Cl15 -0.00161 -0.00176 -0.00129
Cl16 -0.00003 0.00345 0.00334
Cl17 -0.00059 0.00127 0.00031
Cl18 0.00022 -0.00010 -0.00004
Cl19 -0.00007 0.00019 -0.00061
Cl20 0.00046 -0.00014 -0.00089
Cl21 0.00046 -0.00091 -0.00044
Cl22 -0.00094 0.00113 0.00091
Cl23 -0.00125 0.00145 0.00031
Cl24 0.01676 0.03841 0.02973
Cl25 -0.00187 0.00404 -0.00840
Cl26 0.00016 -0.00073 0.00001
Cl27 0.00120 -0.00183 -0.00072
Cl28 -0.00121 0.00097 0.00017
Cl29 -0.00135 0.00063 0.00013
Cl30 0.00048 -0.00085 -0.00137
Cl31 0.00603 -0.00362 0.00326
Cl32 -0.00033 -0.00278 0.00102
Cl33 0.00002 -0.00089 -0.00016
Cl34 -0.00045 0.00057 0.00032
Cl35 -0.00199 -0.00143 -0.00065
Cl36 0.00139 -0.00101 -0.00070
Cl37 -0.00027 0.00061 0.00104
Cl38 0.00024 -0.00027 -0.00057
Cl39 0.00045 -0.00006 -0.00023
Cl40 -0.00056 0.00073 0.00102
Cl41 -0.00085 0.00175 0.00023
Cl42 0.00067 -0.00081 -0.00055
Bi1 -0.00211 -0.01517 -0.01812
Bi2 -0.00061 0.00140 -0.00106
Bi3 0.00114 -0.00314 0.00009
Bi4 0.00116 0.00153 -0.00061

Cl24 moved by 0.00005 0.00069 0.01498
Al1 -0.01540 0.00232 0.01341
Al2 0.00040 0.00117 -0.00200
Al3 -0.00131 -0.00023 -0.00192
Al4 -0.00141 0.00010 0.00172
Al5 -0.00298 -0.00142 0.00249
Al6 -0.00186 0.00035 -0.00282
Al7 0.00079 0.00075 -0.00151
Al8 0.00093 0.00010 -0.00022
Al9 0.00056 0.00697 -0.00337
Al10 -0.00009 -0.00196 0.00176
Cl1 -0.00004 0.00116 -0.00099
Cl2 0.00099 -0.00272 0.00295
Cl3 0.00273 0.00008 -0.00193
Cl4 -0.00094 0.00000 -0.00046
Cl5 -0.00013 0.00018 0.00018
Cl6 0.00105 -0.00127 -0.00068
Cl7 -0.00036 -0.00003 0.00120
Cl8 0.01501 -0.00052 0.01806
Cl9 0.00101 -0.00112 0.00042
Cl10 0.00054 -0.00050 0.00314
Cl11 -0.00141 0.00334 0.00105
Cl12 0.00067 -0.00080 -0.00081
Cl13 -0.00005 0.00114 -0.00122
Cl14 0.00082 -0.00105 -0.00008
Cl15 0.00322 -0.00046 -0.00151
Cl16 -0.01038 0.00305 0.00539
Cl17 -0.00179 -0.00057 0.00097
Cl18 0.00168 -0.00080 0.00133
Cl19 -0.00014 0.00028 0.00112
Cl20 0.00085 0.00028 -0.00208
Cl21 0.00017 -0.00158 0.00007
Cl22 0.00021 0.00122 0.00212
Cl23 0.00014 0.00053 -0.00052
Cl24 0.00338 -0.03386 -0.09760
Cl25 0.00115 -0.00341 0.01740
Cl26 -0.00002 -0.00068 0.00105
Cl27 0.00039 0.00003 -0.00076
Cl28 -0.00051 0.00115 -0.00006
Cl29 -0.00025 0.00040 0.00067
Cl30 0.00084 -0.00076 0.00041
Cl31 0.00288 -0.00366 0.00058
Cl32 0.00078 -0.00060 -0.00100
Cl33 -0.00011 -0.00028 -0.00029
Cl34 -0.00060 0.00065 0.00030
Cl35 0.00080 0.00446 -0.00320
Cl36 0.00174 -0.00068 -0.00128
Cl37 -0.00012 0.00058 0.00168
Cl38 0.00042 -0.00053 0.00077
Cl39 0.00012 -0.00081 0.00024
Cl40 -0.00092 0.00042 0.00084
Cl41 -0.00185 -0.00024 0.00096
Cl42 0.00076 -0.00038 0.00003
Bi1 -0.00329 0.02486 0.04843
Bi2 -0.00041 -0.00116 0.00199
Bi3 0.00033 0.00541 -0.00550
Bi4 0.00101 0.00107 -0.00094

Cl24 moved by -0.00005 -0.00069 -0.01498
Al1 0.01614 -0.00232 -0.01118
Al2 -0.00083 -0.00107 0.00064
Al3 0.00101 -0.00030 0.00202
Al4 0.00131 0.00063 -0.00113
Al5 0.00063 0.00083 -0.00139
Al6 0.00147 -0.00031 0.00279
Al7 -0.00056 -0.00101 0.00098
Al8 -0.00086 0.00050 0.00133
Al9 0.00056 -0.00716 0.00302
Al10 0.00059 0.00121 -0.00022
Cl1 -0.00067 -0.00010 0.00072
Cl2 -0.00004 -0.00025 -0.00263
Cl3 -0.00192 -0.00148 0.00137
Cl4 -0.00036 0.00033 0.00015
Cl5 -0.00031 0.00000 0.00027
Cl6 0.00144 -0.00101 -0.00063
Cl7 0.00007 0.00036 -0.00054
Cl8 -0.01394 -0.00008 -0.01893
Cl9 0.00004 -0.00077 -0.00055
Cl10 -0.00104 0.00160 -0.00182
Cl11 0.00012 -0.00247 -0.00097
Cl12 0.00016 -0.00095 -0.00091
Cl13 -0.00022 0.00078 0.00136
Cl14 0.00051 -0.00131 -0.00155
Cl15 -0.00191 -0.00129 0.00095
Cl16 0.01021 -0.00275 -0.00388
Cl17 -0.00010 0.00189 -0.00004
Cl18 -0.00051 -0.00005 -0.00107
Cl19 0.00021 0.00000 -0.00149
Cl20 0.00027 -0.00002 -0.00048
Cl21 0.00077 -0.00020 -0.00078
Cl22 -0.00159 0.00095 0.00012
Cl23 -0.00125 0.00062 0.00104
Cl24 -0.00348 0.03404 0.09908
Cl25 -0.00262 0.00652 -0.01624
Cl26 0.00027 -0.00051 -0.00066
Cl27 0.00163 -0.00232 -0.00078
Cl28 -0.00115 0.00098 0.00054
Cl29 -0.00172 0.00059 -0.00016
Cl30 -0.00003 -0.00120 -0.00280
Cl31 -0.00536 0.00618 -0.00044
Cl32 0.00040 -0.00199 0.00094
Cl33 0.00016 -0.00090 -0.00017
Cl34 -0.00043 0.00059 0.00050
Cl35 -0.00246 -0.00241 0.00366
Cl36 0.00153 -0.00108 -0.00033
Cl37 -0.00035 0.00069 0.00068
Cl38 0.00028 -0.00020 -0.00104
Cl39 0.00074 0.00054 -0.00077
Cl40 -0.00053 0.00079 0.00078
Cl41 -0.00033 0.00273 -0.00010
Cl42 0.00061 -0.00087 -0.00079
Bi1 0.00217 -0.02469 -0.05307
Bi2 -0.00078 0.00159 -0.00104
Bi3 0.00163 -0.00564 0.00604
Bi4 0.00037 0.00176 -0.00041

Cl25 moved by 0.01500 -0.00003 -0.00002
Al1 -0.00051 0.00003 0.00105
Al2 0.00064 -0.00346 -0.00004
Al3 -0.00148 -0.00065 0.00009
Al4 -0.00023 0.00041 0.00018
Al5 -0.00088 -0.00011 0.00073
Al6 -0.00038 -0.00065 -0.00303
Al7 0.00021 -0.00058 -0.00023
Al8 0.00003 0.00032 -0.00005
Al9 0.01053 0.00087 0.00007
Al10 0.00040 -0.00031 0.00071
Cl1 -0.00041 0.00049 -0.00012
Cl2 -0.00229 -0.00332 -0.00182
Cl3 0.00065 -0.00060 -0.00028
Cl4 -0.00063 0.00016 -0.00006
Cl5 0.00007 0.00007 0.00019
Cl6 0.00130 -0.00075 -0.00029
Cl7 -0.00018 0.00064 -0.00015
Cl8 0.00049 -0.00038 -0.00031
Cl9 0.00104 -0.00075 0.00011
Cl10 -0.00235 -0.00008 0.00232
Cl11 -0.00075 0.00035 0.00011
Cl12 0.00054 -0.00086 -0.00070
Cl13 -0.00005 0.00070 0.00015
Cl14 0.00058 -0.00106 -0.00091
Cl15 -0.00181 -0.00115 -0.00077
Cl16 -0.00198 -0.00020 0.00046
Cl17 0.00544 0.01380 -0.00245
Cl18 0.00802 -0.00866 0.00443
Cl19 0.00003 0.00012 -0.00001
Cl20 0.00053 0.00016 -0.00126
Cl21 0.00046 -0.00082 -0.00034
Cl22 -0.00025 0.00117 0.00120
Cl23 -0.00048 0.00059 0.00026
Cl24 0.00089 0.00014 0.00091
Cl25 -0.02807 0.00170 -0.00716
Cl26 0.00011 -0.00047 0.00019
Cl27 0.00248 -0.00303 -0.00015
Cl28 -0.00018 0.00165 -0.00023
Cl29 0.00271 0.00117 0.00337
Cl30 0.00227 -0.00122 -0.00234
Cl31 -0.00113 0.00111 0.00020
Cl32 0.00064 -0.00133 0.00006
Cl33 -0.00002 -0.00067 -0.00013
Cl34 -0.00059 0.00068 0.00035
Cl35 -0.00095 0.00021 0.00031
Cl36 0.00155 -0.00104 -0.00090
Cl37 -0.00014 0.00069 0.00109
Cl38 0.00032 -0.00045 0.00053
Cl39 -0.00062 -0.00008 -0.00032
Cl40 0.00044 0.00129 0.00092
Cl41 -0.00107 0.00126 0.00043
Cl42 0.00059 -0.00059 -0.00037
Bi1 0.00469 0.00163 0.00407
Bi2 -0.00122 0.00060 0.00013
Bi3 0.00101 0.00003 0.00024
Bi4 -0.00003 0.00125 -0.00042

Cl25 moved by -0.01500 0.00003 0.00002
Al1 0.00118 0.00000 0.00103
Al2 -0.00104 0.00358 -0.00132
Al3 0.00117 0.00012 0.00000
Al4 0.00003 0.00032 0.00042
Al5 -0.00149 -0.00048 0.00038
Al6 -0.00005 0.00070 0.00299
Al7 0.00003 0.00031 -0.00029
Al8 0.00002 0.00029 0.00116
Al9 -0.00939 -0.00132 -0.00042
Al10 0.00010 -0.00042 0.00082
Cl1 -0.00029 0.00058 -0.00014
Cl2 0.00328 0.00023 0.00217
Cl3 0.00035 -0.00071 -0.00029
Cl4 -0.00067 0.00018 -0.00025
Cl5 -0.00051 0.00011 0.00025
Cl6 0.00119 -0.00152 -0.00103
Cl7 -0.00012 -0.00031 0.00082
Cl8 0.00018 -0.00028 -0.00089
Cl9 0.00002 -0.00113 -0.00024
Cl10 0.00189 0.00113 -0.00087
Cl11 -0.00052 0.00043 -0.00005
Cl12 0.00031 -0.00088 -0.00101
Cl13 -0.00021 0.00123 -0.00003
Cl14 0.00076 -0.00131 -0.00073
Cl15 0.00313 -0.00060 0.00025
Cl16 0.00158 0.00053 0.00111
Cl17 -0.00724 -0.01225 0.00334
Cl18 -0.00697 0.00800 -0.00422
Cl19 0.00006 0.00016 -0.00037
Cl20 0.00060 0.00010 -0.00129
Cl21 0.00048 -0.00095 -0.00037
Cl22 -0.00113 0.00100 0.00105
Cl23 -0.00060 0.00056 0.00027
Cl24 -0.00105 -0.00174 -0.00275
Cl25 0.02673 0.00157 0.00923
Cl26 0.00014 -0.00072 0.00019
Cl27 -0.00044 0.00070 -0.00136
Cl28 -0.00149 0.00047 0.00072
Cl29 -0.00477 -0.00020 -0.00297
Cl30 -0.00139 -0.00075 -0.00009
Cl31 -0.00127 0.00131 0.00004
Cl32 0.00055 -0.00124 -0.00014
Cl33 0.00008 -0.00050 -0.00033
Cl34 -0.00045 0.00056 0.00045
Cl35 -0.00068 0.00192 0.00009
Cl36 0.00173 -0.00072 -0.00072
Cl37 -0.00032 0.00057 0.00127
Cl38 0.00038 -0.00028 -0.00079
Cl39 0.00147 -0.00022 -0.00020
Cl40 -0.00188 -0.00008 0.00070
Cl41 -0.00111 0.00123 0.00042
Cl42 0.00078 -0.00067 -0.00039
Bi1 -0.00549 0.00026 -0.00576
Bi2 0.00002 -0.00019 0.00086
Bi3 0.00097 -0.00029 0.00022
Bi4 0.00140 0.00159 -0.00093

Cl25 moved by 0.00360 0.01456 0.00002
Al1 0.00184 0.00039 0.00191
Al2 -0.00027 -0.00621 0.00041
Al3 -0.00012 0.00049 -0.00003
Al4 0.00028 0.00065 0.00051
Al5 -0.00112 -0.00118 0.00235
Al6 0.00234 0.00226 0.00213
Al7 0.00002 -0.00131 -0.00050
Al8 0.00011 0.00007 0.00143
Al9 0.00211 0.06104 -0.00743
Al10 0.00023 -0.00091 0.00103
Cl1 -0.00043 0.00089 -0.00046
Cl2 -0.00058 0.01032 0.01738
Cl3 0.00028 -0.00100 -0.00032
Cl4 -0.00074 0.00019 -0.00024
Cl5 -0.00007 0.00087 0.00023
Cl6 0.00183 -0.00045 0.00025
Cl7 -0.00008 0.00139 -0.00034
Cl8 0.00005 -0.00033 -0.00120
Cl9 0.00020 -0.00179 -0.00012
Cl10 -0.00270 0.00423 -0.01067
Cl11 -0.00056 0.00060 -0.00014
Cl12 0.00022 -0.00091 -0.00106
Cl13 -0.00034 0.00143 -0.00006
Cl14 0.00065 -0.00158 -0.00052
Cl15 0.00095 -0.00068 -0.00078
Cl16 -0.00202 0.00002 0.00046
Cl17 0.01062 0.01691 -0.00337
Cl18 -0.00634 0.00398 -0.00298
Cl19 -0.00036 -0.00007 -0.00080
Cl20 0.00060 0.00049 -0.00154
Cl21 0.00055 -0.00077 -0.00041
Cl22 -0.00067 0.00108 0.00128
Cl23 -0.00070 0.00032 0.00015
Cl24 -0.00127 -0.00276 -0.00521
Cl25 -0.00733 -0.10798 -0.00578
Cl26 0.00023 0.00083 0.00033
Cl27 -0.00145 0.00225 -0.00154
Cl28 0.00082 0.00218 -0.00085
Cl29 0.00075 -0.00067 0.00181
Cl30 0.00009 -0.00107 -0.00119
Cl31 -0.00130 0.00132 -0.00012
Cl32 0.00057 -0.00116 0.00023
Cl33 0.00009 -0.00034 -0.00037
Cl34 -0.00055 0.00076 0.00018
Cl35 -0.00134 -0.00057 0.00111
Cl36 0.00182 -0.00079 -0.00095
Cl37 -0.00027 0.00071 0.00151
Cl38 0.00017 -0.00012 -0.00088
Cl39 0.00055 0.00155 -0.00050
Cl40 0.00059 0.00199 0.00155
Cl41 -0.00097 0.00158 0.00038
Cl42 0.00068 -0.00052 -0.00047
Bi1 0.00253 0.01454 0.01604
Bi2 -0.00159 -0.00278 -0.00068
Bi3 0.00085 -0.00046 0.00035
Bi4 0.00062 0.00110 -0.00150

Cl25 moved by -0.00360 -0.01456 -0.00002
Al1 -0.00114 -0.00035 0.00019
Al2 -0.00013 0.00630 -0.00177
Al3 -0.00017 -0.00102 0.00013
Al4 -0.00047 0.00009 0.00008
Al5 -0.00126 0.00055 -0.00126
Al6 -0.00276 -0.00223 -0.00216
Al7 0.00021 0.00104 -0.00002
Al8 -0.00006 0.00053 -0.00032
Al9 -0.00134 -0.05559 0.00580
Al10 0.00028 0.00018 0.00050
Cl1 -0.00027 0.00018 0.00020
Cl2 0.00148 -0.01300 -0.01658
Cl3 0.00071 -0.00032 -0.00025
Cl4 -0.00055 0.00015 -0.00007
Cl5 -0.00037 -0.00070 0.00021
Cl6 0.00066 -0.00182 -0.00156
Cl7 -0.00021 -0.00107 0.00100
Cl8 0.00062 -0.00033 -0.00001
Cl9 0.00086 -0.00009 -0.00001
Cl10 0.00220 -0.00315 0.01193
Cl11 -0.00071 0.00018 0.00020
Cl12 0.00063 -0.00083 -0.00065
Cl13 0.00008 0.00048 0.00018
Cl14 0.00069 -0.00078 -0.00111
Cl15 0.00043 -0.00104 0.00022
Cl16 0.00161 0.00031 0.00108
Cl17 -0.01216 -0.01525 0.00420
Cl18 0.00746 -0.00483 0.00324
Cl19 0.00045 0.00035 0.00042
Cl20 0.00053 -0.00022 -0.00102
Cl21 0.00039 -0.00100 -0.00031
Cl22 -0.00071 0.00110 0.00097
Cl23 -0.00039 0.00083 0.00038
Cl24 0.00108 0.00111 0.00329
Cl25 0.00613 0.10507 0.00854
Cl26 0.00002 -0.00206 0.00004
Cl27 0.00351 -0.00455 0.00002
Cl28 -0.00252 -0.00008 0.00137
Cl29 -0.00272 0.00168 -0.00131
Cl30 0.00072 -0.00089 -0.00118
Cl31 -0.00110 0.00111 0.00035
Cl32 0.00062 -0.00140 -0.00030
Cl33 -0.00003 -0.00084 -0.00009
Cl34 -0.00049 0.00048 0.00062
Cl35 -0.00027 0.00274 -0.00071
Cl36 0.00146 -0.00096 -0.00066
Cl37 -0.00019 0.00056 0.00085
Cl38 0.00053 -0.00061 0.00062
Cl39 0.00030 -0.00184 -0.00002
Cl40 -0.00202 -0.00076 0.00007
Cl41 -0.00120 0.00092 0.00048
Cl42 0.00068 -0.00074 -0.00029
Bi1 -0.00334 -0.01271 -0.01747
Bi2 0.00040 0.00320 0.00165
Bi3 0.00112 0.00019 0.00013
Bi4 0.00076 0.00172 0.00015

Cl25 moved by 0.00005 0.00069 0.01498
Al1 -0.00721 0.00032 -0.00210
Al2 0.00015 0.00262 -0.00026
Al3 -0.00155 -0.00098 0.00070
Al4 -0.00100 -0.00032 0.00001
Al5 0.00138 0.00210 0.00083
Al6 -0.00607 0.00075 -0.00324
Al7 0.00014 0.00010 -0.00191
Al8 -0.00006 0.00090 -0.00231
Al9 0.00057 0.01238 0.01168
Al10 0.00031 0.00020 -0.00095
Cl1 -0.00082 0.00009 0.00040
Cl2 0.00000 0.00958 0.00260
Cl3 0.00186 0.00012 -0.00014
Cl4 -0.00080 0.00022 0.00051
Cl5 -0.00024 0.00026 0.00002
Cl6 0.00105 -0.00170 -0.00192
Cl7 -0.00023 -0.00030 0.00102
Cl8 0.00156 -0.00108 0.00228
Cl9 0.00105 -0.00119 0.00010
Cl10 0.00431 -0.01158 0.02089
Cl11 -0.00092 0.00030 0.00050
Cl12 0.00078 -0.00067 -0.00003
Cl13 -0.00005 0.00152 -0.00067
Cl14 0.00088 -0.00072 -0.00190
Cl15 -0.00399 -0.00274 0.00011
Cl16 0.00547 0.00080 0.00018
Cl17 -0.00437 -0.00473 -0.00010
Cl18 0.00499 -0.00428 -0.00007
Cl19 0.00067 -0.00009 0.00177
Cl20 0.00032 -0.00040 -0.00042
Cl21 0.00039 -0.00085 -0.00023
Cl22 -0.00012 0.00161 0.00230
Cl23 -0.00009 0.00084 0.00054
Cl24 0.00580 0.00714 0.01553
Cl25 -0.00926 -0.00908 -0.09439
Cl26 0.00008 -0.00041 0.00039
Cl27 0.00166 -0.00184 -0.00083
Cl28 -0.00166 0.00032 -0.00087
Cl29 0.00433 0.00115 0.00273
Cl30 -0.00128 -0.00036 0.00085
Cl31 -0.00067 0.00002 0.00237
Cl32 0.00069 -0.00107 -0.00073
Cl33 -0.00016 -0.00076 0.00018
Cl34 -0.00040 0.00072 0.00120
Cl35 -0.00341 -0.00453 0.00024
Cl36 0.00101 -0.00146 -0.00170
Cl37 -0.00008 0.00111 0.00018
Cl38 0.00090 -0.00114 0.00123
Cl39 0.00032 -0.00109 -0.00099
Cl40 -0.00146 -0.00016 -0.00010
Cl41 -0.00138 0.00078 0.00075
Cl42 0.00081 -0.00055 0.00038
Bi1 0.00430 0.00624 0.04268
Bi2 -0.00022 0.00005 0.00320
Bi3 0.00067 0.00078 -0.00484
Bi4 0.00104 0.00107 0.00235

Cl25 moved by -0.00005 -0.00069 -0.01498
Al1 0.00770 -0.00028 0.00416
Al2 -0.00057 -0.00242 -0.00111
Al3 0.00124 0.00043 -0.00063
Al4 0.00079 0.00104 0.00060
Al5 -0.00372 -0.00267 0.00030
Al6 0.00566 -0.00072 0.00310
Al7 0.00010 -0.00035 0.00134
Al8 0.00012 -0.00030 0.00339
Al9 0.00055 -0.01225 -0.01215
Al10 0.00019 -0.00095 0.00247
Cl1 0.00011 0.00098 -0.00067
Cl2 0.00096 -0.01240 -0.00222
Cl3 -0.00083 -0.00142 -0.00043
Cl4 -0.00050 0.00012 -0.00082
Cl5 -0.00020 -0.00009 0.00041
Cl6 0.00143 -0.00058 0.00058
Cl7 -0.00007 0.00061 -0.00032
Cl8 -0.00086 0.00041 -0.00343
Cl9 0.00001 -0.00069 -0.00022
Cl10 -0.00485 0.01305 -0.01998
Cl11 -0.00036 0.00050 -0.00044
Cl12 0.00007 -0.00107 -0.00167
Cl13 -0.00021 0.00041 0.00077
Cl14 0.00046 -0.00164 0.00026
Cl15 0.00524 0.00098 -0.00066
Cl16 -0.00574 -0.00045 0.00133
Cl17 0.00236 0.00587 0.00110
Cl18 -0.00370 0.00334 0.00044
Cl19 -0.00059 0.00037 -0.00212
Cl20 0.00081 0.00066 -0.00214
Cl21 0.00055 -0.00093 -0.00047
Cl22 -0.00126 0.00057 -0.00004
Cl23 -0.00099 0.00032 -0.00002
Cl24 -0.00582 -0.00851 -0.01692
Cl25 0.00758 0.01131 0.09295
Cl26 0.00017 -0.00078 0.00001
Cl27 0.00037 -0.00044 -0.00071
Cl28 -0.00001 0.00181 0.00132
Cl29 -0.00641 -0.00017 -0.00227
Cl30 0.00214 -0.00160 -0.00322
Cl31 -0.00172 0.00237 -0.00210
Cl32 0.00050 -0.00148 0.00063
Cl33 0.00022 -0.00041 -0.00064
Cl34 -0.00064 0.00053 -0.00039
Cl35 0.00173 0.00654 0.00014
Cl36 0.00227 -0.00031 0.00006
Cl37 -0.00039 0.00015 0.00218
Cl38 -0.00020 0.00041 -0.00146
Cl39 0.00054 0.00079 0.00048
Cl40 -0.00001 0.00135 0.00170
Cl41 -0.00081 0.00170 0.00012
Cl42 0.00056 -0.00071 -0.00113
Bi1 -0.00464 -0.00411 -0.04089
Bi2 -0.00096 0.00035 -0.00215
Bi3 0.00130 -0.00101 0.00523
Bi4 0.00033 0.00176 -0.00367

Cl26 moved by 0.01500 -0.00003 -0.00002
Al1 0.00042 -0.00008 0.00139
Al2 0.00888 -0.00124 -0.00045
Al3 -0.00042 -0.00004 -0.00010
Al4 -0.00018 0.00053 0.00022
Al5 -0.00122 -0.00036 0.00024
Al6 -0.00069 -0.00010 -0.00042
Al7 0.00922 -0.00069 -0.00233
Al8 -0.00053 0.00000 0.00050
Al9 0.00126 -0.00335 0.00035
Al10 0.00097 -0.00130 -0.00216
Cl1 -0.00037 0.00057 -0.00006
Cl2 0.00041 -0.00106 -0.00036
Cl3 0.00045 -0.00066 -0.00034
Cl4 -0.00047 0.00020 -0.00009
Cl5 -0.00003 0.00018 0.00027
Cl6 -0.00020 -0.00099 -0.00091
Cl7 -0.00404 -0.00135 -0.00048
Cl8 0.00034 0.00026 -0.00097
Cl9 0.00074 -0.00098 -0.00001
Cl10 -0.00016 0.00085 0.00105
Cl11 -0.00053 0.00081 0.00016
Cl12 0.00062 -0.00089 -0.00088
Cl13 -0.00010 0.00091 0.00026
Cl14 0.00071 -0.00118 -0.00080
Cl15 0.00063 -0.00091 -0.00022
Cl16 -0.00031 0.00017 0.00066
Cl17 -0.00187 0.00084 0.00043
Cl18 0.00170 0.00022 0.00035
Cl19 0.00014 0.00017 -0.00015
Cl20 0.00051 -0.00010 -0.00071
Cl21 -0.00093 -0.00039 -0.00090
Cl22 -0.00048 0.00111 0.00120
Cl23 -0.00052 0.00054 0.00025
Cl24 -0.00021 -0.00078 -0.00102
Cl25 -0.00073 0.00162 0.00069
Cl26 -0.04050 0.00201 0.00303
Cl27 0.00138 -0.00074 -0.00046
Cl28 -0.00064 0.00102 -0.00004
Cl29 -0.00072 0.00023 0.00040
Cl30 0.00055 -0.00096 -0.00091
Cl31 -0.00120 0.00135 -0.00007
Cl32 0.00070 -0.00131 0.00058
Cl33 0.00105 -0.00020 0.00022
Cl34 -0.00143 0.00067 0.00049
Cl35 -0.00086 0.00115 0.00018
Cl36 0.00176 -0.00087 -0.00077
Cl37 -0.00032 0.00056 0.00116
Cl38 0.00035 -0.00037 -0.00008
Cl39 0.00640 0.01182 -0.00330
Cl40 0.00724 -0.00794 0.00553
Cl41 0.00713 0.00134 -0.00905
Cl42 0.00580 0.00171 0.01084
Bi1 -0.00009 0.00060 -0.00034
Bi2 -0.00062 -0.00089 -0.00223
Bi3 0.00066 -0.00312 0.00070
Bi4 0.00034 0.00142 -0.00057

Cl26 moved by -0.01500 0.00003 0.00002
Al1 0.00020 0.00012 0.00068
Al2 -0.00934 0.00171 -0.00089
Al3 0.00012 -0.00049 0.00020
Al4 -0.00002 0.00020 0.00037
Al5 -0.00115 -0.00023 0.00086
Al6 0.00029 0.00014 0.00038
Al7 -0.00905 0.00060 0.00205
Al8 0.00058 0.00061 0.00060
Al9 -0.00015 0.00324 -0.00070
Al10 -0.00048 0.00057 0.00369
Cl1 -0.00034 0.00050 -0.00020
Cl2 0.00057 -0.00196 0.00081
Cl3 0.00056 -0.00065 -0.00023
Cl4 -0.00083 0.00014 -0.00022
Cl5 -0.00041 0.00000 0.00017
Cl6 0.00269 -0.00128 -0.00046
Cl7 0.00371 0.00188 0.00128
Cl8 0.00034 -0.00092 -0.00021
Cl9 0.00031 -0.00091 -0.00012
Cl10 -0.00032 0.00024 0.00030
Cl11 -0.00074 -0.00002 -0.00010
Cl12 0.00023 -0.00084 -0.00082
Cl13 -0.00016 0.00102 -0.00015
Cl14 0.00062 -0.00119 -0.00083
Cl15 0.00070 -0.00084 -0.00034
Cl16 -0.00006 0.00017 0.00088
Cl17 -0.00002 0.00049 0.00049
Cl18 -0.00053 -0.00108 -0.00008
Cl19 -0.00005 0.00012 -0.00023
Cl20 0.00062 0.00037 -0.00185
Cl21 0.00187 -0.00142 0.00022
Cl22 -0.00090 0.00107 0.00106
Cl23 -0.00057 0.00060 0.00028
Cl24 0.00008 -0.00078 -0.00074
Cl25 -0.00070 0.00141 0.00079
Cl26 0.04080 -0.00339 -0.00276
Cl27 0.00064 -0.00153 -0.00106
Cl28 -0.00102 0.00112 0.00053
Cl29 -0.00125 0.00077 0.00011
Cl30 0.00027 -0.00100 -0.00146
Cl31 -0.00120 0.00107 0.00032
Cl32 0.00049 -0.00125 -0.00066
Cl33 -0.00100 -0.00098 -0.00068
Cl34 0.00040 0.00056 0.00033
Cl35 -0.00078 0.00094 0.00021
Cl36 0.00152 -0.00088 -0.00085
Cl37 -0.00014 0.00070 0.00119
Cl38 0.00035 -0.00036 -0.00018
Cl39 -0.00566 -0.01233 0.00283
Cl40 -0.00856 0.00895 -0.00385
Cl41 -0.00916 0.00111 0.00969
Cl42 -0.00452 -0.00300 -0.01180
Bi1 -0.00063 0.00140 -0.00104
Bi2 -0.00056 0.00128 0.00323
Bi3 0.00132 0.00286 -0.00026
Bi4 0.00104 0.00142 -0.00076

Cl26 moved by 0.00360 0.01456 0.00002
Al1 0.00012 -0.00077 0.00131
Al2 0.00166 0.05257 -0.00620
Al3 -0.00005 -0.00111 -0.00058
Al4 -0.00008 -0.00006 0.00063
Al5 -0.00140 -0.00025 0.00041
Al6 -0.00079 -0.00179 -0.00091
Al7 0.00144 0.02121 0.02065
Al8 -0.00001 0.00016 0.00047
Al9 0.00039 -0.00514 0.00089
Al10 0.00022 0.00028 0.00095
Cl1 -0.00032 0.00027 -0.00016
Cl2 0.00043 -0.00055 -0.00053
Cl3 0.00056 -0.00041 -0.00043
Cl4 -0.00072 0.00021 -0.00022
Cl5 -0.00068 -0.00059 0.00025
Cl6 0.00015 0.00006 -0.00691
Cl7 -0.00273 0.02307 0.01903
Cl8 0.00042 0.00056 -0.00083
Cl9 0.00031 -0.00013 -0.00012
Cl10 0.00021 0.00104 0.00132
Cl11 -0.00048 0.00009 -0.00005
Cl12 0.00033 -0.00080 -0.00095
Cl13 -0.00012 0.00094 -0.00019
Cl14 0.00068 -0.00103 -0.00043
Cl15 0.00073 -0.00069 -0.00032
Cl16 -0.00016 0.00027 0.00056
Cl17 -0.00067 0.00216 -0.00022
Cl18 0.00153 0.00072 0.00059
Cl19 0.00009 0.00059 -0.00016
Cl20 0.00061 -0.00016 -0.00140
Cl21 0.00358 0.00715 -0.01330
Cl22 0.00038 0.00130 0.00146
Cl23 -0.00048 0.00083 0.00016
Cl24 -0.00003 -0.00066 -0.00100
Cl25 -0.00059 0.00297 0.00085
Cl26 -0.00734 -0.11971 -0.00971
Cl27 0.00140 -0.00181 -0.00023
Cl28 -0.00087 0.00111 0.00058
Cl29 -0.00127 0.00188 0.00010
Cl30 0.00093 -0.00079 -0.00096
Cl31 -0.00108 0.00167 -0.00051
Cl32 0.00049 -0.00128 -0.00081
Cl33 0.00007 -0.00087 -0.00018
Cl34 -0.00052 -0.00025 0.00060
Cl35 -0.00068 0.00119 0.00010
Cl36 0.00156 -0.00088 -0.00073
Cl37 -0.00031 0.00059 0.00154
Cl38 0.00036 -0.00031 0.00021
Cl39 0.01004 0.01299 -0.00429
Cl40 -0.00781 0.00442 -0.00297
Cl41 0.00102 -0.00061 -0.00196
Cl42 0.00239 -0.00159 0.00205
Bi1 -0.00040 -0.00006 -0.00053
Bi2 0.00073 0.00240 0.00259
Bi3 -0.00412 -0.00256 0.00170
Bi4 0.00090 0.00217 -0.00124

Cl26 moved by -0.00360 -0.01456 -0.00002
Al1 0.00050 0.00080 0.00076
Al2 -0.00179 -0.05729 0.00639
Al3 -0.00025 0.00059 0.00068
Al4 -0.00012 0.00079 -0.00004
Al5 -0.00097 -0.00034 0.00068
Al6 0.00039 0.00181 0.00089
Al7 -0.00108 -0.02131 -0.02142
Al8 0.00006 0.00043 0.00063
Al9 0.00072 0.00503 -0.00125
Al10 0.00029 -0.00104 0.00050
Cl1 -0.00039 0.00080 -0.00010
Cl2 0.00054 -0.00246 0.00098
Cl3 0.00045 -0.00090 -0.00014
Cl4 -0.00058 0.00013 -0.00009
Cl5 0.00023 0.00076 0.00019
Cl6 0.00232 -0.00232 0.00557
Cl7 0.00252 -0.02329 -0.01887
Cl8 0.00025 -0.00124 -0.00035
Cl9 0.00074 -0.00174 -0.00002
Cl10 -0.00070 0.00006 0.00003
Cl11 -0.00079 0.00071 0.00011
Cl12 0.00052 -0.00093 -0.00075
Cl13 -0.00013 0.00099 0.00030
Cl14 0.00066 -0.00134 -0.00120
Cl15 0.00060 -0.00107 -0.00023
Cl16 -0.00021 0.00007 0.00098
Cl17 -0.00122 -0.00083 0.00115
Cl18 -0.00036 -0.00158 -0.00032
Cl19 0.00000 -0.00031 -0.00022
Cl20 0.00052 0.00041 -0.00114
Cl21 -0.00266 -0.00890 0.01240
Cl22 -0.00176 0.00087 0.00079
Cl23 -0.00060 0.00032 0.00037
Cl24 -0.00010 -0.00090 -0.00076
Cl25 -0.00084 0.00010 0.00065
Cl26 0.00741 0.12384 0.00919
Cl27 0.00062 -0.00046 -0.00130
Cl28 -0.00078 0.00102 -0.00010
Cl29 -0.00071 -0.00087 0.00041
Cl30 -0.00010 -0.00118 -0.00142
Cl31 -0.00131 0.00074 0.00076
Cl32 0.00070 -0.00128 0.00073
Cl33 0.00000 -0.00030 -0.00027
Cl34 -0.00052 0.00150 0.00021
Cl35 -0.00096 0.00091 0.00030
Cl36 0.00172 -0.00088 -0.00089
Cl37 -0.00016 0.00067 0.00081
Cl38 0.00034 -0.00041 -0.00048
Cl39 -0.00948 -0.01355 0.00387
Cl40 0.00641 -0.00321 0.00459
Cl41 -0.00332 0.00307 0.00291
Cl42 -0.00095 0.00038 -0.00269
Bi1 -0.00033 0.00205 -0.00087
Bi2 -0.00191 -0.00197 -0.00160
Bi3 0.00608 0.00236 -0.00124
Bi4 0.00048 0.00067 -0.00010

Cl26 moved by 0.00005 0.00069 0.01498
Al1 0.00044 0.00076 -0.00104
Al2 -0.00032 0.00797 0.01353
Al3 0.00027 -0.00036 0.00215
Al4 -0.00043 0.00084 -0.00193
Al5 -0.00114 -0.00048 -0.00250
Al6 -0.00009 0.00002 0.00172
Al7 -0.00116 0.01044 0.04088
Al8 -0.00053 -0.00066 0.00032
Al9 0.00055 0.00241 0.00059
Al10 0.00017 -0.00135 -0.00460
Cl1 -0.00030 0.00048 0.00120
Cl2 0.00053 -0.00205 0.00068
Cl3 0.00043 -0.00105 0.00024
Cl4 -0.00038 0.00037 0.00060
Cl5 0.00123 0.00078 0.00003
Cl6 0.00453 -0.01020 0.01633
Cl7 -0.00123 0.02114 0.00487
Cl8 0.00020 -0.00123 0.00058
Cl9 0.00038 -0.00106 -0.00040
Cl10 -0.00021 0.00004 -0.00046
Cl11 -0.00021 0.00106 0.00030
Cl12 0.00051 -0.00079 -0.00022
Cl13 0.00014 0.00031 0.00121
Cl14 0.00058 -0.00087 -0.00163
Cl15 0.00061 -0.00084 0.00011
Cl16 -0.00014 0.00021 0.00144
Cl17 -0.00090 -0.00012 -0.00037
Cl18 0.00004 -0.00104 -0.00069
Cl19 0.00007 0.00013 -0.00039
Cl20 0.00053 -0.00021 0.00022
Cl21 -0.00244 -0.01093 0.01051
Cl22 -0.00176 0.00076 0.00019
Cl23 -0.00066 0.00034 0.00070
Cl24 0.00016 -0.00064 -0.00004
Cl25 -0.00071 0.00173 0.00093
Cl26 0.00271 -0.01586 -0.10521
Cl27 0.00216 -0.00052 -0.00014
Cl28 -0.00107 0.00132 0.00173
Cl29 -0.00091 0.00037 0.00001
Cl30 -0.00004 -0.00124 -0.00221
Cl31 -0.00127 0.00089 0.00095
Cl32 0.00078 -0.00154 0.00151
Cl33 0.00088 0.00012 0.00055
Cl34 -0.00017 0.00109 0.00208
Cl35 -0.00102 0.00096 0.00066
Cl36 0.00163 -0.00080 -0.00012
Cl37 -0.00034 0.00104 0.00040
Cl38 0.00039 -0.00003 -0.00073
Cl39 -0.00273 -0.00595 -0.00039
Cl40 0.00417 -0.00373 0.00118
Cl41 -0.01130 0.00065 0.00839
Cl42 0.00944 0.00184 0.01241
Bi1 -0.00055 0.00116 -0.00257
Bi2 -0.00718 0.00034 -0.00352
Bi3 0.00520 0.00400 0.00008
Bi4 0.00045 -0.00001 -0.00013

Cl26 moved by -0.00005 -0.00069 -0.01498
Al1 0.00019 -0.00073 0.00312
Al2 -0.00008 -0.00806 -0.01484
Al3 -0.00058 -0.00018 -0.00206
Al4 0.00023 -0.00011 0.00253
Al5 -0.00124 -0.00012 0.00361
Al6 -0.00032 0.00002 -0.00178
Al7 0.00169 -0.01181 -0.04659
Al8 0.00059 0.00128 0.00077
Al9 0.00058 -0.00256 -0.00095
Al10 0.00031 0.00062 0.00615
Cl1 -0.00040 0.00059 -0.00147
Cl2 0.00044 -0.00096 -0.00025
Cl3 0.00058 -0.00026 -0.00081
Cl4 -0.00092 -0.00003 -0.00090
Cl5 -0.00167 -0.00060 0.00041
Cl6 -0.00202 0.00765 -0.01726
Cl7 0.00094 -0.02106 -0.00414
Cl8 0.00048 0.00057 -0.00176
Cl9 0.00068 -0.00083 0.00027
Cl10 -0.00028 0.00106 0.00181
Cl11 -0.00106 -0.00027 -0.00023
Cl12 0.00034 -0.00095 -0.00148
Cl13 -0.00040 0.00162 -0.00110
Cl14 0.00076 -0.00149 -0.00001
Cl15 0.00073 -0.00091 -0.00067
Cl16 -0.00023 0.00013 0.00010
Cl17 -0.00100 0.00144 0.00129
Cl18 0.00115 0.00019 0.00097
Cl19 0.00001 0.00015 0.00002
Cl20 0.00060 0.00047 -0.00278
Cl21 0.00340 0.00938 -0.01146
Cl22 0.00038 0.00142 0.00207
Cl23 -0.00043 0.00081 -0.00017
Cl24 -0.00030 -0.00092 -0.00173
Cl25 -0.00072 0.00130 0.00055
Cl26 -0.00272 0.01619 0.11087
Cl27 -0.00013 -0.00174 -0.00138
Cl28 -0.00060 0.00082 -0.00123
Cl29 -0.00105 0.00062 0.00051
Cl30 0.00085 -0.00071 -0.00016
Cl31 -0.00113 0.00153 -0.00070
Cl32 0.00041 -0.00102 -0.00160
Cl33 -0.00082 -0.00131 -0.00102
Cl34 -0.00087 0.00015 -0.00127
Cl35 -0.00062 0.00114 -0.00027
Cl36 0.00165 -0.00095 -0.00150
Cl37 -0.00013 0.00022 0.00195
Cl38 0.00031 -0.00070 0.00048
Cl39 0.00365 0.00577 -0.00018
Cl40 -0.00570 0.00499 0.00035
Cl41 0.00931 0.00182 -0.00765
Cl42 -0.00832 -0.00315 -0.01339
Bi1 -0.00016 0.00083 0.00121
Bi2 0.00594 0.00008 0.00456
Bi3 -0.00324 -0.00426 0.00036
Bi4 0.00093 0.00285 -0.00121

Cl27 moved by 0.01500 -0.00003 -0.00002
Al1 0.00029 -0.00045 0.00186
Al2 -0.00210 -0.00083 -0.00154
Al3 0.00065 -0.00248 0.00325
Al4 0.00005 0.00014 0.00275
Al5 -0.00547 -0.00253 -0.00792
Al6 -0.00073 -0.00072 0.00017
Al7 -0.00001 0.00005 -0.00146
Al8 0.00038 0.00058 0.00102
Al9 0.00020 0.00144 -0.00091
Al10 0.00000 -0.00026 -0.00015
Cl1 0.00004 0.00027 0.00112
Cl2 0.00078 -0.00222 0.00048
Cl3 0.00069 -0.00054 -0.00057
Cl4 -0.00111 0.00019 -0.00060
Cl5 -0.00299 -0.00656 0.00142
Cl6 0.00133 0.00042 -0.00097
Cl7 0.00005 0.00026 0.00071
Cl8 0.00032 -0.00019 -0.00086
Cl9 0.00059 -0.00045 -0.00058
Cl10 0.00007 0.00051 0.00096
Cl11 -0.00068 0.00015 0.00015
Cl12 0.00019 -0.00082 -0.00124
Cl13 -0.00134 0.00609 -0.00373
Cl14 -0.00125 0.00308 -0.00410
Cl15 0.00252 0.00058 -0.00014
Cl16 -0.00001 0.00039 0.00057
Cl17 -0.00069 0.00075 0.00062
Cl18 0.00116 -0.00060 0.00030
Cl19 0.00007 0.00027 -0.00043
Cl20 0.00129 0.00014 -0.00115
Cl21 0.00034 -0.00106 -0.00020
Cl22 -0.00121 0.00139 0.00038
Cl23 -0.00046 0.00103 -0.00038
Cl24 -0.00010 -0.00097 -0.00149
Cl25 0.00073 -0.00137 0.00150
Cl26 0.00050 -0.00029 0.00131
Cl27 -0.06286 0.00972 -0.00169
Cl28 0.01938 -0.00117 0.00915
Cl29 -0.00048 0.00121 -0.00019
Cl30 -0.00066 -0.00072 -0.00182
Cl31 -0.00122 0.00146 -0.00011
Cl32 0.00067 -0.00110 -0.00077
Cl33 -0.00010 -0.00088 -0.00012
Cl34 -0.00023 0.00056 0.00052
Cl35 0.00600 0.00102 -0.00082
Cl36 0.00142 -0.00058 0.00330
Cl37 -0.00119 0.00114 -0.00439
Cl38 0.00037 -0.00038 -0.00016
Cl39 0.00091 -0.00029 -0.00011
Cl40 0.00002 0.00117 0.00246
Cl41 -0.00126 0.00111 0.00057
Cl42 0.00102 -0.00066 -0.00017
Bi1 -0.00512 0.00484 0.00179
Bi2 0.01012 -0.01589 0.00421
Bi3 0.00186 -0.00010 0.00068
Bi4 0.03725 0.00417 -0.00248

Cl27 moved by -0.01500 0.00003 0.00002
Al1 0.00030 0.00047 0.00023
Al2 0.00162 0.00095 0.00018
Al3 -0.00094 0.00193 -0.00312
Al4 -0.00025 0.00059 -0.00203
Al5 0.00313 0.00190 0.00890
Al6 0.00033 0.00075 -0.00021
Al7 0.00024 -0.00031 0.00093
Al8 -0.00031 0.00003 0.00010
Al9 0.00092 -0.00155 0.00056
Al10 0.00051 -0.00046 0.00166
Cl1 -0.00074 0.00079 -0.00136
Cl2 0.00019 -0.00078 -0.00005
Cl3 0.00034 -0.00076 -0.00001
Cl4 -0.00021 0.00015 0.00027
Cl5 0.00257 0.00661 -0.00097
Cl6 0.00119 -0.00279 -0.00033
Cl7 -0.00034 0.00006 -0.00003
Cl8 0.00036 -0.00047 -0.00033
Cl9 0.00046 -0.00143 0.00045
Cl10 -0.00056 0.00058 0.00038
Cl11 -0.00060 0.00064 -0.00008
Cl12 0.00065 -0.00092 -0.00048
Cl13 0.00100 -0.00395 0.00368
Cl14 0.00256 -0.00537 0.00242
Cl15 -0.00119 -0.00230 -0.00042
Cl16 -0.00034 -0.00005 0.00096
Cl17 -0.00120 0.00056 0.00031
Cl18 0.00002 -0.00025 -0.00003
Cl19 0.00001 0.00001 0.00005
Cl20 -0.00016 0.00012 -0.00139
Cl21 0.00060 -0.00071 -0.00051
Cl22 -0.00018 0.00079 0.00186
Cl23 -0.00061 0.00013 0.00089
Cl24 -0.00002 -0.00059 -0.00026
Cl25 -0.00219 0.00447 -0.00005
Cl26 -0.00025 -0.00091 -0.00094
Cl27 0.06178 -0.01213 0.00020
Cl28 -0.02059 0.00324 -0.00850
Cl29 -0.00148 -0.00021 0.00070
Cl30 0.00146 -0.00124 -0.00054
Cl31 -0.00118 0.00096 0.00036
Cl32 0.00052 -0.00146 0.00065
Cl33 0.00015 -0.00030 -0.00034
Cl34 -0.00080 0.00068 0.00029
Cl35 -0.00770 0.00111 0.00133
Cl36 0.00184 -0.00118 -0.00486
Cl37 0.00071 0.00013 0.00665
Cl38 0.00032 -0.00035 -0.00010
Cl39 -0.00005 0.00000 -0.00041
Cl40 -0.00143 0.00005 -0.00078
Cl41 -0.00092 0.00137 0.00029
Cl42 0.00035 -0.00059 -0.00059
Bi1 0.00435 -0.00293 -0.00319
Bi2 -0.01142 0.01621 -0.00319
Bi3 0.00011 -0.00016 -0.00023
Bi4 -0.03294 -0.00112 0.00102

Cl27 moved by 0.00360 0.01456 0.00002
Al1 -0.00166 -0.00196 -0.00098
Al2 -0.00381 -0.00058 -0.00323
Al3 -0.00102 -0.00208 0.00218
Al4 -0.00112 0.00077 0.00931
Al5 -0.00202 -0.00113 -0.00383
Al6 -0.00022 -0.00100 0.00036
Al7 -0.00001 0.00070 -0.00084
Al8 0.00077 0.00063 0.00204
Al9 0.00004 -0.00231 0.00033
Al10 0.00041 0.00031 0.00012
Cl1 -0.00032 -0.00025 0.00073
Cl2 0.00030 -0.00018 -0.00015
Cl3 0.00208 0.00080 -0.00079
Cl4 -0.00168 -0.00006 -0.00175
Cl5 -0.00731 -0.00490 0.00093
Cl6 0.00595 -0.00176 0.00154
Cl7 0.00030 -0.00010 0.00097
Cl8 0.00064 -0.00003 -0.00096
Cl9 0.00070 -0.00023 -0.00038
Cl10 -0.00030 0.00083 0.00051
Cl11 -0.00095 0.00016 -0.00001
Cl12 0.00018 -0.00076 -0.00165
Cl13 -0.00566 0.01871 -0.01344
Cl14 0.00106 -0.00077 -0.00134
Cl15 0.00017 0.00011 0.00009
Cl16 0.00008 0.00447 0.00550
Cl17 0.00001 0.00161 0.00050
Cl18 0.00030 0.00003 0.00013
Cl19 -0.00002 0.00048 -0.00069
Cl20 0.00071 -0.00011 -0.00073
Cl21 0.00027 -0.00124 -0.00022
Cl22 -0.00078 0.00124 0.00040
Cl23 0.00093 0.00225 -0.00138
Cl24 0.00010 -0.00018 0.00008
Cl25 -0.00219 0.00466 0.00007
Cl26 0.00060 -0.00128 0.00109
Cl27 -0.00356 -0.06027 0.00919
Cl28 0.01031 0.00018 0.00491
Cl29 -0.00073 0.00113 -0.00014
Cl30 0.00041 -0.00063 -0.00336
Cl31 -0.00099 0.00145 -0.00005
Cl32 0.00021 -0.00263 -0.00363
Cl33 -0.00038 -0.00106 -0.00024
Cl34 -0.00032 0.00047 0.00050
Cl35 0.00004 0.00135 0.00074
Cl36 0.00197 -0.00053 0.00075
Cl37 -0.00064 0.00070 -0.00235
Cl38 0.00030 -0.00021 -0.00025
Cl39 0.00091 0.00025 -0.00001
Cl40 0.00183 0.00117 0.00640
Cl41 -0.00128 0.00069 0.00061
Cl42 0.00083 -0.00080 -0.00035
Bi1 0.00320 -0.00340 -0.00332
Bi2 0.00437 0.03292 -0.00332
Bi3 0.00178 0.00062 0.00172
Bi4 -0.00481 0.01177 -0.00236

Cl27 moved by -0.00360 -0.01456 -0.00002
Al1 0.00232 0.00203 0.00303
Al2 0.00343 0.00067 0.00189
Al3 0.00072 0.00159 -0.00210
Al4 0.00093 -0.00008 -0.00885
Al5 -0.00034 0.00056 0.00502
Al6 -0.00019 0.00106 -0.00041
Al7 0.00025 -0.00098 0.00028
Al8 -0.00073 -0.00004 -0.00096
Al9 0.00109 0.00222 -0.00069
Al10 0.00009 -0.00106 0.00141
Cl1 -0.00039 0.00133 -0.00101
Cl2 0.00068 -0.00285 0.00059
Cl3 -0.00109 -0.00211 0.00023
Cl4 0.00039 0.00040 0.00146
Cl5 0.00694 0.00509 -0.00050
Cl6 -0.00353 -0.00053 -0.00288
Cl7 -0.00061 0.00043 -0.00030
Cl8 0.00004 -0.00064 -0.00022
Cl9 0.00035 -0.00166 0.00026
Cl10 -0.00019 0.00026 0.00084
Cl11 -0.00032 0.00064 0.00007
Cl12 0.00067 -0.00097 -0.00004
Cl13 0.00550 -0.01715 0.01381
Cl14 0.00036 -0.00164 -0.00027
Cl15 0.00115 -0.00189 -0.00065
Cl16 -0.00046 -0.00401 -0.00384
Cl17 -0.00191 -0.00030 0.00043
Cl18 0.00088 -0.00088 0.00014
Cl19 0.00011 -0.00021 0.00032
Cl20 0.00042 0.00038 -0.00184
Cl21 0.00066 -0.00053 -0.00049
Cl22 -0.00060 0.00093 0.00186
Cl23 -0.00203 -0.00112 0.00193
Cl24 -0.00025 -0.00139 -0.00185
Cl25 0.00072 -0.00163 0.00139
Cl26 -0.00035 0.00011 -0.00070
Cl27 0.00535 0.06106 -0.01144
Cl28 -0.01211 0.00198 -0.00451
Cl29 -0.00123 -0.00016 0.00066
Cl30 0.00041 -0.00133 0.00097
Cl31 -0.00141 0.00096 0.00031
Cl32 0.00099 0.00011 0.00361
Cl33 0.00044 -0.00011 -0.00023
Cl34 -0.00072 0.00078 0.00031
Cl35 -0.00167 0.00073 -0.00037
Cl36 0.00132 -0.00122 -0.00242
Cl37 0.00017 0.00055 0.00473
Cl38 0.00040 -0.00052 -0.00001
Cl39 -0.00006 -0.00053 -0.00052
Cl40 -0.00331 0.00002 -0.00486
Cl41 -0.00091 0.00180 0.00026
Cl42 0.00053 -0.00046 -0.00040
Bi1 -0.00388 0.00547 0.00196
Bi2 -0.00561 -0.03540 0.00485
Bi3 0.00019 -0.00086 -0.00129
Bi4 0.00640 -0.00890 0.00102

Cl27 moved by 0.00005 0.00069 0.01498
Al1 0.00047 0.00021 0.00019
Al2 -0.00018 -0.00045 -0.00048
Al3 0.00041 0.00024 -0.00049
Al4 -0.00022 0.00096 -0.00050
Al5 -0.00032 0.00009 0.00165
Al6 -0.00009 0.00024 -0.00025
Al7 0.00005 -0.00034 -0.00100
Al8 -0.00018 0.00028 0.00008
Al9 0.00059 0.00002 0.00011
Al10 0.00025 -0.00029 0.00040
Cl1 -0.00042 0.00040 -0.00014
Cl2 0.00043 -0.00126 -0.00013
Cl3 0.00034 -0.00072 -0.00006
Cl4 -0.00042 0.00014 0.00009
Cl5 0.00038 0.00086 -0.00052
Cl6 0.00075 -0.00071 -0.00088
Cl7 -0.00028 0.00030 0.00035
Cl8 0.00030 -0.00045 -0.00022
Cl9 0.00038 -0.00107 0.00003
Cl10 -0.00024 0.00055 0.00070
Cl11 -0.00062 0.00043 0.00009
Cl12 0.00058 -0.00090 -0.00045
Cl13 0.00036 -0.00042 0.00136
Cl14 0.00042 -0.00095 -0.00072
Cl15 0.00044 -0.00087 -0.00034
Cl16 -0.00014 0.00230 0.00212
Cl17 -0.00089 0.00068 0.00041
Cl18 0.00057 -0.00051 0.00009
Cl19 0.00004 0.00007 0.00002
Cl20 0.00036 0.00006 -0.00091
Cl21 0.00049 -0.00092 -0.00029
Cl22 -0.00072 0.00119 0.00132
Cl23 -0.00059 0.00042 0.00049
Cl24 -0.00013 -0.00079 -0.00082
Cl25 -0.00020 0.00074 0.00069
Cl26 0.00044 -0.00016 0.00082
Cl27 0.00055 0.00662 -0.01237
Cl28 -0.00268 0.00121 -0.00043
Cl29 -0.00109 0.00028 0.00036
Cl30 0.00018 -0.00165 0.00099
Cl31 -0.00124 0.00108 0.00057
Cl32 0.00030 -0.00363 -0.00138
Cl33 0.00007 -0.00053 -0.00018
Cl34 -0.00050 0.00067 0.00058
Cl35 -0.00405 0.00144 0.00164
Cl36 0.00243 -0.00105 -0.00356
Cl37 -0.00135 0.00005 -0.00004
Cl38 0.00036 -0.00039 0.00001
Cl39 0.00047 -0.00006 -0.00034
Cl40 -0.00107 0.00141 -0.00178
Cl41 -0.00105 0.00123 0.00048
Cl42 0.00074 -0.00057 -0.00009
Bi1 0.00044 0.00015 0.00035
Bi2 -0.00052 -0.00646 0.00820
Bi3 0.00081 -0.00019 -0.00147
Bi4 0.00477 0.00103 0.00563

Cl27 moved by -0.00005 -0.00069 -0.01498
Al1 0.00015 -0.00018 0.00189
Al2 -0.00023 0.00056 -0.00089
Al3 -0.00073 -0.00077 0.00057
Al4 0.00002 -0.00020 0.00114
Al5 -0.00205 -0.00067 -0.00048
Al6 -0.00031 -0.00020 0.00020
Al7 0.00019 0.00008 0.00046
Al8 0.00022 0.00032 0.00103
Al9 0.00054 -0.00013 -0.00048
Al10 0.00025 -0.00044 0.00113
Cl1 -0.00029 0.00067 -0.00013
Cl2 0.00054 -0.00175 0.00058
Cl3 0.00067 -0.00059 -0.00051
Cl4 -0.00088 0.00020 -0.00041
Cl5 -0.00083 -0.00067 0.00096
Cl6 0.00176 -0.00157 -0.00043
Cl7 -0.00001 0.00002 0.00032
Cl8 0.00038 -0.00022 -0.00097
Cl9 0.00068 -0.00081 -0.00016
Cl10 -0.00024 0.00054 0.00065
Cl11 -0.00066 0.00036 -0.00003
Cl12 0.00027 -0.00084 -0.00125
Cl13 -0.00064 0.00242 -0.00131
Cl14 0.00093 -0.00144 -0.00090
Cl15 0.00089 -0.00088 -0.00023
Cl16 -0.00022 -0.00191 -0.00057
Cl17 -0.00101 0.00063 0.00052
Cl18 0.00061 -0.00034 0.00019
Cl19 0.00004 0.00021 -0.00039
Cl20 0.00076 0.00020 -0.00165
Cl21 0.00044 -0.00086 -0.00042
Cl22 -0.00066 0.00099 0.00093
Cl23 -0.00049 0.00073 0.00003
Cl24 -0.00001 -0.00077 -0.00095
Cl25 -0.00124 0.00230 0.00080
Cl26 -0.00020 -0.00103 -0.00044
Cl27 0.00187 -0.00921 0.01100
Cl28 0.00093 0.00093 0.00086
Cl29 -0.00087 0.00071 0.00016
Cl30 0.00065 -0.00027 -0.00343
Cl31 -0.00116 0.00133 -0.00033
Cl32 0.00089 0.00098 0.00132
Cl33 -0.00001 -0.00064 -0.00028
Cl34 -0.00054 0.00057 0.00022
Cl35 0.00232 0.00066 -0.00121
Cl36 0.00090 -0.00071 0.00194
Cl37 0.00094 0.00123 0.00240
Cl38 0.00034 -0.00033 -0.00027
Cl39 0.00038 -0.00023 -0.00018
Cl40 -0.00039 -0.00024 0.00340
Cl41 -0.00114 0.00126 0.00038
Cl42 0.00062 -0.00068 -0.00067
Bi1 -0.00115 0.00185 -0.00174
Bi2 -0.00068 0.00711 -0.00732
Bi3 0.00116 -0.00005 0.00193
Bi4 -0.00371 0.00181 -0.00702

Cl28 moved by 0.01500 -0.00003 -0.00002
Al1 -0.00052 0.00017 0.00112
Al2 -0.00111 0.00017 -0.00002
Al3 0.00037 0.00017 -0.00241
Al4 -0.00003 0.00008 0.00127
Al5 0.01264 -0.00458 -0.01842
Al6 0.00046 0.00007 -0.00035
Al7 -0.00006 -0.00025 -0.00066
Al8 0.00054 0.00031 0.00029
Al9 0.00110 -0.00092 0.00068
Al10 0.00072 -0.00069 -0.00130
Cl1 -0.00140 0.00010 0.00263
Cl2 0.00029 -0.00035 -0.00053
Cl3 0.00087 -0.00061 -0.00039
Cl4 -0.00098 0.00019 -0.00022
Cl5 0.00321 0.00440 -0.00001
Cl6 0.00789 -0.00581 -0.00105
Cl7 -0.00003 0.00006 0.00050
Cl8 0.00043 -0.00044 -0.00035
Cl9 0.00019 -0.00116 0.00035
Cl10 -0.00050 0.00059 0.00049
Cl11 -0.00098 0.00011 0.00043
Cl12 0.00031 -0.00082 -0.00091
Cl13 -0.00042 0.00252 -0.00129
Cl14 -0.00144 -0.00476 0.00210
Cl15 -0.00067 0.00275 0.00146
Cl16 0.00121 0.00010 0.00065
Cl17 -0.00054 0.00080 0.00026
Cl18 0.00002 -0.00045 0.00009
Cl19 -0.00008 0.00014 -0.00005
Cl20 -0.00010 0.00024 -0.00091
Cl21 0.00069 -0.00078 -0.00033
Cl22 -0.00055 0.00109 0.00152
Cl23 -0.00049 0.00060 0.00015
Cl24 0.00060 -0.00056 -0.00057
Cl25 -0.00005 0.00309 -0.00016
Cl26 0.00031 -0.00069 -0.00005
Cl27 0.02079 0.00542 -0.00292
Cl28 -0.10773 0.01640 0.00626
Cl29 -0.00156 0.00040 0.00062
Cl30 0.00083 -0.00088 -0.00045
Cl31 -0.00079 0.00113 0.00043
Cl32 0.00052 -0.00105 -0.00065
Cl33 -0.00049 -0.00053 0.00002
Cl34 -0.00042 0.00074 0.00094
Cl35 0.01560 0.00574 0.01438
Cl36 0.00742 -0.00372 -0.01028
Cl37 -0.00235 0.00080 0.00387
Cl38 0.00024 -0.00036 0.00000
Cl39 0.00053 -0.00022 -0.00020
Cl40 0.00028 0.00080 0.00107
Cl41 -0.00079 0.00130 0.00047
Cl42 0.00060 -0.00057 -0.00007
Bi1 -0.00590 -0.00436 0.00065
Bi2 -0.00500 -0.00788 0.00229
Bi3 0.00036 -0.00028 -0.00085
Bi4 0.05595 -0.00776 0.00038

Cl28 moved by -0.01500 0.00003 0.00002
Al1 0.00115 -0.00014 0.00096
Al2 0.00070 -0.00006 -0.00132
Al3 -0.00068 -0.00070 0.00253
Al4 -0.00017 0.00066 -0.00070
Al5 -0.01481 0.00407 0.01975
Al6 -0.00087 -0.00003 0.00032
Al7 0.00031 -0.00001 0.00015
Al8 -0.00051 0.00029 0.00083
Al9 0.00004 0.00080 -0.00105
Al10 -0.00022 -0.00003 0.00292
Cl1 0.00069 0.00103 -0.00308
Cl2 0.00068 -0.00266 0.00099
Cl3 0.00013 -0.00070 -0.00018
Cl4 -0.00030 0.00015 -0.00009
Cl5 -0.00372 -0.00431 0.00044
Cl6 -0.00533 0.00338 -0.00030
Cl7 -0.00027 0.00027 0.00016
Cl8 0.00025 -0.00022 -0.00084
Cl9 0.00086 -0.00072 -0.00048
Cl10 0.00001 0.00050 0.00086
Cl11 -0.00028 0.00070 -0.00039
Cl12 0.00054 -0.00092 -0.00079
Cl13 0.00017 -0.00062 0.00143
Cl14 0.00282 0.00245 -0.00377
Cl15 0.00192 -0.00468 -0.00210
Cl16 -0.00159 0.00024 0.00090
Cl17 -0.00137 0.00051 0.00067
Cl18 0.00116 -0.00040 0.00019
Cl19 0.00017 0.00014 -0.00033
Cl20 0.00122 0.00001 -0.00167
Cl21 0.00024 -0.00100 -0.00038
Cl22 -0.00084 0.00108 0.00072
Cl23 -0.00059 0.00055 0.00038
Cl24 -0.00074 -0.00100 -0.00119
Cl25 -0.00137 -0.00002 0.00164
Cl26 -0.00006 -0.00051 0.00042
Cl27 -0.01918 -0.00779 0.00143
Cl28 0.11015 -0.01474 -0.00552
Cl29 -0.00039 0.00059 -0.00011
Cl30 -0.00001 -0.00108 -0.00193
Cl31 -0.00161 0.00129 -0.00019
Cl32 0.00067 -0.00152 0.00058
Cl33 0.00056 -0.00065 -0.00049
Cl34 -0.00063 0.00050 -0.00015
Cl35 -0.01704 -0.00359 -0.01361
Cl36 -0.00422 0.00201 0.00889
Cl37 0.00191 0.00046 -0.00153
Cl38 0.00046 -0.00037 -0.00027
Cl39 0.00032 -0.00006 -0.00032
Cl40 -0.00174 0.00041 0.00054
Cl41 -0.00140 0.00119 0.00039
Cl42 0.00076 -0.00068 -0.00069
Bi1 0.00526 0.00631 -0.00209
Bi2 0.00378 0.00839 -0.00134
Bi3 0.00161 0.00003 0.00132
Bi4 -0.05862 0.01122 -0.00247

Cl28 moved by 0.00360 0.01456 0.00002
Al1 -0.00002 -0.00018 0.00067
Al2 -0.00049 -0.00021 -0.00097
Al3 -0.00024 0.00016 -0.00036
Al4 0.00005 -0.00015 0.00055
Al5 0.00133 0.00992 0.00596
Al6 -0.00003 0.00006 -0.00010
Al7 0.00010 0.00000 -0.00043
Al8 -0.00028 0.00003 0.00025
Al9 0.00065 -0.00091 0.00046
Al10 0.00017 0.00093 0.00225
Cl1 -0.00052 0.00184 -0.00774
Cl2 0.00051 -0.00108 -0.00031
Cl3 0.00060 -0.00042 -0.00031
Cl4 -0.00071 0.00033 0.00009
Cl5 0.00568 0.00090 0.00047
Cl6 -0.00152 0.00243 -0.00003
Cl7 -0.00012 0.00020 0.00042
Cl8 0.00037 -0.00038 -0.00032
Cl9 0.00050 -0.00100 0.00006
Cl10 -0.00032 0.00063 0.00057
Cl11 -0.00041 0.00084 -0.00038
Cl12 0.00039 -0.00078 -0.00078
Cl13 -0.00017 0.00155 -0.00043
Cl14 -0.00089 -0.00283 0.00000
Cl15 0.00311 0.01449 0.01077
Cl16 0.00081 0.00034 0.00105
Cl17 -0.00074 0.00098 0.00036
Cl18 0.00040 -0.00046 0.00006
Cl19 0.00005 0.00021 -0.00009
Cl20 0.00039 -0.00074 -0.00091
Cl21 0.00046 -0.00099 -0.00031
Cl22 -0.00063 0.00108 0.00129
Cl23 -0.00062 0.00073 0.00020
Cl24 0.00047 -0.00072 -0.00074
Cl25 0.00003 0.00290 -0.00026
Cl26 0.00012 -0.00056 0.00037
Cl27 0.00374 0.00011 -0.00114
Cl28 -0.01221 -0.03151 -0.01608
Cl29 -0.00107 0.00037 0.00041
Cl30 0.00055 -0.00102 -0.00103
Cl31 -0.00112 0.00113 0.00043
Cl32 0.00051 -0.00119 -0.00047
Cl33 0.00024 -0.00057 -0.00031
Cl34 -0.00074 0.00052 0.00023
Cl35 0.00459 0.00036 0.00500
Cl36 0.00032 -0.00324 -0.00165
Cl37 0.00003 0.00039 0.00146
Cl38 0.00036 -0.00028 -0.00013
Cl39 0.00048 0.00018 -0.00029
Cl40 -0.00055 0.00065 0.00092
Cl41 -0.00114 0.00112 0.00047
Cl42 0.00069 -0.00069 -0.00027
Bi1 -0.00517 -0.00051 0.00055
Bi2 -0.00252 -0.00084 0.00151
Bi3 0.00088 0.00011 -0.00035
Bi4 0.00365 0.00579 -0.00065

Cl28 moved by -0.00360 -0.01456 -0.00002
Al1 0.00065 0.00022 0.00142
Al2 0.00007 0.00033 -0.00039
Al3 -0.00006 -0.00069 0.00046
Al4 -0.00024 0.00088 0.00005
Al5 -0.00365 -0.01063 -0.00486
Al6 -0.00037 -0.00002 0.00005
Al7 0.00013 -0.00026 -0.00009
Al8 0.00033 0.00057 0.00086
Al9 0.00048 0.00081 -0.00083
Al10 0.00034 -0.00167 -0.00071
Cl1 -0.00018 -0.00077 0.00754
Cl2 0.00047 -0.00194 0.00075
Cl3 0.00040 -0.00089 -0.00026
Cl4 -0.00059 0.00002 -0.00040
Cl5 -0.00632 -0.00079 -0.00004
Cl6 0.00411 -0.00477 -0.00130
Cl7 -0.00017 0.00012 0.00025
Cl8 0.00031 -0.00028 -0.00087
Cl9 0.00055 -0.00089 -0.00019
Cl10 -0.00017 0.00045 0.00078
Cl11 -0.00087 -0.00005 0.00044
Cl12 0.00046 -0.00096 -0.00092
Cl13 -0.00009 0.00038 0.00054
Cl14 0.00219 0.00047 -0.00164
Cl15 -0.00178 -0.01586 -0.01099
Cl16 -0.00117 0.00000 0.00049
Cl17 -0.00116 0.00034 0.00057
Cl18 0.00078 -0.00039 0.00022
Cl19 0.00003 0.00007 -0.00028
Cl20 0.00074 0.00100 -0.00166
Cl21 0.00048 -0.00078 -0.00040
Cl22 -0.00076 0.00110 0.00096
Cl23 -0.00046 0.00042 0.00032
Cl24 -0.00061 -0.00084 -0.00104
Cl25 -0.00143 0.00017 0.00172
Cl26 0.00013 -0.00063 0.00001
Cl27 -0.00161 -0.00233 -0.00041
Cl28 0.01005 0.03357 0.01631
Cl29 -0.00089 0.00061 0.00011
Cl30 0.00026 -0.00094 -0.00134
Cl31 -0.00128 0.00128 -0.00019
Cl32 0.00068 -0.00137 0.00039
Cl33 -0.00018 -0.00060 -0.00016
Cl34 -0.00030 0.00073 0.00057
Cl35 -0.00625 0.00169 -0.00459
Cl36 0.00306 0.00146 -0.00002
Cl37 -0.00053 0.00089 0.00091
Cl38 0.00034 -0.00045 -0.00013
Cl39 0.00037 -0.00048 -0.00024
Cl40 -0.00091 0.00057 0.00070
Cl41 -0.00104 0.00137 0.00039
Cl42 0.00067 -0.00057 -0.00049
Bi1 0.00443 0.00253 -0.00191
Bi2 0.00136 0.00118 -0.00052
Bi3 0.00110 -0.00036 0.00081
Bi4 -0.00191 -0.00299 -0.00076

Cl28 moved by 0.00005 0.00069 0.01498
Al1 0.00017 -0.00045 0.00074
Al2 0.00025 -0.00078 -0.00144
Al3 -0.00084 0.00120 -0.00276
Al4 0.00013 -0.00017 0.00122
Al5 -0.00498 0.00627 0.04173
Al6 0.00006 0.00110 -0.00128
Al7 -0.00017 -0.00029 -0.00288
Al8 0.00090 0.00111 -0.00070
Al9 0.00040 -0.00050 0.00092
Al10 0.00030 -0.00123 -0.00456
Cl1 -0.00032 -0.00484 0.01355
Cl2 0.00038 -0.00043 -0.00127
Cl3 0.00070 -0.00052 -0.00034
Cl4 -0.00107 0.00021 -0.00001
Cl5 0.00113 0.00150 -0.00034
Cl6 0.00087 -0.00032 -0.00119
Cl7 -0.00018 0.00026 0.00107
Cl8 0.00033 -0.00045 0.00003
Cl9 0.00046 -0.00130 0.00035
Cl10 -0.00025 0.00069 0.00107
Cl11 -0.00120 -0.00051 0.00124
Cl12 0.00031 -0.00077 -0.00063
Cl13 -0.00035 0.00206 -0.00126
Cl14 0.00104 -0.00247 0.00060
Cl15 0.00348 0.01269 0.00484
Cl16 0.00074 0.00026 0.00072
Cl17 -0.00093 0.00077 0.00042
Cl18 0.00042 -0.00048 0.00018
Cl19 -0.00009 -0.00015 0.00052
Cl20 0.00029 0.00028 0.00023
Cl21 0.00057 -0.00091 -0.00007
Cl22 -0.00039 0.00116 0.00205
Cl23 -0.00059 0.00084 0.00007
Cl24 0.00038 -0.00082 -0.00118
Cl25 -0.00117 0.00054 -0.00035
Cl26 -0.00015 -0.00019 0.00165
Cl27 0.00987 0.00157 -0.00158
Cl28 0.00519 -0.01915 -0.08757
Cl29 -0.00120 -0.00012 0.00058
Cl30 0.00112 -0.00089 -0.00001
Cl31 -0.00132 0.00153 0.00155
Cl32 0.00050 -0.00133 -0.00109
Cl33 -0.00059 -0.00086 0.00028
Cl34 0.00003 0.00084 0.00159
Cl35 0.01407 0.00480 0.00867
Cl36 -0.01565 0.00259 0.00438
Cl37 0.00219 -0.00057 0.00170
Cl38 0.00023 -0.00056 0.00053
Cl39 0.00034 0.00064 -0.00041
Cl40 -0.00066 0.00062 0.00073
Cl41 -0.00112 0.00111 0.00083
Cl42 0.00091 -0.00053 0.00060
Bi1 -0.00428 -0.00170 0.00460
Bi2 -0.00140 -0.00319 0.00327
Bi3 0.00045 -0.00003 -0.00265
Bi4 -0.00933 0.00188 0.01108

Cl28 moved by -0.00005 -0.00069 -0.01498
Al1 0.00046 0.00048 0.00135
Al2 -0.00068 0.00090 0.00007
Al3 0.00054 -0.00177 0.00284
Al4 -0.00032 0.00090 -0.00061
Al5 0.00252 -0.00577 -0.03567
Al6 -0.00046 -0.00107 0.00123
Al7 0.00041 0.00002 0.00233
Al8 -0.00083 -0.00050 0.00180
Al9 0.00072 0.00041 -0.00129
Al10 0.00020 0.00047 0.00606
Cl1 -0.00039 0.00572 -0.01353
Cl2 0.00059 -0.00259 0.00171
Cl3 0.00031 -0.00079 -0.00023
Cl4 -0.00023 0.00013 -0.00030
Cl5 -0.00156 -0.00129 0.00078
Cl6 0.00160 -0.00192 -0.00012
Cl7 -0.00012 0.00006 -0.00039
Cl8 0.00035 -0.00021 -0.00122
Cl9 0.00059 -0.00058 -0.00047
Cl10 -0.00024 0.00040 0.00029
Cl11 -0.00009 0.00129 -0.00117
Cl12 0.00054 -0.00096 -0.00107
Cl13 0.00009 -0.00011 0.00136
Cl14 0.00027 0.00008 -0.00220
Cl15 -0.00214 -0.01424 -0.00538
Cl16 -0.00110 0.00008 0.00082
Cl17 -0.00096 0.00055 0.00051
Cl18 0.00076 -0.00038 0.00010
Cl19 0.00017 0.00043 -0.00089
Cl20 0.00083 -0.00002 -0.00279
Cl21 0.00037 -0.00087 -0.00064
Cl22 -0.00099 0.00102 0.00020
Cl23 -0.00049 0.00031 0.00046
Cl24 -0.00052 -0.00074 -0.00059
Cl25 -0.00027 0.00248 0.00183
Cl26 0.00042 -0.00102 -0.00129
Cl27 -0.00770 -0.00378 0.00001
Cl28 -0.00700 0.02010 0.08267
Cl29 -0.00076 0.00112 -0.00007
Cl30 -0.00031 -0.00107 -0.00236
Cl31 -0.00108 0.00088 -0.00130
Cl32 0.00069 -0.00123 0.00100
Cl33 0.00064 -0.00032 -0.00075
Cl34 -0.00106 0.00040 -0.00078
Cl35 -0.01543 -0.00267 -0.00812
Cl36 0.01866 -0.00428 -0.00584
Cl37 -0.00279 0.00186 0.00060
Cl38 0.00047 -0.00017 -0.00078
Cl39 0.00051 -0.00094 -0.00011
Cl40 -0.00079 0.00060 0.00090
Cl41 -0.00106 0.00138 0.00003
Cl42 0.00046 -0.00072 -0.00135
Bi1 0.00356 0.00372 -0.00595
Bi2 0.00020 0.00351 -0.00225
Bi3 0.00152 -0.00022 0.00310
Bi4 0.01092 0.00093 -0.01252

Cl29 moved by 0.01500 -0.00003 -0.00002
Al1 -0.00019 0.00046 0.00073
Al2 -0.00138 -0.00002 -0.00096
Al3 0.05691 -0.00454 -0.00170
Al4 0.00026 0.00036 0.00043
Al5 -0.00049 -0.00024 0.00076
Al6 0.01510 -0.01538 0.00338
Al7 -0.00025 0.00061 -0.00028
Al8 0.00081 -0.00209 0.00104
Al9 -0.00097 -0.00215 -0.00474
Al10 0.00055 -0.00094 0.00115
Cl1 -0.00044 0.00067 -0.00029
Cl2 0.00058 -0.00147 0.00066
Cl3 0.00062 -0.00070 -0.00026
Cl4 -0.00109 0.00045 -0.00072
Cl5 0.00017 0.00137 -0.00009
Cl6 0.00166 -0.00104 -0.00041
Cl7 0.00008 0.00024 0.00017
Cl8 0.00040 -0.00064 -0.00028
Cl9 0.01517 -0.02215 0.00514
Cl10 0.01276 0.01305 0.00125
Cl11 -0.00065 0.00088 -0.00008
Cl12 -0.00014 -0.00059 -0.00082
Cl13 -0.00014 0.00105 -0.00013
Cl14 0.00850 -0.00164 -0.01192
Cl15 0.00032 -0.00109 -0.00022
Cl16 0.00026 0.00009 0.00071
Cl17 0.00009 0.00111 0.00091
Cl18 -0.00114 0.00274 0.00246
Cl19 -0.00135 0.00353 -0.00296
Cl20 0.00047 0.00019 -0.00134
Cl21 0.00722 -0.00276 -0.00390
Cl22 0.01410 0.00621 0.01253
Cl23 -0.00061 0.00041 0.00029
Cl24 0.00046 -0.00053 -0.00016
Cl25 0.00308 0.00239 0.00614
Cl26 0.00039 -0.00096 0.00028
Cl27 0.00151 -0.00101 -0.00089
Cl28 -0.00141 0.00112 0.00002
Cl29 -0.13154 0.01357 -0.00135
Cl30 0.00218 -0.00065 -0.00076
Cl31 -0.00096 0.00097 0.00062
Cl32 0.00056 -0.00123 -0.00019
Cl33 -0.00021 -0.00023 -0.00032
Cl34 -0.00046 0.00055 0.00031
Cl35 -0.00097 0.00069 0.00024
Cl36 0.00107 -0.00095 -0.00161
Cl37 0.00597 0.00972 -0.00331
Cl38 -0.00057 0.00013 -0.00010
Cl39 0.00089 0.00059 0.00009
Cl40 -0.00033 0.00054 0.00067
Cl41 -0.00038 0.00132 0.00045
Cl42 0.00072 -0.00055 -0.00053
Bi1 -0.00068 0.00136 -0.00340
Bi2 -0.00131 -0.00014 0.00084
Bi3 -0.00642 -0.00097 -0.00054
Bi4 0.00124 -0.00175 0.00300

Cl29 moved by -0.01500 0.00003 0.00002
Al1 0.00081 -0.00043 0.00136
Al2 0.00097 0.00013 -0.00040
Al3 -0.06334 0.00380 0.00218
Al4 -0.00047 0.00037 0.00017
Al5 -0.00188 -0.00036 0.00035
Al6 -0.01541 0.01534 -0.00339
Al7 0.00049 -0.00086 -0.00026
Al8 -0.00076 0.00275 0.00005
Al9 0.00216 0.00203 0.00437
Al10 -0.00005 0.00021 0.00039
Cl1 -0.00026 0.00040 0.00002
Cl2 0.00039 -0.00154 -0.00023
Cl3 0.00039 -0.00061 -0.00031
Cl4 -0.00021 -0.00011 0.00042
Cl5 -0.00061 -0.00120 0.00053
Cl6 0.00083 -0.00123 -0.00092
Cl7 -0.00037 0.00008 0.00050
Cl8 0.00028 -0.00002 -0.00090
Cl9 -0.01433 0.02072 -0.00539
Cl10 -0.01303 -0.01166 0.00007
Cl11 -0.00063 -0.00010 0.00015
Cl12 0.00100 -0.00115 -0.00088
Cl13 -0.00012 0.00088 0.00025
Cl14 -0.00728 -0.00068 0.01049
Cl15 0.00101 -0.00066 -0.00034
Cl16 -0.00063 0.00025 0.00083
Cl17 -0.00199 0.00020 0.00002
Cl18 0.00226 -0.00372 -0.00227
Cl19 0.00142 -0.00336 0.00270
Cl20 0.00066 0.00007 -0.00122
Cl21 -0.00616 0.00090 0.00307
Cl22 -0.01570 -0.00414 -0.01053
Cl23 -0.00047 0.00074 0.00024
Cl24 -0.00059 -0.00103 -0.00160
Cl25 -0.00441 0.00068 -0.00451
Cl26 -0.00014 -0.00024 0.00011
Cl27 0.00050 -0.00127 -0.00065
Cl28 -0.00024 0.00101 0.00045
Cl29 0.13582 -0.01258 0.00159
Cl30 -0.00135 -0.00130 -0.00161
Cl31 -0.00144 0.00145 -0.00037
Cl32 0.00063 -0.00133 0.00011
Cl33 0.00027 -0.00095 -0.00014
Cl34 -0.00058 0.00068 0.00049
Cl35 -0.00067 0.00140 0.00015
Cl36 0.00221 -0.00081 -0.00001
Cl37 -0.00651 -0.00859 0.00571
Cl38 0.00127 -0.00087 -0.00015
Cl39 -0.00005 -0.00088 -0.00061
Cl40 -0.00112 0.00067 0.00095
Cl41 -0.00180 0.00116 0.00041
Cl42 0.00064 -0.00070 -0.00023
Bi1 -0.00003 0.00063 0.00200
Bi2 0.00011 0.00054 0.00016
Bi3 0.00838 0.00070 0.00097
Bi4 0.00014 0.00459 -0.00435

Cl29 moved by 0.00360 0.01456 0.00002
Al1 0.00020 0.00081 0.00100
Al2 -0.00084 -0.00147 -0.00097
Al3 -0.00026 0.01328 -0.00240
Al4 0.00066 0.00056 0.00113
Al5 -0.00040 -0.00012 0.00121
Al6 -0.00002 0.05262 -0.01154
Al7 0.00055 -0.00183 -0.00027
Al8 -0.00001 -0.00361 0.00213
Al9 -0.00362 0.00026 -0.00381
Al10 -0.00002 -0.00170 0.00025
Cl1 -0.00040 0.00090 -0.00045
Cl2 0.00101 -0.00209 0.00114
Cl3 0.00043 -0.00075 -0.00031
Cl4 -0.00106 0.00065 -0.00122
Cl5 0.00019 0.00134 -0.00026
Cl6 0.00147 -0.00091 -0.00041
Cl7 -0.00007 0.00121 0.00024
Cl8 0.00036 -0.00115 -0.00044
Cl9 -0.01761 0.00668 -0.00268
Cl10 0.01201 0.00913 0.00078
Cl11 -0.00012 0.00147 -0.00015
Cl12 -0.00007 -0.00075 -0.00136
Cl13 -0.00024 0.00123 -0.00016
Cl14 0.00222 -0.00324 -0.00302
Cl15 0.00043 -0.00128 -0.00025
Cl16 -0.00001 0.00001 0.00071
Cl17 -0.00046 0.00088 0.00090
Cl18 0.00373 0.01409 0.01055
Cl19 0.00048 0.00726 -0.00937
Cl20 0.00047 0.00026 -0.00128
Cl21 0.00084 -0.00049 0.00001
Cl22 0.01052 0.00258 0.00882
Cl23 -0.00079 0.00023 0.00026
Cl24 0.00015 -0.00088 -0.00080
Cl25 0.00085 0.00037 0.00273
Cl26 -0.00006 0.00075 0.00003
Cl27 0.00182 -0.00063 -0.00103
Cl28 -0.00106 0.00098 -0.00041
Cl29 -0.02039 -0.11677 0.01501
Cl30 0.00108 -0.00187 -0.00112
Cl31 -0.00105 0.00076 0.00060
Cl32 0.00051 -0.00101 -0.00023
Cl33 0.00022 0.00019 -0.00048
Cl34 -0.00057 0.00087 0.00056
Cl35 -0.00108 0.00069 0.00023
Cl36 0.00107 -0.00094 -0.00225
Cl37 0.01366 0.01430 -0.00768
Cl38 0.00022 0.00118 -0.00106
Cl39 0.00131 0.00086 -0.00013
Cl40 -0.00076 0.00087 0.00105
Cl41 -0.00084 0.00158 0.00040
Cl42 0.00057 0.00026 0.00046
Bi1 -0.00042 0.00230 -0.00141
Bi2 -0.00118 -0.00111 0.00050
Bi3 -0.00334 0.00053 0.00011
Bi4 -0.00028 0.00066 0.00616

Cl29 moved by -0.00360 -0.01456 -0.00002
Al1 0.00042 -0.00077 0.00109
Al2 0.00042 0.00158 -0.00039
Al3 -0.00035 -0.01378 0.00251
Al4 -0.00085 0.00017 -0.00053
Al5 -0.00197 -0.00048 -0.00010
Al6 -0.00028 -0.04739 0.01000
Al7 -0.00032 0.00156 -0.00027
Al8 0.00007 0.00421 -0.00103
Al9 0.00472 -0.00035 0.00343
Al10 0.00053 0.00096 0.00129
Cl1 -0.00030 0.00017 0.00019
Cl2 -0.00004 -0.00093 -0.00069
Cl3 0.00058 -0.00056 -0.00026
Cl4 -0.00024 -0.00030 0.00091
Cl5 -0.00063 -0.00114 0.00071
Cl6 0.00102 -0.00136 -0.00092
Cl7 -0.00022 -0.00089 0.00044
Cl8 0.00032 0.00048 -0.00074
Cl9 0.01850 -0.00863 0.00253
Cl10 -0.01221 -0.00784 0.00055
Cl11 -0.00116 -0.00068 0.00021
Cl12 0.00092 -0.00099 -0.00034
Cl13 -0.00002 0.00070 0.00027
Cl14 -0.00077 0.00090 0.00125
Cl15 0.00091 -0.00047 -0.00031
Cl16 -0.00036 0.00033 0.00083
Cl17 -0.00143 0.00043 0.00003
Cl18 -0.00252 -0.01456 -0.00998
Cl19 -0.00039 -0.00695 0.00887
Cl20 0.00066 0.00001 -0.00128
Cl21 0.00007 -0.00127 -0.00070
Cl22 -0.01192 -0.00035 -0.00659
Cl23 -0.00029 0.00092 0.00027
Cl24 -0.00029 -0.00068 -0.00097
Cl25 -0.00228 0.00264 -0.00124
Cl26 0.00032 -0.00196 0.00036
Cl27 0.00019 -0.00164 -0.00051
Cl28 -0.00060 0.00115 0.00088
Cl29 0.01882 0.11239 -0.01316
Cl30 -0.00024 -0.00008 -0.00125
Cl31 -0.00135 0.00165 -0.00035
Cl32 0.00068 -0.00155 0.00015
Cl33 -0.00017 -0.00136 0.00002
Cl34 -0.00047 0.00037 0.00024
Cl35 -0.00057 0.00140 0.00016
Cl36 0.00221 -0.00082 0.00064
Cl37 -0.01453 -0.01337 0.01023
Cl38 0.00047 -0.00192 0.00080
Cl39 -0.00045 -0.00115 -0.00039
Cl40 -0.00070 0.00034 0.00056
Cl41 -0.00134 0.00091 0.00045
Cl42 0.00079 -0.00156 -0.00125
Bi1 -0.00031 -0.00029 0.00004
Bi2 -0.00001 0.00150 0.00049
Bi3 0.00529 -0.00077 0.00033
Bi4 0.00165 0.00210 -0.00752

Cl29 moved by 0.00005 0.00069 0.01498
Al1 0.00010 0.00006 0.00008
Al2 -0.00040 0.00014 -0.00018
Al3 0.00170 -0.00195 0.00802
Al4 -0.00077 0.00052 -0.00087
Al5 -0.00146 -0.00014 -0.00029
Al6 0.00036 -0.00821 0.01129
Al7 -0.00037 -0.00038 0.00029
Al8 -0.00030 0.00424 0.00039
Al9 -0.00113 0.00054 0.00086
Al10 0.00043 0.00021 0.00071
Cl1 -0.00035 0.00038 0.00023
Cl2 0.00062 -0.00168 0.00045
Cl3 0.00053 -0.00070 -0.00009
Cl4 -0.00016 -0.00027 0.00114
Cl5 -0.00061 -0.00059 0.00042
Cl6 0.00115 -0.00116 -0.00073
Cl7 -0.00008 0.00007 0.00003
Cl8 0.00029 -0.00050 -0.00032
Cl9 0.00533 -0.00461 -0.00320
Cl10 -0.00177 -0.00102 -0.00108
Cl11 -0.00113 -0.00037 0.00018
Cl12 0.00091 -0.00107 -0.00059
Cl13 -0.00007 0.00088 0.00062
Cl14 -0.00965 -0.00001 0.00875
Cl15 0.00067 -0.00086 -0.00019
Cl16 -0.00027 0.00028 0.00130
Cl17 -0.00105 0.00060 0.00028
Cl18 0.00233 0.00873 0.00396
Cl19 -0.00054 -0.01110 0.00991
Cl20 0.00060 0.00007 -0.00111
Cl21 -0.00125 0.00099 0.00138
Cl22 0.01153 0.00462 0.00763
Cl23 -0.00038 0.00054 0.00041
Cl24 -0.00003 -0.00066 -0.00047
Cl25 0.00255 0.00228 0.00327
Cl26 0.00026 -0.00073 -0.00005
Cl27 0.00059 -0.00141 -0.00066
Cl28 -0.00047 0.00113 0.00053
Cl29 -0.00252 0.00989 -0.04865
Cl30 0.00001 -0.00100 -0.00207
Cl31 -0.00111 0.00114 0.00036
Cl32 0.00068 -0.00143 0.00036
Cl33 -0.00008 -0.00078 -0.00023
Cl34 -0.00048 0.00055 0.00036
Cl35 -0.00082 0.00094 0.00038
Cl36 0.00195 -0.00084 -0.00012
Cl37 -0.00391 -0.00343 0.00186
Cl38 0.00039 -0.00103 -0.00088
Cl39 0.00076 -0.00015 -0.00039
Cl40 -0.00083 0.00055 0.00070
Cl41 -0.00103 0.00144 0.00032
Cl42 0.00077 -0.00047 -0.00057
Bi1 -0.00030 0.00107 -0.00168
Bi2 0.00003 0.00056 0.00000
Bi3 -0.00189 -0.00011 0.00120
Bi4 0.00066 0.00425 -0.00325

Cl29 moved by -0.00005 -0.00069 -0.01498
Al1 0.00052 -0.00003 0.00200
Al2 -0.00002 -0.00001 -0.00118
Al3 -0.00163 0.00132 -0.00791
Al4 0.00057 0.00021 0.00146
Al5 -0.00091 -0.00046 0.00140
Al6 -0.00066 0.00816 -0.01114
Al7 0.00061 0.00013 -0.00082
Al8 0.00036 -0.00365 0.00069
Al9 0.00227 -0.00064 -0.00122
Al10 0.00007 -0.00095 0.00082
Cl1 -0.00035 0.00070 -0.00050
Cl2 0.00035 -0.00133 -0.00002
Cl3 0.00048 -0.00061 -0.00048
Cl4 -0.00115 0.00062 -0.00146
Cl5 0.00017 0.00077 0.00002
Cl6 0.00134 -0.00112 -0.00059
Cl7 -0.00022 0.00025 0.00064
Cl8 0.00039 -0.00016 -0.00087
Cl9 -0.00413 0.00259 0.00314
Cl10 0.00125 0.00210 0.00245
Cl11 -0.00014 0.00116 -0.00012
Cl12 -0.00006 -0.00067 -0.00111
Cl13 -0.00019 0.00105 -0.00051
Cl14 0.01074 -0.00228 -0.01022
Cl15 0.00066 -0.00089 -0.00037
Cl16 -0.00010 0.00006 0.00024
Cl17 -0.00085 0.00071 0.00065
Cl18 -0.00115 -0.00945 -0.00366
Cl19 0.00065 0.01166 -0.01054
Cl20 0.00053 0.00019 -0.00144
Cl21 0.00227 -0.00281 -0.00213
Cl22 -0.01313 -0.00250 -0.00546
Cl23 -0.00070 0.00061 0.00012
Cl24 -0.00011 -0.00090 -0.00129
Cl25 -0.00389 0.00077 -0.00174
Cl26 -0.00001 -0.00047 0.00044
Cl27 0.00142 -0.00086 -0.00087
Cl28 -0.00119 0.00100 -0.00005
Cl29 0.00022 -0.00896 0.04908
Cl30 0.00082 -0.00096 -0.00030
Cl31 -0.00129 0.00128 -0.00011
Cl32 0.00051 -0.00113 -0.00044
Cl33 0.00014 -0.00039 -0.00024
Cl34 -0.00056 0.00070 0.00045
Cl35 -0.00082 0.00116 0.00001
Cl36 0.00134 -0.00092 -0.00150
Cl37 0.00343 0.00470 0.00046
Cl38 0.00031 0.00029 0.00064
Cl39 0.00009 -0.00013 -0.00013
Cl40 -0.00062 0.00065 0.00091
Cl41 -0.00115 0.00105 0.00054
Cl42 0.00060 -0.00079 -0.00019
Bi1 -0.00041 0.00092 0.00031
Bi2 -0.00122 -0.00016 0.00100
Bi3 0.00385 -0.00015 -0.00076
Bi4 0.00071 -0.00141 0.00190

Cl30 moved by 0.01500 -0.00003 -0.00002
Al1 0.00092 0.00336 -0.00096
Al2 -0.00024 -0.00015 -0.00009
Al3 0.05065 -0.00100 -0.00447
Al4 0.00045 0.00064 -0.00001
Al5 -0.00199 -0.00032 0.00008
Al6 -0.00622 -0.00032 0.00013
Al7 -0.00249 -0.00174 -0.00020
Al8 -0.00011 -0.00002 0.00155
Al9 -0.00078 0.00119 0.00023
Al10 -0.00054 0.00006 0.00078
Cl1 -0.00022 0.00041 0.00006
Cl2 0.00067 -0.00183 0.00043
Cl3 0.00011 -0.00100 0.00004
Cl4 -0.00074 0.00015 -0.00022
Cl5 -0.00107 -0.00119 0.00062
Cl6 0.00091 -0.00128 -0.00098
Cl7 0.00017 0.00052 0.00009
Cl8 0.00024 -0.00096 0.00051
Cl9 0.01283 0.00759 -0.00260
Cl10 0.00181 0.00021 0.00043
Cl11 -0.00028 0.00045 -0.00008
Cl12 0.00014 -0.00094 -0.00111
Cl13 -0.00030 0.00103 0.00042
Cl14 0.01090 0.00110 0.01398
Cl15 0.00124 -0.00072 -0.00029
Cl16 -0.00003 -0.00036 0.00207
Cl17 -0.00093 -0.00110 -0.00014
Cl18 0.00183 -0.00048 0.00031
Cl19 0.00047 0.00028 -0.00089
Cl20 0.00085 -0.00005 -0.00136
Cl21 0.00022 -0.00013 0.00041
Cl22 0.00424 -0.00499 -0.01522
Cl23 -0.00132 0.00014 0.00053
Cl24 0.00050 -0.00100 -0.00044
Cl25 0.00108 0.00075 -0.00090
Cl26 0.00026 -0.00011 -0.00027
Cl27 -0.00005 -0.00087 -0.00102
Cl28 -0.00041 0.00111 0.00095
Cl29 0.00078 0.00074 -0.00017
Cl30 -0.10017 0.00393 0.00736
Cl31 -0.00178 -0.00079 0.00965
Cl32 0.00052 -0.00118 0.00018
Cl33 0.00009 -0.00070 -0.00030
Cl34 0.00022 0.00083 0.00064
Cl35 -0.00026 0.00111 0.00029
Cl36 0.00205 -0.00076 0.00077
Cl37 0.00961 -0.01032 0.00727
Cl38 0.00141 0.00046 -0.00085
Cl39 0.00093 -0.00028 -0.00033
Cl40 -0.00112 0.00070 0.00075
Cl41 0.00021 0.00364 -0.00029
Cl42 0.00137 -0.00054 -0.00044
Bi1 -0.00144 0.00096 -0.00091
Bi2 0.00073 0.00001 0.00013
Bi3 0.01181 -0.00070 -0.00913
Bi4 0.00226 0.00446 -0.00700

Cl30 moved by -0.01500 0.00003 0.00002
Al1 -0.00029 -0.00326 0.00302
Al2 -0.00019 0.00026 -0.00127
Al3 -0.04518 0.00045 0.00430
Al4 -0.00065 0.00009 0.00061
Al5 -0.00037 -0.00027 0.00104
Al6 0.00581 0.00037 -0.00017
Al7 0.00270 0.00149 -0.00033
Al8 0.00016 0.00062 -0.00043
Al9 0.00190 -0.00129 -0.00061
Al10 0.00104 -0.00080 0.00075
Cl1 -0.00048 0.00066 -0.00033
Cl2 0.00031 -0.00119 0.00002
Cl3 0.00090 -0.00032 -0.00061
Cl4 -0.00056 0.00019 -0.00009
Cl5 0.00062 0.00136 -0.00017
Cl6 0.00157 -0.00099 -0.00034
Cl7 -0.00046 -0.00019 0.00058
Cl8 0.00044 0.00027 -0.00170
Cl9 -0.01160 -0.00926 0.00240
Cl10 -0.00235 0.00091 0.00092
Cl11 -0.00099 0.00035 0.00014
Cl12 0.00070 -0.00080 -0.00060
Cl13 0.00004 0.00090 -0.00031
Cl14 -0.00939 -0.00338 -0.01534
Cl15 0.00010 -0.00103 -0.00027
Cl16 -0.00033 0.00069 -0.00051
Cl17 -0.00095 0.00239 0.00106
Cl18 -0.00065 -0.00038 -0.00003
Cl19 -0.00038 0.00000 0.00051
Cl20 0.00027 0.00032 -0.00121
Cl21 0.00072 -0.00168 -0.00121
Cl22 -0.00547 0.00709 0.01722
Cl23 0.00023 0.00100 0.00000
Cl24 -0.00062 -0.00057 -0.00132
Cl25 -0.00258 0.00229 0.00247
Cl26 -0.00002 -0.00109 0.00066
Cl27 0.00206 -0.00139 -0.00053
Cl28 -0.00124 0.00102 -0.00048
Cl29 -0.00274 0.00025 0.00068
Cl30 0.09474 -0.00594 -0.00978
Cl31 -0.00065 0.00317 -0.00926
Cl32 0.00067 -0.00138 -0.00026
Cl33 -0.00003 -0.00048 -0.00017
Cl34 -0.00125 0.00041 0.00016
Cl35 -0.00137 0.00098 0.00011
Cl36 0.00123 -0.00100 -0.00238
Cl37 -0.00991 0.01133 -0.00482
Cl38 -0.00070 -0.00118 0.00058
Cl39 -0.00007 -0.00001 -0.00019
Cl40 -0.00034 0.00051 0.00087
Cl41 -0.00237 -0.00112 0.00112
Cl42 -0.00001 -0.00072 -0.00032
Bi1 0.00070 0.00104 -0.00049
Bi2 -0.00192 0.00038 0.00086
Bi3 -0.00992 0.00053 0.00980
Bi4 -0.00087 -0.00162 0.00563

Cl30 moved by 0.00360 0.01456 0.00002
Al1 0.00027 0.00399 0.00048
Al2 -0.00032 -0.00112 -0.00009
Al3 0.00464 0.00902 0.00014
Al4 0.00012 0.00071 0.00015
Al5 -0.00123 -0.00021 0.00018
Al6 -0.00519 0.00072 0.00018
Al7 -0.00136 -0.00132 0.00030
Al8 -0.00014 -0.00028 0.00167
Al9 0.00033 0.00013 -0.00030
Al10 -0.00012 -0.00059 0.00076
Cl1 -0.00032 0.00061 -0.00004
Cl2 0.00058 -0.00174 0.00069
Cl3 0.00044 -0.00072 -0.00028
Cl4 -0.00071 0.00018 -0.00024
Cl5 -0.00035 -0.00056 0.00025
Cl6 0.00128 -0.00089 -0.00050
Cl7 0.00000 0.00048 0.00004
Cl8 0.00022 -0.00350 -0.00248
Cl9 0.01541 0.00653 -0.00268
Cl10 0.00000 0.00056 0.00053
Cl11 -0.00041 0.00062 -0.00009
Cl12 0.00025 -0.00093 -0.00110
Cl13 -0.00018 0.00093 0.00038
Cl14 0.00756 -0.00211 0.00810
Cl15 0.00087 -0.00099 -0.00020
Cl16 0.00009 -0.00037 0.00192
Cl17 -0.00248 0.00588 0.00312
Cl18 0.00142 -0.00038 0.00056
Cl19 0.00049 0.00016 -0.00107
Cl20 0.00062 0.00015 -0.00120
Cl21 0.00159 -0.00039 -0.00108
Cl22 -0.00243 -0.00182 -0.00028
Cl23 -0.00092 0.00000 0.00042
Cl24 0.00033 -0.00102 -0.00055
Cl25 -0.00050 0.00129 0.00094
Cl26 0.00018 -0.00029 -0.00019
Cl27 0.00100 -0.00078 -0.00150
Cl28 -0.00063 0.00101 0.00050
Cl29 -0.00025 -0.00043 0.00018
Cl30 -0.01843 -0.03651 -0.02638
Cl31 -0.00198 -0.00067 0.00918
Cl32 0.00059 -0.00112 0.00017
Cl33 0.00006 -0.00037 -0.00038
Cl34 -0.00010 0.00077 0.00051
Cl35 -0.00062 0.00090 0.00034
Cl36 0.00151 -0.00083 -0.00053
Cl37 -0.00713 0.00407 -0.00143
Cl38 0.00125 0.00081 -0.00106
Cl39 0.00041 0.00019 -0.00038
Cl40 -0.00075 0.00075 0.00094
Cl41 -0.00007 0.00236 0.00082
Cl42 0.00092 -0.00050 -0.00044
Bi1 -0.00121 0.00137 -0.00198
Bi2 -0.00053 0.00004 -0.00012
Bi3 0.00541 0.01160 0.01433
Bi4 0.00053 0.00461 -0.00123

Cl30 moved by -0.00360 -0.01456 -0.00002
Al1 0.00035 -0.00393 0.00161
Al2 -0.00011 0.00123 -0.00126
Al3 -0.00487 -0.00963 -0.00001
Al4 -0.00032 0.00003 0.00045
Al5 -0.00113 -0.00038 0.00094
Al6 0.00475 -0.00066 -0.00023
Al7 0.00160 0.00106 -0.00084
Al8 0.00019 0.00088 -0.00056
Al9 0.00079 -0.00024 -0.00007
Al10 0.00062 -0.00016 0.00077
Cl1 -0.00039 0.00046 -0.00023
Cl2 0.00040 -0.00127 -0.00024
Cl3 0.00057 -0.00059 -0.00029
Cl4 -0.00059 0.00016 -0.00007
Cl5 -0.00009 0.00074 0.00018
Cl6 0.00121 -0.00138 -0.00082
Cl7 -0.00029 -0.00016 0.00064
Cl8 0.00046 0.00286 0.00125
Cl9 -0.01402 -0.00823 0.00246
Cl10 -0.00049 0.00053 0.00082
Cl11 -0.00086 0.00017 0.00015
Cl12 0.00060 -0.00081 -0.00061
Cl13 -0.00007 0.00099 -0.00027
Cl14 -0.00618 -0.00030 -0.00969
Cl15 0.00047 -0.00076 -0.00036
Cl16 -0.00046 0.00071 -0.00038
Cl17 0.00052 -0.00439 -0.00208
Cl18 -0.00024 -0.00047 -0.00028
Cl19 -0.00040 0.00012 0.00069
Cl20 0.00051 0.00012 -0.00136
Cl21 -0.00064 -0.00140 0.00035
Cl22 0.00100 0.00405 0.00264
Cl23 -0.00017 0.00115 0.00010
Cl24 -0.00046 -0.00054 -0.00121
Cl25 -0.00093 0.00173 0.00054
Cl26 0.00007 -0.00091 0.00058
Cl27 0.00101 -0.00149 -0.00002
Cl28 -0.00103 0.00112 -0.00003
Cl29 -0.00172 0.00140 0.00034
Cl30 0.01896 0.03411 0.02399
Cl31 -0.00042 0.00306 -0.00893
Cl32 0.00060 -0.00144 -0.00025
Cl33 0.00000 -0.00080 -0.00008
Cl34 -0.00094 0.00047 0.00030
Cl35 -0.00102 0.00119 0.00006
Cl36 0.00177 -0.00093 -0.00110
Cl37 0.00672 -0.00278 0.00378
Cl38 -0.00054 -0.00152 0.00079
Cl39 0.00044 -0.00048 -0.00015
Cl40 -0.00071 0.00046 0.00067
Cl41 -0.00213 0.00011 -0.00002
Cl42 0.00044 -0.00075 -0.00031
Bi1 0.00048 0.00063 0.00059
Bi2 -0.00067 0.00035 0.00112
Bi3 -0.00354 -0.01172 -0.01400
Bi4 0.00086 -0.00177 -0.00007

Cl30 moved by 0.00005 0.00069 0.01498
Al1 0.00036 0.00723 -0.00226
Al2 -0.00072 -0.00187 0.00090
Al3 -0.02028 0.00116 0.01506
Al4 0.00046 0.00143 -0.00118
Al5 -0.00164 -0.00022 -0.00135
Al6 -0.00067 -0.00032 0.00147
Al7 -0.00211 -0.00171 0.00150
Al8 0.00005 -0.00031 0.00131
Al9 0.00172 -0.00018 -0.00060
Al10 0.00018 -0.00061 0.00058
Cl1 -0.00032 0.00058 0.00041
Cl2 0.00051 -0.00185 0.00115
Cl3 0.00019 -0.00124 0.00024
Cl4 -0.00073 0.00018 0.00008
Cl5 -0.00072 -0.00136 0.00051
Cl6 0.00123 -0.00074 -0.00039
Cl7 0.00027 0.00085 -0.00070
Cl8 0.00038 -0.00238 0.00100
Cl9 0.00023 -0.00141 -0.00124
Cl10 -0.00049 0.00033 0.00031
Cl11 -0.00054 0.00058 -0.00002
Cl12 0.00017 -0.00100 -0.00093
Cl13 -0.00013 0.00040 0.00132
Cl14 0.01545 0.00101 0.01413
Cl15 0.00111 -0.00093 0.00000
Cl16 0.00050 -0.00080 0.00357
Cl17 -0.00218 0.00517 0.00142
Cl18 0.00079 -0.00042 -0.00015
Cl19 0.00018 0.00012 -0.00097
Cl20 0.00063 0.00028 -0.00066
Cl21 0.00397 -0.00047 -0.00311
Cl22 -0.01006 0.00372 0.00657
Cl23 -0.00140 -0.00068 0.00081
Cl24 0.00123 -0.00092 0.00073
Cl25 -0.00186 0.00178 0.00279
Cl26 0.00040 -0.00042 -0.00085
Cl27 0.00037 -0.00322 0.00154
Cl28 -0.00008 0.00103 0.00141
Cl29 -0.00055 0.00041 -0.00063
Cl30 0.00882 -0.02983 -0.10097
Cl31 -0.00280 -0.00319 0.01845
Cl32 0.00058 -0.00133 0.00082
Cl33 -0.00013 -0.00029 -0.00034
Cl34 0.00004 0.00081 0.00043
Cl35 -0.00048 0.00083 0.00067
Cl36 0.00184 -0.00072 0.00105
Cl37 0.00456 -0.00403 0.00175
Cl38 0.00043 0.00006 -0.00088
Cl39 0.00020 0.00024 -0.00041
Cl40 -0.00072 0.00083 0.00075
Cl41 0.00107 0.00569 -0.00287
Cl42 0.00075 -0.00048 -0.00073
Bi1 -0.00226 0.00108 -0.00488
Bi2 -0.00013 0.00193 -0.00130
Bi3 0.00295 0.01870 0.05217
Bi4 -0.00060 0.00651 -0.00752

Cl30 moved by -0.00005 -0.00069 -0.01498
Al1 0.00025 -0.00729 0.00435
Al2 0.00030 0.00198 -0.00225
Al3 0.02011 -0.00171 -0.01474
Al4 -0.00067 -0.00071 0.00177
Al5 -0.00072 -0.00037 0.00247
Al6 0.00036 0.00037 -0.00152
Al7 0.00237 0.00145 -0.00205
Al8 0.00001 0.00093 -0.00023
Al9 -0.00057 0.00007 0.00025
Al10 0.00033 -0.00013 0.00093
Cl1 -0.00039 0.00049 -0.00068
Cl2 0.00046 -0.00116 -0.00071
Cl3 0.00083 -0.00006 -0.00081
Cl4 -0.00056 0.00017 -0.00038
Cl5 0.00029 0.00155 -0.00008
Cl6 0.00126 -0.00153 -0.00093
Cl7 -0.00057 -0.00053 0.00138
Cl8 0.00029 0.00175 -0.00225
Cl9 0.00066 -0.00056 0.00115
Cl10 -0.00001 0.00076 0.00104
Cl11 -0.00073 0.00021 0.00008
Cl12 0.00068 -0.00074 -0.00077
Cl13 -0.00012 0.00152 -0.00120
Cl14 -0.01377 -0.00327 -0.01560
Cl15 0.00022 -0.00082 -0.00056
Cl16 -0.00087 0.00115 -0.00206
Cl17 0.00026 -0.00378 -0.00049
Cl18 0.00038 -0.00044 0.00041
Cl19 -0.00010 0.00015 0.00061
Cl20 0.00050 -0.00001 -0.00189
Cl21 -0.00308 -0.00130 0.00243
Cl22 0.00890 -0.00160 -0.00440
Cl23 0.00033 0.00184 -0.00029
Cl24 -0.00138 -0.00063 -0.00250
Cl25 0.00039 0.00125 -0.00131
Cl26 -0.00015 -0.00077 0.00124
Cl27 0.00163 0.00089 -0.00301
Cl28 -0.00157 0.00109 -0.00095
Cl29 -0.00144 0.00058 0.00114
Cl30 -0.00770 0.02927 0.10193
Cl31 0.00045 0.00569 -0.01855
Cl32 0.00061 -0.00124 -0.00090
Cl33 0.00019 -0.00089 -0.00012
Cl34 -0.00108 0.00043 0.00038
Cl35 -0.00117 0.00126 -0.00028
Cl36 0.00143 -0.00104 -0.00269
Cl37 -0.00511 0.00538 0.00048
Cl38 0.00026 -0.00080 0.00063
Cl39 0.00065 -0.00052 -0.00011
Cl40 -0.00073 0.00038 0.00085
Cl41 -0.00327 -0.00327 0.00379
Cl42 0.00062 -0.00078 -0.00002
Bi1 0.00156 0.00091 0.00353
Bi2 -0.00108 -0.00152 0.00232
Bi3 -0.00167 -0.02040 -0.05508
Bi4 0.00195 -0.00366 0.00626

Cl31 moved by 0.01500 -0.00003 -0.00002
Al1 0.00977 -0.00107 0.00157
Al2 -0.00010 0.00007 -0.00061
Al3 0.00074 -0.00063 -0.00061
Al4 0.00052 -0.00319 0.00124
Al5 -0.00221 -0.00035 0.00053
Al6 -0.00030 -0.00001 -0.00020
Al7 -0.00011 -0.00038 -0.00028
Al8 -0.00051 0.00029 0.00012
Al9 0.00051 0.00015 -0.00044
Al10 0.00001 -0.00025 0.00073
Cl1 -0.00025 0.00056 -0.00015
Cl2 0.00048 -0.00153 0.00049
Cl3 -0.00042 -0.00041 -0.00037
Cl4 0.00038 0.00079 -0.00004
Cl5 -0.00022 0.00013 0.00021
Cl6 0.00114 -0.00116 -0.00074
Cl7 -0.00013 0.00018 0.00033
Cl8 -0.00182 -0.00122 -0.00121
Cl9 0.00046 -0.00092 -0.00002
Cl10 -0.00014 0.00052 0.00077
Cl11 -0.00044 0.00031 0.00009
Cl12 0.00061 -0.00043 -0.00042
Cl13 -0.00024 0.00140 -0.00063
Cl14 0.00053 -0.00109 -0.00097
Cl15 0.00087 -0.00072 -0.00024
Cl16 -0.00254 0.00059 -0.00032
Cl17 -0.00100 0.00057 0.00049
Cl18 0.00068 -0.00044 0.00021
Cl19 0.00005 0.00010 -0.00006
Cl20 0.00040 0.00013 -0.00134
Cl21 -0.00080 -0.00108 -0.00122
Cl22 -0.00282 0.00151 0.00352
Cl23 0.00624 0.01296 -0.00210
Cl24 0.00776 -0.01004 0.00362
Cl25 -0.00065 0.00139 0.00127
Cl26 0.00012 -0.00048 0.00011
Cl27 0.00099 -0.00091 -0.00082
Cl28 -0.00042 0.00105 0.00010
Cl29 -0.00074 0.00059 0.00034
Cl30 -0.00020 -0.00167 -0.00284
Cl31 -0.03030 0.00388 0.00727
Cl32 0.00057 -0.00117 -0.00013
Cl33 0.00028 -0.00074 -0.00015
Cl34 -0.00046 0.00058 0.00049
Cl35 0.00156 0.00179 0.00142
Cl36 0.00577 -0.00230 -0.00426
Cl37 -0.00028 0.00062 0.00118
Cl38 0.00041 -0.00040 -0.00002
Cl39 0.00043 -0.00020 -0.00023
Cl40 -0.00082 0.00058 0.00070
Cl41 -0.00078 0.00155 0.00052
Cl42 0.00070 -0.00069 -0.00035
Bi1 -0.00026 0.00013 -0.00349
Bi2 -0.00035 -0.00033 0.00089
Bi3 0.00651 0.00012 -0.00387
Bi4 0.00081 0.00123 -0.00008

Cl31 moved by -0.01500 0.00003 0.00002
Al1 -0.00914 0.00078 0.00051
Al2 -0.00032 0.00004 -0.00075
Al3 -0.00100 0.00008 0.00068
Al4 -0.00070 0.00392 -0.00064
Al5 -0.00015 -0.00025 0.00058
Al6 -0.00011 0.00005 0.00016
Al7 0.00034 0.00011 -0.00027
Al8 0.00056 0.00032 0.00097
Al9 0.00061 -0.00025 0.00008
Al10 0.00049 -0.00049 0.00079
Cl1 -0.00045 0.00052 -0.00011
Cl2 0.00050 -0.00149 -0.00005
Cl3 0.00142 -0.00091 -0.00020
Cl4 -0.00167 -0.00045 -0.00026
Cl5 -0.00022 0.00006 0.00023
Cl6 0.00134 -0.00111 -0.00059
Cl7 -0.00017 0.00014 0.00034
Cl8 0.00252 0.00050 -0.00005
Cl9 0.00059 -0.00097 -0.00011
Cl10 -0.00034 0.00056 0.00058
Cl11 -0.00083 0.00048 -0.00002
Cl12 0.00025 -0.00130 -0.00128
Cl13 -0.00002 0.00052 0.00074
Cl14 0.00080 -0.00127 -0.00067
Cl15 0.00047 -0.00103 -0.00032
Cl16 0.00217 -0.00028 0.00196
Cl17 -0.00090 0.00074 0.00044
Cl18 0.00050 -0.00041 0.00006
Cl19 0.00003 0.00018 -0.00031
Cl20 0.00072 0.00014 -0.00122
Cl21 0.00175 -0.00069 0.00056
Cl22 0.00145 0.00069 -0.00119
Cl23 -0.00720 -0.01157 0.00259
Cl24 -0.00803 0.00870 -0.00545
Cl25 -0.00079 0.00163 0.00021
Cl26 0.00013 -0.00071 0.00027
Cl27 0.00102 -0.00135 -0.00072
Cl28 -0.00124 0.00108 0.00036
Cl29 -0.00122 0.00040 0.00018
Cl30 0.00096 -0.00033 0.00038
Cl31 0.02772 -0.00128 -0.00639
Cl32 0.00061 -0.00140 0.00004
Cl33 -0.00021 -0.00044 -0.00031
Cl34 -0.00058 0.00066 0.00032
Cl35 -0.00328 0.00027 -0.00109
Cl36 -0.00236 0.00048 0.00251
Cl37 -0.00019 0.00065 0.00117
Cl38 0.00029 -0.00033 -0.00023
Cl39 0.00042 -0.00009 -0.00029
Cl40 -0.00064 0.00062 0.00091
Cl41 -0.00140 0.00096 0.00035
Cl42 0.00067 -0.00056 -0.00041
Bi1 -0.00047 0.00186 0.00212
Bi2 -0.00084 0.00073 0.00013
Bi3 -0.00445 -0.00050 0.00393
Bi4 0.00057 0.00159 -0.00124

Cl31 moved by 0.00360 0.01456 0.00002
Al1 0.00354 0.05345 -0.00384
Al2 -0.00035 -0.00056 -0.00053
Al3 0.00175 0.00041 0.00065
Al4 -0.00011 -0.00545 0.00177
Al5 -0.00111 0.00063 0.00045
Al6 0.00016 0.00017 -0.00034
Al7 -0.00075 -0.00174 0.00072
Al8 -0.00061 -0.00148 -0.00036
Al9 0.00059 -0.00042 0.00035
Al10 0.00030 -0.00098 0.00041
Cl1 -0.00038 0.00086 -0.00004
Cl2 0.00047 -0.00162 -0.00024
Cl3 0.00068 0.00094 -0.00055
Cl4 0.00018 0.00132 0.00026
Cl5 -0.00012 0.00036 0.00016
Cl6 0.00127 -0.00109 -0.00084
Cl7 -0.00014 0.00068 0.00024
Cl8 -0.00206 0.00960 0.01475
Cl9 0.00030 -0.00141 -0.00005
Cl10 -0.00034 0.00062 0.00065
Cl11 -0.00077 0.00126 0.00002
Cl12 0.00081 -0.00022 -0.00010
Cl13 -0.00026 0.00200 -0.00080
Cl14 0.00026 -0.00139 -0.00151
Cl15 -0.00009 -0.00185 -0.00001
Cl16 -0.00167 0.00387 -0.01166
Cl17 -0.00087 0.00083 0.00035
Cl18 0.00041 -0.00044 0.00000
Cl19 0.00004 0.00021 0.00028
Cl20 0.00050 0.00001 -0.00101
Cl21 0.00131 -0.00031 -0.00099
Cl22 -0.00154 0.00102 0.00111
Cl23 0.01022 0.01487 -0.00261
Cl24 -0.00869 0.00439 -0.00489
Cl25 -0.00080 0.00161 -0.00028
Cl26 0.00026 -0.00013 -0.00016
Cl27 0.00125 -0.00089 -0.00092
Cl28 -0.00081 0.00101 0.00052
Cl29 -0.00116 0.00012 0.00023
Cl30 -0.00169 -0.00255 -0.00587
Cl31 -0.00585 -0.09827 -0.00665
Cl32 0.00073 0.00052 0.00017
Cl33 -0.00045 0.00062 -0.00026
Cl34 0.00002 0.00073 0.00057
Cl35 0.00103 0.00038 0.00141
Cl36 0.00058 -0.00115 -0.00027
Cl37 -0.00041 0.00075 0.00104
Cl38 0.00036 -0.00008 -0.00007
Cl39 0.00048 0.00009 -0.00036
Cl40 -0.00068 0.00071 0.00076
Cl41 -0.00105 -0.00039 0.00001
Cl42 0.00080 -0.00043 -0.00042
Bi1 0.00218 0.00432 0.00155
Bi2 -0.00067 -0.00118 0.00047
Bi3 0.00263 0.01431 0.01741
Bi4 0.00033 0.00135 -0.00068

Cl31 moved by -0.00360 -0.01456 -0.00002
Al1 -0.00299 -0.04818 0.00479
Al2 -0.00007 0.00067 -0.00083
Al3 -0.00197 -0.00094 -0.00054
Al4 -0.00008 0.00617 -0.00117
Al5 -0.00125 -0.00122 0.00067
Al6 -0.00055 -0.00011 0.00029
Al7 0.00100 0.00144 -0.00127
Al8 0.00065 0.00210 0.00144
Al9 0.00053 0.00032 -0.00070
Al10 0.00020 0.00023 0.00111
Cl1 -0.00032 0.00021 -0.00023
Cl2 0.00050 -0.00139 0.00068
Cl3 0.00032 -0.00226 -0.00001
Cl4 -0.00146 -0.00097 -0.00056
Cl5 -0.00032 -0.00017 0.00028
Cl6 0.00122 -0.00118 -0.00049
Cl7 -0.00016 -0.00035 0.00043
Cl8 0.00267 -0.00995 -0.01562
Cl9 0.00075 -0.00049 -0.00008
Cl10 -0.00014 0.00047 0.00071
Cl11 -0.00051 -0.00047 0.00005
Cl12 0.00004 -0.00152 -0.00160
Cl13 0.00000 -0.00008 0.00090
Cl14 0.00106 -0.00097 -0.00015
Cl15 0.00143 0.00010 -0.00055
Cl16 0.00130 -0.00352 0.01308
Cl17 -0.00103 0.00048 0.00058
Cl18 0.00077 -0.00042 0.00027
Cl19 0.00004 0.00006 -0.00064
Cl20 0.00063 0.00026 -0.00155
Cl21 -0.00032 -0.00143 0.00030
Cl22 0.00014 0.00115 0.00114
Cl23 -0.01098 -0.01342 0.00308
Cl24 0.00846 -0.00593 0.00310
Cl25 -0.00064 0.00141 0.00175
Cl26 -0.00001 -0.00105 0.00054
Cl27 0.00077 -0.00137 -0.00063
Cl28 -0.00085 0.00112 -0.00006
Cl29 -0.00081 0.00086 0.00029
Cl30 0.00242 0.00051 0.00333
Cl31 0.00343 0.09513 0.00819
Cl32 0.00046 -0.00313 -0.00028
Cl33 0.00053 -0.00181 -0.00020
Cl34 -0.00107 0.00051 0.00025
Cl35 -0.00270 0.00172 -0.00103
Cl36 0.00268 -0.00060 -0.00134
Cl37 -0.00007 0.00053 0.00130
Cl38 0.00034 -0.00066 -0.00019
Cl39 0.00037 -0.00038 -0.00017
Cl40 -0.00078 0.00049 0.00085
Cl41 -0.00114 0.00292 0.00092
Cl42 0.00057 -0.00082 -0.00032
Bi1 -0.00290 -0.00234 -0.00290
Bi2 -0.00052 0.00157 0.00056
Bi3 -0.00069 -0.01475 -0.01714
Bi4 0.00105 0.00146 -0.00063

Cl31 moved by 0.00005 0.00069 0.01498
Al1 0.00062 0.01408 0.01263
Al2 -0.00032 0.00043 -0.00226
Al3 -0.00866 -0.00038 -0.00176
Al4 0.00019 0.00254 0.00077
Al5 -0.00157 -0.00103 0.00161
Al6 -0.00113 -0.00073 0.00022
Al7 0.00209 0.00261 -0.00001
Al8 0.00019 0.00013 0.00245
Al9 0.00070 0.00027 -0.00263
Al10 0.00081 -0.00037 0.00283
Cl1 -0.00035 0.00099 -0.00092
Cl2 0.00075 -0.00224 0.00173
Cl3 0.00044 -0.00141 -0.00105
Cl4 -0.00101 -0.00029 -0.00087
Cl5 -0.00038 -0.00038 0.00049
Cl6 0.00137 -0.00100 0.00015
Cl7 -0.00037 -0.00010 0.00073
Cl8 -0.00003 0.00888 0.00002
Cl9 0.00193 -0.00004 -0.00009
Cl10 -0.00044 0.00055 0.00119
Cl11 -0.00076 0.00034 -0.00030
Cl12 0.00028 -0.00142 -0.00198
Cl13 -0.00012 0.00039 0.00064
Cl14 0.00240 -0.00161 0.00238
Cl15 0.00195 -0.00063 -0.00062
Cl16 0.00176 -0.01193 0.02198
Cl17 -0.00120 0.00080 0.00082
Cl18 0.00092 -0.00022 0.00084
Cl19 0.00013 0.00041 -0.00104
Cl20 0.00064 0.00037 -0.00245
Cl21 -0.00511 -0.00365 -0.00132
Cl22 0.00256 0.00122 0.00131
Cl23 -0.00319 -0.00359 -0.00028
Cl24 0.00510 -0.00511 -0.00035
Cl25 -0.00064 0.00125 0.00295
Cl26 -0.00006 -0.00118 0.00103
Cl27 0.00078 -0.00126 -0.00031
Cl28 -0.00051 0.00130 0.00167
Cl29 -0.00049 0.00085 0.00047
Cl30 0.00989 0.00598 0.01696
Cl31 0.00561 -0.01294 -0.10179
Cl32 0.00061 -0.00097 0.00047
Cl33 0.00006 -0.00070 -0.00046
Cl34 -0.00100 0.00013 -0.00071
Cl35 0.00221 0.00157 0.00100
Cl36 -0.00240 0.00044 0.00275
Cl37 0.00041 -0.00041 0.00356
Cl38 0.00045 -0.00015 -0.00061
Cl39 0.00022 -0.00027 0.00014
Cl40 -0.00045 0.00079 0.00174
Cl41 -0.00258 -0.00320 -0.00090
Cl42 0.00013 -0.00119 -0.00110
Bi1 -0.00714 0.00115 -0.00650
Bi2 -0.00083 0.00066 -0.00187
Bi3 -0.00464 0.00762 0.05338
Bi4 0.00018 0.00261 -0.00673

Cl31 moved by -0.00005 -0.00069 -0.01498
Al1 -0.00002 -0.01378 -0.01069
Al2 -0.00010 -0.00033 0.00090
Al3 0.00821 -0.00015 0.00187
Al4 -0.00038 -0.00172 -0.00020
Al5 -0.00080 0.00042 -0.00051
Al6 0.00071 0.00076 -0.00025
Al7 -0.00183 -0.00285 -0.00053
Al8 -0.00013 0.00048 -0.00131
Al9 0.00044 -0.00037 0.00225
Al10 -0.00030 -0.00037 -0.00129
Cl1 -0.00036 0.00007 0.00066
Cl2 0.00022 -0.00078 -0.00127
Cl3 0.00057 0.00007 0.00049
Cl4 -0.00030 0.00061 0.00056
Cl5 -0.00007 0.00055 -0.00005
Cl6 0.00112 -0.00127 -0.00147
Cl7 0.00007 0.00042 -0.00006
Cl8 0.00071 -0.00941 -0.00128
Cl9 -0.00086 -0.00183 -0.00005
Cl10 -0.00006 0.00053 0.00016
Cl11 -0.00052 0.00045 0.00036
Cl12 0.00056 -0.00033 0.00026
Cl13 -0.00013 0.00152 -0.00050
Cl14 -0.00103 -0.00076 -0.00397
Cl15 -0.00061 -0.00111 0.00006
Cl16 -0.00209 0.01267 -0.02088
Cl17 -0.00071 0.00052 0.00011
Cl18 0.00027 -0.00063 -0.00057
Cl19 -0.00005 -0.00013 0.00065
Cl20 0.00049 -0.00010 -0.00011
Cl21 0.00595 0.00184 0.00059
Cl22 -0.00389 0.00096 0.00095
Cl23 0.00199 0.00456 0.00086
Cl24 -0.00512 0.00347 -0.00130
Cl25 -0.00079 0.00177 -0.00144
Cl26 0.00031 -0.00001 -0.00064
Cl27 0.00123 -0.00102 -0.00122
Cl28 -0.00114 0.00083 -0.00119
Cl29 -0.00146 0.00015 0.00004
Cl30 -0.00888 -0.00777 -0.01893
Cl31 -0.00777 0.01452 0.09851
Cl32 0.00058 -0.00160 -0.00054
Cl33 0.00000 -0.00048 -0.00001
Cl34 -0.00005 0.00110 0.00151
Cl35 -0.00390 0.00052 -0.00062
Cl36 0.00578 -0.00222 -0.00438
Cl37 -0.00086 0.00166 -0.00118
Cl38 0.00026 -0.00058 0.00034
Cl39 0.00063 -0.00002 -0.00066
Cl40 -0.00100 0.00043 -0.00012
Cl41 0.00039 0.00563 0.00173
Cl42 0.00123 -0.00007 0.00033
Bi1 0.00643 0.00081 0.00503
Bi2 -0.00036 -0.00024 0.00284
Bi3 0.00623 -0.00764 -0.04919
Bi4 0.00119 0.00025 0.00533

Cl32 moved by 0.01500 -0.00003 -0.00002
Al1 0.00108 -0.00366 0.00167
Al2 -0.00155 0.00009 -0.00074
Al3 -0.00001 -0.00025 0.00004
Al4 0.00966 0.00172 0.00069
Al5 -0.00169 -0.00035 0.00072
Al6 -0.00019 0.00002 -0.00067
Al7 0.00001 0.00005 -0.00047
Al8 -0.00039 -0.00059 -0.00262
Al9 0.00035 0.00000 -0.00027
Al10 -0.00061 -0.00070 0.00086
Cl1 -0.00049 0.00061 -0.00026
Cl2 0.00054 -0.00163 0.00022
Cl3 0.00793 0.01397 -0.00363
Cl4 0.00782 -0.00865 0.00468
Cl5 -0.00216 -0.00039 -0.00221
Cl6 -0.00055 -0.00128 -0.00101
Cl7 0.00011 0.00009 0.00068
Cl8 0.00037 0.00020 -0.00125
Cl9 0.00040 -0.00098 0.00001
Cl10 -0.00011 0.00056 0.00084
Cl11 -0.00015 0.00066 0.00023
Cl12 -0.00140 -0.00178 0.00125
Cl13 -0.00220 -0.00090 -0.00209
Cl14 0.00065 -0.00116 -0.00084
Cl15 0.00103 -0.00099 -0.00029
Cl16 -0.00013 0.00055 0.00114
Cl17 -0.00070 0.00077 0.00047
Cl18 0.00061 -0.00044 0.00021
Cl19 0.00004 0.00002 0.00053
Cl20 0.00062 0.00020 -0.00135
Cl21 0.00048 -0.00091 -0.00033
Cl22 -0.00079 0.00110 0.00114
Cl23 -0.00161 0.00065 0.00012
Cl24 0.00108 -0.00011 -0.00073
Cl25 -0.00067 0.00148 0.00083
Cl26 0.00023 -0.00073 0.00039
Cl27 0.00108 -0.00156 -0.00105
Cl28 -0.00090 0.00100 0.00015
Cl29 -0.00102 0.00042 0.00035
Cl30 0.00033 -0.00097 -0.00120
Cl31 -0.00122 0.00135 0.00013
Cl32 -0.02796 -0.00237 -0.00600
Cl33 0.00186 -0.00002 0.00114
Cl34 0.00013 0.00053 -0.00010
Cl35 0.00049 -0.00026 0.00045
Cl36 0.00236 -0.00028 -0.00101
Cl37 -0.00026 0.00066 0.00111
Cl38 0.00037 -0.00036 0.00010
Cl39 0.00057 -0.00014 -0.00028
Cl40 0.00076 0.00156 0.00356
Cl41 -0.00110 0.00135 0.00047
Cl42 0.00104 -0.00058 -0.00024
Bi1 -0.00088 0.00120 -0.00103
Bi2 0.00482 0.00067 0.00550
Bi3 0.00108 -0.00061 0.00024
Bi4 0.00085 0.00117 -0.00029

Cl32 moved by -0.01500 0.00003 0.00002
Al1 -0.00047 0.00369 0.00041
Al2 0.00108 0.00002 -0.00061
Al3 -0.00030 -0.00029 0.00006
Al4 -0.00987 -0.00068 -0.00010
Al5 -0.00068 -0.00024 0.00039
Al6 -0.00021 0.00002 0.00062
Al7 0.00023 -0.00031 -0.00009
Al8 0.00047 0.00119 0.00371
Al9 0.00077 -0.00010 -0.00009
Al10 0.00111 -0.00004 0.00067
Cl1 -0.00021 0.00045 0.00000
Cl2 0.00043 -0.00138 0.00022
Cl3 -0.00705 -0.01556 0.00312
Cl4 -0.00896 0.00878 -0.00491
Cl5 0.00175 0.00057 0.00258
Cl6 0.00308 -0.00099 -0.00034
Cl7 -0.00040 0.00023 0.00000
Cl8 0.00030 -0.00087 0.00007
Cl9 0.00066 -0.00090 -0.00014
Cl10 -0.00038 0.00053 0.00051
Cl11 -0.00112 0.00013 -0.00017
Cl12 0.00223 0.00008 -0.00304
Cl13 0.00193 0.00288 0.00227
Cl14 0.00069 -0.00120 -0.00080
Cl15 0.00031 -0.00075 -0.00027
Cl16 -0.00024 -0.00022 0.00039
Cl17 -0.00119 0.00055 0.00046
Cl18 0.00057 -0.00041 0.00006
Cl19 0.00005 0.00026 -0.00090
Cl20 0.00050 0.00006 -0.00121
Cl21 0.00046 -0.00087 -0.00038
Cl22 -0.00059 0.00108 0.00112
Cl23 0.00053 0.00051 0.00040
Cl24 -0.00122 -0.00146 -0.00104
Cl25 -0.00077 0.00155 0.00064
Cl26 0.00002 -0.00046 0.00000
Cl27 0.00093 -0.00073 -0.00051
Cl28 -0.00075 0.00113 0.00032
Cl29 -0.00094 0.00057 0.00017
Cl30 0.00049 -0.00099 -0.00117
Cl31 -0.00118 0.00107 0.00012
Cl32 0.02906 -0.00033 0.00542
Cl33 -0.00175 -0.00115 -0.00155
Cl34 -0.00119 0.00072 0.00093
Cl35 -0.00218 0.00241 -0.00007
Cl36 0.00094 -0.00145 -0.00061
Cl37 -0.00021 0.00061 0.00124
Cl38 0.00033 -0.00037 -0.00036
Cl39 0.00028 -0.00015 -0.00025
Cl40 -0.00218 -0.00032 -0.00185
Cl41 -0.00109 0.00113 0.00039
Cl42 0.00033 -0.00067 -0.00051
Bi1 0.00016 0.00079 -0.00033
Bi2 -0.00596 -0.00012 -0.00417
Bi3 0.00089 0.00037 0.00018
Bi4 0.00052 0.00165 -0.00104

Cl32 moved by 0.00360 0.01456 0.00002
Al1 0.00028 -0.00632 0.00221
Al2 0.00022 0.00046 0.00001
Al3 -0.00033 -0.00099 0.00028
Al4 0.00123 0.05107 -0.00555
Al5 -0.00107 -0.00042 0.00010
Al6 -0.00011 -0.00021 0.00072
Al7 -0.00010 -0.00022 -0.00040
Al8 0.00189 0.00230 0.00238
Al9 0.00081 0.00015 -0.00009
Al10 0.00028 0.00046 0.00059
Cl1 -0.00041 0.00014 0.00020
Cl2 0.00037 -0.00110 0.00025
Cl3 0.01350 0.01683 -0.00460
Cl4 -0.00740 0.00399 -0.00329
Cl5 -0.00022 -0.00006 -0.00100
Cl6 0.00034 -0.00104 -0.00124
Cl7 -0.00021 0.00001 0.00017
Cl8 0.00047 0.00089 -0.00149
Cl9 0.00059 -0.00067 -0.00023
Cl10 -0.00039 0.00052 0.00049
Cl11 -0.00096 -0.00040 -0.00009
Cl12 -0.00193 0.00192 -0.01062
Cl13 -0.00088 0.01140 0.01382
Cl14 0.00070 -0.00046 -0.00101
Cl15 0.00089 0.00025 -0.00051
Cl16 0.00033 0.00089 0.00156
Cl17 -0.00104 0.00040 0.00043
Cl18 0.00052 -0.00040 0.00006
Cl19 -0.00008 0.00034 -0.00082
Cl20 0.00050 0.00015 -0.00094
Cl21 0.00053 -0.00073 -0.00039
Cl22 -0.00069 0.00117 0.00100
Cl23 -0.00043 0.00218 -0.00008
Cl24 0.00115 0.00065 -0.00024
Cl25 -0.00075 0.00164 0.00095
Cl26 0.00012 -0.00063 0.00000
Cl27 0.00119 -0.00265 -0.00306
Cl28 -0.00062 0.00108 0.00015
Cl29 -0.00094 0.00074 0.00012
Cl30 0.00049 -0.00084 -0.00123
Cl31 -0.00109 0.00307 0.00037
Cl32 -0.00755 -0.10163 -0.00885
Cl33 0.00094 -0.00146 0.00039
Cl34 -0.00070 0.00066 0.00047
Cl35 -0.00260 0.00284 -0.00027
Cl36 0.00346 -0.00011 -0.00123
Cl37 -0.00016 0.00094 0.00062
Cl38 0.00002 -0.00054 -0.00061
Cl39 0.00032 -0.00040 -0.00037
Cl40 -0.00110 0.00041 -0.00090
Cl41 -0.00092 0.00152 0.00033
Cl42 0.00065 -0.00065 -0.00023
Bi1 -0.00132 -0.00166 -0.00138
Bi2 0.00222 0.01642 0.02152
Bi3 0.00087 -0.00145 -0.00004
Bi4 -0.00087 -0.00042 0.00156

Cl32 moved by -0.00360 -0.01456 -0.00002
Al1 0.00032 0.00636 -0.00012
Al2 -0.00073 -0.00035 -0.00139
Al3 0.00002 0.00045 -0.00019
Al4 -0.00100 -0.05532 0.00749
Al5 -0.00131 -0.00016 0.00102
Al6 -0.00029 0.00025 -0.00076
Al7 0.00034 -0.00003 -0.00017
Al8 -0.00183 -0.00167 -0.00128
Al9 0.00031 -0.00027 -0.00027
Al10 0.00021 -0.00119 0.00093
Cl1 -0.00029 0.00093 -0.00047
Cl2 0.00060 -0.00191 0.00018
Cl3 -0.01292 -0.01854 0.00414
Cl4 0.00615 -0.00364 0.00299
Cl5 -0.00027 0.00020 0.00144
Cl6 0.00220 -0.00123 -0.00009
Cl7 -0.00007 0.00031 0.00053
Cl8 0.00020 -0.00155 0.00032
Cl9 0.00046 -0.00120 0.00010
Cl10 -0.00009 0.00057 0.00086
Cl11 -0.00031 0.00119 0.00016
Cl12 0.00279 -0.00364 0.00898
Cl13 0.00069 -0.00980 -0.01402
Cl14 0.00064 -0.00190 -0.00063
Cl15 0.00045 -0.00199 -0.00006
Cl16 -0.00069 -0.00056 -0.00002
Cl17 -0.00085 0.00093 0.00050
Cl18 0.00066 -0.00046 0.00021
Cl19 0.00017 -0.00006 0.00044
Cl20 0.00063 0.00011 -0.00161
Cl21 0.00040 -0.00105 -0.00032
Cl22 -0.00069 0.00101 0.00126
Cl23 -0.00065 -0.00102 0.00060
Cl24 -0.00130 -0.00222 -0.00154
Cl25 -0.00069 0.00139 0.00052
Cl26 0.00013 -0.00057 0.00040
Cl27 0.00082 0.00039 0.00143
Cl28 -0.00104 0.00105 0.00031
Cl29 -0.00102 0.00025 0.00039
Cl30 0.00033 -0.00111 -0.00113
Cl31 -0.00131 -0.00059 -0.00009
Cl32 0.00854 0.10437 0.00748
Cl33 -0.00086 0.00028 -0.00085
Cl34 -0.00034 0.00058 0.00033
Cl35 0.00093 -0.00074 0.00066
Cl36 -0.00012 -0.00162 -0.00041
Cl37 -0.00030 0.00032 0.00173
Cl38 0.00068 -0.00019 0.00036
Cl39 0.00054 0.00012 -0.00015
Cl40 -0.00028 0.00086 0.00271
Cl41 -0.00127 0.00096 0.00054
Cl42 0.00072 -0.00060 -0.00051
Bi1 0.00061 0.00364 0.00005
Bi2 -0.00335 -0.01582 -0.02057
Bi3 0.00111 0.00122 0.00045
Bi4 0.00222 0.00329 -0.00286

Cl32 moved by 0.00005 0.00069 0.01498
Al1 0.00068 0.00278 0.00126
Al2 -0.00865 0.00014 -0.00312
Al3 -0.00021 0.00003 -0.00153
Al4 -0.00009 0.01214 0.01207
Al5 -0.00106 -0.00056 0.00249
Al6 -0.00028 0.00056 -0.00289
Al7 -0.00029 0.00074 -0.00407
Al8 -0.00597 0.00069 -0.00283
Al9 -0.00042 -0.00086 -0.00027
Al10 -0.00091 -0.00107 0.00097
Cl1 -0.00025 0.00093 -0.00093
Cl2 0.00052 -0.00094 -0.00063
Cl3 -0.00342 -0.00669 -0.00106
Cl4 0.00419 -0.00390 -0.00015
Cl5 -0.00591 -0.00228 0.00069
Cl6 0.00629 -0.00124 -0.00166
Cl7 0.00125 -0.00043 0.00300
Cl8 0.00019 -0.00095 0.00022
Cl9 0.00023 -0.00109 0.00043
Cl10 0.00013 0.00076 0.00152
Cl11 -0.00014 0.00033 0.00024
Cl12 0.00558 -0.01266 0.01978
Cl13 -0.00068 0.00922 -0.00048
Cl14 0.00067 -0.00168 0.00006
Cl15 0.00069 -0.00087 -0.00059
Cl16 -0.00023 -0.00056 -0.00058
Cl17 0.00054 0.00159 0.00049
Cl18 0.00043 -0.00034 0.00078
Cl19 0.00059 -0.00062 0.00122
Cl20 0.00062 0.00051 -0.00169
Cl21 0.00043 -0.00096 0.00004
Cl22 -0.00059 0.00126 0.00179
Cl23 -0.00066 -0.00039 -0.00045
Cl24 -0.00079 -0.00161 -0.00177
Cl25 -0.00062 0.00177 0.00006
Cl26 0.00074 -0.00153 0.00178
Cl27 0.00030 -0.00473 -0.00205
Cl28 -0.00143 0.00078 -0.00079
Cl29 -0.00112 0.00035 0.00066
Cl30 0.00063 -0.00081 -0.00034
Cl31 -0.00128 0.00154 0.00063
Cl32 -0.00528 -0.01238 -0.09371
Cl33 0.00332 0.00006 0.00106
Cl34 -0.00146 0.00085 0.00183
Cl35 -0.00051 0.00108 -0.00029
Cl36 0.00140 -0.00110 -0.00200
Cl37 -0.00024 0.00016 0.00143
Cl38 0.00101 -0.00055 0.00182
Cl39 0.00090 0.00020 -0.00002
Cl40 0.00661 0.00665 0.01930
Cl41 -0.00146 0.00067 0.00095
Cl42 0.00116 -0.00039 0.00097
Bi1 -0.00036 0.00084 0.00225
Bi2 0.00167 0.00945 0.04569
Bi3 0.00104 0.00052 -0.00210
Bi4 0.00249 0.00464 0.00052

Cl32 moved by -0.00005 -0.00069 -0.01498
Al1 -0.00006 -0.00283 0.00084
Al2 0.00838 -0.00004 0.00177
Al3 -0.00010 -0.00055 0.00163
Al4 -0.00010 -0.01172 -0.01135
Al5 -0.00131 -0.00004 -0.00138
Al6 -0.00014 -0.00051 0.00286
Al7 0.00053 -0.00103 0.00356
Al8 0.00602 -0.00007 0.00403
Al9 0.00156 0.00078 -0.00011
Al10 0.00141 0.00035 0.00058
Cl1 -0.00045 0.00014 0.00066
Cl2 0.00046 -0.00209 0.00109
Cl3 0.00454 0.00556 0.00042
Cl4 -0.00559 0.00432 -0.00026
Cl5 0.00556 0.00248 -0.00027
Cl6 -0.00389 -0.00103 0.00037
Cl7 -0.00156 0.00077 -0.00237
Cl8 0.00049 0.00031 -0.00143
Cl9 0.00083 -0.00080 -0.00055
Cl10 -0.00062 0.00033 -0.00018
Cl11 -0.00114 0.00045 -0.00019
Cl12 -0.00467 0.01056 -0.02101
Cl13 0.00043 -0.00739 0.00069
Cl14 0.00067 -0.00068 -0.00170
Cl15 0.00064 -0.00088 0.00003
Cl16 -0.00013 0.00092 0.00213
Cl17 -0.00246 -0.00029 0.00045
Cl18 0.00076 -0.00051 -0.00050
Cl19 -0.00050 0.00090 -0.00162
Cl20 0.00051 -0.00024 -0.00087
Cl21 0.00050 -0.00081 -0.00075
Cl22 -0.00080 0.00091 0.00046
Cl23 -0.00042 0.00156 0.00097
Cl24 0.00067 0.00007 0.00002
Cl25 -0.00082 0.00125 0.00143
Cl26 -0.00050 0.00036 -0.00140
Cl27 0.00172 0.00249 0.00053
Cl28 -0.00022 0.00135 0.00128
Cl29 -0.00083 0.00064 -0.00015
Cl30 0.00018 -0.00115 -0.00204
Cl31 -0.00112 0.00088 -0.00039
Cl32 0.00672 0.01097 0.09691
Cl33 -0.00320 -0.00123 -0.00149
Cl34 0.00038 0.00040 -0.00102
Cl35 -0.00112 0.00100 0.00069
Cl36 0.00187 -0.00066 0.00040
Cl37 -0.00022 0.00112 0.00093
Cl38 -0.00031 -0.00018 -0.00209
Cl39 -0.00005 -0.00049 -0.00050
Cl40 -0.00821 -0.00559 -0.01813
Cl41 -0.00072 0.00183 -0.00010
Cl42 0.00020 -0.00086 -0.00173
Bi1 -0.00036 0.00115 -0.00367
Bi2 -0.00322 -0.00955 -0.04816
Bi3 0.00093 -0.00081 0.00259
Bi4 -0.00112 -0.00182 -0.00190

Cl33 moved by 0.01500 -0.00003 -0.00002
Al1 -0.00088 0.00021 0.00083
Al2 -0.00074 0.00064 -0.00125
Al3 0.00007 -0.00085 0.00054
Al4 -0.00177 -0.00166 -0.00438
Al5 -0.00035 -0.00338 0.00388
Al6 0.00057 -0.00256 0.00038
Al7 -0.00588 -0.00017 -0.00076
Al8 0.01627 -0.01430 0.00305
Al9 0.00101 -0.00002 -0.00006
Al10 0.04878 -0.00427 0.00078
Cl1 0.00776 0.00108 -0.01058
Cl2 0.00040 -0.00127 0.00002
Cl3 0.00157 -0.00028 0.00018
Cl4 -0.00212 0.00330 0.00216
Cl5 -0.00049 -0.00007 0.00026
Cl6 0.00159 -0.00121 -0.00064
Cl7 0.00026 -0.00023 0.00078
Cl8 0.00064 -0.00077 -0.00061
Cl9 0.00052 -0.00049 -0.00021
Cl10 -0.00087 0.00087 0.00068
Cl11 0.01420 -0.02303 0.00393
Cl12 0.01165 0.01024 0.00046
Cl13 0.00003 0.00095 0.00047
Cl14 0.00064 -0.00105 -0.00097
Cl15 0.00076 -0.00033 -0.00084
Cl16 0.00021 0.00023 0.00102
Cl17 -0.00085 0.00058 0.00051
Cl18 0.00012 -0.00013 -0.00052
Cl19 -0.00093 0.00066 -0.00004
Cl20 0.00639 0.00812 -0.00498
Cl21 0.00170 -0.00036 -0.00043
Cl22 -0.00047 0.00090 0.00085
Cl23 0.00002 0.00133 0.00064
Cl24 0.00036 -0.00087 -0.00102
Cl25 -0.00077 0.00159 0.00055
Cl26 0.00115 -0.00081 0.00106
Cl27 0.00088 -0.00152 -0.00072
Cl28 -0.00135 0.00141 -0.00040
Cl29 -0.00122 0.00076 0.00014
Cl30 0.00046 -0.00096 -0.00135
Cl31 -0.00095 0.00065 0.00018
Cl32 0.00238 -0.00082 0.00315
Cl33 -0.11512 0.01443 -0.00256
Cl34 0.00152 0.00081 0.00088
Cl35 -0.00005 0.00172 -0.00032
Cl36 0.00052 -0.00059 -0.00114
Cl37 -0.00027 0.00070 0.00110
Cl38 -0.00123 0.00366 -0.00334
Cl39 0.00031 -0.00036 -0.00021
Cl40 -0.00013 0.00073 0.00150
Cl41 0.00137 0.00078 0.00016
Cl42 0.01366 0.00207 0.00876
Bi1 -0.00091 0.00022 0.00000
Bi2 -0.00116 0.00050 -0.00182
Bi3 -0.00077 0.00182 0.00067
Bi4 0.00151 0.00142 -0.00044

Cl33 moved by -0.01500 0.00003 0.00002
Al1 0.00151 -0.00018 0.00125
Al2 0.00033 -0.00053 -0.00012
Al3 -0.00039 0.00031 -0.00045
Al4 0.00151 0.00240 0.00499
Al5 -0.00202 0.00278 -0.00276
Al6 -0.00097 0.00254 -0.00041
Al7 0.00612 -0.00009 0.00024
Al8 -0.01631 0.01492 -0.00195
Al9 0.00013 -0.00008 -0.00030
Al10 -0.04296 0.00368 0.00058
Cl1 -0.00833 -0.00004 0.01011
Cl2 0.00057 -0.00174 0.00042
Cl3 -0.00056 -0.00103 -0.00075
Cl4 0.00088 -0.00285 -0.00240
Cl5 0.00005 0.00025 0.00018
Cl6 0.00090 -0.00107 -0.00068
Cl7 -0.00056 0.00055 -0.00011
Cl8 0.00004 0.00011 -0.00058
Cl9 0.00055 -0.00138 0.00008
Cl10 0.00037 0.00022 0.00067
Cl11 -0.01528 0.02334 -0.00378
Cl12 -0.01099 -0.01224 -0.00214
Cl13 -0.00028 0.00097 -0.00035
Cl14 0.00070 -0.00131 -0.00066
Cl15 0.00057 -0.00141 0.00028
Cl16 -0.00058 0.00011 0.00052
Cl17 -0.00105 0.00073 0.00042
Cl18 0.00105 -0.00072 0.00077
Cl19 0.00102 -0.00036 -0.00033
Cl20 -0.00519 -0.00773 0.00238
Cl21 -0.00076 -0.00141 -0.00028
Cl22 -0.00091 0.00128 0.00141
Cl23 -0.00109 -0.00018 -0.00012
Cl24 -0.00050 -0.00069 -0.00075
Cl25 -0.00067 0.00144 0.00093
Cl26 -0.00090 -0.00038 -0.00065
Cl27 0.00113 -0.00075 -0.00082
Cl28 -0.00030 0.00072 0.00087
Cl29 -0.00074 0.00024 0.00038
Cl30 0.00035 -0.00099 -0.00102
Cl31 -0.00145 0.00178 0.00007
Cl32 -0.00123 -0.00177 -0.00331
Cl33 0.10961 -0.01538 0.00224
Cl34 -0.00257 0.00043 -0.00008
Cl35 -0.00160 0.00038 0.00071
Cl36 0.00276 -0.00118 -0.00047
Cl37 -0.00020 0.00056 0.00126
Cl38 0.00195 -0.00426 0.00295
Cl39 0.00054 0.00008 -0.00031
Cl40 -0.00133 0.00048 0.00011
Cl41 -0.00362 0.00171 0.00073
Cl42 -0.01209 -0.00326 -0.00928
Bi1 0.00020 0.00177 -0.00137
Bi2 -0.00004 -0.00009 0.00283
Bi3 0.00275 -0.00209 -0.00023
Bi4 -0.00013 0.00141 -0.00090

Cl33 moved by 0.00360 0.01456 0.00002
Al1 -0.00030 -0.00150 0.00071
Al2 -0.00036 0.00092 -0.00080
Al3 -0.00049 -0.00188 -0.00089
Al4 -0.00416 0.00005 -0.00337
Al5 -0.00209 -0.00075 0.00607
Al6 -0.00030 -0.00430 0.00150
Al7 -0.00367 0.00076 -0.00014
Al8 0.00105 0.04234 -0.00606
Al9 0.00137 0.00009 0.00063
Al10 -0.00359 0.01500 -0.00011
Cl1 0.00178 -0.00165 -0.00305
Cl2 0.00035 -0.00112 0.00000
Cl3 0.00098 -0.00033 0.00008
Cl4 0.00231 0.01177 0.00811
Cl5 -0.00049 -0.00040 0.00027
Cl6 0.00139 -0.00127 -0.00069
Cl7 0.00022 -0.00076 0.00051
Cl8 0.00039 0.00071 -0.00080
Cl9 0.00114 0.00033 -0.00025
Cl10 -0.00079 0.00073 0.00016
Cl11 -0.01961 0.00936 -0.00187
Cl12 0.01106 0.00692 -0.00017
Cl13 0.00047 0.00049 0.00109
Cl14 0.00071 -0.00084 -0.00100
Cl15 0.00115 0.00026 -0.00120
Cl16 0.00004 0.00043 0.00101
Cl17 -0.00104 0.00057 0.00042
Cl18 0.00014 0.00012 -0.00107
Cl19 -0.00009 0.00178 -0.00108
Cl20 0.01254 0.01124 -0.00811
Cl21 0.00095 -0.00056 -0.00041
Cl22 -0.00093 0.00295 0.00300
Cl23 0.00029 0.00161 0.00043
Cl24 -0.00005 -0.00048 -0.00063
Cl25 -0.00081 0.00180 0.00051
Cl26 0.00075 -0.00103 0.00111
Cl27 0.00069 -0.00163 -0.00068
Cl28 -0.00089 0.00114 -0.00018
Cl29 -0.00069 0.00125 0.00001
Cl30 0.00031 -0.00073 -0.00095
Cl31 -0.00129 0.00233 -0.00003
Cl32 0.00158 -0.00217 0.00140
Cl33 -0.01280 -0.10570 0.01483
Cl34 0.00033 -0.00033 0.00029
Cl35 0.00007 0.00153 -0.00063
Cl36 0.00128 0.00017 -0.00423
Cl37 -0.00014 0.00072 0.00068
Cl38 0.00093 0.00844 -0.01100
Cl39 0.00017 -0.00050 -0.00026
Cl40 -0.00046 0.00053 0.00095
Cl41 -0.00082 0.00124 0.00037
Cl42 0.00989 -0.00074 0.00497
Bi1 -0.00112 -0.00053 -0.00034
Bi2 -0.00080 0.00147 -0.00039
Bi3 0.00198 -0.00172 0.00002
Bi4 0.00145 0.00184 0.00121

Cl33 moved by -0.00360 -0.01456 -0.00002
Al1 0.00093 0.00153 0.00137
Al2 -0.00006 -0.00082 -0.00056
Al3 0.00018 0.00135 0.00097
Al4 0.00399 0.00067 0.00398
Al5 -0.00028 0.00023 -0.00493
Al6 -0.00012 0.00435 -0.00154
Al7 0.00394 -0.00103 -0.00040
Al8 -0.00119 -0.04677 0.00829
Al9 -0.00024 -0.00019 -0.00100
Al10 0.00440 -0.01573 0.00164
Cl1 -0.00258 0.00269 0.00289
Cl2 0.00063 -0.00190 0.00044
Cl3 0.00002 -0.00098 -0.00066
Cl4 -0.00364 -0.01172 -0.00866
Cl5 0.00005 0.00058 0.00017
Cl6 0.00110 -0.00100 -0.00063
Cl7 -0.00052 0.00109 0.00016
Cl8 0.00029 -0.00137 -0.00039
Cl9 -0.00008 -0.00221 0.00012
Cl10 0.00030 0.00036 0.00119
Cl11 0.01855 -0.00853 0.00195
Cl12 -0.01047 -0.00884 -0.00152
Cl13 -0.00073 0.00144 -0.00098
Cl14 0.00063 -0.00152 -0.00064
Cl15 0.00018 -0.00201 0.00064
Cl16 -0.00041 -0.00009 0.00053
Cl17 -0.00087 0.00074 0.00051
Cl18 0.00105 -0.00098 0.00135
Cl19 0.00019 -0.00149 0.00071
Cl20 -0.01108 -0.01072 0.00541
Cl21 -0.00003 -0.00122 -0.00029
Cl22 -0.00046 -0.00071 -0.00069
Cl23 -0.00138 -0.00047 0.00010
Cl24 -0.00009 -0.00108 -0.00114
Cl25 -0.00062 0.00122 0.00097
Cl26 -0.00050 -0.00016 -0.00073
Cl27 0.00132 -0.00064 -0.00086
Cl28 -0.00076 0.00098 0.00065
Cl29 -0.00127 -0.00026 0.00051
Cl30 0.00050 -0.00123 -0.00142
Cl31 -0.00112 0.00009 0.00027
Cl32 -0.00039 -0.00039 -0.00149
Cl33 0.01259 0.10969 -0.01639
Cl34 -0.00139 0.00157 0.00051
Cl35 -0.00171 0.00055 0.00102
Cl36 0.00200 -0.00192 0.00256
Cl37 -0.00033 0.00055 0.00167
Cl38 -0.00022 -0.00922 0.01091
Cl39 0.00068 0.00022 -0.00027
Cl40 -0.00100 0.00068 0.00067
Cl41 -0.00136 0.00125 0.00049
Cl42 -0.00855 -0.00056 -0.00573
Bi1 0.00039 0.00253 -0.00103
Bi2 -0.00039 -0.00108 0.00139
Bi3 0.00001 0.00148 0.00044
Bi4 -0.00008 0.00100 -0.00255

Cl33 moved by 0.00005 0.00069 0.01498
Al1 0.00015 -0.00004 0.00145
Al2 -0.00047 0.00033 -0.00151
Al3 0.00004 0.00031 -0.00025
Al4 -0.00204 0.00076 0.00094
Al5 -0.00133 0.00218 -0.00058
Al6 -0.00057 0.00401 0.00000
Al7 -0.00249 0.00016 0.00070
Al8 0.00006 -0.00610 0.01114
Al9 -0.00012 0.00020 -0.00119
Al10 0.00250 -0.00081 0.01000
Cl1 -0.00953 0.00034 0.00798
Cl2 0.00060 -0.00171 0.00074
Cl3 0.00047 -0.00067 -0.00042
Cl4 0.00126 0.00811 0.00328
Cl5 -0.00018 0.00006 0.00026
Cl6 0.00130 -0.00108 -0.00020
Cl7 0.00005 -0.00012 0.00045
Cl8 0.00039 -0.00032 -0.00088
Cl9 0.00000 -0.00166 0.00013
Cl10 0.00027 0.00030 0.00088
Cl11 0.00186 -0.00160 -0.00388
Cl12 -0.00018 -0.00174 -0.00239
Cl13 0.00007 0.00081 0.00038
Cl14 0.00064 -0.00136 -0.00046
Cl15 0.00051 -0.00091 -0.00015
Cl16 -0.00024 0.00018 0.00073
Cl17 -0.00090 0.00061 0.00063
Cl18 0.00108 -0.00089 0.00146
Cl19 0.00010 -0.00041 -0.00107
Cl20 -0.00157 -0.00247 -0.00148
Cl21 0.00098 -0.00042 -0.00055
Cl22 -0.00056 0.00173 0.00135
Cl23 -0.00022 0.00064 0.00017
Cl24 -0.00018 -0.00081 -0.00093
Cl25 -0.00062 0.00135 0.00115
Cl26 0.00059 -0.00068 0.00102
Cl27 0.00110 -0.00119 -0.00072
Cl28 -0.00057 0.00093 0.00074
Cl29 -0.00106 0.00029 0.00026
Cl30 0.00034 -0.00111 -0.00127
Cl31 -0.00113 0.00123 -0.00010
Cl32 0.00195 -0.00103 0.00124
Cl33 -0.00200 0.01089 -0.04649
Cl34 -0.00053 0.00051 -0.00057
Cl35 -0.00129 0.00046 0.00047
Cl36 0.00190 -0.00246 0.00189
Cl37 -0.00030 0.00059 0.00157
Cl38 -0.00038 -0.01337 0.01088
Cl39 0.00059 -0.00020 -0.00014
Cl40 -0.00065 0.00068 0.00120
Cl41 -0.00147 0.00129 0.00059
Cl42 0.01184 0.00098 0.00466
Bi1 -0.00002 0.00156 -0.00140
Bi2 -0.00073 0.00026 -0.00044
Bi3 0.00047 -0.00016 0.00081
Bi4 0.00023 0.00157 -0.00208

Cl33 moved by -0.00005 -0.00069 -0.01498
Al1 0.00048 0.00006 0.00063
Al2 0.00006 -0.00022 0.00016
Al3 -0.00035 -0.00084 0.00034
Al4 0.00183 -0.00003 -0.00034
Al5 -0.00103 -0.00278 0.00169
Al6 0.00015 -0.00395 -0.00002
Al7 0.00274 -0.00041 -0.00123
Al8 -0.00012 0.00690 -0.01020
Al9 0.00124 -0.00030 0.00083
Al10 -0.00230 0.00017 -0.00851
Cl1 0.00905 0.00071 -0.00840
Cl2 0.00038 -0.00130 -0.00030
Cl3 0.00054 -0.00064 -0.00015
Cl4 -0.00256 -0.00790 -0.00361
Cl5 -0.00026 0.00012 0.00018
Cl6 0.00119 -0.00119 -0.00113
Cl7 -0.00035 0.00044 0.00022
Cl8 0.00028 -0.00034 -0.00030
Cl9 0.00105 -0.00023 -0.00025
Cl10 -0.00075 0.00079 0.00047
Cl11 -0.00330 0.00256 0.00389
Cl12 0.00106 0.00001 0.00068
Cl13 -0.00033 0.00112 -0.00026
Cl14 0.00070 -0.00100 -0.00117
Cl15 0.00083 -0.00084 -0.00040
Cl16 -0.00013 0.00016 0.00081
Cl17 -0.00100 0.00070 0.00030
Cl18 0.00011 0.00003 -0.00117
Cl19 -0.00001 0.00069 0.00069
Cl20 0.00270 0.00272 -0.00106
Cl21 -0.00004 -0.00135 -0.00016
Cl22 -0.00082 0.00047 0.00091
Cl23 -0.00086 0.00051 0.00035
Cl24 0.00004 -0.00075 -0.00084
Cl25 -0.00081 0.00167 0.00033
Cl26 -0.00035 -0.00051 -0.00063
Cl27 0.00091 -0.00108 -0.00082
Cl28 -0.00108 0.00120 -0.00027
Cl29 -0.00090 0.00069 0.00025
Cl30 0.00048 -0.00085 -0.00110
Cl31 -0.00127 0.00120 0.00035
Cl32 -0.00080 -0.00155 -0.00135
Cl33 0.00227 -0.01218 0.04617
Cl34 -0.00052 0.00073 0.00137
Cl35 -0.00035 0.00164 -0.00008
Cl36 0.00139 0.00077 -0.00360
Cl37 -0.00016 0.00068 0.00078
Cl38 0.00105 0.01233 -0.01087
Cl39 0.00026 -0.00008 -0.00038
Cl40 -0.00081 0.00053 0.00041
Cl41 -0.00073 0.00120 0.00028
Cl42 -0.01028 -0.00220 -0.00533
Bi1 -0.00070 0.00043 0.00003
Bi2 -0.00047 0.00014 0.00144
Bi3 0.00151 -0.00011 -0.00038
Bi4 0.00115 0.00127 0.00074

Cl34 moved by 0.01500 -0.00003 -0.00002
Al1 0.00043 -0.00016 0.00193
Al2 0.00048 -0.00055 -0.00275
Al3 -0.00106 0.00018 -0.00018
Al4 -0.00142 0.00118 0.00109
Al5 0.00000 0.00127 -0.00327
Al6 -0.00035 -0.00023 0.00077
Al7 0.01599 -0.00448 -0.01533
Al8 -0.00596 0.00000 0.00078
Al9 0.00105 -0.00016 -0.00031
Al10 0.04874 -0.00312 -0.00178
Cl1 0.00463 0.00052 0.00843
Cl2 0.00038 -0.00143 0.00031
Cl3 0.00061 -0.00145 -0.00069
Cl4 0.00063 0.00024 0.00003
Cl5 0.00013 0.00020 0.00023
Cl6 0.00116 -0.00109 -0.00044
Cl7 -0.00165 -0.00051 0.00411
Cl8 0.00041 0.00093 -0.00143
Cl9 0.00092 -0.00088 -0.00014
Cl10 -0.00050 0.00053 0.00057
Cl11 0.01276 0.00938 -0.00107
Cl12 0.00287 -0.00129 -0.00101
Cl13 0.00005 0.00083 0.00011
Cl14 0.00079 -0.00138 -0.00058
Cl15 0.00006 -0.00129 0.00034
Cl16 -0.00044 0.00007 0.00042
Cl17 -0.00137 0.00037 0.00091
Cl18 0.00057 -0.00041 0.00009
Cl19 0.00108 0.00090 -0.00087
Cl20 0.00819 -0.00925 0.00397
Cl21 -0.00072 0.00244 0.00143
Cl22 0.00046 0.00116 0.00125
Cl23 -0.00010 0.00052 0.00018
Cl24 -0.00050 -0.00074 -0.00097
Cl25 -0.00079 0.00150 0.00086
Cl26 -0.00079 -0.00037 0.00053
Cl27 0.00129 -0.00100 -0.00076
Cl28 -0.00073 0.00081 0.00079
Cl29 -0.00092 0.00042 0.00030
Cl30 0.00115 -0.00073 -0.00064
Cl31 -0.00114 0.00176 -0.00037
Cl32 0.00126 -0.00163 -0.00097
Cl33 0.00208 -0.00020 -0.00026
Cl34 -0.11620 0.00964 0.01336
Cl35 -0.00200 0.00116 0.00024
Cl36 0.00235 -0.00100 -0.00003
Cl37 -0.00002 0.00039 0.00130
Cl38 0.00068 -0.00023 -0.00069
Cl39 -0.00017 0.00005 -0.00001
Cl40 -0.00066 0.00068 0.00116
Cl41 0.01297 0.00778 0.01205
Cl42 0.01601 -0.00756 -0.02225
Bi1 0.00056 0.00091 -0.00083
Bi2 -0.00087 0.00002 0.00056
Bi3 -0.00237 -0.00624 0.00107
Bi4 -0.00003 0.00153 -0.00151

Cl34 moved by -0.01500 0.00003 0.00002
Al1 0.00020 0.00020 0.00014
Al2 -0.00089 0.00067 0.00145
Al3 0.00075 -0.00071 0.00028
Al4 0.00122 -0.00044 -0.00048
Al5 -0.00237 -0.00186 0.00440
Al6 -0.00006 0.00028 -0.00082
Al7 -0.01565 0.00422 0.01474
Al8 0.00601 0.00059 0.00031
Al9 0.00007 0.00005 -0.00004
Al10 -0.05383 0.00264 0.00289
Cl1 -0.00540 0.00054 -0.00881
Cl2 0.00059 -0.00158 0.00012
Cl3 0.00039 0.00014 0.00013
Cl4 -0.00193 0.00009 -0.00034
Cl5 -0.00057 -0.00002 0.00021
Cl6 0.00132 -0.00119 -0.00089
Cl7 0.00134 0.00089 -0.00361
Cl8 0.00027 -0.00160 0.00025
Cl9 0.00013 -0.00101 0.00001
Cl10 0.00002 0.00055 0.00079
Cl11 -0.01427 -0.00883 0.00116
Cl12 -0.00195 -0.00048 -0.00069
Cl13 -0.00031 0.00110 0.00000
Cl14 0.00055 -0.00099 -0.00106
Cl15 0.00127 -0.00046 -0.00090
Cl16 0.00007 0.00026 0.00112
Cl17 -0.00052 0.00096 0.00001
Cl18 0.00061 -0.00044 0.00018
Cl19 -0.00099 -0.00063 0.00051
Cl20 -0.00718 0.00971 -0.00660
Cl21 0.00160 -0.00435 -0.00220
Cl22 -0.00186 0.00102 0.00100
Cl23 -0.00099 0.00063 0.00035
Cl24 0.00036 -0.00082 -0.00080
Cl25 -0.00064 0.00152 0.00062
Cl26 0.00104 -0.00082 -0.00015
Cl27 0.00072 -0.00127 -0.00078
Cl28 -0.00093 0.00132 -0.00032
Cl29 -0.00104 0.00056 0.00022
Cl30 -0.00033 -0.00123 -0.00173
Cl31 -0.00126 0.00067 0.00063
Cl32 -0.00005 -0.00094 0.00085
Cl33 -0.00201 -0.00097 -0.00020
Cl34 0.12099 -0.00870 -0.01251
Cl35 0.00035 0.00093 0.00017
Cl36 0.00093 -0.00075 -0.00159
Cl37 -0.00045 0.00088 0.00105
Cl38 0.00002 -0.00050 0.00043
Cl39 0.00103 -0.00033 -0.00051
Cl40 -0.00081 0.00052 0.00044
Cl41 -0.01493 -0.00520 -0.01089
Cl42 -0.01487 0.00646 0.02198
Bi1 -0.00128 0.00107 -0.00052
Bi2 -0.00031 0.00037 0.00046
Bi3 0.00439 0.00597 -0.00063
Bi4 0.00141 0.00131 0.00017

Cl34 moved by 0.00360 0.01456 0.00002
Al1 0.00034 -0.00076 0.00171
Al2 -0.00034 0.00137 0.00040
Al3 -0.00044 -0.00060 -0.00047
Al4 -0.00056 0.00026 0.00063
Al5 -0.00152 0.00201 0.00156
Al6 -0.00029 -0.00059 0.00064
Al7 0.00294 0.01052 0.00844
Al8 -0.00476 0.00101 0.00106
Al9 0.00034 -0.00021 -0.00037
Al10 0.00616 0.00868 0.00198
Cl1 0.00295 -0.00122 0.00427
Cl2 0.00051 -0.00150 0.00030
Cl3 -0.00006 0.00171 0.00109
Cl4 0.00026 0.00028 0.00023
Cl5 -0.00021 -0.00007 0.00027
Cl6 0.00125 -0.00119 -0.00050
Cl7 -0.00046 0.00111 -0.00788
Cl8 0.00041 0.00027 -0.00115
Cl9 0.00069 -0.00067 -0.00014
Cl10 -0.00031 0.00064 0.00077
Cl11 0.01490 0.00793 -0.00138
Cl12 0.00050 -0.00068 -0.00110
Cl13 -0.00006 0.00094 0.00025
Cl14 0.00071 -0.00120 -0.00054
Cl15 0.00080 -0.00083 -0.00041
Cl16 -0.00017 0.00034 0.00073
Cl17 -0.00080 0.00104 0.00011
Cl18 0.00060 -0.00034 0.00018
Cl19 0.00089 0.00132 -0.00103
Cl20 -0.00598 0.00451 -0.00452
Cl21 0.00297 0.01215 0.00786
Cl22 0.00033 0.00127 0.00145
Cl23 -0.00045 0.00081 0.00012
Cl24 -0.00016 -0.00072 -0.00088
Cl25 -0.00068 0.00163 0.00086
Cl26 -0.00005 -0.00143 0.00077
Cl27 0.00101 -0.00124 -0.00071
Cl28 -0.00069 0.00087 0.00059
Cl29 -0.00103 0.00074 0.00018
Cl30 0.00079 -0.00082 -0.00087
Cl31 -0.00122 0.00146 -0.00048
Cl32 0.00066 -0.00130 -0.00004
Cl33 0.00071 -0.00149 -0.00030
Cl34 -0.02015 -0.04515 -0.01639
Cl35 -0.00094 0.00151 -0.00138
Cl36 0.00177 -0.00114 -0.00090
Cl37 -0.00017 0.00055 0.00145
Cl38 0.00069 -0.00040 -0.00076
Cl39 0.00059 -0.00020 -0.00027
Cl40 -0.00099 0.00050 0.00068
Cl41 0.00485 0.00226 0.00493
Cl42 -0.00219 -0.00456 -0.00062
Bi1 -0.00046 0.00101 -0.00089
Bi2 -0.00062 0.00041 0.00027
Bi3 -0.00331 -0.00254 0.00139
Bi4 0.00044 0.00173 -0.00118

Cl34 moved by -0.00360 -0.01456 -0.00002
Al1 0.00029 0.00080 0.00036
Al2 -0.00007 -0.00127 -0.00173
Al3 0.00013 0.00008 0.00057
Al4 0.00036 0.00048 -0.00003
Al5 -0.00085 -0.00261 -0.00047
Al6 -0.00012 0.00063 -0.00070
Al7 -0.00262 -0.01093 -0.00885
Al8 0.00484 -0.00043 0.00003
Al9 0.00079 0.00010 0.00001
Al10 -0.00557 -0.00936 -0.00056
Cl1 -0.00367 0.00232 -0.00454
Cl2 0.00046 -0.00151 0.00014
Cl3 0.00109 -0.00310 -0.00172
Cl4 -0.00156 0.00005 -0.00054
Cl5 -0.00023 0.00025 0.00017
Cl6 0.00123 -0.00108 -0.00083
Cl7 0.00017 -0.00076 0.00860
Cl8 0.00026 -0.00093 -0.00004
Cl9 0.00037 -0.00122 0.00001
Cl10 -0.00018 0.00045 0.00059
Cl11 -0.01656 -0.00733 0.00149
Cl12 0.00036 -0.00106 -0.00061
Cl13 -0.00020 0.00099 -0.00014
Cl14 0.00063 -0.00117 -0.00109
Cl15 0.00053 -0.00092 -0.00014
Cl16 -0.00020 0.00000 0.00081
Cl17 -0.00110 0.00028 0.00081
Cl18 0.00058 -0.00052 0.00010
Cl19 -0.00081 -0.00105 0.00067
Cl20 0.00702 -0.00422 0.00195
Cl21 -0.00202 -0.01358 -0.00832
Cl22 -0.00170 0.00091 0.00080
Cl23 -0.00063 0.00034 0.00041
Cl24 0.00002 -0.00084 -0.00089
Cl25 -0.00075 0.00139 0.00062
Cl26 0.00029 0.00024 -0.00039
Cl27 0.00100 -0.00102 -0.00083
Cl28 -0.00097 0.00126 -0.00012
Cl29 -0.00093 0.00024 0.00033
Cl30 0.00003 -0.00114 -0.00150
Cl31 -0.00117 0.00096 0.00072
Cl32 0.00053 -0.00126 -0.00005
Cl33 -0.00064 0.00033 -0.00016
Cl34 0.01918 0.04644 0.01705
Cl35 -0.00071 0.00058 0.00175
Cl36 0.00151 -0.00062 -0.00072
Cl37 -0.00029 0.00071 0.00090
Cl38 0.00001 -0.00033 0.00051
Cl39 0.00026 -0.00008 -0.00025
Cl40 -0.00047 0.00071 0.00093
Cl41 -0.00701 0.00021 -0.00402
Cl42 0.00373 0.00324 -0.00030
Bi1 -0.00025 0.00099 -0.00048
Bi2 -0.00056 -0.00002 0.00075
Bi3 0.00526 0.00229 -0.00094
Bi4 0.00094 0.00110 -0.00015

Cl34 moved by 0.00005 0.00069 0.01498
Al1 0.00002 -0.00160 0.00266
Al2 -0.00029 -0.00088 -0.00620
Al3 -0.00017 -0.00055 -0.00075
Al4 0.00089 0.00024 0.00039
Al5 -0.00197 0.00403 -0.00244
Al6 -0.00011 -0.00031 0.00052
Al7 -0.00308 0.01313 0.05447
Al8 -0.00138 0.00034 0.00200
Al9 0.00140 0.00086 -0.00176
Al10 -0.01401 0.00245 0.01645
Cl1 0.01028 -0.00046 0.01205
Cl2 0.00054 -0.00230 0.00136
Cl3 -0.00029 0.00227 0.00045
Cl4 -0.00040 0.00015 -0.00035
Cl5 0.00001 0.00001 0.00046
Cl6 0.00148 -0.00101 0.00037
Cl7 0.00043 -0.00641 0.01750
Cl8 0.00047 0.00078 -0.00190
Cl9 0.00064 -0.00082 -0.00001
Cl10 -0.00055 0.00054 0.00080
Cl11 0.00164 0.00115 -0.00180
Cl12 0.00030 -0.00110 -0.00129
Cl13 -0.00019 0.00087 0.00059
Cl14 0.00067 -0.00138 -0.00013
Cl15 0.00055 -0.00126 0.00001
Cl16 -0.00034 0.00054 0.00090
Cl17 -0.00150 -0.00031 0.00180
Cl18 0.00056 -0.00038 0.00047
Cl19 0.00031 0.00064 -0.00102
Cl20 0.00502 -0.00492 -0.00126
Cl21 0.00288 0.00878 0.00309
Cl22 -0.00008 0.00124 0.00128
Cl23 -0.00066 0.00089 0.00006
Cl24 -0.00019 -0.00066 -0.00099
Cl25 -0.00076 0.00130 0.00155
Cl26 0.00020 -0.00046 0.00188
Cl27 0.00111 -0.00107 -0.00059
Cl28 -0.00028 0.00075 0.00144
Cl29 -0.00107 0.00069 0.00020
Cl30 0.00066 -0.00092 -0.00116
Cl31 -0.00112 0.00136 -0.00102
Cl32 0.00009 -0.00109 0.00138
Cl33 0.00053 -0.00086 -0.00120
Cl34 0.01224 -0.02263 -0.12101
Cl35 -0.00135 -0.00232 0.00390
Cl36 0.00264 -0.00133 0.00043
Cl37 -0.00033 0.00080 0.00248
Cl38 0.00055 -0.00060 -0.00090
Cl39 -0.00017 -0.00053 0.00033
Cl40 0.00014 0.00095 0.00232
Cl41 0.00897 0.00495 0.00574
Cl42 -0.02173 0.00473 0.01183
Bi1 0.00024 0.00325 -0.00252
Bi2 -0.00123 -0.00009 -0.00221
Bi3 -0.00207 -0.00332 0.00308
Bi4 -0.00019 0.00186 -0.00373

Cl34 moved by -0.00005 -0.00069 -0.01498
Al1 0.00061 0.00165 -0.00060
Al2 -0.00012 0.00096 0.00483
Al3 -0.00014 0.00002 0.00085
Al4 -0.00111 0.00049 0.00021
Al5 -0.00039 -0.00465 0.00351
Al6 -0.00029 0.00035 -0.00055
Al7 0.00355 -0.01174 -0.04975
Al8 0.00136 0.00027 -0.00090
Al9 -0.00027 -0.00096 0.00141
Al10 0.01456 -0.00317 -0.01502
Cl1 -0.01126 0.00151 -0.01253
Cl2 0.00043 -0.00071 -0.00093
Cl3 0.00131 -0.00365 -0.00104
Cl4 -0.00089 0.00019 0.00005
Cl5 -0.00045 0.00018 -0.00002
Cl6 0.00101 -0.00126 -0.00169
Cl7 -0.00071 0.00650 -0.01642
Cl8 0.00020 -0.00144 0.00071
Cl9 0.00042 -0.00106 -0.00012
Cl10 0.00006 0.00055 0.00055
Cl11 -0.00276 -0.00028 0.00185
Cl12 0.00056 -0.00064 -0.00041
Cl13 -0.00007 0.00105 -0.00047
Cl14 0.00067 -0.00098 -0.00151
Cl15 0.00077 -0.00050 -0.00056
Cl16 -0.00003 -0.00020 0.00064
Cl17 -0.00040 0.00161 -0.00086
Cl18 0.00062 -0.00047 -0.00020
Cl19 -0.00021 -0.00035 0.00064
Cl20 -0.00384 0.00512 -0.00121
Cl21 -0.00194 -0.01044 -0.00379
Cl22 -0.00130 0.00094 0.00097
Cl23 -0.00042 0.00025 0.00047
Cl24 0.00005 -0.00090 -0.00077
Cl25 -0.00067 0.00172 -0.00007
Cl26 0.00004 -0.00073 -0.00151
Cl27 0.00090 -0.00120 -0.00095
Cl28 -0.00138 0.00139 -0.00097
Cl29 -0.00089 0.00030 0.00031
Cl30 0.00016 -0.00104 -0.00122
Cl31 -0.00129 0.00105 0.00127
Cl32 0.00112 -0.00148 -0.00147
Cl33 -0.00046 -0.00032 0.00074
Cl34 -0.01326 0.02221 0.11638
Cl35 -0.00029 0.00452 -0.00363
Cl36 0.00065 -0.00043 -0.00204
Cl37 -0.00014 0.00047 -0.00013
Cl38 0.00015 -0.00013 0.00063
Cl39 0.00102 0.00025 -0.00085
Cl40 -0.00159 0.00026 -0.00071
Cl41 -0.01101 -0.00243 -0.00480
Cl42 0.02267 -0.00589 -0.01244
Bi1 -0.00096 -0.00128 0.00115
Bi2 0.00004 0.00049 0.00321
Bi3 0.00404 0.00306 -0.00264
Bi4 0.00157 0.00097 0.00239

Cl35 moved by 0.01500 -0.00003 -0.00002
Al1 -0.00158 -0.00145 0.00044
Al2 -0.00041 -0.00059 -0.00002
Al3 -0.00051 0.00031 -0.00017
Al4 -0.00076 0.00154 -0.00023
Al5 0.05137 -0.00437 -0.00019
Al6 0.00009 0.00013 0.00078
Al7 0.00092 -0.00017 0.00029
Al8 -0.00070 -0.00056 0.00103
Al9 0.00067 -0.00044 0.00327
Al10 0.00118 -0.00341 0.00530
Cl1 0.00993 0.01302 -0.00599
Cl2 -0.00125 0.00583 -0.00429
Cl3 0.00085 -0.00055 -0.00019
Cl4 0.00003 0.00010 -0.00007
Cl5 0.00062 0.00064 0.00018
Cl6 0.00154 -0.00117 -0.00094
Cl7 -0.00021 0.00038 0.00001
Cl8 0.00054 -0.00026 -0.00016
Cl9 0.00055 -0.00105 -0.00010
Cl10 -0.00050 0.00064 0.00019
Cl11 -0.00049 0.00113 -0.00069
Cl12 0.00079 -0.00083 -0.00066
Cl13 0.00018 0.00029 0.00027
Cl14 0.00070 -0.00147 -0.00049
Cl15 0.00611 -0.01705 0.00460
Cl16 -0.00075 -0.00034 0.00089
Cl17 -0.00064 0.00093 0.00011
Cl18 0.00012 -0.00043 -0.00047
Cl19 0.00010 0.00019 -0.00036
Cl20 0.00938 0.00023 -0.01220
Cl21 0.00013 -0.00112 -0.00037
Cl22 -0.00030 0.00096 0.00107
Cl23 0.00007 0.00079 0.00037
Cl24 0.00049 0.00026 0.00068
Cl25 -0.00085 0.00100 -0.00178
Cl26 0.00009 -0.00044 -0.00001
Cl27 0.00789 -0.00196 -0.00400
Cl28 0.01539 0.00256 0.01471
Cl29 -0.00113 0.00027 0.00027
Cl30 0.00096 -0.00091 -0.00084
Cl31 0.00126 0.00255 0.00316
Cl32 0.00195 -0.00347 0.00037
Cl33 0.00081 0.00014 -0.00074
Cl34 -0.00169 0.00079 -0.00014
Cl35 -0.10562 0.01028 -0.00309
Cl36 0.00351 -0.00116 0.00003
Cl37 0.00008 0.00044 0.00180
Cl38 0.00040 -0.00018 -0.00051
Cl39 0.00059 0.00047 -0.00097
Cl40 -0.00072 0.00059 0.00056
Cl41 -0.00125 0.00102 0.00040
Cl42 0.00005 -0.00033 -0.00119
Bi1 0.00988 -0.00815 0.00294
Bi2 -0.00234 0.00258 0.00136
Bi3 0.00081 0.00025 -0.00186
Bi4 -0.00832 0.00154 -0.00236

Cl35 moved by -0.01500 0.00003 0.00002
Al1 0.00223 0.00147 0.00166
Al2 0.00001 0.00071 -0.00135
Al3 0.00019 -0.00085 0.00026
Al4 0.00057 -0.00080 0.00082
Al5 -0.06003 0.00408 0.00139
Al6 -0.00050 -0.00009 -0.00083
Al7 -0.00069 -0.00010 -0.00084
Al8 0.00075 0.00117 0.00007
Al9 0.00046 0.00034 -0.00369
Al10 -0.00068 0.00269 -0.00377
Cl1 -0.01080 -0.01221 0.00581
Cl2 0.00226 -0.00894 0.00480
Cl3 0.00015 -0.00077 -0.00038
Cl4 -0.00133 0.00024 -0.00024
Cl5 -0.00107 -0.00047 0.00026
Cl6 0.00094 -0.00111 -0.00038
Cl7 -0.00009 -0.00006 0.00067
Cl8 0.00013 -0.00040 -0.00102
Cl9 0.00051 -0.00083 -0.00003
Cl10 0.00002 0.00045 0.00117
Cl11 -0.00078 -0.00034 0.00075
Cl12 0.00006 -0.00091 -0.00104
Cl13 -0.00044 0.00164 -0.00016
Cl14 0.00064 -0.00089 -0.00115
Cl15 -0.00493 0.01557 -0.00520
Cl16 0.00032 0.00071 0.00062
Cl17 -0.00127 0.00037 0.00083
Cl18 0.00107 -0.00043 0.00075
Cl19 -0.00001 0.00009 -0.00001
Cl20 -0.00839 0.00006 0.00986
Cl21 0.00080 -0.00065 -0.00034
Cl22 -0.00108 0.00122 0.00119
Cl23 -0.00115 0.00036 0.00016
Cl24 -0.00065 -0.00183 -0.00248
Cl25 -0.00057 0.00203 0.00330
Cl26 0.00016 -0.00075 0.00040
Cl27 -0.00580 -0.00033 0.00236
Cl28 -0.01724 -0.00047 -0.01453
Cl29 -0.00083 0.00072 0.00025
Cl30 -0.00015 -0.00105 -0.00153
Cl31 -0.00359 -0.00009 -0.00283
Cl32 -0.00072 0.00084 -0.00043
Cl33 -0.00074 -0.00132 0.00028
Cl34 0.00066 0.00045 0.00093
Cl35 0.11066 -0.00828 0.00338
Cl36 -0.00023 -0.00060 -0.00165
Cl37 -0.00055 0.00083 0.00054
Cl38 0.00031 -0.00055 0.00025
Cl39 0.00025 -0.00076 0.00046
Cl40 -0.00074 0.00062 0.00106
Cl41 -0.00093 0.00146 0.00046
Cl42 0.00132 -0.00093 0.00044
Bi1 -0.01053 0.01002 -0.00424
Bi2 0.00116 -0.00215 -0.00035
Bi3 0.00118 -0.00051 0.00228
Bi4 0.00969 0.00129 0.00100

Cl35 moved by 0.00360 0.01456 0.00002
Al1 -0.00219 -0.00023 -0.00133
Al2 -0.00148 -0.00144 -0.00108
Al3 -0.00001 0.00055 0.00012
Al4 -0.00059 -0.00106 0.00001
Al5 -0.00517 0.01282 -0.00144
Al6 0.00037 0.00009 0.00155
Al7 0.00062 0.00038 0.00193
Al8 -0.00079 -0.00098 0.00110
Al9 0.00000 -0.00080 0.00743
Al10 -0.00074 -0.00080 0.00678
Cl1 0.01551 0.01442 -0.00825
Cl2 -0.00318 0.01314 -0.00917
Cl3 0.00112 -0.00001 -0.00017
Cl4 -0.00040 0.00054 0.00006
Cl5 -0.00031 0.00061 0.00027
Cl6 0.00144 -0.00017 0.00105
Cl7 -0.00005 0.00063 -0.00058
Cl8 0.00069 -0.00066 0.00005
Cl9 0.00033 -0.00105 -0.00020
Cl10 -0.00050 0.00071 -0.00020
Cl11 -0.00014 0.00151 -0.00088
Cl12 0.00050 -0.00066 -0.00082
Cl13 -0.00023 0.00175 0.00013
Cl14 0.00063 -0.00182 -0.00066
Cl15 -0.00811 0.00283 -0.00168
Cl16 0.00405 -0.00079 0.00344
Cl17 0.00017 0.00175 -0.00018
Cl18 -0.00024 -0.00051 -0.00124
Cl19 0.00008 0.00037 -0.00044
Cl20 0.00232 -0.00207 -0.00381
Cl21 0.00019 -0.00135 -0.00051
Cl22 -0.00064 0.00088 0.00092
Cl23 -0.00024 0.00095 0.00060
Cl24 0.00205 0.00147 0.00276
Cl25 -0.00160 -0.00007 -0.00524
Cl26 0.00022 -0.00044 0.00005
Cl27 0.00261 -0.00101 -0.00117
Cl28 0.00771 -0.00033 0.00750
Cl29 -0.00136 0.00017 0.00017
Cl30 0.00061 -0.00112 -0.00131
Cl31 0.00013 0.00067 0.00140
Cl32 -0.00037 0.00031 0.00001
Cl33 0.00087 -0.00008 -0.00094
Cl34 -0.00070 0.00110 -0.00304
Cl35 -0.01777 -0.07652 0.02341
Cl36 0.00244 -0.00178 -0.00033
Cl37 -0.00011 0.00033 0.00174
Cl38 0.00037 0.00003 -0.00077
Cl39 0.00137 0.00118 -0.00153
Cl40 -0.00066 0.00089 0.00117
Cl41 -0.00141 0.00089 0.00029
Cl42 0.00073 -0.00070 -0.00112
Bi1 0.00345 0.03413 -0.01369
Bi2 0.00081 -0.00186 -0.00076
Bi3 0.00120 0.00106 0.00005
Bi4 -0.00361 0.00214 -0.00145

Cl35 moved by -0.00360 -0.01456 -0.00002
Al1 0.00279 0.00028 0.00339
Al2 0.00104 0.00153 -0.00027
Al3 -0.00029 -0.00107 -0.00002
Al4 0.00039 0.00179 0.00058
Al5 0.00252 -0.01341 0.00252
Al6 -0.00077 -0.00004 -0.00157
Al7 -0.00038 -0.00066 -0.00245
Al8 0.00084 0.00157 0.00001
Al9 0.00113 0.00070 -0.00768
Al10 0.00123 -0.00003 -0.00524
Cl1 -0.01665 -0.01364 0.00815
Cl2 0.00407 -0.01585 0.00944
Cl3 -0.00010 -0.00129 -0.00040
Cl4 -0.00090 -0.00020 -0.00037
Cl5 -0.00012 -0.00042 0.00017
Cl6 0.00105 -0.00212 -0.00241
Cl7 -0.00025 -0.00030 0.00125
Cl8 -0.00002 -0.00001 -0.00123
Cl9 0.00072 -0.00084 0.00007
Cl10 0.00000 0.00038 0.00155
Cl11 -0.00113 -0.00071 0.00094
Cl12 0.00035 -0.00108 -0.00088
Cl13 -0.00003 0.00018 -0.00002
Cl14 0.00070 -0.00055 -0.00097
Cl15 0.00930 -0.00462 0.00113
Cl16 -0.00438 0.00111 -0.00187
Cl17 -0.00206 -0.00043 0.00110
Cl18 0.00141 -0.00034 0.00149
Cl19 0.00001 -0.00009 0.00007
Cl20 -0.00107 0.00237 0.00111
Cl21 0.00074 -0.00042 -0.00020
Cl22 -0.00075 0.00129 0.00133
Cl23 -0.00084 0.00019 -0.00007
Cl24 -0.00216 -0.00294 -0.00448
Cl25 0.00015 0.00306 0.00661
Cl26 0.00003 -0.00074 0.00033
Cl27 -0.00059 -0.00126 -0.00037
Cl28 -0.00925 0.00251 -0.00695
Cl29 -0.00060 0.00081 0.00035
Cl30 0.00021 -0.00084 -0.00107
Cl31 -0.00251 0.00174 -0.00114
Cl32 0.00158 -0.00287 -0.00008
Cl33 -0.00081 -0.00108 0.00048
Cl34 -0.00035 0.00014 0.00388
Cl35 0.01639 0.07640 -0.02186
Cl36 0.00086 0.00002 -0.00128
Cl37 -0.00035 0.00093 0.00063
Cl38 0.00033 -0.00075 0.00050
Cl39 -0.00050 -0.00144 0.00099
Cl40 -0.00079 0.00032 0.00045
Cl41 -0.00077 0.00160 0.00057
Cl42 0.00063 -0.00055 0.00035
Bi1 -0.00376 -0.02996 0.01119
Bi2 -0.00202 0.00224 0.00174
Bi3 0.00078 -0.00130 0.00040
Bi4 0.00491 0.00070 0.00008

Cl35 moved by 0.00005 0.00069 0.01498
Al1 0.00067 -0.00009 0.00223
Al2 0.00034 0.00044 -0.00157
Al3 -0.00033 -0.00024 -0.00116
Al4 0.00001 0.00066 0.00089
Al5 0.00712 -0.00190 0.01048
Al6 -0.00030 0.00011 -0.00108
Al7 -0.00043 -0.00027 -0.00217
Al8 0.00039 0.00100 0.00025
Al9 0.00067 -0.00057 -0.00327
Al10 0.00064 0.00290 -0.00136
Cl1 -0.00437 -0.00367 -0.00042
Cl2 0.00205 -0.00728 0.00429
Cl3 0.00050 -0.00080 -0.00039
Cl4 -0.00081 -0.00003 -0.00037
Cl5 0.00016 0.00017 0.00014
Cl6 0.00124 -0.00075 -0.00013
Cl7 -0.00016 -0.00008 0.00111
Cl8 0.00012 -0.00020 -0.00080
Cl9 0.00057 -0.00093 0.00015
Cl10 -0.00017 0.00064 0.00106
Cl11 -0.00084 0.00003 0.00024
Cl12 0.00034 -0.00095 -0.00090
Cl13 -0.00016 0.00105 -0.00043
Cl14 0.00061 -0.00144 -0.00032
Cl15 0.00147 -0.00055 -0.00287
Cl16 -0.00231 0.00052 -0.00047
Cl17 -0.00130 0.00047 0.00083
Cl18 0.00085 -0.00034 0.00079
Cl19 0.00001 0.00008 0.00005
Cl20 -0.01015 0.00004 0.00798
Cl21 0.00067 -0.00082 -0.00032
Cl22 -0.00069 0.00123 0.00168
Cl23 -0.00063 0.00055 0.00002
Cl24 -0.00023 0.00023 -0.00418
Cl25 -0.00064 0.00235 0.00051
Cl26 0.00011 -0.00069 0.00066
Cl27 -0.00002 -0.00029 0.00060
Cl28 0.01330 0.00242 0.00867
Cl29 -0.00095 0.00050 0.00044
Cl30 0.00051 -0.00086 -0.00073
Cl31 0.00011 0.00212 0.00093
Cl32 0.00079 -0.00173 -0.00051
Cl33 -0.00045 -0.00129 0.00005
Cl34 -0.00049 -0.00103 0.00414
Cl35 -0.00404 0.02152 -0.03882
Cl36 0.00106 -0.00070 -0.00210
Cl37 -0.00011 0.00044 0.00151
Cl38 0.00032 -0.00053 0.00030
Cl39 0.00009 -0.00053 0.00033
Cl40 -0.00075 0.00052 0.00077
Cl41 -0.00094 0.00130 0.00059
Cl42 0.00088 -0.00074 0.00041
Bi1 -0.00179 -0.01315 0.01084
Bi2 -0.00092 -0.00036 0.00180
Bi3 0.00073 -0.00062 -0.00060
Bi4 -0.00236 0.00215 0.00018

Cl35 moved by -0.00005 -0.00069 -0.01498
Al1 -0.00006 0.00012 -0.00014
Al2 -0.00075 -0.00033 0.00020
Al3 0.00002 -0.00029 0.00125
Al4 -0.00022 0.00008 -0.00029
Al5 -0.00920 0.00125 -0.00926
Al6 -0.00011 -0.00006 0.00103
Al7 0.00067 0.00000 0.00162
Al8 -0.00034 -0.00039 0.00085
Al9 0.00046 0.00048 0.00289
Al10 -0.00014 -0.00362 0.00291
Cl1 0.00370 0.00479 0.00009
Cl2 -0.00108 0.00425 -0.00384
Cl3 0.00051 -0.00051 -0.00018
Cl4 -0.00049 0.00036 0.00006
Cl5 -0.00060 0.00001 0.00030
Cl6 0.00124 -0.00154 -0.00121
Cl7 -0.00014 0.00041 -0.00043
Cl8 0.00056 -0.00046 -0.00038
Cl9 0.00049 -0.00095 -0.00028
Cl10 -0.00032 0.00045 0.00030
Cl11 -0.00043 0.00076 -0.00019
Cl12 0.00051 -0.00079 -0.00080
Cl13 -0.00009 0.00087 0.00054
Cl14 0.00073 -0.00092 -0.00131
Cl15 -0.00008 -0.00130 0.00235
Cl16 0.00194 -0.00018 0.00199
Cl17 -0.00060 0.00084 0.00010
Cl18 0.00033 -0.00051 -0.00051
Cl19 0.00008 0.00020 -0.00042
Cl20 0.01104 0.00025 -0.01039
Cl21 0.00026 -0.00095 -0.00039
Cl22 -0.00069 0.00095 0.00057
Cl23 -0.00045 0.00059 0.00050
Cl24 0.00011 -0.00176 0.00244
Cl25 -0.00079 0.00068 0.00101
Cl26 0.00014 -0.00050 -0.00027
Cl27 0.00209 -0.00199 -0.00219
Cl28 -0.01523 -0.00033 -0.00834
Cl29 -0.00101 0.00048 0.00008
Cl30 0.00031 -0.00109 -0.00164
Cl31 -0.00248 0.00031 -0.00067
Cl32 0.00040 -0.00084 0.00042
Cl33 0.00051 0.00012 -0.00051
Cl34 -0.00057 0.00219 -0.00321
Cl35 0.00233 -0.01941 0.03888
Cl36 0.00224 -0.00106 0.00048
Cl37 -0.00035 0.00083 0.00084
Cl38 0.00038 -0.00020 -0.00056
Cl39 0.00076 0.00025 -0.00085
Cl40 -0.00071 0.00069 0.00084
Cl41 -0.00125 0.00119 0.00027
Cl42 0.00049 -0.00051 -0.00116
Bi1 0.00118 0.01533 -0.01211
Bi2 -0.00026 0.00076 -0.00078
Bi3 0.00125 0.00037 0.00103
Bi4 0.00372 0.00068 -0.00153

Cl36 moved by 0.01500 -0.00003 -0.00002
Al1 -0.00056 0.00127 0.00124
Al2 -0.00070 0.00037 -0.00072
Al3 0.00005 0.00255 -0.00213
Al4 0.00032 -0.00047 0.00094
Al5 0.05571 -0.00375 -0.00115
Al6 0.00030 0.00039 -0.00053
Al7 -0.00060 -0.00021 -0.00120
Al8 0.00095 0.00044 0.00008
Al9 0.00065 -0.00048 0.00074
Al10 0.00136 0.00210 -0.00397
Cl1 0.00813 -0.01024 0.00531
Cl2 0.00078 -0.00092 -0.00060
Cl3 0.00102 -0.00056 -0.00038
Cl4 -0.00118 0.00018 -0.00019
Cl5 0.00069 0.00244 0.00035
Cl6 0.00220 -0.00119 -0.00058
Cl7 -0.00003 0.00001 0.00063
Cl8 0.00044 -0.00065 -0.00044
Cl9 0.00025 -0.00120 0.00024
Cl10 -0.00039 0.00056 0.00067
Cl11 -0.00128 -0.00006 0.00069
Cl12 0.00014 -0.00090 -0.00098
Cl13 -0.00017 0.00155 -0.00035
Cl14 0.00077 -0.00352 -0.00008
Cl15 0.01719 0.01219 -0.00428
Cl16 0.00411 -0.00097 0.00119
Cl17 -0.00067 0.00071 0.00038
Cl18 0.00024 -0.00044 0.00004
Cl19 -0.00011 0.00008 0.00011
Cl20 0.00991 -0.00006 0.01307
Cl21 0.00124 -0.00061 -0.00026
Cl22 -0.00035 0.00074 0.00217
Cl23 -0.00058 0.00008 0.00030
Cl24 0.00111 -0.00081 -0.00078
Cl25 -0.00081 0.00172 0.00010
Cl26 0.00024 -0.00071 0.00018
Cl27 0.00079 -0.00076 -0.00007
Cl28 0.00507 -0.00179 -0.01699
Cl29 -0.00155 0.00004 0.00059
Cl30 0.00082 -0.00122 -0.00097
Cl31 0.00280 -0.00084 -0.00382
Cl32 0.00129 0.00036 -0.00035
Cl33 -0.00109 -0.00067 0.00002
Cl34 0.00019 0.00058 0.00140
Cl35 0.00105 0.00140 -0.00042
Cl36 -0.10834 0.00434 0.00892
Cl37 -0.00093 0.00047 0.00986
Cl38 0.00019 -0.00035 0.00012
Cl39 0.00041 -0.00014 -0.00031
Cl40 -0.00018 0.00069 0.00110
Cl41 -0.00057 0.00143 0.00052
Cl42 0.00077 -0.00088 0.00065
Bi1 -0.00849 -0.00012 0.00086
Bi2 -0.00368 -0.00186 -0.00011
Bi3 -0.00010 -0.00031 0.00076
Bi4 0.01116 -0.00003 -0.01161

Cl36 moved by -0.01500 0.00003 0.00002
Al1 0.00118 -0.00124 0.00083
Al2 0.00029 -0.00026 -0.00064
Al3 -0.00036 -0.00302 0.00219
Al4 -0.00053 0.00121 -0.00035
Al5 -0.05198 0.00280 0.00233
Al6 -0.00070 -0.00034 0.00048
Al7 0.00084 -0.00006 0.00066
Al8 -0.00090 0.00017 0.00101
Al9 0.00048 0.00038 -0.00109
Al10 -0.00085 -0.00284 0.00549
Cl1 -0.00872 0.01110 -0.00550
Cl2 0.00020 -0.00208 0.00103
Cl3 -0.00001 -0.00076 -0.00018
Cl4 -0.00011 0.00016 -0.00011
Cl5 -0.00110 -0.00222 0.00007
Cl6 0.00029 -0.00109 -0.00075
Cl7 -0.00027 0.00031 0.00004
Cl8 0.00024 -0.00002 -0.00074
Cl9 0.00080 -0.00069 -0.00036
Cl10 -0.00010 0.00053 0.00068
Cl11 0.00000 0.00085 -0.00062
Cl12 0.00071 -0.00084 -0.00072
Cl13 -0.00009 0.00037 0.00046
Cl14 0.00056 0.00111 -0.00155
Cl15 -0.01561 -0.01364 0.00365
Cl16 -0.00452 0.00136 0.00035
Cl17 -0.00123 0.00060 0.00055
Cl18 0.00094 -0.00042 0.00023
Cl19 0.00020 0.00020 -0.00048
Cl20 -0.00865 0.00034 -0.01537
Cl21 -0.00030 -0.00116 -0.00045
Cl22 -0.00102 0.00143 0.00010
Cl23 -0.00050 0.00106 0.00023
Cl24 -0.00124 -0.00075 -0.00099
Cl25 -0.00063 0.00130 0.00137
Cl26 0.00001 -0.00048 0.00020
Cl27 0.00122 -0.00153 -0.00156
Cl28 -0.00654 0.00384 0.01717
Cl29 -0.00042 0.00094 -0.00007
Cl30 0.00001 -0.00074 -0.00139
Cl31 -0.00532 0.00331 0.00422
Cl32 -0.00013 -0.00297 0.00027
Cl33 0.00115 -0.00049 -0.00050
Cl34 -0.00123 0.00066 -0.00059
Cl35 -0.00269 0.00069 0.00081
Cl36 0.10515 -0.00591 -0.01099
Cl37 0.00043 0.00079 -0.00734
Cl38 0.00050 -0.00038 -0.00038
Cl39 0.00044 -0.00014 -0.00022
Cl40 -0.00127 0.00051 0.00051
Cl41 -0.00161 0.00106 0.00034
Cl42 0.00060 -0.00037 -0.00140
Bi1 0.00776 0.00213 -0.00222
Bi2 0.00247 0.00228 0.00113
Bi3 0.00204 0.00006 -0.00035
Bi4 -0.00986 0.00288 0.01048

Cl36 moved by 0.00360 0.01456 0.00002
Al1 0.00007 0.00008 0.00025
Al2 -0.00039 -0.00008 -0.00076
Al3 -0.00021 0.00050 -0.00104
Al4 -0.00009 -0.00062 0.00057
Al5 0.00878 0.00752 0.00056
Al6 0.00003 0.00009 -0.00017
Al7 -0.00005 0.00001 -0.00033
Al8 -0.00023 0.00002 0.00029
Al9 0.00064 -0.00053 0.00060
Al10 0.00013 0.00171 0.00216
Cl1 -0.00802 0.00596 -0.00387
Cl2 0.00070 -0.00112 -0.00043
Cl3 0.00055 -0.00025 -0.00034
Cl4 -0.00064 0.00014 -0.00002
Cl5 0.00068 0.00028 0.00261
Cl6 0.00159 -0.00111 -0.00056
Cl7 -0.00012 0.00017 0.00037
Cl8 0.00038 -0.00046 -0.00032
Cl9 0.00044 -0.00102 0.00012
Cl10 -0.00033 0.00060 0.00060
Cl11 -0.00048 0.00055 -0.00011
Cl12 0.00045 -0.00071 -0.00073
Cl13 -0.00020 0.00127 -0.00012
Cl14 0.00052 -0.00440 0.00054
Cl15 0.01888 0.01000 -0.00400
Cl16 0.00070 0.00114 0.00140
Cl17 -0.00079 0.00083 0.00038
Cl18 0.00035 -0.00039 0.00004
Cl19 0.00003 0.00020 -0.00007
Cl20 0.00443 -0.00229 0.00400
Cl21 0.00062 -0.00095 -0.00031
Cl22 -0.00055 0.00100 0.00142
Cl23 -0.00072 0.00281 0.00108
Cl24 0.00058 -0.00075 -0.00067
Cl25 -0.00089 0.00169 0.00002
Cl26 0.00016 -0.00062 0.00027
Cl27 0.00126 -0.00077 -0.00079
Cl28 -0.00226 -0.00127 -0.00039
Cl29 -0.00118 0.00033 0.00038
Cl30 0.00063 -0.00101 -0.00097
Cl31 -0.00157 0.00077 0.00046
Cl32 0.00132 -0.00028 -0.00036
Cl33 0.00005 0.00035 -0.00176
Cl34 -0.00047 0.00038 0.00022
Cl35 -0.00065 0.00029 0.00026
Cl36 -0.01918 -0.02856 -0.00706
Cl37 -0.00042 0.00092 0.00371
Cl38 0.00035 -0.00025 -0.00014
Cl39 0.00042 -0.00001 -0.00035
Cl40 -0.00053 0.00064 0.00087
Cl41 -0.00108 0.00117 0.00045
Cl42 0.00074 -0.00079 -0.00005
Bi1 -0.00580 0.00136 0.00070
Bi2 -0.00191 -0.00067 0.00063
Bi3 0.00068 0.00006 -0.00018
Bi4 0.00257 0.00607 0.00093

Cl36 moved by -0.00360 -0.01456 -0.00002
Al1 0.00054 -0.00006 0.00183
Al2 -0.00003 0.00018 -0.00060
Al3 -0.00010 -0.00098 0.00113
Al4 -0.00012 0.00135 0.00003
Al5 -0.01124 -0.00824 0.00061
Al6 -0.00043 -0.00004 0.00013
Al7 0.00029 -0.00028 -0.00022
Al8 0.00028 0.00058 0.00081
Al9 0.00049 0.00043 -0.00095
Al10 0.00037 -0.00246 -0.00062
Cl1 0.00743 -0.00492 0.00362
Cl2 0.00028 -0.00189 0.00086
Cl3 0.00045 -0.00106 -0.00023
Cl4 -0.00066 0.00020 -0.00029
Cl5 -0.00114 -0.00014 -0.00226
Cl6 0.00089 -0.00116 -0.00076
Cl7 -0.00018 0.00015 0.00030
Cl8 0.00029 -0.00021 -0.00086
Cl9 0.00061 -0.00086 -0.00025
Cl10 -0.00016 0.00049 0.00075
Cl11 -0.00079 0.00025 0.00017
Cl12 0.00040 -0.00102 -0.00097
Cl13 -0.00005 0.00065 0.00023
Cl14 0.00082 0.00201 -0.00219
Cl15 -0.01711 -0.01150 0.00335
Cl16 -0.00106 -0.00079 0.00015
Cl17 -0.00111 0.00049 0.00056
Cl18 0.00083 -0.00046 0.00023
Cl19 0.00006 0.00008 -0.00030
Cl20 -0.00333 0.00252 -0.00659
Cl21 0.00031 -0.00082 -0.00040
Cl22 -0.00082 0.00117 0.00085
Cl23 -0.00037 -0.00157 -0.00051
Cl24 -0.00072 -0.00081 -0.00110
Cl25 -0.00054 0.00133 0.00145
Cl26 0.00009 -0.00057 0.00012
Cl27 0.00077 -0.00150 -0.00078
Cl28 0.00055 0.00342 0.00096
Cl29 -0.00078 0.00065 0.00014
Cl30 0.00020 -0.00095 -0.00139
Cl31 -0.00081 0.00164 -0.00021
Cl32 -0.00016 -0.00231 0.00029
Cl33 0.00002 -0.00155 0.00134
Cl34 -0.00057 0.00086 0.00059
Cl35 -0.00101 0.00179 0.00013
Cl36 0.02222 0.02662 0.00495
Cl37 -0.00006 0.00034 -0.00125
Cl38 0.00035 -0.00048 -0.00012
Cl39 0.00043 -0.00027 -0.00017
Cl40 -0.00093 0.00057 0.00074
Cl41 -0.00111 0.00132 0.00041
Cl42 0.00062 -0.00046 -0.00070
Bi1 0.00504 0.00065 -0.00205
Bi2 0.00074 0.00107 0.00037
Bi3 0.00128 -0.00031 0.00059
Bi4 -0.00125 -0.00316 -0.00191

Cl36 moved by 0.00005 0.00069 0.01498
Al1 0.00138 -0.00053 0.00071
Al2 -0.00006 -0.00009 -0.00137
Al3 -0.00092 0.00686 -0.00494
Al4 -0.00031 -0.00066 0.00180
Al5 -0.02040 0.00115 0.01474
Al6 0.00026 0.00144 -0.00169
Al7 -0.00047 0.00002 -0.00253
Al8 0.00047 0.00253 -0.00077
Al9 0.00073 -0.00059 0.00053
Al10 -0.00076 0.00435 -0.00379
Cl1 0.00400 -0.00454 -0.00006
Cl2 0.00048 -0.00092 -0.00071
Cl3 0.00036 -0.00052 -0.00040
Cl4 -0.00085 0.00006 -0.00029
Cl5 0.00180 0.00546 -0.00106
Cl6 0.00163 -0.00099 -0.00061
Cl7 -0.00013 0.00009 0.00103
Cl8 0.00025 -0.00050 0.00019
Cl9 0.00032 -0.00150 0.00051
Cl10 -0.00040 0.00055 0.00102
Cl11 -0.00063 -0.00017 0.00044
Cl12 0.00037 -0.00070 -0.00052
Cl13 -0.00015 0.00171 -0.00132
Cl14 0.00032 -0.00688 0.00003
Cl15 0.00139 -0.00061 -0.00291
Cl16 0.00025 -0.00014 0.00052
Cl17 -0.00087 0.00080 0.00046
Cl18 0.00020 -0.00053 0.00029
Cl19 -0.00008 -0.00011 0.00066
Cl20 0.01557 -0.00082 0.01488
Cl21 0.00125 -0.00078 0.00004
Cl22 0.00051 0.00038 0.00373
Cl23 -0.00085 0.00255 0.00023
Cl24 -0.00011 -0.00087 -0.00134
Cl25 -0.00081 0.00139 -0.00015
Cl26 0.00016 -0.00052 0.00088
Cl27 0.00506 -0.00049 -0.00355
Cl28 -0.01039 0.00248 0.00538
Cl29 -0.00178 -0.00079 0.00101
Cl30 0.00198 -0.00108 0.00068
Cl31 -0.00467 0.00260 0.00369
Cl32 0.00043 -0.00161 -0.00123
Cl33 -0.00030 -0.00401 0.00264
Cl34 0.00025 0.00032 0.00162
Cl35 0.00000 0.00129 -0.00110
Cl36 0.01137 -0.01039 -0.10350
Cl37 -0.00245 -0.00021 0.02067
Cl38 0.00021 -0.00086 0.00098
Cl39 0.00026 0.00009 -0.00032
Cl40 -0.00045 0.00051 0.00053
Cl41 -0.00080 0.00112 0.00075
Cl42 0.00097 -0.00083 0.00142
Bi1 -0.00180 0.00080 0.00198
Bi2 -0.00283 -0.00157 0.00362
Bi3 -0.00118 -0.00034 -0.00404
Bi4 0.00221 0.00661 0.05053

Cl36 moved by -0.00005 -0.00069 -0.01498
Al1 -0.00075 0.00056 0.00140
Al2 -0.00036 0.00020 0.00001
Al3 0.00062 -0.00752 0.00508
Al4 0.00011 0.00139 -0.00119
Al5 0.01815 -0.00173 -0.01344
Al6 -0.00067 -0.00141 0.00165
Al7 0.00070 -0.00028 0.00200
Al8 -0.00043 -0.00192 0.00190
Al9 0.00040 0.00050 -0.00093
Al10 0.00125 -0.00508 0.00542
Cl1 -0.00480 0.00571 -0.00033
Cl2 0.00049 -0.00211 0.00117
Cl3 0.00064 -0.00079 -0.00017
Cl4 -0.00044 0.00028 -0.00003
Cl5 -0.00226 -0.00538 0.00152
Cl6 0.00085 -0.00129 -0.00071
Cl7 -0.00016 0.00023 -0.00036
Cl8 0.00042 -0.00015 -0.00139
Cl9 0.00074 -0.00038 -0.00064
Cl10 -0.00008 0.00054 0.00033
Cl11 -0.00063 0.00097 -0.00039
Cl12 0.00048 -0.00104 -0.00119
Cl13 -0.00011 0.00021 0.00144
Cl14 0.00103 0.00460 -0.00166
Cl15 -0.00027 -0.00128 0.00241
Cl16 -0.00064 0.00048 0.00100
Cl17 -0.00104 0.00051 0.00047
Cl18 0.00099 -0.00032 -0.00001
Cl19 0.00017 0.00040 -0.00104
Cl20 -0.01407 0.00111 -0.01719
Cl21 -0.00032 -0.00099 -0.00075
Cl22 -0.00190 0.00181 -0.00152
Cl23 -0.00024 -0.00137 0.00029
Cl24 -0.00004 -0.00069 -0.00043
Cl25 -0.00062 0.00163 0.00165
Cl26 0.00009 -0.00067 -0.00049
Cl27 -0.00311 -0.00178 0.00205
Cl28 0.00896 -0.00039 -0.00497
Cl29 -0.00017 0.00179 -0.00050
Cl30 -0.00118 -0.00088 -0.00307
Cl31 0.00218 -0.00016 -0.00343
Cl32 0.00077 -0.00095 0.00116
Cl33 0.00037 0.00273 -0.00302
Cl34 -0.00129 0.00092 -0.00084
Cl35 -0.00167 0.00080 0.00150
Cl36 -0.00795 0.00918 0.10546
Cl37 0.00205 0.00148 -0.01875
Cl38 0.00049 0.00013 -0.00124
Cl39 0.00059 -0.00038 -0.00019
Cl40 -0.00101 0.00070 0.00110
Cl41 -0.00139 0.00137 0.00011
Cl42 0.00040 -0.00042 -0.00219
Bi1 0.00119 0.00121 -0.00339
Bi2 0.00166 0.00198 -0.00266
Bi3 0.00318 0.00009 0.00453
Bi4 -0.00138 -0.00416 -0.05556

Cl37 moved by 0.01500 -0.00003 -0.00002
Al1 0.00027 0.00031 0.00082
Al2 -0.00046 0.00036 -0.00079
Al3 0.00989 -0.00441 0.00109
Al4 0.00006 0.00043 0.00039
Al5 -0.00004 -0.00061 -0.00025
Al6 0.00059 -0.00352 0.00060
Al7 -0.00041 -0.00016 -0.00006
Al8 0.00013 -0.00022 0.00090
Al9 -0.00001 0.00002 -0.00071
Al10 0.00035 -0.00058 0.00116
Cl1 -0.00042 0.00060 -0.00005
Cl2 0.00055 -0.00156 0.00035
Cl3 0.00049 -0.00072 -0.00025
Cl4 -0.00074 0.00021 -0.00030
Cl5 -0.00040 0.00031 0.00008
Cl6 0.00126 -0.00116 -0.00062
Cl7 -0.00009 0.00017 0.00029
Cl8 0.00030 -0.00039 -0.00034
Cl9 -0.00051 -0.00081 -0.00005
Cl10 0.00089 0.00118 0.00084
Cl11 -0.00061 0.00046 -0.00003
Cl12 0.00030 -0.00085 -0.00096
Cl13 -0.00018 0.00104 0.00003
Cl14 -0.00153 -0.00130 -0.00079
Cl15 0.00059 -0.00084 -0.00021
Cl16 -0.00008 0.00010 0.00083
Cl17 -0.00073 0.00050 0.00054
Cl18 0.00070 -0.00010 0.00054
Cl19 0.00002 0.00065 -0.00082
Cl20 0.00039 0.00023 -0.00145
Cl21 0.00075 -0.00078 -0.00040
Cl22 -0.00277 0.00058 0.00218
Cl23 -0.00063 0.00047 0.00030
Cl24 0.00006 -0.00078 -0.00077
Cl25 -0.00063 0.00144 0.00090
Cl26 0.00004 -0.00065 0.00009
Cl27 0.00006 -0.00130 -0.00188
Cl28 -0.00295 0.00188 0.00274
Cl29 0.00532 0.01357 -0.00406
Cl30 0.01008 -0.01042 0.00403
Cl31 -0.00125 0.00104 0.00077
Cl32 0.00057 -0.00121 -0.00005
Cl33 0.00000 -0.00048 -0.00031
Cl34 -0.00030 0.00063 0.00030
Cl35 -0.00051 0.00109 0.00032
Cl36 0.00092 -0.00089 -0.00313
Cl37 -0.02765 0.00787 0.00957
Cl38 0.00035 -0.00026 -0.00022
Cl39 0.00079 -0.00059 -0.00010
Cl40 -0.00071 0.00057 0.00091
Cl41 -0.00069 0.00150 0.00041
Cl42 0.00161 -0.00115 -0.00190
Bi1 -0.00062 0.00105 -0.00096
Bi2 -0.00065 -0.00033 0.00056
Bi3 0.00075 -0.00124 -0.00286
Bi4 0.00751 -0.00097 -0.00724

Cl37 moved by -0.01500 0.00003 0.00002
Al1 0.00035 -0.00027 0.00126
Al2 0.00004 -0.00025 -0.00057
Al3 -0.01012 0.00360 -0.00099
Al4 -0.00025 0.00031 0.00021
Al5 -0.00227 0.00000 0.00135
Al6 -0.00098 0.00356 -0.00065
Al7 0.00064 -0.00012 -0.00048
Al8 -0.00008 0.00082 0.00021
Al9 0.00113 -0.00011 0.00033
Al10 0.00015 -0.00017 0.00038
Cl1 -0.00028 0.00047 -0.00022
Cl2 0.00043 -0.00146 0.00010
Cl3 0.00052 -0.00059 -0.00032
Cl4 -0.00056 0.00013 -0.00001
Cl5 -0.00005 -0.00012 0.00038
Cl6 0.00123 -0.00111 -0.00071
Cl7 -0.00020 0.00016 0.00039
Cl8 0.00038 -0.00027 -0.00085
Cl9 0.00156 -0.00108 -0.00008
Cl10 -0.00137 -0.00009 0.00052
Cl11 -0.00067 0.00034 0.00009
Cl12 0.00055 -0.00089 -0.00075
Cl13 -0.00008 0.00089 0.00008
Cl14 0.00288 -0.00113 -0.00091
Cl15 0.00074 -0.00091 -0.00035
Cl16 -0.00028 0.00024 0.00071
Cl17 -0.00117 0.00081 0.00039
Cl18 0.00048 -0.00075 -0.00026
Cl19 0.00007 -0.00037 0.00044
Cl20 0.00072 0.00004 -0.00112
Cl21 0.00019 -0.00099 -0.00032
Cl22 0.00141 0.00157 0.00017
Cl23 -0.00046 0.00067 0.00023
Cl24 -0.00019 -0.00079 -0.00100
Cl25 -0.00081 0.00157 0.00058
Cl26 0.00022 -0.00054 0.00029
Cl27 0.00195 -0.00095 0.00039
Cl28 0.00131 0.00026 -0.00219
Cl29 -0.00718 -0.01235 0.00450
Cl30 -0.00944 0.00871 -0.00648
Cl31 -0.00115 0.00137 -0.00052
Cl32 0.00062 -0.00136 -0.00003
Cl33 0.00006 -0.00069 -0.00016
Cl34 -0.00073 0.00061 0.00050
Cl35 -0.00113 0.00100 0.00008
Cl36 0.00230 -0.00087 0.00141
Cl37 0.02700 -0.00651 -0.00673
Cl38 0.00035 -0.00047 -0.00004
Cl39 0.00007 0.00029 -0.00041
Cl40 -0.00075 0.00064 0.00071
Cl41 -0.00151 0.00099 0.00044
Cl42 -0.00022 -0.00012 0.00110
Bi1 -0.00010 0.00094 -0.00042
Bi2 -0.00053 0.00073 0.00043
Bi3 0.00121 0.00100 0.00331
Bi4 -0.00599 0.00362 0.00557

Cl37 moved by 0.00360 0.01456 0.00002
Al1 0.00030 -0.00041 0.00149
Al2 0.00011 -0.00061 -0.00119
Al3 0.00020 0.05180 -0.00826
Al4 -0.00017 -0.00029 0.00067
Al5 -0.00070 0.00021 0.00153
Al6 -0.00005 -0.00521 0.00097
Al7 0.00050 0.00060 -0.00063
Al8 -0.00001 -0.00066 0.00065
Al9 -0.00012 -0.00191 -0.00107
Al10 0.00011 -0.00053 0.00050
Cl1 -0.00038 0.00054 -0.00040
Cl2 0.00053 -0.00127 0.00031
Cl3 0.00056 -0.00041 -0.00040
Cl4 -0.00066 0.00027 -0.00043
Cl5 0.00176 0.00061 -0.00516
Cl6 0.00177 -0.00098 -0.00039
Cl7 -0.00023 0.00040 0.00053
Cl8 0.00035 -0.00037 -0.00092
Cl9 0.00054 0.00037 -0.00041
Cl10 0.00079 0.00169 0.00115
Cl11 -0.00054 0.00071 -0.00002
Cl12 0.00041 -0.00076 -0.00102
Cl13 -0.00016 0.00164 -0.00016
Cl14 -0.00130 0.01136 0.01290
Cl15 0.00054 -0.00129 -0.00027
Cl16 -0.00030 0.00021 0.00068
Cl17 -0.00118 0.00149 0.00042
Cl18 0.00098 0.00003 0.00078
Cl19 0.00007 0.00114 -0.00092
Cl20 0.00050 -0.00009 -0.00144
Cl21 0.00002 -0.00169 -0.00021
Cl22 -0.00267 0.00229 -0.00756
Cl23 -0.00048 0.00081 0.00013
Cl24 -0.00018 -0.00072 -0.00092
Cl25 -0.00064 0.00155 0.00125
Cl26 0.00004 -0.00063 0.00057
Cl27 0.00128 -0.00121 -0.00161
Cl28 -0.00118 0.00097 -0.00034
Cl29 0.00959 0.01540 -0.00536
Cl30 -0.00777 0.00274 -0.00474
Cl31 -0.00122 0.00128 -0.00073
Cl32 0.00062 -0.00096 -0.00052
Cl33 0.00009 -0.00049 -0.00030
Cl34 -0.00071 0.00060 0.00054
Cl35 -0.00094 0.00080 0.00005
Cl36 0.00129 -0.00055 -0.00226
Cl37 0.00014 -0.10155 -0.00219
Cl38 0.00037 0.00036 -0.00021
Cl39 -0.00009 0.00150 -0.00044
Cl40 -0.00035 0.00073 0.00091
Cl41 -0.00088 0.00056 0.00071
Cl42 0.00020 -0.00054 0.00022
Bi1 -0.00011 0.00136 -0.00095
Bi2 -0.00321 -0.00129 0.00167
Bi3 0.00257 0.00216 0.00213
Bi4 0.00003 0.01822 0.02065

Cl37 moved by -0.00360 -0.01456 -0.00002
Al1 0.00032 0.00045 0.00060
Al2 -0.00054 0.00070 -0.00017
Al3 -0.00094 -0.04783 0.00680
Al4 -0.00002 0.00103 -0.00008
Al5 -0.00158 -0.00081 -0.00039
Al6 -0.00034 0.00524 -0.00101
Al7 -0.00026 -0.00088 0.00009
Al8 0.00006 0.00126 0.00047
Al9 0.00125 0.00184 0.00068
Al10 0.00039 -0.00022 0.00106
Cl1 -0.00033 0.00054 0.00012
Cl2 0.00045 -0.00176 0.00015
Cl3 0.00045 -0.00090 -0.00017
Cl4 -0.00064 0.00007 0.00012
Cl5 -0.00223 -0.00051 0.00576
Cl6 0.00071 -0.00129 -0.00093
Cl7 -0.00007 -0.00007 0.00014
Cl8 0.00033 -0.00029 -0.00027
Cl9 0.00051 -0.00227 0.00029
Cl10 -0.00126 -0.00059 0.00021
Cl11 -0.00073 0.00009 0.00007
Cl12 0.00044 -0.00098 -0.00069
Cl13 -0.00010 0.00029 0.00027
Cl14 0.00258 -0.01332 -0.01422
Cl15 0.00079 -0.00047 -0.00028
Cl16 -0.00007 0.00013 0.00086
Cl17 -0.00072 -0.00019 0.00051
Cl18 0.00020 -0.00089 -0.00050
Cl19 0.00002 -0.00086 0.00054
Cl20 0.00061 0.00036 -0.00114
Cl21 0.00092 -0.00008 -0.00050
Cl22 0.00128 -0.00013 0.00979
Cl23 -0.00060 0.00033 0.00040
Cl24 0.00005 -0.00084 -0.00085
Cl25 -0.00080 0.00146 0.00024
Cl26 0.00021 -0.00055 -0.00018
Cl27 0.00078 -0.00102 0.00009
Cl28 -0.00049 0.00116 0.00080
Cl29 -0.01122 -0.01409 0.00573
Cl30 0.00853 -0.00471 0.00236
Cl31 -0.00117 0.00113 0.00097
Cl32 0.00057 -0.00160 0.00045
Cl33 -0.00003 -0.00068 -0.00017
Cl34 -0.00033 0.00064 0.00025
Cl35 -0.00071 0.00128 0.00034
Cl36 0.00190 -0.00121 0.00044
Cl37 -0.00034 0.09802 0.00598
Cl38 0.00034 -0.00110 -0.00006
Cl39 0.00097 -0.00181 -0.00008
Cl40 -0.00112 0.00049 0.00072
Cl41 -0.00131 0.00193 0.00014
Cl42 0.00116 -0.00071 -0.00098
Bi1 -0.00059 0.00066 -0.00043
Bi2 0.00206 0.00165 -0.00070
Bi3 -0.00060 -0.00244 -0.00166
Bi4 0.00128 -0.01565 -0.02198

Cl37 moved by 0.00005 0.00069 0.01498
Al1 0.00035 0.00022 -0.00167
Al2 0.00033 -0.00005 0.00123
Al3 -0.00065 0.00998 0.01067
Al4 -0.00010 0.00089 -0.00131
Al5 -0.00968 -0.00019 -0.00156
Al6 -0.00014 0.00344 -0.00010
Al7 0.00004 -0.00116 -0.00014
Al8 -0.00007 0.00133 -0.00123
Al9 0.00074 -0.00024 0.00188
Al10 -0.00048 0.00059 -0.00338
Cl1 0.00032 -0.00048 0.00138
Cl2 0.00045 -0.00119 -0.00054
Cl3 0.00036 -0.00084 0.00016
Cl4 -0.00055 0.00018 0.00059
Cl5 -0.00129 -0.00260 0.00097
Cl6 0.00064 -0.00151 -0.00169
Cl7 -0.00020 0.00040 -0.00006
Cl8 0.00043 -0.00109 0.00085
Cl9 0.00058 -0.00195 -0.00071
Cl10 -0.00094 -0.00009 0.00002
Cl11 -0.00062 0.00022 0.00054
Cl12 0.00052 -0.00085 -0.00014
Cl13 -0.00007 0.00042 0.00074
Cl14 0.00021 0.00632 -0.00316
Cl15 0.00210 0.00019 -0.00048
Cl16 -0.00026 0.00032 0.00167
Cl17 -0.00108 0.00052 0.00013
Cl18 0.00045 -0.00101 -0.00100
Cl19 0.00003 -0.00043 0.00067
Cl20 0.00223 -0.00036 0.00164
Cl21 0.00194 -0.00023 -0.00050
Cl22 0.00434 -0.00893 0.02360
Cl23 -0.00067 0.00037 0.00065
Cl24 0.00017 -0.00070 -0.00039
Cl25 -0.00080 0.00188 -0.00026
Cl26 0.00011 -0.00021 -0.00058
Cl27 -0.00454 -0.00343 -0.00191
Cl28 0.00190 0.00066 0.00076
Cl29 -0.00509 -0.00708 0.00115
Cl30 0.00604 -0.00494 -0.00053
Cl31 -0.00120 0.00107 0.00247
Cl32 0.00053 -0.00182 0.00021
Cl33 -0.00005 -0.00108 0.00018
Cl34 -0.00040 0.00087 0.00171
Cl35 -0.00019 0.00145 0.00050
Cl36 0.01034 -0.00047 0.01903
Cl37 0.00822 -0.01088 -0.10182
Cl38 0.00029 -0.00058 0.00024
Cl39 0.00044 -0.00024 -0.00057
Cl40 -0.00105 0.00037 -0.00024
Cl41 -0.00014 0.00152 0.00054
Cl42 -0.00075 0.00019 0.00235
Bi1 -0.00129 -0.00045 0.00000
Bi2 0.00129 0.00324 0.00150
Bi3 -0.00605 -0.00028 -0.00494
Bi4 -0.00704 0.01873 0.05082

Cl37 moved by -0.00005 -0.00069 -0.01498
Al1 0.00029 -0.00019 0.00373
Al2 -0.00075 0.00016 -0.00258
Al3 0.00031 -0.01007 -0.01071
Al4 -0.00010 -0.00017 0.00190
Al5 0.00717 -0.00040 0.00268
Al6 -0.00027 -0.00332 0.00004
Al7 0.00019 0.00088 -0.00043
Al8 0.00012 -0.00070 0.00231
Al9 0.00039 0.00013 -0.00221
Al10 0.00098 -0.00130 0.00487
Cl1 -0.00101 0.00153 -0.00164
Cl2 0.00052 -0.00182 0.00097
Cl3 0.00064 -0.00047 -0.00073
Cl4 -0.00075 0.00016 -0.00089
Cl5 0.00084 0.00275 -0.00048
Cl6 0.00184 -0.00077 0.00036
Cl7 -0.00010 -0.00008 0.00074
Cl8 0.00025 0.00042 -0.00202
Cl9 0.00048 0.00004 0.00059
Cl10 0.00045 0.00117 0.00133
Cl11 -0.00065 0.00057 -0.00047
Cl12 0.00033 -0.00089 -0.00156
Cl13 -0.00019 0.00150 -0.00064
Cl14 0.00113 -0.00864 0.00140
Cl15 -0.00074 -0.00192 -0.00009
Cl16 -0.00012 0.00002 -0.00012
Cl17 -0.00082 0.00079 0.00080
Cl18 0.00073 0.00015 0.00126
Cl19 0.00005 0.00070 -0.00102
Cl20 -0.00108 0.00062 -0.00416
Cl21 -0.00101 -0.00154 -0.00021
Cl22 -0.00577 0.01145 -0.02190
Cl23 -0.00042 0.00079 -0.00012
Cl24 -0.00030 -0.00087 -0.00138
Cl25 -0.00063 0.00115 0.00172
Cl26 0.00014 -0.00097 0.00097
Cl27 0.00646 0.00113 0.00034
Cl28 -0.00350 0.00147 -0.00027
Cl29 0.00306 0.00793 -0.00056
Cl30 -0.00510 0.00291 -0.00172
Cl31 -0.00121 0.00134 -0.00219
Cl32 0.00066 -0.00075 -0.00029
Cl33 0.00011 -0.00011 -0.00064
Cl34 -0.00063 0.00037 -0.00089
Cl35 -0.00144 0.00065 -0.00011
Cl36 -0.00688 -0.00127 -0.02021
Cl37 -0.00824 0.01075 0.10062
Cl38 0.00041 -0.00016 -0.00049
Cl39 0.00042 -0.00005 0.00004
Cl40 -0.00041 0.00084 0.00184
Cl41 -0.00205 0.00097 0.00032
Cl42 0.00218 -0.00147 -0.00315
Bi1 0.00056 0.00242 -0.00134
Bi2 -0.00247 -0.00281 -0.00047
Bi3 0.00803 0.00001 0.00527
Bi4 0.00790 -0.01505 -0.04839

Cl38 moved by 0.01500 -0.00003 -0.00002
Al1 -0.00023 -0.00026 0.00107
Al2 -0.00048 -0.00017 -0.00075
Al3 0.00070 -0.00332 0.00092
Al4 0.00076 -0.00062 -0.00274
Al5 -0.00110 -0.00067 0.00073
Al6 0.00841 -0.00219 -0.00005
Al7 -0.00021 -0.00019 -0.00052
Al8 0.00881 -0.00068 -0.00150
Al9 0.00085 -0.00106 -0.00269
Al10 0.00035 -0.00316 0.00088
Cl1 -0.00038 0.00100 -0.00045
Cl2 0.00045 -0.00146 0.00021
Cl3 0.00140 -0.00029 0.00021
Cl4 -0.00161 0.00023 -0.00010
Cl5 -0.00021 0.00022 0.00022
Cl6 0.00140 -0.00109 -0.00058
Cl7 -0.00031 0.00020 0.00038
Cl8 0.00039 -0.00041 -0.00062
Cl9 0.00657 0.01118 -0.00342
Cl10 0.00802 -0.00809 0.00535
Cl11 0.00722 0.00079 -0.00918
Cl12 0.00661 0.00198 0.01161
Cl13 -0.00016 0.00098 0.00012
Cl14 0.00064 -0.00085 -0.00141
Cl15 0.00063 -0.00088 -0.00029
Cl16 -0.00003 0.00022 0.00083
Cl17 -0.00065 0.00092 0.00066
Cl18 -0.00107 -0.00045 0.00092
Cl19 -0.00362 -0.00231 -0.00158
Cl20 0.00053 0.00019 -0.00126
Cl21 0.00076 -0.00091 -0.00033
Cl22 -0.00052 0.00152 0.00154
Cl23 -0.00042 0.00104 0.00038
Cl24 0.00011 -0.00071 -0.00082
Cl25 -0.00075 0.00133 0.00130
Cl26 0.00013 -0.00059 0.00023
Cl27 0.00103 -0.00119 -0.00076
Cl28 -0.00094 0.00110 0.00011
Cl29 -0.00190 0.00059 0.00029
Cl30 0.00146 -0.00032 -0.00113
Cl31 -0.00114 0.00120 0.00022
Cl32 0.00061 -0.00163 0.00064
Cl33 -0.00157 0.00038 -0.00096
Cl34 -0.00019 0.00089 0.00059
Cl35 -0.00078 0.00106 0.00016
Cl36 0.00149 -0.00084 -0.00095
Cl37 -0.00024 0.00065 0.00112
Cl38 -0.04389 0.00241 0.00094
Cl39 0.00153 0.00039 0.00089
Cl40 -0.00036 0.00063 0.00074
Cl41 -0.00004 0.00043 0.00065
Cl42 0.00201 0.00076 -0.00043
Bi1 -0.00049 0.00095 -0.00095
Bi2 -0.00077 0.00014 0.00006
Bi3 0.00033 -0.00011 -0.00016
Bi4 0.00083 0.00104 -0.00033

Cl38 moved by -0.01500 0.00003 0.00002
Al1 0.00086 0.00030 0.00101
Al2 0.00006 0.00027 -0.00060
Al3 -0.00103 0.00278 -0.00082
Al4 -0.00098 0.00136 0.00334
Al5 -0.00127 0.00007 0.00038
Al6 -0.00888 0.00263 0.00002
Al7 0.00045 -0.00007 -0.00002
Al8 -0.00883 0.00148 0.00295
Al9 0.00028 0.00095 0.00234
Al10 0.00016 0.00242 0.00064
Cl1 -0.00032 0.00007 0.00019
Cl2 0.00052 -0.00156 0.00023
Cl3 -0.00040 -0.00103 -0.00079
Cl4 0.00032 0.00010 -0.00020
Cl5 -0.00024 -0.00004 0.00022
Cl6 0.00108 -0.00119 -0.00074
Cl7 0.00001 0.00012 0.00029
Cl8 0.00029 -0.00025 -0.00056
Cl9 -0.00562 -0.01330 0.00335
Cl10 -0.00834 0.00896 -0.00392
Cl11 -0.00834 -0.00003 0.00902
Cl12 -0.00587 -0.00377 -0.01355
Cl13 -0.00009 0.00094 0.00000
Cl14 0.00070 -0.00151 -0.00022
Cl15 0.00070 -0.00087 -0.00027
Cl16 -0.00034 0.00012 0.00071
Cl17 -0.00125 0.00040 0.00027
Cl18 0.00225 -0.00039 -0.00070
Cl19 0.00367 0.00278 0.00131
Cl20 0.00060 0.00008 -0.00130
Cl21 0.00017 -0.00086 -0.00038
Cl22 -0.00086 0.00066 0.00071
Cl23 -0.00066 0.00010 0.00015
Cl24 -0.00025 -0.00085 -0.00095
Cl25 -0.00069 0.00169 0.00018
Cl26 0.00012 -0.00060 0.00016
Cl27 0.00098 -0.00108 -0.00078
Cl28 -0.00071 0.00103 0.00036
Cl29 -0.00005 0.00040 0.00021
Cl30 -0.00065 -0.00164 -0.00124
Cl31 -0.00126 0.00121 0.00003
Cl32 0.00058 -0.00093 -0.00072
Cl33 0.00162 -0.00160 0.00053
Cl34 -0.00085 0.00035 0.00022
Cl35 -0.00087 0.00104 0.00023
Cl36 0.00180 -0.00092 -0.00067
Cl37 -0.00023 0.00062 0.00124
Cl38 0.04464 -0.00343 -0.00136
Cl39 -0.00064 -0.00067 -0.00137
Cl40 -0.00111 0.00058 0.00090
Cl41 -0.00218 0.00210 0.00020
Cl42 -0.00061 -0.00197 -0.00034
Bi1 -0.00023 0.00105 -0.00042
Bi2 -0.00042 0.00026 0.00093
Bi3 0.00165 -0.00014 0.00062
Bi4 0.00054 0.00179 -0.00103

Cl38 moved by 0.00360 0.01456 0.00002
Al1 0.00029 0.00000 0.00107
Al2 -0.00019 0.00079 -0.00093
Al3 -0.00026 -0.00508 0.00137
Al4 -0.00015 0.00097 0.00048
Al5 -0.00158 -0.00120 0.00122
Al6 0.00002 0.05501 -0.00576
Al7 -0.00049 -0.00040 -0.00081
Al8 0.00078 0.02231 0.02328
Al9 0.00160 0.00160 0.00174
Al10 -0.00405 -0.00145 0.00203
Cl1 0.00011 0.00092 -0.00082
Cl2 0.00021 -0.00149 -0.00018
Cl3 0.00057 -0.00093 -0.00024
Cl4 -0.00064 -0.00075 0.00005
Cl5 -0.00010 0.00035 0.00016
Cl6 0.00129 -0.00118 -0.00050
Cl7 -0.00014 -0.00022 0.00069
Cl8 0.00031 0.00007 -0.00057
Cl9 0.01079 0.01300 -0.00462
Cl10 -0.00693 0.00437 -0.00283
Cl11 0.00172 -0.00176 -0.00220
Cl12 0.00253 -0.00191 0.00222
Cl13 -0.00008 0.00079 -0.00001
Cl14 0.00074 -0.00039 -0.00174
Cl15 0.00078 -0.00059 -0.00042
Cl16 -0.00024 0.00019 0.00077
Cl17 -0.00125 -0.00003 0.00032
Cl18 -0.00059 0.00081 -0.00646
Cl19 -0.00320 0.02272 0.01817
Cl20 0.00101 0.00106 -0.00178
Cl21 0.00072 0.00035 -0.00052
Cl22 -0.00017 0.00173 0.00190
Cl23 -0.00035 0.00024 0.00019
Cl24 -0.00025 -0.00080 -0.00103
Cl25 -0.00080 0.00173 0.00011
Cl26 0.00012 -0.00054 0.00053
Cl27 0.00099 -0.00099 -0.00080
Cl28 -0.00085 0.00115 0.00002
Cl29 -0.00071 0.00195 -0.00045
Cl30 0.00145 0.00014 -0.00081
Cl31 -0.00122 0.00151 0.00034
Cl32 0.00061 -0.00154 -0.00004
Cl33 0.00349 0.00755 -0.01336
Cl34 -0.00031 0.00061 0.00022
Cl35 -0.00063 0.00139 0.00002
Cl36 0.00162 -0.00076 -0.00132
Cl37 -0.00013 0.00135 0.00093
Cl38 -0.00791 -0.12414 -0.01006
Cl39 0.00118 -0.00097 0.00023
Cl40 -0.00087 0.00059 0.00086
Cl41 -0.00244 0.00260 0.00017
Cl42 0.00385 0.00079 -0.00058
Bi1 -0.00034 0.00051 0.00003
Bi2 -0.00085 0.00023 0.00037
Bi3 0.00019 -0.00266 -0.00066
Bi4 0.00077 0.00042 0.00002

Cl38 moved by -0.00360 -0.01456 -0.00002
Al1 0.00032 0.00002 0.00101
Al2 -0.00023 -0.00068 -0.00043
Al3 -0.00007 0.00454 -0.00127
Al4 -0.00004 -0.00026 0.00005
Al5 -0.00079 0.00061 -0.00011
Al6 0.00001 -0.05986 0.00729
Al7 0.00072 0.00015 0.00027
Al8 -0.00061 -0.02150 -0.02236
Al9 -0.00046 -0.00168 -0.00210
Al10 0.00455 0.00077 -0.00049
Cl1 -0.00081 0.00014 0.00056
Cl2 0.00076 -0.00152 0.00062
Cl3 0.00045 -0.00038 -0.00032
Cl4 -0.00066 0.00109 -0.00035
Cl5 -0.00034 -0.00017 0.00028
Cl6 0.00120 -0.00109 -0.00082
Cl7 -0.00015 0.00054 -0.00002
Cl8 0.00037 -0.00073 -0.00062
Cl9 -0.01005 -0.01518 0.00461
Cl10 0.00648 -0.00328 0.00419
Cl11 -0.00309 0.00252 0.00235
Cl12 -0.00161 0.00023 -0.00380
Cl13 -0.00017 0.00113 0.00013
Cl14 0.00060 -0.00197 0.00011
Cl15 0.00056 -0.00116 -0.00015
Cl16 -0.00013 0.00016 0.00078
Cl17 -0.00065 0.00133 0.00061
Cl18 0.00177 -0.00164 0.00672
Cl19 0.00340 -0.02296 -0.01904
Cl20 0.00012 -0.00080 -0.00078
Cl21 0.00022 -0.00211 -0.00019
Cl22 -0.00121 0.00045 0.00035
Cl23 -0.00073 0.00093 0.00034
Cl24 0.00012 -0.00076 -0.00074
Cl25 -0.00063 0.00129 0.00136
Cl26 0.00013 -0.00065 -0.00014
Cl27 0.00101 -0.00128 -0.00074
Cl28 -0.00080 0.00098 0.00046
Cl29 -0.00124 -0.00095 0.00096
Cl30 -0.00065 -0.00211 -0.00157
Cl31 -0.00118 0.00091 -0.00010
Cl32 0.00058 -0.00103 -0.00002
Cl33 -0.00342 -0.00869 0.01268
Cl34 -0.00073 0.00062 0.00057
Cl35 -0.00101 0.00070 0.00038
Cl36 0.00167 -0.00100 -0.00029
Cl37 -0.00033 -0.00007 0.00144
Cl38 0.00817 0.12872 0.00886
Cl39 -0.00031 0.00068 -0.00075
Cl40 -0.00058 0.00063 0.00076
Cl41 0.00023 -0.00010 0.00069
Cl42 -0.00237 -0.00199 -0.00021
Bi1 -0.00038 0.00148 -0.00140
Bi2 -0.00034 0.00017 0.00059
Bi3 0.00178 0.00238 0.00114
Bi4 0.00061 0.00242 -0.00138

Cl38 moved by 0.00005 0.00069 0.01498
Al1 -0.00044 -0.00098 0.00086
Al2 -0.00127 -0.00063 0.00000
Al3 -0.00012 0.00240 0.00035
Al4 -0.00026 -0.00060 -0.00514
Al5 -0.00090 0.00067 -0.00120
Al6 -0.00068 0.00735 0.01417
Al7 0.00053 -0.00035 0.00160
Al8 -0.00203 0.01311 0.05146
Al9 -0.00495 0.00058 -0.00239
Al10 0.00352 0.00297 0.00126
Cl1 -0.00067 -0.00012 0.00096
Cl2 0.00131 -0.00206 0.00195
Cl3 0.00131 -0.00004 0.00048
Cl4 -0.00025 0.00066 0.00150
Cl5 -0.00037 0.00010 0.00031
Cl6 0.00155 -0.00084 0.00012
Cl7 -0.00005 0.00052 -0.00053
Cl8 0.00047 0.00011 -0.00118
Cl9 -0.00312 -0.00708 -0.00002
Cl10 0.00465 -0.00377 0.00043
Cl11 -0.01015 -0.00032 0.00784
Cl12 0.01073 0.00212 0.01303
Cl13 0.00001 0.00086 0.00131
Cl14 0.00058 -0.00174 -0.00039
Cl15 0.00049 -0.00110 0.00004
Cl16 0.00007 0.00046 0.00139
Cl17 -0.00059 0.00062 0.00056
Cl18 0.00509 -0.01054 0.01859
Cl19 -0.00150 0.02066 0.00421
Cl20 0.00013 -0.00040 -0.00082
Cl21 0.00031 -0.00093 -0.00058
Cl22 -0.00082 0.00043 0.00010
Cl23 -0.00005 0.00130 0.00055
Cl24 0.00010 -0.00037 0.00000
Cl25 -0.00006 0.00058 0.00209
Cl26 0.00017 -0.00024 -0.00041
Cl27 0.00097 -0.00124 -0.00062
Cl28 -0.00069 0.00104 0.00088
Cl29 -0.00094 -0.00040 -0.00050
Cl30 -0.00026 -0.00170 -0.00189
Cl31 -0.00110 0.00126 -0.00035
Cl32 0.00083 -0.00185 0.00194
Cl33 -0.00292 -0.01061 0.01040
Cl34 -0.00107 0.00011 -0.00035
Cl35 -0.00119 0.00050 0.00065
Cl36 0.00189 -0.00095 0.00028
Cl37 -0.00032 0.00062 0.00154
Cl38 0.00112 -0.01533 -0.11876
Cl39 0.00326 0.00044 0.00085
Cl40 -0.00129 0.00105 0.00200
Cl41 -0.00093 0.00129 0.00016
Cl42 -0.00001 -0.00129 -0.00158
Bi1 -0.00081 0.00203 -0.00394
Bi2 -0.00095 -0.00003 -0.00287
Bi3 0.00115 -0.00006 0.00234
Bi4 0.00050 0.00175 -0.00266

Cl38 moved by -0.00005 -0.00069 -0.01498
Al1 0.00107 0.00102 0.00121
Al2 0.00085 0.00075 -0.00135
Al3 -0.00018 -0.00298 -0.00024
Al4 0.00005 0.00134 0.00575
Al5 -0.00147 -0.00127 0.00231
Al6 0.00029 -0.00749 -0.01417
Al7 -0.00029 0.00007 -0.00214
Al8 0.00239 -0.01374 -0.05611
Al9 0.00604 -0.00067 0.00208
Al10 -0.00303 -0.00372 0.00026
Cl1 -0.00003 0.00119 -0.00123
Cl2 -0.00033 -0.00095 -0.00150
Cl3 -0.00031 -0.00128 -0.00105
Cl4 -0.00104 -0.00032 -0.00180
Cl5 -0.00007 0.00009 0.00013
Cl6 0.00094 -0.00143 -0.00144
Cl7 -0.00025 -0.00020 0.00120
Cl8 0.00021 -0.00077 0.00000
Cl9 0.00424 0.00530 -0.00017
Cl10 -0.00521 0.00491 0.00084
Cl11 0.00907 0.00109 -0.00789
Cl12 -0.01016 -0.00392 -0.01497
Cl13 -0.00027 0.00107 -0.00120
Cl14 0.00076 -0.00062 -0.00126
Cl15 0.00084 -0.00065 -0.00060
Cl16 -0.00044 -0.00012 0.00016
Cl17 -0.00131 0.00069 0.00037
Cl18 -0.00384 0.00937 -0.01784
Cl19 0.00160 -0.02061 -0.00452
Cl20 0.00100 0.00067 -0.00174
Cl21 0.00062 -0.00084 -0.00013
Cl22 -0.00056 0.00176 0.00216
Cl23 -0.00103 -0.00016 -0.00002
Cl24 -0.00024 -0.00119 -0.00177
Cl25 -0.00137 0.00244 -0.00062
Cl26 0.00008 -0.00094 0.00080
Cl27 0.00104 -0.00102 -0.00092
Cl28 -0.00096 0.00110 -0.00041
Cl29 -0.00102 0.00140 0.00100
Cl30 0.00108 -0.00025 -0.00048
Cl31 -0.00130 0.00116 0.00060
Cl32 0.00037 -0.00071 -0.00202
Cl33 0.00302 0.00967 -0.01112
Cl34 0.00004 0.00114 0.00116
Cl35 -0.00045 0.00159 -0.00025
Cl36 0.00139 -0.00081 -0.00190
Cl37 -0.00015 0.00066 0.00082
Cl38 -0.00078 0.01627 0.12431
Cl39 -0.00234 -0.00072 -0.00134
Cl40 -0.00019 0.00017 -0.00037
Cl41 -0.00125 0.00119 0.00070
Cl42 0.00137 0.00003 0.00083
Bi1 0.00009 -0.00003 0.00257
Bi2 -0.00025 0.00042 0.00387
Bi3 0.00083 -0.00019 -0.00190
Bi4 0.00088 0.00108 0.00132

Cl39 moved by 0.01500 -0.00003 -0.00002
Al1 0.00060 0.00008 0.00118
Al2 0.05822 -0.00382 -0.00062
Al3 -0.00149 -0.00032 -0.00028
Al4 -0.00045 0.00062 -0.00006
Al5 -0.00117 -0.00063 0.00076
Al6 -0.00179 -0.00226 -0.00484
Al7 0.00112 -0.00313 0.00281
Al8 0.00006 0.00041 -0.00137
Al9 0.01581 -0.01449 0.00313
Al10 0.00103 -0.00027 0.00077
Cl1 -0.00037 0.00061 -0.00017
Cl2 -0.00137 0.00214 -0.00337
Cl3 0.00057 -0.00084 -0.00022
Cl4 -0.00044 0.00011 -0.00005
Cl5 0.00512 -0.00058 -0.00191
Cl6 0.01587 0.00288 0.01319
Cl7 0.00892 0.00062 -0.01075
Cl8 0.00031 -0.00012 -0.00077
Cl9 0.00167 -0.00046 0.00041
Cl10 -0.00194 0.00369 0.00304
Cl11 -0.00098 0.00017 0.00020
Cl12 0.00094 -0.00086 -0.00041
Cl13 -0.00003 0.00059 0.00032
Cl14 0.00111 -0.00109 -0.00096
Cl15 0.00058 -0.00068 -0.00035
Cl16 -0.00061 0.00014 0.00085
Cl17 0.01337 -0.02142 0.00534
Cl18 0.01495 0.01314 0.00134
Cl19 0.00012 0.00031 0.00025
Cl20 0.00047 0.00023 -0.00136
Cl21 0.00054 -0.00029 -0.00089
Cl22 -0.00026 0.00119 0.00132
Cl23 -0.00041 0.00053 0.00031
Cl24 -0.00042 -0.00072 -0.00120
Cl25 -0.00176 0.00190 0.00062
Cl26 0.00619 0.00803 -0.00342
Cl27 0.00149 -0.00075 -0.00074
Cl28 -0.00072 0.00109 0.00015
Cl29 -0.00051 0.00128 0.00056
Cl30 0.00090 -0.00112 -0.00141
Cl31 -0.00120 0.00126 -0.00009
Cl32 0.00074 -0.00143 0.00044
Cl33 -0.00009 -0.00082 -0.00006
Cl34 -0.00112 0.00094 -0.00021
Cl35 -0.00065 0.00198 -0.00019
Cl36 0.00163 -0.00088 -0.00097
Cl37 0.00013 0.00000 0.00122
Cl38 0.00142 0.00011 0.00261
Cl39 -0.12964 0.01135 -0.00477
Cl40 0.00114 0.00082 0.00139
Cl41 -0.00040 0.00193 0.00006
Cl42 -0.00029 -0.00036 -0.00061
Bi1 0.00066 -0.00149 0.00013
Bi2 -0.00802 -0.00032 -0.00095
Bi3 0.00043 -0.00101 0.00084
Bi4 0.00004 0.00202 -0.00021

Cl39 moved by -0.01500 0.00003 0.00002
Al1 0.00004 -0.00005 0.00090
Al2 -0.05275 0.00413 -0.00076
Al3 0.00118 -0.00021 0.00038
Al4 0.00025 0.00012 0.00066
Al5 -0.00121 0.00003 0.00036
Al6 0.00133 0.00232 0.00481
Al7 -0.00089 0.00285 -0.00335
Al8 -0.00002 0.00021 0.00249
Al9 -0.01478 0.01442 -0.00349
Al10 -0.00052 -0.00046 0.00077
Cl1 -0.00033 0.00046 -0.00009
Cl2 0.00236 -0.00504 0.00367
Cl3 0.00043 -0.00047 -0.00035
Cl4 -0.00085 0.00023 -0.00026
Cl5 -0.00565 0.00080 0.00243
Cl6 -0.01319 -0.00507 -0.01424
Cl7 -0.00906 -0.00032 0.01119
Cl8 0.00037 -0.00054 -0.00042
Cl9 -0.00062 -0.00142 -0.00054
Cl10 0.00151 -0.00248 -0.00159
Cl11 -0.00029 0.00062 -0.00014
Cl12 -0.00009 -0.00088 -0.00130
Cl13 -0.00023 0.00133 -0.00021
Cl14 0.00023 -0.00127 -0.00067
Cl15 0.00076 -0.00106 -0.00022
Cl16 0.00024 0.00020 0.00069
Cl17 -0.01509 0.02228 -0.00431
Cl18 -0.01404 -0.01435 -0.00104
Cl19 -0.00002 -0.00003 -0.00062
Cl20 0.00066 0.00003 -0.00120
Cl21 0.00039 -0.00148 0.00018
Cl22 -0.00112 0.00099 0.00093
Cl23 -0.00067 0.00061 0.00022
Cl24 0.00027 -0.00085 -0.00057
Cl25 0.00033 0.00114 0.00086
Cl26 -0.00585 -0.00908 0.00377
Cl27 0.00052 -0.00151 -0.00080
Cl28 -0.00093 0.00104 0.00033
Cl29 -0.00144 -0.00029 -0.00005
Cl30 -0.00009 -0.00084 -0.00097
Cl31 -0.00120 0.00115 0.00033
Cl32 0.00045 -0.00114 -0.00052
Cl33 0.00015 -0.00036 -0.00041
Cl34 0.00008 0.00030 0.00101
Cl35 -0.00099 0.00013 0.00057
Cl36 0.00166 -0.00088 -0.00064
Cl37 -0.00060 0.00128 0.00114
Cl38 -0.00075 -0.00087 -0.00293
Cl39 0.12445 -0.01148 0.00415
Cl40 -0.00261 0.00038 0.00022
Cl41 -0.00178 0.00056 0.00080
Cl42 0.00165 -0.00090 -0.00014
Bi1 -0.00137 0.00343 -0.00147
Bi2 0.00684 0.00073 0.00196
Bi3 0.00154 0.00075 -0.00039
Bi4 0.00133 0.00080 -0.00114

Cl39 moved by 0.00360 0.01456 0.00002
Al1 0.00092 0.00022 0.00159
Al2 -0.00109 0.01460 -0.00270
Al3 -0.00081 -0.00197 -0.00016
Al4 -0.00031 0.00096 0.00010
Al5 -0.00172 -0.00109 0.00010
Al6 -0.00419 -0.00022 -0.00355
Al7 -0.00091 -0.00055 0.00545
Al8 0.00004 0.00135 -0.00009
Al9 0.00085 0.04291 -0.00701
Al10 0.00077 0.00047 0.00240
Cl1 -0.00028 0.00058 -0.00012
Cl2 0.00056 0.00646 -0.01088
Cl3 0.00040 -0.00101 -0.00024
Cl4 -0.00050 0.00001 -0.00013
Cl5 0.00112 0.00069 0.00006
Cl6 0.01137 -0.00100 0.00793
Cl7 0.00219 -0.00219 -0.00263
Cl8 0.00023 0.00006 -0.00075
Cl9 0.00111 -0.00057 0.00029
Cl10 0.00277 0.01376 0.01058
Cl11 -0.00093 -0.00018 0.00004
Cl12 0.00068 -0.00103 -0.00075
Cl13 0.00000 0.00034 0.00030
Cl14 0.00082 0.00015 -0.00115
Cl15 0.00103 -0.00004 -0.00046
Cl16 -0.00056 0.00008 0.00042
Cl17 -0.01922 0.00918 -0.00215
Cl18 0.01413 0.00893 0.00078
Cl19 0.00054 -0.00029 0.00064
Cl20 0.00057 0.00045 -0.00188
Cl21 0.00096 0.00043 -0.00133
Cl22 -0.00041 0.00134 0.00134
Cl23 -0.00057 0.00046 0.00026
Cl24 -0.00052 -0.00076 -0.00161
Cl25 -0.00089 0.00329 -0.00028
Cl26 0.01350 0.01199 -0.00696
Cl27 0.00098 -0.00062 -0.00070
Cl28 -0.00088 0.00143 0.00097
Cl29 -0.00015 0.00151 0.00028
Cl30 0.00040 -0.00065 -0.00088
Cl31 -0.00125 0.00147 -0.00006
Cl32 0.00064 -0.00158 0.00042
Cl33 -0.00021 -0.00095 -0.00024
Cl34 -0.00048 0.00059 -0.00011
Cl35 -0.00018 0.00243 -0.00033
Cl36 0.00163 -0.00075 -0.00062
Cl37 -0.00058 0.00225 0.00101
Cl38 0.00112 -0.00119 0.00114
Cl39 -0.01930 -0.10711 0.01285
Cl40 -0.00001 -0.00039 0.00086
Cl41 -0.00017 0.00181 -0.00031
Cl42 0.00048 -0.00024 -0.00331
Bi1 0.00004 -0.00362 0.00194
Bi2 -0.00507 0.00068 0.00001
Bi3 0.00009 -0.00196 0.00040
Bi4 0.00128 -0.00089 -0.00075

Cl39 moved by -0.00360 -0.01456 -0.00002
Al1 -0.00030 -0.00019 0.00049
Al2 0.00097 -0.01451 0.00136
Al3 0.00051 0.00144 0.00026
Al4 0.00012 -0.00023 0.00050
Al5 -0.00065 0.00050 0.00101
Al6 0.00381 0.00025 0.00352
Al7 0.00115 0.00035 -0.00597
Al8 0.00001 -0.00075 0.00120
Al9 0.00011 -0.04807 0.00784
Al10 -0.00028 -0.00120 -0.00087
Cl1 -0.00043 0.00049 -0.00014
Cl2 0.00042 -0.00952 0.01147
Cl3 0.00061 -0.00030 -0.00033
Cl4 -0.00080 0.00033 -0.00018
Cl5 -0.00155 -0.00051 0.00037
Cl6 -0.00892 -0.00134 -0.00926
Cl7 -0.00260 0.00249 0.00341
Cl8 0.00045 -0.00072 -0.00043
Cl9 -0.00006 -0.00132 -0.00043
Cl10 -0.00329 -0.01301 -0.00951
Cl11 -0.00034 0.00097 0.00002
Cl12 0.00016 -0.00070 -0.00095
Cl13 -0.00025 0.00159 -0.00019
Cl14 0.00052 -0.00251 -0.00049
Cl15 0.00031 -0.00171 -0.00010
Cl16 0.00020 0.00026 0.00112
Cl17 0.01751 -0.00782 0.00310
Cl18 -0.01328 -0.01000 -0.00048
Cl19 -0.00045 0.00058 -0.00102
Cl20 0.00055 -0.00019 -0.00068
Cl21 -0.00002 -0.00220 0.00061
Cl22 -0.00097 0.00084 0.00092
Cl23 -0.00052 0.00069 0.00026
Cl24 0.00038 -0.00081 -0.00015
Cl25 -0.00053 -0.00026 0.00176
Cl26 -0.01286 -0.01287 0.00719
Cl27 0.00103 -0.00165 -0.00084
Cl28 -0.00078 0.00072 -0.00048
Cl29 -0.00181 -0.00052 0.00024
Cl30 0.00042 -0.00131 -0.00149
Cl31 -0.00115 0.00095 0.00031
Cl32 0.00056 -0.00098 -0.00050
Cl33 0.00027 -0.00023 -0.00023
Cl34 -0.00056 0.00065 0.00092
Cl35 -0.00146 -0.00033 0.00072
Cl36 0.00165 -0.00101 -0.00099
Cl37 0.00010 -0.00096 0.00134
Cl38 -0.00043 0.00047 -0.00141
Cl39 0.01993 0.11213 -0.01441
Cl40 -0.00146 0.00160 0.00075
Cl41 -0.00201 0.00067 0.00117
Cl42 0.00089 -0.00102 0.00252
Bi1 -0.00077 0.00563 -0.00330
Bi2 0.00391 -0.00028 0.00100
Bi3 0.00187 0.00172 0.00005
Bi4 0.00011 0.00373 -0.00059

Cl39 moved by 0.00005 0.00069 0.01498
Al1 -0.00005 0.00012 -0.00002
Al2 0.00383 -0.00097 0.00759
Al3 -0.00041 -0.00020 0.00053
Al4 -0.00024 0.00044 -0.00062
Al5 -0.00052 0.00002 0.00022
Al6 -0.00232 0.00043 0.00058
Al7 -0.00001 0.00229 -0.00165
Al8 -0.00009 0.00044 -0.00017
Al9 0.00097 -0.00759 0.00966
Al10 -0.00013 -0.00029 -0.00044
Cl1 -0.00043 0.00043 0.00024
Cl2 0.00020 -0.01287 0.01169
Cl3 0.00057 -0.00072 -0.00011
Cl4 -0.00060 0.00022 0.00025
Cl5 -0.00035 0.00107 0.00120
Cl6 0.01496 0.00189 0.00851
Cl7 -0.01026 0.00013 0.00895
Cl8 0.00035 -0.00048 -0.00005
Cl9 0.00053 -0.00098 -0.00021
Cl10 0.00175 0.01006 0.00523
Cl11 -0.00050 0.00034 0.00006
Cl12 0.00047 -0.00083 -0.00044
Cl13 -0.00012 0.00075 0.00037
Cl14 0.00071 -0.00113 -0.00122
Cl15 0.00050 -0.00127 -0.00012
Cl16 0.00017 0.00030 0.00108
Cl17 0.00238 -0.00213 -0.00300
Cl18 -0.00013 -0.00135 -0.00172
Cl19 0.00021 -0.00001 0.00014
Cl20 0.00053 -0.00004 -0.00073
Cl21 0.00031 -0.00094 -0.00023
Cl22 -0.00077 0.00110 0.00110
Cl23 -0.00053 0.00054 0.00046
Cl24 0.00028 -0.00091 -0.00041
Cl25 -0.00078 0.00137 -0.00004
Cl26 -0.00237 -0.00353 -0.00003
Cl27 0.00115 -0.00089 -0.00086
Cl28 -0.00077 0.00105 0.00012
Cl29 -0.00060 0.00058 0.00012
Cl30 0.00033 -0.00106 -0.00131
Cl31 -0.00117 0.00111 0.00052
Cl32 0.00058 -0.00140 0.00022
Cl33 0.00007 -0.00061 -0.00012
Cl34 -0.00026 0.00054 0.00097
Cl35 -0.00151 -0.00002 0.00082
Cl36 0.00160 -0.00095 -0.00086
Cl37 -0.00010 0.00050 0.00088
Cl38 0.00149 -0.00019 0.00097
Cl39 -0.00389 0.00976 -0.05017
Cl40 -0.00107 0.00051 -0.00013
Cl41 -0.00158 0.00067 0.00064
Cl42 0.00090 -0.00185 0.00207
Bi1 -0.00100 0.00482 -0.00160
Bi2 -0.00406 0.00040 0.00126
Bi3 0.00153 0.00038 -0.00034
Bi4 0.00023 0.00096 0.00012

Cl39 moved by -0.00005 -0.00069 -0.01498
Al1 0.00067 -0.00009 0.00210
Al2 -0.00459 0.00117 -0.00903
Al3 0.00010 -0.00035 -0.00043
Al4 0.00004 0.00029 0.00121
Al5 -0.00184 -0.00062 0.00090
Al6 0.00191 -0.00039 -0.00063
Al7 0.00025 -0.00256 0.00110
Al8 0.00014 0.00017 0.00127
Al9 0.00005 0.00765 -0.01021
Al10 0.00063 -0.00044 0.00198
Cl1 -0.00027 0.00064 -0.00051
Cl2 0.00075 0.00959 -0.01098
Cl3 0.00044 -0.00059 -0.00046
Cl4 -0.00069 0.00012 -0.00056
Cl5 -0.00014 -0.00086 -0.00073
Cl6 -0.01220 -0.00410 -0.00969
Cl7 0.01020 0.00017 -0.00842
Cl8 0.00033 -0.00018 -0.00113
Cl9 0.00052 -0.00090 0.00008
Cl10 -0.00224 -0.00914 -0.00392
Cl11 -0.00077 0.00046 0.00001
Cl12 0.00038 -0.00091 -0.00127
Cl13 -0.00014 0.00117 -0.00026
Cl14 0.00062 -0.00123 -0.00041
Cl15 0.00083 -0.00048 -0.00044
Cl16 -0.00054 0.00005 0.00046
Cl17 -0.00443 0.00359 0.00387
Cl18 0.00136 0.00052 0.00199
Cl19 -0.00012 0.00029 -0.00051
Cl20 0.00059 0.00031 -0.00183
Cl21 0.00062 -0.00083 -0.00048
Cl22 -0.00062 0.00108 0.00116
Cl23 -0.00055 0.00061 0.00007
Cl24 -0.00042 -0.00065 -0.00136
Cl25 -0.00065 0.00167 0.00151
Cl26 0.00262 0.00232 0.00045
Cl27 0.00086 -0.00138 -0.00068
Cl28 -0.00088 0.00109 0.00035
Cl29 -0.00136 0.00041 0.00039
Cl30 0.00048 -0.00089 -0.00106
Cl31 -0.00123 0.00130 -0.00027
Cl32 0.00061 -0.00116 -0.00030
Cl33 -0.00001 -0.00057 -0.00035
Cl34 -0.00078 0.00070 -0.00017
Cl35 -0.00014 0.00210 -0.00042
Cl36 0.00169 -0.00080 -0.00076
Cl37 -0.00037 0.00078 0.00148
Cl38 -0.00083 -0.00055 -0.00126
Cl39 0.00492 -0.01014 0.04978
Cl40 -0.00040 0.00070 0.00174
Cl41 -0.00061 0.00182 0.00022
Cl42 0.00048 0.00065 -0.00291
Bi1 0.00027 -0.00280 0.00024
Bi2 0.00287 0.00001 -0.00024
Bi3 0.00044 -0.00064 0.00078
Bi4 0.00114 0.00186 -0.00148

Cl40 moved by 0.01500 -0.00003 -0.00002
Al1 0.00089 0.00030 0.00066
Al2 0.04423 -0.00225 -0.00228
Al3 -0.00001 -0.00027 0.00078
Al4 0.00023 0.00297 -0.00178
Al5 -0.00179 0.00005 0.00042
Al6 -0.00147 0.00100 0.00069
Al7 0.00132 0.00221 -0.00493
Al8 -0.00092 0.00035 0.00037
Al9 -0.00603 -0.00032 -0.00013
Al10 -0.00059 -0.00041 -0.00017
Cl1 -0.00024 0.00041 -0.00013
Cl2 0.00091 -0.00125 -0.00054
Cl3 -0.00022 -0.00106 -0.00004
Cl4 -0.00008 0.00008 0.00041
Cl5 0.00038 0.00227 0.00289
Cl6 0.00843 -0.00625 -0.01834
Cl7 0.00758 0.00034 0.01265
Cl8 0.00022 -0.00036 -0.00027
Cl9 0.00057 -0.00196 -0.00046
Cl10 0.00109 0.00059 0.00083
Cl11 -0.00001 0.00050 0.00008
Cl12 0.00065 -0.00126 -0.00007
Cl13 0.00012 0.00060 0.00109
Cl14 0.00072 -0.00063 -0.00143
Cl15 0.00085 -0.00087 -0.00033
Cl16 -0.00045 0.00016 0.00069
Cl17 0.01322 0.01029 -0.00123
Cl18 0.00347 -0.00118 -0.00006
Cl19 0.00026 -0.00012 0.00003
Cl20 0.00069 -0.00003 -0.00096
Cl21 -0.00019 -0.00146 0.00033
Cl22 -0.00102 0.00099 0.00092
Cl23 -0.00087 0.00024 0.00056
Cl24 -0.00025 -0.00091 -0.00107
Cl25 0.00044 0.00256 -0.00003
Cl26 0.00796 -0.00979 0.00550
Cl27 0.00172 0.00130 -0.00121
Cl28 0.00018 0.00100 0.00030
Cl29 -0.00059 0.00036 0.00015
Cl30 0.00002 -0.00090 -0.00118
Cl31 -0.00129 0.00128 0.00039
Cl32 0.00206 -0.00207 0.00728
Cl33 0.00063 -0.00046 -0.00016
Cl34 -0.00045 0.00034 0.00128
Cl35 -0.00081 0.00111 0.00017
Cl36 0.00219 -0.00081 -0.00053
Cl37 -0.00021 0.00103 0.00085
Cl38 0.00073 -0.00061 -0.00069
Cl39 0.00230 0.00015 -0.00061
Cl40 -0.09509 0.00686 0.00973
Cl41 -0.00245 0.00112 0.00059
Cl42 0.00139 -0.00068 0.00062
Bi1 -0.00013 0.00011 0.00066
Bi2 0.00952 -0.00351 -0.01145
Bi3 0.00205 -0.00001 -0.00030
Bi4 -0.00184 -0.00117 -0.00056

Cl40 moved by -0.01500 0.00003 0.00002
Al1 -0.00027 -0.00027 0.00142
Al2 -0.05028 0.00260 0.00070
Al3 -0.00029 -0.00026 -0.00068
Al4 -0.00043 -0.00233 0.00241
Al5 -0.00058 -0.00065 0.00069
Al6 0.00107 -0.00095 -0.00071
Al7 -0.00108 -0.00247 0.00441
Al8 0.00099 0.00025 0.00076
Al9 0.00716 0.00021 -0.00024
Al10 0.00110 -0.00033 0.00170
Cl1 -0.00047 0.00066 -0.00013
Cl2 0.00006 -0.00177 0.00099
Cl3 0.00124 -0.00024 -0.00053
Cl4 -0.00123 0.00026 -0.00073
Cl5 -0.00075 -0.00202 -0.00233
Cl6 -0.00616 0.00406 0.01733
Cl7 -0.00799 -0.00004 -0.01220
Cl8 0.00046 -0.00030 -0.00093
Cl9 0.00048 0.00009 0.00034
Cl10 -0.00158 0.00050 0.00051
Cl11 -0.00126 0.00029 -0.00002
Cl12 0.00019 -0.00046 -0.00166
Cl13 -0.00039 0.00136 -0.00097
Cl14 0.00062 -0.00173 -0.00020
Cl15 0.00048 -0.00088 -0.00023
Cl16 0.00009 0.00018 0.00086
Cl17 -0.01536 -0.00925 0.00220
Cl18 -0.00222 0.00028 0.00034
Cl19 -0.00018 0.00040 -0.00041
Cl20 0.00044 0.00029 -0.00160
Cl21 0.00113 -0.00031 -0.00105
Cl22 -0.00036 0.00119 0.00133
Cl23 -0.00022 0.00091 -0.00003
Cl24 0.00012 -0.00065 -0.00069
Cl25 -0.00188 0.00044 0.00153
Cl26 -0.00783 0.00880 -0.00519
Cl27 0.00026 -0.00362 -0.00031
Cl28 -0.00184 0.00113 0.00017
Cl29 -0.00137 0.00062 0.00036
Cl30 0.00080 -0.00106 -0.00119
Cl31 -0.00111 0.00113 -0.00015
Cl32 -0.00089 -0.00047 -0.00755
Cl33 -0.00057 -0.00072 -0.00031
Cl34 -0.00059 0.00091 -0.00048
Cl35 -0.00083 0.00098 0.00022
Cl36 0.00109 -0.00095 -0.00109
Cl37 -0.00025 0.00025 0.00152
Cl38 -0.00002 -0.00012 0.00040
Cl39 -0.00144 -0.00043 0.00009
Cl40 0.09965 -0.00575 -0.00775
Cl41 0.00026 0.00136 0.00028
Cl42 -0.00003 -0.00057 -0.00138
Bi1 -0.00059 0.00190 -0.00205
Bi2 -0.01056 0.00384 0.01225
Bi3 -0.00008 -0.00024 0.00076
Bi4 0.00325 0.00397 -0.00080

Cl40 moved by 0.00360 0.01456 0.00002
Al1 0.00061 0.00038 0.00081
Al2 0.00397 0.00985 0.00014
Al3 -0.00013 -0.00115 0.00038
Al4 -0.00025 0.00365 -0.00081
Al5 -0.00135 -0.00036 0.00044
Al6 -0.00048 0.00006 -0.00016
Al7 -0.00016 0.00251 0.00018
Al8 -0.00066 0.00059 -0.00036
Al9 -0.00462 0.00067 0.00015
Al10 -0.00018 -0.00020 0.00041
Cl1 -0.00029 0.00052 -0.00001
Cl2 0.00086 -0.00134 -0.00078
Cl3 0.00010 -0.00121 -0.00010
Cl4 -0.00028 -0.00005 0.00013
Cl5 0.00055 0.00088 0.00045
Cl6 0.00023 -0.00431 -0.00303
Cl7 0.00416 -0.00202 0.00628
Cl8 0.00026 -0.00040 -0.00027
Cl9 -0.00032 0.00179 0.00152
Cl10 0.00065 0.00068 0.00118
Cl11 -0.00045 0.00025 0.00015
Cl12 0.00076 -0.00130 0.00000
Cl13 0.00065 -0.00238 -0.00049
Cl14 0.00073 -0.00075 -0.00118
Cl15 0.00082 -0.00073 -0.00035
Cl16 -0.00033 0.00015 0.00064
Cl17 0.01554 0.00881 -0.00122
Cl18 0.00060 -0.00030 0.00001
Cl19 0.00015 0.00003 0.00025
Cl20 0.00061 0.00013 -0.00114
Cl21 0.00059 -0.00081 -0.00045
Cl22 -0.00064 0.00129 0.00127
Cl23 -0.00063 0.00043 0.00034
Cl24 -0.00022 -0.00091 -0.00111
Cl25 0.00022 0.00297 -0.00024
Cl26 -0.00620 0.00302 -0.00301
Cl27 0.00174 -0.00009 -0.00007
Cl28 -0.00039 0.00104 0.00026
Cl29 -0.00095 0.00074 0.00017
Cl30 0.00041 -0.00084 -0.00098
Cl31 -0.00124 0.00134 0.00036
Cl32 0.00187 -0.00193 0.00772
Cl33 0.00030 -0.00066 -0.00014
Cl34 -0.00042 0.00043 0.00096
Cl35 -0.00084 0.00135 0.00010
Cl36 0.00186 -0.00085 -0.00083
Cl37 -0.00026 0.00086 0.00086
Cl38 0.00047 -0.00045 0.00017
Cl39 0.00109 -0.00111 -0.00039
Cl40 -0.01793 -0.03035 -0.01918
Cl41 -0.00134 0.00182 -0.00128
Cl42 0.00091 -0.00087 -0.00033
Bi1 -0.00029 -0.00007 0.00080
Bi2 0.00015 0.00953 0.01219
Bi3 0.00083 -0.00022 -0.00050
Bi4 -0.00085 -0.00011 0.00007

Cl40 moved by -0.00360 -0.01456 -0.00002
Al1 0.00001 -0.00035 0.00126
Al2 -0.00437 -0.00969 -0.00155
Al3 -0.00018 0.00062 -0.00029
Al4 0.00005 -0.00295 0.00139
Al5 -0.00102 -0.00023 0.00068
Al6 0.00008 0.00000 0.00012
Al7 0.00039 -0.00277 -0.00075
Al8 0.00071 0.00001 0.00147
Al9 0.00578 -0.00080 -0.00051
Al10 0.00068 -0.00054 0.00112
Cl1 -0.00041 0.00055 -0.00025
Cl2 0.00011 -0.00167 0.00123
Cl3 0.00091 -0.00010 -0.00047
Cl4 -0.00102 0.00039 -0.00044
Cl5 -0.00100 -0.00068 0.00002
Cl6 0.00231 0.00200 0.00159
Cl7 -0.00445 0.00239 -0.00558
Cl8 0.00041 -0.00026 -0.00091
Cl9 0.00141 -0.00376 -0.00172
Cl10 -0.00114 0.00041 0.00017
Cl11 -0.00082 0.00055 -0.00009
Cl12 0.00008 -0.00044 -0.00171
Cl13 -0.00090 0.00428 0.00064
Cl14 0.00061 -0.00162 -0.00045
Cl15 0.00052 -0.00102 -0.00020
Cl16 -0.00004 0.00019 0.00090
Cl17 -0.01784 -0.00771 0.00220
Cl18 0.00058 -0.00055 0.00026
Cl19 -0.00006 0.00025 -0.00063
Cl20 0.00052 0.00013 -0.00141
Cl21 0.00034 -0.00097 -0.00026
Cl22 -0.00075 0.00088 0.00098
Cl23 -0.00046 0.00072 0.00019
Cl24 0.00008 -0.00065 -0.00066
Cl25 -0.00166 0.00003 0.00173
Cl26 0.00638 -0.00420 0.00338
Cl27 0.00028 -0.00217 -0.00141
Cl28 -0.00126 0.00109 0.00021
Cl29 -0.00101 0.00024 0.00034
Cl30 0.00041 -0.00112 -0.00140
Cl31 -0.00116 0.00107 -0.00011
Cl32 -0.00068 -0.00061 -0.00784
Cl33 -0.00024 -0.00051 -0.00033
Cl34 -0.00061 0.00081 -0.00015
Cl35 -0.00081 0.00074 0.00030
Cl36 0.00142 -0.00090 -0.00078
Cl37 -0.00021 0.00041 0.00150
Cl38 0.00023 -0.00028 -0.00044
Cl39 -0.00023 0.00084 -0.00013
Cl40 0.01673 0.03195 0.02092
Cl41 -0.00086 0.00067 0.00211
Cl42 0.00046 -0.00038 -0.00043
Bi1 -0.00043 0.00207 -0.00218
Bi2 -0.00127 -0.00928 -0.01118
Bi3 0.00115 -0.00002 0.00094
Bi4 0.00222 0.00294 -0.00141

Cl40 moved by 0.00005 0.00069 0.01498
Al1 0.00095 0.00123 -0.00055
Al2 -0.01840 0.00225 0.01311
Al3 -0.00042 -0.00179 0.00145
Al4 -0.00034 0.00801 -0.00334
Al5 -0.00103 -0.00034 -0.00012
Al6 0.00077 -0.00010 -0.00076
Al7 -0.00075 0.00424 -0.00454
Al8 -0.00177 0.00054 -0.00228
Al9 -0.00090 -0.00045 0.00122
Al10 -0.00089 -0.00019 -0.00143
Cl1 -0.00025 0.00058 0.00051
Cl2 0.00064 -0.00130 -0.00097
Cl3 -0.00044 -0.00209 0.00033
Cl4 0.00049 -0.00020 0.00106
Cl5 0.00213 0.00048 -0.00169
Cl6 -0.00888 0.00099 0.00333
Cl7 0.01259 -0.00037 0.01495
Cl8 0.00016 -0.00115 0.00077
Cl9 -0.00045 0.00215 0.00079
Cl10 0.00004 0.00061 0.00069
Cl11 -0.00010 0.00030 0.00049
Cl12 0.00131 -0.00190 0.00159
Cl13 0.00055 -0.00172 0.00048
Cl14 0.00078 -0.00035 -0.00201
Cl15 0.00072 -0.00075 -0.00027
Cl16 -0.00045 0.00002 0.00082
Cl17 0.00113 0.00145 -0.00142
Cl18 0.00035 -0.00057 -0.00018
Cl19 0.00011 -0.00004 0.00076
Cl20 0.00061 0.00007 -0.00057
Cl21 0.00033 -0.00139 0.00004
Cl22 -0.00077 0.00149 0.00135
Cl23 -0.00082 -0.00004 0.00071
Cl24 -0.00025 -0.00096 -0.00086
Cl25 -0.00056 0.00232 -0.00025
Cl26 0.00448 -0.00544 0.00069
Cl27 0.00266 0.00434 -0.00360
Cl28 -0.00055 0.00111 0.00014
Cl29 -0.00112 0.00079 0.00014
Cl30 0.00035 -0.00082 -0.00123
Cl31 -0.00131 0.00119 0.00107
Cl32 0.00339 -0.00389 0.01929
Cl33 0.00074 -0.00062 0.00017
Cl34 -0.00015 0.00039 0.00195
Cl35 -0.00107 0.00150 0.00014
Cl36 0.00194 -0.00088 -0.00110
Cl37 -0.00014 0.00072 0.00012
Cl38 0.00028 -0.00030 0.00107
Cl39 0.00104 -0.00027 -0.00119
Cl40 0.00776 -0.02424 -0.10015
Cl41 -0.00170 -0.00242 0.00418
Cl42 0.00155 -0.00090 0.00084
Bi1 -0.00005 -0.00023 0.00066
Bi2 -0.00453 0.01700 0.05341
Bi3 0.00193 0.00238 -0.00186
Bi4 -0.00172 -0.00040 0.00205

Cl40 moved by -0.00005 -0.00069 -0.01498
Al1 -0.00032 -0.00118 0.00263
Al2 0.01785 -0.00213 -0.01464
Al3 0.00011 0.00127 -0.00137
Al4 0.00014 -0.00716 0.00392
Al5 -0.00134 -0.00025 0.00124
Al6 -0.00119 0.00015 0.00070
Al7 0.00099 -0.00452 0.00391
Al8 0.00180 0.00007 0.00335
Al9 0.00193 0.00035 -0.00158
Al10 0.00139 -0.00056 0.00294
Cl1 -0.00046 0.00049 -0.00078
Cl2 0.00034 -0.00171 0.00139
Cl3 0.00143 0.00076 -0.00090
Cl4 -0.00177 0.00054 -0.00136
Cl5 -0.00255 -0.00030 0.00211
Cl6 0.01116 -0.00322 -0.00463
Cl7 -0.01321 0.00066 -0.01451
Cl8 0.00051 0.00049 -0.00195
Cl9 0.00152 -0.00411 -0.00093
Cl10 -0.00051 0.00048 0.00067
Cl11 -0.00117 0.00049 -0.00043
Cl12 -0.00045 0.00014 -0.00326
Cl13 -0.00080 0.00362 -0.00035
Cl14 0.00056 -0.00200 0.00037
Cl15 0.00062 -0.00099 -0.00029
Cl16 0.00008 0.00032 0.00071
Cl17 -0.00284 -0.00004 0.00233
Cl18 0.00084 -0.00028 0.00045
Cl19 -0.00002 0.00032 -0.00112
Cl20 0.00052 0.00019 -0.00199
Cl21 0.00060 -0.00039 -0.00073
Cl22 -0.00061 0.00069 0.00091
Cl23 -0.00027 0.00118 -0.00018
Cl24 0.00011 -0.00060 -0.00091
Cl25 -0.00086 0.00072 0.00171
Cl26 -0.00415 0.00417 -0.00019
Cl27 -0.00064 -0.00652 0.00201
Cl28 -0.00110 0.00102 0.00032
Cl29 -0.00084 0.00019 0.00038
Cl30 0.00047 -0.00114 -0.00113
Cl31 -0.00109 0.00122 -0.00081
Cl32 -0.00215 0.00128 -0.01896
Cl33 -0.00067 -0.00055 -0.00063
Cl34 -0.00089 0.00085 -0.00114
Cl35 -0.00057 0.00061 0.00025
Cl36 0.00134 -0.00088 -0.00052
Cl37 -0.00033 0.00055 0.00223
Cl38 0.00043 -0.00043 -0.00133
Cl39 -0.00016 -0.00001 0.00067
Cl40 -0.00928 0.02402 0.09849
Cl41 -0.00050 0.00500 -0.00343
Cl42 -0.00018 -0.00034 -0.00157
Bi1 -0.00067 0.00220 -0.00199
Bi2 0.00372 -0.01532 -0.04900
Bi3 0.00005 -0.00264 0.00228
Bi4 0.00307 0.00323 -0.00337

Cl41 moved by 0.01500 -0.00003 -0.00002
Al1 0.00036 -0.00050 0.00482
Al2 0.00078 -0.00302 0.00388
Al3 -0.00265 -0.00122 -0.00111
Al4 -0.00041 -0.00021 0.00130
Al5 -0.00161 0.00042 -0.00003
Al6 -0.00113 0.00119 -0.00047
Al7 0.04654 -0.00309 -0.00020
Al8 -0.00138 0.00173 0.00083
Al9 -0.00007 -0.00098 0.00025
Al10 -0.00652 -0.00051 0.00029
Cl1 0.00071 0.00035 0.00080
Cl2 0.00055 -0.00141 -0.00006
Cl3 0.00066 0.00008 -0.00121
Cl4 -0.00035 0.00012 -0.00024
Cl5 -0.00042 -0.00017 0.00029
Cl6 0.00062 -0.00083 -0.00156
Cl7 0.00908 0.01218 -0.00554
Cl8 0.00088 0.00772 -0.00570
Cl9 0.00110 -0.00072 0.00007
Cl10 0.00037 0.00051 0.00072
Cl11 0.00070 0.00073 -0.00003
Cl12 0.00059 -0.00169 -0.00179
Cl13 -0.00012 0.00111 -0.00025
Cl14 0.00100 -0.00118 -0.00038
Cl15 0.00060 -0.00107 -0.00021
Cl16 -0.00048 0.00026 0.00021
Cl17 -0.00090 0.00139 -0.00026
Cl18 0.00098 -0.00037 0.00031
Cl19 0.00027 -0.00023 -0.00027
Cl20 0.00099 -0.00034 -0.00079
Cl21 0.00647 -0.01946 0.00355
Cl22 -0.00156 0.00166 0.00133
Cl23 -0.00018 0.00081 -0.00017
Cl24 -0.00077 -0.00085 -0.00163
Cl25 -0.00070 0.00162 0.00045
Cl26 0.00820 -0.00034 -0.01006
Cl27 0.00083 -0.00128 -0.00072
Cl28 -0.00052 0.00094 0.00021
Cl29 -0.00027 0.00057 0.00032
Cl30 0.00168 -0.00024 0.00092
Cl31 -0.00090 0.00119 -0.00134
Cl32 0.00059 -0.00110 -0.00041
Cl33 0.00255 -0.00094 -0.00061
Cl34 0.01332 0.00322 0.01010
Cl35 -0.00098 0.00076 0.00037
Cl36 0.00216 -0.00099 -0.00051
Cl37 0.00018 0.00076 0.00214
Cl38 0.00143 -0.00204 0.00010
Cl39 0.00112 0.00063 -0.00078
Cl40 -0.00208 0.00070 0.00020
Cl41 -0.09532 0.01234 -0.00057
Cl42 0.00261 -0.00082 0.00014
Bi1 0.00028 0.00135 0.00028
Bi2 0.00048 0.00023 0.00144
Bi3 0.01038 -0.01090 0.00360
Bi4 0.00027 0.00192 -0.00202

Cl41 moved by -0.01500 0.00003 0.00002
Al1 0.00027 0.00053 -0.00281
Al2 -0.00121 0.00314 -0.00525
Al3 0.00237 0.00067 0.00120
Al4 0.00023 0.00095 -0.00071
Al5 -0.00076 -0.00103 0.00116
Al6 0.00073 -0.00114 0.00041
Al7 -0.05221 0.00293 -0.00023
Al8 0.00145 -0.00111 0.00029
Al9 0.00120 0.00089 -0.00062
Al10 0.00702 -0.00023 0.00123
Cl1 -0.00142 0.00073 -0.00108
Cl2 0.00043 -0.00161 0.00051
Cl3 0.00034 -0.00140 0.00066
Cl4 -0.00095 0.00021 -0.00007
Cl5 -0.00002 0.00035 0.00015
Cl6 0.00187 -0.00144 0.00024
Cl7 -0.00953 -0.01210 0.00630
Cl8 -0.00019 -0.00852 0.00461
Cl9 -0.00005 -0.00117 -0.00020
Cl10 -0.00086 0.00057 0.00063
Cl11 -0.00197 0.00005 0.00010
Cl12 0.00024 -0.00004 0.00009
Cl13 -0.00014 0.00081 0.00036
Cl14 0.00034 -0.00118 -0.00126
Cl15 0.00074 -0.00067 -0.00036
Cl16 0.00011 0.00008 0.00133
Cl17 -0.00100 -0.00009 0.00120
Cl18 0.00020 -0.00048 -0.00003
Cl19 -0.00018 0.00051 -0.00011
Cl20 0.00014 0.00061 -0.00178
Cl21 -0.00572 0.01799 -0.00432
Cl22 0.00016 0.00060 0.00091
Cl23 -0.00092 0.00033 0.00070
Cl24 0.00065 -0.00071 -0.00012
Cl25 -0.00074 0.00140 0.00103
Cl26 -0.00809 -0.00083 0.01066
Cl27 0.00118 -0.00099 -0.00082
Cl28 -0.00113 0.00119 0.00026
Cl29 -0.00169 0.00041 0.00020
Cl30 -0.00089 -0.00171 -0.00334
Cl31 -0.00150 0.00124 0.00162
Cl32 0.00060 -0.00146 0.00034
Cl33 -0.00244 -0.00026 0.00012
Cl34 -0.01457 -0.00205 -0.00955
Cl35 -0.00066 0.00134 0.00003
Cl36 0.00112 -0.00077 -0.00110
Cl37 -0.00064 0.00052 0.00023
Cl38 -0.00070 0.00125 -0.00035
Cl39 -0.00026 -0.00092 0.00026
Cl40 0.00063 0.00052 0.00140
Cl41 0.09950 -0.00970 0.00130
Cl42 -0.00123 -0.00043 -0.00090
Bi1 -0.00101 0.00065 -0.00166
Bi2 -0.00167 0.00017 -0.00044
Bi3 -0.00827 0.01046 -0.00310
Bi4 0.00112 0.00091 0.00067

Cl41 moved by 0.00360 0.01456 0.00002
Al1 -0.00066 0.00006 0.00949
Al2 -0.00115 -0.00068 0.00527
Al3 -0.00310 -0.00062 -0.00172
Al4 -0.00182 -0.00147 -0.00061
Al5 -0.00134 0.00068 0.00032
Al6 -0.00082 -0.00122 -0.00009
Al7 -0.00737 0.01269 -0.00116
Al8 0.00071 -0.00037 0.00016
Al9 -0.00025 -0.00150 0.00021
Al10 -0.00387 -0.00002 0.00055
Cl1 0.00029 0.00019 0.00088
Cl2 0.00053 -0.00124 -0.00027
Cl3 0.00164 0.00092 -0.00212
Cl4 -0.00087 0.00041 0.00019
Cl5 -0.00052 -0.00036 0.00024
Cl6 0.00113 -0.00113 -0.00141
Cl7 0.01465 0.01436 -0.00803
Cl8 0.00090 0.01746 -0.01215
Cl9 0.00129 -0.00034 -0.00005
Cl10 0.00001 0.00091 0.00088
Cl11 -0.00012 0.00108 -0.00006
Cl12 -0.00025 0.00245 0.00266
Cl13 -0.00001 0.00129 -0.00051
Cl14 0.00114 -0.00138 -0.00009
Cl15 0.00047 -0.00113 -0.00025
Cl16 -0.00042 0.00025 -0.00010
Cl17 -0.00050 0.00180 -0.00048
Cl18 0.00070 -0.00018 0.00024
Cl19 0.00004 0.00084 -0.00016
Cl20 0.00090 -0.00085 -0.00092
Cl21 -0.00834 0.00072 -0.00110
Cl22 0.00253 -0.00035 0.00267
Cl23 0.00081 0.00171 -0.00034
Cl24 -0.00112 -0.00109 -0.00250
Cl25 -0.00070 0.00186 0.00020
Cl26 0.00223 -0.00238 -0.00283
Cl27 0.00083 -0.00169 -0.00075
Cl28 -0.00070 0.00090 0.00010
Cl29 -0.00073 0.00083 0.00045
Cl30 0.00305 -0.00025 0.00368
Cl31 -0.00085 -0.00054 -0.00448
Cl32 0.00070 -0.00098 -0.00071
Cl33 0.00018 -0.00056 -0.00028
Cl34 0.00919 0.00074 0.00638
Cl35 -0.00108 0.00067 0.00031
Cl36 0.00195 -0.00102 -0.00085
Cl37 0.00012 -0.00009 0.00170
Cl38 -0.00020 0.00080 -0.00009
Cl39 0.00126 0.00046 -0.00096
Cl40 -0.00117 0.00123 -0.00295
Cl41 -0.01382 -0.09140 0.01657
Cl42 0.00166 -0.00144 -0.00028
Bi1 0.00053 0.00150 0.00130
Bi2 0.00040 0.00087 0.00318
Bi3 0.00139 0.04402 -0.00830
Bi4 0.00055 0.00259 -0.00104

Cl41 moved by -0.00360 -0.01456 -0.00002
Al1 0.00128 -0.00001 -0.00726
Al2 0.00073 0.00069 -0.00662
Al3 0.00276 0.00010 0.00180
Al4 0.00160 0.00217 0.00122
Al5 -0.00103 -0.00127 0.00080
Al6 0.00041 0.00126 0.00005
Al7 0.00719 -0.01299 0.00061
Al8 -0.00066 0.00097 0.00093
Al9 0.00138 0.00139 -0.00058
Al10 0.00431 -0.00072 0.00096
Cl1 -0.00098 0.00088 -0.00113
Cl2 0.00045 -0.00177 0.00070
Cl3 -0.00061 -0.00221 0.00152
Cl4 -0.00042 -0.00007 -0.00050
Cl5 0.00008 0.00054 0.00020
Cl6 0.00135 -0.00114 0.00006
Cl7 -0.01536 -0.01433 0.00887
Cl8 -0.00022 -0.01772 0.01073
Cl9 -0.00023 -0.00154 -0.00008
Cl10 -0.00051 0.00018 0.00047
Cl11 -0.00115 -0.00027 0.00012
Cl12 0.00115 -0.00428 -0.00446
Cl13 -0.00024 0.00064 0.00061
Cl14 0.00020 -0.00099 -0.00154
Cl15 0.00087 -0.00062 -0.00031
Cl16 0.00005 0.00008 0.00163
Cl17 -0.00140 -0.00048 0.00141
Cl18 0.00048 -0.00068 0.00003
Cl19 0.00005 -0.00056 -0.00021
Cl20 0.00023 0.00111 -0.00164
Cl21 0.00917 -0.00258 0.00040
Cl22 -0.00389 0.00251 -0.00040
Cl23 -0.00188 -0.00056 0.00085
Cl24 0.00097 -0.00048 0.00071
Cl25 -0.00074 0.00116 0.00127
Cl26 -0.00187 0.00123 0.00309
Cl27 0.00117 -0.00058 -0.00080
Cl28 -0.00095 0.00123 0.00037
Cl29 -0.00122 0.00016 0.00007
Cl30 -0.00220 -0.00169 -0.00598
Cl31 -0.00155 0.00291 0.00465
Cl32 0.00049 -0.00157 0.00063
Cl33 -0.00012 -0.00061 -0.00019
Cl34 -0.01016 0.00055 -0.00555
Cl35 -0.00057 0.00141 0.00009
Cl36 0.00134 -0.00073 -0.00077
Cl37 -0.00058 0.00135 0.00065
Cl38 0.00091 -0.00152 -0.00017
Cl39 -0.00040 -0.00073 0.00044
Cl40 -0.00028 -0.00002 0.00459
Cl41 0.01188 0.09096 -0.01474
Cl42 -0.00027 0.00019 -0.00047
Bi1 -0.00123 0.00051 -0.00264
Bi2 -0.00158 -0.00049 -0.00216
Bi3 0.00100 -0.04124 0.00792
Bi4 0.00083 0.00026 -0.00030

Cl41 moved by 0.00005 0.00069 0.01498
Al1 0.00034 -0.00016 -0.00060
Al2 -0.00011 0.00300 -0.00217
Al3 0.00026 -0.00031 0.00050
Al4 0.00026 0.00071 -0.00019
Al5 -0.00132 0.00004 -0.00030
Al6 -0.00011 0.00016 0.00039
Al7 0.00411 -0.00066 0.01026
Al8 -0.00035 0.00042 0.00102
Al9 0.00082 0.00054 -0.00039
Al10 -0.00266 0.00028 0.00169
Cl1 0.00012 0.00034 0.00075
Cl2 0.00049 -0.00170 0.00057
Cl3 0.00023 -0.00088 0.00011
Cl4 -0.00061 0.00013 -0.00009
Cl5 -0.00005 0.00019 0.00024
Cl6 0.00150 -0.00126 -0.00002
Cl7 -0.00348 -0.00373 -0.00004
Cl8 0.00025 -0.00357 0.00192
Cl9 0.00049 -0.00099 -0.00012
Cl10 -0.00036 0.00038 0.00048
Cl11 -0.00002 0.00075 -0.00012
Cl12 -0.00022 0.00155 0.00065
Cl13 -0.00012 0.00082 0.00049
Cl14 0.00047 -0.00115 -0.00098
Cl15 0.00069 -0.00087 -0.00018
Cl16 -0.00011 0.00026 0.00110
Cl17 -0.00108 0.00043 0.00061
Cl18 0.00050 -0.00051 0.00008
Cl19 0.00009 0.00016 -0.00045
Cl20 0.00076 -0.00019 -0.00113
Cl21 0.00191 -0.00171 -0.00305
Cl22 -0.00150 0.00150 0.00088
Cl23 -0.00080 0.00048 0.00048
Cl24 0.00019 -0.00066 -0.00043
Cl25 -0.00071 0.00147 0.00103
Cl26 -0.00930 -0.00087 0.00826
Cl27 0.00113 -0.00101 -0.00073
Cl28 -0.00078 0.00109 0.00063
Cl29 -0.00095 0.00048 0.00016
Cl30 -0.00018 -0.00032 -0.00432
Cl31 -0.00110 0.00066 -0.00136
Cl32 0.00064 -0.00138 0.00047
Cl33 -0.00026 -0.00057 -0.00008
Cl34 0.01119 0.00234 0.00571
Cl35 -0.00087 0.00089 0.00036
Cl36 0.00174 -0.00089 -0.00049
Cl37 -0.00023 0.00090 0.00130
Cl38 0.00053 -0.00062 -0.00039
Cl39 0.00009 -0.00079 -0.00004
Cl40 -0.00058 -0.00120 0.00459
Cl41 -0.00189 0.01349 -0.02877
Cl42 0.00068 -0.00075 -0.00146
Bi1 -0.00051 0.00115 -0.00173
Bi2 -0.00140 0.00000 -0.00146
Bi3 0.00163 -0.00890 0.00755
Bi4 0.00057 0.00106 -0.00118

Cl41 moved by -0.00005 -0.00069 -0.01498
Al1 0.00029 0.00018 0.00264
Al2 -0.00031 -0.00288 0.00084
Al3 -0.00058 -0.00022 -0.00040
Al4 -0.00045 0.00002 0.00079
Al5 -0.00105 -0.00064 0.00141
Al6 -0.00030 -0.00010 -0.00044
Al7 -0.00357 0.00034 -0.01075
Al8 0.00040 0.00019 0.00010
Al9 0.00030 -0.00064 0.00002
Al10 0.00315 -0.00102 -0.00017
Cl1 -0.00082 0.00073 -0.00102
Cl2 0.00048 -0.00132 -0.00012
Cl3 0.00077 -0.00043 -0.00067
Cl4 -0.00069 0.00021 -0.00022
Cl5 -0.00039 -0.00002 0.00020
Cl6 0.00099 -0.00101 -0.00131
Cl7 0.00322 0.00410 0.00066
Cl8 0.00042 0.00283 -0.00307
Cl9 0.00057 -0.00089 -0.00001
Cl10 -0.00012 0.00070 0.00087
Cl11 -0.00125 0.00004 0.00019
Cl12 0.00108 -0.00336 -0.00238
Cl13 -0.00014 0.00110 -0.00037
Cl14 0.00087 -0.00122 -0.00065
Cl15 0.00065 -0.00088 -0.00038
Cl16 -0.00026 0.00008 0.00044
Cl17 -0.00082 0.00089 0.00032
Cl18 0.00069 -0.00035 0.00020
Cl19 0.00000 0.00012 0.00008
Cl20 0.00037 0.00046 -0.00142
Cl21 -0.00093 -0.00015 0.00238
Cl22 0.00010 0.00069 0.00137
Cl23 -0.00029 0.00067 0.00005
Cl24 -0.00033 -0.00090 -0.00133
Cl25 -0.00072 0.00155 0.00045
Cl26 0.00934 -0.00029 -0.00774
Cl27 0.00088 -0.00126 -0.00081
Cl28 -0.00087 0.00104 -0.00016
Cl29 -0.00101 0.00051 0.00036
Cl30 0.00101 -0.00160 0.00196
Cl31 -0.00130 0.00180 0.00163
Cl32 0.00055 -0.00118 -0.00054
Cl33 0.00034 -0.00061 -0.00039
Cl34 -0.01243 -0.00114 -0.00500
Cl35 -0.00078 0.00120 0.00003
Cl36 0.00154 -0.00087 -0.00112
Cl37 -0.00023 0.00038 0.00106
Cl38 0.00016 -0.00011 0.00012
Cl39 0.00077 0.00050 -0.00048
Cl40 -0.00088 0.00233 -0.00285
Cl41 -0.00034 -0.01050 0.02927
Cl42 0.00070 -0.00050 0.00071
Bi1 -0.00021 0.00085 0.00035
Bi2 0.00021 0.00039 0.00244
Bi3 0.00042 0.00841 -0.00694
Bi4 0.00081 0.00178 -0.00017

Cl42 moved by 0.01500 -0.00003 -0.00002
Al1 0.00019 0.00013 0.00145
Al2 0.00083 0.00136 -0.00439
Al3 -0.00069 0.00031 0.00053
Al4 -0.00143 0.00047 -0.00022
Al5 -0.00053 -0.00082 -0.00163
Al6 0.00021 -0.00160 0.00093
Al7 0.05363 -0.00286 -0.00252
Al8 -0.00193 -0.00498 0.00079
Al9 0.00141 -0.00015 -0.00020
Al10 0.01607 -0.00463 -0.01463
Cl1 -0.00124 0.00070 0.00030
Cl2 0.00035 -0.00143 0.00031
Cl3 0.00077 -0.00093 -0.00025
Cl4 0.00000 0.00077 0.00035
Cl5 0.00006 0.00024 0.00021
Cl6 0.00141 -0.00135 -0.00004
Cl7 0.00798 -0.00914 0.00589
Cl8 0.00056 0.00003 -0.00102
Cl9 0.00099 -0.00069 -0.00026
Cl10 -0.00078 0.00063 0.00053
Cl11 -0.00208 0.00418 0.00203
Cl12 0.00163 -0.00029 -0.00065
Cl13 0.00005 0.00082 0.00031
Cl14 0.00075 -0.00132 -0.00080
Cl15 0.00027 -0.00119 0.00024
Cl16 -0.00028 0.00013 0.00068
Cl17 -0.00151 0.00030 0.00100
Cl18 0.00033 -0.00039 -0.00016
Cl19 0.00013 0.00067 -0.00029
Cl20 -0.00116 -0.00088 0.00259
Cl21 0.01510 0.01229 -0.00239
Cl22 0.00388 -0.00052 0.00140
Cl23 -0.00013 0.00063 0.00029
Cl24 -0.00026 -0.00072 -0.00081
Cl25 -0.00081 0.00153 0.00087
Cl26 0.00531 -0.00016 0.00908
Cl27 0.00134 -0.00106 -0.00071
Cl28 -0.00090 0.00109 0.00046
Cl29 -0.00094 0.00037 0.00035
Cl30 0.00110 -0.00091 -0.00113
Cl31 -0.00119 0.00132 -0.00044
Cl32 0.00095 -0.00141 0.00044
Cl33 0.01280 0.00565 0.01036
Cl34 0.01503 -0.00629 -0.02183
Cl35 -0.00146 0.00126 0.00039
Cl36 0.00173 -0.00084 -0.00052
Cl37 0.00067 -0.00008 -0.00024
Cl38 0.00164 0.00247 -0.00095
Cl39 -0.00054 -0.00011 -0.00005
Cl40 -0.00002 0.00066 0.00167
Cl41 0.00082 0.00176 0.00039
Cl42 -0.12288 0.00421 0.01383
Bi1 0.00018 0.00087 -0.00110
Bi2 -0.00149 0.00013 -0.00073
Bi3 -0.00638 -0.00155 0.00082
Bi4 0.00043 0.00128 -0.00054

Cl42 moved by -0.01500 0.00003 0.00002
Al1 0.00044 -0.00010 0.00063
Al2 -0.00125 -0.00126 0.00303
Al3 0.00038 -0.00084 -0.00044
Al4 0.00123 0.00027 0.00082
Al5 -0.00184 0.00020 0.00268
Al6 -0.00063 0.00165 -0.00097
Al7 -0.04786 0.00250 0.00237
Al8 0.00192 0.00561 0.00033
Al9 -0.00029 0.00006 -0.00018
Al10 -0.01568 0.00390 0.01623
Cl1 0.00054 0.00038 -0.00055
Cl2 0.00063 -0.00159 0.00014
Cl3 0.00024 -0.00038 -0.00033
Cl4 -0.00129 -0.00043 -0.00066
Cl5 -0.00050 -0.00006 0.00023
Cl6 0.00108 -0.00092 -0.00129
Cl7 -0.00815 0.00927 -0.00514
Cl8 0.00012 -0.00069 -0.00017
Cl9 0.00006 -0.00120 0.00013
Cl10 0.00029 0.00045 0.00082
Cl11 0.00087 -0.00327 -0.00190
Cl12 -0.00078 -0.00145 -0.00106
Cl13 -0.00031 0.00111 -0.00019
Cl14 0.00059 -0.00104 -0.00083
Cl15 0.00106 -0.00057 -0.00078
Cl16 -0.00009 0.00021 0.00086
Cl17 -0.00040 0.00101 -0.00006
Cl18 0.00086 -0.00046 0.00044
Cl19 -0.00004 -0.00039 -0.00010
Cl20 0.00230 0.00108 -0.00497
Cl21 -0.01395 -0.01378 0.00164
Cl22 -0.00532 0.00277 0.00085
Cl23 -0.00096 0.00052 0.00024
Cl24 0.00012 -0.00084 -0.00095
Cl25 -0.00062 0.00149 0.00062
Cl26 -0.00500 -0.00102 -0.00857
Cl27 0.00067 -0.00120 -0.00083
Cl28 -0.00075 0.00104 0.00002
Cl29 -0.00102 0.00062 0.00017
Cl30 -0.00028 -0.00106 -0.00124
Cl31 -0.00121 0.00109 0.00068
Cl32 0.00024 -0.00116 -0.00052
Cl33 -0.01297 -0.00693 -0.01111
Cl34 -0.01584 0.00738 0.02215
Cl35 -0.00019 0.00084 0.00001
Cl36 0.00156 -0.00092 -0.00108
Cl37 -0.00115 0.00136 0.00264
Cl38 -0.00098 -0.00328 0.00070
Cl39 0.00140 -0.00018 -0.00048
Cl40 -0.00144 0.00055 -0.00005
Cl41 -0.00302 0.00072 0.00047
Cl42 0.11852 -0.00532 -0.01468
Bi1 -0.00089 0.00113 -0.00028
Bi2 0.00030 0.00026 0.00172
Bi3 0.00835 0.00132 -0.00037
Bi4 0.00094 0.00156 -0.00084

Cl42 moved by 0.00360 0.01456 0.00002
Al1 0.00039 -0.00056 0.00135
Al2 -0.00065 0.00221 0.00027
Al3 -0.00040 -0.00071 -0.00038
Al4 -0.00079 0.00002 -0.00005
Al5 -0.00128 0.00108 0.00166
Al6 -0.00015 -0.00097 0.00082
Al7 0.00833 0.00724 0.00123
Al8 -0.00363 -0.00125 0.00145
Al9 0.00052 0.00009 -0.00016
Al10 0.00286 0.01004 0.00828
Cl1 -0.00052 -0.00035 0.00049
Cl2 0.00050 -0.00146 0.00028
Cl3 0.00052 -0.00053 -0.00036
Cl4 0.00012 0.00044 0.00025
Cl5 -0.00023 -0.00001 0.00026
Cl6 0.00140 -0.00130 -0.00029
Cl7 -0.00657 0.00416 -0.00297
Cl8 0.00042 0.00016 -0.00097
Cl9 0.00068 -0.00055 -0.00023
Cl10 -0.00034 0.00043 0.00059
Cl11 0.00235 0.01301 0.00873
Cl12 0.00078 -0.00067 -0.00084
Cl13 -0.00002 0.00092 0.00035
Cl14 0.00071 -0.00116 -0.00070
Cl15 0.00084 -0.00050 -0.00066
Cl16 -0.00017 0.00028 0.00079
Cl17 -0.00080 0.00069 0.00036
Cl18 0.00052 -0.00036 0.00006
Cl19 0.00035 0.00072 -0.00073
Cl20 0.00029 0.00140 -0.00983
Cl21 0.01779 0.01113 -0.00272
Cl22 0.00031 0.00233 0.00147
Cl23 -0.00035 0.00084 0.00023
Cl24 -0.00017 -0.00057 -0.00064
Cl25 -0.00070 0.00162 0.00085
Cl26 0.00368 -0.00206 0.00484
Cl27 0.00105 -0.00128 -0.00069
Cl28 -0.00079 0.00100 0.00039
Cl29 -0.00089 0.00138 0.00040
Cl30 0.00066 -0.00086 -0.00103
Cl31 -0.00126 0.00145 -0.00057
Cl32 0.00072 -0.00135 0.00031
Cl33 0.00572 0.00020 0.00390
Cl34 -0.00374 -0.00320 0.00051
Cl35 -0.00069 0.00095 0.00014
Cl36 0.00142 -0.00097 -0.00093
Cl37 -0.00051 0.00067 0.00164
Cl38 0.00196 0.00136 -0.00102
Cl39 0.00045 0.00019 -0.00142
Cl40 -0.00061 0.00038 0.00076
Cl41 -0.00083 0.00060 0.00033
Cl42 -0.02379 -0.04875 -0.01467
Bi1 -0.00061 0.00077 -0.00107
Bi2 -0.00093 0.00051 -0.00009
Bi3 -0.00453 -0.00040 0.00094
Bi4 0.00063 0.00157 -0.00093

Cl42 moved by -0.00360 -0.01456 -0.00002
Al1 0.00024 0.00059 0.00074
Al2 0.00024 -0.00210 -0.00161
Al3 0.00009 0.00017 0.00047
Al4 0.00060 0.00070 0.00065
Al5 -0.00109 -0.00167 -0.00057
Al6 -0.00027 0.00101 -0.00087
Al7 -0.00813 -0.00761 -0.00166
Al8 0.00370 0.00185 -0.00036
Al9 0.00060 -0.00020 -0.00021
Al10 -0.00244 -0.01063 -0.00680
Cl1 -0.00018 0.00143 -0.00075
Cl2 0.00048 -0.00155 0.00017
Cl3 0.00049 -0.00077 -0.00021
Cl4 -0.00143 -0.00010 -0.00056
Cl5 -0.00021 0.00019 0.00018
Cl6 0.00109 -0.00097 -0.00103
Cl7 0.00635 -0.00385 0.00365
Cl8 0.00026 -0.00082 -0.00022
Cl9 0.00037 -0.00133 0.00011
Cl10 -0.00014 0.00066 0.00076
Cl11 -0.00366 -0.01256 -0.00893
Cl12 0.00006 -0.00107 -0.00086
Cl13 -0.00024 0.00101 -0.00024
Cl14 0.00063 -0.00120 -0.00093
Cl15 0.00050 -0.00125 0.00010
Cl16 -0.00020 0.00006 0.00075
Cl17 -0.00110 0.00063 0.00057
Cl18 0.00067 -0.00049 0.00022
Cl19 -0.00026 -0.00043 0.00035
Cl20 0.00083 -0.00116 0.00721
Cl21 -0.01641 -0.01262 0.00194
Cl22 -0.00169 -0.00013 0.00079
Cl23 -0.00073 0.00031 0.00029
Cl24 0.00003 -0.00099 -0.00114
Cl25 -0.00073 0.00140 0.00063
Cl26 -0.00341 0.00084 -0.00443
Cl27 0.00096 -0.00099 -0.00085
Cl28 -0.00086 0.00113 0.00008
Cl29 -0.00106 -0.00035 0.00013
Cl30 0.00016 -0.00110 -0.00134
Cl31 -0.00114 0.00097 0.00081
Cl32 0.00047 -0.00121 -0.00039
Cl33 -0.00569 -0.00137 -0.00441
Cl34 0.00253 0.00451 0.00046
Cl35 -0.00096 0.00114 0.00026
Cl36 0.00187 -0.00078 -0.00068
Cl37 0.00005 0.00060 0.00073
Cl38 -0.00133 -0.00215 0.00077
Cl39 0.00040 -0.00047 0.00092
Cl40 -0.00085 0.00082 0.00086
Cl41 -0.00137 0.00188 0.00052
Cl42 0.02510 0.04749 0.01406
Bi1 -0.00010 0.00123 -0.00030
Bi2 -0.00026 -0.00011 0.00108
Bi3 0.00646 0.00017 -0.00048
Bi4 0.00074 0.00127 -0.00044

Cl42 moved by 0.00005 0.00069 0.01498
Al1 0.00021 -0.00054 0.00152
Al2 -0.00119 0.00446 -0.00393
Al3 0.00064 -0.00082 -0.00007
Al4 -0.00036 0.00007 -0.00048
Al5 -0.00133 -0.00109 -0.00509
Al6 -0.00030 -0.00112 0.00159
Al7 -0.01444 0.00216 0.01564
Al8 -0.00266 -0.00210 0.00276
Al9 0.00104 0.00186 -0.00097
Al10 -0.00319 0.01090 0.05330
Cl1 -0.00030 0.00056 0.00166
Cl2 0.00049 -0.00226 0.00135
Cl3 0.00043 -0.00034 -0.00036
Cl4 -0.00002 0.00050 0.00021
Cl5 -0.00005 0.00010 0.00037
Cl6 0.00176 -0.00139 0.00071
Cl7 0.00456 -0.00490 0.00046
Cl8 0.00042 0.00012 -0.00127
Cl9 0.00050 -0.00073 -0.00022
Cl10 -0.00045 0.00043 0.00035
Cl11 0.00210 0.01013 0.00433
Cl12 0.00063 -0.00059 -0.00099
Cl13 -0.00001 0.00074 0.00081
Cl14 0.00059 -0.00121 -0.00038
Cl15 0.00006 -0.00177 0.00109
Cl16 -0.00035 0.00032 0.00098
Cl17 -0.00093 0.00017 0.00074
Cl18 0.00046 -0.00034 0.00017
Cl19 0.00041 0.00078 -0.00131
Cl20 0.00075 -0.00693 0.01572
Cl21 0.00213 0.00005 -0.00278
Cl22 -0.00036 0.00083 0.00088
Cl23 -0.00040 0.00075 0.00031
Cl24 -0.00020 -0.00056 -0.00047
Cl25 -0.00070 0.00142 0.00150
Cl26 0.01172 -0.00103 0.01334
Cl27 0.00122 -0.00117 -0.00048
Cl28 -0.00051 0.00110 0.00121
Cl29 -0.00112 0.00146 0.00003
Cl30 0.00035 -0.00102 -0.00153
Cl31 -0.00117 0.00116 -0.00061
Cl32 0.00074 -0.00118 0.00132
Cl33 0.00915 0.00265 0.00466
Cl34 -0.02264 0.00572 0.01248
Cl35 -0.00162 0.00049 0.00101
Cl36 0.00265 -0.00080 0.00098
Cl37 -0.00177 0.00164 0.00395
Cl38 0.00038 -0.00048 -0.00137
Cl39 0.00020 -0.00312 0.00235
Cl40 0.00027 0.00039 0.00200
Cl41 -0.00058 0.00118 -0.00066
Cl42 0.01451 -0.02021 -0.11932
Bi1 0.00051 0.00221 -0.00297
Bi2 -0.00186 0.00040 -0.00266
Bi3 -0.00044 -0.00039 0.00202
Bi4 0.00013 0.00133 -0.00387

Cl42 moved by -0.00005 -0.00069 -0.01498
Al1 0.00042 0.00057 0.00054
Al2 0.00076 -0.00433 0.00262
Al3 -0.00094 0.00028 0.00018
Al4 0.00017 0.00066 0.00107
Al5 -0.00104 0.00052 0.00623
Al6 -0.00010 0.00116 -0.00163
Al7 0.01465 -0.00244 -0.01609
Al8 0.00271 0.00271 -0.00166
Al9 0.00009 -0.00194 0.00061
Al10 0.00348 -0.01322 -0.05730
Cl1 -0.00040 0.00050 -0.00191
Cl2 0.00049 -0.00077 -0.00090
Cl3 0.00058 -0.00097 -0.00021
Cl4 -0.00127 -0.00016 -0.00051
Cl5 -0.00039 0.00008 0.00007
Cl6 0.00073 -0.00089 -0.00204
Cl7 -0.00492 0.00529 0.00013
Cl8 0.00026 -0.00079 0.00009
Cl9 0.00055 -0.00116 0.00008
Cl10 -0.00003 0.00065 0.00100
Cl11 -0.00338 -0.00947 -0.00429
Cl12 0.00021 -0.00114 -0.00071
Cl13 -0.00025 0.00119 -0.00070
Cl14 0.00075 -0.00115 -0.00125
Cl15 0.00129 0.00003 -0.00166
Cl16 -0.00001 0.00002 0.00056
Cl17 -0.00096 0.00114 0.00019
Cl18 0.00072 -0.00051 0.00010
Cl19 -0.00033 -0.00050 0.00094
Cl20 0.00037 0.00744 -0.01867
Cl21 -0.00138 -0.00197 0.00210
Cl22 -0.00104 0.00134 0.00137
Cl23 -0.00068 0.00040 0.00022
Cl24 0.00007 -0.00101 -0.00130
Cl25 -0.00073 0.00161 -0.00002
Cl26 -0.01118 -0.00013 -0.01271
Cl27 0.00079 -0.00110 -0.00106
Cl28 -0.00114 0.00103 -0.00074
Cl29 -0.00084 -0.00045 0.00049
Cl30 0.00046 -0.00094 -0.00085
Cl31 -0.00123 0.00125 0.00087
Cl32 0.00045 -0.00139 -0.00140
Cl33 -0.00923 -0.00386 -0.00520
Cl34 0.02203 -0.00457 -0.01181
Cl35 -0.00002 0.00160 -0.00061
Cl36 0.00063 -0.00095 -0.00260
Cl37 0.00125 -0.00034 -0.00154
Cl38 0.00033 -0.00024 0.00110
Cl39 0.00066 0.00274 -0.00278
Cl40 -0.00173 0.00081 -0.00040
Cl41 -0.00162 0.00131 0.00152
Cl42 -0.01321 0.02058 0.12425
Bi1 -0.00124 -0.00021 0.00160
Bi2 0.00066 0.00001 0.00366
Bi3 0.00249 0.00015 -0.00157
Bi4 0.00125 0.00150 0.00251

Bi1 moved by 0.01500 -0.00003 -0.00002
Al1 0.00338 0.00882 0.03433
Al2 -0.00150 0.00179 -0.00062
Al3 0.00117 -0.00063 0.00048
Al4 0.00585 0.00251 0.00103
Al5 0.00410 0.03394 -0.00835
Al6 0.00047 0.00043 0.00155
Al7 -0.00132 -0.00041 -0.00042
Al8 0.00034 0.00075 -0.00051
Al9 -0.00309 -0.00200 0.00439
Al10 0.00007 0.00426 -0.00116
Cl1 -0.00004 -0.00046 0.00036
Cl2 0.00900 -0.01370 0.00242
Cl3 -0.00183 -0.00444 -0.00246
Cl4 -0.00190 0.00014 0.00068
Cl5 -0.00151 -0.00028 0.00020
Cl6 0.00224 -0.00133 -0.00060
Cl7 0.00012 -0.00031 0.00055
Cl8 0.00054 -0.00021 -0.00135
Cl9 -0.00004 -0.00107 -0.00022
Cl10 -0.00009 0.00068 -0.00012
Cl11 -0.00038 -0.00028 0.00029
Cl12 -0.00103 -0.00123 -0.00113
Cl13 -0.00152 0.00083 -0.00025
Cl14 0.00001 -0.00048 -0.00099
Cl15 0.05088 -0.01647 -0.00857
Cl16 0.04429 0.00609 -0.00902
Cl17 0.00126 -0.00030 0.00021
Cl18 0.00043 -0.00070 -0.00097
Cl19 -0.00009 0.00004 -0.00042
Cl20 0.00011 -0.00467 0.00234
Cl21 0.00143 -0.00035 -0.00046
Cl22 -0.00127 0.00104 0.00065
Cl23 -0.00693 -0.00129 -0.00303
Cl24 0.01043 -0.00175 -0.00392
Cl25 0.00439 0.00327 0.00507
Cl26 0.00040 -0.00070 0.00000
Cl27 -0.00373 0.00373 -0.00017
Cl28 -0.00641 -0.00246 -0.00350
Cl29 -0.00131 0.00051 0.00032
Cl30 -0.00066 -0.00159 -0.00307
Cl31 -0.00109 0.00381 -0.00683
Cl32 0.00008 -0.00215 0.00000
Cl33 -0.00053 -0.00122 0.00014
Cl34 0.00040 0.00029 0.00102
Cl35 0.00938 0.00224 -0.00137
Cl36 -0.00650 -0.00444 -0.00211
Cl37 -0.00049 0.00095 0.00025
Cl38 0.00022 -0.00031 -0.00059
Cl39 0.00145 0.00004 -0.00093
Cl40 -0.00049 0.00062 0.00112
Cl41 -0.00044 0.00199 0.00025
Cl42 0.00122 -0.00102 0.00051
Bi1 -0.12484 -0.00949 -0.00582
Bi2 -0.00044 -0.00231 0.00109
Bi3 0.00067 -0.00061 0.00654
Bi4 0.01517 -0.00012 0.00315

Bi1 moved by -0.01500 0.00003 0.00002
Al1 -0.00281 -0.00868 -0.03187
Al2 0.00106 -0.00169 -0.00075
Al3 -0.00146 0.00010 -0.00042
Al4 -0.00603 -0.00175 -0.00041
Al5 -0.00640 -0.03485 0.00957
Al6 -0.00084 -0.00039 -0.00157
Al7 0.00156 0.00014 -0.00012
Al8 -0.00027 -0.00014 0.00163
Al9 0.00421 0.00174 -0.00460
Al10 0.00044 -0.00502 0.00268
Cl1 -0.00069 0.00154 -0.00062
Cl2 -0.00789 0.01062 -0.00199
Cl3 0.00283 0.00309 0.00186
Cl4 0.00060 0.00018 -0.00101
Cl5 0.00107 0.00047 0.00024
Cl6 0.00026 -0.00095 -0.00072
Cl7 -0.00042 0.00064 0.00012
Cl8 0.00016 -0.00046 0.00017
Cl9 0.00109 -0.00082 0.00009
Cl10 -0.00042 0.00043 0.00143
Cl11 -0.00090 0.00107 -0.00023
Cl12 0.00187 -0.00051 -0.00058
Cl13 0.00126 0.00107 0.00036
Cl14 0.00133 -0.00187 -0.00062
Cl15 -0.05362 0.01469 0.00911
Cl16 -0.04135 -0.00518 0.01087
Cl17 -0.00312 0.00163 0.00072
Cl18 0.00071 -0.00014 0.00122
Cl19 0.00017 0.00024 0.00004
Cl20 0.00101 0.00498 -0.00492
Cl21 -0.00048 -0.00143 -0.00025
Cl22 -0.00011 0.00113 0.00160
Cl23 0.00584 0.00243 0.00355
Cl24 -0.01050 0.00001 0.00177
Cl25 -0.00578 -0.00015 -0.00355
Cl26 -0.00014 -0.00049 0.00038
Cl27 0.00574 -0.00593 -0.00135
Cl28 0.00476 0.00465 0.00399
Cl29 -0.00067 0.00047 0.00020
Cl30 0.00148 -0.00038 0.00068
Cl31 -0.00130 -0.00137 0.00698
Cl32 0.00111 -0.00043 -0.00008
Cl33 0.00058 0.00005 -0.00060
Cl34 -0.00144 0.00096 -0.00021
Cl35 -0.01105 -0.00003 0.00175
Cl36 0.00977 0.00269 0.00050
Cl37 0.00002 0.00032 0.00212
Cl38 0.00048 -0.00042 0.00032
Cl39 -0.00058 -0.00030 0.00038
Cl40 -0.00095 0.00059 0.00050
Cl41 -0.00173 0.00050 0.00061
Cl42 0.00014 -0.00023 -0.00127
Bi1 0.12467 0.01119 0.00295
Bi2 -0.00077 0.00270 -0.00011
Bi3 0.00129 0.00037 -0.00604
Bi4 -0.01379 0.00291 -0.00454

Bi1 moved by 0.00360 0.01456 0.00002
Al1 0.01283 -0.00058 0.01412
Al2 0.00390 0.00493 -0.00126
Al3 -0.00028 -0.00229 0.00081
Al4 0.00207 0.00268 -0.00054
Al5 0.03060 0.00890 -0.00510
Al6 0.00001 -0.00150 -0.00288
Al7 -0.00071 0.00006 -0.00301
Al8 0.00053 0.00223 0.00051
Al9 0.00072 -0.01226 -0.03038
Al10 0.00214 0.00445 -0.00423
Cl1 -0.00373 -0.00414 0.00299
Cl2 -0.00689 0.05073 0.00212
Cl3 -0.00259 -0.00245 -0.00073
Cl4 -0.00015 -0.00031 -0.00034
Cl5 -0.00018 -0.00234 0.00031
Cl6 -0.00040 -0.00248 -0.00229
Cl7 -0.00049 -0.00117 0.00187
Cl8 -0.00113 0.00071 -0.00293
Cl9 0.00111 -0.00017 0.00007
Cl10 -0.00055 0.00199 0.00030
Cl11 -0.00108 -0.00111 0.00081
Cl12 0.00031 -0.00135 -0.00108
Cl13 0.00017 -0.00093 0.00075
Cl14 0.00051 0.00015 -0.00158
Cl15 0.00602 0.00533 -0.00219
Cl16 0.01634 0.00722 -0.00109
Cl17 -0.00343 -0.00078 0.00314
Cl18 0.00260 0.00122 0.00497
Cl19 -0.00004 0.00004 -0.00038
Cl20 -0.00231 -0.00196 0.00322
Cl21 0.00088 -0.00026 -0.00019
Cl22 -0.00098 0.00142 0.00115
Cl23 -0.00321 0.00057 -0.00082
Cl24 -0.00054 0.01596 0.02211
Cl25 0.00120 0.01546 0.00628
Cl26 -0.00020 -0.00158 0.00036
Cl27 0.00361 -0.00534 -0.00121
Cl28 -0.00730 -0.00002 -0.00325
Cl29 -0.00071 0.00170 0.00029
Cl30 0.00012 -0.00075 -0.00158
Cl31 -0.00202 0.00536 -0.00154
Cl32 0.00066 -0.00418 -0.00006
Cl33 -0.00086 -0.00208 0.00047
Cl34 -0.00037 0.00056 0.00274
Cl35 -0.00726 0.03435 -0.01495
Cl36 -0.00141 -0.00112 -0.00135
Cl37 -0.00024 0.00105 -0.00045
Cl38 0.00027 -0.00082 0.00077
Cl39 -0.00171 -0.00413 0.00347
Cl40 -0.00154 -0.00024 -0.00025
Cl41 -0.00060 0.00183 0.00051
Cl42 0.00069 -0.00092 0.00101
Bi1 -0.04016 -0.11896 0.00439
Bi2 -0.00096 0.00905 0.00239
Bi3 0.00117 -0.00278 0.00152
Bi4 0.00557 0.00106 0.00220

Bi1 moved by -0.00360 -0.01456 -0.00002
Al1 -0.01221 0.00057 -0.01208
Al2 -0.00433 -0.00483 -0.00013
Al3 -0.00002 0.00177 -0.00072
Al4 -0.00227 -0.00198 0.00114
Al5 -0.03334 -0.00946 0.00631
Al6 -0.00039 0.00153 0.00284
Al7 0.00095 -0.00032 0.00248
Al8 -0.00048 -0.00163 0.00061
Al9 0.00039 0.01196 0.02987
Al10 -0.00165 -0.00521 0.00579
Cl1 0.00303 0.00522 -0.00328
Cl2 0.00716 -0.05068 -0.00275
Cl3 0.00359 0.00117 0.00016
Cl4 -0.00115 0.00066 0.00002
Cl5 -0.00025 0.00251 0.00013
Cl6 0.00287 0.00021 0.00099
Cl7 0.00019 0.00149 -0.00119
Cl8 0.00182 -0.00138 0.00176
Cl9 -0.00006 -0.00171 -0.00020
Cl10 0.00005 -0.00088 0.00103
Cl11 -0.00019 0.00191 -0.00076
Cl12 0.00054 -0.00039 -0.00063
Cl13 -0.00043 0.00287 -0.00064
Cl14 0.00083 -0.00253 -0.00005
Cl15 -0.00461 -0.00716 0.00164
Cl16 -0.01633 -0.00691 0.00274
Cl17 0.00153 0.00211 -0.00219
Cl18 -0.00143 -0.00205 -0.00467
Cl19 0.00012 0.00025 0.00001
Cl20 0.00347 0.00221 -0.00580
Cl21 0.00006 -0.00152 -0.00052
Cl22 -0.00041 0.00075 0.00110
Cl23 0.00214 0.00059 0.00136
Cl24 0.00043 -0.01750 -0.02331
Cl25 -0.00265 -0.01233 -0.00477
Cl26 0.00045 0.00039 0.00004
Cl27 -0.00165 0.00308 -0.00031
Cl28 0.00575 0.00215 0.00374
Cl29 -0.00126 -0.00072 0.00023
Cl30 0.00071 -0.00122 -0.00079
Cl31 -0.00039 -0.00297 0.00179
Cl32 0.00053 0.00163 -0.00002
Cl33 0.00092 0.00091 -0.00094
Cl34 -0.00067 0.00068 -0.00196
Cl35 0.00537 -0.03467 0.01655
Cl36 0.00468 -0.00066 -0.00028
Cl37 -0.00022 0.00021 0.00282
Cl38 0.00043 0.00010 -0.00104
Cl39 0.00258 0.00386 -0.00400
Cl40 0.00008 0.00145 0.00188
Cl41 -0.00159 0.00065 0.00035
Cl42 0.00068 -0.00033 -0.00177
Bi1 0.04025 0.12045 -0.00658
Bi2 -0.00020 -0.00869 -0.00140
Bi3 0.00081 0.00256 -0.00106
Bi4 -0.00423 0.00183 -0.00355

Bi1 moved by 0.00005 0.00069 0.01498
Al1 0.03518 0.00058 0.00366
Al2 -0.00244 -0.00520 0.00113
Al3 0.00219 0.00075 0.00238
Al4 0.00248 0.00106 -0.00175
Al5 -0.01340 -0.00573 -0.00433
Al6 0.00453 -0.00103 0.00949
Al7 -0.00025 -0.00178 0.00559
Al8 -0.00143 0.00033 0.00505
Al9 0.00243 -0.03157 0.01728
Al10 0.00022 -0.00056 0.00335
Cl1 0.00101 0.00186 -0.00015
Cl2 0.00116 -0.00497 0.00971
Cl3 -0.00521 -0.00315 0.00029
Cl4 0.00055 0.00028 -0.00060
Cl5 -0.00050 0.00047 0.00057
Cl6 0.00225 -0.00005 0.00108
Cl7 0.00030 0.00122 -0.00256
Cl8 -0.00292 0.00152 -0.00815
Cl9 -0.00038 -0.00070 -0.00111
Cl10 -0.00285 0.00260 -0.00637
Cl11 0.00030 -0.00067 -0.00045
Cl12 -0.00015 -0.00129 -0.00203
Cl13 -0.00006 -0.00106 0.00363
Cl14 0.00022 -0.00144 -0.00050
Cl15 -0.01269 -0.00017 0.01022
Cl16 0.00319 0.00331 0.01355
Cl17 0.00269 0.00695 -0.00160
Cl18 -0.00368 0.00177 -0.00385
Cl19 -0.00031 0.00018 -0.00367
Cl20 0.00141 0.00157 -0.00249
Cl21 0.00081 -0.00008 -0.00146
Cl22 -0.00199 0.00022 -0.00151
Cl23 -0.00147 0.00044 0.00139
Cl24 -0.01248 0.02166 0.05188
Cl25 0.00414 0.01790 0.04035
Cl26 0.00046 -0.00054 -0.00169
Cl27 0.00364 -0.00469 0.00038
Cl28 0.00029 0.00196 0.00530
Cl29 -0.00365 0.00048 -0.00072
Cl30 0.00017 -0.00222 -0.00533
Cl31 -0.00407 0.00438 -0.00579
Cl32 0.00026 -0.00207 0.00295
Cl33 0.00067 -0.00047 -0.00093
Cl34 -0.00068 0.00045 -0.00131
Cl35 0.00231 -0.01120 0.01158
Cl36 0.00309 0.00015 0.00180
Cl37 -0.00050 0.00045 0.00178
Cl38 0.00008 0.00041 -0.00336
Cl39 0.00112 0.00217 -0.00113
Cl40 0.00058 0.00176 0.00201
Cl41 -0.00010 0.00305 -0.00069
Cl42 0.00027 -0.00092 -0.00258
Bi1 -0.00578 0.00169 -0.14156
Bi2 -0.00084 0.00435 -0.00769
Bi3 0.00233 -0.00402 0.01444
Bi4 -0.00250 -0.00041 -0.00549

Bi1 moved by -0.00005 -0.00069 -0.01498
Al1 -0.03428 -0.00052 -0.00166
Al2 0.00201 0.00535 -0.00247
Al3 -0.00251 -0.00129 -0.00227
Al4 -0.00268 -0.00035 0.00233
Al5 0.01113 0.00523 0.00541
Al6 -0.00496 0.00108 -0.00957
Al7 0.00049 0.00150 -0.00616
Al8 0.00148 0.00029 -0.00397
Al9 -0.00134 0.03192 -0.01774
Al10 0.00029 -0.00016 -0.00186
Cl1 -0.00174 -0.00082 -0.00010
Cl2 -0.00017 0.00188 -0.00935
Cl3 0.00617 0.00184 -0.00084
Cl4 -0.00183 0.00006 0.00030
Cl5 0.00007 -0.00029 -0.00013
Cl6 0.00023 -0.00223 -0.00242
Cl7 -0.00059 -0.00090 0.00325
Cl8 0.00360 -0.00219 0.00698
Cl9 0.00143 -0.00119 0.00098
Cl10 0.00237 -0.00152 0.00774
Cl11 -0.00158 0.00145 0.00052
Cl12 0.00100 -0.00044 0.00034
Cl13 -0.00020 0.00301 -0.00353
Cl14 0.00112 -0.00092 -0.00115
Cl15 0.01397 -0.00163 -0.01090
Cl16 -0.00362 -0.00295 -0.01201
Cl17 -0.00462 -0.00573 0.00255
Cl18 0.00490 -0.00267 0.00414
Cl19 0.00041 0.00009 0.00330
Cl20 -0.00029 -0.00131 -0.00004
Cl21 0.00012 -0.00168 0.00075
Cl22 0.00061 0.00197 0.00377
Cl23 0.00039 0.00072 -0.00085
Cl24 0.01264 -0.02145 -0.04998
Cl25 -0.00595 -0.01527 -0.04217
Cl26 -0.00021 -0.00064 0.00208
Cl27 -0.00165 0.00245 -0.00194
Cl28 -0.00194 0.00017 -0.00487
Cl29 0.00172 0.00051 0.00125
Cl30 0.00062 0.00027 0.00297
Cl31 0.00162 -0.00196 0.00604
Cl32 0.00093 -0.00050 -0.00303
Cl33 -0.00062 -0.00071 0.00047
Cl34 -0.00036 0.00079 0.00213
Cl35 -0.00408 0.01295 -0.01114
Cl36 0.00016 -0.00194 -0.00344
Cl37 0.00004 0.00082 0.00055
Cl38 0.00062 -0.00115 0.00312
Cl39 -0.00026 -0.00245 0.00059
Cl40 -0.00205 -0.00056 -0.00041
Cl41 -0.00208 -0.00056 0.00155
Cl42 0.00110 -0.00033 0.00184
Bi1 0.00516 -0.00110 0.14012
Bi2 -0.00035 -0.00397 0.00873
Bi3 -0.00035 0.00377 -0.01401
Bi4 0.00389 0.00326 0.00421

Bi2 moved by 0.01500 -0.00003 -0.00002
Al1 -0.00105 0.00200 0.00111
Al2 0.00444 0.00980 0.03478
Al3 -0.00100 0.00199 -0.00459
Al4 -0.00484 -0.00148 0.00674
Al5 0.00499 -0.00098 0.00143
Al6 0.00061 0.00058 -0.00140
Al7 0.00013 -0.00017 0.00545
Al8 0.00083 0.00090 0.00302
Al9 0.00781 0.00290 -0.00016
Al10 0.00110 -0.00041 0.00160
Cl1 -0.00071 0.00094 -0.00025
Cl2 -0.00047 -0.00211 0.00079
Cl3 0.00316 -0.00182 -0.00043
Cl4 -0.00076 -0.00031 -0.00176
Cl5 0.05210 -0.01965 -0.00357
Cl6 0.05266 -0.00169 -0.01054
Cl7 -0.00008 0.00001 -0.00104
Cl8 0.00051 -0.00052 -0.00066
Cl9 0.00068 -0.00188 0.00101
Cl10 -0.00203 0.00009 0.00035
Cl11 -0.00128 0.00020 -0.00022
Cl12 0.00061 -0.00077 -0.00185
Cl13 0.00700 -0.00991 0.00198
Cl14 0.00033 -0.00838 0.00555
Cl15 -0.00056 -0.00093 -0.00021
Cl16 0.00063 0.00012 0.00102
Cl17 -0.00387 -0.00369 -0.00161
Cl18 -0.00130 -0.00055 0.00121
Cl19 -0.00016 0.00022 -0.00086
Cl20 -0.00016 0.00047 -0.00174
Cl21 0.00117 0.00021 -0.00139
Cl22 0.00014 0.00081 0.00199
Cl23 0.00087 0.00091 -0.00073
Cl24 -0.00001 -0.00078 -0.00070
Cl25 -0.00134 0.00065 0.00115
Cl26 0.00009 0.00077 -0.00640
Cl27 0.01183 0.00120 -0.00083
Cl28 -0.00517 0.00014 -0.00051
Cl29 -0.00169 0.00006 0.00091
Cl30 0.00174 -0.00124 -0.00070
Cl31 -0.00096 0.00107 -0.00010
Cl32 0.00598 0.00015 0.00220
Cl33 -0.00052 -0.00066 -0.00036
Cl34 -0.00080 0.00066 -0.00023
Cl35 -0.00257 0.00293 -0.00022
Cl36 -0.00143 -0.00148 -0.00303
Cl37 -0.00029 -0.00208 0.00318
Cl38 0.00018 -0.00059 -0.00046
Cl39 -0.00701 -0.00292 -0.00357
Cl40 0.00928 -0.00112 -0.00321
Cl41 -0.00002 0.00199 -0.00041
Cl42 -0.00021 -0.00074 -0.00162
Bi1 -0.00017 0.00053 -0.00090
Bi2 -0.13354 -0.00589 -0.01219
Bi3 -0.00115 -0.00122 0.00074
Bi4 0.00630 0.04166 -0.00774

Bi2 moved by -0.01500 0.00003 0.00002
Al1 0.00170 -0.00196 0.00096
Al2 -0.00480 -0.00978 -0.03652
Al3 0.00068 -0.00251 0.00465
Al4 0.00464 0.00235 -0.00631
Al5 -0.00736 0.00041 -0.00030
Al6 -0.00103 -0.00054 0.00132
Al7 0.00012 -0.00011 -0.00604
Al8 -0.00081 -0.00029 -0.00194
Al9 -0.00670 -0.00304 -0.00022
Al10 -0.00061 -0.00033 -0.00005
Cl1 0.00000 0.00012 -0.00005
Cl2 0.00145 -0.00086 -0.00035
Cl3 -0.00220 0.00050 -0.00015
Cl4 -0.00049 0.00064 0.00147
Cl5 -0.04842 0.01987 0.00349
Cl6 -0.05412 -0.00080 0.00871
Cl7 -0.00023 0.00032 0.00172
Cl8 0.00017 -0.00014 -0.00052
Cl9 0.00038 -0.00001 -0.00113
Cl10 0.00154 0.00100 0.00102
Cl11 0.00001 0.00060 0.00028
Cl12 0.00026 -0.00099 0.00019
Cl13 -0.00736 0.01187 -0.00185
Cl14 0.00101 0.00596 -0.00715
Cl15 0.00189 -0.00083 -0.00035
Cl16 -0.00101 0.00022 0.00052
Cl17 0.00197 0.00504 0.00258
Cl18 0.00247 -0.00029 -0.00091
Cl19 0.00025 0.00006 0.00050
Cl20 0.00129 -0.00021 -0.00082
Cl21 -0.00024 -0.00199 0.00069
Cl22 -0.00152 0.00136 0.00027
Cl23 -0.00197 0.00022 0.00128
Cl24 -0.00014 -0.00078 -0.00108
Cl25 -0.00010 0.00238 0.00033
Cl26 0.00015 -0.00196 0.00686
Cl27 -0.00977 -0.00362 -0.00070
Cl28 0.00358 0.00197 0.00097
Cl29 -0.00027 0.00092 -0.00038
Cl30 -0.00092 -0.00072 -0.00166
Cl31 -0.00144 0.00134 0.00036
Cl32 -0.00480 -0.00280 -0.00236
Cl33 0.00060 -0.00051 -0.00011
Cl34 -0.00024 0.00058 0.00103
Cl35 0.00093 -0.00086 0.00061
Cl36 0.00471 -0.00029 0.00139
Cl37 -0.00017 0.00332 -0.00082
Cl38 0.00052 -0.00015 0.00021
Cl39 0.00786 0.00265 0.00306
Cl40 -0.01082 0.00245 0.00516
Cl41 -0.00217 0.00050 0.00127
Cl42 0.00158 -0.00051 0.00088
Bi1 -0.00050 0.00143 -0.00045
Bi2 0.13230 0.00628 0.01437
Bi3 0.00313 0.00097 -0.00031
Bi4 -0.00499 -0.03848 0.00634

Bi2 moved by 0.00360 0.01456 0.00002
Al1 0.00485 0.00503 0.00101
Al2 0.01114 -0.00059 0.00972
Al3 0.00102 0.00368 -0.00314
Al4 0.00010 -0.01563 -0.02876
Al5 -0.00019 0.00144 0.00413
Al6 0.00017 0.00165 0.00007
Al7 0.00083 -0.00181 0.00089
Al8 0.00047 -0.00125 -0.00188
Al9 0.00278 0.00271 -0.00140
Al10 0.00024 -0.00199 0.00206
Cl1 -0.00036 0.00184 -0.00145
Cl2 0.00066 -0.00321 0.00083
Cl3 -0.00180 -0.00160 0.00227
Cl4 0.00117 0.00228 0.00441
Cl5 0.01195 0.00364 -0.00098
Cl6 0.01630 0.00341 -0.00162
Cl7 -0.00133 0.00110 -0.00139
Cl8 -0.00026 -0.00132 0.00041
Cl9 0.00022 -0.00212 0.00072
Cl10 -0.00040 0.00003 0.00051
Cl11 -0.00005 0.00125 0.00015
Cl12 -0.00006 0.00069 -0.00168
Cl13 -0.00799 0.05009 0.00097
Cl14 0.00035 -0.00595 0.00205
Cl15 0.00092 -0.00352 -0.00013
Cl16 -0.00183 -0.00205 -0.00153
Cl17 -0.00402 -0.00075 0.00031
Cl18 0.00116 -0.00106 0.00004
Cl19 -0.00004 -0.00019 0.00049
Cl20 0.00045 0.00032 -0.00256
Cl21 0.00066 -0.00048 -0.00059
Cl22 -0.00047 0.00076 0.00236
Cl23 -0.00302 -0.00335 0.00430
Cl24 -0.00080 -0.00180 -0.00213
Cl25 -0.00049 -0.00180 0.00083
Cl26 -0.00094 0.00220 -0.00140
Cl27 -0.01199 0.03905 -0.00938
Cl28 -0.00981 0.00180 -0.00322
Cl29 -0.00148 -0.00084 0.00082
Cl30 0.00055 -0.00116 0.00062
Cl31 -0.00166 -0.00007 0.00055
Cl32 0.00232 0.01508 0.00902
Cl33 0.00018 0.00060 -0.00026
Cl34 -0.00076 0.00089 -0.00005
Cl35 0.00106 -0.00112 -0.00034
Cl36 -0.00113 -0.00139 -0.00305
Cl37 -0.00076 -0.00136 0.00468
Cl38 0.00025 -0.00037 -0.00044
Cl39 -0.00188 -0.00022 -0.00090
Cl40 -0.00188 0.01049 0.01502
Cl41 -0.00080 0.00210 0.00000
Cl42 0.00040 -0.00033 -0.00051
Bi1 -0.00274 0.01038 0.00287
Bi2 -0.03907 -0.12163 0.00296
Bi3 -0.00008 -0.00033 -0.00196
Bi4 0.03791 0.01677 -0.00436

Bi2 moved by -0.00360 -0.01456 -0.00002
Al1 -0.00422 -0.00499 0.00110
Al2 -0.01148 0.00077 -0.01099
Al3 -0.00131 -0.00419 0.00320
Al4 -0.00028 0.01648 0.02945
Al5 -0.00217 -0.00205 -0.00298
Al6 -0.00058 -0.00160 -0.00012
Al7 -0.00059 0.00152 -0.00141
Al8 -0.00043 0.00187 0.00298
Al9 -0.00166 -0.00277 0.00102
Al10 0.00026 0.00125 -0.00053
Cl1 -0.00034 -0.00076 0.00118
Cl2 0.00031 0.00017 -0.00038
Cl3 0.00281 0.00028 -0.00287
Cl4 -0.00247 -0.00196 -0.00475
Cl5 -0.01236 -0.00343 0.00142
Cl6 -0.01399 -0.00559 0.00020
Cl7 0.00102 -0.00077 0.00204
Cl8 0.00094 0.00066 -0.00160
Cl9 0.00083 0.00022 -0.00084
Cl10 -0.00009 0.00106 0.00084
Cl11 -0.00123 -0.00046 -0.00009
Cl12 0.00091 -0.00243 -0.00001
Cl13 0.00851 -0.05103 0.00030
Cl14 0.00099 0.00360 -0.00367
Cl15 0.00042 0.00177 -0.00044
Cl16 0.00148 0.00239 0.00305
Cl17 0.00212 0.00202 0.00063
Cl18 0.00002 0.00020 0.00024
Cl19 0.00013 0.00047 -0.00086
Cl20 0.00068 -0.00005 -0.00001
Cl21 0.00028 -0.00129 -0.00012
Cl22 -0.00092 0.00141 -0.00010
Cl23 0.00192 0.00450 -0.00376
Cl24 0.00067 0.00023 0.00035
Cl25 -0.00095 0.00479 0.00065
Cl26 0.00119 -0.00336 0.00177
Cl27 0.01386 -0.03816 0.00721
Cl28 0.00809 0.00034 0.00367
Cl29 -0.00048 0.00182 -0.00030
Cl30 0.00026 -0.00080 -0.00297
Cl31 -0.00074 0.00249 -0.00032
Cl32 -0.00114 -0.01773 -0.00923
Cl33 -0.00011 -0.00177 -0.00020
Cl34 -0.00028 0.00035 0.00085
Cl35 -0.00268 0.00321 0.00072
Cl36 0.00438 -0.00037 0.00142
Cl37 0.00029 0.00263 -0.00229
Cl38 0.00045 -0.00036 0.00018
Cl39 0.00271 -0.00009 0.00036
Cl40 0.00039 -0.00922 -0.01364
Cl41 -0.00138 0.00039 0.00086
Cl42 0.00096 -0.00092 -0.00025
Bi1 0.00199 -0.00833 -0.00423
Bi2 0.03703 0.12142 -0.00210
Bi3 0.00204 0.00006 0.00240
Bi4 -0.03611 -0.01389 0.00297

Bi2 moved by 0.00005 0.00069 0.01498
Al1 -0.00214 -0.00589 0.00270
Al2 0.03517 0.00090 0.00412
Al3 0.00030 0.00069 0.00086
Al4 0.00265 -0.03210 0.01940
Al5 -0.00239 -0.00149 -0.00217
Al6 -0.00141 0.00039 0.00446
Al7 0.00158 -0.00305 0.00991
Al8 0.00494 -0.00028 0.00996
Al9 0.00384 0.00128 -0.00212
Al10 0.00200 0.00030 0.00326
Cl1 -0.00046 0.00006 0.00031
Cl2 0.00030 -0.00323 0.00339
Cl3 0.00435 0.00638 -0.00247
Cl4 -0.00502 0.00226 -0.00417
Cl5 -0.01073 0.00021 0.00801
Cl6 0.00280 0.00032 0.00993
Cl7 -0.00340 0.00148 -0.00638
Cl8 0.00093 0.00167 -0.00393
Cl9 0.00144 -0.00222 -0.00025
Cl10 -0.00096 0.00002 -0.00069
Cl11 -0.00152 0.00042 -0.00097
Cl12 -0.00241 0.00108 -0.00780
Cl13 0.00263 -0.00837 0.01215
Cl14 0.00055 -0.00104 -0.00022
Cl15 0.00043 -0.00080 0.00034
Cl16 0.00094 0.00186 0.00295
Cl17 -0.00705 -0.00244 0.00115
Cl18 0.00171 -0.00045 -0.00032
Cl19 -0.00025 0.00087 -0.00339
Cl20 0.00067 0.00008 -0.00193
Cl21 0.00075 -0.00009 -0.00155
Cl22 -0.00087 0.00042 -0.00032
Cl23 0.00000 0.00286 -0.00043
Cl24 0.00123 0.00046 0.00052
Cl25 -0.00106 0.00026 0.00347
Cl26 -0.00263 0.00236 -0.00399
Cl27 0.00404 -0.00448 0.00684
Cl28 0.00063 0.00170 0.00282
Cl29 -0.00066 0.00036 -0.00022
Cl30 0.00003 -0.00154 -0.00290
Cl31 -0.00085 0.00100 -0.00220
Cl32 0.00580 0.02021 0.04822
Cl33 -0.00229 -0.00088 -0.00115
Cl34 -0.00047 0.00038 -0.00232
Cl35 0.00015 -0.00058 0.00154
Cl36 0.00092 -0.00062 0.00225
Cl37 -0.00019 0.00176 0.00224
Cl38 -0.00010 -0.00036 -0.00351
Cl39 -0.00108 -0.00028 0.00049
Cl40 -0.01276 0.01531 0.05021
Cl41 -0.00014 0.00378 -0.00164
Cl42 -0.00055 -0.00090 -0.00351
Bi1 0.00012 0.00325 -0.00883
Bi2 -0.01474 0.00117 -0.14080
Bi3 0.00006 -0.00381 0.00754
Bi4 -0.00480 -0.00071 -0.00886

Bi2 moved by -0.00005 -0.00069 -0.01498
Al1 0.00276 0.00587 -0.00064
Al2 -0.03592 -0.00080 -0.00542
Al3 -0.00061 -0.00124 -0.00072
Al4 -0.00279 0.03242 -0.01864
Al5 0.00001 0.00088 0.00323
Al6 0.00101 -0.00037 -0.00449
Al7 -0.00135 0.00279 -0.01045
Al8 -0.00487 0.00088 -0.00884
Al9 -0.00272 -0.00137 0.00178
Al10 -0.00149 -0.00103 -0.00175
Cl1 -0.00025 0.00100 -0.00056
Cl2 0.00068 0.00020 -0.00295
Cl3 -0.00331 -0.00760 0.00189
Cl4 0.00370 -0.00189 0.00385
Cl5 0.01013 0.00002 -0.00744
Cl6 -0.00013 -0.00262 -0.01128
Cl7 0.00310 -0.00115 0.00704
Cl8 -0.00025 -0.00233 0.00274
Cl9 -0.00038 0.00035 0.00011
Cl10 0.00047 0.00107 0.00203
Cl11 0.00024 0.00037 0.00103
Cl12 0.00325 -0.00282 0.00609
Cl13 -0.00286 0.01025 -0.01203
Cl14 0.00080 -0.00128 -0.00146
Cl15 0.00091 -0.00095 -0.00089
Cl16 -0.00131 -0.00151 -0.00139
Cl17 0.00521 0.00375 -0.00023
Cl18 -0.00055 -0.00040 0.00058
Cl19 0.00034 -0.00058 0.00300
Cl20 0.00046 0.00018 -0.00061
Cl21 0.00018 -0.00169 0.00084
Cl22 -0.00052 0.00176 0.00257
Cl23 -0.00110 -0.00171 0.00097
Cl24 -0.00136 -0.00201 -0.00227
Cl25 -0.00037 0.00278 -0.00199
Cl26 0.00292 -0.00356 0.00438
Cl27 -0.00196 0.00217 -0.00834
Cl28 -0.00224 0.00044 -0.00232
Cl29 -0.00130 0.00063 0.00073
Cl30 0.00078 -0.00043 0.00051
Cl31 -0.00155 0.00140 0.00245
Cl32 -0.00415 -0.02206 -0.04456
Cl33 0.00234 -0.00030 0.00068
Cl34 -0.00055 0.00086 0.00311
Cl35 -0.00177 0.00265 -0.00113
Cl36 0.00236 -0.00114 -0.00384
Cl37 -0.00028 -0.00050 0.00009
Cl38 0.00079 -0.00036 0.00325
Cl39 0.00193 -0.00001 -0.00103
Cl40 0.01099 -0.01538 -0.05234
Cl41 -0.00204 -0.00131 0.00252
Cl42 0.00192 -0.00035 0.00276
Bi1 -0.00083 -0.00126 0.00741
Bi2 0.01362 0.00030 0.14147
Bi3 0.00192 0.00358 -0.00707
Bi4 0.00602 0.00340 0.00755

Bi3 moved by 0.01500 -0.00003 -0.00002
Al1 -0.00374 0.00129 -0.00068
Al2 -0.00044 0.00544 -0.00338
Al3 0.00712 0.01163 0.03475
Al4 -0.00037 0.00296 0.00049
Al5 0.00013 -0.00064 0.00193
Al6 0.00692 0.00243 -0.00056
Al7 0.00674 0.03518 -0.00796
Al8 0.00022 -0.00108 0.00119
Al9 0.00084 0.00037 -0.00205
Al10 0.00788 0.00016 0.00379
Cl1 -0.00104 0.00077 -0.00085
Cl2 0.00037 -0.00143 0.00004
Cl3 0.00121 -0.00136 -0.00023
Cl4 -0.00079 0.00019 -0.00017
Cl5 0.00059 0.00107 -0.00025
Cl6 0.00198 -0.00157 0.00069
Cl7 -0.00019 -0.00135 0.00101
Cl8 0.00581 -0.00432 0.00112
Cl9 -0.00277 -0.00529 -0.00184
Cl10 -0.00204 0.00060 0.00210
Cl11 -0.00250 -0.00014 -0.00015
Cl12 0.00076 -0.00095 -0.00131
Cl13 -0.00002 0.00055 0.00042
Cl14 0.00087 -0.00111 -0.00165
Cl15 0.00040 -0.00084 -0.00048
Cl16 0.00030 0.00004 0.00072
Cl17 -0.00061 -0.00015 0.00091
Cl18 -0.00105 -0.00075 -0.00002
Cl19 -0.00039 -0.00045 0.00042
Cl20 -0.00006 0.00047 -0.00233
Cl21 0.04944 -0.01288 -0.00021
Cl22 0.05614 -0.00113 -0.01110
Cl23 0.00055 -0.00120 0.00035
Cl24 0.00117 -0.00126 -0.00153
Cl25 -0.00070 0.00137 0.00043
Cl26 -0.00021 -0.00574 0.00463
Cl27 0.00189 -0.00054 -0.00097
Cl28 -0.00145 0.00111 -0.00030
Cl29 -0.00838 -0.00213 -0.00247
Cl30 0.01130 0.00085 0.00078
Cl31 0.00424 0.00156 -0.00535
Cl32 0.00069 -0.00143 0.00002
Cl33 -0.00173 0.00089 -0.00081
Cl34 -0.00390 -0.00292 -0.00247
Cl35 -0.00101 0.00130 -0.00007
Cl36 0.00057 -0.00092 -0.00298
Cl37 -0.00046 0.00233 -0.00598
Cl38 -0.00031 -0.00101 0.00006
Cl39 -0.00013 -0.00091 0.00032
Cl40 0.00034 0.00018 0.00176
Cl41 0.00821 -0.00082 0.00108
Cl42 -0.00669 -0.00446 -0.00164
Bi1 -0.00065 0.00127 0.00065
Bi2 -0.00274 -0.00036 -0.00039
Bi3 -0.13300 -0.01566 -0.00521
Bi4 0.00068 0.00078 0.00573

Bi3 moved by -0.01500 0.00003 0.00002
Al1 0.00434 -0.00138 0.00294
Al2 0.00004 -0.00538 0.00203
Al3 -0.00747 -0.01203 -0.03429
Al4 0.00015 -0.00222 0.00011
Al5 -0.00249 0.00005 -0.00085
Al6 -0.00731 -0.00236 0.00053
Al7 -0.00644 -0.03582 0.00750
Al8 -0.00019 0.00169 -0.00011
Al9 0.00031 -0.00048 0.00172
Al10 -0.00738 -0.00093 -0.00229
Cl1 0.00033 0.00030 0.00060
Cl2 0.00060 -0.00159 0.00040
Cl3 -0.00018 0.00007 -0.00036
Cl4 -0.00050 0.00015 -0.00013
Cl5 -0.00103 -0.00089 0.00068
Cl6 0.00050 -0.00070 -0.00203
Cl7 -0.00012 0.00168 -0.00033
Cl8 -0.00508 0.00344 -0.00230
Cl9 0.00383 0.00337 0.00167
Cl10 0.00155 0.00047 -0.00077
Cl11 0.00122 0.00094 0.00022
Cl12 0.00010 -0.00079 -0.00039
Cl13 -0.00023 0.00137 -0.00031
Cl14 0.00049 -0.00125 0.00002
Cl15 0.00092 -0.00092 -0.00008
Cl16 -0.00068 0.00032 0.00078
Cl17 -0.00130 0.00147 0.00002
Cl18 0.00223 -0.00011 0.00028
Cl19 0.00048 0.00070 -0.00079
Cl20 0.00119 -0.00019 -0.00019
Cl21 -0.05237 0.01075 -0.00018
Cl22 -0.05325 0.00349 0.01360
Cl23 -0.00159 0.00235 0.00017
Cl24 -0.00135 -0.00031 -0.00026
Cl25 -0.00074 0.00165 0.00103
Cl26 0.00044 0.00462 -0.00427
Cl27 0.00013 -0.00173 -0.00056
Cl28 -0.00020 0.00102 0.00077
Cl29 0.00643 0.00310 0.00298
Cl30 -0.01047 -0.00290 -0.00337
Cl31 -0.00671 0.00093 0.00575
Cl32 0.00050 -0.00114 -0.00011
Cl33 0.00179 -0.00203 0.00035
Cl34 0.00286 0.00421 0.00329
Cl35 -0.00065 0.00079 0.00047
Cl36 0.00272 -0.00084 0.00136
Cl37 0.00000 -0.00106 0.00825
Cl38 0.00101 0.00028 -0.00032
Cl39 0.00098 0.00063 -0.00085
Cl40 -0.00180 0.00104 -0.00015
Cl41 -0.01047 0.00356 -0.00027
Cl42 0.00805 0.00322 0.00089
Bi1 -0.00002 0.00074 -0.00199
Bi2 0.00154 0.00076 0.00141
Bi3 0.13465 0.01582 0.00473
Bi4 0.00067 0.00207 -0.00703

Bi3 moved by 0.00360 0.01456 0.00002
Al1 0.00220 -0.01178 -0.03129
Al2 0.00171 0.00596 -0.00580
Al3 0.01230 0.00001 0.01110
Al4 0.00438 0.00573 0.00068
Al5 -0.00113 -0.00196 0.00230
Al6 0.00184 0.00214 -0.00110
Al7 0.03534 0.01300 -0.00429
Al8 -0.00081 0.00387 0.00197
Al9 0.00112 0.00249 0.00037
Al10 0.00465 0.00119 0.00281
Cl1 -0.00073 0.00055 -0.00172
Cl2 0.00040 -0.00160 0.00068
Cl3 -0.00218 -0.00498 0.00413
Cl4 -0.00077 -0.00062 -0.00080
Cl5 0.00030 0.00087 0.00014
Cl6 0.00146 -0.00154 0.00095
Cl7 -0.00368 -0.00549 0.00366
Cl8 0.00059 0.05457 0.00098
Cl9 -0.00298 -0.00208 -0.00018
Cl10 0.00068 -0.00010 0.00030
Cl11 -0.00069 -0.00215 0.00015
Cl12 -0.00059 -0.00186 -0.00287
Cl13 -0.00041 -0.00002 0.00138
Cl14 -0.00042 -0.00053 -0.00253
Cl15 0.00106 0.00008 -0.00045
Cl16 -0.00027 0.00161 0.00027
Cl17 -0.00143 -0.00096 0.00129
Cl18 0.00048 -0.00100 -0.00033
Cl19 0.00007 -0.00087 -0.00016
Cl20 0.00026 0.00119 -0.00278
Cl21 0.00901 0.00483 -0.00141
Cl22 0.01015 0.00552 -0.00151
Cl23 -0.00389 -0.00080 0.00284
Cl24 0.00264 0.00154 0.00423
Cl25 -0.00056 0.00111 0.00154
Cl26 -0.00284 -0.00359 0.00535
Cl27 0.00124 -0.00026 -0.00092
Cl28 -0.00113 0.00134 0.00018
Cl29 -0.00355 0.00073 -0.00041
Cl30 0.00249 0.01125 0.01805
Cl31 0.00043 0.01581 0.00571
Cl32 0.00014 -0.00254 0.00068
Cl33 0.00149 -0.00231 -0.00030
Cl34 -0.00722 -0.00118 -0.00332
Cl35 -0.00050 0.00220 -0.00040
Cl36 0.00121 -0.00066 -0.00156
Cl37 -0.00138 0.00360 -0.00079
Cl38 0.00020 -0.00304 0.00010
Cl39 -0.00056 -0.00196 0.00045
Cl40 -0.00035 0.00038 0.00346
Cl41 -0.00932 0.04426 -0.00940
Cl42 -0.00248 -0.00150 -0.00094
Bi1 -0.00089 -0.00149 -0.00401
Bi2 -0.00217 0.00015 -0.00329
Bi3 -0.04629 -0.12821 0.00556
Bi4 0.00140 -0.00095 0.00125

Bi3 moved by -0.00360 -0.01456 -0.00002
Al1 -0.00158 0.01163 0.03316
Al2 -0.00214 -0.00588 0.00448
Al3 -0.01266 -0.00064 -0.01107
Al4 -0.00458 -0.00500 -0.00011
Al5 -0.00124 0.00138 -0.00118
Al6 -0.00224 -0.00215 0.00107
Al7 -0.03551 -0.01330 0.00379
Al8 0.00087 -0.00329 -0.00088
Al9 0.00001 -0.00261 -0.00072
Al10 -0.00418 -0.00189 -0.00128
Cl1 0.00003 0.00050 0.00147
Cl2 0.00057 -0.00141 -0.00025
Cl3 0.00319 0.00367 -0.00470
Cl4 -0.00053 0.00097 0.00049
Cl5 -0.00074 -0.00070 0.00030
Cl6 0.00103 -0.00074 -0.00228
Cl7 0.00338 0.00581 -0.00301
Cl8 0.00002 -0.05178 -0.00330
Cl9 0.00402 0.00024 0.00004
Cl10 -0.00116 0.00119 0.00104
Cl11 -0.00057 0.00294 -0.00009
Cl12 0.00142 0.00013 0.00119
Cl13 0.00015 0.00195 -0.00126
Cl14 0.00178 -0.00183 0.00091
Cl15 0.00027 -0.00183 -0.00011
Cl16 -0.00011 -0.00126 0.00125
Cl17 -0.00046 0.00229 -0.00037
Cl18 0.00070 0.00015 0.00060
Cl19 0.00002 0.00116 -0.00021
Cl20 0.00087 -0.00094 0.00022
Cl21 -0.00816 -0.00666 0.00074
Cl22 -0.01145 -0.00336 0.00384
Cl23 0.00280 0.00196 -0.00228
Cl24 -0.00276 -0.00307 -0.00595
Cl25 -0.00088 0.00192 -0.00006
Cl26 0.00312 0.00240 -0.00500
Cl27 0.00076 -0.00202 -0.00062
Cl28 -0.00052 0.00079 0.00029
Cl29 0.00162 0.00028 0.00093
Cl30 -0.00161 -0.01326 -0.02006
Cl31 -0.00286 -0.01329 -0.00532
Cl32 0.00105 -0.00003 -0.00075
Cl33 -0.00146 0.00113 -0.00016
Cl34 0.00627 0.00242 0.00414
Cl35 -0.00115 -0.00011 0.00079
Cl36 0.00208 -0.00110 -0.00006
Cl37 0.00091 -0.00236 0.00316
Cl38 0.00050 0.00233 -0.00036
Cl39 0.00142 0.00168 -0.00098
Cl40 -0.00110 0.00084 -0.00187
Cl41 0.00677 -0.04509 0.01117
Cl42 0.00385 0.00022 0.00018
Bi1 0.00020 0.00347 0.00264
Bi2 0.00099 0.00027 0.00430
Bi3 0.04900 0.12806 -0.00534
Bi4 -0.00003 0.00381 -0.00261

Bi3 moved by 0.00005 0.00069 0.01498
Al1 -0.00093 -0.03321 0.01699
Al2 0.00035 0.00064 0.00038
Al3 0.03539 0.00080 -0.00052
Al4 -0.00204 -0.00399 0.00149
Al5 -0.00022 0.00055 0.00160
Al6 0.00218 0.00077 -0.00206
Al7 -0.00745 -0.00190 -0.00482
Al8 0.00034 0.00220 -0.00401
Al9 -0.00119 0.00017 0.00352
Al10 -0.00110 -0.00144 -0.00163
Cl1 -0.00024 0.00036 0.00002
Cl2 0.00027 -0.00042 -0.00298
Cl3 0.00124 0.00118 -0.00089
Cl4 -0.00006 0.00059 0.00046
Cl5 0.00041 0.00170 -0.00052
Cl6 0.00094 -0.00167 -0.00233
Cl7 0.00041 0.00100 0.00084
Cl8 0.00002 -0.00651 0.01000
Cl9 -0.00472 -0.00366 0.00083
Cl10 0.00099 0.00070 0.00035
Cl11 -0.00078 0.00020 0.00061
Cl12 0.00137 0.00003 0.00117
Cl13 -0.00013 0.00234 -0.00281
Cl14 -0.00326 -0.00016 -0.00808
Cl15 -0.00049 -0.00111 -0.00051
Cl16 -0.00221 0.00213 -0.00708
Cl17 0.00004 -0.00092 0.00026
Cl18 0.00004 -0.00074 -0.00071
Cl19 -0.00028 -0.00036 0.00233
Cl20 0.00045 -0.00012 -0.00007
Cl21 -0.00332 -0.00219 0.00551
Cl22 -0.00074 0.00348 0.01278
Cl23 0.00331 0.00634 -0.00146
Cl24 -0.00495 0.00072 -0.00644
Cl25 -0.00070 0.00160 -0.00426
Cl26 0.00047 0.00070 0.00022
Cl27 0.00147 0.00035 -0.00255
Cl28 -0.00192 0.00075 -0.00262
Cl29 -0.00180 0.00060 0.00123
Cl30 -0.00865 0.01711 0.05444
Cl31 -0.00481 0.02031 0.04887
Cl32 0.00060 -0.00159 -0.00234
Cl33 0.00056 -0.00101 0.00037
Cl34 0.00004 0.00154 0.00304
Cl35 -0.00286 0.00143 -0.00065
Cl36 0.00216 -0.00139 -0.00508
Cl37 -0.00339 0.00348 -0.00408
Cl38 -0.00004 -0.00133 0.00204
Cl39 0.00100 -0.00020 -0.00079
Cl40 -0.00125 -0.00001 -0.00110
Cl41 0.00176 -0.00582 0.00757
Cl42 0.00118 -0.00007 0.00136
Bi1 0.00590 0.00063 0.01334
Bi2 -0.00013 -0.00220 0.00773
Bi3 -0.00583 0.00039 -0.14301
Bi4 0.00263 -0.00278 0.01405

Bi3 moved by -0.00005 -0.00069 -0.01498
Al1 0.00158 0.03367 -0.01504
Al2 -0.00076 -0.00051 -0.00179
Al3 -0.03540 -0.00131 0.00056
Al4 0.00184 0.00476 -0.00087
Al5 -0.00214 -0.00115 -0.00045
Al6 -0.00258 -0.00074 0.00200
Al7 0.00784 0.00178 0.00422
Al8 -0.00029 -0.00160 0.00513
Al9 0.00231 -0.00025 -0.00392
Al10 0.00163 0.00071 0.00320
Cl1 -0.00047 0.00072 -0.00030
Cl2 0.00071 -0.00260 0.00343
Cl3 -0.00023 -0.00249 0.00031
Cl4 -0.00124 -0.00026 -0.00078
Cl5 -0.00085 -0.00151 0.00096
Cl6 0.00155 -0.00060 0.00101
Cl7 -0.00073 -0.00071 -0.00014
Cl8 0.00069 0.00575 -0.01118
Cl9 0.00573 0.00177 -0.00094
Cl10 -0.00146 0.00038 0.00102
Cl11 -0.00050 0.00059 -0.00055
Cl12 -0.00052 -0.00177 -0.00289
Cl13 -0.00013 -0.00042 0.00293
Cl14 0.00460 -0.00220 0.00646
Cl15 0.00183 -0.00064 -0.00005
Cl16 0.00185 -0.00179 0.00864
Cl17 -0.00194 0.00221 0.00068
Cl18 0.00115 -0.00012 0.00099
Cl19 0.00036 0.00065 -0.00270
Cl20 0.00068 0.00039 -0.00251
Cl21 0.00439 0.00037 -0.00627
Cl22 -0.00098 -0.00128 -0.01053
Cl23 -0.00442 -0.00526 0.00199
Cl24 0.00485 -0.00232 0.00470
Cl25 -0.00072 0.00140 0.00574
Cl26 -0.00023 -0.00189 0.00022
Cl27 0.00054 -0.00260 0.00100
Cl28 0.00027 0.00138 0.00309
Cl29 -0.00017 0.00040 -0.00071
Cl30 0.01002 -0.01766 -0.05310
Cl31 0.00272 -0.01834 -0.05262
Cl32 0.00059 -0.00096 0.00226
Cl33 -0.00050 -0.00016 -0.00084
Cl34 -0.00109 -0.00032 -0.00228
Cl35 0.00124 0.00066 0.00105
Cl36 0.00109 -0.00036 0.00348
Cl37 0.00288 -0.00221 0.00643
Cl38 0.00074 0.00059 -0.00230
Cl39 -0.00015 -0.00009 0.00028
Cl40 -0.00020 0.00122 0.00274
Cl41 -0.00401 0.00828 -0.00675
Cl42 0.00016 -0.00121 -0.00213
Bi1 -0.00664 0.00138 -0.01475
Bi2 -0.00107 0.00257 -0.00676
Bi3 0.00682 -0.00191 0.14402
Bi4 -0.00124 0.00561 -0.01540

Bi4 moved by 0.01500 -0.00003 -0.00002
Al1 0.00093 0.00037 -0.00160
Al2 0.00401 -0.00039 -0.00033
Al3 -0.00420 0.00156 -0.00130
Al4 -0.00069 0.00227 -0.00377
Al5 0.00233 0.00674 0.03670
Al6 -0.00044 0.00156 0.00023
Al7 0.00082 -0.00036 0.00053
Al8 -0.00131 -0.00032 0.00026
Al9 0.00059 -0.00083 0.00006
Al10 0.00029 -0.00017 0.00505
Cl1 -0.00044 0.00161 -0.00578
Cl2 0.00040 -0.00217 0.00063
Cl3 -0.00005 -0.00078 0.00038
Cl4 0.00043 0.00011 0.00056
Cl5 0.00780 -0.00101 0.00050
Cl6 -0.00340 -0.00105 -0.00118
Cl7 -0.00063 0.00046 -0.00021
Cl8 0.00024 -0.00039 -0.00069
Cl9 0.00107 -0.00138 0.00003
Cl10 -0.00037 0.00054 0.00060
Cl11 -0.00019 0.00117 -0.00067
Cl12 0.00102 -0.00109 -0.00012
Cl13 0.00209 -0.00610 0.00527
Cl14 0.00526 0.00223 -0.00214
Cl15 -0.00392 -0.00600 -0.00201
Cl16 -0.00354 0.00083 0.00281
Cl17 -0.00198 0.00061 0.00047
Cl18 0.00097 -0.00029 -0.00016
Cl19 0.00019 -0.00017 0.00007
Cl20 0.00098 0.00001 -0.00190
Cl21 0.00015 -0.00095 -0.00043
Cl22 -0.00017 0.00071 0.00148
Cl23 -0.00037 -0.00010 0.00121
Cl24 -0.00151 -0.00091 -0.00056
Cl25 -0.00143 0.00160 0.00109
Cl26 -0.00023 -0.00028 -0.00004
Cl27 0.03449 -0.01561 0.00402
Cl28 0.05866 -0.01056 -0.00928
Cl29 -0.00041 -0.00064 0.00027
Cl30 0.00195 -0.00154 -0.00244
Cl31 -0.00108 0.00081 -0.00036
Cl32 0.00076 -0.00291 0.00183
Cl33 0.00086 -0.00001 -0.00072
Cl34 -0.00124 0.00054 -0.00047
Cl35 -0.00982 -0.00111 -0.00272
Cl36 0.01216 -0.00156 0.00076
Cl37 0.00646 -0.00169 -0.00623
Cl38 0.00050 -0.00031 -0.00032
Cl39 -0.00022 0.00063 -0.00075
Cl40 -0.00328 -0.00033 -0.00152
Cl41 -0.00152 0.00120 0.00031
Cl42 0.00043 -0.00062 -0.00093
Bi1 0.01411 0.00249 -0.00398
Bi2 0.00507 0.03672 -0.00657
Bi3 0.00101 0.00061 0.00213
Bi4 -0.12359 -0.00375 -0.00807

Bi4 moved by -0.01500 0.00003 0.00002
Al1 -0.00030 -0.00034 0.00372
Al2 -0.00445 0.00047 -0.00105
Al3 0.00391 -0.00218 0.00161
Al4 0.00050 -0.00155 0.00440
Al5 -0.00475 -0.00730 -0.03527
Al6 0.00000 -0.00153 -0.00026
Al7 -0.00059 0.00009 -0.00109
Al8 0.00136 0.00093 0.00086
Al9 0.00051 0.00076 -0.00045
Al10 0.00020 -0.00055 -0.00349
Cl1 -0.00025 -0.00054 0.00546
Cl2 0.00058 -0.00086 -0.00018
Cl3 0.00106 -0.00053 -0.00096
Cl4 -0.00173 0.00023 -0.00088
Cl5 -0.00834 0.00151 -0.00006
Cl6 0.00586 -0.00122 -0.00013
Cl7 0.00033 -0.00013 0.00089
Cl8 0.00043 -0.00027 -0.00050
Cl9 -0.00001 -0.00048 -0.00019
Cl10 -0.00010 0.00055 0.00076
Cl11 -0.00108 -0.00038 0.00073
Cl12 -0.00017 -0.00065 -0.00160
Cl13 -0.00238 0.00809 -0.00520
Cl14 -0.00397 -0.00476 0.00051
Cl15 0.00525 0.00422 0.00140
Cl16 0.00317 -0.00051 -0.00131
Cl17 0.00007 0.00070 0.00047
Cl18 0.00023 -0.00057 0.00044
Cl19 -0.00010 0.00046 -0.00046
Cl20 0.00016 0.00025 -0.00066
Cl21 0.00078 -0.00083 -0.00027
Cl22 -0.00124 0.00148 0.00073
Cl23 -0.00071 0.00126 -0.00070
Cl24 0.00137 -0.00066 -0.00122
Cl25 0.00000 0.00139 0.00039
Cl26 0.00048 -0.00089 0.00045
Cl27 -0.03566 0.01334 -0.00554
Cl28 -0.05588 0.01205 0.01036
Cl29 -0.00151 0.00164 0.00022
Cl30 -0.00118 -0.00042 0.00006
Cl31 -0.00132 0.00160 0.00059
Cl32 0.00042 0.00036 -0.00192
Cl33 -0.00079 -0.00117 0.00026
Cl34 0.00020 0.00069 0.00127
Cl35 0.00820 0.00320 0.00312
Cl36 -0.00888 -0.00025 -0.00264
Cl37 -0.00704 0.00304 0.00873
Cl38 0.00021 -0.00041 0.00006
Cl39 0.00108 -0.00090 0.00023
Cl40 0.00182 0.00156 0.00316
Cl41 -0.00067 0.00128 0.00055
Cl42 0.00094 -0.00063 0.00018
Bi1 -0.01484 -0.00045 0.00263
Bi2 -0.00620 -0.03672 0.00763
Bi3 0.00100 -0.00086 -0.00165
Bi4 0.12399 0.00741 0.00579

Bi4 moved by 0.00360 0.01456 0.00002
Al1 0.00106 0.00240 0.00282
Al2 0.00119 0.00240 0.00344
Al3 -0.00058 -0.01605 -0.02998
Al4 0.00086 0.00456 -0.00376
Al5 0.00348 -0.00369 0.00670
Al6 0.00431 0.00405 -0.00086
Al7 -0.00011 -0.00148 0.00099
Al8 -0.00048 0.00069 -0.00163
Al9 0.00097 0.00350 0.00156
Al10 0.00063 -0.00119 0.00041
Cl1 -0.00107 0.00221 -0.00042
Cl2 0.00076 -0.00379 0.00029
Cl3 -0.00041 -0.00237 0.00014
Cl4 -0.00035 0.00009 0.00128
Cl5 -0.01742 0.04950 -0.00147
Cl6 -0.00816 -0.00204 -0.00496
Cl7 -0.00030 0.00006 -0.00085
Cl8 0.00025 -0.00045 -0.00015
Cl9 -0.00169 -0.00461 0.00478
Cl10 -0.00066 -0.00009 0.00024
Cl11 -0.00064 0.00031 0.00021
Cl12 0.00058 -0.00125 0.00052
Cl13 -0.00034 -0.00342 0.00318
Cl14 0.00558 0.05150 -0.00398
Cl15 -0.00187 -0.00053 -0.00074
Cl16 0.00105 -0.00043 -0.00094
Cl17 -0.00051 -0.00161 0.00052
Cl18 -0.00136 -0.00130 -0.00133
Cl19 -0.00033 -0.00093 0.00116
Cl20 0.00026 0.00094 -0.00162
Cl21 0.00076 0.00003 -0.00059
Cl22 -0.00081 0.00225 0.00068
Cl23 -0.00109 -0.00067 0.00090
Cl24 0.00032 -0.00111 -0.00113
Cl25 -0.00106 0.00128 0.00050
Cl26 0.00004 0.00022 -0.00129
Cl27 0.01196 0.00508 -0.00044
Cl28 0.00364 0.00503 -0.00192
Cl29 -0.00392 0.00027 0.00303
Cl30 0.00375 0.00135 0.00335
Cl31 -0.00135 0.00110 0.00115
Cl32 0.00041 -0.00347 0.00362
Cl33 0.00023 -0.00003 -0.00022
Cl34 -0.00058 0.00089 0.00061
Cl35 -0.00285 0.00123 0.00019
Cl36 0.00279 0.00390 0.00468
Cl37 -0.00080 0.01765 0.01521
Cl38 0.00002 -0.00127 0.00020
Cl39 0.00085 -0.00241 -0.00070
Cl40 -0.00382 -0.00053 -0.00147
Cl41 -0.00071 0.00228 0.00000
Cl42 0.00049 -0.00045 -0.00060
Bi1 0.00164 0.00130 -0.00326
Bi2 0.03945 0.01470 -0.00359
Bi3 0.00036 -0.00217 -0.00329
Bi4 -0.03443 -0.12341 0.00881

Bi4 moved by -0.00360 -0.01456 -0.00002
Al1 -0.00042 -0.00238 -0.00072
Al2 -0.00161 -0.00227 -0.00483
Al3 0.00025 0.01539 0.02987
Al4 -0.00106 -0.00385 0.00439
Al5 -0.00603 0.00303 -0.00571
Al6 -0.00471 -0.00400 0.00078
Al7 0.00034 0.00122 -0.00154
Al8 0.00054 -0.00006 0.00273
Al9 0.00017 -0.00363 -0.00193
Al10 -0.00014 0.00049 0.00108
Cl1 0.00037 -0.00118 0.00018
Cl2 0.00020 0.00080 0.00014
Cl3 0.00142 0.00107 -0.00072
Cl4 -0.00095 0.00024 -0.00161
Cl5 0.01703 -0.05336 0.00225
Cl6 0.01072 -0.00023 0.00367
Cl7 0.00001 0.00025 0.00153
Cl8 0.00043 -0.00021 -0.00103
Cl9 0.00274 0.00272 -0.00491
Cl10 0.00017 0.00118 0.00112
Cl11 -0.00064 0.00047 -0.00014
Cl12 0.00027 -0.00049 -0.00223
Cl13 0.00008 0.00531 -0.00307
Cl14 -0.00412 -0.05086 0.00100
Cl15 0.00320 -0.00117 0.00015
Cl16 -0.00140 0.00077 0.00246
Cl17 -0.00138 0.00292 0.00041
Cl18 0.00252 0.00045 0.00162
Cl19 0.00041 0.00121 -0.00153
Cl20 0.00090 -0.00069 -0.00090
Cl21 0.00018 -0.00180 -0.00012
Cl22 -0.00058 -0.00006 0.00157
Cl23 0.00001 0.00183 -0.00038
Cl24 -0.00046 -0.00045 -0.00064
Cl25 -0.00038 0.00176 0.00097
Cl26 0.00021 -0.00142 0.00168
Cl27 -0.01005 -0.00736 -0.00110
Cl28 -0.00547 -0.00287 0.00239
Cl29 0.00195 0.00072 -0.00249
Cl30 -0.00290 -0.00328 -0.00567
Cl31 -0.00106 0.00132 -0.00089
Cl32 0.00079 0.00091 -0.00373
Cl33 -0.00018 -0.00116 -0.00024
Cl34 -0.00045 0.00035 0.00020
Cl35 0.00124 0.00089 0.00022
Cl36 0.00057 -0.00571 -0.00636
Cl37 0.00033 -0.01620 -0.01261
Cl38 0.00068 0.00053 -0.00044
Cl39 -0.00001 0.00213 0.00019
Cl40 0.00239 0.00173 0.00308
Cl41 -0.00148 0.00021 0.00086
Cl42 0.00088 -0.00081 -0.00015
Bi1 -0.00237 0.00062 0.00190
Bi2 -0.04108 -0.01435 0.00464
Bi3 0.00162 0.00191 0.00370
Bi4 0.03632 0.12740 -0.00914

Bi4 moved by 0.00005 0.00069 0.01498
Al1 -0.00103 0.00091 0.00595
Al2 -0.00138 -0.00063 -0.00327
Al3 0.00132 -0.03181 0.02223
Al4 0.00043 0.00030 0.00094
Al5 0.03515 -0.00146 0.00499
Al6 -0.00216 -0.00540 0.00242
Al7 0.00047 0.00090 0.00207
Al8 -0.00018 -0.00290 0.00565
Al9 0.00009 0.00184 -0.00476
Al10 0.00226 -0.00365 0.01117
Cl1 -0.00339 0.00410 -0.00397
Cl2 0.00056 -0.00268 0.00296
Cl3 0.00078 -0.00064 -0.00091
Cl4 -0.00060 0.00025 -0.00130
Cl5 0.00229 0.00419 0.00663
Cl6 0.00187 -0.00033 0.00154
Cl7 0.00001 0.00009 -0.00001
Cl8 0.00050 0.00059 -0.00372
Cl9 0.00117 0.00130 -0.00105
Cl10 0.00072 0.00092 0.00101
Cl11 -0.00053 0.00127 -0.00133
Cl12 0.00012 -0.00113 -0.00266
Cl13 -0.00018 0.00071 0.00131
Cl14 -0.00074 -0.01244 0.01167
Cl15 -0.00551 -0.00449 0.00133
Cl16 0.00078 -0.00045 -0.00072
Cl17 -0.00116 0.00062 0.00106
Cl18 0.00213 0.00040 0.00160
Cl19 0.00032 0.00112 -0.00278
Cl20 -0.00308 0.00166 -0.00819
Cl21 -0.00092 -0.00147 -0.00065
Cl22 -0.00393 0.00252 -0.00672
Cl23 -0.00015 -0.00059 0.00022
Cl24 -0.00029 -0.00079 -0.00115
Cl25 -0.00047 0.00058 0.00378
Cl26 0.00022 -0.00116 0.00068
Cl27 -0.00046 -0.00208 0.00560
Cl28 0.00021 0.00105 0.01202
Cl29 0.00255 0.00659 -0.00248
Cl30 -0.00574 0.00009 -0.00786
Cl31 -0.00063 0.00104 -0.00586
Cl32 0.00097 0.00081 0.00125
Cl33 0.00027 0.00132 -0.00173
Cl34 -0.00136 0.00032 -0.00263
Cl35 -0.00253 0.00070 0.00111
Cl36 -0.00917 0.00362 0.05429
Cl37 -0.00638 0.02442 0.04838
Cl38 0.00068 0.00024 -0.00214
Cl39 0.00091 -0.00045 0.00052
Cl40 -0.00073 0.00129 0.00338
Cl41 -0.00241 0.00125 -0.00008
Cl42 0.00081 -0.00089 -0.00356
Bi1 0.00347 0.00301 -0.00576
Bi2 -0.00572 -0.00134 -0.00777
Bi3 0.00734 0.00016 0.01472
Bi4 -0.00760 0.00660 -0.14740

Bi4 moved by -0.00005 -0.00069 -0.01498
Al1 0.00164 -0.00084 -0.00388
Al2 0.00098 0.00074 0.00196
Al3 -0.00161 0.03166 -0.02230
Al4 -0.00062 0.00044 -0.00040
Al5 -0.03710 0.00084 -0.00389
Al6 0.00175 0.00548 -0.00244
Al7 -0.00023 -0.00118 -0.00258
Al8 0.00022 0.00349 -0.00455
Al9 0.00103 -0.00195 0.00442
Al10 -0.00175 0.00290 -0.00962
Cl1 0.00264 -0.00300 0.00370
Cl2 0.00041 -0.00034 -0.00252
Cl3 0.00022 -0.00068 0.00035
Cl4 -0.00070 0.00009 0.00101
Cl5 -0.00279 -0.00378 -0.00615
Cl6 0.00058 -0.00195 -0.00290
Cl7 -0.00031 0.00024 0.00067
Cl8 0.00018 -0.00126 0.00254
Cl9 -0.00011 -0.00319 0.00090
Cl10 -0.00121 0.00016 0.00033
Cl11 -0.00074 -0.00048 0.00140
Cl12 0.00073 -0.00061 0.00097
Cl13 -0.00007 0.00116 -0.00114
Cl14 0.00211 0.01034 -0.01340
Cl15 0.00676 0.00271 -0.00186
Cl16 -0.00112 0.00077 0.00227
Cl17 -0.00075 0.00069 -0.00014
Cl18 -0.00094 -0.00126 -0.00134
Cl19 -0.00024 -0.00084 0.00241
Cl20 0.00420 -0.00139 0.00562
Cl21 0.00185 -0.00030 -0.00007
Cl22 0.00255 -0.00034 0.00897
Cl23 -0.00093 0.00171 0.00032
Cl24 0.00016 -0.00077 -0.00060
Cl25 -0.00097 0.00244 -0.00230
Cl26 0.00003 -0.00002 -0.00031
Cl27 0.00254 -0.00025 -0.00713
Cl28 -0.00217 0.00113 -0.01154
Cl29 -0.00452 -0.00567 0.00300
Cl30 0.00659 -0.00209 0.00552
Cl31 -0.00175 0.00136 0.00609
Cl32 0.00023 -0.00335 -0.00129
Cl33 -0.00021 -0.00248 0.00126
Cl34 0.00032 0.00093 0.00343
Cl35 0.00088 0.00140 -0.00069
Cl36 0.01279 -0.00503 -0.05198
Cl37 0.00638 -0.02406 -0.05016
Cl38 0.00002 -0.00096 0.00187
Cl39 -0.00007 0.00017 -0.00105
Cl40 -0.00073 -0.00008 -0.00179
Cl41 0.00024 0.00124 0.00094
Cl42 0.00054 -0.00035 0.00281
Bi1 -0.00417 -0.00104 0.00433
Bi2 0.00467 0.00191 0.00868
Bi3 -0.00539 -0.00040 -0.01428
Bi4 0.00794 -0.00404 0.14654
```

### The modes' shifts

Each relaxed mode's eigenvector was applied to the two cells' dynamical matrices, which gives its frequency in each to first order and keeps the modes paired. The bulk modulus from the two cells is 0.3724/0.02400 = 15.5 GPa. For the highest mode the slope is (432.00 − 430.50)/0.3724 = 4.04 cm⁻¹ per GPa, and its Grüneisen parameter, the modulus times the slope over the frequency, is 15.5 × 4.04/431.3 = 0.15. An error bar is half the difference between the slopes from squeezing and from stretching, so it holds both the noise and the curvature.

| cm⁻¹ | Symmetry | Squeezed | Stretched | Slope (cm⁻¹ per GPa) | Grüneisen parameter | Kinetic energy and motion |
| --- | --- | --- | --- | --- | --- | --- |
| 25.32 | A | 25.46 | 25.39 | 0.19 ± 0.60 | 0.12 | Bi 54%, Cl 42% |
| 30.85 | A | 31.70 | 30.23 | 3.93 ± 0.53 | 1.98 | Bi 61%, Cl 35% |
| 32.65 | A | 33.02 | 32.46 | 1.49 ± 0.46 | 0.71 | Bi 61%, Cl 36% |
| 35.02 | A | 35.65 | 34.54 | 2.97 ± 0.30 | 1.32 | Bi 57%, Cl 39% |
| 38.87 | A | 39.70 | 38.19 | 4.05 ± 0.30 | 1.62 | Cl 51%, Bi 43% |
| 39.46 | A | 40.22 | 38.85 | 3.68 ± 0.28 | 1.45 | Cl 53%, Bi 41% |
| 43.79 | A | 44.52 | 43.18 | 3.58 ± 0.21 | 1.27 | Cl 52%, Bi 40% |
| 44.46 | A | 45.35 | 43.71 | 4.40 ± 0.24 | 1.54 | Cl 63%, Bi 27% |
| 49.23 | A | 50.42 | 48.21 | 5.95 ± 0.28 | 1.87 | Cl 64%, Bi 27%; bends Al₁₀Cl₄₀ groups |
| 52.32 | A | 53.14 | 51.59 | 4.16 ± 0.12 | 1.23 | Bi 56%, Cl 38% |
| 53.36 | A | 54.65 | 52.19 | 6.62 ± 0.14 | 1.92 | Cl 65%, Bi 23% |
| 61.38 | A | 63.52 | 59.44 | 10.96 ± 0.22 | 2.77 | Cl 76% |
| 63.46 | A | 65.04 | 62.11 | 7.86 ± 0.38 | 1.92 | Cl 79%; bends Al₁₀Cl₄₀ groups |
| 66.01 | A | 67.56 | 64.62 | 7.88 ± 0.17 | 1.85 | Cl 76%, Bi 17%; bends Al₁₀Cl₄₀ groups |
| 66.44 | A | 67.73 | 65.39 | 6.28 ± 0.50 | 1.47 | Cl 84% |
| 68.18 | A | 69.91 | 66.64 | 8.77 ± 0.24 | 2.00 | Cl 77%; bends Al₁₀Cl₄₀ groups |
| 70.52 | A | 72.08 | 69.15 | 7.87 ± 0.30 | 1.73 | Cl 82%; bends Al₁₀Cl₄₀ groups |
| 72.87 | A | 73.81 | 72.09 | 4.62 ± 0.30 | 0.98 | Cl 65%, Bi 31% |
| 76.73 | A | 77.72 | 75.89 | 4.90 ± 0.25 | 0.99 | Cl 72%, Bi 24% |
| 78.73 | A | 79.43 | 78.11 | 3.56 ± 0.09 | 0.70 | Cl 68%, Bi 25%; bends Al₁₀Cl₄₀ groups |
| 81.15 | A | 82.18 | 80.23 | 5.24 ± 0.14 | 1.00 | Cl 73%, Bi 21%; bends Al₁₀Cl₄₀ groups |
| 83.00 | A | 83.88 | 82.20 | 4.51 ± 0.11 | 0.84 | Cl 78%; bends Al₁₀Cl₄₀ groups |
| 84.13 | A | 84.95 | 83.37 | 4.26 ± 0.07 | 0.79 | Cl 61%, Bi 32% |
| 87.35 | A | 88.27 | 86.54 | 4.64 ± 0.16 | 0.82 | Cl 78%, Bi 16%; bends Al₁₀Cl₄₀ groups |
| 89.03 | A | 90.14 | 88.04 | 5.65 ± 0.18 | 0.98 | Cl 69%, Bi 25% |
| 91.40 | A | 92.55 | 90.38 | 5.81 ± 0.17 | 0.99 | Cl 76%, Bi 18%; bends Al₁₀Cl₄₀ groups |
| 94.31 | A | 95.14 | 93.61 | 4.12 ± 0.22 | 0.68 | Cl 87%; bends Al₁₀Cl₄₀ groups |
| 95.85 | A | 97.01 | 94.83 | 5.86 ± 0.22 | 0.95 | Cl 92%; bends Al₁₀Cl₄₀ groups |
| 97.27 | A | 98.28 | 96.39 | 5.08 ± 0.19 | 0.81 | Cl 91%; bends Al₁₀Cl₄₀ groups |
| 100.54 | A | 101.74 | 99.45 | 6.16 ± 0.12 | 0.95 | Cl 84%; bends Al₁₀Cl₄₀ groups |
| 101.05 | A | 102.03 | 100.17 | 5.00 ± 0.15 | 0.77 | Cl 91%; bends Al₁₀Cl₄₀ groups |
| 103.19 | A | 104.37 | 102.12 | 6.05 ± 0.12 | 0.91 | Cl 94%; bends Al₁₀Cl₄₀ groups |
| 105.54 | A | 106.48 | 104.71 | 4.74 ± 0.13 | 0.70 | Cl 92%; bends Al₁₀Cl₄₀ groups |
| 106.19 | A | 107.24 | 105.24 | 5.35 ± 0.10 | 0.78 | Cl 89%; bends Al₁₀Cl₄₀ groups |
| 106.93 | A | 108.18 | 105.77 | 6.46 ± 0.07 | 0.94 | Cl 85%; bends Al₁₀Cl₄₀ groups |
| 108.74 | A | 109.71 | 107.85 | 4.99 ± 0.06 | 0.71 | Cl 85%; bends Al₁₀Cl₄₀ groups |
| 110.32 | A | 111.26 | 109.47 | 4.82 ± 0.09 | 0.68 | Cl 86%; bends Al₁₀Cl₄₀ groups |
| 113.96 | A | 115.05 | 112.94 | 5.69 ± 0.01 | 0.77 | Cl 86%; bends Al₁₀Cl₄₀ groups |
| 114.95 | A | 116.18 | 113.80 | 6.38 ± 0.01 | 0.86 | Cl 83%; bends Al₁₀Cl₄₀ groups |
| 116.02 | A | 117.19 | 114.94 | 6.04 ± 0.07 | 0.81 | Cl 88%; bends Al₁₀Cl₄₀ groups |
| 119.04 | A | 120.10 | 118.04 | 5.54 ± 0.03 | 0.72 | Cl 85%; bends Al₁₀Cl₄₀ groups |
| 122.13 | A | 123.03 | 121.31 | 4.61 ± 0.04 | 0.59 | Cl 81%; bends Al₁₀Cl₄₀ groups |
| 123.25 | A | 124.37 | 122.21 | 5.79 ± 0.06 | 0.73 | Cl 80%; bends Al₁₀Cl₄₀ groups |
| 124.83 | A | 126.13 | 123.59 | 6.83 ± 0.05 | 0.85 | Cl 82%; bends Al₁₀Cl₄₀ groups |
| 127.35 | A | 128.36 | 126.39 | 5.29 ± 0.03 | 0.64 | Cl 86%; bends Al₁₀Cl₄₀ groups |
| 128.24 | A | 129.53 | 127.02 | 6.75 ± 0.02 | 0.82 | Cl 90%; bends Al₁₀Cl₄₀ groups |
| 129.82 | A | 131.00 | 128.70 | 6.18 ± 0.01 | 0.74 | Cl 81%, Al 16%; bends Al₁₀Cl₄₀ groups |
| 130.95 | A | 132.08 | 129.89 | 5.88 ± 0.01 | 0.70 | Cl 82%; bends Al₁₀Cl₄₀ groups |
| 133.14 | A | 134.37 | 131.98 | 6.43 ± 0.01 | 0.75 | Cl 79%, Al 17%; bends Al₁₀Cl₄₀ groups |
| 134.58 | A | 135.79 | 133.45 | 6.26 ± 0.01 | 0.72 | Cl 91%; bends Al₁₀Cl₄₀ groups |
| 135.13 | A | 136.15 | 134.17 | 5.31 ± 0.01 | 0.61 | Cl 83%; bends Al₁₀Cl₄₀ groups |
| 138.71 | A | 140.03 | 137.47 | 6.87 ± 0.01 | 0.77 | Cl 89%; bends Al₁₀Cl₄₀ groups |
| 140.58 | A | 141.69 | 139.54 | 5.77 ± 0.01 | 0.64 | Cl 72%, Al 25%; bends Al₁₀Cl₄₀ groups |
| 142.90 | A | 143.98 | 141.88 | 5.66 ± 0.02 | 0.61 | Cl 89%; bends Al₁₀Cl₄₀ groups |
| 143.98 | A | 145.34 | 142.68 | 7.14 ± 0.05 | 0.77 | Cl 93%; bends Al₁₀Cl₄₀ groups |
| 145.01 | A | 145.99 | 144.08 | 5.15 ± 0.05 | 0.55 | Cl 91%; bends Al₁₀Cl₄₀ groups |
| 147.70 | A | 148.91 | 146.55 | 6.34 ± 0.07 | 0.67 | Cl 95%; bends Al₁₀Cl₄₀ groups |
| 150.78 | A | 151.96 | 149.64 | 6.23 ± 0.08 | 0.64 | Cl 92%; bends Al₁₀Cl₄₀ groups |
| 152.33 | A | 153.52 | 151.18 | 6.28 ± 0.07 | 0.64 | Cl 87%; bends Al₁₀Cl₄₀ groups |
| 153.84 | A | 155.08 | 152.66 | 6.50 ± 0.07 | 0.66 | Cl 89%; bends Al₁₀Cl₄₀ groups |
| 156.79 | A | 158.19 | 155.44 | 7.40 ± 0.08 | 0.73 | Cl 87%; bends Al₁₀Cl₄₀ groups |
| 157.89 | A | 159.13 | 156.69 | 6.56 ± 0.08 | 0.64 | Cl 88%; bends Al₁₀Cl₄₀ groups |
| 159.65 | A | 160.68 | 158.67 | 5.38 ± 0.03 | 0.52 | Cl 82%, Al 16%; bends Al₁₀Cl₄₀ groups |
| 164.25 | A | 165.90 | 162.66 | 8.71 ± 0.10 | 0.82 | Cl 94%; bends Al₁₀Cl₄₀ groups |
| 166.02 | A | 167.50 | 164.58 | 7.86 ± 0.15 | 0.73 | Cl 90% |
| 169.99 | A | 171.45 | 168.57 | 7.75 ± 0.15 | 0.71 | Cl 86% |
| 171.71 | A | 173.10 | 170.37 | 7.32 ± 0.09 | 0.66 | Cl 86%; bends Al₁₀Cl₄₀ groups |
| 175.70 | A | 176.88 | 174.57 | 6.21 ± 0.07 | 0.55 | Cl 86%; bends Al₁₀Cl₄₀ groups |
| 177.40 | A | 178.62 | 176.23 | 6.40 ± 0.05 | 0.56 | Cl 87%; bends Al₁₀Cl₄₀ groups |
| 178.36 | A | 179.45 | 177.32 | 5.72 ± 0.03 | 0.50 | Cl 84%, Al 15%; bends Al₁₀Cl₄₀ groups |
| 179.86 | A | 181.30 | 178.49 | 7.56 ± 0.07 | 0.65 | Cl 87%; bends Al₁₀Cl₄₀ groups |
| 181.43 | A | 182.49 | 180.43 | 5.53 ± 0.01 | 0.47 | Cl 89%; bends Al₁₀Cl₄₀ groups |
| 183.47 | A | 184.54 | 182.45 | 5.62 ± 0.04 | 0.47 | Cl 87% |
| 184.58 | A | 185.62 | 183.58 | 5.48 ± 0.07 | 0.46 | Cl 88% |
| 186.79 | A | 187.77 | 185.84 | 5.18 ± 0.04 | 0.43 | Cl 85%; bends Al₁₀Cl₄₀ groups |
| 190.00 | A | 191.20 | 188.83 | 6.36 ± 0.11 | 0.52 | Cl 88% |
| 191.30 | A | 192.50 | 190.13 | 6.37 ± 0.10 | 0.52 | Cl 89%; bends Al₁₀Cl₄₀ groups |
| 192.40 | A | 193.47 | 191.36 | 5.65 ± 0.10 | 0.46 | Cl 91% |
| 192.93 | A | 194.20 | 191.69 | 6.76 ± 0.11 | 0.54 | Cl 93% |
| 194.59 | A | 196.14 | 193.11 | 8.13 ± 0.05 | 0.65 | Cl 93% |
| 195.88 | A | 197.40 | 194.42 | 8.01 ± 0.09 | 0.63 | Cl 92% |
| 196.78 | A | 198.14 | 195.46 | 7.21 ± 0.08 | 0.57 | Cl 93%; stretches Al–Cl out of phase |
| 198.23 | A | 199.65 | 196.88 | 7.43 ± 0.05 | 0.58 | Cl 90% |
| 200.62 | A | 201.88 | 199.39 | 6.68 ± 0.12 | 0.52 | Cl 90%; stretches Al–Cl out of phase |
| 200.97 | A | 202.35 | 199.65 | 7.23 ± 0.06 | 0.56 | Cl 90% |
| 202.40 | A | 203.77 | 201.09 | 7.21 ± 0.05 | 0.55 | Cl 91%; bends Al₁₀Cl₄₀ groups |
| 204.40 | A | 205.44 | 203.39 | 5.49 ± 0.08 | 0.42 | Cl 89% |
| 206.19 | A | 207.36 | 205.06 | 6.19 ± 0.09 | 0.47 | Cl 87%; bends Al₁₀Cl₄₀ groups |
| 207.83 | A | 208.94 | 206.77 | 5.82 ± 0.07 | 0.43 | Cl 87%; bends Al₁₀Cl₄₀ groups |
| 210.45 | A | 211.68 | 209.24 | 6.57 ± 0.12 | 0.48 | Cl 89% |
| 211.00 | A | 212.17 | 209.85 | 6.23 ± 0.13 | 0.46 | Cl 91% |
| 213.39 | A | 214.36 | 212.44 | 5.16 ± 0.12 | 0.37 | Cl 90% |
| 215.47 | A | 216.60 | 214.36 | 6.02 ± 0.15 | 0.43 | Cl 86%; bends Al₁₀Cl₄₀ groups |
| 216.87 | A | 217.58 | 216.16 | 3.82 ± 0.09 | 0.27 | Cl 82%, Al 15%; bends Al₁₀Cl₄₀ groups |
| 218.52 | A | 219.32 | 217.72 | 4.29 ± 0.12 | 0.30 | Cl 87%; bends Al₁₀Cl₄₀ groups |
| 220.33 | A | 221.16 | 219.53 | 4.36 ± 0.05 | 0.31 | Cl 82%, Al 16%; bends Al₁₀Cl₄₀ groups |
| 222.93 | A | 223.81 | 222.08 | 4.65 ± 0.08 | 0.32 | Cl 85%; bends Al₁₀Cl₄₀ groups |
| 224.30 | A | 225.21 | 223.40 | 4.87 ± 0.11 | 0.34 | Cl 82%; bends Al₁₀Cl₄₀ groups |
| 228.41 | A | 229.34 | 227.49 | 4.96 ± 0.16 | 0.34 | Cl 88% |
| 232.02 | A | 233.13 | 230.94 | 5.88 ± 0.14 | 0.39 | Cl 90%; stretches Bi–Cl |
| 233.24 | A | 234.21 | 232.29 | 5.17 ± 0.12 | 0.34 | Cl 88%; bends Al₁₀Cl₄₀ groups |
| 233.92 | A | 234.96 | 232.91 | 5.50 ± 0.12 | 0.36 | Cl 93% |
| 236.68 | A | 237.57 | 235.79 | 4.78 ± 0.15 | 0.31 | Cl 95% |
| 239.07 | A | 240.06 | 238.08 | 5.31 ± 0.13 | 0.34 | Cl 95% |
| 239.88 | A | 240.93 | 238.86 | 5.56 ± 0.10 | 0.36 | Cl 91%; bends Al₁₀Cl₄₀ groups |
| 243.12 | A | 243.89 | 242.33 | 4.21 ± 0.16 | 0.27 | Cl 95%; bends Al₁₀Cl₄₀ groups |
| 243.81 | A | 244.68 | 242.95 | 4.64 ± 0.11 | 0.30 | Cl 90%; bends Al₁₀Cl₄₀ groups |
| 244.11 | A | 245.10 | 243.12 | 5.33 ± 0.16 | 0.34 | Cl 95% |
| 245.75 | A | 246.63 | 244.88 | 4.70 ± 0.12 | 0.30 | Cl 91%; bends Al₁₀Cl₄₀ groups |
| 248.50 | A | 249.37 | 247.62 | 4.71 ± 0.16 | 0.29 | Cl 93%; bends Al₁₀Cl₄₀ groups |
| 249.74 | A | 250.63 | 248.86 | 4.76 ± 0.12 | 0.30 | Cl 91%; bends Al₁₀Cl₄₀ groups |
| 251.96 | A | 252.82 | 251.12 | 4.56 ± 0.12 | 0.28 | Cl 94%; bends Al₁₀Cl₄₀ groups |
| 253.82 | A | 255.13 | 252.52 | 7.00 ± 0.19 | 0.43 | Cl 96%; bends Al₁₀Cl₄₀ groups |
| 254.57 | A | 255.60 | 253.54 | 5.51 ± 0.17 | 0.34 | Cl 94%; bends Al₁₀Cl₄₀ groups |
| 257.40 | A | 258.36 | 256.43 | 5.17 ± 0.18 | 0.31 | Cl 95%; bends Al₁₀Cl₄₀ groups |
| 260.75 | A | 262.00 | 259.54 | 6.59 ± 0.13 | 0.39 | Cl 95%; bends Al₁₀Cl₄₀ groups |
| 261.31 | A | 262.06 | 260.59 | 3.96 ± 0.07 | 0.23 | Cl 87%; bends Al₁₀Cl₄₀ groups |
| 261.91 | A | 263.06 | 260.78 | 6.11 ± 0.15 | 0.36 | Cl 94%; bends Al₁₀Cl₄₀ groups |
| 265.33 | A | 266.42 | 264.25 | 5.83 ± 0.17 | 0.34 | Cl 93%; bends Al₁₀Cl₄₀ groups |
| 269.54 | A | 270.35 | 268.73 | 4.36 ± 0.13 | 0.25 | Cl 93%; bends Al₁₀Cl₄₀ groups |
| 271.03 | A | 272.16 | 269.90 | 6.09 ± 0.17 | 0.35 | Cl 97%; bends Al₁₀Cl₄₀ groups |
| 272.92 | A | 273.89 | 271.95 | 5.21 ± 0.16 | 0.30 | Cl 93%; bends Al₁₀Cl₄₀ groups |
| 275.38 | A | 276.60 | 274.17 | 6.54 ± 0.20 | 0.37 | Cl 98%; bends Al₁₀Cl₄₀ groups |
| 276.44 | A | 277.87 | 275.03 | 7.64 ± 0.17 | 0.43 | Cl 98%; bends Al₁₀Cl₄₀ groups |
| 277.33 | A | 278.46 | 276.22 | 6.01 ± 0.15 | 0.34 | Cl 93%; bends Al₁₀Cl₄₀ groups |
| 289.68 | A | 290.53 | 288.83 | 4.55 ± 0.13 | 0.24 | Cl 61%, Al 39%; stretches Al–Cl out of phase |
| 291.78 | A | 292.86 | 290.72 | 5.75 ± 0.14 | 0.31 | Cl 92%; stretches Al–Cl |
| 293.34 | A | 294.50 | 292.20 | 6.15 ± 0.14 | 0.33 | Cl 94%; stretches Al–Cl |
| 295.51 | A | 296.54 | 294.49 | 5.51 ± 0.13 | 0.29 | Cl 96%; stretches Al–Cl |
| 296.39 | A | 297.29 | 295.53 | 4.73 ± 0.08 | 0.25 | Cl 92%; stretches Al–Cl |
| 297.14 | A | 298.13 | 296.18 | 5.25 ± 0.08 | 0.27 | Cl 92%; stretches Al–Cl |
| 298.44 | A | 299.37 | 297.53 | 4.92 ± 0.08 | 0.26 | Cl 91%; stretches Al–Cl |
| 299.33 | A | 300.27 | 298.42 | 4.97 ± 0.06 | 0.26 | Cl 93%; stretches Al–Cl |
| 302.42 | A | 303.08 | 301.78 | 3.49 ± 0.07 | 0.18 | Cl 97%; stretches Al–Cl |
| 302.89 | A | 303.68 | 302.15 | 4.12 ± 0.01 | 0.21 | Cl 99%; stretches Al–Cl symmetrically |
| 305.02 | A | 305.86 | 304.21 | 4.43 ± 0.09 | 0.23 | Cl 98%; stretches Al–Cl |
| 311.14 | A | 312.59 | 309.68 | 7.84 ± 0.26 | 0.39 | Cl 52%, Al 47%; stretches Al–Cl out of phase |
| 312.80 | A | 314.40 | 311.17 | 8.68 ± 0.31 | 0.43 | Cl 53%, Al 46%; stretches Al–Cl out of phase |
| 314.46 | A | 316.04 | 312.86 | 8.55 ± 0.30 | 0.42 | Al 49%, Cl 49%; stretches Al–Cl out of phase |
| 319.02 | A | 320.69 | 317.34 | 8.99 ± 0.30 | 0.44 | Cl 50%, Al 49%; stretches Al–Cl out of phase |
| 326.68 | A | 327.98 | 325.37 | 6.99 ± 0.26 | 0.33 | Al 59%, Cl 39%; stretches Al–Cl out of phase |
| 329.08 | A | 330.55 | 327.60 | 7.92 ± 0.27 | 0.37 | Al 54%, Cl 45%; stretches Al–Cl |
| 330.94 | A | 332.07 | 329.81 | 6.08 ± 0.19 | 0.29 | Al 56%, Cl 44%; stretches Al–Cl out of phase |
| 334.99 | A | 336.33 | 333.64 | 7.24 ± 0.23 | 0.34 | Al 55%, Cl 44%; stretches Al–Cl |
| 337.83 | A | 339.12 | 336.53 | 6.95 ± 0.26 | 0.32 | Al 61%, Cl 38%; stretches Al–Cl |
| 341.08 | A | 342.31 | 339.83 | 6.65 ± 0.28 | 0.30 | Al 66%, Cl 32%; stretches Al–Cl out of phase |
| 343.79 | A | 345.10 | 342.47 | 7.08 ± 0.25 | 0.32 | Al 61%, Cl 37%; stretches Al–Cl |
| 348.38 | A | 349.47 | 347.27 | 5.92 ± 0.21 | 0.26 | Al 63%, Cl 36%; stretches Al–Cl out of phase |
| 357.47 | A | 358.94 | 355.99 | 7.94 ± 0.27 | 0.34 | Al 69%, Cl 31%; stretches Al–Cl |
| 361.77 | A | 363.04 | 360.48 | 6.88 ± 0.22 | 0.30 | Al 66%, Cl 33%; stretches Al–Cl |
| 372.38 | A | 374.68 | 370.07 | 12.39 ± 0.41 | 0.52 | Al 70%, Cl 29%; stretches Al–Cl out of phase |
| 373.48 | A | 375.49 | 371.45 | 10.85 ± 0.37 | 0.45 | Al 70%, Cl 29%; stretches Al–Cl |
| 380.74 | A | 382.17 | 379.30 | 7.71 ± 0.26 | 0.31 | Al 70%, Cl 30%; stretches Al–Cl |
| 384.72 | A | 385.92 | 383.50 | 6.50 ± 0.23 | 0.26 | Al 71%, Cl 29%; stretches Al–Cl |
| 391.92 | A | 392.59 | 391.24 | 3.64 ± 0.14 | 0.14 | Al 73%, Cl 26%; stretches Al–Cl |
| 394.13 | A | 395.50 | 392.76 | 7.38 ± 0.24 | 0.29 | Al 73%, Cl 26%; stretches Al–Cl |
| 395.30 | A | 396.46 | 394.11 | 6.31 ± 0.25 | 0.25 | Al 74%, Cl 26%; stretches Al–Cl |
| 397.62 | A | 398.65 | 396.59 | 5.52 ± 0.21 | 0.22 | Al 75%, Cl 25%; stretches Al–Cl |
| 401.89 | A | 403.02 | 400.76 | 6.06 ± 0.20 | 0.23 | Al 75%, Cl 25%; stretches Al–Cl |
| 405.98 | A | 407.01 | 404.93 | 5.58 ± 0.20 | 0.21 | Al 76%, Cl 24%; stretches Al–Cl |
| 407.45 | A | 408.65 | 406.24 | 6.48 ± 0.22 | 0.25 | Al 76%, Cl 24%; stretches Al–Cl |
| 411.91 | A | 412.82 | 410.99 | 4.90 ± 0.19 | 0.18 | Al 76%, Cl 24%; stretches Al–Cl |
| 421.68 | A | 423.28 | 420.07 | 8.63 ± 0.28 | 0.32 | Al 77%, Cl 22%; stretches Al–Cl |
| 426.86 | A | 428.17 | 425.56 | 7.01 ± 0.21 | 0.25 | Al 78%, Cl 22%; stretches Al–Cl |
| 431.25 | A | 432.00 | 430.50 | 4.04 ± 0.15 | 0.15 | Al 77%, Cl 23%; stretches Al–Cl |

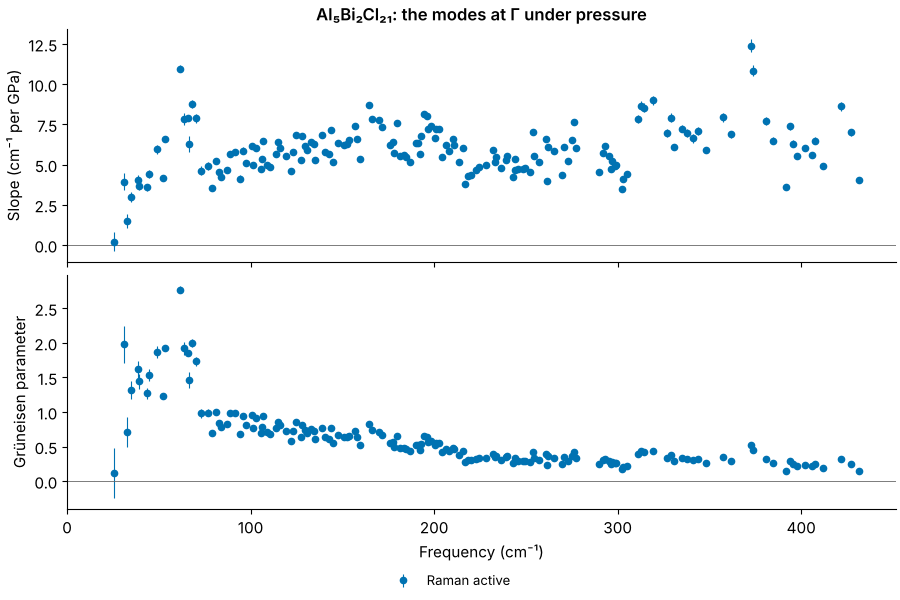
The slope with pressure (top) and the Grüneisen parameter (bottom) of each mode at Γ of ordering F1-3 (P1). An error bar is half the difference between the slopes from squeezing and from stretching.

The error bars are numerical, and rounded up. They leave out the functional's own error, which is usually the larger, and all effects of temperature.
